# Simulated properties of Na4MnSiPt2Pb4CSeF36, polymorph F3 (part 2 of 6)

The nominal charges in Na4MnSiPt2Pb4CSeF36 are Na +1, Mn +4, Si +4, Pt +4, Pb +2, C +4, Se +4 and F -1. A structure search gave the polymorphs and their orderings their names. “The learned potential” is the interatomic potential of that search. PET-MAD and PET-OMat are open learned potentials, and are named wherever they're used. Our DFT code, like VASP, is a plane-wave DFT code. These logs supplement a report on the compound, whose other calculations supply the inputs that aren't derived here.

F3-1, one ordering of polymorph F3, as relaxed in r²SCAN+rVV10 with no U, in fractional coordinates:
P1; a 7.589, b 9.912, c 10.294, α 83.6, β 73.6, γ 69.4
Na 0.488 0.227 0.261
Na 0.663 0.132 0.675
Na 0.397 0.856 0.353
Na 0.025 0.494 0.511
Mn 0.856 0.886 0.400
Si 0.549 0.488 0.475
Pt 0.492 0.036 0.000
Pt 0.186 0.106 0.614
Pb 0.570 0.783 0.716
Pb 0.970 0.208 0.301
Pb 0.197 0.531 0.775
Pb 0.009 0.928 0.990
C 0.686 0.460 0.956
Se 0.060 0.557 0.163
F 0.702 0.933 0.849
F 0.591 0.368 0.356
F 0.301 0.143 0.156
F 0.510 0.602 0.603
F 0.606 0.444 0.861
F 0.635 0.840 0.459
F 0.876 0.393 0.917
F 0.078 0.933 0.342
F 0.940 0.164 0.567
F 0.228 0.656 0.127
F 0.432 0.046 0.663
F 0.240 0.438 0.043
F 0.187 0.424 0.286
F 0.263 0.728 0.827
F 0.912 0.618 0.709
F 0.966 0.122 0.110
F 0.303 0.526 0.515
F 0.661 0.116 0.051
F 0.337 0.942 0.944
F 0.792 0.452 0.448
F 0.996 0.701 0.406
F 0.555 0.355 0.595
F 0.438 0.198 0.875
F 0.857 0.865 0.228
F 0.044 0.098 0.803
F 0.549 0.876 0.127
F 0.535 0.621 0.362
F 0.142 0.308 0.638
F 0.717 0.078 0.389
F 0.612 0.403 0.072
F 0.838 0.908 0.575
F 0.646 0.599 0.973
F 0.310 0.114 0.421
F 0.923 0.430 0.159
F 0.241 0.902 0.590
F 0.972 0.647 0.012
Na has 6 or 7 F at 2.18–2.66 Å; Mn has 6 F at 1.77–1.83 Å; Si has 6 F at 1.65–1.72 Å; Pt has 6 F at 1.93–1.96 Å; Pb has 4 to 9 F at 2.24–2.95 Å (uncounted ones from 2.69); Se has 5 F at 1.74–1.92 Å; C has 4 F at 1.32–1.34 Å.
By those neighbours, the Na polyhedra share corners with one another and form isolated groups; no two Mn share an anion; no two Si share an anion; no two Pt share an anion; the Pb polyhedra share corners and edges with one another and form chains; no two Se share an anion; no two C share an anion. All the bonds between cations and anions together form a three-dimensional network.

F3-5, an ordering of polymorph F3, as relaxed in r²SCAN+rVV10 with no U, in fractional coordinates:
P1; a 7.589, b 9.995, c 10.232, α 83.6, β 74.5, γ 68.9
Na 0.477 0.229 0.269
Na 0.663 0.132 0.670
Na 0.398 0.858 0.354
Na 0.024 0.488 0.517
Mn 0.189 0.102 0.609
Si 0.545 0.490 0.479
Pt 0.861 0.885 0.399
Pt 0.487 0.040 0.002
Pb 0.563 0.787 0.720
Pb 0.966 0.216 0.300
Pb 0.196 0.535 0.780
Pb 0.005 0.939 0.981
C 0.687 0.459 0.958
Se 0.062 0.558 0.163
F 0.698 0.935 0.854
F 0.586 0.371 0.359
F 0.294 0.150 0.155
F 0.504 0.603 0.607
F 0.600 0.448 0.863
F 0.634 0.827 0.464
F 0.876 0.390 0.915
F 0.091 0.940 0.334
F 0.959 0.152 0.565
F 0.238 0.647 0.129
F 0.423 0.050 0.655
F 0.238 0.436 0.045
F 0.184 0.421 0.288
F 0.258 0.733 0.827
F 0.909 0.616 0.712
F 0.962 0.126 0.110
F 0.300 0.521 0.522
F 0.653 0.119 0.056
F 0.333 0.948 0.942
F 0.787 0.459 0.449
F 0.015 0.686 0.402
F 0.565 0.356 0.598
F 0.438 0.199 0.872
F 0.866 0.862 0.213
F 0.061 0.094 0.784
F 0.538 0.883 0.131
F 0.517 0.623 0.367
F 0.155 0.288 0.626
F 0.707 0.090 0.394
F 0.616 0.401 0.073
F 0.841 0.904 0.590
F 0.651 0.596 0.975
F 0.303 0.111 0.427
F 0.917 0.437 0.159
F 0.241 0.914 0.590
F 0.977 0.651 0.009
Na has 6 F at 2.18–2.56 Å; Mn has 6 F at 1.80–1.83 Å; Si has 6 F at 1.65–1.72 Å; Pt has 6 F at 1.91–1.96 Å; Pb has 4 to 9 F at 2.25–2.91 Å (uncounted ones from 2.71); Se has 5 F at 1.74–1.93 Å; C has 4 F at 1.32–1.34 Å.
By those neighbours, the Na polyhedra share corners with one another and form isolated groups; no two Mn share an anion; no two Si share an anion; no two Pt share an anion; the Pb polyhedra share corners and edges with one another and form chains; no two Se share an anion; no two C share an anion. All the bonds between cations and anions together form isolated groups and a three-dimensional network.

A calculation below may use another cell or other axes, or relax the structure again.

## Vibrations at the zone centre, in DFT: polymorph F3 of Na4MnSiPt2Pb4CSeF36

Polymorph F3 of Na4MnSiPt2Pb4CSeF36 has several orderings, and each that is calculated stands for those nearest to it. At 300 K, ordering F3-1 (P1) stands for 84% and ordering F3-5 (P1) stands for 16% of the polymorph.

### Ordering F3-1 (P1)

#### The relaxed cell

A calculation with spin can converge on a state that isn't the lowest. With a U, here 5.5 eV on Mn and 3.33 eV on Pt, several fillings of a partly filled shell can each be self-consistent too. So a single point in r²SCAN+rVV10+U came before the relaxation, on a coarse k-mesh and with scf.lower_state_search set to standard. At that setting our DFT code can try other magnetic orders of the same cell and keep a lower one. It doesn't always try any, and no setting proves that a state is the lowest.

That run ended at an energy of -118109.2116 eV, with a net moment of 3.00 μB in its cell. The relaxed cell has a net moment of 3.00 μB, with only one atom with 0.3 μB or more (2.66 μB on Mn). The table has each atom that was given a starting moment or ended either run with at least 0.3 μB. These moments needn't add up to the cell's.

| Atom | Start (μB) | After the single point (μB) | Relaxed (μB) |
|---|---:|---:|---:|
| Mn1 | 2.73 | 2.63 | 2.66 |

Frequencies are curvatures of the energy at its minimum, and a low one moves a lot with a small error in the structure. So the cell and the atoms were relaxed again with the settings that give the forces: r²SCAN+rVV10 with a Hubbard U of 5.5 eV on Mn and 3.33 eV on Pt in our DFT code, with projector-augmented waves up to 500 eV and a mesh of 4×3×3 k-points through Γ. All the runs here are without spin–orbit coupling. Our DFT code's steps follow, between which the energy can also shift slightly as the basis follows the cell. The aim was forces under 0.004 eV/Å and stresses under 0.01 GPa.

| Step | Energy above the lowest (meV/atom) | Largest force component (eV/Å) | Pressure (GPa) |
| --- | --- | --- | --- |
| 1 | 0.236 | 0.2878 | 0.092 |
| 2 | 0.063 | 0.1462 | 0.122 |
| 3 | 0.027 | 0.0201 | -0.013 |
| 4 | 0.019 | 0.0141 | 0.000 |
| 5 | 0.017 | 0.0088 | 0.003 |
| 6 | 0.015 | 0.0052 | 0.001 |
| 7 | 0.014 | 0.0047 | 0.000 |
| 8 | 0.013 | 0.0034 | -0.001 |
| 9 | 0.000 | 0.0034 | -0.002 |

The volume went from 13.910 to 13.925 Å³ per atom. The total energy at rest is -2362.1845 eV per atom, which compares only with runs of the same build and settings and the same U. The space group is P1 and the point group 1. The gap on this mesh is 2.24 eV. The primitive cell that it returned, averaged over that symmetry, has these vectors, as rows in Å. They fix the Cartesian axes x, y and z of every tensor below:

```
 7.5885  -0.0019   0.0059
 3.4773   9.2806  -0.0028
 2.9082   0.1277   9.8878
```

| Atom | Fractional coordinates in the primitive cell | Moment (μB) |
| --- | --- | --- |
| C1 | 0.68471 0.45919 0.95695 | 0.00 |
| F1 | 0.70099 0.93400 0.84863 | 0.00 |
| F2 | 0.59017 0.36729 0.35789 | 0.00 |
| F3 | 0.30036 0.14265 0.15552 | 0.00 |
| F4 | 0.51137 0.60239 0.60250 | 0.00 |
| F5 | 0.60505 0.44118 0.86303 | 0.00 |
| F6 | 0.63549 0.83884 0.46009 | -0.03 |
| F7 | 0.87485 0.39299 0.91754 | 0.00 |
| F8 | 0.08021 0.93384 0.34130 | -0.02 |
| F9 | 0.94144 0.16428 0.56651 | 0.00 |
| F10 | 0.22855 0.65593 0.12698 | 0.00 |
| F11 | 0.43249 0.04550 0.66340 | 0.00 |
| F12 | 0.23978 0.43844 0.04295 | 0.00 |
| F13 | 0.18738 0.42338 0.28475 | 0.00 |
| F14 | 0.26108 0.72906 0.82595 | 0.00 |
| F15 | 0.91182 0.61812 0.71009 | 0.00 |
| F16 | 0.96295 0.12166 0.11176 | 0.00 |
| F17 | 0.30336 0.52653 0.51672 | 0.00 |
| F18 | 0.66013 0.11694 0.04861 | 0.00 |
| F19 | 0.33487 0.94236 0.94485 | 0.00 |
| F20 | 0.79285 0.45182 0.44815 | 0.00 |
| F21 | 0.99884 0.69946 0.40516 | -0.02 |
| F22 | 0.55596 0.35557 0.59630 | 0.00 |
| F23 | 0.43384 0.19837 0.87523 | 0.00 |
| F24 | 0.85722 0.86537 0.22739 | -0.02 |
| F25 | 0.04368 0.09642 0.80182 | 0.00 |
| F26 | 0.55142 0.87623 0.12446 | 0.00 |
| F27 | 0.53520 0.61999 0.36268 | 0.00 |
| F28 | 0.14332 0.30753 0.63863 | 0.00 |
| F29 | 0.71700 0.07896 0.39063 | -0.02 |
| F30 | 0.61068 0.40457 0.07361 | 0.00 |
| F31 | 0.83937 0.90699 0.57658 | -0.02 |
| F32 | 0.64509 0.59887 0.97085 | 0.00 |
| F33 | 0.31161 0.11467 0.42108 | 0.00 |
| F34 | 0.92306 0.42991 0.15908 | 0.00 |
| F35 | 0.24066 0.90239 0.58881 | 0.00 |
| F36 | 0.97193 0.64749 0.01186 | 0.00 |
| Na1 | 0.48947 0.22784 0.25950 | 0.00 |
| Na2 | 0.66317 0.13237 0.67549 | 0.00 |
| Na3 | 0.39968 0.85528 0.35145 | 0.00 |
| Na4 | 0.02616 0.49358 0.51141 | 0.00 |
| Si1 | 0.54988 0.48801 0.47613 | 0.00 |
| Mn1 | 0.85719 0.88604 0.40038 | 2.66 |
| Se1 | 0.05970 0.55704 0.16258 | 0.00 |
| Pt1 | 0.49123 0.03594 -0.00050 | 0.00 |
| Pt2 | 0.18629 0.10522 0.61403 | 0.00 |
| Pb1 | 0.56886 0.78345 0.71651 | 0.00 |
| Pb2 | 0.97038 0.20881 0.30058 | 0.00 |
| Pb3 | 0.19552 0.53179 0.77554 | 0.00 |
| Pb4 | 0.00710 0.92877 0.99049 | 0.00 |

The spins are collinear and parallel, with 3.0 μB in the cell: only one atom with 0.3 μB or more (2.66 μB on Mn); started from the lowest order of the magnetic calculations.

The U is the same as in the magnetic calculations, where it is calculated by linear response. A U belongs to its program's projectors, so this one is our DFT code's alone.

#### Displaced cells and force constants

Each atom that symmetry doesn't relate to an earlier one was moved by 0.015 Å, in as many directions as its site's symmetry needs, and in both senses unless symmetry turns one into the other. That takes 300 cells, where there would be 300 without symmetry. Our DFT code returned these energies in eV (at zero smearing) and forces along x, y and z in eV/Å, with the shifts in Å:

```
at rest; energy -118109.223420
C1 -0.00086 -0.00316 0.00238
F1 0.00062 -0.00049 -0.00024
F2 0.00001 0.00053 0.00050
F3 0.00026 -0.00047 -0.00038
F4 -0.00036 -0.00030 0.00115
F5 0.00075 0.00076 -0.00051
F6 -0.00029 -0.00065 -0.00021
F7 -0.00074 0.00010 -0.00042
F8 0.00120 0.00067 -0.00054
F9 -0.00005 0.00005 -0.00049
F10 0.00179 0.00153 -0.00063
F11 -0.00093 0.00050 -0.00063
F12 0.00004 -0.00031 -0.00110
F13 -0.00059 0.00116 -0.00076
F14 0.00029 0.00174 0.00082
F15 -0.00160 0.00277 -0.00003
F16 0.00009 0.00017 0.00132
F17 0.00053 -0.00006 0.00015
F18 -0.00023 -0.00050 -0.00024
F19 -0.00037 -0.00073 0.00027
F20 -0.00172 0.00020 0.00016
F21 -0.00091 0.00000 -0.00023
F22 -0.00138 -0.00117 0.00158
F23 0.00031 0.00026 0.00065
F24 -0.00049 0.00043 -0.00154
F25 0.00083 0.00018 -0.00052
F26 0.00075 0.00007 -0.00038
F27 -0.00056 -0.00013 0.00063
F28 -0.00037 -0.00127 -0.00004
F29 -0.00084 0.00141 -0.00141
F30 0.00097 0.00176 -0.00180
F31 0.00054 -0.00028 0.00044
F32 -0.00010 0.00068 0.00019
F33 -0.00033 0.00022 -0.00177
F34 0.00164 0.00107 0.00030
F35 -0.00045 -0.00130 0.00126
F36 0.00056 -0.00034 0.00012
Na1 -0.00044 -0.00044 0.00088
Na2 0.00032 0.00048 0.00005
Na3 0.00035 -0.00005 0.00038
Na4 0.00071 -0.00060 -0.00007
Si1 0.00289 0.00169 -0.00335
Mn1 0.00110 -0.00192 0.00254
Se1 -0.00341 -0.00281 0.00221
Pt1 -0.00138 0.00236 0.00035
Pt2 0.00150 0.00053 0.00117
Pb1 -0.00182 -0.00130 -0.00051
Pb2 -0.00014 0.00000 0.00158
Pb3 0.00073 -0.00328 -0.00214
Pb4 0.00157 0.00011 -0.00111

C1 moved by 0.01500 0.00000 0.00001; energy -118109.217512
C1 -0.78926 0.01845 0.04227
F1 0.00107 -0.00126 -0.00022
F2 0.00130 0.00093 0.00220
F3 -0.00080 -0.00075 -0.00025
F4 -0.00213 0.00117 -0.00064
F5 0.21477 0.02420 0.09993
F6 -0.00017 -0.00048 -0.00026
F7 0.31018 -0.11821 -0.06981
F8 0.00136 0.00118 -0.00067
F9 0.00107 -0.00045 -0.00109
F10 -0.00635 0.00165 0.00282
F11 -0.00179 0.00104 -0.00084
F12 -0.00757 0.00409 0.00409
F13 -0.00396 0.00316 -0.00075
F14 -0.00437 0.00260 -0.00115
F15 -0.00455 -0.00043 0.00505
F16 0.00108 0.00284 -0.00193
F17 -0.00162 0.00074 0.00162
F18 -0.00107 -0.00449 -0.00056
F19 -0.00211 -0.00129 0.00001
F20 -0.00022 -0.00010 -0.00126
F21 -0.00101 -0.00004 0.00004
F22 -0.00357 -0.00017 -0.00073
F23 -0.00353 -0.00338 0.00198
F24 -0.00051 0.00050 -0.00190
F25 0.00138 0.00333 0.00169
F26 0.00094 -0.00200 0.00064
F27 -0.00034 0.00064 -0.00013
F28 -0.00102 0.00109 0.00373
F29 -0.00031 0.00098 -0.00148
F30 0.13468 0.03185 -0.07540
F31 0.00081 -0.00053 0.00030
F32 0.11868 0.04084 0.00739
F33 -0.00092 0.00005 0.00015
F34 -0.00949 -0.00341 -0.00698
F35 -0.00030 0.00051 0.00153
F36 -0.00573 -0.00019 -0.00456
Na1 0.00154 0.00320 -0.00347
Na2 0.00129 0.00377 0.00199
Na3 0.00036 -0.00045 0.00024
Na4 -0.00008 -0.00043 -0.00159
Si1 0.00428 -0.00126 0.00022
Mn1 0.00066 -0.00177 0.00270
Se1 0.02717 -0.00295 0.00169
Pt1 0.00282 0.00888 -0.00124
Pt2 0.00116 -0.00373 -0.00425
Pb1 -0.00802 -0.00683 -0.00058
Pb2 -0.00095 -0.00090 0.00651
Pb3 0.03483 0.00104 -0.00666
Pb4 0.00031 -0.00336 -0.00037

C1 moved by -0.01500 0.00000 -0.00001; energy -118109.217605
C1 0.77415 -0.00075 -0.01078
F1 0.00018 0.00029 -0.00026
F2 -0.00127 0.00014 -0.00115
F3 0.00131 -0.00017 -0.00052
F4 0.00140 -0.00177 0.00293
F5 -0.22872 -0.02612 -0.11781
F6 -0.00040 -0.00082 -0.00017
F7 -0.28265 0.10061 0.05757
F8 0.00104 0.00018 -0.00041
F9 -0.00118 0.00056 0.00010
F10 0.00989 0.00134 -0.00410
F11 -0.00009 -0.00002 -0.00043
F12 0.00776 -0.00480 -0.00642
F13 0.00274 -0.00080 -0.00083
F14 0.00492 0.00083 0.00281
F15 0.00142 0.00594 -0.00507
F16 -0.00087 -0.00248 0.00456
F17 0.00266 -0.00086 -0.00128
F18 0.00059 0.00347 0.00006
F19 0.00136 -0.00016 0.00053
F20 -0.00320 0.00049 0.00156
F21 -0.00080 0.00002 -0.00051
F22 0.00079 -0.00216 0.00389
F23 0.00415 0.00395 -0.00069
F24 -0.00048 0.00035 -0.00118
F25 0.00029 -0.00296 -0.00272
F26 0.00057 0.00217 -0.00140
F27 -0.00078 -0.00090 0.00142
F28 0.00028 -0.00362 -0.00381
F29 -0.00135 0.00183 -0.00135
F30 -0.13261 -0.02965 0.07390
F31 0.00028 -0.00003 0.00057
F32 -0.11936 -0.04081 -0.00750
F33 0.00026 0.00040 -0.00369
F34 0.01268 0.00553 0.00740
F35 -0.00061 -0.00310 0.00098
F36 0.00679 -0.00054 0.00477
Na1 -0.00237 -0.00405 0.00519
Na2 -0.00065 -0.00281 -0.00190
Na3 0.00035 0.00035 0.00051
Na4 0.00149 -0.00077 0.00146
Si1 0.00151 0.00462 -0.00696
Mn1 0.00151 -0.00205 0.00240
Se1 -0.03388 -0.00250 0.00299
Pt1 -0.00556 -0.00424 0.00197
Pt2 0.00186 0.00476 0.00659
Pb1 0.00442 0.00414 -0.00031
Pb2 0.00062 0.00086 -0.00330
Pb3 -0.03330 -0.00763 0.00224
Pb4 0.00284 0.00364 -0.00184

C1 moved by 0.00526 0.01405 0.00000; energy -118109.217338
C1 -0.26699 -0.77107 0.01579
F1 0.00028 -0.00453 -0.00157
F2 0.00174 0.00247 0.00415
F3 0.00044 -0.00238 -0.00168
F4 0.00051 0.00322 0.00095
F5 0.09725 0.11989 0.05581
F6 -0.00141 -0.00185 0.00318
F7 0.00688 0.12582 0.00935
F8 0.00073 -0.00062 -0.00024
F9 0.00132 -0.00097 -0.00095
F10 0.00679 0.00564 -0.00303
F11 0.00078 -0.00391 0.00031
F12 -0.00444 0.00606 0.00248
F13 -0.00468 0.00597 -0.00212
F14 0.00420 0.00315 0.00195
F15 -0.00948 0.00599 0.00692
F16 0.00197 -0.00505 0.00210
F17 -0.00034 0.00140 0.00056
F18 -0.00475 -0.00825 -0.00094
F19 -0.00280 -0.00554 -0.00123
F20 -0.00117 0.00160 -0.00021
F21 -0.00090 -0.00054 -0.00002
F22 -0.00247 0.00043 0.00068
F23 -0.00157 -0.00504 0.00314
F24 -0.00085 -0.00043 -0.00096
F25 0.00225 -0.00212 -0.00163
F26 0.00014 -0.00770 0.00130
F27 -0.00037 0.00260 -0.00153
F28 0.00019 -0.00208 -0.00088
F29 -0.00049 -0.00093 -0.00065
F30 0.07560 0.14792 -0.10807
F31 -0.00048 -0.00156 0.00188
F32 0.08885 0.37133 0.03902
F33 -0.00017 -0.00030 -0.00234
F34 0.00277 0.00718 -0.00012
F35 0.00040 -0.00328 0.00151
F36 -0.00819 0.00280 -0.00614
Na1 0.00276 0.00428 -0.00537
Na2 0.00207 0.00369 0.00182
Na3 0.00023 0.00143 0.00197
Na4 0.00037 -0.00255 -0.00052
Si1 0.00243 -0.00696 -0.00285
Mn1 0.00261 0.00180 0.00043
Se1 0.00517 -0.02375 0.00883
Pt1 0.00619 0.02199 -0.00012
Pt2 -0.00223 0.00485 0.00384
Pb1 -0.01053 0.01084 -0.02054
Pb2 -0.00344 0.00091 -0.00140
Pb3 0.01286 -0.01451 -0.00298
Pb4 -0.00002 0.01253 0.00009

C1 moved by -0.00526 -0.01405 0.00000; energy -118109.217665
C1 0.26440 0.71594 -0.02205
F1 0.00097 0.00354 0.00108
F2 -0.00171 -0.00140 -0.00312
F3 0.00009 0.00142 0.00089
F4 -0.00121 -0.00378 0.00132
F5 -0.09899 -0.11784 -0.06011
F6 0.00083 0.00054 -0.00359
F7 -0.00953 -0.12386 -0.00961
F8 0.00167 0.00196 -0.00085
F9 -0.00142 0.00106 -0.00003
F10 -0.00316 -0.00254 0.00174
F11 -0.00264 0.00490 -0.00156
F12 0.00452 -0.00667 -0.00468
F13 0.00346 -0.00363 0.00058
F14 -0.00360 0.00039 -0.00028
F15 0.00622 -0.00038 -0.00690
F16 -0.00181 0.00539 0.00050
F17 0.00139 -0.00152 -0.00027
F18 0.00435 0.00737 0.00043
F19 0.00208 0.00408 0.00179
F20 -0.00226 -0.00120 0.00051
F21 -0.00092 0.00054 -0.00044
F22 -0.00030 -0.00277 0.00247
F23 0.00223 0.00555 -0.00182
F24 -0.00014 0.00130 -0.00213
F25 -0.00062 0.00249 0.00063
F26 0.00137 0.00779 -0.00205
F27 -0.00074 -0.00283 0.00277
F28 -0.00092 -0.00051 0.00077
F29 -0.00118 0.00375 -0.00218
F30 -0.07615 -0.14619 0.11282
F31 0.00155 0.00100 -0.00099
F32 -0.08127 -0.32174 -0.03336
F33 -0.00049 0.00074 -0.00120
F34 0.00056 -0.00498 0.00073
F35 -0.00130 0.00066 0.00100
F36 0.00917 -0.00343 0.00631
Na1 -0.00362 -0.00510 0.00715
Na2 -0.00143 -0.00272 -0.00175
Na3 0.00047 -0.00153 -0.00119
Na4 0.00104 0.00133 0.00040
Si1 0.00336 0.01030 -0.00383
Mn1 -0.00041 -0.00564 0.00466
Se1 -0.01194 0.01793 -0.00431
Pt1 -0.00905 -0.01727 0.00080
Pt2 0.00524 -0.00373 -0.00151
Pb1 0.00682 -0.01347 0.01948
Pb2 0.00313 -0.00083 0.00457
Pb3 -0.01132 0.00779 -0.00128
Pb4 0.00321 -0.01234 -0.00231

C1 moved by 0.00423 0.00019 0.01439; energy -118109.217641
C1 -0.17514 0.00752 -0.75206
F1 0.00092 0.00043 0.00265
F2 -0.00293 -0.00154 -0.00929
F3 -0.00003 0.00134 0.00142
F4 -0.00237 0.00059 -0.00545
F5 0.15593 0.03055 0.22755
F6 0.00078 -0.00016 -0.00252
F7 0.01524 0.00877 0.10880
F8 0.00217 0.00177 -0.00182
F9 0.00004 -0.00086 -0.00389
F10 0.00392 -0.00065 0.00109
F11 -0.00129 0.00189 -0.00131
F12 -0.00020 0.00093 0.00551
F13 0.00197 0.00016 -0.00233
F14 -0.00222 0.00784 0.00318
F15 0.00005 0.00847 -0.00227
F16 -0.00176 0.00529 0.00218
F17 0.00091 -0.00052 -0.00486
F18 0.00235 0.00457 0.00343
F19 0.00114 0.00037 0.00273
F20 -0.00243 -0.00058 -0.00501
F21 -0.00075 -0.00035 -0.00215
F22 -0.00352 0.00016 -0.00665
F23 -0.00186 -0.00554 0.00549
F24 -0.00076 -0.00034 -0.00274
F25 0.00178 -0.00178 -0.00007
F26 0.00105 -0.00297 0.00220
F27 -0.00135 -0.00008 -0.00583
F28 0.00050 -0.00371 -0.00146
F29 -0.00070 0.00311 -0.00308
F30 -0.03624 -0.07681 0.29018
F31 0.00076 -0.00010 -0.00271
F32 0.03940 0.03950 0.11479
F33 -0.00007 0.00092 -0.00496
F34 -0.00942 -0.00072 -0.00218
F35 -0.00090 -0.00215 0.00017
F36 -0.00007 -0.00151 0.00615
Na1 -0.00541 -0.00922 0.01006
Na2 0.00222 0.00504 0.00267
Na3 0.00063 0.00117 0.00247
Na4 -0.00097 -0.00061 0.00608
Si1 0.00729 0.00358 0.02375
Mn1 -0.00019 -0.00289 0.00903
Se1 0.00166 0.00429 -0.00432
Pt1 -0.00512 0.00506 -0.01083
Pt2 0.00060 0.00412 0.00612
Pb1 -0.00434 -0.01684 0.00087
Pb2 0.00457 -0.00678 0.01153
Pb3 0.01175 -0.00823 -0.00296
Pb4 0.00239 -0.00261 -0.00936

C1 moved by -0.00423 -0.00019 -0.01439; energy -118109.217522
C1 0.21386 0.00302 0.75715
F1 0.00032 -0.00140 -0.00314
F2 0.00294 0.00262 0.01024
F3 0.00054 -0.00226 -0.00217
F4 0.00168 -0.00121 0.00773
F5 -0.18079 -0.03416 -0.25302
F6 -0.00136 -0.00115 0.00210
F7 -0.01948 -0.00740 -0.10869
F8 0.00023 -0.00042 0.00074
F9 -0.00016 0.00098 0.00291
F10 -0.00038 0.00367 -0.00231
F11 -0.00058 -0.00090 0.00005
F12 0.00029 -0.00157 -0.00771
F13 -0.00316 0.00215 0.00081
F14 0.00282 -0.00434 -0.00154
F15 -0.00333 -0.00294 0.00215
F16 0.00194 -0.00491 0.00051
F17 0.00018 0.00038 0.00512
F18 -0.00281 -0.00555 -0.00391
F19 -0.00188 -0.00183 -0.00220
F20 -0.00101 0.00099 0.00533
F21 -0.00106 0.00034 0.00169
F22 0.00078 -0.00249 0.00979
F23 0.00250 0.00607 -0.00420
F24 -0.00023 0.00120 -0.00032
F25 -0.00013 0.00213 -0.00100
F26 0.00046 0.00311 -0.00294
F27 0.00023 -0.00020 0.00706
F28 -0.00126 0.00117 0.00136
F29 -0.00097 -0.00028 0.00025
F30 0.02783 0.06905 -0.27011
F31 0.00031 -0.00045 0.00358
F32 -0.04046 -0.03970 -0.11501
F33 -0.00059 -0.00047 0.00140
F34 0.01248 0.00279 0.00274
F35 -0.00001 -0.00045 0.00234
F36 0.00122 0.00082 -0.00583
Na1 0.00451 0.00832 -0.00831
Na2 -0.00160 -0.00411 -0.00257
Na3 0.00008 -0.00125 -0.00172
Na4 0.00241 -0.00058 -0.00622
Si1 -0.00153 -0.00019 -0.03038
Mn1 0.00238 -0.00095 -0.00395
Se1 -0.00831 -0.00973 0.00862
Pt1 0.00235 -0.00039 0.01152
Pt2 0.00243 -0.00309 -0.00373
Pb1 0.00074 0.01429 -0.00176
Pb2 -0.00481 0.00670 -0.00837
Pb3 -0.01036 0.00159 -0.00119
Pb4 0.00076 0.00284 0.00712

F1 moved by 0.01500 0.00000 0.00001; energy -118109.222750
C1 -0.00041 -0.00370 0.00256
F1 -0.08982 0.04998 0.07790
F2 0.00035 0.00037 0.00045
F3 -0.01130 -0.00707 -0.01178
F4 0.00295 0.00366 0.00403
F5 0.00060 0.00092 -0.00070
F6 -0.00162 -0.00166 0.00230
F7 -0.00093 0.00027 -0.00038
F8 0.00158 0.00106 -0.00057
F9 0.00083 0.00018 -0.00116
F10 0.00140 0.00028 -0.00005
F11 0.00161 -0.00079 0.00054
F12 0.00023 -0.00107 -0.00125
F13 -0.00014 -0.00009 -0.00035
F14 0.00305 0.00029 -0.00180
F15 -0.00354 0.00214 -0.00093
F16 0.00198 0.00490 0.00481
F17 0.00132 0.00006 0.00010
F18 -0.00577 0.00248 0.00562
F19 0.00927 -0.00438 -0.00799
F20 -0.00196 0.00035 0.00034
F21 -0.00098 -0.00034 -0.00005
F22 -0.00123 -0.00032 0.00127
F23 -0.00002 -0.00073 0.00029
F24 -0.00124 0.00018 0.00056
F25 0.00310 0.00107 -0.00259
F26 -0.00021 0.00222 0.00063
F27 -0.00043 -0.00024 0.00113
F28 -0.00030 -0.00121 -0.00017
F29 -0.00063 0.00223 -0.00152
F30 0.00094 0.00186 -0.00185
F31 -0.00067 -0.00075 -0.00178
F32 -0.00016 0.00083 0.00011
F33 0.00001 0.00026 -0.00370
F34 0.00127 0.00032 0.00047
F35 0.00051 -0.00184 0.00121
F36 0.00109 -0.00151 0.00120
Na1 0.00075 -0.00033 0.00099
Na2 0.00296 -0.00131 0.00201
Na3 0.00021 -0.00022 0.00052
Na4 0.00095 -0.00065 -0.00008
Si1 0.00194 0.00004 -0.00501
Mn1 0.00242 -0.00187 0.00199
Se1 -0.00334 0.00069 0.00033
Pt1 0.09271 -0.04325 -0.06918
Pt2 -0.00211 0.00090 0.00465
Pb1 0.00284 0.00081 0.00126
Pb2 -0.00345 -0.00011 0.00211
Pb3 -0.00036 -0.00173 -0.00100
Pb4 -0.00626 -0.00329 -0.00549

F1 moved by -0.01500 0.00000 -0.00001; energy -118109.222725
C1 -0.00130 -0.00263 0.00218
F1 0.09230 -0.05245 -0.08105
F2 -0.00033 0.00068 0.00054
F3 0.01213 0.00616 0.01105
F4 -0.00370 -0.00429 -0.00177
F5 0.00089 0.00060 -0.00032
F6 0.00105 0.00037 -0.00273
F7 -0.00056 -0.00006 -0.00047
F8 0.00083 0.00030 -0.00051
F9 -0.00095 -0.00007 0.00017
F10 0.00217 0.00274 -0.00120
F11 -0.00353 0.00181 -0.00184
F12 -0.00014 0.00043 -0.00096
F13 -0.00104 0.00239 -0.00117
F14 -0.00246 0.00318 0.00342
F15 0.00035 0.00340 0.00088
F16 -0.00177 -0.00444 -0.00208
F17 -0.00025 -0.00019 0.00019
F18 0.00532 -0.00339 -0.00604
F19 -0.01044 0.00310 0.00896
F20 -0.00148 0.00003 -0.00003
F21 -0.00084 0.00034 -0.00041
F22 -0.00153 -0.00202 0.00190
F23 0.00065 0.00123 0.00101
F24 0.00024 0.00068 -0.00359
F25 -0.00139 -0.00069 0.00152
F26 0.00169 -0.00210 -0.00143
F27 -0.00069 -0.00002 0.00013
F28 -0.00044 -0.00134 0.00008
F29 -0.00103 0.00062 -0.00131
F30 0.00099 0.00167 -0.00175
F31 0.00174 0.00022 0.00273
F32 -0.00004 0.00054 0.00027
F33 -0.00067 0.00019 0.00013
F34 0.00200 0.00179 0.00012
F35 -0.00141 -0.00075 0.00130
F36 0.00003 0.00082 -0.00094
Na1 -0.00161 -0.00054 0.00079
Na2 -0.00229 0.00226 -0.00194
Na3 0.00050 0.00011 0.00025
Na4 0.00046 -0.00054 -0.00005
Si1 0.00385 0.00338 -0.00167
Mn1 -0.00025 -0.00200 0.00306
Se1 -0.00346 -0.00624 0.00409
Pt1 -0.09619 0.04946 0.07233
Pt2 0.00511 0.00013 -0.00226
Pb1 -0.00687 -0.00373 -0.00255
Pb2 0.00311 0.00012 0.00106
Pb3 0.00182 -0.00480 -0.00329
Pb4 0.00940 0.00342 0.00322

F1 moved by 0.00526 0.01405 0.00000; energy -118109.222851
C1 -0.00143 -0.00708 0.00359
F1 0.01737 -0.08730 -0.06909
F2 -0.00050 0.00181 0.00133
F3 -0.01377 -0.00585 0.01694
F4 0.00354 0.00530 0.00543
F5 0.00087 0.00146 -0.00072
F6 -0.00181 -0.00218 0.00340
F7 -0.00089 0.00073 -0.00051
F8 0.00015 -0.00019 0.00013
F9 0.00102 -0.00013 -0.00025
F10 0.00196 0.00142 -0.00068
F11 -0.00079 -0.00161 -0.00055
F12 -0.00024 0.00044 -0.00122
F13 -0.00098 0.00226 -0.00097
F14 0.00381 0.00143 -0.00211
F15 -0.00353 0.00491 0.00062
F16 -0.00026 -0.00030 0.00085
F17 0.00092 0.00060 0.00080
F18 -0.00300 0.00059 0.00290
F19 0.00373 -0.00655 -0.00771
F20 -0.00212 0.00166 0.00117
F21 -0.00099 -0.00042 0.00021
F22 -0.00145 0.00064 0.00154
F23 -0.00379 0.00406 0.00683
F24 -0.00046 0.00023 0.00009
F25 0.00215 0.00016 -0.00097
F26 0.00355 -0.00530 -0.00182
F27 -0.00048 0.00009 0.00147
F28 -0.00036 -0.00114 -0.00004
F29 -0.00133 -0.00022 -0.00086
F30 0.00138 0.00271 -0.00280
F31 0.00018 -0.00125 0.00283
F32 0.00005 0.00234 0.00021
F33 -0.00023 0.00005 -0.00111
F34 0.00204 0.00219 0.00003
F35 0.00060 -0.00283 0.00182
F36 -0.00041 0.00029 -0.00183
Na1 -0.00135 -0.00125 -0.00021
Na2 0.00118 0.00326 -0.00001
Na3 0.00016 0.00078 -0.00058
Na4 0.00082 -0.00140 -0.00085
Si1 0.00246 -0.00285 -0.00744
Mn1 0.00292 0.00043 -0.00076
Se1 -0.00267 -0.00546 0.00373
Pt1 -0.00804 0.09275 0.05043
Pt2 -0.00019 0.00216 0.00176
Pb1 -0.00493 0.00150 -0.00247
Pb2 0.00297 -0.00150 -0.00106
Pb3 0.00180 -0.00635 -0.00136
Pb4 0.00039 0.00480 -0.00011

F1 moved by -0.00526 -0.01405 0.00000; energy -118109.222857
C1 -0.00029 0.00082 0.00114
F1 -0.01466 0.08596 0.06766
F2 0.00053 -0.00076 -0.00034
F3 0.01413 0.00476 -0.01759
F4 -0.00432 -0.00599 -0.00320
F5 0.00063 0.00005 -0.00031
F6 0.00126 0.00090 -0.00388
F7 -0.00059 -0.00053 -0.00033
F8 0.00227 0.00156 -0.00122
F9 -0.00113 0.00024 -0.00074
F10 0.00162 0.00163 -0.00058
F11 -0.00105 0.00263 -0.00070
F12 0.00033 -0.00107 -0.00098
F13 -0.00020 0.00003 -0.00055
F14 -0.00328 0.00206 0.00379
F15 0.00035 0.00060 -0.00070
F16 0.00046 0.00064 0.00179
F17 0.00013 -0.00074 -0.00051
F18 0.00249 -0.00150 -0.00318
F19 -0.00461 0.00515 0.00827
F20 -0.00130 -0.00129 -0.00088
F21 -0.00082 0.00043 -0.00068
F22 -0.00131 -0.00299 0.00162
F23 0.00417 -0.00333 -0.00534
F24 -0.00053 0.00064 -0.00318
F25 -0.00047 0.00020 -0.00007
F26 -0.00202 0.00545 0.00112
F27 -0.00064 -0.00036 -0.00021
F28 -0.00037 -0.00141 -0.00005
F29 -0.00033 0.00307 -0.00198
F30 0.00055 0.00080 -0.00078
F31 0.00091 0.00072 -0.00195
F32 -0.00025 -0.00101 0.00016
F33 -0.00043 0.00040 -0.00246
F34 0.00123 -0.00008 0.00057
F35 -0.00153 0.00026 0.00069
F36 0.00154 -0.00097 0.00210
Na1 0.00049 0.00038 0.00199
Na2 -0.00057 -0.00208 -0.00012
Na3 0.00056 -0.00089 0.00136
Na4 0.00060 0.00022 0.00073
Si1 0.00334 0.00630 0.00081
Mn1 -0.00076 -0.00431 0.00589
Se1 -0.00415 -0.00012 0.00067
Pt1 0.00463 -0.08793 -0.04892
Pt2 0.00320 -0.00113 0.00061
Pb1 0.00108 -0.00429 0.00129
Pb2 -0.00329 0.00153 0.00427
Pb3 -0.00035 -0.00019 -0.00294
Pb4 0.00278 -0.00460 -0.00213

F1 moved by 0.00423 0.00019 0.01439; energy -118109.222264
C1 -0.00073 -0.00472 0.00535
F1 0.05432 -0.08875 -0.17625
F2 -0.00080 0.00222 0.00205
F3 -0.01944 0.01893 0.01543
F4 0.00339 0.00495 0.00561
F5 0.00028 0.00103 -0.00146
F6 -0.00128 -0.00167 0.00276
F7 -0.00069 0.00030 -0.00084
F8 -0.00069 -0.00076 0.00099
F9 0.00118 -0.00097 0.00173
F10 0.00198 0.00135 -0.00055
F11 0.00364 -0.00155 0.00100
F12 -0.00004 0.00027 -0.00154
F13 -0.00082 0.00253 -0.00050
F14 0.00424 0.00109 -0.00308
F15 -0.00374 0.00495 -0.00010
F16 -0.00048 0.00076 0.00169
F17 0.00095 0.00048 0.00100
F18 -0.00139 -0.00076 0.00107
F19 0.00321 -0.00471 -0.00725
F20 -0.00234 0.00193 0.00180
F21 -0.00098 0.00025 0.00065
F22 -0.00134 -0.00079 0.00246
F23 0.00328 -0.00167 -0.00840
F24 0.00019 0.00045 0.00244
F25 0.00029 0.00032 -0.00145
F26 0.00021 0.00200 0.00032
F27 -0.00051 -0.00001 0.00187
F28 -0.00045 -0.00172 0.00002
F29 -0.00182 -0.00114 0.00015
F30 0.00131 0.00243 -0.00302
F31 0.00110 0.00196 0.01422
F32 -0.00013 0.00138 -0.00042
F33 -0.00028 -0.00011 0.00045
F34 0.00205 0.00221 0.00018
F35 0.00011 -0.00249 0.00196
F36 0.00053 -0.00049 -0.00102
Na1 -0.00229 -0.00145 -0.00112
Na2 0.00084 0.00262 0.00028
Na3 0.00024 0.00092 -0.00183
Na4 0.00077 -0.00134 -0.00124
Si1 0.00275 -0.00210 -0.00953
Mn1 0.00122 -0.00023 -0.00720
Se1 -0.00354 -0.00521 0.00244
Pt1 -0.04377 0.07325 0.16112
Pt2 -0.00088 0.00350 -0.00051
Pb1 -0.00802 -0.00442 0.00009
Pb2 0.00567 -0.00155 -0.00555
Pb3 0.00133 -0.00531 0.00010
Pb4 0.00135 0.00172 0.00365

F1 moved by -0.00423 -0.00019 -0.01439; energy -118109.222286
C1 -0.00099 -0.00160 -0.00061
F1 -0.04834 0.08262 0.17012
F2 0.00081 -0.00116 -0.00105
F3 0.01946 -0.01941 -0.01593
F4 -0.00415 -0.00561 -0.00337
F5 0.00122 0.00049 0.00044
F6 0.00069 0.00037 -0.00318
F7 -0.00079 -0.00009 0.00000
F8 0.00311 0.00212 -0.00208
F9 -0.00131 0.00108 -0.00272
F10 0.00159 0.00170 -0.00071
F11 -0.00562 0.00258 -0.00231
F12 0.00013 -0.00090 -0.00067
F13 -0.00038 -0.00021 -0.00103
F14 -0.00373 0.00239 0.00475
F15 0.00056 0.00058 0.00005
F16 0.00066 -0.00040 0.00095
F17 0.00011 -0.00062 -0.00070
F18 0.00088 -0.00018 -0.00148
F19 -0.00377 0.00316 0.00769
F20 -0.00109 -0.00155 -0.00150
F21 -0.00084 -0.00027 -0.00111
F22 -0.00143 -0.00155 0.00071
F23 -0.00254 0.00210 0.00959
F24 -0.00120 0.00041 -0.00558
F25 0.00134 0.00003 0.00043
F26 0.00124 -0.00180 -0.00103
F27 -0.00061 -0.00025 -0.00061
F28 -0.00029 -0.00082 -0.00010
F29 0.00016 0.00399 -0.00299
F30 0.00062 0.00110 -0.00058
F31 0.00001 -0.00259 -0.01378
F32 -0.00006 -0.00002 0.00081
F33 -0.00039 0.00056 -0.00399
F34 0.00122 -0.00008 0.00042
F35 -0.00102 -0.00009 0.00055
F36 0.00058 -0.00017 0.00125
Na1 0.00141 0.00057 0.00289
Na2 -0.00022 -0.00145 -0.00042
Na3 0.00047 -0.00102 0.00260
Na4 0.00065 0.00015 0.00110
Si1 0.00305 0.00552 0.00286
Mn1 0.00101 -0.00362 0.01236
Se1 -0.00326 -0.00041 0.00202
Pt1 0.03668 -0.06379 -0.15410
Pt2 0.00394 -0.00247 0.00282
Pb1 0.00423 0.00170 -0.00128
Pb2 -0.00590 0.00153 0.00869
Pb3 0.00015 -0.00125 -0.00442
Pb4 0.00195 -0.00153 -0.00575

F2 moved by 0.01500 0.00000 0.00001; energy -118109.222548
C1 0.00044 -0.00180 -0.00108
F1 0.00097 -0.00118 -0.00119
F2 -0.11641 -0.05210 -0.05509
F3 0.00398 -0.00203 -0.00427
F4 -0.00301 0.00105 0.00288
F5 0.00111 0.00065 0.00052
F6 -0.00027 -0.00039 -0.00012
F7 -0.00140 0.00019 0.00013
F8 -0.00057 -0.00220 0.00035
F9 0.00049 -0.00050 0.00089
F10 0.00284 0.00156 -0.00082
F11 -0.00043 0.00051 -0.00064
F12 0.00079 -0.00047 -0.00134
F13 0.00526 -0.00081 0.00111
F14 -0.00006 0.00127 0.00088
F15 -0.00066 0.00261 -0.00012
F16 -0.00237 -0.00047 -0.00089
F17 0.00680 -0.01843 -0.02193
F18 0.00016 0.00013 0.00042
F19 -0.00038 -0.00077 0.00025
F20 0.04039 0.01957 0.02229
F21 -0.00041 0.00023 -0.00021
F22 -0.00972 -0.00067 0.01156
F23 0.00030 0.00051 0.00054
F24 -0.00056 0.00041 -0.00154
F25 0.00092 0.00022 -0.00074
F26 0.00087 -0.00002 -0.00040
F27 -0.00813 0.01119 0.00170
F28 0.00054 -0.00065 -0.00042
F29 -0.00287 0.00385 -0.00188
F30 0.00011 0.00075 0.00073
F31 0.00046 -0.00035 0.00035
F32 -0.00029 0.00004 0.00059
F33 0.00228 0.00087 -0.00172
F34 0.00509 0.00351 -0.00168
F35 -0.00038 -0.00101 0.00139
F36 0.00089 -0.00064 0.00044
Na1 0.00873 0.00620 0.00600
Na2 0.00081 0.00071 0.00018
Na3 0.00030 -0.00008 0.00024
Na4 -0.00440 -0.00056 0.00010
Si1 0.06587 0.03416 0.03037
Mn1 0.00279 -0.00308 0.00214
Se1 -0.00958 -0.00290 0.00093
Pt1 -0.00223 0.00322 0.00178
Pt2 -0.00085 -0.00017 0.00130
Pb1 -0.00196 -0.00160 -0.00115
Pb2 0.01026 0.00149 0.00682
Pb3 0.00158 -0.00303 0.00107
Pb4 0.00194 0.00090 -0.00075

F2 moved by -0.01500 0.00000 -0.00001; energy -118109.222551
C1 -0.00214 -0.00452 0.00585
F1 0.00029 0.00018 0.00067
F2 0.11569 0.05293 0.05543
F3 -0.00341 0.00106 0.00342
F4 0.00226 -0.00169 -0.00064
F5 0.00037 0.00087 -0.00156
F6 -0.00033 -0.00093 -0.00029
F7 -0.00008 0.00002 -0.00098
F8 0.00294 0.00350 -0.00141
F9 -0.00062 0.00061 -0.00185
F10 0.00075 0.00150 -0.00044
F11 -0.00142 0.00048 -0.00062
F12 -0.00071 -0.00015 -0.00089
F13 -0.00657 0.00320 -0.00271
F14 0.00063 0.00219 0.00075
F15 -0.00252 0.00294 0.00006
F16 0.00253 0.00081 0.00351
F17 -0.00561 0.01847 0.02238
F18 -0.00062 -0.00114 -0.00091
F19 -0.00037 -0.00070 0.00028
F20 -0.04238 -0.01839 -0.02111
F21 -0.00141 -0.00022 -0.00024
F22 0.00677 -0.00165 -0.00887
F23 0.00031 0.00002 0.00075
F24 -0.00042 0.00046 -0.00153
F25 0.00074 0.00014 -0.00028
F26 0.00063 0.00014 -0.00035
F27 0.00679 -0.01190 -0.00047
F28 -0.00127 -0.00189 0.00034
F29 0.00120 -0.00094 -0.00095
F30 0.00183 0.00278 -0.00434
F31 0.00062 -0.00021 0.00053
F32 0.00009 0.00132 -0.00022
F33 -0.00294 -0.00045 -0.00178
F34 -0.00178 -0.00136 0.00222
F35 -0.00052 -0.00160 0.00112
F36 0.00022 -0.00003 -0.00024
Na1 -0.01020 -0.00778 -0.00477
Na2 -0.00016 0.00020 -0.00007
Na3 0.00040 0.00004 0.00051
Na4 0.00581 -0.00066 -0.00026
Si1 -0.06050 -0.02994 -0.03613
Mn1 -0.00055 -0.00076 0.00291
Se1 0.00281 -0.00279 0.00358
Pt1 -0.00053 0.00154 -0.00102
Pt2 0.00387 0.00124 0.00100
Pb1 -0.00166 -0.00096 0.00015
Pb2 -0.00987 -0.00192 -0.00378
Pb3 -0.00016 -0.00350 -0.00528
Pb4 0.00121 -0.00066 -0.00145

F2 moved by 0.00526 0.01405 0.00000; energy -118109.221781
C1 -0.00002 -0.00088 -0.00100
F1 0.00060 0.00061 0.00110
F2 -0.09117 -0.20129 -0.11635
F3 -0.00118 0.00139 0.00300
F4 0.00126 0.00252 0.00784
F5 0.00122 0.00054 0.00059
F6 0.00230 0.00127 -0.00068
F7 -0.00114 -0.00010 0.00012
F8 0.00112 0.00233 -0.00087
F9 0.00006 -0.00043 -0.00148
F10 0.00166 0.00157 -0.00080
F11 -0.00097 0.00130 -0.00104
F12 0.00050 -0.00077 -0.00076
F13 0.00156 -0.00208 0.00012
F14 0.00035 0.00307 0.00182
F15 -0.00218 0.00340 0.00062
F16 -0.00022 0.00162 0.00245
F17 -0.01222 0.00665 0.01720
F18 0.00017 0.00045 0.00092
F19 0.00007 -0.00001 0.00088
F20 0.03233 0.00511 0.01573
F21 -0.00170 0.00464 -0.00077
F22 -0.00433 -0.01016 0.00331
F23 0.00031 0.00003 0.00091
F24 -0.00023 0.00134 -0.00118
F25 0.00106 0.00021 -0.00124
F26 0.00086 0.00110 -0.00110
F27 0.01079 0.06283 0.00626
F28 -0.00017 -0.00214 -0.00027
F29 -0.00446 0.01941 -0.00359
F30 0.00015 0.00051 0.00027
F31 0.00056 0.00040 -0.00053
F32 -0.00034 -0.00035 0.00056
F33 0.00026 0.00166 -0.00414
F34 0.00314 -0.00056 -0.00058
F35 -0.00046 -0.00022 0.00146
F36 0.00079 -0.00004 0.00120
Na1 0.01036 0.01007 0.00782
Na2 0.00058 0.00121 0.00093
Na3 0.00069 -0.00511 0.00084
Na4 -0.00068 0.00022 0.00029
Si1 0.04700 0.11212 0.06356
Mn1 0.00150 -0.01328 0.00423
Se1 -0.00609 -0.00080 0.00148
Pt1 -0.00205 -0.00047 -0.00220
Pt2 0.00052 -0.00009 0.00412
Pb1 -0.00351 -0.00528 -0.00225
Pb2 0.00809 0.00247 0.00119
Pb3 0.00156 -0.00346 -0.00728
Pb4 0.00169 -0.00264 -0.00272

F2 moved by -0.00526 -0.01405 0.00000; energy -118109.221809
C1 -0.00167 -0.00541 0.00574
F1 0.00065 -0.00159 -0.00159
F2 0.08859 0.19434 0.10909
F3 0.00167 -0.00231 -0.00375
F4 -0.00199 -0.00316 -0.00552
F5 0.00027 0.00098 -0.00162
F6 -0.00288 -0.00258 0.00028
F7 -0.00034 0.00030 -0.00096
F8 0.00132 -0.00094 -0.00022
F9 -0.00018 0.00054 0.00049
F10 0.00191 0.00147 -0.00046
F11 -0.00090 -0.00030 -0.00022
F12 -0.00041 0.00014 -0.00145
F13 -0.00273 0.00439 -0.00164
F14 0.00022 0.00039 -0.00018
F15 -0.00100 0.00214 -0.00067
F16 0.00044 -0.00127 0.00019
F17 0.01322 -0.00694 -0.01688
F18 -0.00064 -0.00146 -0.00142
F19 -0.00081 -0.00146 -0.00034
F20 -0.03518 -0.00477 -0.01507
F21 -0.00009 -0.00474 0.00031
F22 0.00146 0.00783 -0.00080
F23 0.00030 0.00050 0.00037
F24 -0.00076 -0.00049 -0.00193
F25 0.00059 0.00016 0.00020
F26 0.00064 -0.00096 0.00032
F27 -0.01149 -0.06052 -0.00483
F28 -0.00056 -0.00039 0.00018
F29 0.00288 -0.01722 0.00086
F30 0.00178 0.00300 -0.00384
F31 0.00052 -0.00095 0.00144
F32 0.00014 0.00170 -0.00018
F33 -0.00095 -0.00122 0.00061
F34 0.00010 0.00267 0.00116
F35 -0.00045 -0.00236 0.00106
F36 0.00033 -0.00064 -0.00097
Na1 -0.01232 -0.01176 -0.00682
Na2 0.00006 -0.00031 -0.00084
Na3 0.00003 0.00500 -0.00008
Na4 0.00209 -0.00141 -0.00043
Si1 -0.03831 -0.10158 -0.06124
Mn1 0.00062 0.00958 0.00085
Se1 -0.00069 -0.00475 0.00295
Pt1 -0.00070 0.00517 0.00293
Pt2 0.00250 0.00111 -0.00180
Pb1 -0.00013 0.00272 0.00120
Pb2 -0.00847 -0.00259 0.00193
Pb3 -0.00013 -0.00306 0.00304
Pb4 0.00145 0.00288 0.00053

F2 moved by 0.00423 0.00019 0.01439; energy -118109.221768
C1 0.00109 0.00033 -0.00885
F1 0.00067 0.00021 0.00107
F2 -0.08789 -0.11679 -0.20458
F3 0.00014 0.00064 0.00127
F4 0.00149 0.00552 0.00437
F5 0.00251 0.00054 0.00317
F6 0.00070 0.00014 -0.00092
F7 -0.00212 0.00017 0.00132
F8 0.00169 0.00180 -0.00108
F9 0.00072 -0.00059 -0.00203
F10 0.00171 0.00102 -0.00022
F11 -0.00107 0.00038 -0.00063
F12 -0.00008 -0.00054 0.00030
F13 0.00303 -0.00134 -0.00043
F14 0.00074 0.00332 0.00216
F15 -0.00291 0.00357 0.00045
F16 -0.00114 0.00171 0.00157
F17 -0.01264 0.01539 0.01195
F18 0.00039 0.00071 0.00101
F19 0.00008 -0.00012 0.00109
F20 0.03057 0.01271 0.00655
F21 -0.00116 0.00193 -0.00111
F22 0.00702 -0.00072 0.06537
F23 0.00029 -0.00076 0.00225
F24 -0.00054 0.00055 -0.00200
F25 0.00090 0.00000 -0.00042
F26 0.00084 -0.00019 -0.00003
F27 -0.00229 0.00434 -0.00710
F28 -0.00085 -0.00240 -0.00004
F29 -0.00198 0.00449 -0.00379
F30 -0.00071 -0.00113 0.00694
F31 0.00046 -0.00020 -0.00070
F32 -0.00037 -0.00069 0.00157
F33 -0.00018 0.00104 -0.00390
F34 -0.00223 -0.00096 0.00080
F35 -0.00052 -0.00127 0.00106
F36 0.00090 -0.00051 0.00293
Na1 0.00673 0.00570 0.00729
Na2 -0.00008 0.00420 -0.00099
Na3 0.00044 -0.00132 0.00120
Na4 -0.00040 -0.00033 0.00113
Si1 0.04738 0.07686 0.11602
Mn1 0.00081 -0.00614 0.00496
Se1 -0.00350 0.00161 -0.00020
Pt1 -0.00244 0.00135 -0.00317
Pt2 0.00120 0.00174 0.00287
Pb1 -0.00320 -0.00415 -0.00246
Pb2 0.01051 -0.00364 0.00753
Pb3 0.00357 -0.00657 -0.01008
Pb4 0.00173 -0.00174 -0.00347

F2 moved by -0.00423 -0.00019 -0.01439; energy -118109.221805
C1 -0.00288 -0.00672 0.01372
F1 0.00057 -0.00119 -0.00155
F2 0.08473 0.10901 0.19596
F3 0.00032 -0.00155 -0.00198
F4 -0.00220 -0.00609 -0.00212
F5 -0.00102 0.00099 -0.00424
F6 -0.00129 -0.00145 0.00049
F7 0.00067 0.00004 -0.00219
F8 0.00073 -0.00043 0.00000
F9 -0.00083 0.00069 0.00104
F10 0.00186 0.00204 -0.00104
F11 -0.00080 0.00062 -0.00064
F12 0.00016 -0.00008 -0.00250
F13 -0.00425 0.00365 -0.00108
F14 -0.00015 0.00017 -0.00053
F15 -0.00031 0.00199 -0.00052
F16 0.00138 -0.00139 0.00109
F17 0.01356 -0.01537 -0.01174
F18 -0.00086 -0.00173 -0.00150
F19 -0.00083 -0.00135 -0.00055
F20 -0.03344 -0.01201 -0.00628
F21 -0.00066 -0.00191 0.00066
F22 -0.00946 -0.00166 -0.05955
F23 0.00032 0.00125 -0.00094
F24 -0.00044 0.00032 -0.00106
F25 0.00077 0.00036 -0.00063
F26 0.00067 0.00031 -0.00071
F27 0.00104 -0.00521 0.00830
F28 0.00011 -0.00016 -0.00006
F29 0.00029 -0.00156 0.00097
F30 0.00265 0.00473 -0.01083
F31 0.00061 -0.00036 0.00157
F32 0.00019 0.00209 -0.00121
F33 -0.00048 -0.00059 0.00034
F34 0.00555 0.00310 -0.00021
F35 -0.00039 -0.00133 0.00144
F36 0.00022 -0.00016 -0.00268
Na1 -0.00823 -0.00717 -0.00583
Na2 0.00072 -0.00321 0.00111
Na3 0.00027 0.00125 -0.00045
Na4 0.00181 -0.00086 -0.00126
Si1 -0.03830 -0.06400 -0.11485
Mn1 0.00139 0.00226 0.00012
Se1 -0.00330 -0.00725 0.00460
Pt1 -0.00030 0.00338 0.00384
Pt2 0.00180 -0.00069 -0.00048
Pb1 -0.00044 0.00154 0.00147
Pb2 -0.01087 0.00364 -0.00459
Pb3 -0.00207 -0.00004 0.00583
Pb4 0.00142 0.00197 0.00125

F3 moved by 0.01500 0.00000 0.00001; energy -118109.222619
C1 -0.00191 -0.00259 0.00239
F1 -0.01116 -0.01106 -0.01704
F2 0.00368 -0.00235 -0.00063
F3 -0.10715 0.05127 0.08321
F4 -0.00068 -0.00154 -0.00012
F5 0.00096 0.00074 -0.00043
F6 0.00053 -0.00034 -0.00086
F7 -0.00028 -0.00017 -0.00051
F8 0.00276 0.00224 -0.00151
F9 -0.00199 0.00109 -0.00345
F10 0.00104 0.00112 -0.00007
F11 -0.00208 0.00101 -0.00122
F12 -0.00085 0.00025 -0.00049
F13 -0.00161 0.00150 -0.00014
F14 -0.00024 0.00145 0.00092
F15 -0.00141 0.00222 -0.00037
F16 0.01292 0.00348 0.00454
F17 0.00091 -0.00050 -0.00060
F18 0.00899 -0.00892 -0.01359
F19 -0.00592 -0.00070 0.00214
F20 -0.00109 -0.00298 -0.00166
F21 -0.00092 0.00042 -0.00035
F22 -0.00098 -0.00124 0.00041
F23 -0.00046 0.00277 0.00062
F24 0.00006 0.00055 -0.00084
F25 0.00089 0.00027 -0.00037
F26 0.00054 -0.00207 -0.00113
F27 -0.00036 -0.00107 0.00074
F28 -0.00048 -0.00114 -0.00023
F29 0.00241 0.00497 -0.00226
F30 0.00115 0.00174 -0.00185
F31 0.00056 -0.00024 -0.00125
F32 -0.00001 0.00043 0.00016
F33 -0.00143 0.00036 0.00085
F34 0.00013 -0.00190 0.00107
F35 -0.00060 -0.00113 0.00101
F36 0.00076 -0.00082 0.00086
Na1 0.00464 0.00051 0.00190
Na2 0.00012 -0.00057 0.00211
Na3 0.00137 0.00031 -0.00022
Na4 0.00115 -0.00032 0.00038
Si1 0.00096 0.00518 -0.00006
Mn1 -0.00098 -0.00474 0.00389
Se1 -0.00027 -0.00047 0.00024
Pt1 0.07717 -0.02786 -0.04469
Pt2 0.00386 -0.00044 0.00152
Pb1 0.00077 0.00051 0.00200
Pb2 0.01617 -0.00434 -0.00900
Pb3 0.00061 -0.00276 -0.00158
Pb4 -0.00224 -0.00226 -0.00446

F3 moved by -0.01500 0.00000 -0.00001; energy -118109.222609
C1 0.00020 -0.00375 0.00238
F1 0.01226 0.00994 0.01633
F2 -0.00370 0.00346 0.00165
F3 0.10797 -0.05189 -0.08349
F4 -0.00002 0.00096 0.00242
F5 0.00053 0.00078 -0.00060
F6 -0.00111 -0.00097 0.00045
F7 -0.00120 0.00038 -0.00034
F8 -0.00037 -0.00090 0.00045
F9 0.00191 -0.00099 0.00249
F10 0.00254 0.00193 -0.00119
F11 0.00023 -0.00002 -0.00004
F12 0.00095 -0.00091 -0.00172
F13 0.00043 0.00078 -0.00140
F14 0.00083 0.00202 0.00071
F15 -0.00179 0.00334 0.00032
F16 -0.01327 -0.00319 -0.00197
F17 0.00014 0.00038 0.00091
F18 -0.00877 0.00762 0.01245
F19 0.00518 -0.00080 -0.00163
F20 -0.00234 0.00340 0.00199
F21 -0.00089 -0.00043 -0.00011
F22 -0.00179 -0.00109 0.00277
F23 0.00109 -0.00223 0.00069
F24 -0.00105 0.00031 -0.00224
F25 0.00078 0.00009 -0.00069
F26 0.00094 0.00217 0.00038
F27 -0.00076 0.00082 0.00053
F28 -0.00025 -0.00141 0.00014
F29 -0.00410 -0.00219 -0.00056
F30 0.00078 0.00179 -0.00176
F31 0.00051 -0.00031 0.00215
F32 -0.00019 0.00094 0.00021
F33 0.00076 0.00009 -0.00444
F34 0.00316 0.00406 -0.00048
F35 -0.00030 -0.00147 0.00150
F36 0.00036 0.00014 -0.00062
Na1 -0.00487 -0.00113 0.00020
Na2 0.00052 0.00154 -0.00204
Na3 -0.00066 -0.00043 0.00099
Na4 0.00026 -0.00088 -0.00052
Si1 0.00485 -0.00184 -0.00668
Mn1 0.00318 0.00093 0.00116
Se1 -0.00658 -0.00513 0.00420
Pt1 -0.07989 0.03209 0.04455
Pt2 -0.00089 0.00151 0.00085
Pb1 -0.00445 -0.00312 -0.00305
Pb2 -0.01734 0.00475 0.01307
Pb3 0.00086 -0.00381 -0.00271
Pb4 0.00539 0.00257 0.00232

F3 moved by 0.00526 0.01405 0.00000; energy -118109.222831
C1 -0.00150 -0.00475 0.00425
F1 -0.00958 -0.00706 0.01440
F2 -0.00012 0.00190 0.00156
F3 0.00992 -0.08730 -0.07665
F4 0.00020 0.00062 0.00190
F5 0.00072 0.00095 -0.00089
F6 -0.00019 -0.00077 0.00011
F7 -0.00060 0.00023 -0.00070
F8 0.00304 0.00006 -0.00157
F9 0.00056 -0.00033 0.00048
F10 0.00296 0.00307 -0.00097
F11 -0.00012 0.00006 -0.00016
F12 -0.00077 0.00516 -0.00187
F13 -0.00195 0.00752 0.00052
F14 0.00084 0.00253 0.00073
F15 -0.00217 0.00355 0.00009
F16 0.00457 -0.00236 -0.00011
F17 0.00063 0.00027 0.00055
F18 0.00316 -0.00758 -0.00880
F19 -0.00161 -0.00048 0.00047
F20 -0.00183 0.00058 0.00060
F21 -0.00088 0.00064 0.00006
F22 -0.00140 -0.00122 0.00224
F23 0.00255 -0.00513 -0.00066
F24 -0.00049 0.00074 -0.00166
F25 0.00037 -0.00011 0.00055
F26 -0.00273 0.00428 0.00598
F27 -0.00054 0.00064 0.00065
F28 -0.00038 -0.00159 0.00015
F29 -0.00204 -0.00119 -0.00060
F30 0.00134 0.00220 -0.00286
F31 0.00074 -0.00016 0.00192
F32 0.00002 0.00151 -0.00004
F33 -0.00096 -0.00113 0.00030
F34 0.00111 0.00188 0.00098
F35 -0.00049 -0.00171 0.00134
F36 -0.00049 0.00135 -0.00209
Na1 0.00151 0.00239 0.00166
Na2 0.00025 0.00182 -0.00137
Na3 0.00080 -0.00127 0.00201
Na4 0.00080 -0.00105 -0.00094
Si1 0.00260 -0.00037 -0.00548
Mn1 -0.00017 -0.00094 0.00170
Se1 -0.00123 -0.01156 0.00406
Pt1 -0.01240 0.09729 0.06408
Pt2 0.00128 0.00149 -0.00108
Pb1 -0.00429 -0.00367 -0.00281
Pb2 0.00600 0.00330 -0.00043
Pb3 0.00105 -0.00427 -0.00124
Pb4 0.00192 -0.00017 -0.00032

F3 moved by -0.00526 -0.01405 0.00000; energy -118109.222843
C1 -0.00022 -0.00157 0.00053
F1 0.01105 0.00628 -0.01503
F2 0.00017 -0.00085 -0.00056
F3 -0.01125 0.08668 0.07799
F4 -0.00090 -0.00121 0.00040
F5 0.00077 0.00057 -0.00014
F6 -0.00040 -0.00054 -0.00051
F7 -0.00088 -0.00003 -0.00015
F8 -0.00068 0.00125 0.00053
F9 -0.00067 0.00044 -0.00147
F10 0.00062 0.00000 -0.00029
F11 -0.00174 0.00094 -0.00110
F12 0.00084 -0.00561 -0.00038
F13 0.00076 -0.00504 -0.00197
F14 -0.00026 0.00095 0.00091
F15 -0.00104 0.00200 -0.00015
F16 -0.00444 0.00276 0.00272
F17 0.00044 -0.00040 -0.00026
F18 -0.00357 0.00654 0.00838
F19 0.00093 -0.00100 0.00003
F20 -0.00160 -0.00022 -0.00029
F21 -0.00093 -0.00063 -0.00051
F22 -0.00136 -0.00112 0.00093
F23 -0.00197 0.00563 0.00193
F24 -0.00050 0.00013 -0.00142
F25 0.00129 0.00048 -0.00159
F26 0.00445 -0.00443 -0.00696
F27 -0.00057 -0.00091 0.00062
F28 -0.00036 -0.00096 -0.00024
F29 0.00036 0.00401 -0.00222
F30 0.00059 0.00132 -0.00075
F31 0.00033 -0.00039 -0.00102
F32 -0.00022 -0.00015 0.00042
F33 0.00029 0.00156 -0.00389
F34 0.00213 0.00025 -0.00037
F35 -0.00042 -0.00089 0.00117
F36 0.00160 -0.00201 0.00231
Na1 -0.00209 -0.00318 0.00026
Na2 0.00039 -0.00086 0.00145
Na3 -0.00010 0.00117 -0.00126
Na4 0.00063 -0.00015 0.00079
Si1 0.00317 0.00377 -0.00123
Mn1 0.00240 -0.00291 0.00335
Se1 -0.00554 0.00587 0.00037
Pt1 0.01049 -0.09315 -0.06509
Pt2 0.00172 -0.00044 0.00343
Pb1 0.00063 0.00106 0.00178
Pb2 -0.00601 -0.00324 0.00342
Pb3 0.00041 -0.00230 -0.00302
Pb4 0.00124 0.00038 -0.00186

F3 moved by 0.00423 0.00019 0.01439; energy -118109.222223
C1 -0.00103 -0.00438 0.00417
F1 -0.01348 0.01807 0.01386
F2 -0.00267 0.00460 0.00285
F3 0.04831 -0.09362 -0.17810
F4 0.00046 0.00149 0.00311
F5 0.00059 0.00086 -0.00089
F6 -0.00070 -0.00143 0.00125
F7 -0.00072 0.00026 -0.00070
F8 -0.00054 -0.00087 0.00002
F9 0.00116 -0.00071 0.00161
F10 0.00262 0.00226 -0.00154
F11 0.00112 -0.00053 0.00078
F12 0.00028 -0.00164 -0.00250
F13 -0.00196 0.00712 -0.00180
F14 0.00092 0.00257 0.00088
F15 -0.00192 0.00395 0.00067
F16 0.00419 -0.00241 -0.00383
F17 0.00026 0.00065 0.00154
F18 -0.00023 -0.00387 -0.00691
F19 0.00087 -0.00106 0.00034
F20 -0.00202 0.00275 0.00190
F21 -0.00087 -0.00046 0.00000
F22 -0.00167 -0.00116 0.00341
F23 0.00008 0.00065 0.00198
F24 -0.00052 0.00037 -0.00266
F25 -0.00080 -0.00057 0.00378
F26 0.00276 -0.00218 -0.00986
F27 -0.00059 0.00090 0.00073
F28 -0.00015 -0.00098 0.00065
F29 -0.00307 -0.00354 0.00009
F30 0.00122 0.00212 -0.00281
F31 0.00069 -0.00026 0.00356
F32 -0.00003 0.00132 0.00000
F33 -0.00025 -0.00049 0.01341
F34 0.00285 0.00287 -0.00123
F35 -0.00032 -0.00203 0.00196
F36 -0.00022 0.00097 -0.00248
Na1 0.00177 0.00047 0.00447
Na2 0.00052 0.00250 -0.00376
Na3 0.00005 0.00282 0.00002
Na4 0.00057 -0.00140 -0.00119
Si1 0.00361 -0.00285 -0.00870
Mn1 0.00185 0.00220 0.00018
Se1 -0.00314 -0.00776 0.00919
Pt1 -0.03876 0.07544 0.15884
Pt2 0.00222 0.00201 -0.00762
Pb1 -0.00684 -0.00467 -0.00619
Pb2 -0.00133 0.00320 0.00929
Pb3 0.00098 -0.00434 -0.00334
Pb4 0.00387 0.00069 0.00160

F3 moved by -0.00423 -0.00019 -0.01439; energy -118109.222204
C1 -0.00068 -0.00192 0.00057
F1 0.01521 -0.01951 -0.01451
F2 0.00266 -0.00350 -0.00184
F3 -0.05251 0.09868 0.18448
F4 -0.00117 -0.00209 -0.00082
F5 0.00091 0.00066 -0.00013
F6 0.00013 0.00012 -0.00166
F7 -0.00076 -0.00005 -0.00014
F8 0.00295 0.00222 -0.00111
F9 -0.00129 0.00082 -0.00263
F10 0.00096 0.00079 0.00027
F11 -0.00299 0.00153 -0.00204
F12 -0.00018 0.00099 0.00029
F13 0.00077 -0.00474 0.00026
F14 -0.00035 0.00092 0.00077
F15 -0.00128 0.00159 -0.00072
F16 -0.00400 0.00275 0.00648
F17 0.00081 -0.00078 -0.00124
F18 -0.00038 0.00304 0.00664
F19 -0.00160 -0.00036 0.00023
F20 -0.00140 -0.00237 -0.00159
F21 -0.00095 0.00045 -0.00046
F22 -0.00109 -0.00117 -0.00024
F23 0.00056 -0.00019 -0.00071
F24 -0.00047 0.00049 -0.00043
F25 0.00244 0.00092 -0.00474
F26 -0.00138 0.00243 0.00927
F27 -0.00052 -0.00116 0.00054
F28 -0.00058 -0.00156 -0.00073
F29 0.00140 0.00635 -0.00291
F30 0.00071 0.00140 -0.00078
F31 0.00038 -0.00030 -0.00269
F32 -0.00017 0.00004 0.00039
F33 -0.00033 0.00090 -0.01644
F34 0.00043 -0.00076 0.00181
F35 -0.00058 -0.00057 0.00055
F36 0.00134 -0.00164 0.00273
Na1 -0.00225 -0.00118 -0.00252
Na2 0.00012 -0.00157 0.00386
Na3 0.00067 -0.00291 0.00076
Na4 0.00085 0.00020 0.00106
Si1 0.00216 0.00623 0.00200
Mn1 0.00032 -0.00603 0.00493
Se1 -0.00366 0.00220 -0.00472
Pt1 0.04011 -0.07680 -0.16633
Pt2 0.00087 -0.00097 0.00989
Pb1 0.00324 0.00211 0.00518
Pb2 0.00089 -0.00312 -0.00596
Pb3 0.00047 -0.00222 -0.00097
Pb4 -0.00075 -0.00051 -0.00387

F4 moved by 0.01500 0.00000 0.00001; energy -118109.222637
C1 -0.00261 -0.00157 0.00075
F1 0.00397 0.00248 0.00270
F2 -0.00261 0.00329 0.00319
F3 -0.00008 0.00025 0.00057
F4 -0.10376 -0.04673 -0.03822
F5 0.00159 0.00031 0.00088
F6 0.00209 0.00211 -0.00288
F7 0.00036 -0.00030 -0.00062
F8 0.00207 0.00045 -0.00070
F9 -0.00105 0.00022 -0.00066
F10 0.00174 0.00116 -0.00056
F11 -0.00317 0.00516 -0.00262
F12 -0.00011 -0.00045 -0.00229
F13 0.00034 0.00130 -0.00047
F14 -0.00346 -0.00312 -0.00381
F15 0.00528 -0.00039 0.00113
F16 -0.00025 0.00022 0.00102
F17 0.05096 0.02257 0.02221
F18 0.00044 -0.00021 0.00000
F19 -0.00135 0.00124 0.00328
F20 0.00489 -0.02271 -0.02375
F21 0.00035 -0.00135 -0.00032
F22 -0.00640 0.01868 0.00206
F23 0.00018 0.00126 0.00020
F24 -0.00050 0.00017 -0.00210
F25 0.00084 0.00036 -0.00076
F26 0.00078 -0.00003 -0.00009
F27 -0.00689 -0.00050 0.01376
F28 0.00076 0.00020 -0.00013
F29 -0.00087 0.00200 -0.00146
F30 0.00101 0.00137 -0.00106
F31 0.00185 0.00007 -0.00147
F32 0.00010 -0.00026 0.00057
F33 -0.00024 0.00052 -0.00189
F34 0.00187 0.00159 -0.00019
F35 -0.00115 -0.00235 0.00076
F36 0.00052 -0.00148 -0.00209
Na1 -0.00070 -0.00145 0.00017
Na2 0.00034 -0.00148 0.00078
Na3 0.00109 0.00159 -0.00008
Na4 -0.00565 0.00000 0.00065
Si1 0.05572 0.01551 0.01180
Mn1 -0.00188 -0.00142 0.00504
Se1 -0.00390 -0.00252 0.00372
Pt1 -0.00202 -0.00030 -0.00206
Pt2 0.00360 -0.00110 0.00214
Pb1 0.00551 0.00358 0.00499
Pb2 0.00099 0.00026 0.00240
Pb3 -0.00268 0.00026 0.00658
Pb4 0.00209 0.00142 -0.00106

F4 moved by -0.01500 0.00000 -0.00001; energy -118109.222640
C1 0.00092 -0.00473 0.00398
F1 -0.00268 -0.00342 -0.00314
F2 0.00266 -0.00216 -0.00214
F3 0.00058 -0.00117 -0.00131
F4 0.10469 0.04748 0.04191
F5 -0.00011 0.00119 -0.00189
F6 -0.00266 -0.00336 0.00240
F7 -0.00185 0.00051 -0.00021
F8 0.00034 0.00091 -0.00038
F9 0.00091 -0.00010 -0.00033
F10 0.00183 0.00189 -0.00070
F11 0.00127 -0.00408 0.00132
F12 0.00019 -0.00018 0.00011
F13 -0.00153 0.00101 -0.00105
F14 0.00404 0.00657 0.00544
F15 -0.00844 0.00595 -0.00118
F16 0.00045 0.00015 0.00165
F17 -0.05171 -0.02360 -0.02298
F18 -0.00089 -0.00079 -0.00048
F19 0.00060 -0.00267 -0.00268
F20 -0.00857 0.02293 0.02386
F21 -0.00216 0.00136 -0.00015
F22 0.00394 -0.02062 0.00109
F23 0.00044 -0.00075 0.00109
F24 -0.00049 0.00069 -0.00097
F25 0.00082 0.00001 -0.00028
F26 0.00072 0.00015 -0.00065
F27 0.00600 0.00023 -0.01206
F28 -0.00151 -0.00277 0.00003
F29 -0.00080 0.00084 -0.00137
F30 0.00092 0.00214 -0.00252
F31 -0.00076 -0.00062 0.00232
F32 -0.00030 0.00161 -0.00018
F33 -0.00042 -0.00007 -0.00166
F34 0.00138 0.00053 0.00079
F35 0.00024 -0.00027 0.00173
F36 0.00060 0.00081 0.00238
Na1 -0.00019 0.00056 0.00159
Na2 0.00030 0.00238 -0.00066
Na3 -0.00038 -0.00163 0.00082
Na4 0.00707 -0.00116 -0.00075
Si1 -0.05004 -0.01320 -0.01959
Mn1 0.00406 -0.00245 0.00007
Se1 -0.00289 -0.00307 0.00064
Pt1 -0.00075 0.00498 0.00270
Pt2 -0.00054 0.00215 0.00024
Pb1 -0.00899 -0.00587 -0.00571
Pb2 -0.00125 -0.00031 0.00071
Pb3 0.00385 -0.00690 -0.01066
Pb4 0.00106 -0.00120 -0.00117

F4 moved by 0.00526 0.01405 0.00000; energy -118109.221931
C1 -0.00007 0.00041 0.00227
F1 0.00557 0.00485 0.00484
F2 0.00037 0.00389 0.00670
F3 -0.00104 0.00115 0.00205
F4 -0.07951 -0.18060 -0.10150
F5 0.00022 0.00007 -0.00086
F6 0.00492 0.00343 -0.00459
F7 -0.00035 -0.00039 -0.00059
F8 0.00266 0.00179 -0.00129
F9 -0.00298 0.00163 -0.00108
F10 0.00088 0.00051 0.00008
F11 -0.00401 0.00681 -0.00338
F12 -0.00022 -0.00048 -0.00131
F13 0.00002 0.00048 0.00081
F14 -0.00663 0.00164 0.00835
F15 0.00557 -0.00249 0.00016
F16 0.00092 0.00201 0.00344
F17 0.03884 0.00682 0.01407
F18 0.00060 0.00040 0.00032
F19 -0.00136 0.00237 0.00451
F20 -0.01868 0.00980 0.01875
F21 -0.00004 -0.00213 -0.00039
F22 0.01460 0.06727 0.00420
F23 0.00039 0.00188 -0.00047
F24 -0.00051 0.00008 -0.00209
F25 0.00076 0.00073 -0.00095
F26 0.00072 0.00026 -0.00020
F27 -0.00340 -0.00862 0.00233
F28 0.00105 0.00237 -0.00032
F29 -0.00064 0.00367 -0.00149
F30 0.00065 0.00117 -0.00132
F31 0.00238 0.00081 -0.00285
F32 -0.00023 -0.00162 0.00058
F33 -0.00028 0.00105 -0.00253
F34 0.00105 0.00081 0.00081
F35 -0.00134 0.00479 0.00139
F36 0.00073 -0.00196 -0.00032
Na1 -0.00117 -0.00211 -0.00032
Na2 0.00042 -0.00497 0.00215
Na3 0.00118 0.00052 0.00186
Na4 -0.00102 0.00082 0.00105
Si1 0.03606 0.07724 0.03498
Mn1 -0.00341 -0.00249 0.00690
Se1 -0.00230 0.00066 -0.00038
Pt1 -0.00207 -0.00296 -0.00386
Pt2 0.00397 -0.00694 0.00270
Pb1 0.00362 0.00573 0.00788
Pb2 0.00158 -0.00616 -0.00264
Pb3 -0.00098 0.00717 0.00511
Pb4 0.00252 -0.00129 -0.00352

F4 moved by -0.00526 -0.01405 0.00000; energy -118109.221905
C1 -0.00159 -0.00667 0.00253
F1 -0.00420 -0.00572 -0.00521
F2 -0.00034 -0.00273 -0.00569
F3 0.00153 -0.00205 -0.00277
F4 0.08181 0.18697 0.11033
F5 0.00124 0.00144 -0.00020
F6 -0.00536 -0.00460 0.00404
F7 -0.00114 0.00059 -0.00026
F8 -0.00022 -0.00043 0.00020
F9 0.00285 -0.00151 0.00008
F10 0.00269 0.00253 -0.00133
F11 0.00209 -0.00575 0.00208
F12 0.00030 -0.00015 -0.00091
F13 -0.00121 0.00183 -0.00232
F14 0.00710 0.00171 -0.00670
F15 -0.00867 0.00794 -0.00023
F16 -0.00072 -0.00164 -0.00077
F17 -0.03834 -0.00679 -0.01412
F18 -0.00104 -0.00139 -0.00079
F19 0.00059 -0.00377 -0.00388
F20 0.01523 -0.00904 -0.01833
F21 -0.00177 0.00208 -0.00007
F22 -0.01796 -0.07253 -0.00119
F23 0.00022 -0.00135 0.00177
F24 -0.00048 0.00077 -0.00100
F25 0.00090 -0.00036 -0.00008
F26 0.00078 -0.00015 -0.00053
F27 0.00242 0.00831 -0.00037
F28 -0.00178 -0.00487 0.00023
F29 -0.00102 -0.00084 -0.00135
F30 0.00128 0.00235 -0.00229
F31 -0.00127 -0.00137 0.00367
F32 0.00003 0.00293 -0.00020
F33 -0.00039 -0.00060 -0.00103
F34 0.00222 0.00133 -0.00021
F35 0.00038 -0.00726 0.00111
F36 0.00039 0.00127 0.00057
Na1 0.00028 0.00120 0.00208
Na2 0.00020 0.00590 -0.00205
Na3 -0.00046 -0.00055 -0.00111
Na4 0.00247 -0.00201 -0.00118
Si1 -0.03289 -0.07953 -0.04945
Mn1 0.00553 -0.00130 -0.00174
Se1 -0.00450 -0.00623 0.00477
Pt1 -0.00070 0.00760 0.00445
Pt2 -0.00093 0.00793 -0.00033
Pb1 -0.00646 -0.00744 -0.00811
Pb2 -0.00185 0.00606 0.00577
Pb3 0.00210 -0.01377 -0.00916
Pb4 0.00064 0.00153 0.00129

F4 moved by 0.00423 0.00019 0.01439; energy -118109.221945
C1 -0.00307 -0.00222 -0.00418
F1 0.00442 0.00379 0.00429
F2 0.00097 0.00753 0.00401
F3 -0.00108 0.00098 0.00223
F4 -0.06677 -0.10627 -0.18326
F5 0.00299 0.00017 0.00303
F6 -0.00176 -0.00216 -0.00253
F7 -0.00048 -0.00015 0.00032
F8 0.00202 0.00092 -0.00088
F9 -0.00205 0.00103 -0.00154
F10 0.00118 0.00082 0.00074
F11 -0.00414 0.00648 -0.00345
F12 -0.00040 0.00017 0.00078
F13 0.00023 0.00025 0.00142
F14 -0.00735 0.00968 0.01407
F15 0.00018 0.00143 -0.00245
F16 0.00129 0.00227 0.00428
F17 0.04050 0.01506 0.00435
F18 0.00028 0.00027 0.00050
F19 -0.00091 0.00167 0.00376
F20 -0.02179 0.02357 0.01532
F21 -0.00021 -0.00192 -0.00036
F22 -0.00128 0.00997 -0.00892
F23 0.00043 0.00007 0.00109
F24 -0.00070 -0.00006 -0.00088
F25 0.00093 0.00043 -0.00131
F26 0.00072 -0.00100 0.00137
F27 0.01036 -0.00117 0.05656
F28 -0.00021 -0.00057 -0.00126
F29 -0.00069 0.00213 -0.00172
F30 0.00060 0.00093 0.00103
F31 0.00234 0.00050 -0.00387
F32 0.00016 0.00006 0.00120
F33 -0.00023 0.00055 -0.00306
F34 0.00044 0.00095 0.00156
F35 -0.00116 -0.00133 -0.00023
F36 0.00120 -0.00125 0.00359
Na1 -0.00120 -0.00192 -0.00048
Na2 0.00006 -0.00161 0.00156
Na3 0.00032 0.00515 -0.00013
Na4 -0.00052 0.00005 0.00272
Si1 0.03155 0.03499 0.08463
Mn1 0.00068 -0.00013 0.00598
Se1 -0.00202 0.00018 -0.00544
Pt1 -0.00200 -0.00026 -0.00554
Pt2 0.00491 -0.00168 0.00431
Pb1 0.00056 -0.00040 0.00946
Pb2 0.00141 -0.00605 -0.00284
Pb3 0.00668 0.00072 0.00580
Pb4 0.00259 -0.00275 -0.00562

F4 moved by -0.00423 -0.00019 -0.01439; energy -118109.221863
C1 0.00131 -0.00409 0.00891
F1 -0.00312 -0.00474 -0.00472
F2 -0.00095 -0.00649 -0.00296
F3 0.00158 -0.00190 -0.00297
F4 0.06991 0.11316 0.19522
F5 -0.00145 0.00131 -0.00397
F6 0.00113 0.00081 0.00213
F7 -0.00098 0.00035 -0.00117
F8 0.00037 0.00043 -0.00019
F9 0.00191 -0.00091 0.00056
F10 0.00238 0.00222 -0.00200
F11 0.00223 -0.00539 0.00215
F12 0.00049 -0.00080 -0.00300
F13 -0.00142 0.00206 -0.00293
F14 0.00767 -0.00592 -0.01208
F15 -0.00337 0.00411 0.00238
F16 -0.00109 -0.00191 -0.00161
F17 -0.04011 -0.01546 -0.00395
F18 -0.00074 -0.00127 -0.00098
F19 0.00017 -0.00312 -0.00319
F20 0.01857 -0.02336 -0.01488
F21 -0.00161 0.00191 -0.00009
F22 -0.00129 -0.01161 0.01216
F23 0.00018 0.00045 0.00020
F24 -0.00029 0.00092 -0.00219
F25 0.00074 -0.00006 0.00025
F26 0.00079 0.00114 -0.00213
F27 -0.01189 0.00100 -0.05766
F28 -0.00053 -0.00199 0.00116
F29 -0.00098 0.00070 -0.00110
F30 0.00134 0.00259 -0.00462
F31 -0.00123 -0.00104 0.00470
F32 -0.00036 0.00130 -0.00082
F33 -0.00043 -0.00010 -0.00048
F34 0.00283 0.00118 -0.00096
F35 0.00025 -0.00133 0.00273
F36 -0.00008 0.00056 -0.00335
Na1 0.00032 0.00104 0.00223
Na2 0.00058 0.00251 -0.00144
Na3 0.00038 -0.00526 0.00084
Na4 0.00195 -0.00125 -0.00285
Si1 -0.02908 -0.04005 -0.09987
Mn1 0.00156 -0.00370 -0.00089
Se1 -0.00480 -0.00577 0.00984
Pt1 -0.00076 0.00493 0.00622
Pt2 -0.00184 0.00274 -0.00193
Pb1 -0.00380 -0.00170 -0.01013
Pb2 -0.00168 0.00604 0.00594
Pb3 -0.00532 -0.00728 -0.00988
Pb4 0.00056 0.00294 0.00338

F5 moved by 0.01500 0.00000 0.00001; energy -118109.220767
C1 0.22834 0.02042 0.12101
F1 0.00048 -0.00031 -0.00069
F2 0.00037 0.00090 0.00221
F3 0.00047 -0.00058 -0.00061
F4 0.00050 -0.00115 0.00321
F5 -0.35748 -0.04376 -0.22792
F6 -0.00044 -0.00075 0.00003
F7 0.11951 -0.02386 0.04477
F8 0.00102 0.00048 -0.00031
F9 -0.00040 0.00032 0.00009
F10 0.00217 0.00150 -0.00127
F11 -0.00073 0.00036 -0.00052
F12 0.00388 -0.00226 -0.00566
F13 -0.00048 0.00093 -0.00076
F14 0.00202 -0.00047 0.00092
F15 0.00120 0.00233 -0.00067
F16 0.00015 -0.00110 0.00196
F17 0.00099 -0.00019 0.00090
F18 -0.00049 -0.00052 -0.00071
F19 -0.00028 -0.00069 -0.00008
F20 -0.00199 0.00042 0.00132
F21 -0.00092 -0.00002 -0.00003
F22 -0.00015 -0.00160 0.00409
F23 0.00232 0.00332 -0.00081
F24 -0.00043 0.00049 -0.00127
F25 0.00061 -0.00021 -0.00111
F26 0.00067 0.00165 -0.00110
F27 -0.00043 -0.00040 0.00198
F28 -0.00025 -0.00131 -0.00056
F29 -0.00091 0.00127 -0.00114
F30 -0.01500 -0.00295 0.02352
F31 0.00048 -0.00023 0.00089
F32 0.02037 0.05014 0.03859
F33 -0.00026 0.00018 -0.00174
F34 0.00482 0.00212 0.00200
F35 -0.00046 -0.00158 0.00136
F36 0.00222 -0.00059 0.00021
Na1 0.00014 0.00027 0.00025
Na2 -0.00020 -0.00128 -0.00086
Na3 0.00031 -0.00015 -0.00006
Na4 0.00105 -0.00064 -0.00048
Si1 0.00178 0.00202 -0.00929
Mn1 0.00131 -0.00178 0.00156
Se1 -0.00885 -0.00177 0.00374
Pt1 -0.00142 -0.00048 0.00299
Pt2 0.00176 0.00093 0.00182
Pb1 0.00083 0.00168 0.00033
Pb2 -0.00074 0.00071 -0.00082
Pb3 -0.00920 -0.00349 -0.00135
Pb4 0.00172 0.00152 0.00010

F5 moved by -0.01500 0.00000 -0.00001; energy -118109.220839
C1 -0.21516 -0.02327 -0.09896
F1 0.00077 -0.00067 0.00020
F2 -0.00037 0.00016 -0.00125
F3 0.00005 -0.00036 -0.00015
F4 -0.00120 0.00057 -0.00095
F5 0.34018 0.04223 0.20738
F6 -0.00014 -0.00056 -0.00043
F7 -0.11581 0.02275 -0.04340
F8 0.00139 0.00087 -0.00077
F9 0.00029 -0.00021 -0.00106
F10 0.00141 0.00156 0.00002
F11 -0.00114 0.00063 -0.00074
F12 -0.00393 0.00168 0.00361
F13 -0.00070 0.00137 -0.00075
F14 -0.00145 0.00402 0.00072
F15 -0.00453 0.00324 0.00059
F16 0.00003 0.00146 0.00068
F17 0.00008 0.00006 -0.00062
F18 0.00004 -0.00047 0.00023
F19 -0.00045 -0.00077 0.00062
F20 -0.00144 -0.00002 -0.00101
F21 -0.00090 0.00002 -0.00042
F22 -0.00263 -0.00073 -0.00099
F23 -0.00173 -0.00289 0.00213
F24 -0.00055 0.00037 -0.00180
F25 0.00104 0.00058 0.00007
F26 0.00083 -0.00153 0.00035
F27 -0.00069 0.00013 -0.00073
F28 -0.00051 -0.00124 0.00047
F29 -0.00076 0.00155 -0.00169
F30 0.01616 0.00653 -0.02793
F31 0.00059 -0.00033 -0.00001
F32 -0.02082 -0.04795 -0.03747
F33 -0.00040 0.00027 -0.00180
F34 -0.00158 0.00000 -0.00139
F35 -0.00044 -0.00101 0.00115
F36 -0.00112 -0.00007 0.00005
Na1 -0.00104 -0.00117 0.00153
Na2 0.00083 0.00225 0.00096
Na3 0.00039 0.00005 0.00081
Na4 0.00039 -0.00055 0.00033
Si1 0.00400 0.00137 0.00267
Mn1 0.00088 -0.00207 0.00351
Se1 0.00205 -0.00389 0.00062
Pt1 -0.00137 0.00523 -0.00232
Pt2 0.00126 0.00010 0.00052
Pb1 -0.00452 -0.00423 -0.00138
Pb2 0.00047 -0.00070 0.00398
Pb3 0.01078 -0.00314 -0.00287
Pb4 0.00144 -0.00133 -0.00232

F5 moved by 0.00526 0.01405 0.00000; energy -118109.222054
C1 0.10209 0.11419 0.06578
F1 0.00072 0.00021 -0.00019
F2 0.00002 0.00048 0.00090
F3 0.00031 -0.00030 -0.00036
F4 -0.00046 -0.00112 0.00145
F5 -0.16401 -0.13473 -0.12177
F6 -0.00018 -0.00050 -0.00067
F7 0.00625 -0.02409 0.00311
F8 0.00123 0.00079 -0.00049
F9 -0.00046 0.00035 -0.00008
F10 0.00111 0.00105 -0.00048
F11 -0.00124 0.00137 -0.00078
F12 0.00150 -0.00196 -0.00305
F13 -0.00022 0.00055 -0.00056
F14 -0.00083 0.00192 0.00036
F15 0.00073 0.00211 -0.00077
F16 0.00007 0.00026 0.00150
F17 0.00074 -0.00033 0.00047
F18 0.00006 0.00041 -0.00057
F19 -0.00002 -0.00005 0.00039
F20 -0.00182 0.00006 0.00068
F21 -0.00091 0.00005 -0.00017
F22 -0.00064 -0.00160 0.00292
F23 0.00232 0.00321 -0.00045
F24 -0.00043 0.00056 -0.00153
F25 0.00048 0.00056 -0.00055
F26 0.00074 0.00195 -0.00102
F27 -0.00053 -0.00057 0.00137
F28 -0.00047 -0.00106 0.00001
F29 -0.00089 0.00166 -0.00138
F30 -0.01363 -0.01713 -0.01695
F31 0.00075 -0.00002 0.00037
F32 0.06797 0.06054 0.06952
F33 -0.00036 0.00026 -0.00152
F34 0.00243 0.00064 0.00069
F35 -0.00058 -0.00096 0.00125
F36 0.00213 -0.00092 0.00072
Na1 -0.00043 -0.00047 0.00113
Na2 -0.00038 -0.00084 -0.00084
Na3 0.00036 -0.00032 0.00002
Na4 0.00090 -0.00027 -0.00030
Si1 0.00251 0.00324 -0.00588
Mn1 0.00091 -0.00238 0.00248
Se1 -0.00535 0.00017 0.00192
Pt1 -0.00226 -0.00189 0.00208
Pt2 0.00246 -0.00040 0.00061
Pb1 -0.00045 -0.00261 0.00254
Pb2 -0.00019 0.00015 0.00087
Pb3 -0.00402 -0.00097 -0.00199
Pb4 0.00193 -0.00137 -0.00076

F5 moved by -0.00526 -0.01405 0.00000; energy -118109.222040
C1 -0.10035 -0.12123 -0.05729
F1 0.00052 -0.00120 -0.00029
F2 -0.00002 0.00058 0.00006
F3 0.00020 -0.00062 -0.00040
F4 -0.00024 0.00054 0.00085
F5 0.16090 0.13470 0.11544
F6 -0.00039 -0.00081 0.00025
F7 -0.00879 0.02421 -0.00423
F8 0.00117 0.00056 -0.00059
F9 0.00036 -0.00025 -0.00091
F10 0.00247 0.00200 -0.00079
F11 -0.00062 -0.00038 -0.00048
F12 -0.00141 0.00135 0.00085
F13 -0.00096 0.00176 -0.00097
F14 0.00142 0.00156 0.00129
F15 -0.00397 0.00345 0.00071
F16 0.00011 0.00011 0.00114
F17 0.00031 0.00021 -0.00018
F18 -0.00052 -0.00143 0.00011
F19 -0.00072 -0.00142 0.00015
F20 -0.00162 0.00034 -0.00038
F21 -0.00090 -0.00005 -0.00029
F22 -0.00215 -0.00072 0.00018
F23 -0.00179 -0.00278 0.00176
F24 -0.00055 0.00030 -0.00155
F25 0.00119 -0.00021 -0.00049
F26 0.00076 -0.00183 0.00028
F27 -0.00059 0.00030 -0.00011
F28 -0.00027 -0.00149 -0.00009
F29 -0.00078 0.00116 -0.00145
F30 0.01518 0.02088 0.01234
F31 0.00033 -0.00054 0.00050
F32 -0.06562 -0.05700 -0.06624
F33 -0.00030 0.00019 -0.00203
F34 0.00081 0.00147 -0.00012
F35 -0.00032 -0.00163 0.00127
F36 -0.00101 0.00024 -0.00046
Na1 -0.00047 -0.00044 0.00065
Na2 0.00103 0.00182 0.00096
Na3 0.00035 0.00022 0.00073
Na4 0.00052 -0.00093 0.00017
Si1 0.00329 0.00011 -0.00074
Mn1 0.00129 -0.00146 0.00261
Se1 -0.00146 -0.00576 0.00250
Pt1 -0.00049 0.00664 -0.00142
Pt2 0.00054 0.00145 0.00175
Pb1 -0.00317 0.00009 -0.00359
Pb2 -0.00007 -0.00016 0.00233
Pb3 0.00561 -0.00564 -0.00231
Pb4 0.00120 0.00160 -0.00147

F5 moved by 0.00423 0.00019 0.01439; energy -118109.219960
C1 0.17961 0.02757 0.25488
F1 0.00040 -0.00057 -0.00126
F2 0.00111 0.00140 0.00439
F3 0.00040 -0.00091 -0.00085
F4 0.00118 -0.00135 0.00480
F5 -0.32165 -0.05929 -0.39163
F6 -0.00067 -0.00085 0.00051
F7 0.06094 -0.01279 -0.00358
F8 0.00086 0.00034 -0.00008
F9 -0.00033 0.00047 0.00066
F10 0.00135 0.00190 -0.00108
F11 -0.00075 -0.00001 -0.00042
F12 -0.00029 -0.00099 -0.00237
F13 -0.00107 0.00113 -0.00019
F14 0.00176 -0.00080 -0.00003
F15 -0.00053 0.00094 -0.00024
F16 0.00055 -0.00153 0.00160
F17 0.00085 0.00000 0.00173
F18 -0.00086 -0.00150 -0.00118
F19 -0.00064 -0.00093 -0.00058
F20 -0.00168 0.00059 0.00212
F21 -0.00095 0.00006 0.00037
F22 0.00020 -0.00172 0.00546
F23 0.00168 0.00313 -0.00161
F24 -0.00037 0.00067 -0.00100
F25 0.00051 0.00038 -0.00113
F26 0.00067 0.00195 -0.00128
F27 -0.00025 -0.00030 0.00298
F28 -0.00053 -0.00070 -0.00004
F29 -0.00089 0.00095 -0.00085
F30 0.03804 -0.01629 0.11556
F31 0.00044 -0.00028 0.00148
F32 0.04342 0.05880 0.02332
F33 -0.00035 0.00004 -0.00102
F34 0.00469 0.00168 0.00175
F35 -0.00034 -0.00124 0.00156
F36 0.00189 -0.00029 -0.00102
Na1 0.00119 0.00211 -0.00158
Na2 -0.00056 -0.00183 -0.00108
Na3 0.00027 -0.00034 -0.00048
Na4 0.00151 -0.00056 -0.00194
Si1 0.00077 0.00095 -0.01375
Mn1 0.00153 -0.00163 0.00028
Se1 -0.00629 -0.00377 0.00295
Pt1 -0.00056 -0.00004 0.00447
Pt2 0.00201 -0.00029 0.00049
Pb1 0.00057 0.00450 0.00046
Pb2 -0.00156 0.00174 -0.00215
Pb3 -0.00874 -0.00192 -0.00086
Pb4 0.00145 0.00130 0.00143

F5 moved by -0.00423 -0.00019 -0.01439; energy -118109.220146
C1 -0.15505 -0.02876 -0.22642
F1 0.00085 -0.00041 0.00078
F2 -0.00109 -0.00033 -0.00338
F3 0.00012 -0.00002 0.00007
F4 -0.00194 0.00081 -0.00260
F5 0.29363 0.05534 0.36236
F6 0.00009 -0.00046 -0.00092
F7 -0.06189 0.01283 0.00203
F8 0.00155 0.00100 -0.00100
F9 0.00022 -0.00037 -0.00164
F10 0.00224 0.00115 -0.00020
F11 -0.00112 0.00102 -0.00084
F12 0.00042 0.00032 0.00009
F13 -0.00013 0.00120 -0.00137
F14 -0.00117 0.00429 0.00171
F15 -0.00270 0.00464 0.00017
F16 -0.00036 0.00187 0.00102
F17 0.00020 -0.00012 -0.00143
F18 0.00040 0.00051 0.00069
F19 -0.00010 -0.00053 0.00113
F20 -0.00174 -0.00020 -0.00182
F21 -0.00087 -0.00007 -0.00084
F22 -0.00301 -0.00062 -0.00237
F23 -0.00105 -0.00260 0.00293
F24 -0.00062 0.00019 -0.00209
F25 0.00114 -0.00001 0.00010
F26 0.00083 -0.00182 0.00052
F27 -0.00087 0.00005 -0.00173
F28 -0.00020 -0.00186 -0.00004
F29 -0.00077 0.00187 -0.00198
F30 -0.03436 0.01887 -0.11371
F31 0.00064 -0.00028 -0.00061
F32 -0.04268 -0.05602 -0.02294
F33 -0.00031 0.00040 -0.00252
F34 -0.00140 0.00047 -0.00120
F35 -0.00056 -0.00135 0.00096
F36 -0.00077 -0.00040 0.00128
Na1 -0.00205 -0.00296 0.00334
Na2 0.00120 0.00280 0.00117
Na3 0.00044 0.00023 0.00124
Na4 -0.00010 -0.00064 0.00182
Si1 0.00503 0.00242 0.00710
Mn1 0.00066 -0.00220 0.00481
Se1 -0.00058 -0.00181 0.00158
Pt1 -0.00222 0.00473 -0.00377
Pt2 0.00100 0.00135 0.00183
Pb1 -0.00422 -0.00715 -0.00151
Pb2 0.00125 -0.00172 0.00534
Pb3 0.01030 -0.00469 -0.00348
Pb4 0.00170 -0.00107 -0.00365

F6 moved by 0.01500 0.00000 0.00001; energy -118109.221484
C1 -0.00074 -0.00442 0.00349
F1 -0.00073 -0.00165 -0.00087
F2 0.00003 0.00330 0.00150
F3 0.00109 -0.00066 -0.00107
F4 0.00204 0.00428 -0.00109
F5 0.00059 0.00093 -0.00087
F6 -0.26057 -0.04571 0.04679
F7 -0.00087 0.00030 -0.00055
F8 0.02109 0.00953 -0.00901
F9 0.00214 0.00023 0.00052
F10 0.00149 0.00084 -0.00116
F11 -0.00102 -0.00207 -0.00253
F12 0.00020 -0.00077 -0.00193
F13 -0.00037 0.00086 -0.00091
F14 0.00126 0.00093 -0.00040
F15 -0.00345 0.00330 0.00095
F16 -0.00007 0.00063 0.00018
F17 0.00259 0.00028 0.00006
F18 -0.00071 -0.00045 -0.00043
F19 0.00030 -0.00159 -0.00109
F20 -0.00318 0.00241 0.00118
F21 0.01317 -0.01026 -0.00509
F22 -0.00113 0.00019 0.00182
F23 0.00020 0.00011 0.00047
F24 -0.00326 0.00007 -0.01004
F25 0.00159 0.00076 -0.00270
F26 0.00076 -0.00047 0.00059
F27 0.00333 0.00688 0.00141
F28 -0.00074 -0.00318 -0.00017
F29 -0.00233 0.00940 -0.00306
F30 0.00113 0.00213 -0.00238
F31 0.01833 0.00684 0.01100
F32 -0.00015 0.00149 -0.00020
F33 0.00210 -0.00354 -0.00190
F34 0.00116 0.00188 -0.00047
F35 0.00913 -0.00649 -0.00433
F36 0.00021 -0.00027 -0.00119
Na1 0.00045 -0.00037 0.00071
Na2 0.00105 -0.00091 -0.00111
Na3 0.00389 0.00129 0.00254
Na4 0.00124 0.00088 -0.00147
Si1 0.00037 -0.00807 -0.00389
Mn1 0.18884 0.03301 -0.04361
Se1 -0.00153 -0.00089 0.00470
Pt1 -0.00121 0.00360 0.00168
Pt2 -0.00325 0.00819 0.00458
Pb1 0.00709 -0.00157 0.01364
Pb2 -0.00227 -0.00825 0.00231
Pb3 -0.00017 -0.00316 -0.00060
Pb4 0.00087 0.00008 0.00399

F6 moved by -0.01500 0.00000 -0.00001; energy -118109.221569
C1 -0.00097 -0.00195 0.00130
F1 0.00194 0.00062 0.00036
F2 -0.00002 -0.00221 -0.00048
F3 -0.00055 -0.00028 0.00027
F4 -0.00271 -0.00490 0.00344
F5 0.00090 0.00060 -0.00017
F6 0.24473 0.03993 -0.04075
F7 -0.00062 -0.00008 -0.00030
F8 -0.01780 -0.00779 0.00754
F9 -0.00220 -0.00011 -0.00148
F10 0.00207 0.00220 -0.00012
F11 -0.00078 0.00297 0.00122
F12 -0.00011 0.00014 -0.00030
F13 -0.00082 0.00145 -0.00063
F14 -0.00056 0.00257 0.00201
F15 0.00018 0.00227 -0.00099
F16 0.00025 -0.00028 0.00243
F17 -0.00151 -0.00041 0.00026
F18 0.00024 -0.00056 -0.00007
F19 -0.00103 0.00007 0.00157
F20 -0.00025 -0.00199 -0.00085
F21 -0.01457 0.00971 0.00448
F22 -0.00163 -0.00252 0.00136
F23 0.00041 0.00040 0.00081
F24 0.00198 0.00073 0.00680
F25 0.00008 -0.00040 0.00167
F26 0.00074 0.00061 -0.00137
F27 -0.00446 -0.00725 -0.00016
F28 0.00001 0.00065 0.00009
F29 0.00042 -0.00642 0.00026
F30 0.00080 0.00140 -0.00124
F31 -0.01666 -0.00710 -0.00949
F32 -0.00005 -0.00009 0.00057
F33 -0.00275 0.00403 -0.00163
F34 0.00212 0.00027 0.00104
F35 -0.01028 0.00401 0.00704
F36 0.00090 -0.00040 0.00141
Na1 -0.00132 -0.00051 0.00106
Na2 -0.00038 0.00185 0.00118
Na3 -0.00452 -0.00128 -0.00252
Na4 0.00021 -0.00209 0.00130
Si1 0.00534 0.01142 -0.00288
Mn1 -0.17111 -0.03246 0.04264
Se1 -0.00524 -0.00470 -0.00022
Pt1 -0.00153 0.00115 -0.00090
Pt2 0.00611 -0.00717 -0.00230
Pb1 -0.01088 -0.00102 -0.01435
Pb2 0.00198 0.00806 0.00088
Pb3 0.00163 -0.00343 -0.00370
Pb4 0.00226 0.00017 -0.00610

F6 moved by 0.00526 0.01405 0.00000; energy -118109.222561
C1 -0.00066 -0.00486 0.00322
F1 -0.00080 -0.00208 -0.00116
F2 0.00026 0.00332 0.00152
F3 0.00085 -0.00076 -0.00147
F4 0.00299 0.00430 -0.00183
F5 0.00060 0.00101 -0.00081
F6 -0.13152 -0.07261 0.02451
F7 -0.00094 0.00042 -0.00047
F8 0.01433 0.00088 -0.00551
F9 0.00039 0.00052 -0.00010
F10 0.00162 0.00100 -0.00074
F11 -0.00219 0.00211 0.00411
F12 0.00007 -0.00039 -0.00150
F13 -0.00060 0.00173 -0.00104
F14 0.00252 0.00136 -0.00031
F15 -0.00295 0.00315 0.00021
F16 -0.00003 0.00016 0.00014
F17 0.00201 0.00067 -0.00008
F18 -0.00070 -0.00061 -0.00061
F19 0.00016 -0.00235 -0.00159
F20 -0.00228 0.00290 0.00103
F21 -0.01306 -0.00519 0.00392
F22 -0.00107 0.00078 0.00153
F23 0.00033 0.00041 0.00068
F24 -0.00129 -0.00271 -0.00648
F25 0.00083 0.00030 -0.00038
F26 0.00066 -0.00040 -0.00042
F27 0.00431 0.00607 0.00175
F28 -0.00048 -0.00129 0.00004
F29 0.01110 0.01298 -0.00720
F30 0.00111 0.00218 -0.00232
F31 0.01302 -0.00008 0.00734
F32 -0.00014 0.00170 -0.00017
F33 -0.00172 0.00154 -0.00098
F34 0.00168 0.00249 -0.00035
F35 0.00259 -0.00421 -0.00001
F36 0.00043 -0.00051 -0.00054
Na1 0.00006 -0.00173 0.00161
Na2 0.00027 -0.00074 -0.00129
Na3 -0.00021 0.00299 0.00007
Na4 0.00193 -0.00162 -0.00057
Si1 -0.00060 -0.00817 -0.00380
Mn1 0.09752 0.05703 -0.02568
Se1 -0.00242 -0.00285 0.00255
Pt1 -0.00082 0.00378 0.00228
Pt2 0.00253 0.00202 -0.00048
Pb1 0.00151 0.00477 0.00689
Pb2 -0.00194 -0.00687 0.00324
Pb3 -0.00013 -0.00402 -0.00089
Pb4 0.00089 0.00134 0.00215

F6 moved by -0.00526 -0.01405 0.00000; energy -118109.222595
C1 -0.00105 -0.00147 0.00154
F1 0.00204 0.00108 0.00067
F2 -0.00026 -0.00226 -0.00052
F3 -0.00032 -0.00018 0.00069
F4 -0.00381 -0.00504 0.00425
F5 0.00089 0.00051 -0.00023
F6 0.12585 0.07079 -0.02308
F7 -0.00054 -0.00022 -0.00037
F8 -0.01159 0.00046 0.00430
F9 -0.00048 -0.00042 -0.00087
F10 0.00196 0.00206 -0.00052
F11 0.00030 -0.00107 -0.00529
F12 0.00002 -0.00024 -0.00071
F13 -0.00059 0.00059 -0.00050
F14 -0.00190 0.00214 0.00195
F15 -0.00028 0.00242 -0.00025
F16 0.00021 0.00018 0.00248
F17 -0.00097 -0.00080 0.00038
F18 0.00024 -0.00040 0.00013
F19 -0.00090 0.00088 0.00212
F20 -0.00116 -0.00253 -0.00071
F21 0.01112 0.00514 -0.00431
F22 -0.00169 -0.00313 0.00165
F23 0.00029 0.00010 0.00062
F24 0.00016 0.00351 0.00341
F25 0.00083 0.00006 -0.00066
F26 0.00084 0.00053 -0.00033
F27 -0.00559 -0.00648 -0.00055
F28 -0.00025 -0.00127 -0.00013
F29 -0.01229 -0.00955 0.00410
F30 0.00082 0.00135 -0.00128
F31 -0.01172 -0.00056 -0.00623
F32 -0.00006 -0.00032 0.00055
F33 0.00105 -0.00110 -0.00257
F34 0.00160 -0.00035 0.00093
F35 -0.00345 0.00163 0.00250
F36 0.00069 -0.00016 0.00078
Na1 -0.00092 0.00085 0.00016
Na2 0.00038 0.00169 0.00137
Na3 0.00086 -0.00307 0.00066
Na4 -0.00053 0.00044 0.00042
Si1 0.00643 0.01161 -0.00293
Mn1 -0.09058 -0.06050 0.02894
Se1 -0.00441 -0.00278 0.00191
Pt1 -0.00194 0.00095 -0.00156
Pt2 0.00041 -0.00090 0.00286
Pb1 -0.00520 -0.00746 -0.00795
Pb2 0.00161 0.00685 -0.00005
Pb3 0.00160 -0.00256 -0.00342
Pb4 0.00225 -0.00111 -0.00434

F6 moved by 0.00423 0.00019 0.01439; energy -118109.222821
C1 -0.00086 0.00000 0.00034
F1 0.00267 0.00202 0.00181
F2 0.00010 0.00080 0.00007
F3 -0.00015 0.00004 0.00106
F4 -0.00219 -0.00245 -0.00108
F5 0.00092 0.00024 0.00004
F6 -0.02966 -0.00484 -0.07443
F7 -0.00048 -0.00039 -0.00027
F8 -0.00378 -0.00092 -0.00459
F9 -0.00101 0.00048 -0.00134
F10 0.00129 0.00169 0.00007
F11 -0.00324 0.00614 0.00244
F12 -0.00023 0.00013 -0.00009
F13 -0.00072 0.00128 -0.00066
F14 -0.00636 0.00095 0.00246
F15 0.00163 0.00089 -0.00099
F16 0.00009 0.00034 0.00245
F17 0.00086 -0.00001 -0.00138
F18 0.00053 -0.00024 0.00047
F19 -0.00087 0.00227 0.00376
F20 -0.00178 0.00034 -0.00087
F21 -0.00119 0.00138 -0.00431
F22 -0.00132 -0.00137 0.00064
F23 0.00047 -0.00052 0.00173
F24 -0.01666 -0.00289 0.01443
F25 0.00079 -0.00004 -0.00074
F26 0.00123 -0.00108 0.00241
F27 0.00187 0.00441 -0.00112
F28 -0.00049 -0.00153 -0.00039
F29 -0.00407 -0.00169 -0.00267
F30 0.00058 0.00098 -0.00066
F31 0.02498 0.00739 -0.00006
F32 0.00008 -0.00153 0.00126
F33 0.00096 -0.00178 -0.00385
F34 0.00187 0.00115 0.00080
F35 -0.00210 -0.00098 0.00007
F36 0.00083 -0.00055 0.00195
Na1 -0.00061 0.00067 0.00021
Na2 -0.00005 -0.00023 0.00038
Na3 0.00744 -0.00079 0.00633
Na4 0.00058 -0.00041 0.00133
Si1 0.00292 0.00024 0.00326
Mn1 0.01933 -0.00176 0.04706
Se1 -0.00288 -0.00458 -0.00110
Pt1 -0.00324 0.00177 -0.00508
Pt2 0.00407 -0.00047 0.00523
Pb1 0.00294 -0.00450 0.01184
Pb2 0.00059 0.00181 0.00098
Pb3 0.00069 -0.00147 -0.00216
Pb4 0.00364 -0.00051 -0.00701

F6 moved by -0.00423 -0.00019 -0.01439; energy -118109.222834
C1 -0.00085 -0.00623 0.00439
F1 -0.00138 -0.00296 -0.00227
F2 -0.00008 0.00024 0.00093
F3 0.00065 -0.00096 -0.00180
F4 0.00146 0.00182 0.00333
F5 0.00057 0.00126 -0.00106
F6 0.02994 0.00358 0.07272
F7 -0.00098 0.00058 -0.00058
F8 0.00599 0.00219 0.00360
F9 0.00088 -0.00038 0.00034
F10 0.00228 0.00136 -0.00131
F11 0.00134 -0.00498 -0.00363
F12 0.00031 -0.00075 -0.00210
F13 -0.00047 0.00102 -0.00085
F14 0.00679 0.00251 -0.00079
F15 -0.00479 0.00464 0.00090
F16 0.00010 0.00002 0.00023
F17 0.00019 -0.00011 0.00166
F18 -0.00098 -0.00076 -0.00094
F19 0.00012 -0.00367 -0.00314
F20 -0.00164 0.00005 0.00117
F21 -0.00078 -0.00130 0.00388
F22 -0.00144 -0.00097 0.00250
F23 0.00014 0.00104 -0.00043
F24 0.01617 0.00385 -0.01804
F25 0.00087 0.00040 -0.00031
F26 0.00027 0.00122 -0.00316
F27 -0.00302 -0.00471 0.00239
F28 -0.00025 -0.00102 0.00030
F29 0.00235 0.00440 -0.00009
F30 0.00134 0.00252 -0.00292
F31 -0.02315 -0.00767 0.00108
F32 -0.00027 0.00283 -0.00085
F33 -0.00161 0.00222 0.00030
F34 0.00140 0.00097 -0.00019
F35 0.00118 -0.00161 0.00241
F36 0.00030 -0.00013 -0.00167
Na1 -0.00028 -0.00154 0.00153
Na2 0.00068 0.00119 -0.00026
Na3 -0.00741 0.00072 -0.00582
Na4 0.00084 -0.00081 -0.00144
Si1 0.00286 0.00318 -0.00992
Mn1 -0.01805 -0.00229 -0.04177
Se1 -0.00395 -0.00103 0.00545
Pt1 0.00045 0.00289 0.00572
Pt2 -0.00104 0.00154 -0.00281
Pb1 -0.00653 0.00156 -0.01146
Pb2 -0.00084 -0.00170 0.00212
Pb3 0.00078 -0.00506 -0.00210
Pb4 -0.00048 0.00070 0.00475

F7 moved by 0.01500 0.00000 0.00001; energy -118109.220030
C1 0.28125 -0.09657 -0.05962
F1 0.00044 -0.00058 -0.00014
F2 -0.00065 0.00035 -0.00076
F3 0.00072 -0.00049 -0.00050
F4 0.00076 -0.00029 0.00107
F5 0.11583 -0.03439 0.02865
F6 -0.00041 -0.00082 0.00009
F7 -0.44580 0.18035 0.10697
F8 0.00118 0.00043 -0.00057
F9 -0.00037 0.00009 -0.00052
F10 0.00518 0.00188 -0.00168
F11 -0.00042 -0.00018 -0.00047
F12 0.00222 -0.00116 -0.00187
F13 0.00086 0.00051 -0.00088
F14 0.00315 0.00338 0.00227
F15 -0.00192 0.00527 -0.00170
F16 -0.00040 -0.00095 0.00274
F17 0.00147 -0.00035 -0.00145
F18 -0.00013 0.00067 0.00011
F19 0.00035 -0.00102 0.00048
F20 -0.00230 0.00036 0.00026
F21 -0.00088 0.00004 -0.00041
F22 -0.00061 -0.00149 0.00152
F23 0.00141 0.00057 0.00082
F24 -0.00059 0.00033 -0.00140
F25 0.00044 -0.00145 -0.00134
F26 0.00055 -0.00052 -0.00042
F27 -0.00065 -0.00009 0.00002
F28 0.00006 -0.00284 -0.00261
F29 -0.00103 0.00151 -0.00146
F30 0.05248 -0.00715 -0.07002
F31 0.00032 -0.00029 0.00044
F32 -0.00043 -0.04283 -0.01021
F33 -0.00005 0.00027 -0.00284
F34 0.00645 0.00394 0.00785
F35 -0.00044 -0.00236 0.00108
F36 0.00215 0.00055 0.00197
Na1 -0.00134 -0.00249 0.00300
Na2 0.00018 -0.00011 -0.00043
Na3 0.00033 0.00036 0.00089
Na4 0.00099 -0.00089 0.00091
Si1 0.00229 0.00230 -0.00194
Mn1 0.00142 -0.00183 0.00271
Se1 -0.01320 -0.00439 0.00138
Pt1 -0.00270 0.00265 -0.00015
Pt2 0.00137 0.00333 0.00393
Pb1 -0.00123 0.00119 -0.00317
Pb2 0.00032 0.00016 0.00017
Pb3 -0.01069 -0.00687 -0.00068
Pb4 0.00208 0.00181 -0.00208

F7 moved by -0.01500 0.00000 -0.00001; energy -118109.219883
C1 -0.31159 0.10857 0.07595
F1 0.00081 -0.00040 -0.00035
F2 0.00067 0.00071 0.00175
F3 -0.00020 -0.00045 -0.00027
F4 -0.00145 -0.00030 0.00120
F5 -0.11950 0.03767 -0.03119
F6 -0.00016 -0.00048 -0.00051
F7 0.47824 -0.20056 -0.12009
F8 0.00123 0.00092 -0.00051
F9 0.00025 0.00002 -0.00045
F10 -0.00158 0.00119 0.00041
F11 -0.00145 0.00118 -0.00080
F12 -0.00212 0.00054 -0.00032
F13 -0.00205 0.00179 -0.00064
F14 -0.00252 0.00018 -0.00059
F15 -0.00137 0.00027 0.00165
F16 0.00057 0.00132 -0.00012
F17 -0.00040 0.00022 0.00171
F18 -0.00031 -0.00166 -0.00060
F19 -0.00108 -0.00044 0.00007
F20 -0.00112 0.00003 0.00005
F21 -0.00094 -0.00003 -0.00005
F22 -0.00214 -0.00086 0.00162
F23 -0.00078 -0.00008 0.00049
F24 -0.00039 0.00054 -0.00168
F25 0.00119 0.00185 0.00033
F26 0.00095 0.00063 -0.00033
F27 -0.00047 -0.00017 0.00124
F28 -0.00082 0.00027 0.00250
F29 -0.00065 0.00131 -0.00137
F30 -0.05148 0.01103 0.06851
F31 0.00075 -0.00027 0.00044
F32 0.00109 0.04416 0.01058
F33 -0.00061 0.00018 -0.00069
F34 -0.00319 -0.00179 -0.00714
F35 -0.00046 -0.00023 0.00144
F36 -0.00100 -0.00117 -0.00168
Na1 0.00046 0.00162 -0.00123
Na2 0.00044 0.00106 0.00052
Na3 0.00038 -0.00047 -0.00013
Na4 0.00044 -0.00031 -0.00105
Si1 0.00347 0.00110 -0.00471
Mn1 0.00078 -0.00203 0.00238
Se1 0.00635 -0.00125 0.00299
Pt1 -0.00010 0.00209 0.00083
Pt2 0.00167 -0.00228 -0.00162
Pb1 -0.00245 -0.00379 0.00213
Pb2 -0.00058 -0.00013 0.00300
Pb3 0.01215 0.00019 -0.00353
Pb4 0.00108 -0.00165 -0.00013

F7 moved by 0.00526 0.01405 0.00000; energy -118109.222416
C1 0.00130 0.12333 0.01421
F1 0.00071 0.00005 -0.00007
F2 -0.00015 0.00024 0.00009
F3 0.00016 -0.00025 -0.00020
F4 -0.00035 -0.00064 0.00100
F5 0.02066 -0.02782 0.00418
F6 -0.00016 -0.00046 -0.00063
F7 0.01495 -0.14862 -0.02045
F8 0.00128 0.00087 -0.00061
F9 -0.00017 0.00019 -0.00037
F10 0.00115 0.00104 -0.00029
F11 -0.00127 0.00114 -0.00079
F12 0.00036 -0.00100 -0.00146
F13 -0.00004 0.00046 -0.00048
F14 -0.00008 0.00201 0.00084
F15 -0.00046 0.00467 -0.00326
F16 -0.00033 0.00189 0.00023
F17 0.00067 -0.00029 -0.00014
F18 0.00037 0.00021 -0.00014
F19 -0.00015 0.00000 0.00047
F20 -0.00171 -0.00006 0.00018
F21 -0.00093 0.00020 -0.00030
F22 -0.00117 -0.00150 0.00155
F23 0.00041 0.00080 0.00031
F24 -0.00042 0.00061 -0.00171
F25 0.00029 0.00258 0.00076
F26 0.00088 0.00110 -0.00053
F27 -0.00056 -0.00042 0.00083
F28 -0.00076 -0.00101 0.00070
F29 -0.00088 0.00175 -0.00153
F30 0.02087 -0.02340 -0.02531
F31 0.00066 -0.00003 0.00021
F32 -0.06073 0.07044 0.02592
F33 -0.00043 0.00023 -0.00134
F34 0.00251 -0.00023 0.00308
F35 -0.00056 -0.00084 0.00127
F36 0.00215 0.00005 0.00133
Na1 -0.00079 -0.00083 0.00147
Na2 0.00000 0.00013 -0.00018
Na3 0.00037 -0.00032 0.00013
Na4 0.00079 -0.00013 -0.00002
Si1 0.00278 0.00282 -0.00316
Mn1 0.00093 -0.00264 0.00293
Se1 -0.00453 -0.00023 0.00096
Pt1 -0.00227 -0.00011 0.00039
Pt2 0.00232 -0.00033 -0.00010
Pb1 -0.00056 -0.00303 0.00181
Pb2 0.00037 0.00032 0.00234
Pb3 0.00084 -0.00048 -0.00298
Pb4 0.00166 -0.00257 -0.00113

F7 moved by -0.00526 -0.01405 0.00000; energy -118109.222425
C1 -0.00227 -0.13117 -0.00987
F1 0.00054 -0.00104 -0.00042
F2 0.00015 0.00083 0.00089
F3 0.00036 -0.00069 -0.00057
F4 -0.00036 0.00005 0.00129
F5 -0.01820 0.02940 -0.00505
F6 -0.00042 -0.00085 0.00022
F7 -0.01706 0.14817 0.01957
F8 0.00112 0.00047 -0.00047
F9 0.00006 -0.00008 -0.00061
F10 0.00245 0.00200 -0.00097
F11 -0.00059 -0.00015 -0.00047
F12 -0.00025 0.00037 -0.00076
F13 -0.00114 0.00185 -0.00106
F14 0.00067 0.00147 0.00081
F15 -0.00273 0.00095 0.00312
F16 0.00052 -0.00159 0.00246
F17 0.00040 0.00016 0.00043
F18 -0.00084 -0.00120 -0.00033
F19 -0.00058 -0.00147 0.00007
F20 -0.00173 0.00046 0.00014
F21 -0.00089 -0.00021 -0.00016
F22 -0.00159 -0.00083 0.00161
F23 0.00022 -0.00029 0.00099
F24 -0.00056 0.00025 -0.00136
F25 0.00139 -0.00232 -0.00185
F26 0.00062 -0.00098 -0.00023
F27 -0.00056 0.00015 0.00044
F28 0.00003 -0.00155 -0.00083
F29 -0.00079 0.00108 -0.00129
F30 -0.01828 0.02721 0.02130
F31 0.00041 -0.00053 0.00067
F32 0.05869 -0.06720 -0.02470
F33 -0.00023 0.00022 -0.00222
F34 0.00077 0.00236 -0.00248
F35 -0.00034 -0.00178 0.00124
F36 -0.00100 -0.00069 -0.00105
Na1 -0.00011 -0.00008 0.00032
Na2 0.00064 0.00081 0.00027
Na3 0.00034 0.00022 0.00062
Na4 0.00063 -0.00108 -0.00011
Si1 0.00301 0.00057 -0.00353
Mn1 0.00127 -0.00120 0.00215
Se1 -0.00234 -0.00537 0.00347
Pt1 -0.00051 0.00484 0.00031
Pt2 0.00069 0.00142 0.00250
Pb1 -0.00308 0.00047 -0.00284
Pb2 -0.00065 -0.00033 0.00080
Pb3 0.00062 -0.00610 -0.00137
Pb4 0.00150 0.00284 -0.00109

F7 moved by 0.00423 0.00019 0.01439; energy -118109.222436
C1 0.02142 0.00220 0.10954
F1 0.00062 -0.00062 -0.00064
F2 0.00035 0.00083 0.00173
F3 0.00030 -0.00072 -0.00066
F4 -0.00024 -0.00039 0.00193
F5 0.07532 -0.02158 -0.00700
F6 -0.00045 -0.00071 0.00006
F7 -0.02000 -0.00965 -0.13007
F8 0.00106 0.00045 -0.00033
F9 0.00000 0.00014 0.00002
F10 0.00207 0.00204 -0.00104
F11 -0.00095 0.00041 -0.00057
F12 0.00002 -0.00057 -0.00227
F13 -0.00077 0.00121 -0.00038
F14 0.00036 0.00081 0.00032
F15 -0.00226 -0.00050 0.00219
F16 0.00037 -0.00109 0.00161
F17 0.00036 0.00002 0.00088
F18 -0.00046 -0.00102 -0.00064
F19 -0.00055 -0.00082 -0.00006
F20 -0.00169 0.00032 0.00092
F21 -0.00090 0.00006 0.00014
F22 -0.00123 -0.00130 0.00260
F23 0.00040 0.00096 0.00006
F24 -0.00045 0.00059 -0.00135
F25 0.00060 0.00148 -0.00032
F26 0.00073 0.00049 -0.00068
F27 -0.00052 -0.00012 0.00138
F28 -0.00120 -0.00027 0.00145
F29 -0.00091 0.00117 -0.00117
F30 -0.06398 0.01073 0.03062
F31 0.00056 -0.00034 0.00092
F32 -0.01560 0.01757 -0.01560
F33 -0.00036 0.00011 -0.00122
F34 0.00847 0.00321 0.00966
F35 -0.00038 -0.00103 0.00142
F36 0.00086 0.00026 -0.00080
Na1 0.00009 0.00082 -0.00031
Na2 0.00010 -0.00002 -0.00022
Na3 0.00032 -0.00019 0.00007
Na4 0.00086 -0.00060 -0.00120
Si1 0.00266 0.00135 -0.00673
Mn1 0.00126 -0.00178 0.00149
Se1 -0.00572 -0.00475 0.00367
Pt1 -0.00097 0.00200 0.00182
Pt2 0.00165 -0.00038 0.00022
Pb1 -0.00192 0.00025 -0.00019
Pb2 -0.00062 0.00132 0.00003
Pb3 -0.00017 -0.00272 -0.00154
Pb4 0.00147 0.00027 0.00024

F7 moved by -0.00423 -0.00019 -0.01439; energy -118109.222453
C1 -0.02100 -0.00964 -0.10573
F1 0.00063 -0.00037 0.00016
F2 -0.00035 0.00023 -0.00074
F3 0.00022 -0.00021 -0.00011
F4 -0.00046 -0.00020 0.00036
F5 -0.07501 0.02334 0.00645
F6 -0.00013 -0.00060 -0.00047
F7 0.01817 0.01140 0.12960
F8 0.00134 0.00090 -0.00075
F9 -0.00011 -0.00004 -0.00100
F10 0.00155 0.00103 -0.00023
F11 -0.00091 0.00058 -0.00069
F12 0.00007 -0.00006 0.00006
F13 -0.00041 0.00110 -0.00115
F14 0.00025 0.00270 0.00134
F15 -0.00092 0.00614 -0.00230
F16 -0.00019 0.00142 0.00106
F17 0.00071 -0.00015 -0.00060
F18 -0.00001 0.00003 0.00017
F19 -0.00018 -0.00065 0.00060
F20 -0.00175 0.00007 -0.00061
F21 -0.00091 -0.00006 -0.00061
F22 -0.00152 -0.00103 0.00056
F23 0.00023 -0.00046 0.00125
F24 -0.00054 0.00027 -0.00173
F25 0.00106 -0.00116 -0.00074
F26 0.00077 -0.00037 -0.00007
F27 -0.00060 -0.00014 -0.00012
F28 0.00049 -0.00231 -0.00160
F29 -0.00076 0.00165 -0.00166
F30 0.06474 -0.00720 -0.03415
F31 0.00051 -0.00022 -0.00004
F32 0.01571 -0.01694 0.01556
F33 -0.00030 0.00033 -0.00234
F34 -0.00490 -0.00097 -0.00861
F35 -0.00053 -0.00158 0.00109
F36 0.00026 -0.00092 0.00106
Na1 -0.00099 -0.00171 0.00209
Na2 0.00054 0.00097 0.00032
Na3 0.00038 0.00010 0.00069
Na4 0.00056 -0.00060 0.00108
Si1 0.00312 0.00203 0.00005
Mn1 0.00094 -0.00206 0.00359
Se1 -0.00117 -0.00090 0.00078
Pt1 -0.00181 0.00275 -0.00113
Pt2 0.00136 0.00146 0.00217
Pb1 -0.00172 -0.00281 -0.00087
Pb2 0.00035 -0.00131 0.00313
Pb3 0.00150 -0.00394 -0.00269
Pb4 0.00168 -0.00002 -0.00247

F8 moved by 0.01500 0.00000 0.00001; energy -118109.221768
C1 -0.00070 -0.00370 0.00334
F1 0.00101 -0.00176 -0.00230
F2 -0.00173 0.00108 0.00150
F3 0.00183 0.00096 -0.00269
F4 0.00050 0.00090 0.00174
F5 0.00056 0.00085 -0.00082
F6 0.01876 0.00576 -0.01088
F7 -0.00076 0.00020 -0.00056
F8 -0.21932 -0.02101 0.04821
F9 0.00050 0.00057 0.00116
F10 0.00080 0.00128 -0.00051
F11 0.00109 -0.00075 -0.00107
F12 0.00001 -0.00001 -0.00108
F13 -0.00058 0.00237 -0.00077
F14 0.00152 0.00223 0.00065
F15 -0.00250 0.00365 -0.00067
F16 -0.00208 -0.00204 0.00020
F17 0.00001 0.00015 0.00062
F18 0.00025 -0.00075 -0.00020
F19 -0.00073 -0.00144 -0.00108
F20 -0.00163 0.00221 0.00161
F21 -0.00206 0.00902 -0.00120
F22 -0.00154 -0.00111 0.00193
F23 0.00025 0.00095 -0.00026
F24 0.01155 0.00485 0.00664
F25 0.00032 -0.00042 0.00125
F26 0.00323 0.00055 -0.00274
F27 0.00078 -0.00109 0.00185
F28 -0.00008 -0.00020 0.00014
F29 0.01229 -0.01087 -0.00437
F30 0.00104 0.00195 -0.00218
F31 -0.00043 -0.00083 -0.00634
F32 -0.00015 0.00103 -0.00011
F33 0.00307 0.00240 0.00080
F34 0.00371 0.00493 -0.00144
F35 0.00360 -0.00131 0.00519
F36 0.00059 -0.00006 0.00006
Na1 -0.00189 0.00023 0.00018
Na2 0.00082 0.00182 0.00118
Na3 0.00726 -0.00235 -0.00148
Na4 0.00079 -0.00268 0.00031
Si1 0.00287 0.00070 -0.00662
Mn1 0.15863 0.02516 -0.03765
Se1 -0.00463 -0.00686 0.00062
Pt1 -0.00375 0.00238 0.00620
Pt2 -0.00270 -0.00126 -0.00427
Pb1 -0.00446 -0.00211 0.00764
Pb2 0.00883 -0.01383 0.00289
Pb3 0.00099 -0.00423 -0.00182
Pb4 0.00428 0.00237 -0.00277

F8 moved by -0.01500 0.00000 -0.00001; energy -118109.221661
C1 -0.00102 -0.00259 0.00139
F1 0.00025 0.00079 0.00185
F2 0.00178 -0.00003 -0.00052
F3 -0.00131 -0.00184 0.00190
F4 -0.00122 -0.00153 0.00055
F5 0.00093 0.00066 -0.00020
F6 -0.02014 -0.00734 0.01092
F7 -0.00071 0.00001 -0.00028
F8 0.23578 0.02700 -0.05516
F9 -0.00066 -0.00047 -0.00218
F10 0.00279 0.00179 -0.00074
F11 -0.00298 0.00177 -0.00019
F12 0.00008 -0.00061 -0.00111
F13 -0.00063 -0.00009 -0.00075
F14 -0.00097 0.00126 0.00101
F15 -0.00068 0.00189 0.00062
F16 0.00232 0.00237 0.00252
F17 0.00105 -0.00028 -0.00032
F18 -0.00071 -0.00025 -0.00029
F19 -0.00001 -0.00001 0.00164
F20 -0.00177 -0.00189 -0.00134
F21 0.00049 -0.00919 0.00069
F22 -0.00122 -0.00123 0.00122
F23 0.00036 -0.00043 0.00155
F24 -0.01293 -0.00415 -0.01014
F25 0.00133 0.00078 -0.00226
F26 -0.00173 -0.00041 0.00193
F27 -0.00191 0.00078 -0.00058
F28 -0.00066 -0.00234 -0.00022
F29 -0.01436 0.01419 0.00166
F30 0.00089 0.00157 -0.00141
F31 0.00175 0.00035 0.00736
F32 -0.00005 0.00032 0.00050
F33 -0.00370 -0.00188 -0.00429
F34 -0.00048 -0.00294 0.00211
F35 -0.00451 -0.00127 -0.00261
F36 0.00054 -0.00062 0.00020
Na1 0.00101 -0.00114 0.00160
Na2 -0.00020 -0.00089 -0.00109
Na3 -0.00480 0.00166 0.00234
Na4 0.00063 0.00152 -0.00044
Si1 0.00289 0.00277 -0.00005
Mn1 -0.17128 -0.03316 0.04833
Se1 -0.00216 0.00133 0.00380
Pt1 0.00100 0.00229 -0.00549
Pt2 0.00581 0.00225 0.00656
Pb1 0.00083 -0.00046 -0.00883
Pb2 -0.00900 0.01412 0.00023
Pb3 0.00047 -0.00233 -0.00250
Pb4 -0.00121 -0.00221 0.00049

F8 moved by 0.00526 0.01405 0.00000; energy -118109.222590
C1 -0.00033 -0.00482 0.00368
F1 0.00112 -0.00196 -0.00248
F2 -0.00332 0.00339 0.00271
F3 0.00229 -0.00112 -0.00314
F4 -0.00027 0.00133 0.00165
F5 0.00050 0.00097 -0.00090
F6 0.01453 -0.00116 -0.00785
F7 -0.00098 0.00043 -0.00063
F8 -0.09834 -0.08225 0.03101
F9 0.00152 0.00051 0.00239
F10 0.00462 0.00381 -0.00077
F11 0.00090 -0.00093 -0.00069
F12 0.00070 0.00064 -0.00132
F13 0.00050 0.00411 -0.00140
F14 0.00140 0.00215 0.00042
F15 -0.00233 0.00371 -0.00096
F16 -0.00303 -0.00239 -0.00394
F17 -0.00045 0.00122 0.00031
F18 -0.00016 -0.00110 -0.00047
F19 -0.00084 -0.00171 -0.00069
F20 -0.00329 0.00576 0.00362
F21 0.01351 0.01526 -0.00595
F22 -0.00201 -0.00059 0.00241
F23 0.00036 0.00018 0.00042
F24 0.00878 0.00104 0.00475
F25 0.00047 -0.00047 0.00079
F26 0.00172 -0.00065 -0.00025
F27 -0.00088 0.00223 0.00045
F28 -0.00024 -0.00140 0.00013
F29 -0.01226 -0.00480 0.00246
F30 0.00103 0.00219 -0.00243
F31 0.00051 -0.00312 -0.00423
F32 -0.00013 0.00148 -0.00010
F33 0.00195 0.00062 0.00031
F34 0.00662 0.01330 -0.00561
F35 0.00098 -0.00320 0.00166
F36 0.00083 0.00035 -0.00041
Na1 -0.00088 0.00006 0.00073
Na2 0.00080 0.00177 0.00023
Na3 -0.00212 0.00293 -0.00141
Na4 0.00002 -0.00359 0.00006
Si1 0.00648 -0.00526 -0.00645
Mn1 0.07229 0.05500 -0.01878
Se1 -0.01255 -0.01390 0.00199
Pt1 -0.00290 0.00530 0.00435
Pt2 -0.00255 0.00275 -0.00304
Pb1 -0.00365 -0.00186 0.00603
Pb2 0.00462 0.00367 0.00436
Pb3 0.00114 -0.00468 -0.00094
Pb4 0.00331 0.00465 -0.00211

F8 moved by -0.00526 -0.01405 0.00000; energy -118109.222550
C1 -0.00138 -0.00151 0.00110
F1 0.00014 0.00095 0.00197
F2 0.00326 -0.00228 -0.00167
F3 -0.00175 0.00019 0.00232
F4 -0.00045 -0.00190 0.00066
F5 0.00099 0.00054 -0.00014
F6 -0.01535 -0.00009 0.00754
F7 -0.00050 -0.00022 -0.00022
F8 0.10622 0.08328 -0.03375
F9 -0.00161 -0.00039 -0.00332
F10 -0.00098 -0.00071 -0.00052
F11 -0.00276 0.00192 -0.00057
F12 -0.00059 -0.00126 -0.00091
F13 -0.00167 -0.00176 -0.00014
F14 -0.00081 0.00135 0.00122
F15 -0.00087 0.00185 0.00091
F16 0.00318 0.00265 0.00652
F17 0.00151 -0.00133 -0.00001
F18 -0.00030 0.00008 -0.00002
F19 0.00009 0.00024 0.00123
F20 -0.00018 -0.00528 -0.00323
F21 -0.01593 -0.01599 0.00582
F22 -0.00077 -0.00175 0.00077
F23 0.00026 0.00032 0.00088
F24 -0.00989 -0.00011 -0.00797
F25 0.00119 0.00082 -0.00181
F26 -0.00023 0.00076 -0.00048
F27 -0.00026 -0.00244 0.00080
F28 -0.00050 -0.00118 -0.00021
F29 0.01070 0.00761 -0.00535
F30 0.00090 0.00134 -0.00118
F31 0.00073 0.00262 0.00510
F32 -0.00007 -0.00012 0.00047
F33 -0.00255 -0.00016 -0.00382
F34 -0.00327 -0.01093 0.00606
F35 -0.00192 0.00056 0.00081
F36 0.00029 -0.00100 0.00062
Na1 -0.00001 -0.00092 0.00103
Na2 -0.00016 -0.00080 -0.00013
Na3 0.00283 -0.00298 0.00215
Na4 0.00138 0.00239 -0.00022
Si1 -0.00062 0.00853 -0.00030
Mn1 -0.07487 -0.05953 0.02556
Se1 0.00557 0.00813 0.00251
Pt1 0.00013 -0.00052 -0.00362
Pt2 0.00555 -0.00162 0.00535
Pb1 0.00001 -0.00075 -0.00704
Pb2 -0.00483 -0.00245 -0.00131
Pb3 0.00032 -0.00190 -0.00333
Pb4 -0.00019 -0.00441 -0.00014

F8 moved by 0.00423 0.00019 0.01439; energy -118109.223060
C1 -0.00093 -0.00297 0.00142
F1 0.00070 -0.00016 0.00068
F2 0.00032 0.00008 0.00003
F3 -0.00022 -0.00080 -0.00020
F4 -0.00026 -0.00064 0.00102
F5 0.00091 0.00076 -0.00021
F6 -0.00261 -0.00089 -0.00509
F7 -0.00078 0.00007 -0.00025
F8 -0.01408 0.00746 -0.04589
F9 0.00058 0.00226 0.00030
F10 0.00284 0.00270 -0.00059
F11 -0.00046 0.00039 -0.00028
F12 0.00011 -0.00002 -0.00076
F13 -0.00093 0.00125 -0.00114
F14 -0.00024 0.00200 0.00179
F15 -0.00135 0.00244 0.00032
F16 0.00159 -0.00418 0.00439
F17 0.00072 -0.00036 0.00012
F18 -0.00002 -0.00059 -0.00013
F19 -0.00049 -0.00048 0.00111
F20 -0.00129 -0.00078 -0.00066
F21 -0.00350 -0.00167 -0.00250
F22 -0.00133 -0.00108 0.00139
F23 0.00032 -0.00006 0.00125
F24 0.01487 0.00480 -0.00315
F25 0.00055 -0.00018 0.00097
F26 0.00051 -0.00019 -0.00002
F27 -0.00034 -0.00074 0.00035
F28 -0.00005 0.00005 0.00014
F29 0.00002 0.00129 -0.00567
F30 0.00089 0.00161 -0.00146
F31 -0.01256 -0.00337 0.00802
F32 -0.00008 0.00060 0.00038
F33 0.00024 0.00125 -0.00180
F34 0.00185 0.00118 0.00053
F35 0.00276 -0.00031 0.00495
F36 0.00065 -0.00012 0.00052
Na1 -0.00064 -0.00041 0.00151
Na2 0.00074 -0.00014 -0.00077
Na3 0.00517 -0.00168 0.00292
Na4 0.00091 -0.00042 0.00030
Si1 0.00196 0.00294 -0.00228
Mn1 0.00894 -0.00320 0.04453
Se1 -0.00453 -0.00428 0.00254
Pt1 -0.00055 0.00266 -0.00181
Pt2 -0.00109 -0.00304 -0.00171
Pb1 -0.00129 -0.00041 -0.00254
Pb2 0.00123 0.00137 0.00803
Pb3 0.00040 -0.00310 -0.00351
Pb4 -0.00017 -0.00098 -0.00710

F8 moved by -0.00423 -0.00019 -0.01439; energy -118109.223064
C1 -0.00078 -0.00334 0.00334
F1 0.00054 -0.00082 -0.00117
F2 -0.00030 0.00099 0.00097
F3 0.00074 -0.00011 -0.00057
F4 -0.00044 0.00005 0.00127
F5 0.00058 0.00076 -0.00082
F6 0.00208 -0.00040 0.00463
F7 -0.00070 0.00014 -0.00060
F8 0.01574 -0.00619 0.04516
F9 -0.00067 -0.00210 -0.00123
F10 0.00071 0.00033 -0.00067
F11 -0.00139 0.00060 -0.00099
F12 -0.00002 -0.00061 -0.00144
F13 -0.00026 0.00106 -0.00039
F14 0.00082 0.00148 -0.00015
F15 -0.00186 0.00311 -0.00038
F16 -0.00146 0.00467 -0.00187
F17 0.00034 0.00023 0.00018
F18 -0.00045 -0.00041 -0.00035
F19 -0.00025 -0.00099 -0.00058
F20 -0.00214 0.00117 0.00096
F21 0.00173 0.00172 0.00199
F22 -0.00144 -0.00125 0.00177
F23 0.00030 0.00057 0.00005
F24 -0.01633 -0.00409 0.00001
F25 0.00112 0.00054 -0.00201
F26 0.00100 0.00032 -0.00073
F27 -0.00077 0.00048 0.00092
F28 -0.00068 -0.00258 -0.00022
F29 -0.00157 0.00149 0.00284
F30 0.00104 0.00192 -0.00214
F31 0.01329 0.00275 -0.00678
F32 -0.00012 0.00076 0.00000
F33 -0.00088 -0.00080 -0.00174
F34 0.00141 0.00091 0.00009
F35 -0.00355 -0.00229 -0.00234
F36 0.00047 -0.00056 -0.00027
Na1 -0.00024 -0.00047 0.00024
Na2 -0.00010 0.00109 0.00087
Na3 -0.00445 0.00158 -0.00227
Na4 0.00051 -0.00079 -0.00043
Si1 0.00382 0.00044 -0.00441
Mn1 -0.00555 -0.00035 -0.03998
Se1 -0.00226 -0.00130 0.00186
Pt1 -0.00223 0.00205 0.00252
Pt2 0.00405 0.00407 0.00405
Pb1 -0.00235 -0.00216 0.00158
Pb2 -0.00148 -0.00153 -0.00490
Pb3 0.00106 -0.00346 -0.00077
Pb4 0.00335 0.00123 0.00494

F9 moved by 0.01500 0.00000 0.00001; energy -118109.220978
C1 0.00026 -0.00210 0.00213
F1 0.00152 0.00032 0.00080
F2 0.00057 0.00045 0.00114
F3 -0.00170 0.00093 0.00146
F4 -0.00134 -0.00304 -0.00060
F5 0.00040 0.00045 -0.00069
F6 0.00189 -0.00100 -0.00184
F7 -0.00105 0.00009 -0.00027
F8 0.00181 0.00214 -0.00008
F9 -0.32895 0.07746 -0.05449
F10 0.00120 0.00113 -0.00019
F11 0.03197 -0.01999 0.01351
F12 -0.00020 -0.00030 -0.00064
F13 -0.00110 0.00077 -0.00068
F14 -0.00072 0.00145 0.00146
F15 0.00051 0.00195 -0.00003
F16 0.00227 0.00285 0.00484
F17 0.00195 -0.00106 -0.00012
F18 0.00014 -0.00009 0.00003
F19 0.00009 -0.00051 0.00162
F20 -0.00155 -0.00213 0.00095
F21 -0.00085 0.00058 -0.00033
F22 0.00509 -0.00836 0.00162
F23 0.00167 0.00074 0.00116
F24 -0.00015 0.00062 -0.00028
F25 -0.00521 0.00071 0.00192
F26 0.00076 -0.00004 -0.00022
F27 -0.00021 -0.00102 0.00062
F28 0.00032 0.00143 -0.00002
F29 0.00173 0.00313 0.00015
F30 0.00074 0.00154 -0.00149
F31 0.00550 0.00485 0.00045
F32 -0.00025 -0.00002 0.00042
F33 0.00042 0.00043 -0.00413
F34 0.00077 -0.00186 0.00159
F35 -0.00514 -0.00352 -0.00071
F36 0.00063 -0.00081 0.00091
Na1 -0.00123 -0.00095 0.00141
Na2 0.01578 0.00110 -0.01073
Na3 0.00092 0.00059 0.00139
Na4 0.00159 -0.00096 0.00083
Si1 -0.00007 0.00889 -0.00491
Mn1 -0.00401 -0.00628 0.00119
Se1 -0.00158 -0.00098 0.00067
Pt1 -0.00294 0.00098 -0.00264
Pt2 0.28033 -0.06608 0.05952
Pb1 -0.00443 0.00890 -0.00115
Pb2 0.00016 -0.00046 -0.00896
Pb3 -0.00081 -0.00277 -0.00215
Pb4 0.00250 -0.00027 -0.00443

F9 moved by -0.01500 0.00000 -0.00001; energy -118109.221079
C1 -0.00199 -0.00418 0.00262
F1 -0.00026 -0.00131 -0.00125
F2 -0.00054 0.00061 -0.00016
F3 0.00221 -0.00185 -0.00221
F4 0.00062 0.00245 0.00288
F5 0.00110 0.00106 -0.00033
F6 -0.00246 -0.00031 0.00140
F7 -0.00042 0.00011 -0.00058
F8 0.00064 -0.00077 -0.00100
F9 0.30901 -0.06963 0.04576
F10 0.00237 0.00192 -0.00107
F11 -0.03298 0.02033 -0.01429
F12 0.00028 -0.00032 -0.00156
F13 -0.00009 0.00153 -0.00084
F14 0.00128 0.00203 0.00020
F15 -0.00369 0.00358 -0.00003
F16 -0.00204 -0.00243 -0.00212
F17 -0.00091 0.00094 0.00041
F18 -0.00059 -0.00091 -0.00051
F19 -0.00083 -0.00095 -0.00106
F20 -0.00183 0.00250 -0.00063
F21 -0.00096 -0.00060 -0.00013
F22 -0.00800 0.00624 0.00155
F23 -0.00105 -0.00023 0.00018
F24 -0.00084 0.00024 -0.00282
F25 0.00660 -0.00024 -0.00308
F26 0.00075 0.00016 -0.00053
F27 -0.00090 0.00076 0.00065
F28 -0.00115 -0.00395 -0.00010
F29 -0.00345 -0.00036 -0.00307
F30 0.00119 0.00198 -0.00211
F31 -0.00442 -0.00551 0.00040
F32 0.00005 0.00137 -0.00004
F33 -0.00113 0.00002 0.00060
F34 0.00248 0.00394 -0.00098
F35 0.00400 0.00098 0.00314
F36 0.00050 0.00014 -0.00065
Na1 0.00036 0.00006 0.00035
Na2 -0.01711 -0.00049 0.01203
Na3 -0.00020 -0.00071 -0.00065
Na4 -0.00015 -0.00018 -0.00098
Si1 0.00581 -0.00555 -0.00172
Mn1 0.00613 0.00251 0.00398
Se1 -0.00521 -0.00460 0.00374
Pt1 0.00017 0.00373 0.00327
Pt2 -0.25553 0.06000 -0.05102
Pb1 0.00080 -0.01130 0.00011
Pb2 -0.00055 0.00042 0.01217
Pb3 0.00229 -0.00380 -0.00215
Pb4 0.00064 0.00045 0.00223

F9 moved by 0.00526 0.01405 0.00000; energy -118109.223076
C1 -0.00093 -0.00363 0.00154
F1 0.00105 -0.00043 -0.00091
F2 -0.00032 0.00021 0.00026
F3 0.00055 -0.00073 -0.00076
F4 -0.00055 0.00026 0.00143
F5 0.00087 0.00086 -0.00024
F6 0.00063 -0.00036 -0.00041
F7 -0.00081 0.00022 -0.00029
F8 0.00188 0.00143 0.00157
F9 -0.04215 -0.03324 0.00532
F10 0.00193 0.00175 -0.00062
F11 -0.00350 -0.01735 0.00055
F12 0.00002 -0.00023 -0.00106
F13 -0.00079 0.00140 -0.00117
F14 0.00054 0.00229 0.00079
F15 -0.00139 0.00337 -0.00007
F16 -0.00084 -0.00120 -0.00058
F17 0.00048 0.00022 0.00009
F18 -0.00029 -0.00060 -0.00028
F19 -0.00039 -0.00078 0.00030
F20 -0.00443 0.00321 -0.00210
F21 -0.00086 0.00112 -0.00009
F22 -0.00305 -0.00102 0.00166
F23 0.00053 -0.00002 0.00043
F24 -0.00009 0.00065 -0.00021
F25 -0.00118 0.00003 -0.00023
F26 0.00077 0.00006 -0.00029
F27 -0.00100 0.00059 0.00027
F28 0.00828 -0.00607 0.00240
F29 -0.00032 0.00089 -0.00022
F30 0.00092 0.00173 -0.00158
F31 0.00604 0.00594 0.00209
F32 -0.00005 0.00092 0.00028
F33 0.00060 -0.00066 -0.00189
F34 0.00180 0.00086 0.00049
F35 -0.00669 -0.00404 -0.00086
F36 0.00054 -0.00022 0.00017
Na1 -0.00058 -0.00012 0.00096
Na2 0.01111 0.00278 -0.00631
Na3 0.00077 -0.00037 0.00016
Na4 -0.00065 -0.00284 0.00053
Si1 0.00568 0.00077 -0.00317
Mn1 -0.00233 -0.00445 -0.00182
Se1 -0.00355 -0.00374 0.00248
Pt1 -0.00173 0.00292 0.00097
Pt2 0.03319 0.04902 0.00399
Pb1 -0.00274 -0.00206 0.00036
Pb2 0.00056 0.00418 -0.00022
Pb3 0.00048 -0.00425 -0.00261
Pb4 0.00202 0.00061 -0.00109

F9 moved by -0.00526 -0.01405 0.00000; energy -118109.223073
C1 -0.00078 -0.00269 0.00320
F1 0.00019 -0.00055 0.00043
F2 0.00033 0.00085 0.00074
F3 -0.00003 -0.00020 0.00000
F4 -0.00016 -0.00085 0.00088
F5 0.00062 0.00066 -0.00078
F6 -0.00122 -0.00094 0.00000
F7 -0.00067 -0.00002 -0.00055
F8 0.00050 -0.00013 -0.00271
F9 0.04395 0.03298 -0.00620
F10 0.00164 0.00130 -0.00064
F11 0.00162 0.01832 -0.00181
F12 0.00007 -0.00040 -0.00115
F13 -0.00040 0.00092 -0.00037
F14 0.00004 0.00120 0.00085
F15 -0.00182 0.00219 0.00002
F16 0.00104 0.00158 0.00325
F17 0.00059 -0.00035 0.00021
F18 -0.00017 -0.00040 -0.00021
F19 -0.00035 -0.00068 0.00024
F20 0.00091 -0.00271 0.00235
F21 -0.00096 -0.00113 -0.00037
F22 0.00028 -0.00132 0.00151
F23 0.00007 0.00052 0.00086
F24 -0.00090 0.00021 -0.00289
F25 0.00285 0.00035 -0.00078
F26 0.00073 0.00008 -0.00047
F27 -0.00012 -0.00085 0.00100
F28 -0.00856 0.00353 -0.00232
F29 -0.00137 0.00194 -0.00262
F30 0.00101 0.00179 -0.00202
F31 -0.00517 -0.00670 -0.00123
F32 -0.00014 0.00044 0.00010
F33 -0.00124 0.00108 -0.00166
F34 0.00146 0.00124 0.00011
F35 0.00599 0.00135 0.00341
F36 0.00058 -0.00045 0.00007
Na1 -0.00030 -0.00076 0.00080
Na2 -0.01071 -0.00166 0.00658
Na3 -0.00006 0.00027 0.00060
Na4 0.00205 0.00160 -0.00065
Si1 0.00013 0.00262 -0.00355
Mn1 0.00457 0.00060 0.00694
Se1 -0.00324 -0.00186 0.00196
Pt1 -0.00102 0.00179 -0.00026
Pt2 -0.03221 -0.04735 -0.00221
Pb1 -0.00088 -0.00060 -0.00139
Pb2 -0.00083 -0.00422 0.00353
Pb3 0.00097 -0.00232 -0.00169
Pb4 0.00112 -0.00040 -0.00112

F9 moved by 0.00423 0.00019 0.01439; energy -118109.222472
C1 -0.00111 -0.00314 -0.00091
F1 0.00024 0.00021 0.00241
F2 0.00146 -0.00098 -0.00120
F3 -0.00310 0.00196 0.00303
F4 -0.00078 -0.00159 -0.00033
F5 0.00120 0.00089 0.00042
F6 0.00128 -0.00071 -0.00177
F7 -0.00086 0.00024 0.00013
F8 0.00296 0.00338 -0.00013
F9 -0.13984 0.04465 -0.09088
F10 0.00052 0.00081 0.00015
F11 0.02258 -0.01134 -0.00918
F12 -0.00056 -0.00023 -0.00012
F13 -0.00132 0.00039 -0.00072
F14 -0.00048 0.00197 0.00181
F15 -0.00032 0.00241 -0.00006
F16 0.00575 0.00860 0.01222
F17 0.00112 -0.00037 -0.00068
F18 0.00011 -0.00020 0.00043
F19 0.00013 -0.00037 0.00156
F20 -0.00046 -0.00242 -0.00050
F21 -0.00087 0.00032 -0.00071
F22 0.00032 -0.00219 -0.00058
F23 0.00045 -0.00008 0.00246
F24 -0.00031 0.00055 -0.00116
F25 0.00789 -0.00328 0.00342
F26 0.00075 -0.00036 0.00025
F27 -0.00020 -0.00086 0.00023
F28 0.00104 0.00028 -0.00040
F29 0.00122 0.00343 -0.00184
F30 0.00072 0.00134 -0.00060
F31 0.00218 0.00046 -0.00237
F32 -0.00001 0.00061 0.00073
F33 -0.00912 0.00331 -0.00745
F34 -0.00102 -0.00660 0.00347
F35 -0.00334 -0.00325 0.00012
F36 0.00068 -0.00096 0.00165
Na1 -0.00104 -0.00074 0.00118
Na2 -0.00824 -0.00172 0.00456
Na3 0.00093 0.00000 0.00128
Na4 0.00131 -0.00068 0.00155
Si1 0.00047 0.00482 0.00073
Mn1 -0.00325 -0.00552 0.00591
Se1 0.00099 0.00108 -0.00022
Pt1 -0.00151 0.00108 -0.00567
Pt2 0.12367 -0.03055 0.08506
Pb1 -0.00313 0.00497 -0.00114
Pb2 -0.00051 -0.00467 0.00447
Pb3 -0.00005 -0.00380 -0.00325
Pb4 0.00146 -0.00129 -0.00734

F9 moved by -0.00423 -0.00019 -0.01439; energy -118109.222491
C1 -0.00060 -0.00319 0.00571
F1 0.00101 -0.00122 -0.00295
F2 -0.00147 0.00208 0.00225
F3 0.00367 -0.00293 -0.00384
F4 0.00007 0.00100 0.00263
F5 0.00028 0.00062 -0.00146
F6 -0.00188 -0.00060 0.00138
F7 -0.00062 -0.00003 -0.00099
F8 -0.00058 -0.00209 -0.00097
F9 0.13409 -0.04292 0.09071
F10 0.00308 0.00225 -0.00142
F11 -0.02420 0.01223 0.00760
F12 0.00066 -0.00040 -0.00210
F13 0.00015 0.00193 -0.00079
F14 0.00107 0.00150 -0.00020
F15 -0.00289 0.00314 0.00000
F16 -0.00568 -0.00844 -0.00979
F17 -0.00006 0.00024 0.00099
F18 -0.00057 -0.00081 -0.00092
F19 -0.00087 -0.00111 -0.00103
F20 -0.00297 0.00285 0.00085
F21 -0.00094 -0.00032 0.00026
F22 -0.00306 -0.00016 0.00380
F23 0.00017 0.00059 -0.00119
F24 -0.00067 0.00031 -0.00190
F25 -0.00584 0.00350 -0.00424
F26 0.00075 0.00049 -0.00100
F27 -0.00092 0.00060 0.00105
F28 -0.00177 -0.00285 0.00030
F29 -0.00295 -0.00065 -0.00100
F30 0.00121 0.00219 -0.00302
F31 -0.00107 -0.00097 0.00331
F32 -0.00019 0.00076 -0.00035
F33 0.00853 -0.00286 0.00385
F34 0.00435 0.00891 -0.00294
F35 0.00236 0.00068 0.00242
F36 0.00044 0.00030 -0.00143
Na1 0.00017 -0.00013 0.00056
Na2 0.00890 0.00269 -0.00463
Na3 -0.00023 -0.00010 -0.00056
Na4 0.00011 -0.00049 -0.00171
Si1 0.00532 -0.00145 -0.00753
Mn1 0.00547 0.00172 -0.00093
Se1 -0.00790 -0.00676 0.00466
Pt1 -0.00125 0.00367 0.00646
Pt2 -0.11554 0.02998 -0.08209
Pb1 -0.00050 -0.00760 0.00015
Pb2 0.00013 0.00492 -0.00214
Pb3 0.00152 -0.00276 -0.00100
Pb4 0.00170 0.00157 0.00520

F10 moved by 0.01500 0.00000 0.00001; energy -118109.221975
C1 -0.00896 0.00525 0.00695
F1 0.00025 -0.00017 0.00007
F2 0.00105 0.00000 0.00013
F3 -0.00049 0.00106 0.00068
F4 -0.00040 -0.00124 0.00056
F5 0.00111 -0.00011 -0.00109
F6 -0.00057 -0.00073 -0.00064
F7 0.00265 -0.00187 -0.00113
F8 0.00019 0.00402 0.00082
F9 -0.00064 0.00043 -0.00165
F10 -0.19276 -0.07790 0.02983
F11 -0.00135 0.00100 -0.00092
F12 -0.00379 0.01166 0.00630
F13 -0.01913 0.00966 -0.00639
F14 -0.00216 0.00117 -0.00158
F15 -0.00079 0.00242 -0.00002
F16 0.00108 0.00282 0.00293
F17 0.00055 -0.00052 0.00077
F18 -0.00025 0.00036 0.00037
F19 0.00052 0.00101 -0.00059
F20 0.00047 0.00009 -0.00163
F21 -0.00352 -0.00140 -0.00069
F22 -0.00104 -0.00111 0.00110
F23 -0.00005 0.00149 0.00040
F24 -0.00034 -0.00295 -0.00287
F25 0.00114 0.00063 -0.00152
F26 0.00199 0.00125 -0.00111
F27 0.00181 -0.00180 0.00151
F28 -0.00034 -0.00084 -0.00026
F29 -0.00022 0.00268 -0.00180
F30 0.00353 -0.00055 -0.00325
F31 0.00058 -0.00011 0.00028
F32 0.00319 -0.00272 -0.00207
F33 -0.00056 0.00078 -0.00253
F34 0.02944 0.03847 0.00567
F35 -0.00042 -0.00076 0.00126
F36 0.01106 -0.00192 0.01310
Na1 0.00029 -0.00068 0.00018
Na2 0.00029 0.00021 0.00041
Na3 -0.00184 -0.00142 -0.00135
Na4 0.00167 0.00001 0.00145
Si1 -0.00104 0.00483 -0.00250
Mn1 0.00454 -0.00339 0.00149
Se1 0.16599 0.03691 -0.04915
Pt1 -0.00236 -0.00188 0.00001
Pt2 0.00207 -0.00074 0.00260
Pb1 -0.00300 -0.00166 0.00250
Pb2 -0.00139 -0.01170 0.00676
Pb3 0.00310 -0.00210 -0.00540
Pb4 0.00885 -0.00809 0.00204

F10 moved by -0.01500 0.00000 -0.00001; energy -118109.221864
C1 0.00727 -0.01145 -0.00210
F1 0.00102 -0.00082 -0.00055
F2 -0.00104 0.00106 0.00089
F3 0.00101 -0.00200 -0.00145
F4 -0.00031 0.00066 0.00176
F5 0.00035 0.00162 0.00004
F6 0.00001 -0.00057 0.00022
F7 -0.00411 0.00205 0.00026
F8 0.00218 -0.00270 -0.00190
F9 0.00054 -0.00033 0.00068
F10 0.20766 0.08850 -0.03374
F11 -0.00051 0.00000 -0.00034
F12 0.00420 -0.01232 -0.00862
F13 0.01825 -0.00743 0.00493
F14 0.00273 0.00232 0.00329
F15 -0.00241 0.00313 -0.00005
F16 -0.00091 -0.00252 -0.00033
F17 0.00049 0.00040 -0.00046
F18 -0.00019 -0.00139 -0.00087
F19 -0.00126 -0.00246 0.00112
F20 -0.00391 0.00029 0.00197
F21 0.00175 0.00138 0.00016
F22 -0.00173 -0.00123 0.00207
F23 0.00066 -0.00098 0.00090
F24 -0.00064 0.00384 -0.00022
F25 0.00050 -0.00030 0.00053
F26 -0.00047 -0.00109 0.00035
F27 -0.00293 0.00153 -0.00020
F28 -0.00040 -0.00172 0.00017
F29 -0.00145 0.00011 -0.00103
F30 -0.00157 0.00401 -0.00038
F31 0.00049 -0.00046 0.00058
F32 -0.00330 0.00401 0.00236
F33 -0.00010 -0.00033 -0.00099
F34 -0.02675 -0.03697 -0.00521
F35 -0.00048 -0.00184 0.00126
F36 -0.01060 0.00111 -0.01304
Na1 -0.00116 -0.00018 0.00158
Na2 0.00034 0.00075 -0.00031
Na3 0.00254 0.00129 0.00208
Na4 -0.00026 -0.00121 -0.00159
Si1 0.00686 -0.00143 -0.00429
Mn1 -0.00236 -0.00035 0.00371
Se1 -0.18360 -0.04943 0.05678
Pt1 -0.00043 0.00657 0.00072
Pt2 0.00094 0.00180 -0.00029
Pb1 -0.00062 -0.00095 -0.00350
Pb2 0.00111 0.01183 -0.00364
Pb3 -0.00169 -0.00450 0.00108
Pb4 -0.00570 0.00863 -0.00438

F10 moved by 0.00526 0.01405 0.00000; energy -118109.222236
C1 -0.00352 0.00380 0.00170
F1 -0.00067 -0.00006 0.00002
F2 0.00040 0.00039 -0.00015
F3 -0.00038 0.00175 0.00081
F4 -0.00071 -0.00152 0.00036
F5 0.00085 -0.00001 -0.00032
F6 -0.00103 -0.00098 0.00000
F7 0.00076 -0.00118 -0.00025
F8 0.00061 0.00422 0.00115
F9 -0.00064 0.00055 -0.00150
F10 -0.14127 -0.11618 0.01161
F11 -0.00121 0.00084 -0.00081
F12 0.02372 0.03689 0.01573
F13 -0.00254 0.00798 -0.00696
F14 -0.00187 -0.00039 -0.00260
F15 -0.00017 0.00187 0.00026
F16 0.00185 0.00428 0.00438
F17 0.00038 -0.00048 0.00062
F18 -0.00149 0.00192 0.00104
F19 0.00109 0.00088 -0.00068
F20 0.00004 0.00025 -0.00136
F21 -0.00356 -0.00257 0.00076
F22 -0.00118 -0.00091 0.00108
F23 -0.00016 0.00257 0.00046
F24 -0.00574 0.00263 0.00282
F25 0.00199 0.00190 -0.00411
F26 0.00156 0.00129 -0.00133
F27 0.00102 -0.00176 0.00098
F28 -0.00023 -0.00030 -0.00025
F29 -0.00018 0.00328 -0.00158
F30 0.00057 0.00122 -0.00067
F31 0.00065 -0.00007 0.00130
F32 0.00102 -0.00244 -0.00051
F33 -0.00035 0.00096 -0.00329
F34 0.02228 0.02873 0.00239
F35 -0.00033 -0.00074 0.00128
F36 0.00195 -0.00859 0.01410
Na1 0.00068 -0.00256 0.00086
Na2 0.00043 -0.00025 0.00025
Na3 -0.00147 -0.00071 -0.00112
Na4 0.00127 0.00028 0.00180
Si1 0.00057 0.00434 -0.00152
Mn1 0.00363 -0.00356 -0.00344
Se1 0.09773 0.06174 -0.04204
Pt1 -0.00159 -0.00349 -0.00008
Pt2 0.00147 -0.00105 0.00383
Pb1 -0.00293 -0.00018 0.00175
Pb2 -0.00231 -0.01231 0.00566
Pb3 0.00193 -0.00041 -0.00677
Pb4 0.00711 -0.01202 0.00434

F10 moved by -0.00526 -0.01405 0.00000; energy -118109.222126
C1 0.00188 -0.01012 0.00293
F1 0.00190 -0.00093 -0.00052
F2 -0.00040 0.00068 0.00113
F3 0.00089 -0.00267 -0.00156
F4 0.00000 0.00091 0.00193
F5 0.00064 0.00153 -0.00068
F6 0.00045 -0.00033 -0.00041
F7 -0.00226 0.00139 -0.00057
F8 0.00177 -0.00283 -0.00218
F9 0.00052 -0.00044 0.00051
F10 0.15509 0.12573 -0.01442
F11 -0.00065 0.00015 -0.00046
F12 -0.02481 -0.03953 -0.01894
F13 0.00101 -0.00569 0.00553
F14 0.00244 0.00381 0.00426
F15 -0.00303 0.00367 -0.00032
F16 -0.00165 -0.00390 -0.00171
F17 0.00067 0.00036 -0.00034
F18 0.00101 -0.00289 -0.00150
F19 -0.00180 -0.00231 0.00119
F20 -0.00347 0.00015 0.00167
F21 0.00176 0.00249 -0.00127
F22 -0.00158 -0.00141 0.00208
F23 0.00077 -0.00206 0.00083
F24 0.00467 -0.00175 -0.00583
F25 -0.00031 -0.00151 0.00302
F26 -0.00004 -0.00116 0.00057
F27 -0.00214 0.00148 0.00028
F28 -0.00051 -0.00223 0.00016
F29 -0.00148 -0.00046 -0.00125
F30 0.00135 0.00230 -0.00289
F31 0.00042 -0.00050 -0.00042
F32 -0.00124 0.00379 0.00091
F33 -0.00030 -0.00051 -0.00028
F34 -0.01903 -0.02651 -0.00177
F35 -0.00057 -0.00185 0.00124
F36 -0.00074 0.00795 -0.01379
Na1 -0.00156 0.00164 0.00090
Na2 0.00021 0.00120 -0.00014
Na3 0.00216 0.00062 0.00185
Na4 0.00014 -0.00148 -0.00191
Si1 0.00523 -0.00094 -0.00514
Mn1 -0.00141 -0.00022 0.00845
Se1 -0.11342 -0.07174 0.04877
Pt1 -0.00120 0.00817 0.00078
Pt2 0.00154 0.00209 -0.00145
Pb1 -0.00071 -0.00236 -0.00275
Pb2 0.00204 0.01219 -0.00248
Pb3 -0.00047 -0.00619 0.00246
Pb4 -0.00384 0.01212 -0.00645

F10 moved by 0.00423 0.00019 0.01439; energy -118109.223049
C1 0.00015 -0.00440 0.00438
F1 0.00105 -0.00065 -0.00022
F2 0.00013 0.00028 0.00085
F3 0.00058 -0.00056 -0.00112
F4 -0.00030 0.00012 0.00230
F5 0.00024 0.00089 -0.00093
F6 -0.00088 -0.00060 0.00051
F7 -0.00078 0.00026 -0.00073
F8 0.00103 0.00151 -0.00012
F9 0.00019 0.00002 -0.00017
F10 -0.02541 -0.02130 -0.04373
F11 -0.00085 0.00036 -0.00041
F12 0.01477 0.02356 -0.00190
F13 -0.00865 -0.00003 -0.00100
F14 0.00060 0.00064 0.00504
F15 -0.00101 0.00259 0.00063
F16 -0.00069 -0.00118 -0.00051
F17 0.00053 -0.00014 0.00152
F18 0.00039 -0.00111 -0.00076
F19 -0.00068 -0.00078 0.00025
F20 -0.00191 -0.00004 0.00071
F21 -0.00422 0.00231 0.00464
F22 -0.00149 -0.00130 0.00234
F23 0.00021 0.00088 0.00066
F24 -0.00197 0.00178 -0.00235
F25 0.00039 -0.00032 0.00096
F26 0.00090 0.00045 -0.00110
F27 -0.00018 -0.00055 0.00160
F28 -0.00026 -0.00119 0.00027
F29 -0.00109 0.00225 -0.00146
F30 0.00105 0.00200 -0.00287
F31 0.00038 -0.00009 0.00135
F32 -0.00063 0.00116 0.00018
F33 -0.00042 0.00017 -0.00104
F34 -0.00300 -0.00639 -0.00152
F35 -0.00038 -0.00124 0.00167
F36 0.01670 0.00696 -0.00770
Na1 -0.00034 0.00009 0.00140
Na2 0.00033 0.00038 -0.00044
Na3 -0.00034 -0.00085 0.00008
Na4 0.00084 -0.00022 -0.00123
Si1 0.00269 0.00240 -0.00644
Mn1 0.00330 -0.00600 0.00105
Se1 0.00875 -0.00492 0.04977
Pt1 -0.00165 0.00180 0.00156
Pt2 0.00149 0.00041 -0.00039
Pb1 -0.00055 -0.00081 -0.00263
Pb2 -0.00020 0.00138 0.00208
Pb3 -0.00091 -0.00448 -0.00628
Pb4 0.00213 0.00437 0.00125

F10 moved by -0.00423 -0.00019 -0.01439; energy -118109.223051
C1 -0.00191 -0.00185 0.00035
F1 0.00019 -0.00033 -0.00025
F2 -0.00010 0.00078 0.00015
F3 -0.00007 -0.00036 0.00037
F4 -0.00040 -0.00073 -0.00002
F5 0.00126 0.00061 -0.00009
F6 0.00030 -0.00070 -0.00093
F7 -0.00069 -0.00007 -0.00011
F8 0.00137 -0.00011 -0.00095
F9 -0.00031 0.00009 -0.00082
F10 0.02859 0.02429 0.04274
F11 -0.00101 0.00064 -0.00086
F12 -0.01477 -0.02467 -0.00014
F13 0.00719 0.00225 -0.00052
F14 -0.00005 0.00287 -0.00356
F15 -0.00218 0.00296 -0.00069
F16 0.00090 0.00158 0.00318
F17 0.00054 0.00001 -0.00122
F18 -0.00086 0.00012 0.00029
F19 -0.00005 -0.00067 0.00029
F20 -0.00150 0.00044 -0.00042
F21 0.00228 -0.00225 -0.00488
F22 -0.00127 -0.00103 0.00082
F23 0.00040 -0.00035 0.00064
F24 0.00098 -0.00095 -0.00075
F25 0.00128 0.00069 -0.00202
F26 0.00061 -0.00031 0.00035
F27 -0.00091 0.00027 -0.00033
F28 -0.00048 -0.00136 -0.00036
F29 -0.00058 0.00060 -0.00138
F30 0.00088 0.00152 -0.00072
F31 0.00070 -0.00046 -0.00048
F32 0.00044 0.00018 0.00020
F33 -0.00024 0.00028 -0.00252
F34 0.00659 0.00898 0.00220
F35 -0.00053 -0.00135 0.00084
F36 -0.01630 -0.00772 0.00787
Na1 -0.00053 -0.00098 0.00036
Na2 0.00031 0.00056 0.00053
Na3 0.00103 0.00075 0.00067
Na4 0.00059 -0.00096 0.00111
Si1 0.00304 0.00102 -0.00023
Mn1 -0.00106 0.00209 0.00405
Se1 -0.01433 -0.00043 -0.04592
Pt1 -0.00111 0.00288 -0.00087
Pt2 0.00152 0.00063 0.00276
Pb1 -0.00310 -0.00178 0.00163
Pb2 -0.00009 -0.00153 0.00115
Pb3 0.00239 -0.00204 0.00200
Pb4 0.00103 -0.00422 -0.00348

F11 moved by 0.01500 0.00000 0.00001; energy -118109.221236
C1 -0.00171 -0.00103 0.00224
F1 0.00323 -0.00134 0.00390
F2 0.00050 0.00031 0.00022
F3 -0.00089 0.00083 0.00208
F4 -0.00256 -0.00271 -0.00148
F5 0.00095 0.00036 -0.00038
F6 -0.00044 -0.00191 -0.00251
F7 -0.00022 -0.00045 -0.00059
F8 0.00323 0.00186 -0.00067
F9 0.03197 -0.01457 0.01426
F10 0.00137 0.00139 -0.00042
F11 -0.28741 0.04942 -0.06183
F12 -0.00016 -0.00019 -0.00065
F13 -0.00049 0.00033 -0.00003
F14 -0.00303 0.00181 0.00158
F15 0.00025 0.00150 -0.00017
F16 0.00137 0.00209 0.00357
F17 0.00003 -0.00053 -0.00012
F18 0.00052 -0.00034 0.00005
F19 -0.00148 -0.00037 0.00083
F20 -0.00042 -0.00115 0.00021
F21 -0.00066 -0.00084 -0.00058
F22 0.00049 -0.00127 0.00049
F23 0.00207 0.00259 0.00676
F24 -0.00054 0.00030 -0.00333
F25 0.00135 0.00150 -0.00402
F26 0.00086 -0.00085 0.00084
F27 -0.00051 -0.00049 0.00051
F28 -0.00520 -0.00405 -0.00155
F29 0.00115 0.00216 -0.00413
F30 0.00100 0.00147 -0.00158
F31 0.00838 -0.00474 -0.00542
F32 0.00003 -0.00042 0.00051
F33 -0.00501 0.00112 0.00124
F34 0.00089 -0.00068 0.00103
F35 0.00137 0.00061 0.00215
F36 0.00074 -0.00040 0.00065
Na1 0.00014 -0.00047 0.00029
Na2 0.01528 0.00659 0.00437
Na3 0.00103 -0.00102 -0.00073
Na4 0.00102 0.00156 -0.00036
Si1 0.00156 0.00405 -0.00135
Mn1 -0.00248 -0.00070 0.00973
Se1 -0.00246 -0.00120 0.00084
Pt1 -0.00197 0.00241 -0.00760
Pt2 0.23253 -0.04684 0.04998
Pb1 0.00466 0.00932 -0.00065
Pb2 -0.00291 -0.00043 -0.00726
Pb3 0.00159 -0.00231 -0.00150
Pb4 0.00103 -0.00242 0.00058

F11 moved by -0.01500 0.00000 -0.00001; energy -118109.221176
C1 -0.00001 -0.00532 0.00253
F1 -0.00191 0.00029 -0.00427
F2 -0.00049 0.00077 0.00079
F3 0.00142 -0.00176 -0.00285
F4 0.00188 0.00216 0.00381
F5 0.00054 0.00117 -0.00065
F6 -0.00021 0.00065 0.00216
F7 -0.00126 0.00066 -0.00025
F8 -0.00084 -0.00053 -0.00042
F9 -0.03298 0.01522 -0.01579
F10 0.00221 0.00167 -0.00084
F11 0.30323 -0.05595 0.06661
F12 0.00025 -0.00044 -0.00157
F13 -0.00070 0.00199 -0.00151
F14 0.00363 0.00166 0.00005
F15 -0.00356 0.00410 0.00012
F16 -0.00120 -0.00177 -0.00097
F17 0.00102 0.00041 0.00043
F18 -0.00099 -0.00068 -0.00053
F19 0.00074 -0.00109 -0.00035
F20 -0.00302 0.00158 0.00010
F21 -0.00116 0.00082 0.00012
F22 -0.00328 -0.00101 0.00267
F23 -0.00150 -0.00204 -0.00541
F24 -0.00046 0.00056 0.00023
F25 0.00040 -0.00117 0.00300
F26 0.00064 0.00097 -0.00159
F27 -0.00061 0.00023 0.00077
F28 0.00470 0.00141 0.00155
F29 -0.00284 0.00065 0.00126
F30 0.00094 0.00206 -0.00203
F31 -0.00709 0.00397 0.00612
F32 -0.00023 0.00180 -0.00014
F33 0.00459 -0.00076 -0.00476
F34 0.00239 0.00284 -0.00045
F35 -0.00223 -0.00319 0.00036
F36 0.00038 -0.00027 -0.00042
Na1 -0.00102 -0.00041 0.00146
Na2 -0.01257 -0.00478 -0.00416
Na3 -0.00033 0.00091 0.00147
Na4 0.00039 -0.00277 0.00021
Si1 0.00426 -0.00075 -0.00538
Mn1 0.00480 -0.00306 -0.00457
Se1 -0.00437 -0.00443 0.00361
Pt1 -0.00072 0.00231 0.00829
Pt2 -0.24933 0.05422 -0.05346
Pb1 -0.00812 -0.01184 -0.00041
Pb2 0.00264 0.00043 0.01061
Pb3 -0.00010 -0.00426 -0.00278
Pb4 0.00208 0.00266 -0.00274

F11 moved by 0.00526 0.01405 0.00000; energy -118109.222812
C1 -0.00066 -0.00697 0.00359
F1 0.00032 -0.00243 -0.00043
F2 0.00020 0.00124 0.00027
F3 0.00033 -0.00063 -0.00065
F4 0.00318 0.00351 0.00467
F5 0.00069 0.00154 -0.00094
F6 -0.00267 0.00134 0.00500
F7 -0.00119 0.00079 -0.00039
F8 0.00074 0.00012 -0.00033
F9 -0.00747 -0.01594 -0.00100
F10 0.00211 0.00165 -0.00083
F11 -0.05630 -0.06555 -0.00990
F12 0.00003 -0.00012 -0.00138
F13 -0.00085 0.00179 -0.00119
F14 0.00378 0.00124 -0.00013
F15 -0.01119 0.00770 0.00019
F16 -0.00011 -0.00032 0.00087
F17 0.00062 0.00102 0.00066
F18 -0.00029 -0.00087 -0.00028
F19 -0.00080 -0.00182 -0.00195
F20 -0.00147 0.00110 0.00036
F21 -0.00104 -0.00081 0.00014
F22 -0.00044 0.00273 0.00049
F23 0.00361 0.00145 0.00821
F24 -0.00060 0.00013 -0.00134
F25 0.00104 -0.00038 0.00116
F26 0.00083 -0.00137 0.00055
F27 -0.00039 0.00023 0.00113
F28 -0.00752 -0.00092 -0.00206
F29 0.00037 -0.00059 -0.00325
F30 0.00122 0.00250 -0.00257
F31 -0.00003 -0.00222 0.00060
F32 -0.00021 0.00294 -0.00077
F33 -0.00160 0.00058 -0.00191
F34 0.00181 0.00166 0.00007
F35 0.01053 -0.00673 0.00448
F36 0.00034 -0.00022 -0.00055
Na1 -0.00046 -0.00081 0.00170
Na2 0.01374 0.00684 0.00055
Na3 0.00022 0.00054 0.00002
Na4 0.00114 -0.00208 -0.00072
Si1 0.00167 -0.00427 -0.00418
Mn1 0.00312 0.00297 0.00186
Se1 -0.00346 -0.00395 0.00321
Pt1 -0.00111 0.00716 -0.00199
Pt2 0.04610 0.04905 0.00679
Pb1 -0.00087 0.02255 -0.00801
Pb2 -0.00026 -0.00057 0.00292
Pb3 0.00223 -0.00724 -0.00212
Pb4 0.00103 0.00232 -0.00063

F11 moved by -0.00526 -0.01405 0.00000; energy -118109.222803
C1 -0.00106 0.00071 0.00114
F1 0.00095 0.00147 -0.00003
F2 -0.00018 -0.00018 0.00073
F3 0.00017 -0.00029 -0.00010
F4 -0.00391 -0.00411 -0.00241
F5 0.00080 -0.00003 -0.00008
F6 0.00214 -0.00270 -0.00553
F7 -0.00028 -0.00059 -0.00045
F8 0.00167 0.00124 -0.00075
F9 0.00751 0.01603 0.00007
F10 0.00146 0.00141 -0.00043
F11 0.05223 0.06832 0.00798
F12 0.00006 -0.00051 -0.00081
F13 -0.00033 0.00051 -0.00033
F14 -0.00321 0.00228 0.00177
F15 0.00814 -0.00223 -0.00026
F16 0.00031 0.00069 0.00180
F17 0.00045 -0.00115 -0.00037
F18 -0.00017 -0.00013 -0.00020
F19 0.00005 0.00037 0.00249
F20 -0.00195 -0.00073 -0.00005
F21 -0.00078 0.00082 -0.00061
F22 -0.00228 -0.00504 0.00265
F23 -0.00294 -0.00094 -0.00678
F24 -0.00039 0.00074 -0.00174
F25 0.00061 0.00076 -0.00222
F26 0.00067 0.00150 -0.00130
F27 -0.00073 -0.00049 0.00014
F28 0.00655 -0.00153 0.00192
F29 -0.00205 0.00342 0.00043
F30 0.00071 0.00101 -0.00102
F31 0.00111 0.00170 0.00026
F32 0.00001 -0.00162 0.00117
F33 0.00091 -0.00014 -0.00163
F34 0.00146 0.00045 0.00053
F35 -0.01199 0.00405 -0.00219
F36 0.00078 -0.00045 0.00082
Na1 -0.00042 -0.00006 0.00005
Na2 -0.01225 -0.00576 -0.00037
Na3 0.00049 -0.00066 0.00072
Na4 0.00028 0.00090 0.00059
Si1 0.00410 0.00767 -0.00248
Mn1 -0.00092 -0.00687 0.00320
Se1 -0.00335 -0.00166 0.00119
Pt1 -0.00163 -0.00243 0.00268
Pt2 -0.04158 -0.04817 -0.00408
Pb1 -0.00252 -0.02685 0.00749
Pb2 -0.00004 0.00060 0.00015
Pb3 -0.00079 0.00066 -0.00219
Pb4 0.00210 -0.00213 -0.00157

F11 moved by 0.00423 0.00019 0.01439; energy -118109.222558
C1 -0.00129 -0.00159 0.00172
F1 0.00251 -0.00112 0.00225
F2 0.00013 0.00007 0.00044
F3 -0.00063 0.00059 0.00187
F4 -0.00282 -0.00301 -0.00175
F5 0.00090 0.00046 -0.00030
F6 -0.00213 0.00444 0.00266
F7 -0.00044 -0.00026 -0.00045
F8 0.00134 0.00110 -0.00009
F9 0.02200 -0.00800 -0.00845
F10 0.00140 0.00142 -0.00027
F11 -0.14256 0.02719 -0.07713
F12 -0.00020 -0.00004 -0.00044
F13 -0.00041 0.00047 0.00003
F14 -0.00168 0.00189 0.00120
F15 0.00204 0.00081 -0.00018
F16 0.00076 0.00148 0.00340
F17 0.00025 -0.00063 -0.00041
F18 0.00099 -0.00009 0.00038
F19 -0.00066 -0.00241 0.00610
F20 -0.00109 -0.00073 0.00008
F21 -0.00110 0.00073 -0.00036
F22 -0.00054 -0.00258 0.00095
F23 0.00483 0.00411 0.00825
F24 -0.00043 0.00058 -0.00095
F25 -0.00401 0.00288 -0.00741
F26 0.00103 -0.00104 0.00123
F27 -0.00048 -0.00023 0.00040
F28 -0.00328 -0.00311 -0.00116
F29 -0.00230 0.00236 0.00052
F30 0.00091 0.00149 -0.00141
F31 0.00208 -0.00014 -0.00227
F32 -0.00004 -0.00015 0.00054
F33 0.00289 -0.00052 -0.00233
F34 0.00123 -0.00002 0.00097
F35 0.00136 -0.00022 0.00103
F36 0.00079 -0.00056 0.00091
Na1 -0.00041 -0.00015 -0.00054
Na2 0.00420 0.00188 0.00300
Na3 0.00034 -0.00089 -0.00088
Na4 0.00077 0.00073 0.00020
Si1 0.00251 0.00473 -0.00149
Mn1 0.00289 -0.00452 0.00298
Se1 -0.00291 -0.00200 0.00000
Pt1 -0.00475 0.00258 -0.00777
Pt2 0.11288 -0.02570 0.07805
Pb1 0.00039 0.00039 0.00516
Pb2 -0.00077 0.00065 -0.00510
Pb3 0.00081 -0.00246 -0.00126
Pb4 0.00269 -0.00101 -0.00187

F11 moved by -0.00423 -0.00019 -0.01439; energy -118109.222577
C1 -0.00043 -0.00474 0.00304
F1 -0.00119 0.00009 -0.00266
F2 -0.00012 0.00100 0.00057
F3 0.00114 -0.00152 -0.00262
F4 0.00210 0.00241 0.00405
F5 0.00059 0.00105 -0.00073
F6 0.00160 -0.00588 -0.00317
F7 -0.00104 0.00047 -0.00040
F8 0.00106 0.00025 -0.00098
F9 -0.02249 0.00827 0.00775
F10 0.00218 0.00164 -0.00100
F11 0.14559 -0.02793 0.07590
F12 0.00029 -0.00059 -0.00176
F13 -0.00078 0.00184 -0.00155
F14 0.00227 0.00158 0.00043
F15 -0.00528 0.00476 0.00012
F16 -0.00057 -0.00113 -0.00075
F17 0.00081 0.00050 0.00071
F18 -0.00144 -0.00091 -0.00086
F19 -0.00010 0.00086 -0.00535
F20 -0.00234 0.00112 0.00024
F21 -0.00071 -0.00073 -0.00009
F22 -0.00223 0.00024 0.00222
F23 -0.00408 -0.00342 -0.00674
F24 -0.00055 0.00029 -0.00211
F25 0.00565 -0.00254 0.00643
F26 0.00047 0.00115 -0.00197
F27 -0.00064 -0.00004 0.00087
F28 0.00262 0.00055 0.00107
F29 0.00066 0.00046 -0.00337
F30 0.00102 0.00204 -0.00219
F31 -0.00106 -0.00038 0.00316
F32 -0.00016 0.00152 -0.00017
F33 -0.00374 0.00102 -0.00127
F34 0.00204 0.00216 -0.00038
F35 -0.00231 -0.00239 0.00151
F36 0.00033 -0.00011 -0.00067
Na1 -0.00048 -0.00073 0.00230
Na2 -0.00346 -0.00089 -0.00298
Na3 0.00037 0.00079 0.00163
Na4 0.00064 -0.00193 -0.00034
Si1 0.00328 -0.00134 -0.00523
Mn1 -0.00070 0.00066 0.00204
Se1 -0.00390 -0.00361 0.00443
Pt1 0.00194 0.00214 0.00840
Pt2 -0.11452 0.02822 -0.07622
Pb1 -0.00399 -0.00286 -0.00619
Pb2 0.00050 -0.00065 0.00825
Pb3 0.00067 -0.00411 -0.00302
Pb4 0.00047 0.00125 -0.00034

F12 moved by 0.01500 0.00000 0.00001; energy -118109.222455
C1 -0.00858 -0.00510 0.00445
F1 0.00081 -0.00087 -0.00039
F2 0.00075 0.00074 0.00016
F3 -0.00065 -0.00099 0.00013
F4 -0.00051 -0.00052 0.00073
F5 0.00472 0.00085 -0.00208
F6 -0.00013 -0.00068 -0.00054
F7 0.00145 -0.00039 -0.00109
F8 0.00116 0.00137 -0.00047
F9 -0.00029 0.00011 -0.00105
F10 -0.00225 0.02906 0.01559
F11 -0.00114 0.00056 -0.00083
F12 -0.12863 0.06072 0.06032
F13 -0.00822 0.00432 0.01021
F14 -0.00027 0.00215 0.00042
F15 -0.00213 0.00322 -0.00027
F16 0.00028 0.00034 0.00162
F17 0.00070 -0.00001 0.00024
F18 -0.00014 -0.00115 -0.00035
F19 -0.00087 -0.00084 0.00015
F20 -0.00152 0.00028 -0.00062
F21 -0.00146 -0.00087 -0.00103
F22 -0.00138 -0.00090 0.00120
F23 0.00023 -0.00204 0.00015
F24 -0.00096 -0.00027 -0.00161
F25 0.00084 0.00004 -0.00047
F26 0.00115 -0.00083 0.00022
F27 -0.00010 -0.00029 0.00023
F28 -0.00040 -0.00138 -0.00016
F29 -0.00049 0.00134 -0.00149
F30 0.00857 0.00200 -0.00306
F31 0.00058 -0.00035 -0.00001
F32 0.00074 0.00190 0.00014
F33 -0.00055 0.00019 -0.00180
F34 0.03566 -0.00105 -0.02901
F35 -0.00051 -0.00137 0.00114
F36 0.01080 -0.02544 0.00058
Na1 -0.00140 0.00080 -0.00083
Na2 0.00023 0.00068 0.00058
Na3 0.00018 0.00010 0.00023
Na4 0.00094 -0.00085 0.00013
Si1 0.00188 0.00169 -0.00164
Mn1 0.00107 -0.00122 0.00316
Se1 0.08307 -0.05957 -0.05840
Pt1 -0.00140 0.00553 -0.00028
Pt2 0.00195 0.00061 0.00157
Pb1 -0.00208 -0.00161 0.00043
Pb2 0.00078 -0.00482 0.00351
Pb3 0.00450 -0.00635 0.00159
Pb4 0.00299 0.00102 -0.00139

F12 moved by -0.01500 0.00000 -0.00001; energy -118109.222448
C1 0.00675 -0.00128 0.00040
F1 0.00044 -0.00012 -0.00010
F2 -0.00075 0.00033 0.00086
F3 0.00115 0.00007 -0.00089
F4 -0.00021 -0.00007 0.00156
F5 -0.00309 0.00067 0.00096
F6 -0.00044 -0.00062 0.00012
F7 -0.00289 0.00059 0.00022
F8 0.00123 -0.00004 -0.00061
F9 0.00018 -0.00001 0.00007
F10 0.00575 -0.02575 -0.01684
F11 -0.00072 0.00044 -0.00044
F12 0.12985 -0.06365 -0.06501
F13 0.00694 -0.00204 -0.01198
F14 0.00084 0.00133 0.00122
F15 -0.00106 0.00233 0.00020
F16 -0.00009 0.00001 0.00103
F17 0.00035 -0.00011 0.00006
F18 -0.00032 0.00012 -0.00013
F19 0.00012 -0.00063 0.00039
F20 -0.00190 0.00012 0.00094
F21 -0.00036 0.00084 0.00055
F22 -0.00138 -0.00142 0.00197
F23 0.00037 0.00251 0.00115
F24 -0.00003 0.00111 -0.00147
F25 0.00082 0.00032 -0.00057
F26 0.00035 0.00094 -0.00096
F27 -0.00102 0.00003 0.00104
F28 -0.00034 -0.00116 0.00006
F29 -0.00118 0.00147 -0.00134
F30 -0.00627 0.00150 -0.00057
F31 0.00050 -0.00021 0.00088
F32 -0.00093 -0.00051 0.00023
F33 -0.00011 0.00026 -0.00174
F34 -0.03406 0.00314 0.03094
F35 -0.00040 -0.00123 0.00137
F36 -0.00984 0.02550 -0.00037
Na1 0.00052 -0.00167 0.00255
Na2 0.00040 0.00028 -0.00048
Na3 0.00053 -0.00020 0.00053
Na4 0.00048 -0.00035 -0.00024
Si1 0.00393 0.00167 -0.00508
Mn1 0.00111 -0.00258 0.00194
Se1 -0.08947 0.05539 0.06436
Pt1 -0.00135 -0.00075 0.00096
Pt2 0.00105 0.00044 0.00079
Pb1 -0.00156 -0.00099 -0.00143
Pb2 -0.00109 0.00486 -0.00037
Pb3 -0.00295 -0.00023 -0.00588
Pb4 0.00015 -0.00077 -0.00084

F12 moved by 0.00526 0.01405 0.00000; energy -118109.222226
C1 0.00064 0.00097 0.00300
F1 -0.00001 0.00038 0.00046
F2 0.00012 0.00021 0.00020
F3 0.00048 0.00444 -0.00168
F4 -0.00054 -0.00049 0.00151
F5 0.00026 -0.00017 -0.00113
F6 -0.00066 -0.00058 0.00023
F7 -0.00078 -0.00045 -0.00066
F8 0.00147 0.00177 -0.00031
F9 -0.00013 0.00016 -0.00061
F10 0.01204 0.04624 0.02549
F11 -0.00089 0.00067 -0.00047
F12 0.01412 -0.17563 -0.08599
F13 -0.00102 -0.00769 -0.00614
F14 -0.00017 0.00083 -0.00061
F15 -0.00027 0.00215 0.00025
F16 0.00071 0.00156 0.00184
F17 0.00050 -0.00016 0.00095
F18 -0.00065 0.00060 0.00010
F19 0.00056 -0.00005 0.00023
F20 -0.00199 -0.00022 0.00020
F21 -0.00092 0.00155 0.00137
F22 -0.00139 -0.00138 0.00185
F23 -0.00056 0.00510 0.00277
F24 -0.00070 0.00202 -0.00060
F25 0.00107 0.00072 -0.00123
F26 0.00049 0.00170 -0.00137
F27 -0.00050 -0.00079 0.00115
F28 -0.00030 -0.00108 0.00013
F29 -0.00075 0.00268 -0.00152
F30 0.00125 0.00065 -0.00147
F31 0.00058 0.00001 0.00130
F32 -0.00044 -0.00120 -0.00008
F33 -0.00035 0.00029 -0.00209
F34 0.01886 -0.01136 -0.01673
F35 -0.00039 -0.00103 0.00136
F36 -0.01711 0.01677 -0.00188
Na1 0.00053 -0.00110 0.00247
Na2 0.00043 0.00006 -0.00050
Na3 0.00006 -0.00063 0.00013
Na4 0.00065 -0.00019 -0.00074
Si1 0.00317 0.00298 -0.00419
Mn1 0.00164 -0.00509 0.00006
Se1 -0.02575 0.12533 0.08353
Pt1 -0.00053 -0.00394 -0.00011
Pt2 0.00131 0.00003 0.00121
Pb1 -0.00199 -0.00116 -0.00077
Pb2 -0.00188 -0.00216 0.00448
Pb3 -0.00175 0.00191 -0.00617
Pb4 0.00150 -0.00539 0.00078

F12 moved by -0.00526 -0.01405 0.00000; energy -118109.222251
C1 -0.00230 -0.00730 0.00172
F1 0.00127 -0.00138 -0.00096
F2 -0.00011 0.00086 0.00080
F3 0.00003 -0.00556 0.00099
F4 -0.00018 -0.00011 0.00078
F5 0.00121 0.00169 0.00011
F6 0.00009 -0.00073 -0.00065
F7 -0.00071 0.00067 -0.00017
F8 0.00093 -0.00041 -0.00076
F9 0.00002 -0.00006 -0.00037
F10 -0.00761 -0.04101 -0.02553
F11 -0.00098 0.00033 -0.00079
F12 -0.01168 0.17053 0.07890
F13 -0.00013 0.00999 0.00432
F14 0.00076 0.00265 0.00225
F15 -0.00292 0.00338 -0.00031
F16 -0.00052 -0.00121 0.00082
F17 0.00055 0.00003 -0.00064
F18 0.00019 -0.00161 -0.00058
F19 -0.00131 -0.00142 0.00031
F20 -0.00144 0.00062 0.00012
F21 -0.00090 -0.00158 -0.00183
F22 -0.00138 -0.00094 0.00131
F23 0.00120 -0.00472 -0.00156
F24 -0.00030 -0.00116 -0.00246
F25 0.00060 -0.00036 0.00018
F26 0.00102 -0.00159 0.00062
F27 -0.00062 0.00051 0.00012
F28 -0.00043 -0.00145 -0.00022
F29 -0.00092 0.00014 -0.00131
F30 0.00066 0.00287 -0.00212
F31 0.00050 -0.00057 -0.00042
F32 0.00024 0.00256 0.00046
F33 -0.00031 0.00016 -0.00145
F34 -0.01568 0.01365 0.01731
F35 -0.00051 -0.00157 0.00115
F36 0.01769 -0.01713 0.00209
Na1 -0.00142 0.00020 -0.00074
Na2 0.00020 0.00089 0.00060
Na3 0.00064 0.00054 0.00061
Na4 0.00076 -0.00100 0.00062
Si1 0.00263 0.00041 -0.00251
Mn1 0.00056 0.00127 0.00500
Se1 0.01637 -0.12866 -0.07512
Pt1 -0.00226 0.00873 0.00084
Pt2 0.00170 0.00101 0.00116
Pb1 -0.00165 -0.00140 -0.00024
Pb2 0.00163 0.00210 -0.00135
Pb3 0.00318 -0.00855 0.00189
Pb4 0.00166 0.00561 -0.00297

F12 moved by 0.00423 0.00019 0.01439; energy -118109.222119
C1 0.00208 -0.00185 0.00794
F1 0.00053 -0.00065 -0.00065
F2 0.00001 0.00101 0.00183
F3 0.00060 -0.00151 -0.00182
F4 -0.00153 -0.00013 0.00325
F5 -0.00258 0.00044 -0.00084
F6 -0.00103 -0.00077 0.00093
F7 -0.00089 -0.00012 -0.00153
F8 0.00121 0.00068 -0.00018
F9 0.00032 -0.00005 0.00020
F10 0.00797 0.02491 0.00095
F11 -0.00055 0.00006 -0.00015
F12 0.02627 -0.09546 -0.18710
F13 -0.00223 0.00439 0.04898
F14 -0.00151 -0.00131 -0.00071
F15 0.00517 0.00025 0.00141
F16 -0.00026 -0.00049 -0.00024
F17 -0.00042 0.00084 0.00630
F18 -0.00056 -0.00007 -0.00051
F19 -0.00015 -0.00064 -0.00012
F20 -0.00357 0.00025 0.00168
F21 -0.00063 0.00285 0.00202
F22 -0.00235 -0.00085 0.00358
F23 -0.00045 0.00527 0.00208
F24 -0.00050 0.00246 -0.00122
F25 0.00083 0.00045 -0.00032
F26 0.00074 0.00120 -0.00180
F27 -0.00114 -0.00038 0.00206
F28 0.00030 -0.00026 0.00106
F29 -0.00124 0.00193 -0.00111
F30 0.00243 0.00188 -0.00398
F31 0.00047 -0.00022 0.00208
F32 -0.00029 -0.00014 -0.00059
F33 -0.00044 -0.00041 -0.00074
F34 -0.00925 -0.00311 -0.00258
F35 -0.00031 -0.00123 0.00173
F36 0.01017 -0.01931 -0.01467
Na1 -0.00146 0.00131 0.00211
Na2 0.00056 -0.00008 -0.00081
Na3 0.00016 -0.00034 0.00006
Na4 0.00038 -0.00154 -0.00444
Si1 0.00638 0.00058 -0.00987
Mn1 0.00213 -0.00495 -0.00071
Se1 -0.03440 0.08208 0.14746
Pt1 -0.00130 -0.00120 0.00360
Pt2 0.00094 0.00036 -0.00085
Pb1 -0.00163 0.00082 -0.00213
Pb2 0.00106 0.00383 0.00186
Pb3 -0.00227 -0.00068 -0.00596
Pb4 0.00221 -0.00025 0.00247

F12 moved by -0.00423 -0.00019 -0.01439; energy -118109.222177
C1 -0.00378 -0.00447 -0.00340
F1 0.00072 -0.00033 0.00019
F2 0.00002 0.00004 -0.00088
F3 -0.00009 0.00062 0.00105
F4 0.00086 -0.00045 -0.00098
F5 0.00415 0.00108 -0.00015
F6 0.00046 -0.00053 -0.00136
F7 -0.00061 0.00033 0.00072
F8 0.00120 0.00068 -0.00091
F9 -0.00043 0.00015 -0.00120
F10 -0.00439 -0.02158 -0.00237
F11 -0.00132 0.00094 -0.00112
F12 -0.02286 0.08879 0.17855
F13 0.00110 -0.00214 -0.04797
F14 0.00213 0.00486 0.00242
F15 -0.00856 0.00537 -0.00147
F16 0.00045 0.00084 0.00288
F17 0.00154 -0.00099 -0.00616
F18 0.00010 -0.00092 0.00003
F19 -0.00058 -0.00082 0.00068
F20 0.00013 0.00013 -0.00139
F21 -0.00120 -0.00285 -0.00251
F22 -0.00039 -0.00150 -0.00044
F23 0.00108 -0.00490 -0.00081
F24 -0.00049 -0.00161 -0.00188
F25 0.00082 -0.00010 -0.00070
F26 0.00077 -0.00109 0.00106
F27 0.00004 0.00012 -0.00083
F28 -0.00105 -0.00233 -0.00115
F29 -0.00042 0.00090 -0.00173
F30 -0.00053 0.00162 0.00044
F31 0.00060 -0.00034 -0.00123
F32 0.00009 0.00151 0.00099
F33 -0.00022 0.00085 -0.00281
F34 0.01276 0.00530 0.00287
F35 -0.00060 -0.00138 0.00077
F36 -0.00897 0.01857 0.01503
Na1 0.00060 -0.00221 -0.00028
Na2 0.00007 0.00105 0.00090
Na3 0.00055 0.00024 0.00071
Na4 0.00107 0.00033 0.00432
Si1 -0.00070 0.00284 0.00330
Mn1 0.00005 0.00112 0.00586
Se1 0.02385 -0.08177 -0.13848
Pt1 -0.00147 0.00593 -0.00300
Pt2 0.00209 0.00072 0.00320
Pb1 -0.00201 -0.00346 0.00110
Pb2 -0.00134 -0.00389 0.00141
Pb3 0.00376 -0.00589 0.00144
Pb4 0.00096 0.00050 -0.00474

F13 moved by 0.01500 0.00000 0.00001; energy -118109.222871
C1 -0.00422 -0.00627 0.00612
F1 0.00107 -0.00108 -0.00060
F2 0.00599 0.00061 0.00259
F3 -0.00076 -0.00152 -0.00149
F4 0.00058 0.00002 0.00174
F5 0.00085 0.00112 -0.00105
F6 -0.00006 -0.00075 -0.00040
F7 0.00073 0.00015 -0.00105
F8 0.00122 0.00181 -0.00091
F9 -0.00056 0.00003 -0.00111
F10 -0.01683 0.00667 -0.00349
F11 -0.00082 0.00018 -0.00047
F12 -0.00747 0.00200 -0.00045
F13 -0.07252 0.04165 -0.03024
F14 -0.00051 0.00162 0.00155
F15 -0.00126 0.00304 0.00089
F16 0.00042 -0.00005 0.00188
F17 0.00319 0.00120 0.00418
F18 -0.00016 -0.00158 -0.00111
F19 -0.00108 -0.00101 0.00026
F20 0.00381 0.00009 -0.00210
F21 -0.00235 0.00154 -0.00115
F22 -0.00056 -0.00119 0.00270
F23 0.00023 0.00017 0.00085
F24 -0.00118 -0.00219 -0.00325
F25 0.00037 -0.00023 0.00117
F26 0.00107 -0.00067 -0.00032
F27 0.00107 0.00080 0.00028
F28 -0.00051 -0.00181 0.00106
F29 0.00077 0.00137 -0.00180
F30 0.00223 0.00326 -0.00464
F31 0.00043 -0.00042 0.00001
F32 0.00054 0.00210 -0.00004
F33 -0.00134 -0.00185 0.00037
F34 0.00993 0.00095 0.00528
F35 -0.00050 -0.00182 0.00135
F36 0.00526 -0.00525 0.02549
Na1 0.00076 0.00088 0.00135
Na2 0.00019 0.00073 -0.00012
Na3 0.00009 0.00010 0.00075
Na4 0.00446 -0.00328 -0.00560
Si1 -0.00577 -0.00062 -0.00672
Mn1 0.00156 -0.00206 0.00564
Se1 0.06648 -0.03958 0.01144
Pt1 -0.00116 0.00457 0.00166
Pt2 0.00280 0.00189 -0.00169
Pb1 -0.00195 -0.00096 -0.00117
Pb2 0.00111 -0.00222 0.00338
Pb3 0.00158 -0.00584 -0.00896
Pb4 0.00275 0.00357 -0.00204

F13 moved by -0.01500 0.00000 -0.00001; energy -118109.222885
C1 0.00249 -0.00008 -0.00128
F1 0.00018 0.00009 0.00011
F2 -0.00585 0.00045 -0.00153
F3 0.00127 0.00061 0.00073
F4 -0.00128 -0.00060 0.00057
F5 0.00063 0.00040 0.00000
F6 -0.00051 -0.00056 -0.00001
F7 -0.00219 0.00006 0.00019
F8 0.00117 -0.00048 -0.00017
F9 0.00045 0.00007 0.00013
F10 0.02056 -0.00353 0.00216
F11 -0.00104 0.00082 -0.00079
F12 0.00767 -0.00273 -0.00145
F13 0.07206 -0.04031 0.03013
F14 0.00108 0.00185 0.00010
F15 -0.00194 0.00250 -0.00095
F16 -0.00023 0.00038 0.00075
F17 -0.00211 -0.00130 -0.00381
F18 -0.00031 0.00056 0.00062
F19 0.00033 -0.00046 0.00028
F20 -0.00734 0.00032 0.00252
F21 0.00054 -0.00162 0.00068
F22 -0.00220 -0.00115 0.00049
F23 0.00038 0.00035 0.00045
F24 0.00019 0.00303 0.00017
F25 0.00128 0.00059 -0.00220
F26 0.00044 0.00080 -0.00043
F27 -0.00217 -0.00105 0.00099
F28 -0.00024 -0.00074 -0.00114
F29 -0.00244 0.00142 -0.00102
F30 -0.00028 0.00029 0.00098
F31 0.00065 -0.00015 0.00087
F32 -0.00074 -0.00072 0.00041
F33 0.00067 0.00229 -0.00390
F34 -0.00707 0.00155 -0.00511
F35 -0.00041 -0.00077 0.00116
F36 -0.00418 0.00458 -0.02521
Na1 -0.00140 -0.00207 0.00039
Na2 0.00044 0.00023 0.00021
Na3 0.00061 -0.00021 0.00000
Na4 -0.00296 0.00206 0.00544
Si1 0.01148 0.00395 -0.00006
Mn1 0.00064 -0.00172 -0.00056
Se1 -0.07400 0.03511 -0.00835
Pt1 -0.00159 0.00015 -0.00096
Pt2 0.00022 -0.00084 0.00403
Pb1 -0.00170 -0.00163 0.00015
Pb2 -0.00158 0.00211 -0.00019
Pb3 -0.00011 -0.00073 0.00460
Pb4 0.00040 -0.00331 -0.00017

F13 moved by 0.00526 0.01405 0.00000; energy -118109.223008
C1 -0.00017 -0.00014 0.00210
F1 -0.00038 0.00085 0.00128
F2 0.00018 -0.00194 -0.00062
F3 0.00024 0.00523 0.00476
F4 0.00010 -0.00092 0.00044
F5 0.00058 0.00036 -0.00067
F6 -0.00049 -0.00002 -0.00007
F7 -0.00083 -0.00035 -0.00040
F8 0.00236 0.00355 -0.00094
F9 -0.00058 0.00042 -0.00135
F10 0.00311 0.00731 -0.00528
F11 -0.00167 0.00131 -0.00102
F12 0.00042 -0.00949 0.00167
F13 0.01282 -0.06458 0.01217
F14 0.00116 0.00250 -0.00026
F15 -0.00239 0.00266 -0.00081
F16 0.00206 0.00350 0.00685
F17 0.00114 -0.00104 -0.00046
F18 -0.00054 0.00050 0.00064
F19 0.00055 0.00005 0.00047
F20 0.00107 -0.00158 -0.00075
F21 -0.00215 0.00777 0.00207
F22 -0.00081 -0.00175 0.00044
F23 0.00033 0.00006 0.00053
F24 0.00004 0.00377 0.00016
F25 0.00152 0.00080 -0.00303
F26 0.00037 0.00139 -0.00055
F27 -0.00044 -0.00158 0.00169
F28 -0.00066 -0.00131 -0.00131
F29 0.00059 0.00641 -0.00272
F30 0.00086 0.00104 -0.00111
F31 0.00073 0.00048 0.00110
F32 -0.00046 -0.00060 0.00002
F33 0.00027 0.00338 -0.00527
F34 0.00018 -0.02002 0.00732
F35 -0.00045 -0.00043 0.00108
F36 -0.00555 0.00568 -0.02901
Na1 0.00083 0.00065 0.00001
Na2 0.00024 0.00030 0.00046
Na3 0.00042 -0.00154 -0.00008
Na4 0.00039 0.00442 0.00538
Si1 0.00075 0.00663 -0.00181
Mn1 0.00067 -0.01039 0.00051
Se1 -0.00744 0.06545 0.00226
Pt1 0.00022 -0.00141 -0.00390
Pt2 0.00143 -0.00130 0.00603
Pb1 -0.00176 -0.00280 0.00028
Pb2 -0.00889 -0.00517 -0.00199
Pb3 -0.00015 -0.00024 0.00416
Pb4 0.00021 -0.00799 -0.00044

F13 moved by -0.00526 -0.01405 0.00000; energy -118109.222984
C1 -0.00153 -0.00617 0.00263
F1 0.00164 -0.00185 -0.00179
F2 -0.00021 0.00307 0.00164
F3 0.00028 -0.00634 -0.00568
F4 -0.00082 0.00032 0.00185
F5 0.00091 0.00116 -0.00036
F6 -0.00010 -0.00130 -0.00033
F7 -0.00065 0.00056 -0.00044
F8 0.00003 -0.00225 -0.00013
F9 0.00048 -0.00031 0.00039
F10 0.00020 -0.00395 0.00375
F11 -0.00019 -0.00033 -0.00023
F12 -0.00020 0.00875 -0.00351
F13 -0.01316 0.06600 -0.01260
F14 -0.00059 0.00096 0.00189
F15 -0.00080 0.00287 0.00076
F16 -0.00190 -0.00320 -0.00431
F17 -0.00010 0.00092 0.00076
F18 0.00008 -0.00150 -0.00112
F19 -0.00129 -0.00153 0.00006
F20 -0.00448 0.00200 0.00106
F21 0.00029 -0.00761 -0.00245
F22 -0.00196 -0.00057 0.00273
F23 0.00028 0.00047 0.00077
F24 -0.00104 -0.00295 -0.00326
F25 0.00014 -0.00044 0.00202
F26 0.00114 -0.00127 -0.00021
F27 -0.00068 0.00132 -0.00043
F28 -0.00007 -0.00122 0.00123
F29 -0.00231 -0.00365 -0.00008
F30 0.00107 0.00248 -0.00248
F31 0.00034 -0.00104 -0.00021
F32 0.00027 0.00196 0.00037
F33 -0.00093 -0.00301 0.00180
F34 0.00298 0.02213 -0.00676
F35 -0.00045 -0.00217 0.00144
F36 0.00666 -0.00634 0.02930
Na1 -0.00156 -0.00171 0.00176
Na2 0.00040 0.00065 -0.00037
Na3 0.00029 0.00147 0.00083
Na4 0.00100 -0.00569 -0.00547
Si1 0.00507 -0.00328 -0.00489
Mn1 0.00155 0.00665 0.00460
Se1 -0.00005 -0.07003 0.00095
Pt1 -0.00302 0.00614 0.00468
Pt2 0.00158 0.00234 -0.00374
Pb1 -0.00188 0.00025 -0.00131
Pb2 0.00872 0.00517 0.00521
Pb3 0.00161 -0.00632 -0.00850
Pb4 0.00296 0.00828 -0.00176

F13 moved by 0.00423 0.00019 0.01439; energy -118109.222518
C1 -0.00174 -0.00537 0.00179
F1 0.00113 -0.00099 -0.00016
F2 0.00351 0.00072 0.00082
F3 0.00059 0.00037 -0.00183
F4 0.00020 0.00128 0.00337
F5 0.00078 0.00106 -0.00006
F6 -0.00036 -0.00089 -0.00013
F7 -0.00046 0.00045 -0.00017
F8 0.00122 0.00040 -0.00102
F9 -0.00014 -0.00039 -0.00066
F10 -0.00884 -0.00133 -0.00005
F11 -0.00020 -0.00028 0.00000
F12 0.00840 -0.00892 0.04326
F13 -0.04799 0.03327 -0.11008
F14 -0.00096 0.00103 0.00244
F15 0.00023 0.00315 0.00263
F16 -0.00107 -0.00183 -0.00239
F17 0.00476 0.00183 0.00584
F18 -0.00015 -0.00101 -0.00093
F19 -0.00091 -0.00099 0.00060
F20 -0.00707 0.00105 0.00088
F21 -0.00306 0.00638 -0.00213
F22 -0.00153 -0.00169 0.00406
F23 0.00019 0.00103 0.00137
F24 -0.00152 -0.00334 -0.00491
F25 -0.00001 -0.00054 0.00266
F26 0.00104 -0.00069 -0.00069
F27 0.00030 0.00194 -0.00105
F28 -0.00005 -0.00284 0.00269
F29 -0.00069 0.00077 -0.00158
F30 0.00106 0.00241 -0.00220
F31 0.00025 -0.00054 0.00026
F32 0.00029 0.00155 0.00055
F33 -0.00132 -0.00359 0.00126
F34 0.01142 0.00845 0.00020
F35 -0.00050 -0.00251 0.00150
F36 0.00659 -0.00730 0.02765
Na1 -0.00385 0.00461 0.00586
Na2 0.00033 0.00081 -0.00108
Na3 0.00004 0.00045 0.00157
Na4 0.00098 -0.00124 0.00332
Si1 -0.00002 -0.00246 -0.00619
Mn1 0.00304 -0.00248 0.00766
Se1 0.02960 -0.03234 0.02989
Pt1 -0.00139 0.00325 0.00120
Pt2 0.00248 0.00436 -0.00458
Pb1 -0.00177 -0.00076 -0.00356
Pb2 0.00430 0.00241 0.01075
Pb3 -0.00023 -0.00566 -0.01634
Pb4 0.00308 0.00686 -0.00232

F13 moved by -0.00423 -0.00019 -0.01439; energy -118109.222522
C1 0.00002 -0.00094 0.00287
F1 0.00012 0.00002 -0.00031
F2 -0.00345 0.00032 0.00014
F3 -0.00006 -0.00128 0.00110
F4 -0.00089 -0.00187 -0.00107
F5 0.00073 0.00046 -0.00094
F6 -0.00021 -0.00041 -0.00029
F7 -0.00103 -0.00024 -0.00066
F8 0.00119 0.00097 -0.00007
F9 0.00001 0.00049 -0.00034
F10 0.01236 0.00441 -0.00118
F11 -0.00166 0.00128 -0.00126
F12 -0.00862 0.00864 -0.04802
F13 0.04953 -0.03472 0.11245
F14 0.00154 0.00247 -0.00078
F15 -0.00345 0.00242 -0.00267
F16 0.00126 0.00219 0.00506
F17 -0.00359 -0.00192 -0.00548
F18 -0.00032 0.00001 0.00046
F19 0.00017 -0.00047 -0.00005
F20 0.00362 -0.00066 -0.00059
F21 0.00124 -0.00634 0.00166
F22 -0.00122 -0.00065 -0.00090
F23 0.00043 -0.00054 -0.00006
F24 0.00053 0.00419 0.00182
F25 0.00167 0.00089 -0.00368
F26 0.00046 0.00081 -0.00006
F27 -0.00141 -0.00219 0.00229
F28 -0.00069 0.00025 -0.00274
F29 -0.00096 0.00209 -0.00127
F30 0.00086 0.00110 -0.00136
F31 0.00083 -0.00002 0.00061
F32 -0.00049 -0.00019 -0.00016
F33 0.00066 0.00399 -0.00481
F34 -0.00835 -0.00609 0.00030
F35 -0.00040 -0.00010 0.00101
F36 -0.00553 0.00670 -0.02735
Na1 0.00299 -0.00548 -0.00401
Na2 0.00031 0.00015 0.00117
Na3 0.00067 -0.00055 -0.00080
Na4 0.00027 0.00034 -0.00246
Si1 0.00571 0.00586 -0.00047
Mn1 -0.00085 -0.00141 -0.00254
Se1 -0.03845 0.02957 -0.02801
Pt1 -0.00137 0.00146 -0.00057
Pt2 0.00055 -0.00324 0.00689
Pb1 -0.00187 -0.00185 0.00253
Pb2 -0.00467 -0.00247 -0.00750
Pb3 0.00171 -0.00097 0.01203
Pb4 0.00007 -0.00663 0.00007

F14 moved by 0.01500 0.00000 0.00001; energy -118109.223091
C1 -0.00550 0.00278 0.00104
F1 0.00340 0.00228 0.00310
F2 -0.00034 0.00073 0.00106
F3 -0.00028 0.00032 0.00044
F4 -0.00415 -0.00621 -0.00547
F5 0.00248 -0.00111 0.00053
F6 0.00063 0.00138 -0.00742
F7 0.00210 -0.00137 -0.00119
F8 0.00246 0.00139 -0.00148
F9 -0.00106 0.00070 -0.00101
F10 -0.00064 0.00016 0.00041
F11 -0.00429 0.00552 -0.00178
F12 -0.00051 -0.00060 -0.00284
F13 -0.00139 0.00238 -0.00185
F14 -0.04434 -0.01609 0.01506
F15 0.01320 -0.00718 0.00274
F16 -0.00228 -0.00471 -0.00273
F17 -0.00183 -0.00084 0.00353
F18 0.00231 -0.00065 -0.00003
F19 0.00311 0.00444 0.00390
F20 -0.00169 -0.00080 -0.00024
F21 -0.00045 -0.00108 -0.00099
F22 -0.00370 -0.00143 0.00413
F23 -0.00026 0.00261 -0.00045
F24 -0.00045 0.00049 -0.00569
F25 0.00042 0.00031 0.00028
F26 0.00102 0.00061 -0.00082
F27 -0.00132 -0.00081 0.00030
F28 0.00216 0.00329 0.00204
F29 -0.00064 0.00250 -0.00212
F30 0.00123 0.00095 -0.00126
F31 0.00562 0.00276 -0.00662
F32 0.00079 -0.00197 0.00062
F33 -0.00063 0.00069 -0.00143
F34 0.00176 0.00146 -0.00047
F35 -0.00228 0.00013 0.00171
F36 0.00378 0.00317 -0.01074
Na1 -0.00036 -0.00093 0.00087
Na2 0.00009 -0.00152 -0.00021
Na3 0.00084 -0.00005 0.00064
Na4 -0.00074 0.00059 -0.00043
Si1 0.00807 0.00637 -0.00318
Mn1 -0.00170 -0.00238 0.01122
Se1 0.00177 -0.00388 0.00903
Pt1 -0.00448 -0.00195 -0.00133
Pt2 0.00461 -0.00451 0.00140
Pb1 0.00061 -0.00235 0.00173
Pb2 0.00020 -0.00114 0.00368
Pb3 0.01322 0.01438 -0.00529
Pb4 0.00942 0.00102 -0.00237

F14 moved by -0.01500 0.00000 -0.00001; energy -118109.223085
C1 0.00380 -0.00903 0.00371
F1 -0.00210 -0.00322 -0.00351
F2 0.00035 0.00034 -0.00006
F3 0.00079 -0.00125 -0.00119
F4 0.00335 0.00564 0.00781
F5 -0.00099 0.00260 -0.00156
F6 -0.00120 -0.00265 0.00687
F7 -0.00357 0.00156 0.00034
F8 -0.00003 -0.00003 0.00038
F9 0.00094 -0.00059 0.00002
F10 0.00425 0.00293 -0.00174
F11 0.00236 -0.00444 0.00051
F12 0.00061 -0.00002 0.00062
F13 0.00020 -0.00007 0.00032
F14 0.04429 0.02041 -0.01281
F15 -0.01621 0.01254 -0.00274
F16 0.00241 0.00500 0.00531
F17 0.00289 0.00072 -0.00323
F18 -0.00268 -0.00040 -0.00047
F19 -0.00379 -0.00580 -0.00329
F20 -0.00175 0.00120 0.00056
F21 -0.00136 0.00107 0.00051
F22 0.00095 -0.00089 -0.00099
F23 0.00087 -0.00210 0.00176
F24 -0.00055 0.00038 0.00249
F25 0.00123 0.00002 -0.00128
F26 0.00049 -0.00049 0.00007
F27 0.00020 0.00054 0.00098
F28 -0.00290 -0.00585 -0.00213
F29 -0.00103 0.00034 -0.00072
F30 0.00070 0.00256 -0.00233
F31 -0.00445 -0.00325 0.00734
F32 -0.00097 0.00329 -0.00022
F33 -0.00004 -0.00024 -0.00210
F34 0.00152 0.00068 0.00106
F35 0.00136 -0.00279 0.00087
F36 -0.00274 -0.00394 0.01121
Na1 -0.00052 0.00005 0.00090
Na2 0.00053 0.00245 0.00030
Na3 -0.00012 -0.00005 0.00011
Na4 0.00215 -0.00176 0.00030
Si1 -0.00229 -0.00303 -0.00354
Mn1 0.00386 -0.00148 -0.00594
Se1 -0.00869 -0.00176 -0.00454
Pt1 0.00167 0.00664 0.00198
Pt2 -0.00153 0.00560 0.00092
Pb1 -0.00289 0.00002 -0.00338
Pb2 -0.00047 0.00114 -0.00047
Pb3 -0.01263 -0.02221 0.00058
Pb4 -0.00627 -0.00050 0.00042

F14 moved by 0.00526 0.01405 0.00000; energy -118109.222928
C1 -0.00161 -0.00007 0.00758
F1 0.00023 0.00065 0.00066
F2 -0.00055 0.00210 0.00234
F3 -0.00020 0.00070 0.00077
F4 -0.00619 -0.00065 0.00776
F5 -0.00075 0.00108 -0.00203
F6 -0.00074 -0.00005 -0.00324
F7 0.00172 -0.00069 -0.00203
F8 0.00209 0.00115 -0.00075
F9 -0.00068 0.00093 -0.00038
F10 0.00042 -0.00084 -0.00119
F11 -0.00201 0.00167 -0.00089
F12 0.00024 -0.00146 -0.00481
F13 -0.00098 0.00240 -0.00183
F14 -0.03127 -0.05965 -0.00844
F15 0.01821 -0.01235 0.00457
F16 0.00417 0.00762 0.00655
F17 -0.00213 -0.00061 0.00628
F18 -0.00256 0.00388 0.00106
F19 0.00647 0.00434 0.00304
F20 -0.00293 0.00108 0.00156
F21 -0.00032 -0.00268 -0.00024
F22 -0.00408 0.00009 0.00505
F23 -0.00058 0.00444 -0.00185
F24 -0.00055 -0.00119 0.00297
F25 0.00118 0.00235 -0.00243
F26 0.00029 0.00063 -0.00101
F27 -0.00125 -0.00140 0.00226
F28 0.00398 0.00839 0.00363
F29 -0.00073 0.00242 -0.00130
F30 0.00160 0.00206 -0.00372
F31 0.00332 0.00138 -0.00159
F32 -0.00004 -0.00124 -0.00021
F33 -0.00003 0.00091 -0.00260
F34 0.00209 0.00225 -0.00089
F35 -0.00088 0.00493 -0.00421
F36 0.00330 -0.00106 -0.00896
Na1 -0.00028 -0.00228 0.00020
Na2 0.00088 -0.00242 0.00016
Na3 0.00062 0.00103 0.00030
Na4 -0.00099 0.00008 -0.00205
Si1 0.00759 0.00139 -0.01045
Mn1 -0.00142 -0.00083 0.00292
Se1 -0.00138 -0.00091 0.01041
Pt1 -0.00277 -0.00281 0.00103
Pt2 0.00069 -0.01143 0.00420
Pb1 -0.00540 0.00983 0.00314
Pb2 -0.00082 -0.00499 -0.00113
Pb3 0.01362 0.04093 -0.00431
Pb4 0.00138 -0.00121 -0.00590

F14 moved by -0.00526 -0.01405 0.00000; energy -118109.222858
C1 0.00000 -0.00636 -0.00285
F1 0.00100 -0.00167 -0.00119
F2 0.00056 -0.00104 -0.00135
F3 0.00071 -0.00163 -0.00154
F4 0.00552 0.00018 -0.00542
F5 0.00223 0.00045 0.00100
F6 0.00015 -0.00126 0.00285
F7 -0.00327 0.00093 0.00122
F8 0.00031 0.00019 -0.00033
F9 0.00057 -0.00082 -0.00061
F10 0.00321 0.00394 -0.00014
F11 0.00018 -0.00073 -0.00037
F12 -0.00015 0.00085 0.00263
F13 -0.00021 -0.00007 0.00029
F14 0.03407 0.06608 0.01090
F15 -0.02156 0.01808 -0.00465
F16 -0.00401 -0.00735 -0.00398
F17 0.00325 0.00051 -0.00606
F18 0.00214 -0.00487 -0.00154
F19 -0.00700 -0.00562 -0.00236
F20 -0.00051 -0.00067 -0.00124
F21 -0.00150 0.00268 -0.00023
F22 0.00135 -0.00240 -0.00192
F23 0.00120 -0.00395 0.00316
F24 -0.00043 0.00205 -0.00602
F25 0.00046 -0.00198 0.00143
F26 0.00121 -0.00053 0.00027
F27 0.00014 0.00115 -0.00098
F28 -0.00477 -0.01108 -0.00378
F29 -0.00094 0.00040 -0.00153
F30 0.00032 0.00147 0.00013
F31 -0.00226 -0.00194 0.00251
F32 -0.00017 0.00264 0.00060
F33 -0.00064 -0.00046 -0.00095
F34 0.00120 -0.00009 0.00149
F35 -0.00007 -0.00762 0.00665
F36 -0.00222 0.00043 0.00926
Na1 -0.00060 0.00140 0.00156
Na2 -0.00025 0.00339 -0.00006
Na3 0.00009 -0.00113 0.00045
Na4 0.00244 -0.00128 0.00195
Si1 -0.00189 0.00190 0.00373
Mn1 0.00361 -0.00301 0.00213
Se1 -0.00551 -0.00482 -0.00593
Pt1 -0.00007 0.00756 -0.00032
Pt2 0.00233 0.01260 -0.00181
Pb1 0.00240 -0.01224 -0.00445
Pb2 0.00055 0.00501 0.00431
Pb3 -0.01482 -0.05131 -0.00093
Pb4 0.00165 0.00192 0.00404

F14 moved by 0.00423 0.00019 0.01439; energy -118109.223121
C1 -0.00406 0.00039 0.00500
F1 -0.00113 -0.00181 -0.00248
F2 -0.00004 0.00161 0.00200
F3 0.00020 -0.00036 -0.00012
F4 -0.00581 0.00730 0.01349
F5 0.00129 -0.00026 -0.00115
F6 -0.00120 -0.00081 -0.00023
F7 0.00145 -0.00081 -0.00156
F8 0.00138 0.00053 0.00023
F9 0.00027 -0.00002 0.00020
F10 -0.00127 -0.00156 0.00477
F11 -0.00112 0.00063 -0.00076
F12 -0.00049 -0.00174 -0.00307
F13 -0.00012 0.00015 0.00035
F14 0.00100 -0.01900 -0.04254
F15 0.00070 0.00169 0.00098
F16 0.00384 0.00597 0.00673
F17 0.00051 0.00039 0.00138
F18 -0.00332 0.00286 0.00101
F19 0.00384 0.00241 0.00072
F20 -0.00308 0.00174 0.00214
F21 -0.00069 -0.00062 0.00073
F22 -0.00208 0.00020 0.00291
F23 -0.00023 0.00224 -0.00114
F24 -0.00017 0.00003 0.00248
F25 0.00179 0.00093 -0.00402
F26 0.00043 0.00065 -0.00056
F27 -0.00057 -0.00056 0.00276
F28 0.00070 -0.00011 0.00091
F29 -0.00095 0.00147 -0.00079
F30 0.00151 0.00175 -0.00272
F31 0.00101 -0.00037 0.00284
F32 0.00052 -0.00074 -0.00031
F33 -0.00013 -0.00005 -0.00181
F34 0.00056 -0.00033 0.00037
F35 -0.00090 -0.00725 0.00659
F36 -0.00380 -0.00354 0.00207
Na1 -0.00039 -0.00086 -0.00026
Na2 0.00059 -0.00019 0.00051
Na3 0.00050 0.00034 -0.00132
Na4 0.00026 -0.00063 -0.00173
Si1 0.00257 -0.00278 -0.01134
Mn1 0.00023 -0.00171 -0.00256
Se1 0.00110 0.00412 -0.00129
Pt1 -0.00192 0.00101 0.00274
Pt2 0.00165 0.00259 0.00361
Pb1 -0.00231 0.00125 0.00882
Pb2 -0.00066 -0.00144 -0.00272
Pb3 0.00872 0.00963 0.00737
Pb4 -0.00018 -0.00444 0.00079

F14 moved by -0.00423 -0.00019 -0.01439; energy -118109.223094
C1 0.00235 -0.00668 -0.00019
F1 0.00235 0.00080 0.00196
F2 0.00005 -0.00054 -0.00099
F3 0.00031 -0.00057 -0.00065
F4 0.00531 -0.00815 -0.01152
F5 0.00019 0.00178 0.00010
F6 0.00062 -0.00051 -0.00013
F7 -0.00293 0.00102 0.00071
F8 0.00101 0.00082 -0.00130
F9 -0.00037 0.00012 -0.00118
F10 0.00480 0.00454 -0.00586
F11 -0.00072 0.00033 -0.00049
F12 0.00057 0.00110 0.00086
F13 -0.00107 0.00216 -0.00187
F14 -0.00033 0.02264 0.04417
F15 -0.00391 0.00385 -0.00103
F16 -0.00363 -0.00562 -0.00407
F17 0.00053 -0.00053 -0.00103
F18 0.00283 -0.00383 -0.00147
F19 -0.00451 -0.00378 -0.00016
F20 -0.00034 -0.00135 -0.00183
F21 -0.00113 0.00062 -0.00118
F22 -0.00070 -0.00254 0.00028
F23 0.00084 -0.00172 0.00242
F24 -0.00081 0.00084 -0.00556
F25 -0.00012 -0.00057 0.00296
F26 0.00107 -0.00052 -0.00019
F27 -0.00055 0.00029 -0.00149
F28 -0.00142 -0.00238 -0.00098
F29 -0.00072 0.00135 -0.00204
F30 0.00042 0.00177 -0.00090
F31 0.00003 -0.00021 -0.00190
F32 -0.00070 0.00209 0.00069
F33 -0.00053 0.00049 -0.00174
F34 0.00270 0.00245 0.00022
F35 0.00000 0.00483 -0.00422
F36 0.00483 0.00286 -0.00184
Na1 -0.00050 -0.00002 0.00201
Na2 0.00006 0.00115 -0.00041
Na3 0.00020 -0.00044 0.00207
Na4 0.00115 -0.00057 0.00157
Si1 0.00326 0.00621 0.00463
Mn1 0.00199 -0.00213 0.00758
Se1 -0.00783 -0.00969 0.00571
Pt1 -0.00085 0.00372 -0.00201
Pt2 0.00132 -0.00156 -0.00129
Pb1 -0.00129 -0.00382 -0.00979
Pb2 0.00039 0.00146 0.00586
Pb3 -0.00748 -0.01649 -0.01160
Pb4 0.00322 0.00483 -0.00288

F15 moved by 0.01500 0.00000 0.00001; energy -118109.222911
C1 -0.00395 -0.01043 0.00511
F1 -0.00129 -0.00185 -0.00190
F2 0.00094 -0.00044 -0.00112
F3 0.00045 -0.00114 -0.00076
F4 0.00649 0.00473 0.00090
F5 0.00364 0.00219 -0.00021
F6 -0.00208 -0.00139 0.00366
F7 -0.00097 0.00142 -0.00108
F8 0.00029 0.00023 0.00000
F9 0.00203 -0.00050 0.00023
F10 0.00260 0.00275 -0.00027
F11 0.00095 -0.01045 0.00274
F12 -0.00050 0.00132 0.00624
F13 -0.00026 0.00018 0.00109
F14 0.01498 0.01746 -0.00131
F15 -0.06685 0.02957 -0.01012
F16 0.00029 0.00022 0.00161
F17 0.00666 -0.00201 -0.00525
F18 -0.00099 -0.00091 -0.00040
F19 -0.00018 -0.00347 -0.00417
F20 0.00070 0.00091 0.00062
F21 -0.00212 0.00045 0.00114
F22 0.00236 -0.00255 -0.00383
F23 0.00083 -0.00363 0.00238
F24 -0.00043 0.00081 -0.00019
F25 0.00115 0.00015 -0.00108
F26 0.00074 -0.00085 0.00051
F27 0.00072 0.00075 0.00000
F28 -0.00274 -0.00422 -0.00101
F29 -0.00107 0.00056 -0.00100
F30 0.00155 0.00288 -0.00263
F31 -0.00111 -0.00070 0.00190
F32 0.00162 0.00409 -0.00305
F33 -0.00025 -0.00023 -0.00133
F34 0.00057 0.00019 0.00117
F35 0.00267 -0.00326 0.00283
F36 0.00054 0.00117 0.00418
Na1 -0.00052 0.00043 0.00076
Na2 0.00045 0.00286 0.00045
Na3 -0.00010 -0.00063 -0.00021
Na4 0.00565 -0.00143 -0.00117
Si1 -0.00717 -0.00131 0.00089
Mn1 0.00414 -0.00096 -0.00149
Se1 -0.00286 -0.00545 -0.00560
Pt1 0.00031 0.00705 0.00063
Pt2 -0.00288 0.00570 -0.00002
Pb1 -0.00825 0.00296 -0.00034
Pb2 -0.00031 0.00190 0.00032
Pb3 0.04338 -0.03277 0.01148
Pb4 0.00017 -0.00250 -0.00129

F15 moved by -0.01500 0.00000 -0.00001; energy -118109.222976
C1 0.00201 0.00409 -0.00035
F1 0.00259 0.00084 0.00140
F2 -0.00093 0.00151 0.00211
F3 0.00007 0.00021 -0.00001
F4 -0.00723 -0.00533 0.00137
F5 -0.00209 -0.00068 -0.00075
F6 0.00155 0.00009 -0.00412
F7 -0.00042 -0.00120 0.00018
F8 0.00211 0.00111 -0.00108
F9 -0.00217 0.00061 -0.00122
F10 0.00098 0.00031 -0.00098
F11 -0.00285 0.01162 -0.00406
F12 0.00058 -0.00192 -0.00835
F13 -0.00093 0.00213 -0.00258
F14 -0.01445 -0.01400 0.00295
F15 0.06027 -0.02269 0.00844
F16 -0.00010 0.00013 0.00104
F17 -0.00559 0.00185 0.00546
F18 0.00054 -0.00009 -0.00008
F19 -0.00056 0.00203 0.00478
F20 -0.00409 -0.00052 -0.00031
F21 0.00032 -0.00052 -0.00152
F22 -0.00511 0.00021 0.00693
F23 -0.00021 0.00410 -0.00105
F24 -0.00055 0.00005 -0.00286
F25 0.00051 0.00022 0.00004
F26 0.00077 0.00096 -0.00125
F27 -0.00184 -0.00102 0.00126
F28 0.00199 0.00180 0.00093
F29 -0.00059 0.00224 -0.00183
F30 0.00040 0.00065 -0.00098
F31 0.00223 0.00008 -0.00098
F32 -0.00178 -0.00271 0.00348
F33 -0.00041 0.00068 -0.00222
F34 0.00270 0.00195 -0.00057
F35 -0.00361 0.00072 -0.00034
F36 0.00054 -0.00182 -0.00394
Na1 -0.00036 -0.00132 0.00099
Na2 0.00016 -0.00189 -0.00035
Na3 0.00082 0.00053 0.00097
Na4 -0.00425 0.00020 0.00098
Si1 0.01298 0.00470 -0.00752
Mn1 -0.00202 -0.00279 0.00650
Se1 -0.00392 -0.00023 0.00996
Pt1 -0.00313 -0.00230 0.00005
Pt2 0.00594 -0.00478 0.00239
Pb1 0.00359 -0.00497 -0.00062
Pb2 0.00004 -0.00189 0.00283
Pb3 -0.03745 0.02420 -0.01418
Pb4 0.00302 0.00273 -0.00095

F15 moved by 0.00526 0.01405 0.00000; energy -118109.223233
C1 -0.00487 -0.00144 0.00971
F1 -0.00066 0.00144 0.00147
F2 0.00018 0.00088 0.00075
F3 -0.00020 0.00027 0.00078
F4 -0.00093 -0.00265 0.00069
F5 0.00131 0.00075 -0.00209
F6 -0.00045 -0.00074 -0.00081
F7 0.00148 0.00152 -0.00453
F8 0.00170 0.00114 -0.00093
F9 -0.00008 0.00073 -0.00038
F10 0.00174 0.00118 -0.00058
F11 -0.00148 0.00202 -0.00107
F12 0.00027 -0.00052 -0.00118
F13 -0.00022 0.00062 0.00015
F14 -0.00377 -0.00452 0.00189
F15 0.00079 -0.02916 -0.00288
F16 0.00031 0.00109 0.00172
F17 -0.00013 -0.00086 0.00016
F18 0.00011 -0.00006 -0.00011
F19 -0.00018 -0.00026 0.00082
F20 -0.00020 0.00053 0.00112
F21 -0.00121 -0.00129 -0.00126
F22 -0.00084 -0.00103 0.00138
F23 0.00034 0.00063 0.00056
F24 -0.00078 0.00019 -0.00269
F25 0.00095 0.00087 -0.00093
F26 0.00067 0.00004 -0.00028
F27 -0.00041 -0.00077 0.00099
F28 -0.00107 0.00627 0.00095
F29 -0.00093 0.00223 -0.00184
F30 0.00181 0.00198 -0.00363
F31 -0.00085 0.00384 -0.00426
F32 0.00055 -0.00082 -0.00153
F33 -0.00037 0.00055 -0.00155
F34 0.00113 0.00086 0.00005
F35 -0.00041 0.00196 0.00103
F36 0.00116 -0.00134 0.00100
Na1 -0.00048 -0.00101 0.00082
Na2 0.00018 -0.00090 0.00008
Na3 0.00030 0.00009 0.00046
Na4 0.00263 0.00603 0.00451
Si1 0.00098 0.00224 -0.00410
Mn1 0.00211 -0.00173 0.00741
Se1 -0.00362 -0.00053 0.00114
Pt1 -0.00096 0.00049 -0.00189
Pt2 0.00074 -0.00647 0.00089
Pb1 0.00118 0.00808 -0.00002
Pb2 -0.00026 -0.00186 0.00092
Pb3 0.00192 0.01062 -0.00113
Pb4 0.00079 -0.00131 -0.00179

F15 moved by -0.00526 -0.01405 0.00000; energy -118109.223171
C1 0.00321 -0.00494 -0.00500
F1 0.00188 -0.00238 -0.00192
F2 -0.00017 0.00019 0.00027
F3 0.00071 -0.00120 -0.00154
F4 0.00019 0.00204 0.00161
F5 0.00015 0.00077 0.00107
F6 -0.00014 -0.00058 0.00041
F7 -0.00301 -0.00136 0.00380
F8 0.00070 0.00021 -0.00015
F9 -0.00003 -0.00063 -0.00060
F10 0.00184 0.00187 -0.00069
F11 -0.00037 -0.00108 -0.00018
F12 -0.00018 -0.00012 -0.00107
F13 -0.00097 0.00170 -0.00169
F14 0.00438 0.00796 -0.00024
F15 -0.00352 0.03473 0.00336
F16 -0.00012 -0.00074 0.00092
F17 0.00116 0.00075 0.00017
F18 -0.00057 -0.00094 -0.00037
F19 -0.00056 -0.00122 -0.00030
F20 -0.00325 -0.00013 -0.00081
F21 -0.00061 0.00126 0.00082
F22 -0.00195 -0.00129 0.00182
F23 0.00027 -0.00010 0.00073
F24 -0.00021 0.00067 -0.00040
F25 0.00071 -0.00051 -0.00011
F26 0.00083 0.00009 -0.00048
F27 -0.00072 0.00050 0.00028
F28 0.00036 -0.00898 -0.00108
F29 -0.00074 0.00060 -0.00099
F30 0.00011 0.00155 0.00004
F31 0.00190 -0.00427 0.00501
F32 -0.00074 0.00221 0.00190
F33 -0.00029 -0.00011 -0.00200
F34 0.00215 0.00128 0.00054
F35 -0.00048 -0.00459 0.00148
F36 -0.00003 0.00066 -0.00076
Na1 -0.00040 0.00013 0.00094
Na2 0.00047 0.00184 0.00001
Na3 0.00041 -0.00018 0.00030
Na4 -0.00122 -0.00739 -0.00505
Si1 0.00486 0.00114 -0.00264
Mn1 0.00011 -0.00207 -0.00229
Se1 -0.00321 -0.00507 0.00333
Pt1 -0.00178 0.00422 0.00258
Pt2 0.00226 0.00758 0.00145
Pb1 -0.00484 -0.01066 -0.00100
Pb2 -0.00001 0.00186 0.00225
Pb3 -0.00086 -0.01691 -0.00330
Pb4 0.00234 0.00154 -0.00043

F15 moved by 0.00423 0.00019 0.01439; energy -118109.223040
C1 0.00313 0.00012 -0.00044
F1 -0.00080 0.00016 -0.00051
F2 0.00018 0.00096 0.00056
F3 -0.00002 -0.00040 0.00031
F4 0.00265 0.00088 -0.00166
F5 0.00094 0.00063 -0.00049
F6 0.00013 -0.00097 -0.00034
F7 -0.00241 -0.00221 0.00211
F8 0.00034 -0.00016 0.00015
F9 0.00053 -0.00014 -0.00031
F10 0.00203 0.00215 0.00012
F11 -0.00055 -0.00229 0.00020
F12 -0.00033 0.00050 0.00240
F13 0.00039 -0.00026 0.00216
F14 0.00696 0.00975 0.00042
F15 -0.02865 0.01040 -0.04393
F16 0.00049 0.00040 0.00242
F17 -0.00438 0.00178 -0.00145
F18 -0.00055 -0.00079 -0.00014
F19 -0.00027 -0.00207 -0.00193
F20 0.00120 0.00111 0.00071
F21 -0.00073 -0.00398 0.00575
F22 0.00056 -0.00141 -0.00336
F23 0.00049 -0.00173 0.00153
F24 0.00001 0.00049 0.00079
F25 0.00111 0.00012 -0.00140
F26 0.00078 -0.00024 0.00058
F27 -0.00051 -0.00021 0.00103
F28 -0.00160 0.00017 -0.00121
F29 -0.00072 -0.00050 -0.00086
F30 0.00013 0.00079 -0.00013
F31 0.00086 -0.00343 0.00197
F32 -0.00308 -0.00082 0.00361
F33 -0.00019 0.00010 -0.00180
F34 0.00158 0.00053 0.00144
F35 0.00017 -0.00140 0.00142
F36 0.00277 -0.00109 0.00491
Na1 -0.00051 -0.00001 -0.00001
Na2 0.00020 0.00191 0.00104
Na3 0.00044 -0.00002 -0.00041
Na4 0.00281 0.00363 0.01056
Si1 0.00143 -0.00103 0.00018
Mn1 -0.00027 0.00451 -0.00278
Se1 -0.00571 -0.00223 -0.00695
Pt1 -0.00014 0.00386 -0.00100
Pt2 -0.00014 0.00094 0.00172
Pb1 -0.00820 0.00200 0.00802
Pb2 0.00010 0.00095 -0.00095
Pb3 0.02675 -0.01963 0.01836
Pb4 0.00062 -0.00193 -0.00239

F15 moved by -0.00423 -0.00019 -0.01439; energy -118109.223050
C1 -0.00482 -0.00642 0.00526
F1 0.00205 -0.00114 0.00002
F2 -0.00017 0.00010 0.00044
F3 0.00055 -0.00054 -0.00109
F4 -0.00336 -0.00143 0.00396
F5 0.00055 0.00089 -0.00056
F6 -0.00072 -0.00033 -0.00004
F7 0.00090 0.00235 -0.00292
F8 0.00207 0.00152 -0.00123
F9 -0.00063 0.00024 -0.00066
F10 0.00156 0.00090 -0.00139
F11 -0.00131 0.00323 -0.00145
F12 0.00042 -0.00114 -0.00466
F13 -0.00157 0.00256 -0.00370
F14 -0.00636 -0.00629 0.00120
F15 0.02424 -0.00344 0.04495
F16 -0.00031 -0.00005 0.00022
F17 0.00544 -0.00190 0.00173
F18 0.00009 -0.00022 -0.00034
F19 -0.00047 0.00060 0.00246
F20 -0.00466 -0.00073 -0.00040
F21 -0.00108 0.00407 -0.00635
F22 -0.00331 -0.00094 0.00651
F23 0.00012 0.00225 -0.00023
F24 -0.00100 0.00039 -0.00387
F25 0.00055 0.00024 0.00035
F26 0.00073 0.00037 -0.00134
F27 -0.00062 -0.00005 0.00024
F28 0.00086 -0.00270 0.00113
F29 -0.00096 0.00334 -0.00197
F30 0.00180 0.00273 -0.00347
F31 0.00023 0.00290 -0.00106
F32 0.00279 0.00215 -0.00314
F33 -0.00047 0.00034 -0.00173
F34 0.00170 0.00159 -0.00085
F35 -0.00105 -0.00120 0.00111
F36 -0.00160 0.00040 -0.00461
Na1 -0.00036 -0.00086 0.00177
Na2 0.00044 -0.00095 -0.00095
Na3 0.00027 -0.00009 0.00116
Na4 -0.00146 -0.00562 -0.01191
Si1 0.00440 0.00441 -0.00688
Mn1 0.00248 -0.00845 0.00784
Se1 -0.00113 -0.00334 0.01141
Pt1 -0.00262 0.00086 0.00173
Pt2 0.00312 0.00012 0.00061
Pb1 0.00457 -0.00465 -0.00913
Pb2 -0.00038 -0.00092 0.00412
Pb3 -0.02402 0.01256 -0.02250
Pb4 0.00252 0.00215 0.00021

F16 moved by 0.01500 0.00000 0.00001; energy -118109.223011
C1 0.00010 -0.00150 0.00015
F1 0.00252 -0.00160 -0.00139
F2 -0.00245 0.00111 -0.00009
F3 0.01361 -0.00053 0.00009
F4 -0.00071 0.00071 0.00248
F5 0.00081 0.00071 -0.00006
F6 -0.00045 -0.00072 -0.00017
F7 -0.00121 -0.00017 0.00002
F8 -0.00101 -0.00182 0.00173
F9 0.00210 -0.00175 0.00486
F10 0.00278 0.00302 -0.00177
F11 0.00035 -0.00021 -0.00031
F12 0.00022 0.00028 -0.00154
F13 -0.00027 0.00315 -0.00210
F14 -0.00207 0.00700 0.00534
F15 -0.00140 0.00293 0.00033
F16 -0.05460 -0.03274 -0.04416
F17 0.00022 0.00021 0.00066
F18 0.01960 0.00384 0.00570
F19 0.00485 -0.00242 -0.00242
F20 -0.00384 0.00496 0.00254
F21 -0.00114 0.00048 -0.00040
F22 -0.00208 -0.00093 0.00235
F23 0.00098 -0.00013 0.00085
F24 -0.00018 0.00356 -0.00488
F25 -0.00013 -0.00110 0.00206
F26 0.00143 -0.00003 -0.00086
F27 -0.00102 0.00048 0.00044
F28 -0.00014 -0.00120 0.00034
F29 -0.00233 0.00111 -0.00489
F30 0.00095 0.00047 -0.00058
F31 0.00004 -0.00059 -0.00005
F32 -0.00031 0.00018 0.00044
F33 0.00091 -0.00046 -0.00017
F34 0.00324 0.00477 -0.00056
F35 -0.00040 -0.00172 0.00168
F36 0.00064 0.00258 -0.00202
Na1 -0.00437 0.00100 0.00326
Na2 0.00055 0.00086 -0.00071
Na3 -0.00030 0.00041 0.00034
Na4 -0.00004 -0.00141 -0.00062
Si1 0.00689 -0.00062 -0.00498
Mn1 0.00534 -0.00227 0.00570
Se1 -0.00551 -0.00897 0.00642
Pt1 -0.01482 0.00192 0.00457
Pt2 -0.00090 0.00212 -0.00242
Pb1 -0.00094 -0.00071 -0.00177
Pb2 0.01979 0.01019 0.02513
Pb3 -0.00021 -0.00548 -0.00357
Pb4 0.01490 0.01092 0.00501

F16 moved by -0.01500 0.00000 -0.00001; energy -118109.223007
C1 -0.00185 -0.00481 0.00462
F1 -0.00122 0.00058 0.00087
F2 0.00245 -0.00002 0.00111
F3 -0.01258 -0.00034 -0.00074
F4 0.00000 -0.00131 -0.00019
F5 0.00069 0.00080 -0.00097
F6 -0.00013 -0.00059 -0.00025
F7 -0.00025 0.00037 -0.00086
F8 0.00340 0.00317 -0.00281
F9 -0.00220 0.00186 -0.00586
F10 0.00079 0.00003 0.00051
F11 -0.00222 0.00121 -0.00096
F12 -0.00014 -0.00089 -0.00067
F13 -0.00093 -0.00084 0.00058
F14 0.00262 -0.00350 -0.00369
F15 -0.00179 0.00262 -0.00039
F16 0.05506 0.03303 0.04637
F17 0.00084 -0.00033 -0.00036
F18 -0.02089 -0.00495 -0.00647
F19 -0.00567 0.00082 0.00285
F20 0.00042 -0.00457 -0.00222
F21 -0.00067 -0.00048 -0.00006
F22 -0.00068 -0.00139 0.00081
F23 -0.00037 0.00066 0.00043
F24 -0.00080 -0.00274 0.00182
F25 0.00178 0.00146 -0.00307
F26 0.00009 0.00014 0.00012
F27 -0.00010 -0.00074 0.00083
F28 -0.00060 -0.00135 -0.00043
F29 0.00066 0.00169 0.00209
F30 0.00098 0.00307 -0.00303
F31 0.00104 0.00003 0.00092
F32 0.00012 0.00118 -0.00006
F33 -0.00160 0.00092 -0.00337
F34 0.00002 -0.00263 0.00116
F35 -0.00051 -0.00087 0.00083
F36 0.00048 -0.00322 0.00225
Na1 0.00350 -0.00191 -0.00154
Na2 0.00008 0.00009 0.00081
Na3 0.00102 -0.00050 0.00040
Na4 0.00146 0.00022 0.00049
Si1 -0.00111 0.00399 -0.00173
Mn1 -0.00317 -0.00158 -0.00059
Se1 -0.00128 0.00334 -0.00199
Pt1 0.01206 0.00298 -0.00375
Pt2 0.00393 -0.00107 0.00476
Pb1 -0.00269 -0.00187 0.00078
Pb2 -0.02012 -0.00986 -0.02127
Pb3 0.00167 -0.00110 -0.00073
Pb4 -0.01156 -0.01090 -0.00736

F16 moved by 0.00526 0.01405 0.00000; energy -118109.222773
C1 0.00197 -0.00870 0.00591
F1 0.00562 -0.00297 -0.00133
F2 -0.00145 0.00239 0.00195
F3 0.00797 -0.00424 -0.00360
F4 -0.00044 0.00186 0.00361
F5 -0.00043 0.00127 -0.00167
F6 0.00009 -0.00085 -0.00016
F7 -0.00197 0.00215 -0.00122
F8 -0.00162 -0.00194 -0.00345
F9 0.00316 -0.00288 0.00902
F10 0.00465 0.00520 -0.00315
F11 0.00133 -0.00093 0.00024
F12 0.00027 0.00121 -0.00197
F13 -0.00068 0.00525 -0.00316
F14 -0.00504 0.01270 0.00923
F15 -0.00150 0.00373 0.00029
F16 -0.04947 -0.07334 -0.05617
F17 -0.00015 0.00077 0.00142
F18 0.00704 -0.00274 0.00034
F19 -0.00372 -0.00043 0.00205
F20 -0.00420 0.00582 0.00299
F21 -0.00104 0.00082 -0.00040
F22 -0.00232 -0.00063 0.00323
F23 0.00087 -0.00085 0.00109
F24 0.00133 0.00512 -0.00784
F25 -0.00119 -0.00371 0.00480
F26 0.00161 -0.00065 -0.00068
F27 -0.00107 0.00149 0.00060
F28 0.00000 -0.00155 0.00052
F29 -0.00228 -0.00267 -0.00264
F30 0.00042 0.00358 -0.00369
F31 -0.00004 -0.00113 -0.00058
F32 -0.00013 0.00287 -0.00009
F33 0.00245 -0.00158 0.00210
F34 0.00813 0.01017 0.00060
F35 -0.00052 -0.00243 0.00198
F36 0.00060 0.00747 -0.00528
Na1 0.00002 0.00111 0.00135
Na2 0.00075 0.00168 -0.00141
Na3 0.00011 0.00039 0.00086
Na4 -0.00028 -0.00220 -0.00106
Si1 0.00702 -0.00403 -0.00813
Mn1 0.00315 0.00051 0.00943
Se1 -0.00943 -0.01788 0.01159
Pt1 -0.00550 0.00950 0.00635
Pt2 -0.00242 0.00409 -0.00639
Pb1 0.00005 -0.00186 -0.00384
Pb2 0.01446 0.01774 0.02057
Pb3 -0.00149 -0.00882 -0.00451
Pb4 0.02529 0.04000 0.02032

F16 moved by -0.00526 -0.01405 0.00000; energy -118109.222752
C1 -0.00368 0.00244 -0.00118
F1 -0.00444 0.00201 0.00085
F2 0.00147 -0.00134 -0.00096
F3 -0.00746 0.00328 0.00288
F4 -0.00026 -0.00247 -0.00134
F5 0.00192 0.00025 0.00064
F6 -0.00066 -0.00045 -0.00025
F7 0.00049 -0.00193 0.00036
F8 0.00405 0.00330 0.00234
F9 -0.00327 0.00300 -0.00997
F10 -0.00105 -0.00215 0.00189
F11 -0.00318 0.00193 -0.00150
F12 -0.00017 -0.00185 -0.00024
F13 -0.00051 -0.00300 0.00167
F14 0.00571 -0.00936 -0.00769
F15 -0.00171 0.00182 -0.00036
F16 0.05054 0.07666 0.06002
F17 0.00122 -0.00091 -0.00113
F18 -0.00751 0.00184 -0.00080
F19 0.00301 -0.00096 -0.00147
F20 0.00079 -0.00549 -0.00271
F21 -0.00078 -0.00081 -0.00005
F22 -0.00043 -0.00170 -0.00007
F23 -0.00026 0.00136 0.00021
F24 -0.00241 -0.00440 0.00486
F25 0.00286 0.00411 -0.00583
F26 -0.00012 0.00079 -0.00006
F27 -0.00004 -0.00177 0.00067
F28 -0.00074 -0.00100 -0.00061
F29 0.00061 0.00555 -0.00026
F30 0.00149 -0.00006 0.00010
F31 0.00112 0.00059 0.00147
F32 -0.00007 -0.00153 0.00048
F33 -0.00310 0.00203 -0.00567
F34 -0.00476 -0.00789 0.00008
F35 -0.00038 -0.00016 0.00052
F36 0.00052 -0.00820 0.00557
Na1 -0.00096 -0.00197 0.00044
Na2 -0.00010 -0.00073 0.00151
Na3 0.00061 -0.00049 -0.00010
Na4 0.00171 0.00101 0.00093
Si1 -0.00128 0.00746 0.00147
Mn1 -0.00100 -0.00447 -0.00434
Se1 0.00252 0.01233 -0.00723
Pt1 0.00281 -0.00487 -0.00575
Pt2 0.00542 -0.00304 0.00875
Pb1 -0.00371 -0.00074 0.00283
Pb2 -0.01417 -0.01730 -0.01600
Pb3 0.00297 0.00232 0.00026
Pb4 -0.02360 -0.04315 -0.02520

F16 moved by 0.00423 0.00019 0.01439; energy -118109.222566
C1 -0.00367 -0.00075 0.00349
F1 0.00453 -0.00255 -0.00116
F2 -0.00282 0.00266 0.00118
F3 0.00709 -0.00316 -0.00637
F4 -0.00076 0.00229 0.00457
F5 0.00137 0.00070 -0.00028
F6 -0.00141 -0.00147 0.00124
F7 0.00049 -0.00160 -0.00042
F8 -0.00055 -0.00503 0.00360
F9 0.00392 -0.00372 0.01124
F10 0.00367 0.00452 -0.00332
F11 0.00165 -0.00102 0.00093
F12 0.00038 0.00028 -0.00289
F13 0.00005 0.00731 -0.00515
F14 -0.00429 0.01020 0.00864
F15 -0.00127 0.00314 0.00109
F16 -0.06017 -0.05367 -0.10260
F17 -0.00027 0.00075 0.00202
F18 0.01088 0.00040 0.00018
F19 -0.00340 0.00249 0.00294
F20 -0.00645 0.00984 0.00532
F21 -0.00095 -0.00097 -0.00031
F22 -0.00278 -0.00070 0.00408
F23 0.00010 -0.00001 0.00120
F24 -0.00221 -0.00147 -0.00708
F25 -0.00098 -0.00130 0.00893
F26 0.00147 0.00020 -0.00203
F27 -0.00147 0.00159 0.00025
F28 0.00016 -0.00117 0.00131
F29 -0.00330 -0.00322 0.00231
F30 0.00160 0.00130 -0.00254
F31 -0.00027 -0.00132 0.00123
F32 0.00018 0.00009 0.00003
F33 0.00284 -0.00227 0.00429
F34 0.00385 0.00707 -0.00380
F35 -0.00027 -0.00192 0.00253
F36 0.00044 0.00763 -0.00584
Na1 -0.00028 -0.00012 0.00364
Na2 0.00082 0.00116 -0.00295
Na3 -0.00049 0.00070 0.00115
Na4 -0.00086 -0.00228 -0.00188
Si1 0.01042 -0.00472 -0.00917
Mn1 0.00694 0.00625 0.00204
Se1 -0.00527 -0.01490 0.01572
Pt1 -0.00411 0.00483 0.00652
Pt2 -0.00262 0.00416 -0.01225
Pb1 0.00012 -0.00151 -0.00664
Pb2 0.03442 0.02551 0.06682
Pb3 -0.00046 -0.00697 -0.00652
Pb4 0.01395 0.01261 0.01470

F16 moved by -0.00423 -0.00019 -0.01439; energy -118109.222551
C1 0.00194 -0.00550 0.00118
F1 -0.00325 0.00156 0.00066
F2 0.00280 -0.00160 -0.00021
F3 -0.00663 0.00223 0.00557
F4 0.00004 -0.00286 -0.00225
F5 0.00014 0.00081 -0.00072
F6 0.00083 0.00016 -0.00166
F7 -0.00196 0.00182 -0.00043
F8 0.00299 0.00630 -0.00462
F9 -0.00401 0.00378 -0.01212
F10 -0.00009 -0.00147 0.00206
F11 -0.00348 0.00200 -0.00217
F12 -0.00029 -0.00092 0.00067
F13 -0.00121 -0.00493 0.00357
F14 0.00487 -0.00669 -0.00700
F15 -0.00193 0.00241 -0.00114
F16 0.05836 0.05317 0.10079
F17 0.00133 -0.00088 -0.00172
F18 -0.01149 -0.00140 -0.00060
F19 0.00266 -0.00396 -0.00236
F20 0.00294 -0.00930 -0.00493
F21 -0.00087 0.00098 -0.00016
F22 -0.00001 -0.00163 -0.00090
F23 0.00051 0.00052 0.00012
F24 0.00124 0.00241 0.00392
F25 0.00263 0.00160 -0.01004
F26 0.00002 -0.00006 0.00128
F27 0.00033 -0.00183 0.00100
F28 -0.00089 -0.00137 -0.00139
F29 0.00158 0.00604 -0.00510
F30 0.00033 0.00219 -0.00102
F31 0.00135 0.00076 -0.00035
F32 -0.00038 0.00125 0.00036
F33 -0.00344 0.00268 -0.00783
F34 -0.00063 -0.00497 0.00433
F35 -0.00063 -0.00069 -0.00001
F36 0.00066 -0.00835 0.00608
Na1 -0.00069 -0.00073 -0.00181
Na2 -0.00018 -0.00020 0.00303
Na3 0.00119 -0.00080 -0.00037
Na4 0.00226 0.00105 0.00173
Si1 -0.00452 0.00806 0.00246
Mn1 -0.00474 -0.01013 0.00317
Se1 -0.00151 0.00929 -0.01124
Pt1 0.00141 -0.00014 -0.00585
Pt2 0.00554 -0.00308 0.01454
Pb1 -0.00377 -0.00108 0.00558
Pb2 -0.03185 -0.02278 -0.05839
Pb3 0.00192 0.00040 0.00221
Pb4 -0.01142 -0.01422 -0.01792

F17 moved by 0.01500 0.00000 0.00001; energy -118109.221128
C1 -0.00300 -0.00327 0.00338
F1 0.00141 -0.00036 -0.00003
F2 0.00614 -0.01539 -0.01479
F3 0.00064 -0.00051 -0.00078
F4 0.05184 0.02212 0.02827
F5 0.00120 0.00082 -0.00031
F6 0.00176 0.00017 -0.00048
F7 0.00020 -0.00010 -0.00088
F8 0.00069 -0.00017 -0.00018
F9 0.00137 -0.00054 -0.00029
F10 0.00182 0.00136 -0.00064
F11 -0.00143 0.00078 -0.00079
F12 0.00022 -0.00041 -0.00221
F13 0.00204 0.00083 0.00278
F14 -0.00209 -0.00027 0.00154
F15 0.00449 -0.00018 -0.00682
F16 -0.00022 -0.00044 0.00059
F17 -0.30929 0.04185 0.02694
F18 -0.00012 -0.00062 -0.00031
F19 -0.00083 -0.00057 0.00059
F20 0.00663 -0.00223 -0.00165
F21 0.00457 -0.00835 0.00301
F22 0.02424 -0.03632 0.01986
F23 -0.00004 0.00063 0.00077
F24 -0.00006 0.00011 -0.00110
F25 0.00099 0.00031 -0.00072
F26 0.00085 0.00044 -0.00086
F27 0.02517 0.01554 -0.02799
F28 0.00272 0.00676 -0.00228
F29 -0.00044 -0.00158 -0.00131
F30 0.00134 0.00193 -0.00231
F31 0.00115 -0.00099 0.00004
F32 0.00026 0.00081 -0.00005
F33 -0.00014 0.00059 -0.00128
F34 0.00361 0.00205 -0.00033
F35 -0.00049 0.00104 0.00196
F36 0.00099 -0.00113 -0.00095
Na1 0.00117 -0.00054 0.00057
Na2 0.00030 0.00299 -0.00074
Na3 0.00144 -0.00270 0.00011
Na4 0.01460 0.00130 -0.00082
Si1 0.16198 -0.02337 -0.03381
Mn1 -0.00200 0.00521 0.00225
Se1 -0.00786 -0.00189 0.00110
Pt1 -0.00131 0.00209 0.00073
Pt2 0.00022 -0.00444 -0.00037
Pb1 -0.00804 -0.00571 -0.00394
Pb2 -0.00330 0.00314 0.00369
Pb3 0.01283 -0.00214 0.01144
Pb4 0.00176 0.00123 -0.00059

F17 moved by -0.01500 0.00000 -0.00001; energy -118109.221201
C1 0.00128 -0.00303 0.00137
F1 -0.00016 -0.00061 -0.00044
F2 -0.00626 0.01641 0.01575
F3 -0.00013 -0.00042 0.00002
F4 -0.05083 -0.02190 -0.02502
F5 0.00029 0.00070 -0.00072
F6 -0.00234 -0.00147 0.00006
F7 -0.00167 0.00030 0.00003
F8 0.00173 0.00152 -0.00091
F9 -0.00149 0.00065 -0.00069
F10 0.00176 0.00169 -0.00062
F11 -0.00044 0.00023 -0.00048
F12 -0.00014 -0.00022 -0.00007
F13 -0.00326 0.00149 -0.00438
F14 0.00262 0.00370 0.00012
F15 -0.00777 0.00580 0.00695
F16 0.00040 0.00078 0.00205
F17 0.29248 -0.03742 -0.02208
F18 -0.00034 -0.00038 -0.00017
F19 0.00009 -0.00089 -0.00004
F20 -0.01009 0.00260 0.00195
F21 -0.00648 0.00851 -0.00355
F22 -0.02668 0.03317 -0.01630
F23 0.00065 -0.00010 0.00052
F24 -0.00094 0.00076 -0.00200
F25 0.00066 0.00005 -0.00031
F26 0.00065 -0.00031 0.00010
F27 -0.02591 -0.01544 0.02855
F28 -0.00347 -0.00942 0.00224
F29 -0.00124 0.00445 -0.00152
F30 0.00059 0.00158 -0.00129
F31 -0.00007 0.00043 0.00084
F32 -0.00046 0.00054 0.00043
F33 -0.00052 -0.00014 -0.00226
F34 -0.00034 0.00008 0.00091
F35 -0.00042 -0.00367 0.00055
F36 0.00013 0.00043 0.00109
Na1 -0.00206 -0.00035 0.00119
Na2 0.00034 -0.00206 0.00083
Na3 -0.00072 0.00262 0.00064
Na4 -0.01545 -0.00282 0.00066
Si1 -0.13791 0.02217 0.02196
Mn1 0.00418 -0.00912 0.00284
Se1 0.00106 -0.00374 0.00346
Pt1 -0.00145 0.00261 -0.00003
Pt2 0.00279 0.00553 0.00273
Pb1 0.00441 0.00304 0.00287
Pb2 0.00303 -0.00314 -0.00050
Pb3 -0.01155 -0.00434 -0.01566
Pb4 0.00139 -0.00099 -0.00161

F17 moved by 0.00526 0.01405 0.00000; energy -118109.222727
C1 -0.00086 -0.00202 0.00206
F1 0.00101 0.00018 0.00033
F2 -0.01504 0.00828 0.01502
F3 -0.00002 0.00001 0.00029
F4 0.03964 0.00609 0.01923
F5 0.00079 0.00055 -0.00035
F6 0.00076 0.00025 -0.00036
F7 -0.00068 -0.00009 -0.00042
F8 0.00122 0.00158 -0.00078
F9 -0.00050 0.00048 -0.00046
F10 0.00137 0.00121 -0.00058
F11 -0.00154 0.00185 -0.00112
F12 0.00015 -0.00046 -0.00061
F13 0.00149 -0.00037 0.00198
F14 -0.00128 0.00075 0.00174
F15 -0.00125 0.00160 -0.00011
F16 0.00024 0.00071 0.00178
F17 -0.06811 -0.07332 0.01423
F18 -0.00010 -0.00026 -0.00010
F19 -0.00042 -0.00029 0.00069
F20 -0.00060 -0.00348 0.00004
F21 -0.00291 0.00079 -0.00113
F22 -0.02709 0.01093 -0.00966
F23 0.00031 0.00071 0.00009
F24 -0.00042 0.00059 -0.00192
F25 0.00100 0.00056 -0.00110
F26 0.00076 0.00072 -0.00100
F27 0.02597 0.00465 -0.02512
F28 0.00394 0.00598 -0.00303
F29 -0.00112 0.00306 -0.00145
F30 0.00086 0.00148 -0.00144
F31 0.00058 0.00022 0.00028
F32 -0.00016 0.00012 0.00021
F33 -0.00010 0.00099 -0.00182
F34 0.00171 0.00048 0.00035
F35 -0.00020 0.00209 0.00207
F36 0.00083 -0.00059 0.00032
Na1 -0.00082 -0.00178 -0.00068
Na2 0.00052 -0.00113 0.00069
Na3 0.00006 -0.00319 0.00119
Na4 0.00901 0.00259 0.00025
Si1 0.03287 0.04292 -0.00754
Mn1 0.00088 -0.00472 0.00340
Se1 -0.00464 -0.00014 0.00034
Pt1 -0.00140 0.00074 0.00026
Pt2 0.00117 -0.00594 0.00082
Pb1 -0.00456 -0.00581 -0.00314
Pb2 0.00119 -0.00164 0.00034
Pb3 0.00390 0.00273 -0.00304
Pb4 0.00159 -0.00078 -0.00104

F17 moved by -0.00526 -0.01405 0.00000; energy -118109.222724
C1 -0.00085 -0.00429 0.00269
F1 0.00023 -0.00116 -0.00081
F2 0.01517 -0.00710 -0.01409
F3 0.00053 -0.00094 -0.00106
F4 -0.03957 -0.00676 -0.01658
F5 0.00070 0.00096 -0.00068
F6 -0.00134 -0.00156 -0.00006
F7 -0.00080 0.00030 -0.00043
F8 0.00118 -0.00022 -0.00030
F9 0.00037 -0.00037 -0.00053
F10 0.00221 0.00184 -0.00068
F11 -0.00031 -0.00085 -0.00014
F12 -0.00006 -0.00017 -0.00161
F13 -0.00270 0.00270 -0.00355
F14 0.00185 0.00272 -0.00009
F15 -0.00195 0.00396 0.00008
F16 -0.00005 -0.00035 0.00087
F17 0.06879 0.07329 -0.01369
F18 -0.00036 -0.00074 -0.00038
F19 -0.00032 -0.00118 -0.00014
F20 -0.00289 0.00387 0.00028
F21 0.00108 -0.00079 0.00067
F22 0.02454 -0.01306 0.01287
F23 0.00031 -0.00019 0.00120
F24 -0.00057 0.00028 -0.00115
F25 0.00066 -0.00021 0.00008
F26 0.00074 -0.00059 0.00025
F27 -0.02667 -0.00499 0.02583
F28 -0.00484 -0.00873 0.00306
F29 -0.00055 -0.00022 -0.00138
F30 0.00107 0.00204 -0.00215
F31 0.00050 -0.00078 0.00059
F32 -0.00004 0.00124 0.00017
F33 -0.00056 -0.00055 -0.00173
F34 0.00156 0.00165 0.00024
F35 -0.00070 -0.00471 0.00044
F36 0.00028 -0.00009 -0.00011
Na1 -0.00008 0.00090 0.00245
Na2 0.00012 0.00206 -0.00059
Na3 0.00064 0.00310 -0.00042
Na4 -0.00792 -0.00370 -0.00038
Si1 -0.02758 -0.03969 0.00090
Mn1 0.00132 0.00086 0.00169
Se1 -0.00216 -0.00549 0.00412
Pt1 -0.00137 0.00397 0.00044
Pt2 0.00185 0.00705 0.00155
Pb1 0.00093 0.00321 0.00212
Pb2 -0.00144 0.00163 0.00281
Pb3 -0.00252 -0.00926 -0.00146
Pb4 0.00156 0.00101 -0.00118

F17 moved by 0.00423 0.00019 0.01439; energy -118109.222614
C1 -0.00004 -0.00328 -0.00276
F1 0.00080 0.00024 0.00067
F2 -0.01962 0.02156 0.01425
F3 -0.00036 0.00021 0.00112
F4 0.03642 0.01232 0.00640
F5 0.00160 0.00083 0.00091
F6 0.00019 -0.00062 -0.00177
F7 -0.00201 0.00032 0.00064
F8 0.00151 0.00045 -0.00060
F9 0.00008 -0.00008 -0.00120
F10 0.00239 0.00176 0.00057
F11 -0.00134 0.00122 -0.00118
F12 0.00018 0.00044 0.00485
F13 0.00397 -0.00103 0.00481
F14 0.00288 0.00631 0.00119
F15 -0.00505 0.00386 -0.00207
F16 0.00050 0.00114 0.00285
F17 -0.06059 0.01544 -0.09505
F18 -0.00008 -0.00019 0.00027
F19 -0.00017 -0.00029 0.00090
F20 -0.00273 0.00056 -0.00334
F21 0.00307 -0.00495 0.00080
F22 0.02139 -0.02601 0.00228
F23 0.00058 -0.00139 0.00187
F24 -0.00039 0.00025 -0.00052
F25 0.00098 0.00013 -0.00111
F26 0.00073 -0.00084 0.00099
F27 -0.02805 -0.01281 0.01283
F28 -0.00110 -0.00212 -0.00160
F29 -0.00093 0.00133 -0.00173
F30 0.00033 0.00111 0.00044
F31 0.00082 -0.00029 -0.00124
F32 -0.00017 0.00079 0.00087
F33 -0.00007 0.00068 -0.00299
F34 0.00084 0.00064 0.00157
F35 -0.00066 -0.00127 0.00052
F36 0.00127 0.00119 0.00974
Na1 -0.00153 -0.00268 -0.00108
Na2 0.00020 0.00181 0.00046
Na3 0.00083 0.00244 0.00047
Na4 0.00387 0.00048 0.00255
Si1 0.04304 -0.00421 0.04048
Mn1 -0.00019 0.00128 0.00390
Se1 -0.00686 0.00032 -0.01109
Pt1 -0.00170 0.00288 -0.00294
Pt2 0.00142 0.00033 0.00347
Pb1 -0.00430 -0.00591 0.00018
Pb2 0.00273 -0.00251 -0.00002
Pb3 0.00368 -0.01007 0.01320
Pb4 0.00167 -0.00194 -0.00377

F17 moved by -0.00423 -0.00019 -0.01439; energy -118109.222613
C1 -0.00164 -0.00304 0.00749
F1 0.00044 -0.00122 -0.00116
F2 0.01985 -0.02067 -0.01320
F3 0.00087 -0.00115 -0.00187
F4 -0.03645 -0.01269 -0.00424
F5 -0.00011 0.00069 -0.00194
F6 -0.00079 -0.00069 0.00135
F7 0.00050 -0.00011 -0.00147
F8 0.00090 0.00090 -0.00047
F9 -0.00020 0.00019 0.00022
F10 0.00120 0.00131 -0.00182
F11 -0.00052 -0.00022 -0.00009
F12 -0.00008 -0.00107 -0.00696
F13 -0.00521 0.00330 -0.00637
F14 -0.00225 -0.00278 0.00041
F15 0.00182 0.00170 0.00197
F16 -0.00031 -0.00078 -0.00019
F17 0.06101 -0.01548 0.09385
F18 -0.00038 -0.00081 -0.00075
F19 -0.00056 -0.00118 -0.00036
F20 -0.00080 -0.00014 0.00367
F21 -0.00495 0.00503 -0.00125
F22 -0.02395 0.02336 0.00062
F23 0.00004 0.00189 -0.00058
F24 -0.00059 0.00062 -0.00254
F25 0.00069 0.00023 0.00005
F26 0.00077 0.00096 -0.00173
F27 0.02711 0.01262 -0.01136
F28 0.00038 -0.00042 0.00149
F29 -0.00075 0.00151 -0.00110
F30 0.00159 0.00240 -0.00403
F31 0.00026 -0.00026 0.00213
F32 -0.00003 0.00058 -0.00049
F33 -0.00059 -0.00024 -0.00056
F34 0.00240 0.00147 -0.00095
F35 -0.00024 -0.00133 0.00199
F36 -0.00016 -0.00181 -0.00933
Na1 0.00063 0.00180 0.00282
Na2 0.00044 -0.00089 -0.00035
Na3 -0.00012 -0.00250 0.00027
Na4 -0.00252 -0.00167 -0.00261
Si1 -0.03754 0.00764 -0.04740
Mn1 0.00239 -0.00516 0.00116
Se1 0.00006 -0.00594 0.01539
Pt1 -0.00106 0.00185 0.00363
Pt2 0.00159 0.00071 -0.00111
Pb1 0.00069 0.00333 -0.00116
Pb2 -0.00297 0.00250 0.00312
Pb3 -0.00235 0.00343 -0.01574
Pb4 0.00147 0.00213 0.00155

F18 moved by 0.01500 0.00000 0.00001; energy -118109.221316
C1 -0.00166 -0.00766 0.00534
F1 -0.00480 -0.00129 0.00024
F2 0.00039 0.00081 0.00103
F3 0.00898 -0.00021 -0.00287
F4 0.00031 0.00032 0.00146
F5 0.00048 0.00116 -0.00110
F6 -0.00077 -0.00097 0.00072
F7 -0.00066 0.00072 -0.00069
F8 0.00168 0.00057 -0.00045
F9 0.00030 -0.00015 -0.00024
F10 0.00175 0.00018 0.00005
F11 -0.00018 0.00016 0.00041
F12 0.00014 -0.00081 -0.00147
F13 -0.00051 0.00078 -0.00069
F14 0.00277 -0.00175 -0.00311
F15 -0.00236 0.00342 -0.00014
F16 0.02076 0.00041 0.00718
F17 0.00064 0.00003 0.00027
F18 -0.27751 -0.09229 -0.05836
F19 0.02943 0.02054 0.01341
F20 -0.00181 0.00038 0.00035
F21 -0.00086 -0.00022 0.00004
F22 -0.00141 -0.00127 0.00190
F23 0.00015 -0.00151 0.00228
F24 -0.00052 -0.00044 0.00005
F25 0.00226 0.00028 -0.00228
F26 -0.00229 0.00029 -0.00256
F27 -0.00054 0.00020 0.00061
F28 -0.00025 -0.00138 -0.00003
F29 -0.00036 0.00117 -0.00066
F30 0.00161 0.00541 -0.00324
F31 0.00051 -0.00026 0.00163
F32 0.00023 0.00241 -0.00021
F33 -0.00020 0.00008 -0.00246
F34 0.00182 0.00098 0.00037
F35 -0.00028 -0.00143 0.00123
F36 0.00004 -0.00125 0.00029
Na1 0.00197 -0.00209 -0.00262
Na2 0.00122 0.00076 -0.00062
Na3 0.00029 -0.00019 0.00126
Na4 0.00074 -0.00069 -0.00025
Si1 0.00274 0.00096 -0.00427
Mn1 0.00071 -0.00122 -0.00041
Se1 -0.00305 -0.00112 0.00192
Pt1 0.23130 0.08015 0.04582
Pt2 -0.00030 0.00113 0.00184
Pb1 -0.00207 -0.00504 -0.00524
Pb2 -0.00394 -0.00037 -0.00014
Pb3 0.00123 -0.00238 -0.00158
Pb4 -0.00811 0.00257 0.00601

F18 moved by -0.01500 0.00000 -0.00001; energy -118109.221235
C1 0.00001 0.00142 -0.00065
F1 0.00628 0.00042 -0.00068
F2 -0.00039 0.00024 -0.00004
F3 -0.00877 -0.00074 0.00221
F4 -0.00103 -0.00093 0.00082
F5 0.00101 0.00034 0.00008
F6 0.00019 -0.00033 -0.00115
F7 -0.00084 -0.00051 -0.00015
F8 0.00072 0.00078 -0.00062
F9 -0.00042 0.00025 -0.00074
F10 0.00181 0.00283 -0.00129
F11 -0.00169 0.00085 -0.00169
F12 -0.00004 0.00016 -0.00074
F13 -0.00066 0.00150 -0.00083
F14 -0.00222 0.00514 0.00468
F15 -0.00083 0.00212 0.00009
F16 -0.01973 0.00002 -0.00424
F17 0.00043 -0.00016 0.00002
F18 0.29464 0.10086 0.06353
F19 -0.03091 -0.02275 -0.01330
F20 -0.00163 0.00002 -0.00003
F21 -0.00095 0.00022 -0.00050
F22 -0.00136 -0.00107 0.00126
F23 0.00060 0.00207 -0.00095
F24 -0.00048 0.00131 -0.00313
F25 -0.00060 0.00009 0.00120
F26 0.00400 -0.00005 0.00189
F27 -0.00058 -0.00047 0.00065
F28 -0.00049 -0.00117 -0.00006
F29 -0.00133 0.00167 -0.00219
F30 0.00027 -0.00191 -0.00032
F31 0.00057 -0.00029 -0.00076
F32 -0.00044 -0.00108 0.00060
F33 -0.00045 0.00037 -0.00112
F34 0.00145 0.00115 0.00022
F35 -0.00062 -0.00116 0.00128
F36 0.00108 0.00056 -0.00003
Na1 -0.00279 0.00123 0.00443
Na2 -0.00059 0.00019 0.00069
Na3 0.00041 0.00008 -0.00049
Na4 0.00068 -0.00050 0.00012
Si1 0.00306 0.00245 -0.00241
Mn1 0.00150 -0.00265 0.00552
Se1 -0.00376 -0.00442 0.00249
Pt1 -0.25256 -0.08418 -0.05074
Pt2 0.00332 -0.00010 0.00057
Pb1 -0.00163 0.00249 0.00431
Pb2 0.00366 0.00036 0.00329
Pb3 0.00024 -0.00414 -0.00271
Pb4 0.01185 -0.00270 -0.00839

F18 moved by 0.00526 0.01405 0.00000; energy -118109.221985
C1 -0.00491 -0.01119 0.00961
F1 0.00143 -0.00078 -0.00118
F2 0.00074 0.00136 0.00170
F3 -0.00424 -0.00453 -0.00232
F4 0.00015 0.00071 0.00192
F5 0.00063 0.00184 -0.00172
F6 -0.00041 -0.00089 0.00036
F7 0.00039 0.00062 -0.00136
F8 0.00113 0.00014 -0.00052
F9 0.00045 -0.00026 -0.00021
F10 0.00260 0.00316 -0.00126
F11 -0.00051 -0.00005 0.00010
F12 -0.00052 0.00085 -0.00066
F13 -0.00157 0.00241 -0.00096
F14 0.00104 0.00496 0.00271
F15 -0.00225 0.00359 -0.00024
F16 0.01135 -0.00363 0.00307
F17 0.00045 0.00026 0.00053
F18 -0.18563 -0.13312 -0.05817
F19 0.02300 -0.00247 0.01019
F20 -0.00164 0.00057 0.00047
F21 -0.00093 0.00018 -0.00017
F22 -0.00148 -0.00097 0.00193
F23 -0.00680 -0.00533 0.00026
F24 -0.00105 0.00072 -0.00342
F25 0.00198 -0.00136 0.00001
F26 0.00368 0.00007 0.00137
F27 -0.00049 0.00047 0.00075
F28 -0.00030 -0.00159 -0.00003
F29 -0.00034 0.00007 -0.00065
F30 0.00496 0.01141 -0.00521
F31 0.00032 -0.00055 0.00064
F32 0.00072 0.00416 -0.00083
F33 -0.00062 -0.00012 -0.00093
F34 0.00239 0.00178 0.00060
F35 -0.00039 -0.00171 0.00145
F36 0.00041 0.00112 -0.00096
Na1 -0.00019 0.00150 0.00091
Na2 0.00097 0.00125 0.00028
Na3 0.00033 -0.00001 0.00088
Na4 0.00072 -0.00093 -0.00035
Si1 0.00252 -0.00036 -0.00520
Mn1 0.00149 -0.00025 0.00279
Se1 -0.00345 -0.00754 0.00311
Pt1 0.16871 0.12523 0.04303
Pt2 0.00061 0.00172 0.00000
Pb1 -0.00061 -0.00439 -0.00454
Pb2 -0.00180 0.00063 -0.00032
Pb3 0.00017 -0.00519 -0.00200
Pb4 -0.01321 0.01632 0.00458

F18 moved by -0.00526 -0.01405 0.00000; energy -118109.221968
C1 0.00315 0.00481 -0.00473
F1 -0.00018 -0.00020 0.00069
F2 -0.00072 -0.00030 -0.00069
F3 0.00501 0.00361 0.00154
F4 -0.00086 -0.00131 0.00037
F5 0.00086 -0.00031 0.00067
F6 -0.00017 -0.00041 -0.00078
F7 -0.00185 -0.00041 0.00050
F8 0.00127 0.00121 -0.00056
F9 -0.00056 0.00036 -0.00077
F10 0.00097 -0.00010 0.00000
F11 -0.00136 0.00105 -0.00136
F12 0.00060 -0.00147 -0.00154
F13 0.00038 -0.00009 -0.00057
F14 -0.00048 -0.00145 -0.00104
F15 -0.00095 0.00196 0.00018
F16 -0.01107 0.00389 -0.00038
F17 0.00061 -0.00038 -0.00023
F18 0.19572 0.13525 0.06104
F19 -0.02450 0.00101 -0.00994
F20 -0.00179 -0.00018 -0.00015
F21 -0.00088 -0.00017 -0.00029
F22 -0.00129 -0.00136 0.00124
F23 0.00755 0.00588 0.00105
F24 0.00006 0.00015 0.00034
F25 -0.00033 0.00172 -0.00106
F26 -0.00236 -0.00002 -0.00215
F27 -0.00062 -0.00073 0.00052
F28 -0.00044 -0.00097 -0.00006
F29 -0.00133 0.00275 -0.00219
F30 -0.00289 -0.00746 0.00159
F31 0.00075 0.00000 0.00023
F32 -0.00091 -0.00275 0.00118
F33 -0.00003 0.00056 -0.00262
F34 0.00089 0.00035 0.00000
F35 -0.00052 -0.00088 0.00106
F36 0.00071 -0.00177 0.00120
Na1 -0.00072 -0.00232 0.00100
Na2 -0.00034 -0.00030 -0.00020
Na3 0.00037 -0.00010 -0.00012
Na4 0.00070 -0.00027 0.00021
Si1 0.00326 0.00374 -0.00151
Mn1 0.00072 -0.00361 0.00232
Se1 -0.00335 0.00189 0.00131
Pt1 -0.18209 -0.12387 -0.04549
Pt2 0.00240 -0.00067 0.00237
Pb1 -0.00304 0.00180 0.00356
Pb2 0.00150 -0.00059 0.00349
Pb3 0.00129 -0.00139 -0.00228
Pb4 0.01684 -0.01628 -0.00696

F18 moved by 0.00423 0.00019 0.01439; energy -118109.222495
C1 -0.00144 -0.00511 0.00708
F1 0.00462 0.00023 -0.00055
F2 0.00077 0.00159 0.00173
F3 -0.00980 -0.00453 -0.00417
F4 0.00007 0.00038 0.00192
F5 0.00022 0.00071 -0.00150
F6 -0.00060 -0.00106 0.00083
F7 -0.00036 0.00025 -0.00102
F8 0.00138 0.00040 -0.00042
F9 0.00031 -0.00014 0.00018
F10 0.00239 0.00227 -0.00117
F11 -0.00044 0.00025 0.00021
F12 -0.00004 -0.00004 -0.00145
F13 -0.00142 0.00229 -0.00122
F14 0.00120 0.00210 0.00094
F15 -0.00197 0.00315 0.00008
F16 0.01182 -0.00143 0.00160
F17 0.00049 0.00014 0.00072
F18 -0.13775 -0.06728 -0.08680
F19 0.02025 0.01055 -0.00822
F20 -0.00166 0.00053 0.00061
F21 -0.00076 -0.00054 0.00005
F22 -0.00137 -0.00129 0.00237
F23 0.00510 0.00250 0.00130
F24 0.00109 -0.00165 -0.00121
F25 0.00029 0.00024 0.00108
F26 -0.00530 -0.00057 -0.00413
F27 -0.00052 0.00018 0.00084
F28 -0.00033 -0.00137 0.00021
F29 0.00041 0.00013 0.00005
F30 0.00195 0.00426 -0.00461
F31 0.00051 -0.00033 0.00172
F32 0.00015 0.00186 -0.00045
F33 -0.00097 -0.00008 0.00032
F34 0.00201 0.00159 0.00017
F35 -0.00038 -0.00137 0.00158
F36 0.00038 0.00049 -0.00089
Na1 -0.00132 0.00265 0.00883
Na2 0.00018 0.00063 -0.00160
Na3 0.00073 0.00044 0.00027
Na4 0.00076 -0.00069 -0.00056
Si1 0.00255 0.00029 -0.00579
Mn1 0.00015 0.00038 -0.00070
Se1 -0.00349 -0.00482 0.00430
Pt1 0.11915 0.05176 0.08953
Pt2 0.00101 0.00121 -0.00235
Pb1 -0.00158 -0.00355 -0.00436
Pb2 -0.00193 -0.00069 -0.00014
Pb3 0.00050 -0.00360 -0.00236
Pb4 -0.00699 0.00657 0.00716

F18 moved by -0.00423 -0.00019 -0.01439; energy -118109.222499
C1 -0.00028 -0.00119 -0.00230
F1 -0.00351 -0.00133 -0.00001
F2 -0.00074 -0.00051 -0.00071
F3 0.01037 0.00368 0.00338
F4 -0.00078 -0.00096 0.00039
F5 0.00127 0.00081 0.00046
F6 0.00002 -0.00025 -0.00123
F7 -0.00112 -0.00004 0.00017
F8 0.00103 0.00095 -0.00067
F9 -0.00042 0.00024 -0.00116
F10 0.00120 0.00080 -0.00010
F11 -0.00143 0.00074 -0.00147
F12 0.00013 -0.00058 -0.00077
F13 0.00022 0.00004 -0.00032
F14 -0.00063 0.00142 0.00074
F15 -0.00123 0.00240 -0.00013
F16 -0.01138 0.00177 0.00100
F17 0.00057 -0.00027 -0.00041
F18 0.14267 0.06821 0.08574
F19 -0.02142 -0.01227 0.00900
F20 -0.00177 -0.00013 -0.00029
F21 -0.00105 0.00053 -0.00050
F22 -0.00139 -0.00104 0.00080
F23 -0.00477 -0.00201 -0.00008
F24 -0.00204 0.00245 -0.00184
F25 0.00139 0.00011 -0.00210
F26 0.00685 0.00066 0.00336
F27 -0.00059 -0.00044 0.00043
F28 -0.00040 -0.00118 -0.00029
F29 -0.00206 0.00267 -0.00285
F30 -0.00003 -0.00076 0.00098
F31 0.00057 -0.00023 -0.00083
F32 -0.00034 -0.00050 0.00082
F33 0.00030 0.00053 -0.00384
F34 0.00127 0.00055 0.00042
F35 -0.00052 -0.00122 0.00094
F36 0.00074 -0.00114 0.00112
Na1 0.00026 -0.00306 -0.00625
Na2 0.00046 0.00032 0.00169
Na3 -0.00002 -0.00052 0.00049
Na4 0.00066 -0.00050 0.00042
Si1 0.00324 0.00308 -0.00094
Mn1 0.00202 -0.00418 0.00575
Se1 -0.00333 -0.00082 0.00018
Pt1 -0.12665 -0.04918 -0.08921
Pt2 0.00201 -0.00016 0.00466
Pb1 -0.00204 0.00097 0.00332
Pb2 0.00163 0.00069 0.00331
Pb3 0.00095 -0.00298 -0.00194
Pb4 0.01012 -0.00627 -0.00929

F19 moved by 0.01500 0.00000 0.00001; energy -118109.221546
C1 -0.00260 -0.00515 0.00451
F1 0.01058 0.00031 0.00044
F2 0.00001 0.00101 0.00098
F3 -0.00537 0.00024 0.00254
F4 -0.00131 -0.00095 0.00090
F5 0.00083 0.00110 -0.00083
F6 0.00037 -0.00036 -0.00088
F7 -0.00003 0.00007 -0.00083
F8 0.00085 0.00031 -0.00055
F9 0.00041 -0.00014 -0.00010
F10 0.00269 0.00273 -0.00123
F11 -0.00203 0.00044 -0.00055
F12 -0.00044 0.00086 -0.00075
F13 -0.00129 0.00239 -0.00113
F14 0.00372 0.00756 0.00404
F15 -0.00145 0.00293 0.00001
F16 0.00537 -0.00535 -0.00326
F17 0.00008 0.00006 0.00049
F18 0.03021 0.01394 0.01265
F19 -0.25158 -0.08835 -0.05006
F20 -0.00149 0.00039 0.00027
F21 -0.00088 0.00013 -0.00034
F22 -0.00153 -0.00096 0.00161
F23 -0.00269 0.00147 -0.00261
F24 -0.00059 0.00034 -0.00653
F25 0.00432 -0.00323 0.00442
F26 0.00275 -0.00173 0.00192
F27 -0.00059 -0.00012 0.00081
F28 -0.00044 -0.00153 0.00006
F29 -0.00065 0.00027 -0.00100
F30 0.00165 0.00294 -0.00294
F31 0.00029 -0.00065 -0.00065
F32 0.00015 0.00147 -0.00014
F33 -0.00094 0.00019 0.00064
F34 0.00229 0.00200 0.00022
F35 -0.00072 -0.00121 0.00163
F36 0.00057 0.00316 -0.00152
Na1 -0.00021 -0.00196 -0.00256
Na2 0.00001 0.00071 0.00152
Na3 0.00080 0.00013 -0.00074
Na4 0.00058 -0.00062 -0.00018
Si1 0.00312 0.00113 -0.00388
Mn1 0.00106 -0.00055 0.00447
Se1 -0.00343 -0.00748 0.00442
Pt1 0.19020 0.06756 0.03886
Pt2 0.00248 0.00144 -0.00392
Pb1 0.00425 -0.00294 -0.00338
Pb2 0.00145 0.00048 0.00140
Pb3 -0.00016 -0.00624 -0.00325
Pb4 0.00934 0.01163 0.00504

F19 moved by -0.01500 0.00000 -0.00001; energy -118109.221619
C1 0.00087 -0.00125 0.00028
F1 -0.00912 -0.00121 -0.00101
F2 0.00001 0.00006 0.00004
F3 0.00572 -0.00121 -0.00328
F4 0.00064 0.00040 0.00143
F5 0.00066 0.00043 -0.00021
F6 -0.00097 -0.00098 0.00054
F7 -0.00146 0.00015 -0.00002
F8 0.00157 0.00104 -0.00053
F9 -0.00050 0.00024 -0.00088
F10 0.00091 0.00032 -0.00003
F11 0.00020 0.00052 -0.00063
F12 0.00054 -0.00150 -0.00146
F13 0.00011 -0.00009 -0.00039
F14 -0.00318 -0.00425 -0.00249
F15 -0.00183 0.00266 -0.00008
F16 -0.00515 0.00578 0.00599
F17 0.00099 -0.00018 -0.00018
F18 -0.03013 -0.01420 -0.01266
F19 0.23852 0.07878 0.04542
F20 -0.00194 0.00001 0.00005
F21 -0.00093 -0.00015 -0.00011
F22 -0.00123 -0.00136 0.00156
F23 0.00313 -0.00104 0.00383
F24 -0.00037 0.00051 0.00359
F25 -0.00272 0.00370 -0.00561
F26 -0.00139 0.00183 -0.00268
F27 -0.00053 -0.00014 0.00046
F28 -0.00030 -0.00102 -0.00015
F29 -0.00102 0.00256 -0.00181
F30 0.00030 0.00061 -0.00069
F31 0.00077 0.00008 0.00160
F32 -0.00034 -0.00007 0.00051
F33 0.00029 0.00025 -0.00421
F34 0.00098 0.00013 0.00038
F35 -0.00018 -0.00139 0.00088
F36 0.00055 -0.00391 0.00179
Na1 -0.00065 0.00105 0.00429
Na2 0.00066 0.00025 -0.00143
Na3 -0.00009 -0.00022 0.00151
Na4 0.00084 -0.00058 0.00003
Si1 0.00265 0.00222 -0.00286
Mn1 0.00112 -0.00329 0.00049
Se1 -0.00342 0.00191 -0.00004
Pt1 -0.17853 -0.05510 -0.03343
Pt2 0.00043 -0.00036 0.00630
Pb1 -0.00788 0.00020 0.00211
Pb2 -0.00176 -0.00047 0.00174
Pb3 0.00165 -0.00029 -0.00099
Pb4 -0.00851 -0.01155 -0.00694

F19 moved by 0.00526 0.01405 0.00000; energy -118109.222214
C1 -0.00200 -0.00845 0.00441
F1 0.00047 -0.00481 -0.00277
F2 -0.00002 0.00143 0.00126
F3 -0.00166 0.00002 0.00026
F4 0.00113 0.00185 0.00282
F5 0.00082 0.00155 -0.00084
F6 -0.00083 -0.00186 0.00268
F7 -0.00076 0.00093 -0.00058
F8 0.00041 -0.00017 -0.00009
F9 0.00031 -0.00015 -0.00005
F10 0.00371 0.00293 -0.00138
F11 -0.00099 -0.00074 -0.00229
F12 -0.00023 0.00083 -0.00087
F13 -0.00110 0.00248 -0.00109
F14 0.00618 0.00688 0.00346
F15 -0.00411 0.00426 -0.00058
F16 0.00044 -0.00095 0.00328
F17 0.00052 0.00037 0.00065
F18 0.03095 -0.00498 0.00964
F19 -0.16948 -0.10860 -0.04689
F20 -0.00184 0.00111 0.00076
F21 -0.00095 -0.00022 0.00001
F22 -0.00148 -0.00022 0.00165
F23 0.00155 0.00106 0.00060
F24 -0.00054 0.00005 -0.00318
F25 -0.00020 -0.00095 -0.00044
F26 -0.00405 -0.00624 0.00027
F27 -0.00054 0.00006 0.00111
F28 -0.00039 -0.00120 -0.00005
F29 -0.00076 -0.00014 -0.00065
F30 0.00165 0.00331 -0.00327
F31 -0.00044 -0.00133 0.00083
F32 0.00038 0.00299 0.00005
F33 -0.00043 0.00007 -0.00068
F34 0.00253 0.00255 0.00027
F35 -0.00017 -0.00208 0.00160
F36 0.00044 0.00116 -0.00105
Na1 -0.00026 -0.00208 -0.00228
Na2 0.00015 0.00081 0.00154
Na3 0.00057 0.00056 -0.00060
Na4 0.00076 -0.00121 -0.00053
Si1 0.00274 -0.00108 -0.00576
Mn1 0.00262 0.00076 0.00106
Se1 -0.00494 -0.00743 0.00361
Pt1 0.13679 0.10770 0.03619
Pt2 0.00157 0.00172 0.00050
Pb1 0.00158 0.00050 -0.00503
Pb2 0.00045 -0.00110 -0.00156
Pb3 -0.00005 -0.00679 -0.00223
Pb4 -0.00051 0.01466 0.00626

F19 moved by -0.00526 -0.01405 0.00000; energy -118109.222274
C1 0.00028 0.00214 0.00036
F1 0.00056 0.00373 0.00222
F2 0.00004 -0.00037 -0.00026
F3 0.00213 -0.00097 -0.00106
F4 -0.00183 -0.00244 -0.00052
F5 0.00068 -0.00003 -0.00019
F6 0.00026 0.00056 -0.00311
F7 -0.00071 -0.00073 -0.00027
F8 0.00200 0.00153 -0.00099
F9 -0.00042 0.00025 -0.00093
F10 -0.00017 0.00010 0.00014
F11 -0.00088 0.00173 0.00105
F12 0.00031 -0.00145 -0.00133
F13 -0.00010 -0.00017 -0.00044
F14 -0.00582 -0.00363 -0.00197
F15 0.00090 0.00129 0.00052
F16 -0.00021 0.00129 -0.00064
F17 0.00054 -0.00049 -0.00036
F18 -0.03072 0.00381 -0.00984
F19 0.15881 0.10337 0.04409
F20 -0.00159 -0.00073 -0.00044
F21 -0.00087 0.00022 -0.00047
F22 -0.00128 -0.00212 0.00151
F23 -0.00088 -0.00055 0.00074
F24 -0.00044 0.00081 0.00010
F25 0.00192 0.00127 -0.00057
F26 0.00534 0.00628 -0.00107
F27 -0.00058 -0.00033 0.00016
F28 -0.00035 -0.00136 -0.00004
F29 -0.00091 0.00297 -0.00218
F30 0.00028 0.00022 -0.00034
F31 0.00153 0.00079 0.00005
F32 -0.00057 -0.00165 0.00033
F33 -0.00023 0.00038 -0.00286
F34 0.00074 -0.00043 0.00033
F35 -0.00073 -0.00051 0.00091
F36 0.00068 -0.00182 0.00130
Na1 -0.00062 0.00119 0.00402
Na2 0.00049 0.00015 -0.00145
Na3 0.00015 -0.00067 0.00136
Na4 0.00066 0.00001 0.00039
Si1 0.00304 0.00447 -0.00095
Mn1 -0.00044 -0.00461 0.00402
Se1 -0.00184 0.00183 0.00082
Pt1 -0.12947 -0.09848 -0.03215
Pt2 0.00142 -0.00065 0.00180
Pb1 -0.00523 -0.00321 0.00394
Pb2 -0.00074 0.00114 0.00474
Pb3 0.00154 0.00026 -0.00204
Pb4 0.00334 -0.01447 -0.00843

F19 moved by 0.00423 0.00019 0.01439; energy -118109.222627
C1 -0.00160 -0.00522 0.00553
F1 -0.00479 -0.00553 -0.00509
F2 -0.00001 0.00130 0.00145
F3 0.00053 -0.00072 -0.00005
F4 0.00223 0.00275 0.00368
F5 0.00044 0.00111 -0.00136
F6 -0.00138 -0.00199 0.00346
F7 -0.00034 0.00024 -0.00093
F8 -0.00021 0.00007 0.00069
F9 0.00135 -0.00045 0.00054
F10 0.00124 0.00123 -0.00058
F11 -0.00067 -0.00196 0.00484
F12 -0.00021 0.00003 -0.00137
F13 -0.00081 0.00173 -0.00055
F14 0.00472 0.00486 0.00116
F15 -0.00583 0.00499 -0.00098
F16 -0.00099 0.00138 0.00340
F17 0.00070 0.00029 0.00079
F18 0.02154 0.00892 -0.00921
F19 -0.11866 -0.05597 -0.07503
F20 -0.00191 0.00106 0.00108
F21 -0.00107 -0.00013 0.00037
F22 -0.00142 -0.00049 0.00189
F23 -0.00411 0.00190 -0.00368
F24 -0.00022 0.00029 -0.00201
F25 0.00535 -0.00203 0.00111
F26 0.00684 0.00234 0.00138
F27 -0.00046 -0.00026 0.00166
F28 -0.00038 -0.00155 0.00004
F29 -0.00103 0.00036 -0.00045
F30 0.00152 0.00285 -0.00316
F31 -0.00050 -0.00108 0.00176
F32 0.00000 0.00147 -0.00036
F33 -0.00043 0.00001 0.00006
F34 0.00186 0.00147 0.00031
F35 -0.00005 -0.00170 0.00173
F36 0.00052 0.00024 -0.00094
Na1 -0.00037 -0.00166 -0.00196
Na2 0.00079 0.00090 0.00108
Na3 0.00010 0.00033 -0.00170
Na4 0.00084 -0.00106 -0.00094
Si1 0.00254 -0.00074 -0.00726
Mn1 0.00386 0.00001 -0.00148
Se1 -0.00273 -0.00396 0.00265
Pt1 0.09590 0.04295 0.07873
Pt2 -0.00158 0.00308 -0.00303
Pb1 0.00080 -0.00301 -0.00159
Pb2 0.00023 -0.00162 -0.00291
Pb3 0.00075 -0.00525 -0.00085
Pb4 -0.00287 0.00810 0.00810

F19 moved by -0.00423 -0.00019 -0.01439; energy -118109.222630
C1 -0.00011 -0.00110 -0.00080
F1 0.00599 0.00444 0.00460
F2 0.00002 -0.00024 -0.00046
F3 0.00004 -0.00023 -0.00074
F4 -0.00298 -0.00339 -0.00141
F5 0.00106 0.00041 0.00034
F6 0.00082 0.00070 -0.00391
F7 -0.00114 -0.00003 0.00009
F8 0.00262 0.00128 -0.00178
F9 -0.00148 0.00056 -0.00153
F10 0.00234 0.00183 -0.00069
F11 -0.00118 0.00305 -0.00632
F12 0.00030 -0.00066 -0.00084
F13 -0.00039 0.00058 -0.00098
F14 -0.00425 -0.00150 0.00046
F15 0.00271 0.00052 0.00094
F16 0.00114 -0.00100 -0.00079
F17 0.00036 -0.00042 -0.00049
F18 -0.02165 -0.00977 0.00841
F19 0.11302 0.05210 0.07557
F20 -0.00152 -0.00068 -0.00077
F21 -0.00074 0.00013 -0.00084
F22 -0.00134 -0.00185 0.00127
F23 0.00467 -0.00138 0.00499
F24 -0.00077 0.00057 -0.00108
F25 -0.00381 0.00247 -0.00217
F26 -0.00505 -0.00216 -0.00204
F27 -0.00066 0.00000 -0.00040
F28 -0.00036 -0.00099 -0.00013
F29 -0.00064 0.00247 -0.00239
F30 0.00041 0.00066 -0.00043
F31 0.00159 0.00054 -0.00090
F32 -0.00020 -0.00010 0.00075
F33 -0.00023 0.00044 -0.00361
F34 0.00142 0.00066 0.00028
F35 -0.00085 -0.00089 0.00078
F36 0.00060 -0.00090 0.00118
Na1 -0.00051 0.00079 0.00373
Na2 -0.00016 0.00005 -0.00100
Na3 0.00061 -0.00043 0.00247
Na4 0.00057 -0.00013 0.00082
Si1 0.00325 0.00416 0.00059
Mn1 -0.00168 -0.00387 0.00661
Se1 -0.00410 -0.00167 0.00180
Pt1 -0.09434 -0.03583 -0.07717
Pt2 0.00464 -0.00207 0.00541
Pb1 -0.00441 0.00028 0.00035
Pb2 -0.00051 0.00164 0.00612
Pb3 0.00071 -0.00129 -0.00346
Pb4 0.00615 -0.00788 -0.01041

F20 moved by 0.01500 0.00000 0.00001; energy -118109.221135
C1 0.00063 -0.00314 0.00120
F1 0.00038 -0.00084 -0.00081
F2 0.04070 0.02077 0.02106
F3 0.00086 -0.00082 -0.00086
F4 0.00646 -0.02085 -0.02153
F5 0.00047 0.00076 -0.00041
F6 -0.00175 -0.00071 0.00015
F7 -0.00133 0.00033 -0.00022
F8 0.00128 -0.00098 -0.00011
F9 0.00006 -0.00285 0.00081
F10 0.00398 0.00258 -0.00151
F11 0.00036 0.00027 -0.00036
F12 0.00023 -0.00068 -0.00309
F13 0.00506 0.00204 -0.00811
F14 0.00032 0.00044 -0.00060
F15 0.00079 0.00352 0.00233
F16 -0.00201 -0.00168 -0.00289
F17 0.00891 -0.00197 -0.00328
F18 -0.00032 -0.00039 -0.00016
F19 -0.00014 -0.00095 0.00001
F20 -0.29984 0.03511 0.02440
F21 0.00059 0.00461 -0.00089
F22 0.02495 0.01359 -0.02726
F23 0.00044 0.00063 0.00001
F24 -0.00071 0.00077 -0.00165
F25 0.00085 0.00010 -0.00044
F26 0.00063 -0.00019 -0.00009
F27 0.02386 -0.03009 0.01387
F28 0.00188 -0.00321 0.00125
F29 -0.00265 0.00313 -0.00085
F30 0.00061 0.00154 -0.00116
F31 0.00031 -0.00010 0.00112
F32 -0.00031 0.00057 0.00032
F33 0.00010 -0.00006 -0.00190
F34 0.00023 0.00085 -0.00144
F35 -0.00052 -0.00295 0.00094
F36 -0.00025 0.00024 -0.00364
Na1 -0.00308 -0.00191 -0.00033
Na2 0.00144 -0.00202 0.00063
Na3 0.00029 0.00312 0.00024
Na4 0.02055 0.00271 0.00553
Si1 0.16164 -0.02074 -0.01734
Mn1 0.00308 -0.00620 0.00176
Se1 -0.00381 -0.00826 0.01380
Pt1 -0.00174 0.00271 0.00120
Pt2 -0.00119 0.00455 0.00030
Pb1 0.00230 0.00053 -0.00025
Pb2 0.00846 0.00604 0.00734
Pb3 -0.00474 -0.00121 0.00282
Pb4 0.00169 0.00114 0.00011

F20 moved by -0.01500 0.00000 -0.00001; energy -118109.221085
C1 -0.00235 -0.00318 0.00357
F1 0.00086 -0.00014 0.00034
F2 -0.04206 -0.02037 -0.02081
F3 -0.00039 -0.00010 0.00014
F4 -0.00700 0.02039 0.02395
F5 0.00102 0.00076 -0.00063
F6 0.00117 -0.00060 -0.00057
F7 -0.00015 -0.00013 -0.00062
F8 0.00115 0.00239 -0.00099
F9 -0.00021 0.00296 -0.00180
F10 -0.00041 0.00048 0.00024
F11 -0.00224 0.00073 -0.00090
F12 -0.00015 0.00005 0.00086
F13 -0.00609 0.00030 0.00634
F14 0.00027 0.00305 0.00224
F15 -0.00400 0.00205 -0.00236
F16 0.00225 0.00206 0.00560
F17 -0.00782 0.00186 0.00361
F18 -0.00014 -0.00062 -0.00033
F19 -0.00059 -0.00051 0.00054
F20 0.31667 -0.03984 -0.02846
F21 -0.00239 -0.00454 0.00042
F22 -0.02816 -0.01631 0.03115
F23 0.00017 -0.00013 0.00130
F24 -0.00028 0.00010 -0.00143
F25 0.00081 0.00026 -0.00059
F26 0.00087 0.00032 -0.00067
F27 -0.02529 0.03050 -0.01292
F28 -0.00260 0.00062 -0.00131
F29 0.00099 -0.00030 -0.00198
F30 0.00133 0.00199 -0.00245
F31 0.00076 -0.00045 -0.00024
F32 0.00011 0.00079 0.00006
F33 -0.00078 0.00049 -0.00164
F34 0.00299 0.00126 0.00211
F35 -0.00039 0.00033 0.00157
F36 0.00136 -0.00090 0.00386
Na1 0.00220 0.00106 0.00210
Na2 -0.00081 0.00297 -0.00053
Na3 0.00042 -0.00322 0.00051
Na4 -0.01681 -0.00345 -0.00493
Si1 -0.17675 0.02894 0.01449
Mn1 -0.00089 0.00230 0.00333
Se1 -0.00286 0.00260 -0.00923
Pt1 -0.00102 0.00199 -0.00052
Pt2 0.00423 -0.00343 0.00204
Pb1 -0.00591 -0.00311 -0.00075
Pb2 -0.00870 -0.00606 -0.00423
Pb3 0.00617 -0.00538 -0.00713
Pb4 0.00145 -0.00095 -0.00234

F20 moved by 0.00526 0.01405 0.00000; energy -118109.222647
C1 -0.00060 -0.00165 0.00127
F1 0.00069 0.00080 0.00118
F2 0.03193 0.00607 0.01454
F3 -0.00249 0.00092 0.00277
F4 -0.01945 0.00977 0.02214
F5 0.00085 0.00054 -0.00016
F6 0.00125 0.00128 -0.00057
F7 -0.00080 -0.00013 -0.00027
F8 0.00314 0.00486 -0.00195
F9 -0.00215 0.00276 -0.00199
F10 0.00247 0.00198 -0.00115
F11 -0.00175 0.00181 -0.00108
F12 0.00019 -0.00089 -0.00176
F13 0.00126 -0.00029 -0.00242
F14 -0.00064 0.00250 0.00208
F15 -0.00009 0.00311 0.00150
F16 0.00377 0.00349 0.00776
F17 0.00124 -0.00356 -0.00003
F18 -0.00009 -0.00015 0.00005
F19 -0.00012 0.00004 0.00096
F20 -0.07457 -0.08163 -0.00477
F21 0.00066 0.00494 -0.00117
F22 0.02442 0.00302 -0.02276
F23 0.00035 0.00046 0.00026
F24 -0.00027 0.00122 -0.00206
F25 0.00084 0.00032 -0.00078
F26 0.00065 0.00090 -0.00099
F27 -0.02404 0.00923 -0.00876
F28 0.00018 -0.00214 0.00016
F29 -0.00031 0.00488 -0.00222
F30 0.00075 0.00127 -0.00110
F31 0.00086 0.00058 0.00042
F32 -0.00022 0.00002 0.00030
F33 -0.00084 0.00057 -0.00256
F34 0.00026 -0.00189 0.00016
F35 -0.00066 -0.00039 0.00135
F36 0.00021 0.00023 -0.00135
Na1 -0.00172 -0.00089 0.00023
Na2 0.00032 -0.00133 0.00087
Na3 0.00098 -0.00256 0.00086
Na4 0.01068 0.00278 0.00301
Si1 0.04681 0.04332 -0.00687
Mn1 -0.00185 -0.01058 0.00445
Se1 -0.00367 -0.00179 0.00750
Pt1 -0.00133 -0.00034 -0.00137
Pt2 0.00350 -0.00019 0.00238
Pb1 -0.00304 -0.00669 -0.00424
Pb2 0.00090 0.00699 0.00097
Pb3 0.00040 -0.00032 -0.00253
Pb4 0.00112 -0.00336 -0.00228

F20 moved by -0.00526 -0.01405 0.00000; energy -118109.222656
C1 -0.00110 -0.00467 0.00350
F1 0.00056 -0.00180 -0.00169
F2 -0.03260 -0.00492 -0.01387
F3 0.00305 -0.00187 -0.00359
F4 0.01858 -0.01061 -0.01982
F5 0.00063 0.00098 -0.00088
F6 -0.00185 -0.00258 0.00016
F7 -0.00068 0.00034 -0.00057
F8 -0.00075 -0.00355 0.00089
F9 0.00208 -0.00274 0.00106
F10 0.00111 0.00108 -0.00012
F11 -0.00011 -0.00082 -0.00018
F12 -0.00010 0.00026 -0.00045
F13 -0.00244 0.00260 0.00087
F14 0.00122 0.00096 -0.00046
F15 -0.00310 0.00244 -0.00154
F16 -0.00365 -0.00318 -0.00521
F17 -0.00010 0.00343 0.00030
F18 -0.00037 -0.00086 -0.00054
F19 -0.00062 -0.00151 -0.00042
F20 0.07149 0.08264 0.00521
F21 -0.00242 -0.00489 0.00069
F22 -0.02759 -0.00528 0.02640
F23 0.00026 0.00006 0.00103
F24 -0.00072 -0.00036 -0.00102
F25 0.00082 0.00005 -0.00027
F26 0.00086 -0.00078 0.00024
F27 0.02284 -0.00973 0.00999
F28 -0.00092 -0.00040 -0.00024
F29 -0.00136 -0.00203 -0.00060
F30 0.00118 0.00225 -0.00251
F31 0.00022 -0.00114 0.00047
F32 0.00002 0.00134 0.00008
F33 0.00019 -0.00012 -0.00097
F34 0.00299 0.00403 0.00047
F35 -0.00024 -0.00221 0.00117
F36 0.00090 -0.00090 0.00157
Na1 0.00083 0.00000 0.00152
Na2 0.00032 0.00226 -0.00077
Na3 -0.00027 0.00250 -0.00011
Na4 -0.00879 -0.00404 -0.00302
Si1 -0.04082 -0.03953 0.00012
Mn1 0.00407 0.00669 0.00062
Se1 -0.00313 -0.00380 -0.00302
Pt1 -0.00143 0.00509 0.00211
Pt2 -0.00049 0.00122 -0.00004
Pb1 -0.00054 0.00414 0.00322
Pb2 -0.00104 -0.00753 0.00184
Pb3 0.00103 -0.00624 -0.00171
Pb4 0.00203 0.00361 0.00010

F20 moved by 0.00423 0.00019 0.01439; energy -118109.222663
C1 -0.00178 -0.00300 -0.00274
F1 0.00074 0.00041 0.00120
F2 0.03238 0.01415 0.00670
F3 -0.00136 0.00056 0.00176
F4 -0.02175 0.02179 0.01655
F5 0.00178 0.00088 0.00116
F6 0.00029 -0.00012 -0.00143
F7 -0.00081 0.00015 0.00037
F8 0.00266 0.00323 -0.00170
F9 0.00071 -0.00330 -0.00101
F10 0.00068 0.00092 0.00020
F11 -0.00053 0.00064 -0.00065
F12 -0.00065 -0.00010 0.00009
F13 -0.00124 0.00128 -0.00141
F14 -0.00010 0.00296 0.00252
F15 -0.00046 0.00381 0.00107
F16 0.00183 0.00177 0.00466
F17 0.00117 -0.00013 -0.00382
F18 -0.00007 -0.00022 0.00018
F19 -0.00020 -0.00021 0.00109
F20 -0.06276 -0.00516 -0.08637
F21 -0.00052 0.00157 -0.00134
F22 -0.02338 -0.01041 0.00907
F23 0.00030 -0.00049 0.00176
F24 -0.00059 0.00033 -0.00182
F25 0.00084 -0.00016 -0.00007
F26 0.00072 -0.00051 0.00037
F27 0.02245 -0.02388 0.00263
F28 0.00046 -0.00284 0.00030
F29 -0.00021 0.00305 -0.00243
F30 0.00063 0.00118 0.00011
F31 0.00060 -0.00024 -0.00081
F32 0.00005 0.00074 0.00092
F33 -0.00064 0.00035 -0.00321
F34 -0.00125 0.00085 0.00676
F35 -0.00067 -0.00184 0.00073
F36 0.00081 -0.00071 0.00229
Na1 -0.00158 -0.00159 0.00052
Na2 0.00054 0.00206 -0.00032
Na3 0.00059 0.00136 0.00123
Na4 0.01244 0.00155 0.00562
Si1 0.03591 -0.00130 0.04165
Mn1 -0.00049 -0.00442 0.00555
Se1 0.00186 0.00045 -0.00060
Pt1 -0.00153 0.00179 -0.00290
Pt2 0.00016 0.00321 0.00206
Pb1 -0.00354 -0.00635 -0.00289
Pb2 0.00174 0.00083 0.00568
Pb3 0.00215 -0.00392 -0.00566
Pb4 0.00160 -0.00110 -0.00363

F20 moved by -0.00423 -0.00019 -0.01439; energy -118109.222672
C1 0.00008 -0.00332 0.00748
F1 0.00051 -0.00140 -0.00169
F2 -0.03306 -0.01336 -0.00567
F3 0.00188 -0.00150 -0.00253
F4 0.02070 -0.02214 -0.01431
F5 -0.00029 0.00064 -0.00219
F6 -0.00088 -0.00120 0.00101
F7 -0.00068 0.00006 -0.00121
F8 -0.00027 -0.00191 0.00062
F9 -0.00082 0.00336 0.00004
F10 0.00291 0.00214 -0.00147
F11 -0.00133 0.00035 -0.00061
F12 0.00075 -0.00053 -0.00231
F13 0.00006 0.00103 -0.00013
F14 0.00068 0.00051 -0.00089
F15 -0.00272 0.00175 -0.00110
F16 -0.00165 -0.00142 -0.00202
F17 -0.00004 -0.00001 0.00410
F18 -0.00039 -0.00079 -0.00066
F19 -0.00054 -0.00126 -0.00055
F20 0.05932 0.00555 0.08687
F21 -0.00129 -0.00156 0.00088
F22 0.02053 0.00805 -0.00611
F23 0.00032 0.00101 -0.00047
F24 -0.00040 0.00054 -0.00125
F25 0.00082 0.00052 -0.00096
F26 0.00078 0.00063 -0.00112
F27 -0.02382 0.02399 -0.00123
F28 -0.00117 0.00027 -0.00038
F29 -0.00147 -0.00022 -0.00040
F30 0.00130 0.00234 -0.00371
F31 0.00047 -0.00032 0.00169
F32 -0.00025 0.00062 -0.00054
F33 -0.00002 0.00009 -0.00033
F34 0.00459 0.00126 -0.00649
F35 -0.00023 -0.00077 0.00178
F36 0.00031 0.00005 -0.00206
Na1 0.00069 0.00070 0.00124
Na2 0.00010 -0.00113 0.00042
Na3 0.00011 -0.00143 -0.00048
Na4 -0.01044 -0.00265 -0.00576
Si1 -0.02952 0.00456 -0.04808
Mn1 0.00271 0.00058 -0.00048
Se1 -0.00872 -0.00610 0.00501
Pt1 -0.00124 0.00293 0.00361
Pt2 0.00283 -0.00212 0.00029
Pb1 -0.00006 0.00376 0.00188
Pb2 -0.00194 -0.00099 -0.00257
Pb3 -0.00074 -0.00263 0.00140
Pb4 0.00154 0.00133 0.00142

F21 moved by 0.01500 0.00000 0.00001; energy -118109.222917
C1 -0.00096 -0.00311 0.00257
F1 0.00056 -0.00055 -0.00029
F2 0.00050 -0.00053 0.00010
F3 0.00024 -0.00043 -0.00033
F4 0.00090 0.00015 0.00150
F5 0.00073 0.00076 -0.00055
F6 0.01324 -0.01843 -0.00414
F7 -0.00071 0.00007 -0.00043
F8 -0.00004 0.01698 -0.00316
F9 0.00000 0.00008 -0.00047
F10 -0.00085 -0.00032 -0.00322
F11 -0.00068 0.00027 -0.00091
F12 -0.00051 -0.00012 -0.00065
F13 -0.00205 0.00040 -0.00257
F14 0.00074 0.00221 0.00091
F15 -0.00282 0.00292 0.00051
F16 -0.00014 0.00013 0.00135
F17 0.00611 -0.00433 0.00280
F18 -0.00018 -0.00055 -0.00010
F19 -0.00035 -0.00078 0.00009
F20 -0.00023 0.00127 0.00011
F21 -0.06635 0.06771 -0.00359
F22 -0.00051 -0.00195 0.00179
F23 0.00031 0.00015 0.00070
F24 -0.00018 -0.00709 0.00461
F25 0.00084 0.00010 -0.00047
F26 0.00105 0.00013 -0.00036
F27 0.00114 -0.00047 0.00065
F28 -0.00046 -0.00147 0.00003
F29 -0.00616 -0.00273 -0.00087
F30 0.00101 0.00176 -0.00189
F31 -0.00293 0.00241 0.00084
F32 -0.00010 0.00072 0.00013
F33 0.00004 -0.00001 -0.00192
F34 0.00239 0.00185 0.00005
F35 0.00018 -0.00095 0.00136
F36 0.00071 -0.00069 0.00130
Na1 -0.00086 0.00035 0.00068
Na2 0.00045 0.00066 0.00031
Na3 -0.00288 -0.00128 0.00048
Na4 0.00155 0.00354 -0.00246
Si1 -0.00338 0.00349 -0.00296
Mn1 0.05745 -0.05884 0.00385
Se1 0.00256 -0.00093 0.00554
Pt1 -0.00158 0.00241 0.00035
Pt2 0.00078 0.00064 0.00144
Pb1 -0.00234 -0.00159 0.00231
Pb2 0.00118 -0.00081 0.00128
Pb3 0.00030 -0.00314 -0.00436
Pb4 0.00228 -0.00016 -0.00196

F21 moved by -0.01500 0.00000 -0.00001; energy -118109.222946
C1 -0.00075 -0.00320 0.00219
F1 0.00069 -0.00043 -0.00019
F2 -0.00049 0.00157 0.00089
F3 0.00027 -0.00050 -0.00043
F4 -0.00160 -0.00075 0.00080
F5 0.00076 0.00076 -0.00047
F6 -0.01449 0.01778 0.00397
F7 -0.00077 0.00013 -0.00042
F8 0.00250 -0.01538 0.00197
F9 -0.00011 0.00002 -0.00051
F10 0.00441 0.00338 0.00195
F11 -0.00118 0.00073 -0.00035
F12 0.00059 -0.00051 -0.00156
F13 0.00084 0.00192 0.00105
F14 -0.00016 0.00128 0.00073
F15 -0.00039 0.00264 -0.00058
F16 0.00033 0.00023 0.00129
F17 -0.00494 0.00407 -0.00242
F18 -0.00028 -0.00046 -0.00038
F19 -0.00039 -0.00068 0.00045
F20 -0.00321 -0.00090 0.00021
F21 0.06405 -0.06865 0.00324
F22 -0.00225 -0.00039 0.00138
F23 0.00031 0.00037 0.00060
F24 -0.00075 0.00803 -0.00781
F25 0.00082 0.00026 -0.00056
F26 0.00046 0.00000 -0.00040
F27 -0.00224 0.00019 0.00063
F28 -0.00028 -0.00108 -0.00012
F29 0.00451 0.00561 -0.00196
F30 0.00092 0.00176 -0.00172
F31 0.00401 -0.00308 0.00003
F32 -0.00010 0.00064 0.00025
F33 -0.00070 0.00046 -0.00162
F34 0.00089 0.00030 0.00055
F35 -0.00108 -0.00163 0.00116
F36 0.00041 0.00002 -0.00105
Na1 -0.00003 -0.00122 0.00107
Na2 0.00019 0.00030 -0.00021
Na3 0.00356 0.00116 0.00028
Na4 -0.00003 -0.00454 0.00220
Si1 0.00914 -0.00004 -0.00376
Mn1 -0.05443 0.05496 0.00123
Se1 -0.00934 -0.00472 -0.00116
Pt1 -0.00118 0.00230 0.00035
Pt2 0.00223 0.00039 0.00090
Pb1 -0.00132 -0.00100 -0.00334
Pb2 -0.00143 0.00083 0.00187
Pb3 0.00117 -0.00342 0.00005
Pb4 0.00087 0.00038 -0.00026

F21 moved by 0.00526 0.01405 0.00000; energy -118109.221558
C1 -0.00092 -0.00368 0.00213
F1 0.00028 -0.00082 0.00009
F2 0.00038 0.00481 0.00213
F3 0.00066 0.00003 -0.00095
F4 -0.00119 -0.00177 -0.00020
F5 0.00072 0.00082 -0.00046
F6 -0.00474 -0.00887 0.00247
F7 -0.00070 0.00029 -0.00038
F8 0.00953 0.01914 -0.00590
F9 0.00053 0.00098 -0.00034
F10 -0.00040 -0.00113 0.00113
F11 -0.00162 -0.00012 0.00022
F12 -0.00094 0.00161 0.00203
F13 0.00039 0.00793 0.00421
F14 -0.00056 -0.00040 0.00057
F15 -0.00157 0.00140 -0.00392
F16 0.00046 0.00080 0.00022
F17 -0.00545 0.00225 -0.00154
F18 -0.00042 -0.00027 -0.00066
F19 -0.00023 -0.00102 0.00004
F20 0.00306 0.00388 0.00037
F21 0.04268 -0.28292 0.02236
F22 -0.00154 0.00143 0.00086
F23 0.00018 0.00125 0.00054
F24 -0.00502 -0.00043 -0.01025
F25 0.00086 0.00058 -0.00039
F26 0.00048 -0.00014 -0.00108
F27 -0.00054 -0.00090 0.00102
F28 -0.00031 0.00185 -0.00054
F29 -0.00567 0.02205 -0.00479
F30 0.00094 0.00191 -0.00176
F31 -0.00191 0.00733 0.01024
F32 0.00003 0.00072 0.00031
F33 -0.00109 0.00098 -0.00105
F34 0.00668 0.00837 -0.00089
F35 -0.00004 -0.00049 0.00211
F36 0.00269 -0.00365 0.00710
Na1 0.00209 -0.00416 0.00245
Na2 0.00025 -0.00157 -0.00205
Na3 -0.00017 0.00209 0.00073
Na4 0.00324 0.02087 -0.01150
Si1 0.00236 -0.00211 -0.00394
Mn1 -0.03013 0.21375 -0.00251
Se1 -0.00971 -0.00345 -0.01328
Pt1 -0.00084 0.00152 0.00125
Pt2 0.00126 -0.00300 -0.00067
Pb1 -0.00145 0.00529 -0.00173
Pb2 -0.00627 -0.01276 0.00535
Pb3 0.00273 -0.00321 -0.00121
Pb4 0.00094 0.00286 0.00205

F21 moved by -0.00526 -0.01405 0.00000; energy -118109.221625
C1 -0.00080 -0.00265 0.00264
F1 0.00096 -0.00017 -0.00058
F2 -0.00039 -0.00368 -0.00110
F3 -0.00013 -0.00097 0.00016
F4 0.00046 0.00118 0.00250
F5 0.00077 0.00070 -0.00057
F6 0.00423 0.00715 -0.00285
F7 -0.00078 -0.00008 -0.00047
F8 -0.00666 -0.01708 0.00455
F9 -0.00062 -0.00088 -0.00063
F10 0.00406 0.00425 -0.00232
F11 -0.00025 0.00110 -0.00147
F12 0.00105 -0.00226 -0.00428
F13 -0.00156 -0.00580 -0.00589
F14 0.00113 0.00388 0.00107
F15 -0.00163 0.00418 0.00379
F16 -0.00028 -0.00047 0.00238
F17 0.00646 -0.00230 0.00183
F18 -0.00005 -0.00074 0.00017
F19 -0.00051 -0.00045 0.00049
F20 -0.00656 -0.00350 -0.00004
F21 -0.03926 0.26879 -0.02352
F22 -0.00124 -0.00373 0.00231
F23 0.00044 -0.00073 0.00076
F24 0.00399 0.00102 0.00701
F25 0.00079 -0.00022 -0.00064
F26 0.00102 0.00026 0.00032
F27 -0.00061 0.00067 0.00025
F28 -0.00042 -0.00440 0.00046
F29 0.00376 -0.01840 0.00186
F30 0.00099 0.00162 -0.00185
F31 0.00296 -0.00777 -0.00895
F32 -0.00023 0.00065 0.00007
F33 0.00042 -0.00054 -0.00247
F34 -0.00340 -0.00620 0.00148
F35 -0.00087 -0.00213 0.00040
F36 -0.00158 0.00300 -0.00692
Na1 -0.00295 0.00326 -0.00067
Na2 0.00038 0.00251 0.00212
Na3 0.00091 -0.00213 0.00001
Na4 -0.00194 -0.02424 0.01272
Si1 0.00356 0.00537 -0.00278
Mn1 0.02708 -0.20203 0.00709
Se1 0.00275 -0.00235 0.01776
Pt1 -0.00192 0.00322 -0.00053
Pt2 0.00174 0.00407 0.00299
Pb1 -0.00222 -0.00781 0.00075
Pb2 0.00592 0.01268 -0.00213
Pb3 -0.00124 -0.00338 -0.00302
Pb4 0.00220 -0.00259 -0.00423

F21 moved by 0.00423 0.00019 0.01439; energy -118109.222930
C1 -0.00062 -0.00303 0.00043
F1 0.00077 -0.00012 0.00057
F2 0.00016 -0.00027 -0.00047
F3 0.00014 -0.00012 -0.00012
F4 -0.00009 -0.00032 0.00111
F5 0.00093 0.00075 0.00003
F6 -0.00103 0.00010 -0.00414
F7 -0.00091 0.00009 0.00000
F8 0.00003 -0.00034 -0.00320
F9 -0.00013 0.00025 -0.00094
F10 0.00065 0.00217 0.00346
F11 -0.00121 0.00094 -0.00075
F12 -0.00086 0.00166 0.00150
F13 -0.00185 0.00366 -0.00284
F14 -0.00031 0.00211 0.00200
F15 -0.00067 0.00124 0.00584
F16 -0.00013 0.00005 0.00130
F17 0.00517 -0.00333 0.00098
F18 0.00004 -0.00054 -0.00001
F19 -0.00047 -0.00046 0.00085
F20 -0.00187 -0.00017 -0.00077
F21 -0.02174 0.04061 -0.06170
F22 -0.00090 -0.00186 0.00161
F23 0.00032 0.00012 0.00120
F24 0.00668 -0.01826 0.00715
F25 0.00069 -0.00010 0.00017
F26 0.00099 -0.00023 -0.00005
F27 -0.00001 0.00008 -0.00041
F28 -0.00031 -0.00173 0.00014
F29 -0.00204 -0.00040 -0.00698
F30 0.00077 0.00159 -0.00115
F31 -0.00312 0.01736 0.00427
F32 -0.00014 0.00060 0.00061
F33 -0.00033 0.00035 -0.00213
F34 0.00573 0.00581 0.00013
F35 -0.00025 -0.00091 0.00125
F36 0.00208 -0.00212 0.00562
Na1 -0.00038 -0.00046 0.00121
Na2 0.00039 0.00004 -0.00026
Na3 -0.00028 -0.00031 0.00146
Na4 -0.00085 -0.01304 0.00773
Si1 0.00020 0.00312 -0.00057
Mn1 0.01779 -0.02445 0.04558
Se1 -0.00533 -0.00742 0.00163
Pt1 -0.00160 0.00218 -0.00117
Pt2 0.00174 0.00018 0.00130
Pb1 0.00160 -0.00306 -0.00357
Pb2 -0.00002 -0.00086 0.00344
Pb3 -0.00178 -0.00247 -0.00689
Pb4 0.00235 0.00122 -0.00445

F21 moved by -0.00423 -0.00019 -0.01439; energy -118109.222943
C1 -0.00109 -0.00328 0.00432
F1 0.00048 -0.00086 -0.00105
F2 -0.00015 0.00131 0.00147
F3 0.00037 -0.00082 -0.00064
F4 -0.00061 -0.00027 0.00118
F5 0.00056 0.00076 -0.00106
F6 0.00056 -0.00151 0.00369
F7 -0.00057 0.00011 -0.00085
F8 0.00233 0.00158 0.00216
F9 0.00002 -0.00015 -0.00004
F10 0.00299 0.00087 -0.00488
F11 -0.00066 0.00007 -0.00053
F12 0.00098 -0.00235 -0.00377
F13 0.00068 -0.00138 0.00136
F14 0.00090 0.00138 -0.00036
F15 -0.00254 0.00427 -0.00575
F16 0.00032 0.00030 0.00136
F17 -0.00402 0.00314 -0.00068
F18 -0.00050 -0.00046 -0.00047
F19 -0.00027 -0.00100 -0.00031
F20 -0.00156 0.00056 0.00109
F21 0.01981 -0.03922 0.06152
F22 -0.00185 -0.00048 0.00154
F23 0.00030 0.00039 0.00010
F24 -0.00800 0.01981 -0.01069
F25 0.00097 0.00046 -0.00121
F26 0.00051 0.00036 -0.00069
F27 -0.00110 -0.00034 0.00168
F28 -0.00043 -0.00083 -0.00024
F29 0.00037 0.00314 0.00419
F30 0.00116 0.00193 -0.00245
F31 0.00416 -0.01745 -0.00316
F32 -0.00006 0.00076 -0.00023
F33 -0.00032 0.00009 -0.00142
F34 -0.00257 -0.00381 0.00048
F35 -0.00065 -0.00168 0.00125
F36 -0.00099 0.00152 -0.00547
Na1 -0.00052 -0.00040 0.00053
Na2 0.00025 0.00092 0.00037
Na3 0.00099 0.00021 -0.00071
Na4 0.00218 0.01145 -0.00788
Si1 0.00557 0.00029 -0.00611
Mn1 -0.01512 0.01909 -0.04022
Se1 -0.00151 0.00171 0.00256
Pt1 -0.00116 0.00255 0.00186
Pt2 0.00126 0.00089 0.00108
Pb1 -0.00522 0.00043 0.00258
Pb2 -0.00021 0.00096 -0.00034
Pb3 0.00321 -0.00408 0.00262
Pb4 0.00079 -0.00103 0.00224

F22 moved by 0.01500 0.00000 0.00001; energy -118109.222729
C1 -0.00303 -0.00350 0.00076
F1 0.00077 -0.00063 -0.00024
F2 -0.00816 0.00054 0.01176
F3 0.00066 -0.00064 -0.00079
F4 -0.00566 0.01884 0.00240
F5 0.00199 0.00110 0.00080
F6 -0.00005 -0.00042 -0.00022
F7 0.00002 0.00004 -0.00049
F8 0.00104 0.00007 -0.00043
F9 0.00656 -0.00425 -0.00061
F10 0.00214 0.00161 -0.00085
F11 0.00096 0.00076 -0.00030
F12 0.00004 -0.00032 -0.00212
F13 0.00023 0.00146 -0.00117
F14 -0.00202 -0.00027 0.00081
F15 0.00212 0.00198 0.00089
F16 -0.00060 -0.00057 0.00010
F17 0.02577 -0.03668 0.01652
F18 -0.00026 -0.00059 -0.00022
F19 -0.00051 -0.00079 0.00027
F20 0.02512 0.01825 -0.03120
F21 -0.00004 -0.00049 0.00002
F22 -0.09074 0.00526 0.00030
F23 -0.00005 0.00075 0.00030
F24 -0.00048 0.00038 -0.00161
F25 0.00104 0.00004 -0.00043
F26 0.00077 0.00016 -0.00050
F27 -0.00401 0.00038 0.00051
F28 0.00298 0.00027 -0.00022
F29 -0.00136 0.00133 -0.00132
F30 0.00112 0.00163 -0.00123
F31 0.00051 -0.00063 0.00039
F32 0.00027 0.00110 0.00038
F33 0.00014 0.00041 -0.00187
F34 0.00217 0.00169 -0.00051
F35 -0.00034 -0.00073 0.00145
F36 0.00036 -0.00075 -0.00276
Na1 -0.00073 -0.00092 0.00012
Na2 0.00196 -0.00183 0.00088
Na3 0.00059 0.00007 0.00035
Na4 -0.00455 -0.00138 -0.00076
Si1 0.05086 -0.00080 -0.00375
Mn1 0.00093 -0.00124 0.00259
Se1 -0.00453 -0.00428 0.00525
Pt1 -0.00128 0.00226 0.00072
Pt2 -0.00422 -0.00116 -0.00019
Pb1 -0.00306 -0.00256 -0.00189
Pb2 0.00047 0.00310 0.00602
Pb3 0.00241 0.00057 0.00274
Pb4 0.00165 0.00127 -0.00065

F22 moved by -0.01500 0.00000 -0.00001; energy -118109.222770
C1 0.00132 -0.00281 0.00396
F1 0.00047 -0.00036 -0.00025
F2 0.00833 0.00052 -0.01036
F3 -0.00015 -0.00029 0.00003
F4 0.00469 -0.01976 -0.00014
F5 -0.00049 0.00042 -0.00181
F6 -0.00054 -0.00089 -0.00019
F7 -0.00150 0.00017 -0.00035
F8 0.00136 0.00128 -0.00065
F9 -0.00653 0.00422 -0.00039
F10 0.00144 0.00144 -0.00041
F11 -0.00281 0.00021 -0.00095
F12 0.00004 -0.00031 -0.00008
F13 -0.00141 0.00085 -0.00036
F14 0.00263 0.00377 0.00083
F15 -0.00535 0.00358 -0.00096
F16 0.00079 0.00092 0.00255
F17 -0.02515 0.03755 -0.01674
F18 -0.00021 -0.00041 -0.00026
F19 -0.00022 -0.00068 0.00027
F20 -0.02799 -0.01734 0.03065
F21 -0.00178 0.00049 -0.00048
F22 0.08804 -0.00824 0.00320
F23 0.00066 -0.00025 0.00101
F24 -0.00050 0.00048 -0.00146
F25 0.00062 0.00032 -0.00061
F26 0.00073 -0.00003 -0.00024
F27 0.00289 -0.00068 0.00078
F28 -0.00380 -0.00283 0.00014
F29 -0.00031 0.00151 -0.00152
F30 0.00080 0.00189 -0.00235
F31 0.00056 0.00007 0.00048
F32 -0.00047 0.00027 0.00000
F33 -0.00080 0.00004 -0.00169
F34 0.00109 0.00044 0.00110
F35 -0.00056 -0.00189 0.00106
F36 0.00076 0.00008 0.00304
Na1 -0.00018 0.00002 0.00163
Na2 -0.00139 0.00294 -0.00083
Na3 0.00012 -0.00016 0.00041
Na4 0.00597 0.00017 0.00064
Si1 -0.04514 0.00366 -0.00237
Mn1 0.00128 -0.00261 0.00249
Se1 -0.00229 -0.00132 -0.00085
Pt1 -0.00148 0.00247 -0.00004
Pt2 0.00720 0.00225 0.00254
Pb1 -0.00054 0.00003 0.00091
Pb2 -0.00070 -0.00312 -0.00286
Pb3 -0.00101 -0.00714 -0.00696
Pb4 0.00149 -0.00105 -0.00157

F22 moved by 0.00526 0.01405 0.00000; energy -118109.221812
C1 -0.00067 -0.00201 0.00283
F1 0.00148 0.00098 -0.00011
F2 -0.00239 -0.00859 0.00511
F3 0.00033 -0.00055 -0.00050
F4 0.01658 0.07098 0.00597
F5 0.00077 0.00059 -0.00048
F6 0.00107 0.00091 -0.00080
F7 -0.00077 -0.00014 -0.00049
F8 0.00121 0.00102 -0.00044
F9 -0.00460 0.00130 0.00045
F10 0.00197 0.00178 -0.00086
F11 -0.00041 0.00450 -0.00190
F12 0.00029 -0.00063 -0.00122
F13 -0.00032 0.00068 -0.00140
F14 -0.00080 0.00235 0.00222
F15 -0.00154 0.00309 0.00045
F16 0.00007 0.00037 0.00127
F17 -0.02312 0.01097 -0.00889
F18 -0.00033 -0.00030 -0.00033
F19 -0.00024 0.00013 0.00088
F20 0.02178 0.00531 -0.02403
F21 -0.00133 0.00266 -0.00064
F22 -0.02701 -0.21851 0.11001
F23 0.00072 0.00246 -0.00311
F24 -0.00041 0.00102 -0.00141
F25 0.00086 0.00066 -0.00133
F26 0.00058 0.00160 -0.00162
F27 -0.00143 0.00172 -0.00372
F28 0.00224 -0.00162 0.00004
F29 -0.00162 0.00503 0.00055
F30 0.00094 0.00159 -0.00175
F31 0.00092 0.00159 0.00101
F32 -0.00023 0.00007 0.00011
F33 0.00006 0.00045 -0.00128
F34 0.00163 0.00014 0.00003
F35 -0.00052 0.00120 0.00159
F36 0.00049 0.00014 0.00018
Na1 -0.00068 0.00032 -0.00007
Na2 -0.00131 0.01655 -0.00621
Na3 0.00039 -0.00205 0.00096
Na4 -0.00042 0.00070 -0.00074
Si1 0.02141 0.11278 -0.06983
Mn1 0.00082 -0.00856 0.00195
Se1 -0.00402 -0.00310 0.00403
Pt1 -0.00132 -0.00109 0.00280
Pt2 0.00065 -0.00287 0.00155
Pb1 -0.00705 -0.01130 -0.00458
Pb2 0.00134 0.00378 -0.00051
Pb3 0.00212 0.00362 -0.00491
Pb4 0.00182 -0.00185 -0.00081

F22 moved by -0.00526 -0.01405 0.00000; energy -118109.221896
C1 -0.00101 -0.00428 0.00194
F1 -0.00022 -0.00196 -0.00035
F2 0.00250 0.00974 -0.00348
F3 0.00018 -0.00037 -0.00025
F4 -0.01664 -0.06858 -0.00354
F5 0.00071 0.00092 -0.00056
F6 -0.00164 -0.00222 0.00038
F7 -0.00071 0.00035 -0.00035
F8 0.00121 0.00033 -0.00064
F9 0.00448 -0.00116 -0.00144
F10 0.00161 0.00126 -0.00040
F11 -0.00150 -0.00356 0.00065
F12 -0.00020 0.00000 -0.00100
F13 -0.00086 0.00163 -0.00012
F14 0.00134 0.00109 -0.00057
F15 -0.00159 0.00242 -0.00049
F16 0.00012 -0.00001 0.00137
F17 0.02407 -0.01136 0.00913
F18 -0.00012 -0.00070 -0.00015
F19 -0.00051 -0.00159 -0.00032
F20 -0.02489 -0.00499 0.02392
F21 -0.00048 -0.00270 0.00018
F22 0.02333 0.20874 -0.09999
F23 -0.00011 -0.00196 0.00446
F24 -0.00058 -0.00016 -0.00168
F25 0.00080 -0.00030 0.00030
F26 0.00092 -0.00149 0.00088
F27 0.00029 -0.00204 0.00497
F28 -0.00301 -0.00090 -0.00012
F29 -0.00004 -0.00225 -0.00343
F30 0.00098 0.00193 -0.00185
F31 0.00016 -0.00217 -0.00015
F32 0.00003 0.00127 0.00027
F33 -0.00072 0.00000 -0.00227
F34 0.00164 0.00200 0.00056
F35 -0.00039 -0.00379 0.00093
F36 0.00063 -0.00083 0.00003
Na1 -0.00022 -0.00123 0.00184
Na2 0.00227 -0.01723 0.00704
Na3 0.00032 0.00196 -0.00020
Na4 0.00183 -0.00190 0.00061
Si1 -0.01583 -0.10292 0.05519
Mn1 0.00135 0.00479 0.00317
Se1 -0.00279 -0.00250 0.00040
Pt1 -0.00145 0.00581 -0.00214
Pt2 0.00243 0.00391 0.00080
Pb1 0.00334 0.00871 0.00349
Pb2 -0.00158 -0.00386 0.00368
Pb3 -0.00076 -0.01009 0.00072
Pb4 0.00133 0.00209 -0.00141

F22 moved by 0.00423 0.00019 0.01439; energy -118109.222172
C1 -0.00371 -0.00334 -0.00564
F1 0.00037 -0.00045 0.00072
F2 0.00727 -0.00106 0.06188
F3 -0.00076 0.00058 0.00165
F4 -0.00119 0.00825 -0.00924
F5 0.00355 0.00135 0.00308
F6 0.00001 -0.00071 -0.00121
F7 -0.00057 0.00007 0.00059
F8 0.00149 0.00122 -0.00080
F9 0.00171 -0.00104 -0.00272
F10 0.00142 0.00122 0.00021
F11 -0.00145 -0.00008 -0.00089
F12 -0.00033 0.00010 0.00073
F13 0.00069 -0.00033 0.00132
F14 0.00210 0.00384 0.00138
F15 -0.00576 0.00428 -0.00323
F16 0.00064 0.00139 0.00324
F17 0.02452 -0.02807 0.00071
F18 0.00007 -0.00029 0.00046
F19 -0.00038 -0.00068 0.00057
F20 -0.02204 -0.00945 0.00740
F21 -0.00048 -0.00092 -0.00017
F22 -0.02786 0.10232 -0.16656
F23 -0.00021 -0.00291 0.00457
F24 -0.00045 0.00035 -0.00094
F25 0.00119 -0.00017 -0.00088
F26 0.00097 -0.00142 0.00129
F27 -0.00156 -0.00536 0.00157
F28 -0.00046 -0.00115 -0.00130
F29 -0.00113 0.00340 -0.00180
F30 0.00052 0.00076 0.00164
F31 0.00055 -0.00079 -0.00119
F32 0.00045 0.00145 0.00129
F33 -0.00005 0.00074 -0.00331
F34 0.00034 0.00029 0.00139
F35 -0.00061 -0.00174 0.00072
F36 0.00126 -0.00047 0.00452
Na1 -0.00286 -0.00297 -0.00120
Na2 0.00149 -0.00559 0.00489
Na3 0.00056 0.00112 0.00029
Na4 -0.00034 -0.00076 0.00221
Si1 0.01297 -0.04764 0.09647
Mn1 0.00071 -0.00201 0.00431
Se1 -0.00327 0.00027 -0.00466
Pt1 -0.00186 0.00457 -0.00438
Pt2 0.00075 0.00101 0.00358
Pb1 -0.00173 -0.00193 0.00118
Pb2 0.00527 -0.00631 -0.00168
Pb3 0.00665 -0.01040 0.00146
Pb4 0.00149 -0.00065 -0.00349

F22 moved by -0.00423 -0.00019 -0.01439; energy -118109.222102
C1 0.00192 -0.00300 0.01036
F1 0.00087 -0.00055 -0.00121
F2 -0.00760 0.00224 -0.06356
F3 0.00127 -0.00151 -0.00241
F4 0.00029 -0.00946 0.01135
F5 -0.00200 0.00019 -0.00403
F6 -0.00060 -0.00060 0.00080
F7 -0.00089 0.00013 -0.00143
F8 0.00090 0.00013 -0.00027
F9 -0.00187 0.00116 0.00172
F10 0.00215 0.00184 -0.00147
F11 -0.00042 0.00109 -0.00039
F12 0.00041 -0.00072 -0.00293
F13 -0.00188 0.00264 -0.00282
F14 -0.00150 -0.00035 0.00024
F15 0.00248 0.00130 0.00313
F16 -0.00044 -0.00104 -0.00059
F17 -0.02366 0.02829 -0.00021
F18 -0.00053 -0.00072 -0.00094
F19 -0.00036 -0.00080 -0.00004
F20 0.01865 0.00987 -0.00684
F21 -0.00134 0.00091 -0.00028
F22 0.02485 -0.11159 0.17749
F23 0.00081 0.00335 -0.00320
F24 -0.00054 0.00052 -0.00212
F25 0.00048 0.00053 -0.00017
F26 0.00054 0.00153 -0.00203
F27 0.00045 0.00511 -0.00026
F28 -0.00025 -0.00140 0.00119
F29 -0.00055 -0.00057 -0.00101
F30 0.00141 0.00276 -0.00523
F31 0.00052 0.00024 0.00207
F32 -0.00064 -0.00006 -0.00091
F33 -0.00060 -0.00030 -0.00023
F34 0.00294 0.00184 -0.00079
F35 -0.00030 -0.00086 0.00179
F36 -0.00013 -0.00020 -0.00425
Na1 0.00200 0.00211 0.00294
Na2 -0.00084 0.00628 -0.00475
Na3 0.00015 -0.00121 0.00045
Na4 0.00176 -0.00043 -0.00234
Si1 -0.00632 0.05831 -0.10876
Mn1 0.00150 -0.00185 0.00075
Se1 -0.00355 -0.00589 0.00903
Pt1 -0.00090 0.00020 0.00506
Pt2 0.00225 0.00003 -0.00120
Pb1 -0.00185 -0.00063 -0.00213
Pb2 -0.00558 0.00633 0.00475
Pb3 -0.00514 0.00378 -0.00562
Pb4 0.00165 0.00088 0.00128

F23 moved by 0.01500 0.00000 0.00001; energy -118109.223094
C1 -0.00469 -0.00377 0.00123
F1 0.00027 -0.00467 0.00295
F2 0.00000 0.00055 0.00049
F3 -0.00050 0.00222 -0.00042
F4 -0.00049 -0.00016 0.00131
F5 0.00278 0.00221 0.00029
F6 -0.00039 -0.00059 -0.00001
F7 0.00035 -0.00020 -0.00065
F8 0.00115 0.00075 -0.00051
F9 0.00131 -0.00021 -0.00074
F10 0.00144 0.00116 -0.00062
F11 0.00086 0.00332 0.00343
F12 -0.00002 -0.00123 -0.00187
F13 -0.00067 0.00121 -0.00087
F14 -0.00027 0.00100 0.00044
F15 -0.00109 0.00262 0.00001
F16 0.00076 0.00053 0.00091
F17 0.00019 0.00007 0.00052
F18 -0.00039 -0.00819 0.00523
F19 -0.00327 0.00158 -0.00345
F20 -0.00159 0.00020 0.00011
F21 -0.00091 -0.00014 -0.00022
F22 -0.00174 -0.00059 0.00115
F23 -0.04372 0.02951 -0.01626
F24 -0.00044 0.00034 -0.00152
F25 0.00213 0.00045 -0.00050
F26 -0.01619 -0.00281 0.00298
F27 -0.00058 -0.00030 0.00085
F28 0.00015 -0.00123 0.00056
F29 -0.00083 0.00140 -0.00141
F30 0.00138 0.00186 -0.00179
F31 0.00040 -0.00054 0.00021
F32 0.00043 0.00106 0.00037
F33 -0.00035 0.00026 -0.00145
F34 0.00159 0.00081 0.00007
F35 -0.00030 -0.00092 0.00139
F36 0.00066 -0.00054 -0.00001
Na1 -0.00032 -0.00059 0.00032
Na2 0.00584 -0.00222 -0.00752
Na3 0.00041 -0.00018 -0.00025
Na4 0.00057 -0.00048 -0.00019
Si1 0.00319 0.00126 -0.00336
Mn1 0.00123 -0.00176 0.00251
Se1 -0.00326 -0.00174 0.00287
Pt1 0.05748 -0.01837 0.01553
Pt2 -0.00196 0.00011 -0.00077
Pb1 -0.00099 -0.00216 -0.00027
Pb2 -0.00036 -0.00013 0.00235
Pb3 0.00150 -0.00110 -0.00279
Pb4 -0.00074 0.00021 -0.00060

F23 moved by -0.01500 0.00000 -0.00001; energy -118109.223083
C1 0.00298 -0.00259 0.00350
F1 0.00095 0.00356 -0.00341
F2 0.00001 0.00052 0.00052
F3 0.00105 -0.00318 -0.00032
F4 -0.00022 -0.00043 0.00097
F5 -0.00127 -0.00065 -0.00132
F6 -0.00019 -0.00071 -0.00041
F7 -0.00184 0.00041 -0.00019
F8 0.00126 0.00060 -0.00057
F9 -0.00142 0.00032 -0.00024
F10 0.00215 0.00189 -0.00064
F11 -0.00270 -0.00236 -0.00474
F12 0.00012 0.00059 -0.00035
F13 -0.00052 0.00110 -0.00066
F14 0.00086 0.00249 0.00120
F15 -0.00213 0.00294 -0.00007
F16 -0.00058 -0.00019 0.00175
F17 0.00088 -0.00019 -0.00023
F18 0.00006 0.00696 -0.00538
F19 0.00254 -0.00319 0.00405
F20 -0.00185 0.00020 0.00021
F21 -0.00091 0.00014 -0.00024
F22 -0.00102 -0.00174 0.00201
F23 0.04467 -0.02963 0.01845
F24 -0.00056 0.00052 -0.00156
F25 -0.00047 -0.00010 -0.00055
F26 0.01761 0.00293 -0.00375
F27 -0.00054 0.00005 0.00041
F28 -0.00089 -0.00132 -0.00065
F29 -0.00084 0.00141 -0.00142
F30 0.00055 0.00167 -0.00181
F31 0.00068 -0.00002 0.00066
F32 -0.00062 0.00033 0.00001
F33 -0.00031 0.00018 -0.00211
F34 0.00170 0.00133 0.00053
F35 -0.00060 -0.00169 0.00111
F36 0.00045 -0.00013 0.00027
Na1 -0.00055 -0.00029 0.00144
Na2 -0.00521 0.00309 0.00737
Na3 0.00029 0.00008 0.00105
Na4 0.00085 -0.00072 0.00006
Si1 0.00260 0.00211 -0.00332
Mn1 0.00096 -0.00208 0.00259
Se1 -0.00357 -0.00390 0.00156
Pt1 -0.06068 0.02435 -0.01585
Pt2 0.00496 0.00097 0.00319
Pb1 -0.00266 -0.00044 -0.00074
Pb2 0.00007 0.00014 0.00080
Pb3 -0.00003 -0.00551 -0.00149
Pb4 0.00391 0.00005 -0.00164

F23 moved by 0.00526 0.01405 0.00000; energy -118109.222203
C1 -0.00566 -0.00737 -0.00265
F1 -0.00038 0.00207 -0.00074
F2 0.00024 0.00021 -0.00056
F3 0.00230 -0.00574 -0.00064
F4 0.00055 0.00102 0.00073
F5 0.00441 0.00320 0.00170
F6 -0.00046 -0.00043 -0.00086
F7 -0.00004 0.00042 0.00010
F8 0.00183 0.00039 -0.00102
F9 0.00088 -0.00048 -0.00103
F10 0.00282 0.00329 -0.00039
F11 0.00184 0.00188 0.00378
F12 -0.00213 0.00513 0.00421
F13 -0.00070 0.00100 0.00000
F14 0.00231 0.00487 0.00193
F15 -0.00506 0.00445 -0.00092
F16 -0.00003 -0.00067 0.00103
F17 0.00076 0.00030 -0.00143
F18 -0.00198 -0.00807 0.00431
F19 -0.00021 0.00044 0.00024
F20 -0.00131 0.00026 -0.00070
F21 -0.00101 0.00098 -0.00034
F22 -0.00104 0.00107 -0.00181
F23 0.01129 -0.17681 0.10170
F24 -0.00179 0.00063 -0.00248
F25 0.00129 -0.00051 -0.00031
F26 -0.00737 0.00706 -0.02244
F27 -0.00041 0.00143 -0.00075
F28 -0.00110 -0.00243 -0.00074
F29 -0.00089 0.00106 -0.00173
F30 0.00130 0.00192 -0.00085
F31 0.00044 -0.00036 -0.00023
F32 0.00076 0.00323 0.00105
F33 -0.00019 -0.00024 -0.00260
F34 0.00111 0.00086 0.00112
F35 -0.00048 -0.00194 0.00084
F36 -0.00040 0.00153 0.00067
Na1 -0.00022 0.00116 0.00083
Na2 -0.00169 0.00518 0.00545
Na3 -0.00068 -0.00027 0.00431
Na4 0.00088 -0.00083 0.00049
Si1 0.00192 -0.00176 0.00133
Mn1 0.00167 -0.00245 0.00479
Se1 -0.00141 -0.00804 -0.00141
Pt1 -0.00427 0.17343 -0.09412
Pt2 0.00017 0.00357 0.00218
Pb1 -0.00292 -0.00510 -0.00174
Pb2 -0.00097 0.00263 0.00267
Pb3 0.00381 -0.01103 -0.00010
Pb4 0.00226 -0.00028 -0.00284

F23 moved by -0.00526 -0.01405 0.00000; energy -118109.222160
C1 0.00389 0.00107 0.00736
F1 0.00169 -0.00311 0.00028
F2 -0.00022 0.00085 0.00155
F3 -0.00183 0.00488 -0.00020
F4 -0.00125 -0.00160 0.00157
F5 -0.00283 -0.00162 -0.00270
F6 -0.00011 -0.00088 0.00045
F7 -0.00142 -0.00022 -0.00094
F8 0.00057 0.00096 -0.00005
F9 -0.00099 0.00058 0.00006
F10 0.00076 -0.00022 -0.00087
F11 -0.00374 -0.00087 -0.00514
F12 0.00219 -0.00565 -0.00630
F13 -0.00048 0.00130 -0.00151
F14 -0.00171 -0.00135 -0.00028
F15 0.00180 0.00112 0.00085
F16 0.00023 0.00102 0.00160
F17 0.00031 -0.00043 0.00171
F18 0.00154 0.00720 -0.00493
F19 -0.00052 -0.00197 0.00037
F20 -0.00212 0.00012 0.00101
F21 -0.00081 -0.00097 -0.00012
F22 -0.00172 -0.00340 0.00493
F23 -0.01291 0.18500 -0.10832
F24 0.00081 0.00024 -0.00059
F25 0.00037 0.00088 -0.00072
F26 0.00917 -0.00705 0.02226
F27 -0.00071 -0.00170 0.00202
F28 0.00037 -0.00013 0.00066
F29 -0.00078 0.00177 -0.00110
F30 0.00063 0.00160 -0.00274
F31 0.00064 -0.00019 0.00112
F32 -0.00095 -0.00186 -0.00066
F33 -0.00047 0.00069 -0.00093
F34 0.00215 0.00125 -0.00052
F35 -0.00042 -0.00065 0.00167
F36 0.00152 -0.00219 -0.00041
Na1 -0.00065 -0.00203 0.00093
Na2 0.00233 -0.00412 -0.00532
Na3 0.00140 0.00017 -0.00357
Na4 0.00054 -0.00036 -0.00062
Si1 0.00385 0.00516 -0.00803
Mn1 0.00052 -0.00142 0.00026
Se1 -0.00540 0.00244 0.00582
Pt1 0.00339 -0.17657 0.10226
Pt2 0.00281 -0.00253 0.00012
Pb1 -0.00073 0.00244 0.00071
Pb2 0.00068 -0.00259 0.00051
Pb3 -0.00230 0.00439 -0.00415
Pb4 0.00088 0.00044 0.00065

F23 moved by 0.00423 0.00019 0.01439; energy -118109.222194
C1 -0.00069 -0.00130 0.00645
F1 0.00019 0.00484 -0.00840
F2 -0.00009 0.00085 0.00210
F3 0.00004 -0.00114 0.00100
F4 -0.00080 -0.00122 0.00177
F5 -0.00007 0.00058 -0.00211
F6 -0.00048 -0.00055 0.00097
F7 -0.00027 -0.00039 -0.00111
F8 0.00033 0.00078 0.00032
F9 0.00080 -0.00042 0.00112
F10 0.00146 0.00135 -0.00055
F11 0.00536 0.00670 0.00617
F12 -0.00048 0.00193 0.00031
F13 -0.00042 0.00098 -0.00013
F14 -0.00089 -0.00058 -0.00070
F15 0.00013 0.00205 0.00038
F16 0.00048 0.00064 0.00167
F17 0.00056 -0.00063 0.00143
F18 0.00128 -0.00376 0.00160
F19 -0.00428 0.00107 -0.00423
F20 -0.00229 0.00003 0.00142
F21 -0.00086 -0.00016 0.00031
F22 -0.00181 -0.00470 0.00542
F23 -0.02894 0.12406 -0.16502
F24 0.00083 0.00058 0.00007
F25 0.00124 0.00115 -0.00145
F26 -0.00109 -0.02439 0.00617
F27 -0.00067 -0.00160 0.00234
F28 0.00065 -0.00110 0.00089
F29 -0.00107 0.00175 -0.00040
F30 0.00128 0.00200 -0.00300
F31 0.00061 0.00066 0.00225
F32 -0.00035 -0.00052 -0.00053
F33 -0.00039 0.00044 0.00011
F34 0.00135 0.00061 0.00035
F35 -0.00017 -0.00023 0.00184
F36 0.00091 -0.00100 -0.00123
Na1 -0.00104 -0.00139 -0.00080
Na2 -0.00373 0.00291 0.01162
Na3 0.00120 -0.00014 -0.00413
Na4 0.00055 -0.00015 -0.00105
Si1 0.00366 0.00574 -0.00950
Mn1 0.00107 -0.00262 -0.00216
Se1 -0.00327 -0.00155 0.00160
Pt1 0.03453 -0.11133 0.14823
Pt2 -0.00351 -0.00034 -0.00214
Pb1 -0.00098 -0.00274 0.00118
Pb2 0.00131 -0.00126 -0.00221
Pb3 -0.00068 0.00319 -0.00072
Pb4 -0.00050 0.00021 0.00252

F23 moved by -0.00423 -0.00019 -0.01439; energy -118109.222193
C1 -0.00099 -0.00498 -0.00167
F1 0.00108 -0.00566 0.00781
F2 0.00011 0.00022 -0.00111
F3 0.00049 0.00013 -0.00171
F4 0.00010 0.00064 0.00053
F5 0.00153 0.00092 0.00107
F6 -0.00009 -0.00076 -0.00138
F7 -0.00121 0.00059 0.00027
F8 0.00208 0.00057 -0.00140
F9 -0.00092 0.00053 -0.00211
F10 0.00211 0.00170 -0.00072
F11 -0.00738 -0.00591 -0.00763
F12 0.00057 -0.00251 -0.00251
F13 -0.00076 0.00134 -0.00141
F14 0.00149 0.00408 0.00236
F15 -0.00335 0.00350 -0.00044
F16 -0.00029 -0.00029 0.00096
F17 0.00050 0.00051 -0.00113
F18 -0.00165 0.00262 -0.00197
F19 0.00351 -0.00245 0.00474
F20 -0.00114 0.00036 -0.00112
F21 -0.00096 0.00016 -0.00077
F22 -0.00093 0.00242 -0.00232
F23 0.02824 -0.11488 0.16236
F24 -0.00181 0.00029 -0.00315
F25 0.00041 -0.00079 0.00044
F26 0.00254 0.02390 -0.00691
F27 -0.00045 0.00133 -0.00107
F28 -0.00141 -0.00144 -0.00099
F29 -0.00059 0.00107 -0.00243
F30 0.00064 0.00152 -0.00060
F31 0.00046 -0.00123 -0.00137
F32 0.00015 0.00186 0.00090
F33 -0.00028 0.00000 -0.00366
F34 0.00192 0.00152 0.00024
F35 -0.00074 -0.00238 0.00067
F36 0.00021 0.00033 0.00148
Na1 0.00016 0.00051 0.00258
Na2 0.00493 -0.00230 -0.01248
Na3 -0.00049 0.00004 0.00487
Na4 0.00087 -0.00105 0.00092
Si1 0.00212 -0.00238 0.00283
Mn1 0.00112 -0.00122 0.00725
Se1 -0.00356 -0.00402 0.00285
Pt1 -0.03645 0.10846 -0.14238
Pt2 0.00658 0.00139 0.00448
Pb1 -0.00267 0.00016 -0.00223
Pb2 -0.00159 0.00128 0.00542
Pb3 0.00214 -0.00980 -0.00361
Pb4 0.00363 -0.00001 -0.00472

F24 moved by 0.01500 0.00000 0.00001; energy -118109.222860
C1 -0.00087 -0.00353 0.00211
F1 -0.00011 -0.00018 0.00070
F2 -0.00007 0.00084 0.00047
F3 0.00081 -0.00067 -0.00057
F4 -0.00036 -0.00031 0.00094
F5 0.00081 0.00080 -0.00040
F6 -0.00292 -0.00048 -0.01643
F7 -0.00084 0.00021 -0.00035
F8 0.01374 0.00619 0.01229
F9 0.00029 0.00035 -0.00041
F10 0.00196 -0.00414 -0.00216
F11 -0.00097 0.00040 -0.00055
F12 -0.00042 -0.00036 -0.00097
F13 -0.00129 0.00200 -0.00165
F14 0.00033 0.00167 0.00114
F15 -0.00154 0.00245 0.00048
F16 0.00040 0.00207 -0.00060
F17 0.00097 -0.00015 0.00013
F18 -0.00025 -0.00108 0.00139
F19 -0.00049 -0.00074 0.00059
F20 -0.00193 0.00052 0.00012
F21 -0.00065 -0.00498 0.00745
F22 -0.00137 -0.00108 0.00163
F23 0.00036 -0.00114 0.00202
F24 -0.07407 -0.00792 -0.06359
F25 0.00132 0.00069 -0.00120
F26 0.00901 -0.00182 0.00528
F27 -0.00014 0.00055 -0.00006
F28 -0.00027 -0.00108 0.00001
F29 -0.00482 0.00220 -0.00334
F30 0.00096 0.00175 -0.00177
F31 -0.00437 0.00055 0.00642
F32 -0.00005 0.00087 0.00025
F33 0.00013 0.00007 -0.00248
F34 0.00197 0.00167 -0.00007
F35 0.00002 -0.00115 0.00143
F36 -0.00007 0.00098 0.00064
Na1 -0.00039 0.00097 0.00139
Na2 0.00063 -0.00047 -0.00067
Na3 -0.00397 0.00006 0.00239
Na4 0.00086 -0.00009 -0.00011
Si1 0.00253 0.00082 -0.00251
Mn1 0.05939 0.00518 0.06184
Se1 0.00214 -0.00412 0.00319
Pt1 -0.00262 0.00536 -0.00360
Pt2 0.00057 0.00014 0.00164
Pb1 -0.00025 -0.00079 -0.00100
Pb2 -0.00100 -0.00305 0.00222
Pb3 0.00046 -0.00302 -0.00304
Pb4 0.00642 0.00284 -0.01064

F24 moved by -0.01500 0.00000 -0.00001; energy -118109.222873
C1 -0.00084 -0.00278 0.00265
F1 0.00137 -0.00081 -0.00119
F2 0.00008 0.00022 0.00054
F3 -0.00029 -0.00026 -0.00020
F4 -0.00035 -0.00028 0.00136
F5 0.00069 0.00072 -0.00063
F6 0.00230 -0.00088 0.01623
F7 -0.00064 -0.00001 -0.00050
F8 -0.01074 -0.00459 -0.01289
F9 -0.00040 -0.00025 -0.00057
F10 0.00166 0.00708 0.00085
F11 -0.00089 0.00060 -0.00071
F12 0.00050 -0.00027 -0.00124
F13 0.00009 0.00033 0.00011
F14 0.00024 0.00183 0.00050
F15 -0.00166 0.00310 -0.00054
F16 -0.00022 -0.00168 0.00323
F17 0.00009 0.00002 0.00018
F18 -0.00021 0.00009 -0.00190
F19 -0.00026 -0.00072 -0.00005
F20 -0.00150 -0.00013 0.00020
F21 -0.00122 0.00487 -0.00784
F22 -0.00139 -0.00125 0.00154
F23 0.00025 0.00168 -0.00074
F24 0.07350 0.00865 0.05908
F25 0.00032 -0.00036 0.00021
F26 -0.00781 0.00199 -0.00624
F27 -0.00099 -0.00083 0.00134
F28 -0.00046 -0.00147 -0.00009
F29 0.00312 0.00056 0.00039
F30 0.00098 0.00177 -0.00183
F31 0.00541 -0.00110 -0.00543
F32 -0.00015 0.00049 0.00013
F33 -0.00080 0.00038 -0.00104
F34 0.00132 0.00048 0.00067
F35 -0.00093 -0.00144 0.00109
F36 0.00119 -0.00167 -0.00040
Na1 -0.00050 -0.00187 0.00037
Na2 0.00000 0.00143 0.00077
Na3 0.00472 -0.00016 -0.00166
Na4 0.00055 -0.00110 -0.00002
Si1 0.00326 0.00258 -0.00422
Mn1 -0.05764 -0.00886 -0.05580
Se1 -0.00899 -0.00150 0.00122
Pt1 -0.00015 -0.00068 0.00436
Pt2 0.00245 0.00091 0.00067
Pb1 -0.00340 -0.00181 -0.00002
Pb2 0.00074 0.00304 0.00094
Pb3 0.00100 -0.00355 -0.00125
Pb4 -0.00341 -0.00261 0.00841

F24 moved by 0.00526 0.01405 0.00000; energy -118109.222937
C1 -0.00079 -0.00418 0.00154
F1 0.00013 -0.00051 0.00017
F2 -0.00004 0.00157 0.00060
F3 0.00057 -0.00028 -0.00054
F4 -0.00060 -0.00055 0.00067
F5 0.00082 0.00088 -0.00026
F6 -0.00151 -0.00353 -0.00913
F7 -0.00087 0.00036 -0.00022
F8 0.00979 0.00152 0.00707
F9 0.00024 0.00030 -0.00039
F10 -0.00129 0.00296 0.00105
F11 -0.00106 0.00020 -0.00043
F12 -0.00074 0.00148 0.00106
F13 -0.00323 0.00567 -0.00403
F14 0.00037 0.00008 0.00054
F15 -0.00123 0.00230 0.00009
F16 0.00321 0.00458 -0.00221
F17 0.00038 0.00018 0.00005
F18 -0.00106 -0.00011 -0.00144
F19 -0.00049 -0.00109 0.00027
F20 -0.00149 0.00098 -0.00005
F21 -0.00779 0.00018 -0.01399
F22 -0.00143 -0.00053 0.00153
F23 0.00024 -0.00001 0.00129
F24 -0.03419 -0.05620 -0.03836
F25 0.00101 0.00073 -0.00071
F26 0.00331 -0.00214 0.00163
F27 -0.00023 0.00049 -0.00022
F28 -0.00027 -0.00070 -0.00003
F29 0.00222 0.01112 0.01424
F30 0.00090 0.00195 -0.00164
F31 -0.00086 -0.00513 0.00540
F32 -0.00003 0.00103 0.00040
F33 -0.00040 0.00038 -0.00178
F34 0.00589 0.00630 0.00008
F35 -0.00013 -0.00123 0.00139
F36 0.00089 0.00018 0.00333
Na1 0.00082 -0.00243 0.00109
Na2 0.00042 -0.00036 -0.00084
Na3 -0.00143 0.00129 0.00141
Na4 0.00072 -0.00090 0.00070
Si1 0.00270 -0.00016 -0.00202
Mn1 0.02828 0.04273 0.04260
Se1 -0.00372 -0.01143 0.00077
Pt1 -0.00045 0.00410 -0.00059
Pt2 0.00107 -0.00015 0.00102
Pb1 -0.00084 0.00027 -0.00087
Pb2 -0.00340 -0.00633 0.00173
Pb3 0.00083 -0.00315 -0.00398
Pb4 0.00477 0.00719 -0.00797

F24 moved by -0.00526 -0.01405 0.00000; energy -118109.222929
C1 -0.00092 -0.00214 0.00325
F1 0.00113 -0.00049 -0.00068
F2 0.00005 -0.00050 0.00041
F3 -0.00004 -0.00067 -0.00023
F4 -0.00011 -0.00003 0.00163
F5 0.00067 0.00063 -0.00078
F6 0.00093 0.00231 0.00867
F7 -0.00061 -0.00015 -0.00063
F8 -0.00720 -0.00025 -0.00800
F9 -0.00035 -0.00021 -0.00058
F10 0.00497 0.00014 -0.00234
F11 -0.00079 0.00079 -0.00084
F12 0.00087 -0.00216 -0.00335
F13 0.00213 -0.00347 0.00261
F14 0.00022 0.00343 0.00110
F15 -0.00198 0.00327 -0.00016
F16 -0.00291 -0.00406 0.00474
F17 0.00068 -0.00030 0.00025
F18 0.00059 -0.00089 0.00094
F19 -0.00026 -0.00039 0.00026
F20 -0.00195 -0.00059 0.00038
F21 0.00615 -0.00021 0.01369
F22 -0.00134 -0.00180 0.00164
F23 0.00038 0.00052 0.00000
F24 0.03303 0.05746 0.03495
F25 0.00064 -0.00040 -0.00030
F26 -0.00180 0.00230 -0.00238
F27 -0.00089 -0.00075 0.00150
F28 -0.00047 -0.00186 -0.00005
F29 -0.00390 -0.00793 -0.01652
F30 0.00103 0.00157 -0.00197
F31 0.00193 0.00452 -0.00458
F32 -0.00016 0.00033 -0.00003
F33 -0.00026 0.00006 -0.00175
F34 -0.00273 -0.00427 0.00051
F35 -0.00077 -0.00137 0.00112
F36 0.00021 -0.00088 -0.00317
Na1 -0.00170 0.00157 0.00067
Na2 0.00021 0.00134 0.00094
Na3 0.00215 -0.00140 -0.00067
Na4 0.00070 -0.00031 -0.00085
Si1 0.00310 0.00354 -0.00472
Mn1 -0.02633 -0.04712 -0.03769
Se1 -0.00313 0.00580 0.00365
Pt1 -0.00233 0.00065 0.00132
Pt2 0.00194 0.00123 0.00131
Pb1 -0.00284 -0.00290 -0.00010
Pb2 0.00312 0.00640 0.00137
Pb3 0.00064 -0.00343 -0.00026
Pb4 -0.00165 -0.00708 0.00571

F24 moved by 0.00423 0.00019 0.01439; energy -118109.221315
C1 -0.00120 -0.00254 0.00115
F1 0.00240 0.00054 0.00348
F2 -0.00001 0.00103 0.00001
F3 0.00109 -0.00089 -0.00174
F4 -0.00091 -0.00067 0.00189
F5 0.00102 0.00069 0.00000
F6 -0.00939 -0.00272 0.01390
F7 -0.00064 -0.00009 -0.00024
F8 0.01294 0.00576 -0.00109
F9 0.00126 0.00107 -0.00048
F10 0.00052 0.00494 -0.00149
F11 -0.00267 0.00132 0.00047
F12 -0.00016 0.00070 -0.00068
F13 -0.00249 0.00386 -0.00401
F14 -0.00365 0.00777 0.00604
F15 -0.00029 0.00101 0.00211
F16 -0.00303 -0.00461 -0.00373
F17 0.00109 -0.00064 0.00103
F18 0.00129 -0.00314 0.00010
F19 -0.00523 -0.00059 0.00134
F20 -0.00187 -0.00020 -0.00012
F21 0.00512 -0.01275 0.00906
F22 -0.00145 -0.00097 0.00220
F23 0.00034 -0.00113 0.00268
F24 -0.08370 -0.01972 -0.26989
F25 -0.00204 -0.00683 0.01228
F26 0.00884 -0.00151 0.00222
F27 -0.00055 -0.00049 -0.00014
F28 -0.00021 -0.00071 0.00062
F29 -0.00036 0.01502 0.00069
F30 0.00087 0.00151 -0.00146
F31 0.00258 0.00400 0.02411
F32 0.00000 0.00035 0.00064
F33 -0.00143 0.00104 0.00144
F34 0.00351 0.00411 -0.00078
F35 0.00002 0.00035 0.00276
F36 -0.00031 0.00451 0.00080
Na1 0.00046 -0.00011 0.00347
Na2 0.00050 -0.00323 -0.00367
Na3 -0.00101 -0.00004 0.00356
Na4 0.00076 0.00204 -0.00060
Si1 0.00272 0.00238 -0.00310
Mn1 0.06665 0.01571 0.20502
Se1 -0.00166 -0.01469 0.01051
Pt1 -0.00341 0.00584 -0.00300
Pt2 0.00313 -0.00359 -0.00732
Pb1 0.00632 0.00122 -0.01238
Pb2 -0.00257 -0.00458 0.01045
Pb3 -0.00128 -0.00398 -0.00751
Pb4 0.00812 0.00357 -0.00060

F24 moved by -0.00423 -0.00019 -0.01439; energy -118109.221470
C1 -0.00051 -0.00376 0.00355
F1 -0.00115 -0.00150 -0.00388
F2 0.00003 0.00006 0.00098
F3 -0.00057 -0.00003 0.00098
F4 0.00019 0.00006 0.00039
F5 0.00048 0.00083 -0.00101
F6 0.00827 0.00130 -0.01407
F7 -0.00085 0.00029 -0.00059
F8 -0.01016 -0.00426 -0.00029
F9 -0.00137 -0.00093 -0.00053
F10 0.00305 -0.00180 0.00028
F11 0.00078 -0.00032 -0.00172
F12 0.00025 -0.00128 -0.00148
F13 0.00124 -0.00146 0.00239
F14 0.00417 -0.00429 -0.00432
F15 -0.00289 0.00450 -0.00213
F16 0.00314 0.00483 0.00639
F17 -0.00001 0.00051 -0.00074
F18 -0.00172 0.00216 -0.00058
F19 0.00454 -0.00086 -0.00075
F20 -0.00155 0.00059 0.00041
F21 -0.00675 0.01211 -0.00943
F22 -0.00131 -0.00135 0.00096
F23 0.00027 0.00162 -0.00134
F24 0.07562 0.01777 0.24677
F25 0.00370 0.00724 -0.01335
F26 -0.00747 0.00161 -0.00291
F27 -0.00056 0.00024 0.00137
F28 -0.00052 -0.00181 -0.00071
F29 -0.00142 -0.01177 -0.00373
F30 0.00106 0.00201 -0.00212
F31 -0.00124 -0.00432 -0.02172
F32 -0.00020 0.00100 -0.00025
F33 0.00078 -0.00058 -0.00505
F34 -0.00015 -0.00187 0.00137
F35 -0.00091 -0.00293 -0.00025
F36 0.00144 -0.00529 -0.00059
Na1 -0.00135 -0.00073 -0.00167
Na2 0.00015 0.00410 0.00371
Na3 0.00161 -0.00004 -0.00271
Na4 0.00067 -0.00319 0.00048
Si1 0.00304 0.00100 -0.00352
Mn1 -0.05768 -0.01694 -0.17988
Se1 -0.00522 0.00875 -0.00614
Pt1 0.00062 -0.00112 0.00356
Pt2 -0.00013 0.00458 0.00969
Pb1 -0.00979 -0.00370 0.01118
Pb2 0.00229 0.00452 -0.00709
Pb3 0.00269 -0.00257 0.00313
Pb4 -0.00463 -0.00308 -0.00304

F25 moved by 0.01500 0.00000 0.00001; energy -118109.223036
C1 -0.00032 -0.00183 0.00319
F1 0.00284 0.00005 -0.00144
F2 0.00009 0.00075 0.00054
F3 0.00032 -0.00097 -0.00206
F4 -0.00035 -0.00038 0.00124
F5 0.00054 0.00046 -0.00078
F6 0.00046 -0.00093 -0.00047
F7 -0.00111 -0.00035 -0.00055
F8 0.00070 0.00048 -0.00068
F9 -0.00597 0.00015 0.00831
F10 0.00210 0.00263 -0.00120
F11 -0.00039 0.00054 -0.00596
F12 0.00005 -0.00007 -0.00110
F13 -0.00105 0.00206 -0.00151
F14 -0.00012 0.00227 0.00192
F15 -0.00128 0.00278 0.00017
F16 -0.00085 -0.00163 -0.00026
F17 0.00069 0.00005 0.00025
F18 0.00120 0.00019 -0.00123
F19 0.00319 -0.00321 0.00409
F20 -0.00169 0.00020 0.00016
F21 -0.00089 0.00003 -0.00038
F22 -0.00118 -0.00121 0.00189
F23 0.00161 0.00026 0.00070
F24 0.00001 0.00044 -0.00469
F25 -0.05203 -0.00123 0.07113
F26 0.00103 -0.00005 -0.00062
F27 -0.00051 -0.00014 0.00053
F28 -0.00014 -0.00035 -0.00125
F29 -0.00033 0.00074 -0.00156
F30 0.00091 0.00169 -0.00192
F31 0.00081 -0.00028 0.00037
F32 -0.00021 0.00034 0.00017
F33 -0.01376 0.00082 -0.01407
F34 0.00188 0.00153 0.00011
F35 -0.00126 -0.00296 0.00328
F36 0.00067 0.00079 -0.00026
Na1 -0.00149 -0.00109 0.00241
Na2 -0.00350 0.00090 -0.00213
Na3 0.00056 0.00115 0.00096
Na4 0.00094 -0.00116 0.00003
Si1 0.00253 0.00161 -0.00354
Mn1 0.00089 -0.00094 0.00400
Se1 -0.00375 -0.00491 0.00376
Pt1 -0.00616 0.00228 0.00182
Pt2 0.07203 0.00170 -0.06175
Pb1 -0.00337 0.00060 -0.00102
Pb2 0.00162 -0.00018 0.00325
Pb3 0.00024 -0.00440 -0.00310
Pb4 0.00379 0.00062 -0.00075

F25 moved by -0.01500 0.00000 -0.00001; energy -118109.223010
C1 -0.00141 -0.00449 0.00155
F1 -0.00165 -0.00106 0.00099
F2 -0.00008 0.00031 0.00046
F3 0.00020 0.00005 0.00133
F4 -0.00037 -0.00022 0.00105
F5 0.00096 0.00106 -0.00025
F6 -0.00104 -0.00037 0.00005
F7 -0.00036 0.00054 -0.00030
F8 0.00171 0.00087 -0.00039
F9 0.00585 0.00002 -0.00948
F10 0.00147 0.00042 -0.00006
F11 -0.00135 0.00044 0.00441
F12 0.00003 -0.00056 -0.00110
F13 -0.00014 0.00025 -0.00001
F14 0.00069 0.00120 -0.00029
F15 -0.00192 0.00276 -0.00023
F16 0.00105 0.00198 0.00289
F17 0.00036 -0.00018 0.00005
F18 -0.00167 -0.00121 0.00078
F19 -0.00385 0.00168 -0.00346
F20 -0.00174 0.00019 0.00015
F21 -0.00092 -0.00003 -0.00008
F22 -0.00159 -0.00112 0.00127
F23 -0.00099 0.00024 0.00061
F24 -0.00100 0.00043 0.00157
F25 0.05404 0.00141 -0.07103
F26 0.00048 0.00017 -0.00012
F27 -0.00061 -0.00012 0.00074
F28 -0.00061 -0.00220 0.00112
F29 -0.00135 0.00208 -0.00127
F30 0.00102 0.00183 -0.00168
F31 0.00027 -0.00029 0.00049
F32 0.00001 0.00102 0.00021
F33 0.01286 -0.00039 0.01048
F34 0.00139 0.00060 0.00048
F35 0.00038 0.00036 -0.00075
F36 0.00045 -0.00146 0.00050
Na1 0.00063 0.00022 -0.00068
Na2 0.00419 0.00004 0.00226
Na3 0.00015 -0.00126 -0.00022
Na4 0.00048 -0.00003 -0.00016
Si1 0.00326 0.00177 -0.00315
Mn1 0.00131 -0.00291 0.00111
Se1 -0.00307 -0.00070 0.00065
Pt1 0.00341 0.00243 -0.00119
Pt2 -0.06935 -0.00059 0.06358
Pb1 -0.00026 -0.00317 0.00003
Pb2 -0.00191 0.00020 -0.00010
Pb3 0.00123 -0.00217 -0.00119
Pb4 -0.00065 -0.00020 -0.00163

F25 moved by 0.00526 0.01405 0.00000; energy -118109.223024
C1 0.00229 -0.00610 -0.00007
F1 0.00222 -0.00063 -0.00076
F2 0.00008 0.00062 0.00032
F3 0.00036 -0.00097 -0.00172
F4 -0.00019 0.00016 0.00136
F5 0.00030 0.00118 -0.00031
F6 0.00052 -0.00083 -0.00067
F7 -0.00243 0.00302 0.00126
F8 0.00047 0.00018 -0.00077
F9 -0.00169 -0.00024 -0.00080
F10 0.00233 0.00345 -0.00146
F11 0.00049 -0.00053 -0.00016
F12 -0.00008 0.00036 -0.00080
F13 -0.00114 0.00223 -0.00162
F14 0.00028 0.00403 0.00188
F15 -0.00152 0.00348 -0.00002
F16 -0.00143 -0.00390 -0.00024
F17 0.00072 0.00032 0.00009
F18 0.00035 -0.00182 -0.00054
F19 -0.00239 -0.00147 0.00035
F20 -0.00179 0.00036 -0.00015
F21 -0.00098 0.00044 -0.00053
F22 -0.00144 -0.00066 0.00138
F23 0.00102 -0.00054 0.00155
F24 0.00017 0.00081 -0.00964
F25 -0.01893 -0.04974 0.04368
F26 0.00121 -0.00048 -0.00032
F27 -0.00052 0.00016 0.00039
F28 0.00171 -0.00193 -0.00810
F29 -0.00043 0.00032 -0.00167
F30 0.00040 0.00170 -0.00095
F31 0.00037 -0.00071 -0.00077
F32 -0.00042 0.00214 0.00053
F33 -0.00393 -0.01534 -0.01174
F34 0.00244 0.00207 0.00030
F35 -0.00330 -0.00604 0.00740
F36 0.00088 0.00211 -0.00033
Na1 -0.00113 -0.00069 0.00204
Na2 -0.00031 0.00170 -0.00049
Na3 0.00049 0.00087 0.00086
Na4 0.00080 -0.00172 0.00056
Si1 0.00271 0.00052 -0.00268
Mn1 0.00214 -0.00035 0.00650
Se1 -0.00439 -0.00711 0.00403
Pt1 -0.00277 0.00557 0.00056
Pt2 0.02287 0.05281 -0.01368
Pb1 -0.00146 -0.00135 -0.00176
Pb2 0.00144 0.00068 0.00432
Pb3 -0.00072 -0.00640 -0.00359
Pb4 0.00432 0.01813 -0.01301

F25 moved by -0.00526 -0.01405 0.00000; energy -118109.223009
C1 -0.00397 -0.00022 0.00481
F1 -0.00100 -0.00035 0.00029
F2 -0.00007 0.00044 0.00067
F3 0.00016 0.00004 0.00097
F4 -0.00052 -0.00075 0.00093
F5 0.00119 0.00034 -0.00072
F6 -0.00110 -0.00047 0.00026
F7 0.00092 -0.00273 -0.00206
F8 0.00195 0.00118 -0.00031
F9 0.00156 0.00036 -0.00017
F10 0.00124 -0.00041 0.00021
F11 -0.00235 0.00152 -0.00111
F12 0.00017 -0.00099 -0.00140
F13 -0.00005 0.00006 0.00010
F14 0.00030 -0.00058 -0.00022
F15 -0.00168 0.00207 -0.00004
F16 0.00164 0.00429 0.00290
F17 0.00035 -0.00045 0.00020
F18 -0.00083 0.00082 0.00006
F19 0.00163 0.00003 0.00018
F20 -0.00165 0.00003 0.00047
F21 -0.00084 -0.00044 0.00008
F22 -0.00132 -0.00168 0.00178
F23 -0.00040 0.00104 -0.00025
F24 -0.00117 0.00005 0.00661
F25 0.02090 0.05036 -0.04638
F26 0.00029 0.00061 -0.00042
F27 -0.00060 -0.00042 0.00088
F28 -0.00231 -0.00048 0.00762
F29 -0.00125 0.00252 -0.00116
F30 0.00152 0.00182 -0.00264
F31 0.00071 0.00016 0.00165
F32 0.00022 -0.00077 -0.00015
F33 0.00321 0.01564 0.00815
F34 0.00083 0.00005 0.00029
F35 0.00246 0.00337 -0.00510
F36 0.00023 -0.00279 0.00058
Na1 0.00027 -0.00017 -0.00030
Na2 0.00094 -0.00075 0.00059
Na3 0.00022 -0.00099 -0.00012
Na4 0.00062 0.00052 -0.00069
Si1 0.00308 0.00288 -0.00401
Mn1 0.00006 -0.00352 -0.00144
Se1 -0.00242 0.00152 0.00038
Pt1 0.00002 -0.00086 0.00012
Pt2 -0.02019 -0.05166 0.01744
Pb1 -0.00218 -0.00125 0.00075
Pb2 -0.00175 -0.00067 -0.00119
Pb3 0.00218 -0.00017 -0.00069
Pb4 -0.00120 -0.01830 0.01160

F25 moved by 0.00423 0.00019 0.01439; energy -118109.221640
C1 0.00144 -0.00475 0.00248
F1 -0.00069 -0.00006 -0.00097
F2 -0.00019 -0.00005 0.00070
F3 0.00043 0.00042 0.00331
F4 -0.00058 -0.00067 0.00048
F5 0.00011 0.00086 -0.00104
F6 -0.00217 0.00019 0.00012
F7 -0.00166 0.00165 -0.00002
F8 0.00274 0.00131 0.00041
F9 0.00068 -0.00054 0.00502
F10 0.00090 -0.00144 0.00102
F11 -0.00419 0.00348 -0.00791
F12 0.00009 -0.00098 -0.00092
F13 0.00088 -0.00177 0.00175
F14 0.00093 -0.00033 -0.00256
F15 -0.00205 0.00257 -0.00069
F16 0.00227 0.00413 0.00963
F17 0.00038 -0.00056 -0.00033
F18 -0.00151 0.00085 0.00154
F19 0.00544 -0.00320 0.00158
F20 -0.00164 -0.00008 0.00059
F21 -0.00086 0.00012 0.00040
F22 -0.00124 -0.00204 0.00130
F23 0.00070 0.00046 -0.00030
F24 -0.00103 0.00049 0.01053
F25 0.05122 0.01956 -0.26019
F26 0.00023 0.00035 0.00087
F27 -0.00064 -0.00028 0.00110
F28 -0.00088 -0.00534 -0.00382
F29 -0.00237 0.00342 -0.00073
F30 0.00072 0.00190 -0.00164
F31 0.00141 0.00083 0.00282
F32 -0.00044 0.00128 0.00009
F33 -0.01682 -0.00237 0.03088
F34 0.00080 -0.00076 0.00134
F35 -0.00029 0.00103 0.00015
F36 0.00026 -0.00495 0.00173
Na1 0.00234 0.00149 -0.00378
Na2 -0.00044 0.00043 0.00173
Na3 -0.00005 -0.00358 -0.00211
Na4 0.00044 0.00131 -0.00055
Si1 0.00320 0.00336 -0.00366
Mn1 -0.00010 -0.00571 -0.00500
Se1 -0.00297 0.00385 -0.00377
Pt1 -0.00176 -0.00020 -0.00208
Pt2 -0.02944 -0.00535 0.21960
Pb1 -0.00117 -0.00288 0.00404
Pb2 -0.00556 0.00000 -0.00849
Pb3 0.00169 -0.00138 0.00186
Pb4 0.00139 -0.00618 0.00348

F25 moved by -0.00423 -0.00019 -0.01439; energy -118109.221579
C1 -0.00317 -0.00152 0.00235
F1 0.00197 -0.00092 0.00045
F2 0.00020 0.00114 0.00032
F3 0.00009 -0.00136 -0.00411
F4 -0.00013 0.00008 0.00183
F5 0.00138 0.00065 0.00000
F6 0.00158 -0.00151 -0.00051
F7 0.00019 -0.00145 -0.00084
F8 -0.00033 0.00003 -0.00148
F9 -0.00079 0.00067 -0.00617
F10 0.00268 0.00446 -0.00228
F11 0.00224 -0.00249 0.00689
F12 0.00000 0.00034 -0.00130
F13 -0.00207 0.00408 -0.00328
F14 -0.00034 0.00382 0.00416
F15 -0.00116 0.00298 0.00063
F16 -0.00208 -0.00381 -0.00685
F17 0.00068 0.00043 0.00064
F18 0.00102 -0.00185 -0.00203
F19 -0.00608 0.00165 -0.00101
F20 -0.00180 0.00048 -0.00025
F21 -0.00095 -0.00014 -0.00086
F22 -0.00152 -0.00030 0.00188
F23 -0.00009 0.00007 0.00156
F24 0.00005 0.00038 -0.01354
F25 -0.05581 -0.01920 0.27539
F26 0.00126 -0.00020 -0.00165
F27 -0.00048 0.00001 0.00018
F28 0.00005 0.00276 0.00397
F29 0.00071 -0.00060 -0.00208
F30 0.00121 0.00163 -0.00199
F31 -0.00032 -0.00137 -0.00186
F32 0.00024 0.00007 0.00028
F33 0.01668 0.00284 -0.03524
F34 0.00246 0.00289 -0.00076
F35 -0.00066 -0.00361 0.00250
F36 0.00084 0.00423 -0.00150
Na1 -0.00324 -0.00239 0.00556
Na2 0.00103 0.00052 -0.00167
Na3 0.00077 0.00352 0.00285
Na4 0.00097 -0.00250 0.00038
Si1 0.00259 0.00002 -0.00311
Mn1 0.00227 0.00188 0.00998
Se1 -0.00383 -0.00941 0.00820
Pt1 -0.00102 0.00490 0.00290
Pt2 0.03847 0.00715 -0.23409
Pb1 -0.00242 0.00024 -0.00507
Pb2 0.00532 -0.00003 0.01162
Pb3 -0.00022 -0.00516 -0.00612
Pb4 0.00156 0.00576 -0.00488

F26 moved by 0.01500 0.00000 0.00001; energy -118109.223088
C1 -0.00067 -0.00388 0.00265
F1 -0.00035 0.00285 -0.00057
F2 0.00012 0.00060 0.00056
F3 0.00007 -0.00417 0.00186
F4 -0.00033 -0.00034 0.00110
F5 0.00066 0.00078 -0.00058
F6 -0.00029 -0.00076 0.00030
F7 -0.00094 0.00032 -0.00039
F8 0.00367 0.00079 -0.00152
F9 -0.00005 0.00007 -0.00049
F10 0.00301 0.00191 -0.00084
F11 -0.00082 0.00055 -0.00037
F12 0.00045 -0.00075 -0.00124
F13 -0.00028 0.00062 -0.00055
F14 0.00055 0.00114 0.00041
F15 -0.00161 0.00269 0.00000
F16 0.00076 0.00086 0.00188
F17 0.00063 -0.00009 0.00010
F18 -0.00336 0.00401 -0.00576
F19 0.00164 -0.00642 0.00577
F20 -0.00184 0.00013 0.00017
F21 -0.00061 -0.00040 -0.00005
F22 -0.00136 -0.00136 0.00181
F23 -0.01654 -0.00225 0.00379
F24 0.00806 0.00000 0.00461
F25 0.00111 0.00058 -0.00116
F26 -0.04517 0.03337 -0.02693
F27 -0.00077 0.00003 0.00056
F28 -0.00035 -0.00129 -0.00002
F29 -0.00045 0.00187 -0.00124
F30 0.00101 0.00195 -0.00195
F31 0.00070 -0.00007 0.00167
F32 0.00005 0.00117 0.00023
F33 -0.00050 0.00014 -0.00189
F34 0.00155 0.00081 0.00040
F35 -0.00046 -0.00133 0.00113
F36 0.00209 -0.00215 0.00037
Na1 -0.00022 -0.00130 0.00075
Na2 0.00057 0.00000 -0.00047
Na3 0.00310 0.00004 -0.00277
Na4 0.00071 -0.00049 -0.00016
Si1 0.00293 0.00172 -0.00339
Mn1 -0.00182 -0.00280 -0.00161
Se1 -0.00589 -0.00087 0.00114
Pt1 0.05727 -0.02430 0.02117
Pt2 0.00122 0.00067 0.00128
Pb1 -0.00153 -0.00148 -0.00154
Pb2 -0.00119 0.00075 0.00204
Pb3 0.00043 -0.00251 -0.00171
Pb4 -0.00500 -0.00154 0.00142

F26 moved by -0.01500 0.00000 -0.00001; energy -118109.223070
C1 -0.00104 -0.00243 0.00212
F1 0.00156 -0.00382 0.00003
F2 -0.00011 0.00047 0.00045
F3 0.00048 0.00334 -0.00265
F4 -0.00038 -0.00026 0.00119
F5 0.00082 0.00074 -0.00045
F6 -0.00031 -0.00055 -0.00071
F7 -0.00054 -0.00012 -0.00045
F8 -0.00128 0.00056 0.00046
F9 -0.00006 0.00003 -0.00049
F10 0.00055 0.00113 -0.00042
F11 -0.00104 0.00046 -0.00089
F12 -0.00036 0.00011 -0.00098
F13 -0.00091 0.00168 -0.00098
F14 0.00002 0.00232 0.00122
F15 -0.00158 0.00285 -0.00006
F16 -0.00057 -0.00049 0.00078
F17 0.00043 -0.00004 0.00020
F18 0.00292 -0.00478 0.00519
F19 -0.00250 0.00514 -0.00556
F20 -0.00160 0.00026 0.00015
F21 -0.00120 0.00039 -0.00040
F22 -0.00140 -0.00098 0.00137
F23 0.01726 0.00278 -0.00246
F24 -0.00876 0.00084 -0.00747
F25 0.00056 -0.00020 0.00009
F26 0.04583 -0.03246 0.02552
F27 -0.00035 -0.00030 0.00072
F28 -0.00038 -0.00126 -0.00007
F29 -0.00123 0.00097 -0.00159
F30 0.00092 0.00157 -0.00166
F31 0.00037 -0.00048 -0.00076
F32 -0.00025 0.00018 0.00015
F33 -0.00016 0.00030 -0.00167
F34 0.00172 0.00132 0.00019
F35 -0.00044 -0.00126 0.00138
F36 -0.00095 0.00144 -0.00014
Na1 -0.00066 0.00042 0.00101
Na2 0.00008 0.00093 0.00052
Na3 -0.00234 -0.00015 0.00352
Na4 0.00071 -0.00070 0.00002
Si1 0.00287 0.00168 -0.00334
Mn1 0.00404 -0.00105 0.00661
Se1 -0.00092 -0.00470 0.00329
Pt1 -0.05952 0.02779 -0.01955
Pt2 0.00178 0.00037 0.00107
Pb1 -0.00212 -0.00111 0.00052
Pb2 0.00090 -0.00077 0.00112
Pb3 0.00102 -0.00401 -0.00258
Pb4 0.00809 0.00172 -0.00357

F26 moved by 0.00526 0.01405 0.00000; energy -118109.222142
C1 -0.00274 -0.01040 0.00016
F1 0.00234 -0.00549 0.00103
F2 -0.00003 0.00161 0.00028
F3 -0.00184 0.00338 -0.00135
F4 -0.00043 -0.00007 0.00011
F5 0.00220 0.00209 0.00085
F6 -0.00079 -0.00096 -0.00101
F7 -0.00134 0.00142 0.00015
F8 0.00253 -0.00016 -0.00126
F9 -0.00014 0.00008 -0.00088
F10 0.00331 0.00248 -0.00067
F11 -0.00175 -0.00060 -0.00135
F12 -0.00065 0.00149 0.00019
F13 -0.00117 0.00256 -0.00124
F14 0.00090 0.00193 0.00109
F15 -0.00246 0.00304 -0.00007
F16 0.00025 -0.00029 0.00167
F17 0.00092 0.00045 -0.00086
F18 -0.00116 0.00110 -0.00288
F19 -0.00132 -0.00844 0.00507
F20 -0.00200 0.00110 -0.00034
F21 -0.00074 -0.00036 -0.00047
F22 -0.00128 0.00028 0.00017
F23 -0.00844 0.00754 -0.02146
F24 0.00065 -0.00128 -0.00041
F25 0.00083 -0.00020 -0.00043
F26 0.01675 -0.18979 0.12588
F27 -0.00057 0.00262 -0.00205
F28 -0.00074 -0.00135 -0.00043
F29 -0.00064 0.00044 -0.00137
F30 0.00138 0.00292 -0.00200
F31 0.00043 -0.00073 -0.00050
F32 0.00070 0.00480 0.00101
F33 -0.00044 -0.00007 -0.00182
F34 0.00182 0.00255 0.00035
F35 -0.00051 -0.00208 0.00067
F36 -0.00132 0.00119 0.00049
Na1 -0.00097 -0.00172 -0.00005
Na2 -0.00100 0.00179 0.00309
Na3 0.00076 0.00244 0.00225
Na4 0.00075 -0.00100 0.00038
Si1 0.00271 -0.00277 0.00096
Mn1 0.00058 -0.00023 0.00404
Se1 -0.00200 -0.00847 0.00259
Pt1 -0.00744 0.18819 -0.10715
Pt2 0.00261 0.00153 0.00253
Pb1 -0.00188 0.00050 -0.00088
Pb2 0.00093 -0.00045 0.00069
Pb3 0.00175 -0.00649 -0.00232
Pb4 0.00069 0.00375 -0.00246

F26 moved by -0.00526 -0.01405 0.00000; energy -118109.222164
C1 0.00103 0.00414 0.00459
F1 -0.00103 0.00443 -0.00143
F2 0.00004 -0.00056 0.00072
F3 0.00227 -0.00417 0.00053
F4 -0.00028 -0.00052 0.00219
F5 -0.00072 -0.00059 -0.00189
F6 0.00021 -0.00034 0.00058
F7 -0.00012 -0.00123 -0.00100
F8 -0.00011 0.00151 0.00017
F9 0.00004 0.00002 -0.00010
F10 0.00025 0.00058 -0.00059
F11 -0.00012 0.00160 0.00008
F12 0.00073 -0.00212 -0.00240
F13 -0.00002 -0.00025 -0.00029
F14 -0.00032 0.00157 0.00055
F15 -0.00075 0.00252 0.00001
F16 -0.00006 0.00062 0.00097
F17 0.00014 -0.00058 0.00116
F18 0.00071 -0.00194 0.00226
F19 0.00057 0.00688 -0.00442
F20 -0.00143 -0.00072 0.00065
F21 -0.00108 0.00037 0.00001
F22 -0.00148 -0.00261 0.00299
F23 0.00876 -0.00683 0.02214
F24 -0.00168 0.00213 -0.00269
F25 0.00084 0.00055 -0.00060
F26 -0.01278 0.18221 -0.11861
F27 -0.00055 -0.00290 0.00335
F28 0.00000 -0.00121 0.00034
F29 -0.00103 0.00238 -0.00147
F30 0.00055 0.00060 -0.00159
F31 0.00064 0.00017 0.00136
F32 -0.00091 -0.00352 -0.00066
F33 -0.00022 0.00050 -0.00174
F34 0.00146 -0.00043 0.00025
F35 -0.00039 -0.00052 0.00184
F36 0.00245 -0.00186 -0.00025
Na1 0.00010 0.00086 0.00181
Na2 0.00163 -0.00082 -0.00297
Na3 -0.00004 -0.00257 -0.00152
Na4 0.00067 -0.00020 -0.00051
Si1 0.00307 0.00617 -0.00768
Mn1 0.00163 -0.00362 0.00109
Se1 -0.00482 0.00285 0.00183
Pt1 0.00255 -0.17600 0.10049
Pt2 0.00040 -0.00046 -0.00016
Pb1 -0.00177 -0.00312 -0.00013
Pb2 -0.00122 0.00051 0.00248
Pb3 -0.00029 -0.00011 -0.00196
Pb4 0.00251 -0.00352 0.00022

F26 moved by 0.00423 0.00019 0.01439; energy -118109.222172
C1 0.00014 -0.00212 0.00468
F1 0.00136 -0.00147 0.00007
F2 0.00002 -0.00016 0.00086
F3 -0.00055 0.00536 -0.00917
F4 -0.00008 -0.00024 0.00280
F5 0.00005 0.00038 -0.00120
F6 0.00066 -0.00108 0.00245
F7 -0.00085 0.00005 -0.00069
F8 -0.00033 0.00166 0.00017
F9 0.00009 0.00010 0.00008
F10 0.00146 0.00094 -0.00121
F11 0.00025 0.00101 0.00068
F12 0.00071 -0.00164 -0.00270
F13 -0.00046 0.00083 -0.00104
F14 -0.00006 0.00109 0.00067
F15 -0.00077 0.00255 0.00069
F16 -0.00019 0.00021 -0.00005
F17 0.00010 -0.00053 0.00162
F18 -0.00323 0.00328 -0.00492
F19 0.00234 -0.00251 0.00291
F20 -0.00147 -0.00054 0.00082
F21 -0.00080 -0.00085 0.00014
F22 -0.00150 -0.00243 0.00334
F23 -0.00125 -0.02413 0.00714
F24 0.00746 0.00028 0.00109
F25 0.00066 0.00042 0.00065
F26 -0.03596 0.13693 -0.16374
F27 -0.00064 -0.00350 0.00332
F28 0.00008 -0.00063 0.00060
F29 -0.00024 0.00264 -0.00106
F30 0.00100 0.00181 -0.00253
F31 0.00068 0.00022 0.00332
F32 -0.00019 0.00059 -0.00005
F33 -0.00091 0.00144 0.00081
F34 0.00160 0.00057 -0.00026
F35 -0.00026 -0.00039 0.00260
F36 0.00065 -0.00047 -0.00144
Na1 -0.00066 -0.00242 0.00177
Na2 0.00168 -0.00084 -0.00393
Na3 -0.00182 -0.00065 0.01037
Na4 0.00067 -0.00023 -0.00080
Si1 0.00317 0.00596 -0.00863
Mn1 -0.00077 -0.00264 -0.00375
Se1 -0.00457 0.00080 0.00535
Pt1 0.03561 -0.11300 0.15376
Pt2 0.00051 -0.00078 -0.00346
Pb1 -0.00266 -0.00250 -0.00504
Pb2 -0.00025 -0.00166 0.00287
Pb3 -0.00008 -0.00041 -0.00340
Pb4 -0.00041 -0.00143 0.00341

F26 moved by -0.00423 -0.00019 -0.01439; energy -118109.222153
C1 -0.00186 -0.00423 0.00006
F1 -0.00013 0.00056 -0.00061
F2 0.00000 0.00121 0.00013
F3 0.00105 -0.00644 0.00848
F4 -0.00063 -0.00035 -0.00049
F5 0.00145 0.00115 0.00018
F6 -0.00121 -0.00023 -0.00283
F7 -0.00063 0.00016 -0.00015
F8 0.00274 -0.00030 -0.00126
F9 -0.00021 0.00001 -0.00107
F10 0.00213 0.00212 -0.00007
F11 -0.00211 -0.00001 -0.00194
F12 -0.00063 0.00102 0.00049
F13 -0.00073 0.00148 -0.00049
F14 0.00063 0.00240 0.00099
F15 -0.00243 0.00301 -0.00075
F16 0.00038 0.00013 0.00267
F17 0.00096 0.00040 -0.00132
F18 0.00280 -0.00440 0.00448
F19 -0.00320 0.00118 -0.00249
F20 -0.00195 0.00093 -0.00051
F21 -0.00101 0.00084 -0.00060
F22 -0.00126 0.00010 -0.00018
F23 0.00193 0.02526 -0.00582
F24 -0.00829 0.00058 -0.00417
F25 0.00099 -0.00007 -0.00166
F26 0.03888 -0.14544 0.16750
F27 -0.00048 0.00319 -0.00202
F28 -0.00082 -0.00192 -0.00069
F29 -0.00142 0.00020 -0.00178
F30 0.00093 0.00171 -0.00107
F31 0.00040 -0.00078 -0.00242
F32 -0.00001 0.00077 0.00043
F33 0.00024 -0.00098 -0.00433
F34 0.00168 0.00156 0.00085
F35 -0.00064 -0.00219 -0.00007
F36 0.00045 -0.00018 0.00167
Na1 -0.00022 0.00152 0.00001
Na2 -0.00105 0.00179 0.00403
Na3 0.00216 0.00042 -0.00840
Na4 0.00075 -0.00096 0.00066
Si1 0.00261 -0.00254 0.00190
Mn1 0.00291 -0.00121 0.00881
Se1 -0.00226 -0.00643 -0.00088
Pt1 -0.03952 0.12596 -0.15884
Pt2 0.00251 0.00182 0.00577
Pb1 -0.00099 -0.00009 0.00397
Pb2 -0.00004 0.00167 0.00034
Pb3 0.00155 -0.00618 -0.00090
Pb4 0.00360 0.00166 -0.00564

F27 moved by 0.01500 0.00000 0.00001; energy -118109.222800
C1 -0.00063 -0.00304 0.00149
F1 0.00075 -0.00046 -0.00023
F2 -0.00736 0.01537 0.00076
F3 0.00046 -0.00053 -0.00048
F4 -0.00690 -0.00097 0.01453
F5 0.00087 0.00075 -0.00024
F6 0.00363 0.00322 0.00117
F7 -0.00083 0.00014 -0.00036
F8 0.00255 -0.00016 -0.00070
F9 0.00029 -0.00055 -0.00021
F10 0.00416 0.00232 -0.00096
F11 -0.00088 0.00066 -0.00056
F12 0.00051 -0.00042 -0.00185
F13 0.00103 0.00067 -0.00034
F14 -0.00046 0.00128 0.00103
F15 -0.00032 0.00246 -0.00034
F16 -0.00036 -0.00020 0.00052
F17 0.02583 0.01821 -0.03590
F18 -0.00021 -0.00044 -0.00021
F19 -0.00040 -0.00070 0.00038
F20 0.02309 -0.03449 0.01773
F21 0.00078 -0.00059 -0.00015
F22 -0.00483 -0.00078 0.00153
F23 0.00029 0.00042 0.00053
F24 -0.00007 0.00063 -0.00166
F25 0.00088 0.00021 -0.00062
F26 0.00054 0.00014 -0.00040
F27 -0.08215 0.00089 0.00310
F28 0.00033 -0.00070 -0.00010
F29 -0.00095 0.00178 -0.00142
F30 0.00082 0.00162 -0.00139
F31 0.00098 -0.00031 0.00066
F32 -0.00011 0.00060 0.00029
F33 -0.00025 0.00027 -0.00177
F34 0.00310 0.00065 -0.00074
F35 -0.00072 -0.00156 0.00108
F36 0.00064 -0.00039 -0.00101
Na1 -0.00089 -0.00127 0.00046
Na2 0.00048 0.00041 0.00001
Na3 0.00198 -0.00326 0.00037
Na4 -0.00417 -0.00117 -0.00074
Si1 0.05003 0.00312 -0.00581
Mn1 -0.00351 -0.00215 0.00313
Se1 -0.00962 -0.00383 0.00466
Pt1 -0.00145 0.00227 0.00047
Pt2 0.00092 0.00062 0.00092
Pb1 -0.00245 -0.00223 -0.00233
Pb2 0.00119 0.00318 0.00337
Pb3 0.00199 -0.00216 0.00304
Pb4 0.00142 0.00037 -0.00071

F27 moved by -0.01500 0.00000 -0.00001; energy -118109.222818
C1 -0.00107 -0.00326 0.00328
F1 0.00049 -0.00053 -0.00026
F2 0.00756 -0.01399 0.00024
F3 0.00005 -0.00040 -0.00029
F4 0.00600 0.00039 -0.01256
F5 0.00061 0.00077 -0.00080
F6 -0.00415 -0.00444 -0.00153
F7 -0.00065 0.00006 -0.00049
F8 -0.00015 0.00152 -0.00038
F9 -0.00040 0.00065 -0.00077
F10 -0.00058 0.00073 -0.00031
F11 -0.00098 0.00033 -0.00070
F12 -0.00042 -0.00021 -0.00036
F13 -0.00221 0.00163 -0.00118
F14 0.00105 0.00220 0.00060
F15 -0.00288 0.00309 0.00029
F16 0.00055 0.00056 0.00212
F17 -0.02526 -0.01880 0.03710
F18 -0.00025 -0.00056 -0.00027
F19 -0.00034 -0.00076 0.00016
F20 -0.02606 0.03400 -0.01696
F21 -0.00260 0.00060 -0.00031
F22 0.00207 -0.00152 0.00160
F23 0.00032 0.00010 0.00075
F24 -0.00092 0.00024 -0.00142
F25 0.00078 0.00015 -0.00042
F26 0.00096 0.00001 -0.00037
F27 0.08085 -0.00126 -0.00169
F28 -0.00107 -0.00185 0.00001
F29 -0.00073 0.00107 -0.00141
F30 0.00111 0.00190 -0.00222
F31 0.00009 -0.00024 0.00023
F32 -0.00009 0.00075 0.00009
F33 -0.00041 0.00018 -0.00177
F34 0.00018 0.00145 0.00132
F35 -0.00018 -0.00104 0.00144
F36 0.00047 -0.00028 0.00124
Na1 -0.00001 0.00038 0.00128
Na2 0.00015 0.00053 0.00009
Na3 -0.00120 0.00295 0.00037
Na4 0.00559 -0.00002 0.00060
Si1 -0.04415 0.00148 -0.00207
Mn1 0.00570 -0.00174 0.00194
Se1 0.00279 -0.00175 -0.00021
Pt1 -0.00131 0.00243 0.00025
Pt2 0.00209 0.00043 0.00143
Pb1 -0.00115 -0.00030 0.00133
Pb2 -0.00143 -0.00319 -0.00022
Pb3 -0.00056 -0.00441 -0.00731
Pb4 0.00173 -0.00016 -0.00149

F27 moved by 0.00526 0.01405 0.00000; energy -118109.221582
C1 -0.00005 -0.00067 0.00188
F1 0.00056 -0.00022 -0.00010
F2 0.00804 0.06201 0.00131
F3 -0.00056 0.00062 0.00083
F4 -0.00304 -0.00889 0.00470
F5 0.00054 0.00041 -0.00051
F6 0.00779 0.00456 0.00277
F7 -0.00073 -0.00019 -0.00040
F8 0.00080 0.00305 -0.00097
F9 -0.00077 0.00088 -0.00087
F10 0.00106 0.00077 -0.00067
F11 -0.00125 0.00104 -0.00060
F12 0.00006 -0.00095 -0.00156
F13 0.00084 -0.00078 0.00117
F14 -0.00061 0.00053 0.00067
F15 -0.00032 0.00172 -0.00045
F16 0.00050 0.00146 0.00252
F17 0.02388 0.00587 -0.02912
F18 0.00009 0.00000 -0.00003
F19 -0.00037 -0.00053 0.00017
F20 -0.02145 0.00844 -0.00904
F21 -0.00062 -0.00091 0.00011
F22 -0.00208 0.00068 -0.00370
F23 0.00014 0.00195 -0.00080
F24 0.00031 0.00088 -0.00214
F25 0.00084 0.00049 -0.00070
F26 0.00084 0.00280 -0.00375
F27 -0.02818 -0.24950 0.13275
F28 0.00033 0.00118 -0.00040
F29 -0.00110 0.00543 -0.00183
F30 0.00060 0.00114 -0.00108
F31 0.00091 0.00013 0.00143
F32 -0.00031 -0.00051 0.00012
F33 -0.00034 0.00179 -0.00174
F34 0.00027 -0.00038 0.00084
F35 -0.00028 0.00139 0.00302
F36 0.00087 -0.00105 -0.00046
Na1 -0.00272 -0.00316 -0.00081
Na2 0.00041 -0.00103 0.00072
Na3 -0.00222 0.02611 -0.00161
Na4 -0.00032 0.00057 -0.00014
Si1 0.02013 0.15074 -0.09723
Mn1 -0.00342 -0.00582 0.00304
Se1 -0.00432 0.00292 0.00135
Pt1 -0.00114 -0.00173 0.00235
Pt2 0.00169 -0.00436 0.00091
Pb1 -0.00214 0.00023 -0.00315
Pb2 0.00476 -0.00742 -0.00196
Pb3 0.00088 -0.00092 0.00329
Pb4 0.00119 -0.00079 -0.00016

F27 moved by -0.00526 -0.01405 0.00000; energy -118109.221551
C1 -0.00165 -0.00564 0.00287
F1 0.00068 -0.00078 -0.00040
F2 -0.00839 -0.06354 -0.00035
F3 0.00107 -0.00155 -0.00160
F4 0.00219 0.00826 -0.00304
F5 0.00095 0.00111 -0.00052
F6 -0.00817 -0.00572 -0.00309
F7 -0.00075 0.00039 -0.00044
F8 0.00161 -0.00169 -0.00011
F9 0.00065 -0.00076 -0.00011
F10 0.00252 0.00228 -0.00059
F11 -0.00061 -0.00005 -0.00065
F12 0.00003 0.00032 -0.00065
F13 -0.00202 0.00310 -0.00269
F14 0.00119 0.00292 0.00095
F15 -0.00288 0.00383 0.00039
F16 -0.00031 -0.00111 0.00012
F17 -0.02312 -0.00588 0.02987
F18 -0.00055 -0.00101 -0.00046
F19 -0.00037 -0.00094 0.00036
F20 0.01802 -0.00774 0.00936
F21 -0.00118 0.00085 -0.00056
F22 -0.00066 -0.00297 0.00688
F23 0.00047 -0.00142 0.00208
F24 -0.00128 -0.00002 -0.00095
F25 0.00082 -0.00012 -0.00034
F26 0.00067 -0.00264 0.00295
F27 0.02729 0.25762 -0.14167
F28 -0.00106 -0.00370 0.00031
F29 -0.00056 -0.00262 -0.00100
F30 0.00133 0.00238 -0.00252
F31 0.00017 -0.00069 -0.00052
F32 0.00011 0.00187 0.00026
F33 -0.00033 -0.00133 -0.00178
F34 0.00298 0.00253 -0.00024
F35 -0.00062 -0.00397 -0.00049
F36 0.00025 0.00037 0.00071
Na1 0.00186 0.00227 0.00259
Na2 0.00023 0.00197 -0.00063
Na3 0.00250 -0.02367 0.00217
Na4 0.00175 -0.00176 0.00000
Si1 -0.01352 -0.15611 0.10096
Mn1 0.00552 0.00202 0.00205
Se1 -0.00248 -0.00849 0.00306
Pt1 -0.00161 0.00641 -0.00160
Pt2 0.00133 0.00537 0.00140
Pb1 -0.00144 -0.00272 0.00212
Pb2 -0.00509 0.00737 0.00512
Pb3 0.00053 -0.00566 -0.00754
Pb4 0.00195 0.00103 -0.00203

F27 moved by 0.00423 0.00019 0.01439; energy -118109.221911
C1 -0.00153 -0.00500 -0.00406
F1 0.00114 0.00020 0.00086
F2 -0.00085 0.01100 -0.00744
F3 0.00040 -0.00048 -0.00032
F4 0.01037 -0.00391 0.05967
F5 0.00208 0.00102 0.00153
F6 0.00164 0.00137 -0.00179
F7 -0.00135 0.00052 0.00051
F8 0.00273 -0.00014 -0.00120
F9 0.00002 -0.00047 -0.00082
F10 0.00324 0.00179 0.00001
F11 -0.00105 0.00111 -0.00082
F12 -0.00022 0.00032 0.00023
F13 -0.00046 0.00220 -0.00220
F14 -0.00027 0.00339 0.00309
F15 -0.00183 0.00326 0.00043
F16 -0.00021 0.00013 0.00081
F17 -0.01926 -0.01079 0.00979
F18 -0.00024 -0.00035 -0.00002
F19 -0.00021 -0.00030 0.00127
F20 0.01778 -0.02377 0.00311
F21 -0.00043 0.00021 -0.00125
F22 -0.00249 -0.00544 0.00249
F23 0.00051 -0.00116 0.00226
F24 -0.00104 -0.00014 -0.00212
F25 0.00075 -0.00002 -0.00006
F26 0.00061 -0.00260 0.00229
F27 -0.02090 0.14121 -0.20721
F28 -0.00053 -0.00217 0.00013
F29 -0.00077 0.00130 -0.00178
F30 0.00061 0.00154 0.00026
F31 0.00072 -0.00025 -0.00088
F32 0.00015 0.00142 0.00125
F33 -0.00030 -0.00008 -0.00254
F34 -0.00023 0.00288 0.00058
F35 -0.00062 -0.00107 0.00064
F36 0.00050 -0.00027 0.00224
Na1 -0.00067 -0.00105 0.00137
Na2 0.00028 0.00128 -0.00037
Na3 0.00055 0.00160 0.00266
Na4 -0.00026 -0.00092 0.00106
Si1 0.01422 -0.10728 0.14165
Mn1 -0.00052 -0.00132 0.00617
Se1 -0.00183 -0.00479 0.00114
Pt1 -0.00198 0.00454 -0.00327
Pt2 0.00144 0.00136 0.00171
Pb1 -0.00641 -0.00796 -0.00407
Pb2 0.00050 0.00108 0.00532
Pb3 0.00426 -0.00331 -0.00893
Pb4 0.00200 0.00021 -0.00337

F27 moved by -0.00423 -0.00019 -0.01439; energy -118109.221937
C1 -0.00019 -0.00127 0.00885
F1 0.00011 -0.00118 -0.00134
F2 0.00098 -0.00938 0.00855
F3 0.00011 -0.00044 -0.00043
F4 -0.01067 0.00315 -0.05496
F5 -0.00059 0.00049 -0.00256
F6 -0.00224 -0.00268 0.00136
F7 -0.00012 -0.00033 -0.00136
F8 -0.00034 0.00149 0.00013
F9 -0.00013 0.00058 -0.00016
F10 0.00030 0.00126 -0.00127
F11 -0.00082 -0.00010 -0.00045
F12 0.00031 -0.00095 -0.00245
F13 -0.00072 0.00010 0.00069
F14 0.00083 0.00011 -0.00143
F15 -0.00137 0.00229 -0.00051
F16 0.00041 0.00023 0.00185
F17 0.02020 0.01061 -0.00973
F18 -0.00022 -0.00065 -0.00046
F19 -0.00053 -0.00116 -0.00073
F20 -0.02102 0.02385 -0.00294
F21 -0.00140 -0.00021 0.00080
F22 -0.00029 0.00310 0.00063
F23 0.00010 0.00169 -0.00097
F24 0.00005 0.00101 -0.00093
F25 0.00092 0.00038 -0.00099
F26 0.00089 0.00276 -0.00307
F27 0.02006 -0.13167 0.20024
F28 -0.00020 -0.00039 -0.00022
F29 -0.00091 0.00154 -0.00105
F30 0.00133 0.00197 -0.00387
F31 0.00036 -0.00031 0.00175
F32 -0.00035 -0.00007 -0.00088
F33 -0.00035 0.00052 -0.00101
F34 0.00353 -0.00079 0.00001
F35 -0.00028 -0.00154 0.00186
F36 0.00063 -0.00041 -0.00199
Na1 -0.00023 0.00016 0.00036
Na2 0.00036 -0.00033 0.00048
Na3 0.00017 -0.00188 -0.00195
Na4 0.00167 -0.00028 -0.00119
Si1 -0.00933 0.10111 -0.14214
Mn1 0.00275 -0.00251 -0.00112
Se1 -0.00499 -0.00078 0.00324
Pt1 -0.00077 0.00014 0.00398
Pt2 0.00157 -0.00030 0.00066
Pb1 0.00273 0.00529 0.00308
Pb2 -0.00073 -0.00110 -0.00221
Pb3 -0.00274 -0.00323 0.00470
Pb4 0.00115 -0.00001 0.00116

F28 moved by 0.01500 0.00000 0.00001; energy -118109.223014
C1 -0.00152 -0.00232 0.00347
F1 0.00070 -0.00052 -0.00034
F2 0.00091 0.00040 -0.00027
F3 0.00015 -0.00044 -0.00013
F4 0.00078 0.00080 0.00096
F5 0.00088 0.00060 -0.00072
F6 -0.00067 -0.00063 -0.00022
F7 -0.00030 -0.00048 -0.00142
F8 0.00149 0.00071 -0.00029
F9 0.00058 0.00857 0.00059
F10 0.00182 0.00167 -0.00053
F11 -0.00588 -0.00525 -0.00216
F12 0.00001 -0.00023 -0.00039
F13 -0.00073 0.00089 -0.00038
F14 0.00284 0.00549 0.00113
F15 -0.00398 0.00290 -0.00063
F16 0.00032 0.00049 0.00180
F17 0.00364 0.00350 -0.00160
F18 -0.00011 -0.00047 -0.00024
F19 -0.00044 -0.00072 0.00028
F20 0.00052 -0.00005 0.00035
F21 -0.00100 0.00009 -0.00014
F22 0.00205 0.00039 0.00044
F23 0.00083 -0.00074 0.00159
F24 -0.00040 0.00051 -0.00140
F25 0.00107 0.00221 -0.00110
F26 0.00077 -0.00034 0.00010
F27 0.00014 0.00035 0.00025
F28 -0.05384 -0.05404 -0.01270
F29 -0.00054 0.00100 -0.00149
F30 0.00113 0.00180 -0.00209
F31 0.00096 -0.00006 0.00047
F32 -0.00008 0.00039 0.00011
F33 -0.00124 -0.00209 -0.00071
F34 0.00139 0.00066 0.00053
F35 -0.01662 0.00721 0.00205
F36 0.00056 0.00000 0.00161
Na1 -0.00026 -0.00001 0.00143
Na2 -0.00205 0.00168 0.00003
Na3 0.00053 -0.00042 -0.00072
Na4 0.00473 -0.00746 0.00538
Si1 -0.00301 -0.00058 -0.00055
Mn1 0.00067 -0.00186 0.00210
Se1 -0.00343 -0.00258 0.00075
Pt1 -0.00154 0.00342 -0.00051
Pt2 0.06860 0.04696 0.00989
Pb1 -0.00098 -0.00188 0.00072
Pb2 -0.00112 0.00029 -0.00016
Pb3 0.00007 -0.00883 -0.00441
Pb4 0.00156 -0.00110 -0.00071

F28 moved by -0.01500 0.00000 -0.00001; energy -118109.223028
C1 -0.00022 -0.00399 0.00127
F1 0.00055 -0.00047 -0.00014
F2 -0.00090 0.00066 0.00126
F3 0.00037 -0.00050 -0.00064
F4 -0.00149 -0.00137 0.00133
F5 0.00062 0.00092 -0.00030
F6 0.00008 -0.00067 -0.00019
F7 -0.00117 0.00069 0.00058
F8 0.00092 0.00064 -0.00078
F9 -0.00091 -0.00887 -0.00169
F10 0.00176 0.00139 -0.00073
F11 0.00402 0.00608 0.00093
F12 0.00007 -0.00040 -0.00181
F13 -0.00046 0.00142 -0.00114
F14 -0.00223 -0.00196 0.00051
F15 0.00074 0.00265 0.00056
F16 -0.00014 -0.00014 0.00084
F17 -0.00255 -0.00354 0.00185
F18 -0.00035 -0.00053 -0.00024
F19 -0.00030 -0.00074 0.00026
F20 -0.00396 0.00045 -0.00005
F21 -0.00082 -0.00009 -0.00031
F22 -0.00473 -0.00267 0.00269
F23 -0.00021 0.00123 -0.00027
F24 -0.00059 0.00036 -0.00167
F25 0.00060 -0.00190 0.00007
F26 0.00073 0.00046 -0.00084
F27 -0.00126 -0.00060 0.00101
F28 0.05255 0.05160 0.01271
F29 -0.00113 0.00181 -0.00134
F30 0.00081 0.00172 -0.00151
F31 0.00012 -0.00051 0.00041
F32 -0.00011 0.00097 0.00027
F33 0.00056 0.00254 -0.00284
F34 0.00188 0.00148 0.00006
F35 0.01590 -0.00983 0.00046
F36 0.00056 -0.00067 -0.00135
Na1 -0.00062 -0.00086 0.00033
Na2 0.00266 -0.00069 0.00006
Na3 0.00018 0.00032 0.00144
Na4 -0.00318 0.00629 -0.00552
Si1 0.00879 0.00389 -0.00611
Mn1 0.00152 -0.00197 0.00297
Se1 -0.00340 -0.00304 0.00366
Pt1 -0.00122 0.00132 0.00120
Pt2 -0.06527 -0.04550 -0.00747
Pb1 -0.00263 -0.00073 -0.00171
Pb2 0.00083 -0.00027 0.00333
Pb3 0.00138 0.00221 0.00012
Pb4 0.00158 0.00132 -0.00148

F28 moved by 0.00526 0.01405 0.00000; energy -118109.221120
C1 0.00109 -0.00444 -0.00023
F1 0.00071 -0.00037 -0.00073
F2 0.00090 -0.00062 -0.00102
F3 0.00034 -0.00082 -0.00004
F4 0.00145 0.00316 0.00132
F5 0.00077 0.00092 -0.00001
F6 -0.00220 0.00002 0.00005
F7 -0.00203 0.00070 0.00063
F8 0.00230 0.00021 0.00053
F9 0.00276 -0.00253 0.00080
F10 0.00221 0.00238 -0.00064
F11 -0.00521 -0.00008 -0.00222
F12 -0.00007 -0.00006 0.00019
F13 -0.00113 0.00119 -0.00198
F14 0.00549 0.01123 0.00070
F15 -0.00528 0.01158 0.00191
F16 0.00026 0.00000 0.00158
F17 0.00930 0.00576 -0.00365
F18 -0.00029 -0.00076 -0.00030
F19 -0.00063 -0.00055 0.00007
F20 -0.00271 -0.00010 -0.00076
F21 -0.00113 0.00322 -0.00063
F22 0.00127 -0.00156 0.00090
F23 0.00052 -0.00125 0.00113
F24 -0.00028 0.00097 -0.00102
F25 0.00181 -0.00006 -0.00493
F26 0.00075 -0.00013 0.00041
F27 0.00024 0.00226 -0.00057
F28 -0.06575 -0.29738 -0.01651
F29 -0.00106 0.00109 -0.00110
F30 0.00044 0.00159 -0.00080
F31 0.00167 0.00062 0.00092
F32 -0.00031 0.00147 0.00038
F33 -0.00185 -0.00458 0.00113
F34 0.00128 0.00001 0.00097
F35 0.00049 0.03291 0.00824
F36 0.00059 0.00088 0.00257
Na1 -0.00005 0.00141 0.00092
Na2 -0.00104 0.00269 0.00049
Na3 0.00110 -0.00187 -0.00437
Na4 -0.00328 0.01273 -0.00867
Si1 -0.00389 -0.00131 0.00019
Mn1 0.00101 -0.00477 0.00033
Se1 -0.00319 -0.00452 0.00121
Pt1 -0.00121 0.00382 0.00000
Pt2 0.06792 0.25020 0.02738
Pb1 0.00511 -0.01009 0.00370
Pb2 -0.00133 0.00430 -0.00050
Pb3 -0.00910 -0.01674 -0.00920
Pb4 0.00121 -0.00290 0.00124

F28 moved by -0.00526 -0.01405 0.00000; energy -118109.221041
C1 -0.00286 -0.00180 0.00502
F1 0.00054 -0.00059 0.00026
F2 -0.00089 0.00165 0.00201
F3 0.00017 -0.00011 -0.00072
F4 -0.00213 -0.00380 0.00096
F5 0.00074 0.00058 -0.00102
F6 0.00165 -0.00132 -0.00048
F7 0.00057 -0.00052 -0.00149
F8 0.00010 0.00116 -0.00163
F9 -0.00278 0.00285 -0.00173
F10 0.00136 0.00067 -0.00061
F11 0.00338 0.00137 0.00097
F12 0.00016 -0.00057 -0.00237
F13 -0.00004 0.00108 0.00049
F14 -0.00484 -0.00764 0.00100
F15 0.00201 -0.00588 -0.00192
F16 -0.00005 0.00038 0.00108
F17 -0.00803 -0.00575 0.00380
F18 -0.00017 -0.00024 -0.00018
F19 -0.00011 -0.00090 0.00048
F20 -0.00069 0.00046 0.00108
F21 -0.00070 -0.00322 0.00017
F22 -0.00401 -0.00083 0.00227
F23 0.00008 0.00178 0.00014
F24 -0.00071 -0.00011 -0.00207
F25 -0.00010 0.00060 0.00387
F26 0.00076 0.00028 -0.00118
F27 -0.00133 -0.00255 0.00182
F28 0.07075 0.31802 0.02067
F29 -0.00062 0.00178 -0.00173
F30 0.00150 0.00193 -0.00281
F31 -0.00061 -0.00116 -0.00005
F32 0.00011 -0.00015 0.00000
F33 0.00125 0.00532 -0.00463
F34 0.00198 0.00210 -0.00037
F35 -0.00137 -0.03663 -0.00600
F36 0.00053 -0.00155 -0.00225
Na1 -0.00082 -0.00229 0.00081
Na2 0.00170 -0.00177 -0.00039
Na3 -0.00042 0.00175 0.00521
Na4 0.00428 -0.01306 0.00780
Si1 0.00956 0.00487 -0.00686
Mn1 0.00120 0.00085 0.00479
Se1 -0.00364 -0.00103 0.00314
Pt1 -0.00155 0.00084 0.00071
Pt2 -0.07054 -0.27335 -0.02824
Pb1 -0.00886 0.00746 -0.00477
Pb2 0.00102 -0.00433 0.00359
Pb3 0.01052 0.01020 0.00484
Pb4 0.00193 0.00303 -0.00346

F28 moved by 0.00423 0.00019 0.01439; energy -118109.222978
C1 0.00263 -0.00516 0.00021
F1 0.00053 -0.00045 -0.00019
F2 -0.00009 0.00039 0.00039
F3 0.00005 -0.00020 0.00043
F4 -0.00009 -0.00020 -0.00009
F5 0.00028 0.00095 -0.00042
F6 -0.00055 -0.00051 -0.00052
F7 -0.00312 0.00167 0.00157
F8 0.00147 0.00078 -0.00032
F9 0.00019 0.00477 -0.00054
F10 0.00160 0.00145 -0.00023
F11 -0.00384 -0.00258 -0.00176
F12 -0.00007 -0.00007 0.00025
F13 0.00041 -0.00060 0.00174
F14 0.00308 0.00598 0.00122
F15 -0.00325 0.00433 -0.00108
F16 0.00052 0.00070 0.00269
F17 -0.00067 -0.00132 -0.00126
F18 -0.00019 -0.00049 0.00001
F19 -0.00029 -0.00077 0.00032
F20 0.00011 -0.00013 0.00019
F21 -0.00086 -0.00046 -0.00003
F22 -0.00058 -0.00060 0.00006
F23 0.00104 -0.00098 0.00170
F24 -0.00041 0.00045 -0.00083
F25 -0.00028 -0.00696 -0.00419
F26 0.00078 -0.00045 0.00041
F27 -0.00041 -0.00031 0.00071
F28 -0.02811 -0.03499 -0.05269
F29 -0.00088 0.00156 -0.00140
F30 0.00012 0.00160 -0.00058
F31 0.00090 -0.00005 0.00017
F32 -0.00042 0.00162 0.00042
F33 0.00175 0.00547 -0.00380
F34 0.00172 0.00080 0.00096
F35 -0.00457 0.00685 -0.01455
F36 0.00090 -0.00040 0.00247
Na1 0.00010 -0.00068 -0.00067
Na2 -0.00065 0.00116 0.00092
Na3 0.00047 -0.00058 -0.00066
Na4 0.00664 -0.01492 0.01250
Si1 0.00199 0.00185 -0.00107
Mn1 0.00069 -0.00202 0.00220
Se1 -0.00461 -0.00126 -0.00235
Pt1 -0.00151 0.00354 -0.00147
Pt2 0.02986 0.04347 0.06249
Pb1 -0.00094 -0.00240 0.00157
Pb2 -0.00134 -0.00056 -0.00140
Pb3 -0.00189 -0.00907 -0.00129
Pb4 0.00181 -0.00036 -0.00220

F28 moved by -0.00423 -0.00019 -0.01439; energy -118109.222984
C1 -0.00429 -0.00118 0.00455
F1 0.00072 -0.00054 -0.00030
F2 0.00011 0.00068 0.00061
F3 0.00047 -0.00074 -0.00120
F4 -0.00062 -0.00039 0.00238
F5 0.00120 0.00057 -0.00061
F6 -0.00005 -0.00080 0.00011
F7 0.00158 -0.00143 -0.00235
F8 0.00094 0.00056 -0.00074
F9 -0.00037 -0.00480 -0.00041
F10 0.00198 0.00161 -0.00103
F11 0.00199 0.00354 0.00046
F12 0.00016 -0.00056 -0.00245
F13 -0.00161 0.00293 -0.00329
F14 -0.00246 -0.00243 0.00042
F15 0.00001 0.00125 0.00102
F16 -0.00034 -0.00036 -0.00005
F17 0.00172 0.00119 0.00155
F18 -0.00027 -0.00052 -0.00049
F19 -0.00045 -0.00070 0.00022
F20 -0.00356 0.00053 0.00013
F21 -0.00095 0.00047 -0.00042
F22 -0.00219 -0.00173 0.00310
F23 -0.00041 0.00147 -0.00038
F24 -0.00057 0.00041 -0.00223
F25 0.00184 0.00716 0.00318
F26 0.00072 0.00057 -0.00116
F27 -0.00071 0.00006 0.00056
F28 0.02751 0.03138 0.05232
F29 -0.00079 0.00125 -0.00142
F30 0.00180 0.00192 -0.00301
F31 0.00019 -0.00050 0.00072
F32 0.00022 -0.00024 -0.00004
F33 -0.00244 -0.00529 0.00021
F34 0.00156 0.00133 -0.00037
F35 0.00369 -0.00943 0.01725
F36 0.00022 -0.00026 -0.00222
Na1 -0.00098 -0.00019 0.00244
Na2 0.00128 -0.00020 -0.00082
Na3 0.00025 0.00048 0.00138
Na4 -0.00542 0.01456 -0.01295
Si1 0.00381 0.00151 -0.00565
Mn1 0.00150 -0.00183 0.00285
Se1 -0.00220 -0.00439 0.00678
Pt1 -0.00125 0.00121 0.00216
Pt2 -0.02661 -0.04167 -0.05979
Pb1 -0.00266 -0.00022 -0.00255
Pb2 0.00108 0.00060 0.00455
Pb3 0.00332 0.00246 -0.00299
Pb4 0.00133 0.00058 0.00000

F29 moved by 0.01500 0.00000 0.00001; energy -118109.222783
C1 -0.00034 -0.00299 0.00237
F1 0.00083 -0.00111 -0.00134
F2 -0.00202 -0.00264 -0.00004
F3 0.00352 -0.00298 -0.00366
F4 -0.00039 -0.00008 0.00131
F5 0.00067 0.00073 -0.00056
F6 -0.00166 0.01223 -0.00328
F7 -0.00093 0.00012 -0.00045
F8 0.01484 -0.01692 -0.00351
F9 0.00255 -0.00036 0.00093
F10 0.00241 0.00200 -0.00108
F11 0.00107 0.00103 -0.00275
F12 0.00039 -0.00035 -0.00163
F13 0.00102 0.00213 -0.00111
F14 0.00048 0.00178 0.00065
F15 -0.00184 0.00277 0.00016
F16 -0.00142 -0.00082 -0.00077
F17 0.00092 -0.00051 -0.00005
F18 0.00026 -0.00016 0.00089
F19 -0.00019 -0.00073 0.00001
F20 -0.00354 0.00145 0.00134
F21 -0.00627 -0.00299 0.00011
F22 -0.00191 -0.00182 0.00144
F23 0.00031 0.00020 0.00039
F24 -0.00444 0.00527 0.00016
F25 0.00134 0.00042 -0.00225
F26 0.00114 0.00012 0.00012
F27 -0.00067 -0.00038 0.00075
F28 -0.00007 -0.00162 -0.00018
F29 -0.08415 0.05211 0.00300
F30 0.00083 0.00167 -0.00164
F31 -0.00066 -0.00623 0.00467
F32 -0.00019 0.00061 0.00014
F33 0.00942 -0.00125 -0.00414
F34 0.00220 0.00609 -0.00227
F35 -0.00007 -0.00096 0.00131
F36 0.00047 0.00018 -0.00077
Na1 -0.00059 0.00150 -0.00036
Na2 0.00203 0.00025 0.00046
Na3 -0.00223 -0.00108 -0.00001
Na4 0.00033 -0.00023 -0.00079
Si1 0.00524 0.00346 -0.00291
Mn1 0.05656 -0.04735 0.00502
Se1 -0.00574 -0.00584 0.00409
Pt1 -0.00272 0.00326 0.00155
Pt2 -0.00400 0.00151 0.00489
Pb1 -0.00100 -0.00252 0.00097
Pb2 0.01521 0.00366 0.00102
Pb3 0.00056 -0.00290 -0.00138
Pb4 0.00244 0.00013 -0.00082

F29 moved by -0.01500 0.00000 -0.00001; energy -118109.222812
C1 -0.00137 -0.00333 0.00240
F1 0.00043 0.00010 0.00082
F2 0.00205 0.00369 0.00105
F3 -0.00298 0.00201 0.00284
F4 -0.00032 -0.00051 0.00099
F5 0.00082 0.00079 -0.00048
F6 0.00108 -0.01374 0.00295
F7 -0.00055 0.00008 -0.00040
F8 -0.01181 0.01758 0.00224
F9 -0.00263 0.00046 -0.00189
F10 0.00118 0.00107 -0.00018
F11 -0.00292 -0.00005 0.00152
F12 -0.00030 -0.00027 -0.00058
F13 -0.00220 0.00024 -0.00042
F14 0.00010 0.00170 0.00099
F15 -0.00136 0.00279 -0.00023
F16 0.00157 0.00114 0.00341
F17 0.00012 0.00039 0.00035
F18 -0.00071 -0.00085 -0.00139
F19 -0.00056 -0.00075 0.00053
F20 0.00010 -0.00103 -0.00101
F21 0.00440 0.00310 -0.00058
F22 -0.00086 -0.00052 0.00173
F23 0.00030 0.00031 0.00090
F24 0.00350 -0.00427 -0.00315
F25 0.00031 -0.00007 0.00126
F26 0.00036 0.00000 -0.00088
F27 -0.00045 0.00012 0.00053
F28 -0.00067 -0.00092 0.00009
F29 0.08194 -0.04920 -0.00529
F30 0.00110 0.00185 -0.00196
F31 0.00166 0.00567 -0.00378
F32 0.00000 0.00075 0.00024
F33 -0.01038 0.00174 0.00070
F34 0.00110 -0.00384 0.00281
F35 -0.00084 -0.00165 0.00121
F36 0.00065 -0.00084 0.00101
Na1 -0.00047 -0.00221 0.00197
Na2 -0.00139 0.00072 -0.00032
Na3 0.00294 0.00101 0.00075
Na4 0.00108 -0.00102 0.00066
Si1 0.00057 -0.00009 -0.00383
Mn1 -0.05485 0.04326 0.00003
Se1 -0.00115 0.00011 0.00032
Pt1 -0.00004 0.00149 -0.00079
Pt2 0.00703 -0.00043 -0.00265
Pb1 -0.00267 -0.00007 -0.00195
Pb2 -0.01454 -0.00308 0.00178
Pb3 0.00090 -0.00367 -0.00289
Pb4 0.00072 0.00011 -0.00143

F29 moved by 0.00526 0.01405 0.00000; energy -118109.222079
C1 -0.00107 -0.00528 0.00417
F1 0.00146 -0.00264 -0.00334
F2 0.00151 0.01716 0.00236
F3 0.00478 -0.00523 -0.00732
F4 0.00018 0.00183 0.00172
F5 0.00059 0.00105 -0.00094
F6 0.00649 0.01212 -0.00644
F7 -0.00071 0.00041 -0.00070
F8 -0.00591 -0.00700 0.00183
F9 0.00249 -0.00123 0.00154
F10 0.00321 0.00311 -0.00037
F11 0.00050 -0.00156 -0.00065
F12 0.00011 0.00096 -0.00079
F13 -0.00004 0.00653 -0.00160
F14 0.00137 0.00239 0.00051
F15 -0.00247 0.00388 -0.00162
F16 -0.00073 -0.00420 -0.00378
F17 -0.00215 0.00247 0.00080
F18 -0.00029 -0.00163 -0.00098
F19 -0.00137 -0.00188 -0.00052
F20 -0.00075 0.00348 0.00166
F21 -0.00654 0.02025 -0.00096
F22 -0.00165 0.00227 0.00346
F23 0.00030 -0.00012 0.00089
F24 -0.00112 0.01123 0.01155
F25 0.00039 -0.00060 0.00101
F26 0.00131 -0.00104 0.00088
F27 -0.00026 0.00368 0.00041
F28 -0.00064 -0.00161 0.00017
F29 0.01537 -0.19613 0.00919
F30 0.00126 0.00238 -0.00283
F31 -0.00259 0.00024 -0.00806
F32 0.00000 0.00173 -0.00013
F33 0.00137 -0.00264 0.00036
F34 0.00458 0.00937 -0.00251
F35 -0.00038 -0.00299 0.00055
F36 0.00079 0.00012 0.00039
Na1 0.00209 0.00050 0.00281
Na2 -0.00009 0.00306 -0.00316
Na3 -0.00044 0.00063 -0.00049
Na4 0.00007 -0.00547 0.00119
Si1 0.00248 -0.01141 -0.00881
Mn1 -0.01013 0.14024 -0.00388
Se1 -0.00953 -0.01443 0.00027
Pt1 -0.00168 0.00783 0.00424
Pt2 -0.00014 0.00482 -0.00165
Pb1 -0.00458 -0.00154 0.00569
Pb2 -0.00267 0.00509 0.00889
Pb3 0.00190 -0.00559 -0.00175
Pb4 0.00333 0.00524 -0.00327

F29 moved by -0.00526 -0.01405 0.00000; energy -118109.221998
C1 -0.00064 -0.00102 0.00059
F1 -0.00020 0.00164 0.00283
F2 -0.00155 -0.01558 -0.00140
F3 -0.00421 0.00424 0.00649
F4 -0.00089 -0.00242 0.00059
F5 0.00090 0.00047 -0.00009
F6 -0.00739 -0.01397 0.00627
F7 -0.00076 -0.00021 -0.00015
F8 0.00821 0.00873 -0.00292
F9 -0.00258 0.00133 -0.00251
F10 0.00037 -0.00005 -0.00091
F11 -0.00232 0.00260 -0.00066
F12 -0.00002 -0.00159 -0.00143
F13 -0.00113 -0.00421 0.00006
F14 -0.00080 0.00111 0.00113
F15 -0.00073 0.00167 0.00157
F16 0.00086 0.00452 0.00646
F17 0.00322 -0.00261 -0.00048
F18 -0.00016 0.00064 0.00053
F19 0.00063 0.00042 0.00106
F20 -0.00269 -0.00311 -0.00134
F21 0.00500 -0.02100 0.00051
F22 -0.00112 -0.00462 -0.00027
F23 0.00031 0.00063 0.00039
F24 0.00014 -0.01058 -0.01507
F25 0.00128 0.00097 -0.00208
F26 0.00019 0.00117 -0.00163
F27 -0.00086 -0.00394 0.00086
F28 -0.00009 -0.00096 -0.00026
F29 -0.02124 0.21114 -0.01244
F30 0.00067 0.00114 -0.00077
F31 0.00370 -0.00055 0.00908
F32 -0.00020 -0.00038 0.00051
F33 -0.00189 0.00307 -0.00394
F34 -0.00134 -0.00723 0.00309
F35 -0.00053 0.00042 0.00196
F36 0.00032 -0.00078 -0.00018
Na1 -0.00310 -0.00121 -0.00116
Na2 0.00076 -0.00207 0.00335
Na3 0.00114 -0.00077 0.00125
Na4 0.00135 0.00432 -0.00136
Si1 0.00330 0.01484 0.00206
Mn1 0.01595 -0.15651 0.00976
Se1 0.00273 0.00884 0.00425
Pt1 -0.00111 -0.00311 -0.00351
Pt2 0.00307 -0.00376 0.00408
Pb1 0.00096 -0.00111 -0.00676
Pb2 0.00307 -0.00461 -0.00592
Pb3 -0.00044 -0.00096 -0.00254
Pb4 -0.00019 -0.00509 0.00106

F29 moved by 0.00423 0.00019 0.01439; energy -118109.223004
C1 -0.00078 -0.00234 0.00074
F1 0.00059 -0.00007 0.00101
F2 -0.00098 -0.00223 -0.00184
F3 0.00039 -0.00008 0.00036
F4 -0.00040 -0.00026 0.00090
F5 0.00099 0.00069 -0.00004
F6 -0.00215 -0.00204 -0.00194
F7 -0.00083 0.00001 -0.00017
F8 0.00186 0.00090 -0.00477
F9 0.00228 0.00058 -0.00094
F10 0.00161 0.00164 -0.00068
F11 -0.00297 -0.00030 0.00152
F12 0.00007 -0.00039 -0.00091
F13 -0.00052 0.00028 -0.00089
F14 -0.00031 0.00213 0.00159
F15 -0.00128 0.00220 0.00045
F16 -0.00363 -0.00012 0.00530
F17 0.00070 -0.00022 -0.00024
F18 0.00063 0.00009 0.00128
F19 0.00005 -0.00011 0.00103
F20 -0.00166 -0.00045 -0.00066
F21 -0.00194 -0.00412 -0.00586
F22 -0.00143 0.00072 0.00112
F23 0.00031 -0.00009 0.00160
F24 -0.00338 0.01809 0.00153
F25 0.00083 0.00003 -0.00027
F26 0.00103 0.00005 0.00009
F27 -0.00059 -0.00056 0.00030
F28 -0.00036 -0.00103 -0.00005
F29 -0.01941 0.02213 -0.05075
F30 0.00074 0.00139 -0.00104
F31 0.00595 -0.01960 0.00890
F32 -0.00012 0.00032 0.00046
F33 0.00104 0.00041 -0.00438
F34 0.00159 0.00113 0.00021
F35 -0.00033 -0.00116 0.00123
F36 0.00058 -0.00008 0.00044
Na1 -0.00006 0.00018 0.00321
Na2 -0.00040 -0.00100 -0.00505
Na3 -0.00039 -0.00064 0.00122
Na4 0.00075 0.00011 0.00008
Si1 0.00304 0.00191 0.00018
Mn1 0.01690 -0.01278 0.04679
Se1 -0.00312 -0.00255 0.00250
Pt1 -0.00264 0.00141 -0.00270
Pt2 0.00197 0.00009 0.00259
Pb1 -0.00018 0.00017 -0.00278
Pb2 0.00351 0.00116 0.00782
Pb3 0.00049 -0.00329 -0.00329
Pb4 0.00199 -0.00244 -0.00518

F29 moved by -0.00423 -0.00019 -0.01439; energy -118109.223051
C1 -0.00094 -0.00399 0.00402
F1 0.00066 -0.00092 -0.00149
F2 0.00100 0.00332 0.00287
F3 0.00010 -0.00084 -0.00111
F4 -0.00031 -0.00033 0.00139
F5 0.00051 0.00083 -0.00099
F6 0.00161 0.00079 0.00147
F7 -0.00065 0.00020 -0.00067
F8 0.00042 0.00052 0.00370
F9 -0.00232 -0.00046 -0.00002
F10 0.00197 0.00141 -0.00057
F11 0.00106 0.00128 -0.00273
F12 0.00001 -0.00023 -0.00129
F13 -0.00068 0.00204 -0.00062
F14 0.00089 0.00135 0.00005
F15 -0.00192 0.00334 -0.00051
F16 0.00392 0.00047 -0.00279
F17 0.00035 0.00011 0.00054
F18 -0.00111 -0.00110 -0.00179
F19 -0.00080 -0.00136 -0.00050
F20 -0.00176 0.00085 0.00097
F21 0.00012 0.00423 0.00536
F22 -0.00133 -0.00301 0.00205
F23 0.00030 0.00060 -0.00030
F24 0.00241 -0.01768 -0.00479
F25 0.00083 0.00033 -0.00077
F26 0.00047 0.00007 -0.00084
F27 -0.00053 0.00031 0.00096
F28 -0.00038 -0.00152 -0.00004
F29 0.01817 -0.01966 0.04796
F30 0.00119 0.00214 -0.00257
F31 -0.00464 0.01838 -0.00762
F32 -0.00007 0.00105 -0.00008
F33 -0.00169 0.00003 0.00085
F34 0.00169 0.00098 0.00040
F35 -0.00057 -0.00145 0.00127
F36 0.00054 -0.00061 -0.00017
Na1 -0.00101 -0.00088 -0.00158
Na2 0.00105 0.00194 0.00514
Na3 0.00111 0.00055 -0.00047
Na4 0.00066 -0.00134 -0.00019
Si1 0.00274 0.00141 -0.00689
Mn1 -0.01503 0.00996 -0.04179
Se1 -0.00370 -0.00307 0.00187
Pt1 -0.00009 0.00333 0.00340
Pt2 0.00102 0.00098 -0.00023
Pb1 -0.00345 -0.00273 0.00179
Pb2 -0.00398 -0.00120 -0.00465
Pb3 0.00098 -0.00329 -0.00100
Pb4 0.00115 0.00271 0.00298

F30 moved by 0.01500 0.00000 0.00001; energy -118109.222155
C1 0.13259 0.02827 -0.07156
F1 0.00060 -0.00005 0.00012
F2 -0.00083 0.00000 -0.00096
F3 0.00044 -0.00014 -0.00018
F4 -0.00030 -0.00065 0.00077
F5 -0.01467 -0.00888 0.04225
F6 -0.00013 -0.00056 -0.00064
F7 0.05184 0.00142 -0.08416
F8 0.00127 0.00071 -0.00063
F9 -0.00028 0.00009 -0.00068
F10 0.00431 0.00018 -0.00127
F11 -0.00090 0.00075 -0.00070
F12 0.00728 -0.00273 -0.00172
F13 0.00064 0.00059 -0.00102
F14 0.00056 0.00232 0.00130
F15 -0.00103 0.00346 -0.00106
F16 0.00009 -0.00040 0.00199
F17 0.00091 -0.00032 -0.00061
F18 0.00044 0.00340 0.00053
F19 0.00030 -0.00026 0.00064
F20 -0.00207 0.00010 -0.00007
F21 -0.00087 -0.00004 -0.00044
F22 -0.00122 -0.00125 0.00109
F23 0.00072 0.00046 0.00085
F24 -0.00050 0.00037 -0.00163
F25 0.00077 -0.00039 -0.00075
F26 0.00079 0.00049 -0.00036
F27 -0.00070 -0.00046 0.00031
F28 -0.00021 -0.00190 -0.00096
F29 -0.00097 0.00177 -0.00161
F30 -0.16982 -0.05631 0.13363
F31 0.00058 -0.00018 0.00009
F32 -0.00901 0.03676 -0.02385
F33 -0.00018 0.00035 -0.00241
F34 0.00797 0.00286 0.00201
F35 -0.00057 -0.00160 0.00109
F36 0.00177 -0.00090 0.00152
Na1 -0.00137 -0.00147 0.00217
Na2 0.00030 0.00028 -0.00006
Na3 0.00039 0.00004 0.00054
Na4 0.00070 -0.00059 0.00071
Si1 0.00327 0.00300 -0.00120
Mn1 0.00097 -0.00216 0.00323
Se1 -0.01041 -0.00148 0.00333
Pt1 -0.00318 0.00037 -0.00065
Pt2 0.00164 0.00143 0.00245
Pb1 -0.00099 -0.00223 0.00083
Pb2 0.00047 -0.00040 0.00143
Pb3 -0.00358 -0.00435 -0.00163
Pb4 0.00215 0.00007 -0.00206

F30 moved by -0.01500 0.00000 -0.00001; energy -118109.222128
C1 -0.13469 -0.03331 0.07371
F1 0.00065 -0.00095 -0.00061
F2 0.00088 0.00109 0.00200
F3 0.00007 -0.00080 -0.00059
F4 -0.00040 0.00006 0.00155
F5 0.01653 0.01019 -0.04279
F6 -0.00046 -0.00075 0.00024
F7 -0.05214 -0.00136 0.08062
F8 0.00113 0.00064 -0.00044
F9 0.00017 0.00002 -0.00030
F10 -0.00078 0.00293 0.00002
F11 -0.00096 0.00023 -0.00056
F12 -0.00756 0.00219 -0.00050
F13 -0.00187 0.00174 -0.00050
F14 0.00003 0.00115 0.00034
F15 -0.00218 0.00208 0.00103
F16 0.00011 0.00074 0.00065
F17 0.00016 0.00019 0.00092
F18 -0.00089 -0.00446 -0.00104
F19 -0.00105 -0.00121 -0.00011
F20 -0.00136 0.00030 0.00040
F21 -0.00095 0.00004 -0.00002
F22 -0.00154 -0.00109 0.00210
F23 -0.00011 0.00005 0.00044
F24 -0.00048 0.00050 -0.00144
F25 0.00088 0.00076 -0.00029
F26 0.00071 -0.00037 -0.00040
F27 -0.00041 0.00021 0.00097
F28 -0.00053 -0.00065 0.00087
F29 -0.00070 0.00104 -0.00122
F30 0.17135 0.05898 -0.13256
F31 0.00049 -0.00038 0.00080
F32 0.00815 -0.03564 0.02436
F33 -0.00048 0.00009 -0.00112
F34 -0.00451 -0.00071 -0.00136
F35 -0.00033 -0.00100 0.00143
F36 -0.00069 0.00025 -0.00132
Na1 0.00054 0.00066 -0.00046
Na2 0.00034 0.00066 0.00015
Na3 0.00032 -0.00014 0.00022
Na4 0.00072 -0.00061 -0.00087
Si1 0.00249 0.00035 -0.00559
Mn1 0.00123 -0.00167 0.00182
Se1 0.00370 -0.00421 0.00110
Pt1 0.00045 0.00439 0.00139
Pt2 0.00137 -0.00038 -0.00012
Pb1 -0.00266 -0.00030 -0.00189
Pb2 -0.00074 0.00041 0.00174
Pb3 0.00503 -0.00222 -0.00264
Pb4 0.00099 0.00015 -0.00013

F30 moved by 0.00526 0.01405 0.00000; energy -118109.221722
C1 0.07619 0.14478 -0.10899
F1 0.00070 0.00058 0.00049
F2 -0.00123 -0.00052 -0.00257
F3 0.00030 0.00010 0.00004
F4 -0.00070 -0.00088 0.00031
F5 -0.00911 -0.02009 -0.00070
F6 0.00011 -0.00034 -0.00122
F7 0.00864 -0.02170 -0.01747
F8 0.00140 0.00104 -0.00078
F9 -0.00034 0.00012 -0.00090
F10 0.00055 0.00131 0.00000
F11 -0.00120 0.00144 -0.00085
F12 0.00288 -0.00237 -0.00124
F13 0.00122 -0.00027 -0.00061
F14 -0.00038 0.00250 0.00118
F15 -0.00035 0.00283 -0.00164
F16 -0.00111 0.00223 0.00145
F17 0.00083 -0.00049 -0.00079
F18 0.00337 0.00881 0.00135
F19 0.00094 0.00056 0.00113
F20 -0.00205 -0.00024 -0.00042
F21 -0.00089 0.00013 -0.00047
F22 -0.00144 -0.00132 0.00048
F23 0.00054 0.00046 0.00092
F24 -0.00050 0.00060 -0.00181
F25 0.00075 -0.00005 -0.00045
F26 0.00094 0.00130 -0.00038
F27 -0.00074 -0.00081 0.00035
F28 -0.00028 -0.00167 -0.00053
F29 -0.00096 0.00219 -0.00183
F30 -0.11466 -0.20181 0.20240
F31 0.00075 -0.00002 -0.00024
F32 0.03427 0.09349 -0.07898
F33 -0.00025 0.00045 -0.00237
F34 0.00326 0.00024 0.00112
F35 -0.00069 -0.00121 0.00103
F36 0.00226 -0.00109 0.00216
Na1 -0.00125 -0.00179 0.00245
Na2 0.00028 0.00043 -0.00001
Na3 0.00039 -0.00024 0.00041
Na4 0.00058 -0.00032 0.00086
Si1 0.00377 0.00429 0.00041
Mn1 0.00067 -0.00295 0.00383
Se1 -0.00653 0.00205 0.00031
Pt1 -0.00496 -0.00155 -0.00172
Pt2 0.00197 0.00068 0.00196
Pb1 -0.00032 -0.00481 0.00342
Pb2 0.00147 -0.00067 0.00333
Pb3 -0.00141 -0.00275 -0.00164
Pb4 0.00231 -0.00279 -0.00278

F30 moved by -0.00526 -0.01405 0.00000; energy -118109.221688
C1 -0.07547 -0.14938 0.10502
F1 0.00054 -0.00157 -0.00099
F2 0.00127 0.00164 0.00362
F3 0.00021 -0.00103 -0.00081
F4 -0.00001 0.00028 0.00199
F5 0.01072 0.02128 0.00083
F6 -0.00069 -0.00097 0.00080
F7 -0.01087 0.02155 0.01730
F8 0.00100 0.00030 -0.00029
F9 0.00023 -0.00001 -0.00007
F10 0.00303 0.00175 -0.00127
F11 -0.00067 -0.00044 -0.00041
F12 -0.00280 0.00177 -0.00097
F13 -0.00245 0.00262 -0.00092
F14 0.00095 0.00094 0.00044
F15 -0.00284 0.00269 0.00159
F16 0.00134 -0.00192 0.00119
F17 0.00023 0.00037 0.00110
F18 -0.00396 -0.01025 -0.00188
F19 -0.00172 -0.00205 -0.00060
F20 -0.00138 0.00065 0.00075
F21 -0.00092 -0.00014 0.00001
F22 -0.00132 -0.00101 0.00271
F23 0.00007 0.00007 0.00036
F24 -0.00048 0.00026 -0.00126
F25 0.00092 0.00042 -0.00059
F26 0.00056 -0.00118 -0.00037
F27 -0.00038 0.00056 0.00091
F28 -0.00046 -0.00086 0.00045
F29 -0.00070 0.00062 -0.00099
F30 0.11353 0.20096 -0.19581
F31 0.00033 -0.00054 0.00113
F32 -0.03313 -0.08840 0.07600
F33 -0.00041 -0.00001 -0.00116
F34 0.00000 0.00188 -0.00054
F35 -0.00021 -0.00138 0.00148
F36 -0.00115 0.00041 -0.00193
Na1 0.00038 0.00093 -0.00066
Na2 0.00035 0.00051 0.00011
Na3 0.00032 0.00015 0.00034
Na4 0.00084 -0.00088 -0.00102
Si1 0.00200 -0.00096 -0.00717
Mn1 0.00152 -0.00087 0.00123
Se1 -0.00025 -0.00771 0.00416
Pt1 0.00228 0.00629 0.00248
Pt2 0.00104 0.00034 0.00037
Pb1 -0.00330 0.00225 -0.00440
Pb2 -0.00178 0.00066 -0.00021
Pb3 0.00288 -0.00378 -0.00267
Pb4 0.00082 0.00306 0.00060

F30 moved by 0.00423 0.00019 0.01439; energy -118109.220545
C1 -0.02950 -0.07315 0.27145
F1 0.00057 -0.00137 -0.00133
F2 0.00221 0.00156 0.00833
F3 0.00027 -0.00144 -0.00132
F4 0.00035 -0.00016 0.00364
F5 0.02038 -0.02567 0.11607
F6 -0.00079 -0.00095 0.00096
F7 -0.05223 0.00125 0.02854
F8 0.00085 0.00019 -0.00011
F9 0.00018 0.00018 0.00058
F10 0.00113 0.00279 -0.00151
F11 -0.00071 -0.00029 -0.00031
F12 0.00097 -0.00026 -0.00316
F13 -0.00294 0.00270 -0.00049
F14 0.00087 -0.00025 -0.00007
F15 -0.00223 0.00138 0.00160
F16 0.00125 -0.00235 0.00042
F17 0.00014 0.00041 0.00230
F18 -0.00138 -0.00220 -0.00235
F19 -0.00124 -0.00168 -0.00064
F20 -0.00120 0.00065 0.00181
F21 -0.00098 0.00007 0.00038
F22 -0.00081 -0.00134 0.00471
F23 0.00044 0.00128 -0.00050
F24 -0.00047 0.00057 -0.00125
F25 0.00070 0.00093 -0.00038
F26 0.00063 0.00004 -0.00106
F27 -0.00020 0.00036 0.00249
F28 -0.00060 -0.00032 0.00098
F29 -0.00072 0.00040 -0.00074
F30 0.07496 0.13262 -0.41793
F31 0.00037 -0.00047 0.00162
F32 -0.01984 -0.03922 0.00372
F33 -0.00052 -0.00014 -0.00038
F34 0.00723 0.00271 0.00052
F35 -0.00020 -0.00103 0.00169
F36 -0.00095 0.00034 -0.00326
Na1 0.00150 0.00307 -0.00314
Na2 -0.00004 -0.00044 -0.00058
Na3 0.00024 -0.00035 -0.00012
Na4 0.00114 -0.00074 -0.00218
Si1 0.00104 -0.00104 -0.01348
Mn1 0.00168 -0.00105 0.00029
Se1 -0.00119 -0.00786 0.00702
Pt1 0.00082 0.00420 0.00402
Pt2 0.00139 -0.00066 -0.00109
Pb1 -0.00203 0.00367 -0.00319
Pb2 -0.00272 0.00253 -0.00153
Pb3 0.00106 -0.00162 -0.00301
Pb4 0.00111 0.00203 0.00201

F30 moved by -0.00423 -0.00019 -0.01439; energy -118109.220471
C1 0.03842 0.07831 -0.29005
F1 0.00068 0.00039 0.00084
F2 -0.00214 -0.00050 -0.00708
F3 0.00025 0.00050 0.00053
F4 -0.00106 -0.00042 -0.00135
F5 -0.01989 0.02857 -0.12290
F6 0.00021 -0.00036 -0.00136
F7 0.05158 -0.00104 -0.02910
F8 0.00155 0.00116 -0.00097
F9 -0.00028 -0.00008 -0.00155
F10 0.00249 0.00025 0.00021
F11 -0.00115 0.00128 -0.00095
F12 -0.00083 -0.00040 0.00092
F13 0.00171 -0.00036 -0.00105
F14 -0.00029 0.00374 0.00172
F15 -0.00099 0.00417 -0.00163
F16 -0.00106 0.00268 0.00219
F17 0.00091 -0.00053 -0.00199
F18 0.00095 0.00128 0.00186
F19 0.00051 0.00022 0.00119
F20 -0.00222 -0.00026 -0.00149
F21 -0.00084 -0.00007 -0.00084
F22 -0.00196 -0.00100 -0.00153
F23 0.00018 -0.00076 0.00181
F24 -0.00052 0.00029 -0.00183
F25 0.00096 -0.00056 -0.00064
F26 0.00088 0.00009 0.00030
F27 -0.00091 -0.00061 -0.00121
F28 -0.00014 -0.00223 -0.00106
F29 -0.00095 0.00241 -0.00209
F30 -0.08379 -0.14185 0.44211
F31 0.00070 -0.00009 -0.00073
F32 0.01979 0.04043 -0.00248
F33 -0.00015 0.00058 -0.00315
F34 -0.00382 -0.00053 0.00007
F35 -0.00070 -0.00156 0.00083
F36 0.00206 -0.00101 0.00349
Na1 -0.00237 -0.00393 0.00493
Na2 0.00068 0.00141 0.00066
Na3 0.00047 0.00024 0.00088
Na4 0.00028 -0.00046 0.00204
Si1 0.00474 0.00438 0.00672
Mn1 0.00051 -0.00278 0.00479
Se1 -0.00570 0.00221 -0.00246
Pt1 -0.00362 0.00050 -0.00331
Pt2 0.00161 0.00171 0.00341
Pb1 -0.00164 -0.00628 0.00213
Pb2 0.00239 -0.00248 0.00469
Pb3 0.00045 -0.00496 -0.00132
Pb4 0.00204 -0.00181 -0.00422

F31 moved by 0.01500 0.00000 0.00001; energy -118109.222820
C1 -0.00059 -0.00433 0.00254
F1 -0.00059 -0.00042 0.00068
F2 -0.00007 0.00058 0.00044
F3 0.00028 -0.00025 -0.00022
F4 0.00094 0.00115 0.00260
F5 0.00069 0.00100 -0.00060
F6 0.01677 0.00584 0.01927
F7 -0.00095 0.00031 -0.00034
F8 0.00014 0.00098 -0.01380
F9 0.00491 0.00424 -0.00032
F10 0.00183 0.00164 -0.00081
F11 0.00671 -0.00295 -0.00119
F12 0.00008 -0.00028 -0.00118
F13 -0.00071 0.00141 -0.00104
F14 0.00528 0.00284 -0.00014
F15 -0.00327 0.00193 0.00079
F16 -0.00041 -0.00027 0.00063
F17 0.00114 -0.00025 0.00026
F18 -0.00026 -0.00072 -0.00026
F19 -0.00061 -0.00169 -0.00073
F20 -0.00194 0.00062 0.00028
F21 -0.00438 -0.00127 -0.00293
F22 -0.00140 -0.00075 0.00160
F23 0.00017 0.00020 0.00077
F24 -0.00536 0.00078 0.00190
F25 0.00110 -0.00011 0.00032
F26 0.00092 -0.00011 -0.00027
F27 -0.00011 0.00010 0.00068
F28 0.00006 -0.00021 0.00019
F29 -0.00196 -0.00151 0.00450
F30 0.00101 0.00196 -0.00198
F31 -0.08055 -0.00986 -0.06285
F32 -0.00021 0.00143 -0.00007
F33 0.00006 0.00021 -0.00192
F34 0.00181 0.00157 0.00006
F35 0.00468 -0.00047 0.00200
F36 0.00054 -0.00011 -0.00015
Na1 -0.00064 -0.00026 0.00094
Na2 0.00287 -0.00293 -0.00154
Na3 -0.00180 0.00028 0.00096
Na4 0.00104 -0.00054 0.00001
Si1 0.00197 0.00061 -0.00387
Mn1 0.06002 0.00624 0.05611
Se1 -0.00335 -0.00372 0.00293
Pt1 -0.00059 0.00256 -0.00002
Pt2 -0.00618 -0.00139 -0.00141
Pb1 -0.00030 -0.00053 -0.00071
Pb2 0.00052 -0.00178 0.00353
Pb3 -0.00080 -0.00325 -0.00356
Pb4 0.00151 0.00135 -0.00205

F31 moved by -0.01500 0.00000 -0.00001; energy -118109.222801
C1 -0.00112 -0.00197 0.00220
F1 0.00183 -0.00056 -0.00119
F2 0.00009 0.00048 0.00055
F3 0.00023 -0.00068 -0.00054
F4 -0.00166 -0.00177 -0.00032
F5 0.00080 0.00051 -0.00042
F6 -0.01822 -0.00751 -0.02045
F7 -0.00052 -0.00011 -0.00051
F8 0.00231 0.00042 0.01250
F9 -0.00500 -0.00403 -0.00068
F10 0.00174 0.00142 -0.00045
F11 -0.00875 0.00406 -0.00001
F12 0.00000 -0.00034 -0.00102
F13 -0.00048 0.00091 -0.00049
F14 -0.00478 0.00065 0.00182
F15 0.00007 0.00363 -0.00087
F16 0.00059 0.00061 0.00201
F17 -0.00008 0.00012 0.00003
F18 -0.00020 -0.00029 -0.00022
F19 -0.00013 0.00024 0.00128
F20 -0.00149 -0.00023 0.00003
F21 0.00256 0.00132 0.00258
F22 -0.00136 -0.00159 0.00157
F23 0.00045 0.00031 0.00053
F24 0.00441 0.00009 -0.00498
F25 0.00056 0.00046 -0.00133
F26 0.00059 0.00024 -0.00048
F27 -0.00101 -0.00037 0.00058
F28 -0.00079 -0.00232 -0.00027
F29 0.00036 0.00436 -0.00732
F30 0.00092 0.00155 -0.00161
F31 0.08202 0.00974 0.06456
F32 0.00001 -0.00008 0.00046
F33 -0.00071 0.00024 -0.00163
F34 0.00148 0.00057 0.00053
F35 -0.00542 -0.00211 0.00052
F36 0.00058 -0.00056 0.00041
Na1 -0.00025 -0.00061 0.00082
Na2 -0.00217 0.00382 0.00163
Na3 0.00251 -0.00038 -0.00018
Na4 0.00038 -0.00067 -0.00013
Si1 0.00382 0.00281 -0.00282
Mn1 -0.05717 -0.01019 -0.05130
Se1 -0.00347 -0.00193 0.00148
Pt1 -0.00219 0.00215 0.00071
Pt2 0.00917 0.00238 0.00377
Pb1 -0.00368 -0.00230 -0.00001
Pb2 -0.00077 0.00180 -0.00036
Pb3 0.00227 -0.00329 -0.00074
Pb4 0.00167 -0.00112 -0.00023

F31 moved by 0.00526 0.01405 0.00000; energy -118109.222832
C1 -0.00100 -0.00476 0.00269
F1 -0.00025 -0.00129 0.00244
F2 -0.00009 0.00125 0.00057
F3 0.00030 -0.00029 -0.00032
F4 0.00042 0.00119 0.00230
F5 0.00078 0.00108 -0.00056
F6 0.01220 -0.00047 0.01208
F7 -0.00082 0.00043 -0.00045
F8 0.00028 -0.00193 -0.00795
F9 0.00665 0.00612 -0.00122
F10 0.00197 0.00172 -0.00057
F11 -0.00227 -0.00118 0.00049
F12 -0.00001 0.00001 -0.00105
F13 -0.00076 0.00206 -0.00109
F14 0.00484 0.00273 -0.00042
F15 -0.00254 0.00661 -0.00273
F16 -0.00037 -0.00074 0.00015
F17 0.00008 0.00062 0.00036
F18 -0.00022 -0.00086 -0.00029
F19 -0.00080 -0.00200 -0.00075
F20 -0.00163 0.00115 0.00018
F21 0.00046 0.00598 0.01470
F22 -0.00172 0.00099 0.00115
F23 0.00001 0.00024 0.00169
F24 -0.00143 -0.00453 0.00359
F25 0.00093 -0.00037 0.00086
F26 0.00100 -0.00052 0.00011
F27 -0.00043 0.00037 0.00068
F28 -0.00001 -0.00009 0.00018
F29 -0.00689 0.00289 -0.01637
F30 0.00108 0.00205 -0.00208
F31 -0.03692 -0.07010 -0.05061
F32 -0.00008 0.00156 -0.00006
F33 -0.00021 0.00012 -0.00207
F34 0.00239 0.00251 -0.00010
F35 0.00196 -0.00227 0.00157
F36 0.00062 -0.00035 0.00004
Na1 -0.00024 -0.00091 0.00137
Na2 0.00023 0.00927 0.00265
Na3 -0.00062 0.00076 0.00056
Na4 0.00065 -0.00254 -0.00013
Si1 0.00300 -0.00191 -0.00339
Mn1 0.02845 0.04703 0.04052
Se1 -0.00435 -0.00515 0.00183
Pt1 -0.00037 0.00322 -0.00116
Pt2 -0.00335 0.00040 0.00012
Pb1 -0.00315 0.00475 -0.00007
Pb2 -0.00085 -0.00227 0.00546
Pb3 0.00143 -0.00540 -0.00238
Pb4 0.00166 0.00266 -0.00248

F31 moved by -0.00526 -0.01405 0.00000; energy -118109.222838
C1 -0.00072 -0.00154 0.00205
F1 0.00150 0.00030 -0.00292
F2 0.00010 -0.00019 0.00043
F3 0.00021 -0.00064 -0.00044
F4 -0.00113 -0.00178 -0.00002
F5 0.00072 0.00043 -0.00046
F6 -0.01311 -0.00074 -0.01277
F7 -0.00066 -0.00023 -0.00039
F8 0.00213 0.00320 0.00688
F9 -0.00653 -0.00578 0.00023
F10 0.00161 0.00134 -0.00069
F11 0.00046 0.00214 -0.00175
F12 0.00010 -0.00064 -0.00115
F13 -0.00043 0.00026 -0.00044
F14 -0.00433 0.00075 0.00210
F15 -0.00064 -0.00118 0.00276
F16 0.00055 0.00107 0.00248
F17 0.00098 -0.00074 -0.00007
F18 -0.00023 -0.00015 -0.00019
F19 0.00005 0.00054 0.00131
F20 -0.00180 -0.00075 0.00013
F21 -0.00222 -0.00629 -0.01567
F22 -0.00105 -0.00331 0.00200
F23 0.00060 0.00026 -0.00038
F24 0.00047 0.00545 -0.00659
F25 0.00073 0.00071 -0.00187
F26 0.00051 0.00064 -0.00085
F27 -0.00068 -0.00063 0.00058
F28 -0.00073 -0.00246 -0.00027
F29 0.00505 -0.00001 0.01336
F30 0.00085 0.00146 -0.00152
F31 0.03837 0.06839 0.05123
F32 -0.00011 -0.00020 0.00045
F33 -0.00045 0.00032 -0.00148
F34 0.00089 -0.00037 0.00069
F35 -0.00285 -0.00034 0.00093
F36 0.00050 -0.00032 0.00021
Na1 -0.00065 0.00003 0.00039
Na2 0.00025 -0.00747 -0.00208
Na3 0.00134 -0.00086 0.00020
Na4 0.00076 0.00134 0.00000
Si1 0.00280 0.00528 -0.00328
Mn1 -0.02601 -0.05036 -0.03505
Se1 -0.00247 -0.00051 0.00259
Pt1 -0.00240 0.00150 0.00183
Pt2 0.00627 0.00068 0.00221
Pb1 -0.00072 -0.00746 -0.00074
Pb2 0.00059 0.00230 -0.00225
Pb3 0.00002 -0.00117 -0.00191
Pb4 0.00151 -0.00242 0.00018

F31 moved by 0.00423 0.00019 0.01439; energy -118109.221422
C1 -0.00091 -0.00200 -0.00067
F1 -0.00193 0.00281 0.01485
F2 -0.00010 -0.00041 -0.00060
F3 -0.00137 0.00172 0.00325
F4 -0.00180 -0.00252 -0.00212
F5 0.00116 0.00060 0.00037
F6 0.01430 0.00439 0.00210
F7 -0.00080 -0.00007 0.00008
F8 -0.00548 -0.00152 0.00503
F9 0.00141 0.00292 -0.00331
F10 0.00166 0.00249 0.00026
F11 -0.00427 0.00174 -0.00191
F12 -0.00037 0.00073 0.00062
F13 -0.00104 0.00205 -0.00090
F14 -0.00491 0.00248 0.00485
F15 -0.00072 -0.00266 0.00132
F16 -0.00051 -0.00083 0.00203
F17 0.00031 -0.00012 -0.00137
F18 0.00091 -0.00079 0.00068
F19 -0.00153 -0.00023 0.00160
F20 -0.00113 0.00006 -0.00123
F21 -0.00140 0.00919 0.00276
F22 -0.00144 -0.00042 -0.00003
F23 0.00004 -0.00036 0.00255
F24 0.00363 0.00338 0.01988
F25 0.00085 -0.00111 0.00209
F26 0.00195 -0.00137 0.00218
F27 -0.00023 0.00085 -0.00073
F28 -0.00022 -0.00049 -0.00027
F29 0.00275 -0.00940 0.00717
F30 0.00064 0.00125 -0.00059
F31 -0.08050 -0.03196 -0.25064
F32 -0.00003 0.00004 0.00089
F33 0.00019 0.00009 -0.00339
F34 0.00267 0.00181 0.00091
F35 0.00223 -0.00055 -0.00039
F36 0.00102 -0.00023 0.00293
Na1 -0.00153 0.00060 0.00031
Na2 0.00132 -0.00061 0.00230
Na3 -0.00047 -0.00006 0.00139
Na4 0.00076 -0.00143 0.00252
Si1 0.00257 0.00181 0.00286
Mn1 0.05683 0.01958 0.20314
Se1 -0.00453 -0.00825 -0.00222
Pt1 0.00020 -0.00005 -0.00910
Pt2 -0.00011 -0.00274 0.00374
Pb1 0.01394 0.00492 0.00016
Pb2 0.00322 0.00400 0.00253
Pb3 -0.00122 -0.00083 -0.00423
Pb4 0.00399 0.00141 -0.01362

F31 moved by -0.00423 -0.00019 -0.01439; energy -118109.221291
C1 -0.00080 -0.00433 0.00548
F1 0.00312 -0.00374 -0.01494
F2 0.00012 0.00150 0.00163
F3 0.00188 -0.00263 -0.00400
F4 0.00110 0.00194 0.00446
F5 0.00032 0.00092 -0.00142
F6 -0.01540 -0.00586 -0.00224
F7 -0.00067 0.00028 -0.00093
F8 0.00830 0.00301 -0.00619
F9 -0.00158 -0.00290 0.00234
F10 0.00192 0.00055 -0.00154
F11 0.00253 -0.00077 0.00063
F12 0.00046 -0.00138 -0.00287
F13 -0.00014 0.00023 -0.00062
F14 0.00557 0.00103 -0.00323
F15 -0.00252 0.00823 -0.00142
F16 0.00071 0.00118 0.00057
F17 0.00075 -0.00001 0.00170
F18 -0.00137 -0.00022 -0.00118
F19 0.00077 -0.00127 -0.00110
F20 -0.00231 0.00033 0.00157
F21 -0.00029 -0.00962 -0.00306
F22 -0.00133 -0.00194 0.00322
F23 0.00057 0.00089 -0.00130
F24 -0.00499 -0.00266 -0.02458
F25 0.00082 0.00149 -0.00316
F26 -0.00047 0.00152 -0.00298
F27 -0.00090 -0.00114 0.00202
F28 -0.00052 -0.00208 0.00018
F29 -0.00453 0.01278 -0.01010
F30 0.00130 0.00228 -0.00304
F31 0.08760 0.03421 0.27305
F32 -0.00017 0.00133 -0.00053
F33 -0.00086 0.00037 -0.00011
F34 0.00057 0.00029 -0.00032
F35 -0.00317 -0.00205 0.00290
F36 0.00010 -0.00045 -0.00274
Na1 0.00067 -0.00150 0.00145
Na2 -0.00074 0.00193 -0.00204
Na3 0.00121 -0.00004 -0.00067
Na4 0.00066 0.00024 -0.00271
Si1 0.00323 0.00159 -0.00968
Mn1 -0.05985 -0.02630 -0.21902
Se1 -0.00226 0.00278 0.00673
Pt1 -0.00290 0.00471 0.00990
Pt2 0.00313 0.00384 -0.00143
Pb1 -0.01783 -0.00765 -0.00098
Pb2 -0.00355 -0.00405 0.00055
Pb3 0.00269 -0.00577 -0.00001
Pb4 -0.00094 -0.00124 0.01175

F32 moved by 0.01500 0.00000 0.00001; energy -118109.222382
C1 0.11859 0.04331 0.00859
F1 0.00057 -0.00030 -0.00027
F2 -0.00019 0.00035 0.00026
F3 0.00035 -0.00037 -0.00033
F4 -0.00016 -0.00052 0.00136
F5 0.02139 0.06376 0.03703
F6 -0.00033 -0.00068 -0.00001
F7 -0.00167 -0.06359 -0.01580
F8 0.00115 0.00066 -0.00050
F9 -0.00020 0.00016 -0.00035
F10 0.00500 0.00152 -0.00211
F11 -0.00081 0.00034 -0.00060
F12 0.00089 -0.00100 -0.00155
F13 0.00005 0.00052 -0.00053
F14 0.00116 0.00148 0.00119
F15 0.00011 0.00282 -0.00362
F16 -0.00012 0.00023 0.00167
F17 0.00089 -0.00026 -0.00003
F18 0.00011 0.00025 -0.00009
F19 -0.00013 -0.00031 0.00030
F20 -0.00193 0.00015 0.00038
F21 -0.00091 0.00014 -0.00028
F22 -0.00101 -0.00145 0.00205
F23 0.00083 0.00099 0.00022
F24 -0.00045 0.00049 -0.00145
F25 0.00072 -0.00012 -0.00083
F26 0.00090 0.00089 -0.00053
F27 -0.00057 -0.00036 0.00090
F28 -0.00035 -0.00150 -0.00037
F29 -0.00093 0.00156 -0.00142
F30 -0.00729 0.04095 -0.02049
F31 0.00043 -0.00022 0.00054
F32 -0.13864 -0.08385 -0.00893
F33 -0.00026 0.00025 -0.00194
F34 0.00307 0.00089 0.00128
F35 -0.00045 -0.00143 0.00125
F36 0.00722 0.00010 0.00265
Na1 -0.00091 -0.00105 0.00170
Na2 0.00011 -0.00013 -0.00026
Na3 0.00035 -0.00012 0.00023
Na4 0.00085 -0.00045 0.00012
Si1 0.00268 0.00256 -0.00410
Mn1 0.00125 -0.00218 0.00240
Se1 -0.00839 -0.00188 0.00042
Pt1 -0.00217 0.00066 0.00073
Pt2 0.00159 0.00082 0.00167
Pb1 -0.00005 -0.00138 0.00087
Pb2 0.00019 0.00017 0.00114
Pb3 -0.00414 -0.00291 -0.00141
Pb4 0.00163 -0.00006 -0.00115

F32 moved by -0.01500 0.00000 -0.00001; energy -118109.222392
C1 -0.11945 -0.04881 -0.00363
F1 0.00069 -0.00066 -0.00022
F2 0.00019 0.00071 0.00073
F3 0.00017 -0.00055 -0.00043
F4 -0.00056 -0.00009 0.00093
F5 -0.01981 -0.06353 -0.03897
F6 -0.00024 -0.00062 -0.00041
F7 -0.00016 0.06334 0.01478
F8 0.00125 0.00069 -0.00058
F9 0.00009 -0.00005 -0.00063
F10 -0.00150 0.00154 0.00092
F11 -0.00106 0.00067 -0.00066
F12 -0.00078 0.00035 -0.00068
F13 -0.00122 0.00178 -0.00099
F14 -0.00060 0.00200 0.00044
F15 -0.00329 0.00272 0.00349
F16 0.00030 0.00013 0.00096
F17 0.00017 0.00013 0.00033
F18 -0.00056 -0.00123 -0.00039
F19 -0.00061 -0.00114 0.00025
F20 -0.00151 0.00024 -0.00006
F21 -0.00091 -0.00014 -0.00018
F22 -0.00175 -0.00089 0.00112
F23 -0.00022 -0.00045 0.00106
F24 -0.00054 0.00038 -0.00163
F25 0.00094 0.00049 -0.00020
F26 0.00061 -0.00071 -0.00023
F27 -0.00055 0.00008 0.00038
F28 -0.00039 -0.00104 0.00029
F29 -0.00074 0.00127 -0.00141
F30 0.00988 -0.03724 0.01676
F31 0.00065 -0.00034 0.00034
F32 0.13693 0.08586 0.01016
F33 -0.00040 0.00019 -0.00159
F34 0.00021 0.00121 -0.00068
F35 -0.00045 -0.00115 0.00126
F36 -0.00580 -0.00073 -0.00232
Na1 0.00002 0.00015 0.00009
Na2 0.00052 0.00107 0.00036
Na3 0.00036 0.00002 0.00051
Na4 0.00057 -0.00074 -0.00026
Si1 0.00312 0.00086 -0.00261
Mn1 0.00094 -0.00167 0.00268
Se1 0.00153 -0.00364 0.00397
Pt1 -0.00061 0.00396 -0.00002
Pt2 0.00143 0.00021 0.00066
Pb1 -0.00353 -0.00124 -0.00180
Pb2 -0.00045 -0.00016 0.00203
Pb3 0.00558 -0.00361 -0.00288
Pb4 0.00151 0.00025 -0.00106

F32 moved by 0.00526 0.01405 0.00000; energy -118109.219261
C1 0.07559 0.32141 0.02501
F1 0.00074 0.00121 0.00037
F2 -0.00066 -0.00033 -0.00075
F3 0.00005 0.00049 0.00032
F4 -0.00117 -0.00233 0.00090
F5 0.05290 0.06359 0.05370
F6 0.00044 0.00007 -0.00250
F7 -0.04105 0.06130 0.02166
F8 0.00152 0.00134 -0.00071
F9 -0.00076 0.00058 -0.00033
F10 -0.00018 -0.00041 0.00025
F11 -0.00192 0.00311 -0.00117
F12 0.00147 -0.00285 -0.00236
F13 0.00094 -0.00083 -0.00020
F14 -0.00186 0.00062 0.00032
F15 0.00217 0.00007 -0.00362
F16 -0.00045 0.00256 0.00099
F17 0.00078 -0.00074 0.00016
F18 0.00153 0.00260 0.00044
F19 0.00043 0.00148 0.00081
F20 -0.00189 -0.00044 0.00033
F21 -0.00087 0.00006 -0.00034
F22 -0.00087 -0.00200 0.00238
F23 0.00083 0.00292 -0.00079
F24 -0.00030 0.00073 -0.00188
F25 0.00047 0.00165 0.00004
F26 0.00128 0.00436 -0.00068
F27 -0.00063 -0.00137 0.00148
F28 -0.00064 -0.00044 0.00081
F29 -0.00093 0.00254 -0.00177
F30 0.03138 0.09197 -0.05701
F31 0.00121 0.00036 -0.00037
F32 -0.12364 -0.53726 -0.04809
F33 -0.00044 0.00051 -0.00144
F34 0.00016 -0.00156 -0.00032
F35 -0.00098 -0.00007 0.00112
F36 0.00662 -0.00196 0.00330
Na1 -0.00199 -0.00268 0.00374
Na2 -0.00045 -0.00124 -0.00064
Na3 0.00046 -0.00067 -0.00037
Na4 0.00085 0.00035 -0.00013
Si1 0.00318 0.00583 -0.00380
Mn1 -0.00004 -0.00355 0.00376
Se1 -0.00520 0.00671 -0.00070
Pt1 -0.00391 -0.00638 0.00078
Pt2 0.00336 -0.00239 -0.00031
Pb1 0.00182 -0.00563 0.00853
Pb2 0.00118 -0.00095 0.00298
Pb3 -0.00265 0.00254 -0.00236
Pb4 0.00208 -0.00501 -0.00148

F32 moved by -0.00526 -0.01405 0.00000; energy -118109.218973
C1 -0.08473 -0.37534 -0.02566
F1 0.00051 -0.00218 -0.00086
F2 0.00067 0.00141 0.00176
F3 0.00046 -0.00142 -0.00108
F4 0.00044 0.00172 0.00139
F5 -0.05337 -0.06416 -0.05700
F6 -0.00101 -0.00137 0.00207
F7 0.04096 -0.06232 -0.02313
F8 0.00088 0.00001 -0.00037
F9 0.00065 -0.00047 -0.00065
F10 0.00384 0.00347 -0.00155
F11 0.00006 -0.00211 -0.00009
F12 -0.00138 0.00223 0.00016
F13 -0.00214 0.00317 -0.00134
F14 0.00245 0.00284 0.00134
F15 -0.00540 0.00545 0.00359
F16 0.00064 -0.00222 0.00165
F17 0.00027 0.00062 0.00014
F18 -0.00198 -0.00360 -0.00093
F19 -0.00118 -0.00292 -0.00027
F20 -0.00154 0.00084 -0.00002
F21 -0.00095 -0.00008 -0.00013
F22 -0.00190 -0.00032 0.00078
F23 -0.00022 -0.00241 0.00209
F24 -0.00069 0.00013 -0.00120
F25 0.00119 -0.00129 -0.00107
F26 0.00024 -0.00417 -0.00003
F27 -0.00049 0.00111 -0.00023
F28 -0.00010 -0.00210 -0.00090
F29 -0.00074 0.00028 -0.00106
F30 -0.03057 -0.09197 0.05588
F31 -0.00013 -0.00092 0.00124
F32 0.13242 0.59301 0.05424
F33 -0.00022 -0.00006 -0.00210
F34 0.00310 0.00373 0.00089
F35 0.00007 -0.00253 0.00139
F36 -0.00544 0.00126 -0.00303
Na1 0.00112 0.00181 -0.00201
Na2 0.00108 0.00219 0.00075
Na3 0.00025 0.00058 0.00113
Na4 0.00056 -0.00155 0.00000
Si1 0.00261 -0.00247 -0.00288
Mn1 0.00221 -0.00027 0.00133
Se1 -0.00164 -0.01236 0.00516
Pt1 0.00115 0.01107 -0.00009
Pt2 -0.00035 0.00343 0.00266
Pb1 -0.00542 0.00308 -0.00946
Pb2 -0.00147 0.00093 0.00018
Pb3 0.00414 -0.00914 -0.00195
Pb4 0.00106 0.00526 -0.00073

F32 moved by 0.00423 0.00019 0.01439; energy -118109.222362
C1 0.04055 0.04898 0.11722
F1 0.00053 -0.00036 -0.00083
F2 0.00033 0.00070 0.00169
F3 0.00026 -0.00065 -0.00054
F4 0.00004 -0.00012 0.00211
F5 0.04304 0.07411 0.02234
F6 -0.00066 -0.00088 0.00097
F7 -0.01159 0.01336 -0.01717
F8 0.00090 0.00050 -0.00025
F9 0.00011 0.00010 0.00003
F10 0.00053 0.00155 -0.00042
F11 -0.00060 -0.00061 -0.00036
F12 0.00026 -0.00081 -0.00202
F13 -0.00060 0.00085 -0.00027
F14 0.00090 0.00108 0.00030
F15 -0.00417 0.00217 0.00319
F16 0.00027 -0.00015 0.00118
F17 0.00041 -0.00002 0.00085
F18 -0.00049 -0.00113 -0.00070
F19 -0.00060 -0.00061 -0.00018
F20 -0.00165 0.00024 0.00091
F21 -0.00096 0.00019 0.00019
F22 -0.00109 -0.00141 0.00277
F23 0.00063 0.00131 -0.00027
F24 -0.00042 0.00065 -0.00109
F25 0.00077 0.00048 -0.00069
F26 0.00084 0.00121 -0.00068
F27 -0.00047 -0.00032 0.00177
F28 -0.00044 -0.00110 0.00013
F29 -0.00091 0.00116 -0.00113
F30 -0.02431 -0.05689 0.00288
F31 0.00027 -0.00042 0.00124
F32 -0.04850 -0.07912 -0.13195
F33 -0.00035 0.00010 -0.00130
F34 0.00312 0.00012 0.00104
F35 -0.00020 -0.00131 0.00150
F36 0.00357 0.00000 -0.00009
Na1 0.00008 0.00062 -0.00028
Na2 0.00013 -0.00013 -0.00026
Na3 0.00026 -0.00041 -0.00021
Na4 0.00087 -0.00073 -0.00101
Si1 0.00244 0.00186 -0.00740
Mn1 0.00169 -0.00188 0.00089
Se1 -0.00478 -0.00207 0.00178
Pt1 -0.00094 0.00111 0.00208
Pt2 0.00116 0.00040 0.00046
Pb1 -0.00082 -0.00026 0.00232
Pb2 -0.00045 0.00115 0.00024
Pb3 -0.00034 -0.00259 -0.00108
Pb4 0.00138 -0.00019 0.00008

F32 moved by -0.00423 -0.00019 -0.01439; energy -118109.222358
C1 -0.04176 -0.05445 -0.11155
F1 0.00072 -0.00061 0.00035
F2 -0.00032 0.00036 -0.00070
F3 0.00026 -0.00027 -0.00022
F4 -0.00076 -0.00048 0.00020
F5 -0.04277 -0.07459 -0.02357
F6 0.00009 -0.00042 -0.00141
F7 0.00982 -0.01234 0.01677
F8 0.00150 0.00085 -0.00083
F9 -0.00023 0.00000 -0.00101
F10 0.00303 0.00149 -0.00084
F11 -0.00127 0.00164 -0.00091
F12 -0.00016 0.00016 -0.00020
F13 -0.00057 0.00145 -0.00125
F14 -0.00034 0.00239 0.00133
F15 0.00106 0.00337 -0.00335
F16 -0.00009 0.00052 0.00145
F17 0.00066 -0.00011 -0.00055
F18 0.00005 0.00015 0.00022
F19 -0.00013 -0.00084 0.00072
F20 -0.00178 0.00015 -0.00059
F21 -0.00085 -0.00019 -0.00065
F22 -0.00167 -0.00093 0.00040
F23 -0.00002 -0.00078 0.00155
F24 -0.00057 0.00022 -0.00199
F25 0.00089 -0.00010 -0.00034
F26 0.00067 -0.00103 -0.00007
F27 -0.00065 0.00004 -0.00048
F28 -0.00030 -0.00144 -0.00021
F29 -0.00076 0.00167 -0.00170
F30 0.02592 0.06027 -0.00692
F31 0.00082 -0.00013 -0.00037
F32 0.04951 0.08081 0.13184
F33 -0.00032 0.00035 -0.00224
F34 0.00018 0.00196 -0.00043
F35 -0.00071 -0.00128 0.00101
F36 -0.00238 -0.00069 0.00034
Na1 -0.00098 -0.00152 0.00206
Na2 0.00050 0.00107 0.00035
Na3 0.00045 0.00031 0.00096
Na4 0.00055 -0.00046 0.00087
Si1 0.00335 0.00156 0.00068
Mn1 0.00050 -0.00198 0.00419
Se1 -0.00207 -0.00347 0.00262
Pt1 -0.00184 0.00351 -0.00138
Pt2 0.00186 0.00063 0.00187
Pb1 -0.00285 -0.00221 -0.00345
Pb2 0.00019 -0.00114 0.00293
Pb3 0.00181 -0.00393 -0.00322
Pb4 0.00176 0.00036 -0.00229

F33 moved by 0.01500 0.00000 0.00001; energy -118109.222908
C1 -0.00145 -0.00276 0.00283
F1 0.00097 -0.00052 -0.00029
F2 0.00261 0.00022 -0.00010
F3 -0.00083 -0.00072 0.00000
F4 -0.00027 -0.00027 0.00123
F5 0.00082 0.00070 -0.00056
F6 0.00213 -0.00306 0.00046
F7 -0.00046 -0.00011 -0.00054
F8 0.00457 0.00179 -0.00098
F9 0.00060 0.00077 -0.00970
F10 0.00157 0.00159 -0.00066
F11 -0.00574 0.00094 0.00430
F12 -0.00018 -0.00025 -0.00116
F13 -0.00159 0.00216 -0.00151
F14 -0.00001 0.00218 0.00111
F15 -0.00152 0.00270 0.00010
F16 0.00134 0.00264 0.00415
F17 0.00072 0.00011 0.00036
F18 -0.00011 -0.00087 -0.00094
F19 -0.00099 -0.00061 0.00034
F20 -0.00127 -0.00051 -0.00028
F21 -0.00054 -0.00096 -0.00033
F22 -0.00091 -0.00092 0.00174
F23 0.00029 0.00042 0.00060
F24 -0.00003 0.00018 -0.00284
F25 -0.01240 0.00136 -0.01404
F26 0.00058 0.00001 -0.00093
F27 -0.00048 -0.00016 0.00064
F28 -0.00129 -0.00259 0.00242
F29 0.00921 -0.00060 -0.00290
F30 0.00112 0.00179 -0.00204
F31 0.00092 -0.00029 0.00089
F32 -0.00003 0.00054 0.00016
F33 -0.06809 -0.00589 0.06792
F34 0.00034 -0.00134 0.00121
F35 -0.00075 -0.00114 -0.00075
F36 0.00044 0.00002 -0.00026
Na1 0.00469 0.00325 -0.00413
Na2 -0.00088 0.00045 -0.00062
Na3 0.00293 0.00122 0.00054
Na4 0.00126 -0.00062 -0.00031
Si1 0.00134 0.00128 -0.00330
Mn1 -0.00447 0.00177 0.00373
Se1 -0.00134 -0.00260 0.00355
Pt1 -0.00077 0.00245 0.00150
Pt2 0.06968 0.00338 -0.04621
Pb1 -0.00135 -0.00091 -0.00178
Pb2 -0.00156 -0.00047 -0.00070
Pb3 0.00068 -0.00359 -0.00273
Pb4 0.00050 -0.00224 0.00083

F33 moved by -0.01500 0.00000 -0.00001; energy -118109.222920
C1 -0.00027 -0.00355 0.00195
F1 0.00029 -0.00047 -0.00021
F2 -0.00261 0.00089 0.00113
F3 0.00135 -0.00021 -0.00075
F4 -0.00044 -0.00031 0.00107
F5 0.00067 0.00081 -0.00047
F6 -0.00272 0.00171 -0.00085
F7 -0.00102 0.00031 -0.00031
F8 -0.00221 -0.00048 -0.00011
F9 -0.00096 -0.00060 0.00920
F10 0.00202 0.00148 -0.00061
F11 0.00386 0.00002 -0.00542
F12 0.00027 -0.00038 -0.00106
F13 0.00041 0.00014 -0.00001
F14 0.00058 0.00131 0.00053
F15 -0.00168 0.00285 -0.00015
F16 -0.00118 -0.00236 -0.00161
F17 0.00034 -0.00023 -0.00005
F18 -0.00036 -0.00015 0.00045
F19 0.00023 -0.00086 0.00019
F20 -0.00216 0.00092 0.00061
F21 -0.00127 0.00093 -0.00013
F22 -0.00185 -0.00140 0.00144
F23 0.00033 0.00010 0.00070
F24 -0.00096 0.00068 -0.00027
F25 0.01422 -0.00098 0.01303
F26 0.00092 0.00012 0.00017
F27 -0.00064 -0.00009 0.00063
F28 0.00052 0.00004 -0.00251
F29 -0.01059 0.00333 0.00004
F30 0.00082 0.00173 -0.00157
F31 0.00016 -0.00027 0.00001
F32 -0.00016 0.00082 0.00022
F33 0.06696 0.00604 -0.07114
F34 0.00296 0.00353 -0.00064
F35 -0.00014 -0.00146 0.00330
F36 0.00067 -0.00068 0.00049
Na1 -0.00539 -0.00388 0.00549
Na2 0.00150 0.00051 0.00069
Na3 -0.00221 -0.00133 0.00020
Na4 0.00016 -0.00056 0.00016
Si1 0.00444 0.00205 -0.00345
Mn1 0.00667 -0.00551 0.00133
Se1 -0.00552 -0.00304 0.00090
Pt1 -0.00198 0.00228 -0.00077
Pt2 -0.06624 -0.00224 0.04806
Pb1 -0.00227 -0.00169 0.00075
Pb2 0.00104 0.00055 0.00385
Pb3 0.00079 -0.00297 -0.00156
Pb4 0.00264 0.00244 -0.00293

F33 moved by 0.00526 0.01405 0.00000; energy -118109.223020
C1 -0.00124 -0.00346 0.00327
F1 0.00078 -0.00069 -0.00059
F2 0.00155 0.00162 0.00089
F3 0.00000 -0.00196 -0.00096
F4 -0.00004 0.00044 0.00141
F5 0.00073 0.00079 -0.00069
F6 -0.00296 0.00114 -0.00091
F7 -0.00060 0.00002 -0.00058
F8 0.00436 0.00070 -0.00028
F9 0.00041 -0.00064 -0.00082
F10 0.00223 0.00209 -0.00086
F11 -0.00174 0.00069 0.00007
F12 -0.00006 -0.00022 -0.00173
F13 -0.00291 0.00548 -0.00425
F14 0.00062 0.00242 0.00053
F15 -0.00200 0.00324 0.00001
F16 -0.00011 -0.00052 0.00012
F17 0.00094 0.00064 0.00057
F18 -0.00032 -0.00093 -0.00075
F19 -0.00062 -0.00083 0.00009
F20 -0.00182 0.00038 0.00020
F21 -0.00100 0.00051 -0.00009
F22 -0.00104 -0.00093 0.00209
F23 0.00033 -0.00016 0.00084
F24 -0.00047 0.00056 -0.00118
F25 -0.00325 -0.01505 -0.00784
F26 0.00062 -0.00021 0.00063
F27 -0.00049 0.00139 0.00031
F28 -0.00288 -0.00585 0.00689
F29 0.00123 -0.00162 -0.00130
F30 0.00114 0.00195 -0.00228
F31 0.00066 -0.00038 0.00047
F32 -0.00005 0.00090 0.00005
F33 -0.02994 -0.04586 0.04011
F34 0.00132 0.00051 0.00050
F35 0.00124 -0.00277 -0.01037
F36 0.00016 0.00025 -0.00127
Na1 0.00562 0.00606 -0.00540
Na2 -0.00021 0.00099 -0.00034
Na3 0.00095 -0.00024 -0.00049
Na4 0.00140 -0.00282 -0.00112
Si1 0.00148 -0.00160 -0.00433
Mn1 0.00103 -0.00012 0.00208
Se1 -0.00152 -0.00590 0.00596
Pt1 -0.00132 0.00393 0.00052
Pt2 0.02691 0.05879 -0.01955
Pb1 -0.00112 -0.00231 0.00050
Pb2 0.00026 0.00432 0.00203
Pb3 0.00050 -0.00418 -0.00233
Pb4 0.00122 -0.00071 0.00020

F33 moved by -0.00526 -0.01405 0.00000; energy -118109.223017
C1 -0.00049 -0.00283 0.00150
F1 0.00048 -0.00029 0.00010
F2 -0.00151 -0.00056 0.00011
F3 0.00051 0.00101 0.00019
F4 -0.00066 -0.00102 0.00090
F5 0.00076 0.00072 -0.00034
F6 0.00243 -0.00248 0.00052
F7 -0.00088 0.00018 -0.00027
F8 -0.00203 0.00063 -0.00081
F9 -0.00052 0.00075 -0.00014
F10 0.00135 0.00097 -0.00041
F11 -0.00014 0.00031 -0.00132
F12 0.00015 -0.00041 -0.00049
F13 0.00168 -0.00307 0.00264
F14 -0.00004 0.00107 0.00112
F15 -0.00121 0.00231 -0.00007
F16 0.00030 0.00087 0.00252
F17 0.00013 -0.00076 -0.00026
F18 -0.00014 -0.00009 0.00025
F19 -0.00013 -0.00063 0.00044
F20 -0.00161 0.00000 0.00012
F21 -0.00082 -0.00051 -0.00037
F22 -0.00172 -0.00141 0.00108
F23 0.00028 0.00067 0.00045
F24 -0.00051 0.00031 -0.00193
F25 0.00494 0.01553 0.00671
F26 0.00089 0.00034 -0.00139
F27 -0.00063 -0.00167 0.00096
F28 0.00210 0.00334 -0.00673
F29 -0.00291 0.00443 -0.00153
F30 0.00079 0.00157 -0.00133
F31 0.00041 -0.00018 0.00042
F32 -0.00015 0.00045 0.00033
F33 0.02875 0.04661 -0.04223
F34 0.00195 0.00160 0.00009
F35 -0.00226 -0.00002 0.01339
F36 0.00095 -0.00090 0.00149
Na1 -0.00618 -0.00679 0.00668
Na2 0.00083 -0.00003 0.00042
Na3 -0.00032 -0.00030 0.00114
Na4 0.00003 0.00158 0.00096
Si1 0.00428 0.00498 -0.00240
Mn1 0.00119 -0.00374 0.00299
Se1 -0.00526 0.00024 -0.00146
Pt1 -0.00145 0.00079 0.00022
Pt2 -0.02344 -0.05760 0.02038
Pb1 -0.00252 -0.00031 -0.00154
Pb2 -0.00051 -0.00431 0.00115
Pb3 0.00096 -0.00239 -0.00197
Pb4 0.00191 0.00087 -0.00232

F33 moved by 0.00423 0.00019 0.01439; energy -118109.221589
C1 0.00083 -0.00434 -0.00120
F1 -0.00112 0.00086 0.00247
F2 0.00077 -0.00199 -0.00175
F3 0.00243 0.00066 0.01362
F4 -0.00044 -0.00101 -0.00008
F5 0.00080 0.00099 0.00021
F6 0.00020 -0.00042 -0.00209
F7 -0.00169 0.00088 0.00040
F8 0.00461 0.00219 -0.00141
F9 -0.00205 0.00097 -0.00827
F10 0.00099 0.00028 0.00034
F11 0.00059 -0.00058 -0.00066
F12 -0.00005 -0.00061 -0.00008
F13 0.00115 -0.00290 0.00149
F14 0.00053 0.00090 0.00078
F15 -0.00116 0.00283 -0.00016
F16 0.00197 0.00427 0.00768
F17 0.00106 -0.00023 -0.00114
F18 -0.00084 0.00050 0.00182
F19 0.00179 -0.00046 0.00143
F20 -0.00172 -0.00077 -0.00135
F21 -0.00096 0.00053 -0.00057
F22 -0.00133 -0.00057 0.00011
F23 0.00062 -0.00068 0.00243
F24 -0.00106 0.00062 0.00158
F25 -0.01503 -0.00554 0.03266
F26 0.00059 0.00004 0.00209
F27 -0.00053 -0.00010 -0.00013
F28 0.00038 0.00085 -0.00168
F29 -0.00043 0.00391 -0.00379
F30 0.00039 0.00139 -0.00030
F31 0.00051 -0.00053 -0.00103
F32 -0.00025 0.00105 0.00069
F33 0.05005 0.01521 -0.27025
F34 0.00065 -0.00122 0.00158
F35 -0.00025 -0.00401 -0.00288
F36 0.00084 -0.00203 0.00267
Na1 -0.00295 -0.00232 0.00554
Na2 0.00116 0.00033 0.00069
Na3 -0.00005 -0.00462 0.00228
Na4 0.00089 -0.00069 0.00186
Si1 0.00258 0.00353 0.00210
Mn1 -0.00021 -0.00535 0.00529
Se1 -0.00341 0.00201 -0.00307
Pt1 0.00003 -0.00084 -0.00986
Pt2 -0.03189 -0.00769 0.23735
Pb1 -0.00400 0.00111 0.00030
Pb2 -0.00828 0.00200 -0.00096
Pb3 0.00012 -0.00362 -0.00275
Pb4 0.00316 0.00509 -0.01399

F33 moved by -0.00423 -0.00019 -0.01439; energy -118109.221718
C1 -0.00253 -0.00200 0.00595
F1 0.00237 -0.00188 -0.00298
F2 -0.00079 0.00307 0.00278
F3 -0.00202 -0.00157 -0.01490
F4 -0.00028 0.00041 0.00237
F5 0.00069 0.00053 -0.00124
F6 -0.00082 -0.00086 0.00166
F7 0.00021 -0.00067 -0.00124
F8 -0.00223 -0.00085 0.00035
F9 0.00204 -0.00085 0.00697
F10 0.00258 0.00276 -0.00159
F11 -0.00248 0.00160 -0.00065
F12 0.00013 -0.00001 -0.00213
F13 -0.00232 0.00520 -0.00299
F14 0.00005 0.00257 0.00085
F15 -0.00205 0.00272 0.00009
F16 -0.00178 -0.00392 -0.00501
F17 0.00000 0.00010 0.00144
F18 0.00038 -0.00151 -0.00229
F19 -0.00252 -0.00102 -0.00090
F20 -0.00171 0.00117 0.00168
F21 -0.00087 -0.00052 0.00012
F22 -0.00144 -0.00178 0.00305
F23 -0.00001 0.00119 -0.00115
F24 0.00007 0.00025 -0.00462
F25 0.01607 0.00573 -0.03283
F26 0.00091 0.00007 -0.00284
F27 -0.00058 -0.00016 0.00141
F28 -0.00109 -0.00343 0.00145
F29 -0.00134 -0.00107 0.00097
F30 0.00154 0.00214 -0.00330
F31 0.00057 -0.00002 0.00191
F32 0.00005 0.00032 -0.00032
F33 -0.04568 -0.01429 0.24949
F34 0.00264 0.00337 -0.00098
F35 -0.00058 0.00147 0.00513
F36 0.00028 0.00135 -0.00242
Na1 0.00241 0.00168 -0.00412
Na2 -0.00051 0.00062 -0.00056
Na3 0.00074 0.00443 -0.00161
Na4 0.00051 -0.00047 -0.00199
Si1 0.00323 -0.00013 -0.00882
Mn1 0.00246 0.00146 -0.00026
Se1 -0.00343 -0.00762 0.00745
Pt1 -0.00283 0.00562 0.01061
Pt2 0.03020 0.00801 -0.21685
Pb1 0.00038 -0.00371 -0.00125
Pb2 0.00801 -0.00199 0.00400
Pb3 0.00135 -0.00294 -0.00150
Pb4 0.00001 -0.00470 0.01161

F34 moved by 0.01500 0.00000 0.00001; energy -118109.222431
C1 -0.01197 0.00215 -0.00574
F1 0.00026 0.00008 0.00029
F2 0.00341 0.00085 -0.00449
F3 -0.00127 -0.00044 0.00133
F4 -0.00010 -0.00102 -0.00016
F5 0.00395 0.00043 0.00171
F6 -0.00076 -0.00042 0.00017
F7 0.00410 -0.00078 0.00508
F8 0.00331 0.00522 -0.00099
F9 -0.00092 0.00056 -0.00307
F10 0.03001 0.01311 -0.01407
F11 -0.00169 0.00097 -0.00084
F12 0.03574 0.00517 -0.02349
F13 0.00810 -0.00337 0.00720
F14 0.00041 0.00218 -0.00034
F15 -0.00267 0.00263 0.00022
F16 0.00172 0.00643 0.00312
F17 0.00250 -0.00072 -0.00122
F18 -0.00005 0.00023 0.00008
F19 0.00028 -0.00002 0.00030
F20 -0.00307 -0.00075 -0.00249
F21 -0.00016 0.00512 0.00381
F22 -0.00083 -0.00138 0.00007
F23 0.00025 -0.00029 0.00037
F24 -0.00016 0.00492 0.00023
F25 0.00108 0.00095 -0.00147
F26 0.00066 0.00029 -0.00040
F27 0.00090 -0.00212 -0.00171
F28 -0.00062 -0.00156 0.00012
F29 -0.00025 0.00439 -0.00167
F30 0.00708 0.00116 0.00204
F31 0.00071 0.00046 0.00148
F32 0.00132 -0.00141 0.00131
F33 -0.00165 0.00038 -0.00243
F34 -0.13459 -0.05543 -0.00616
F35 -0.00050 -0.00099 0.00115
F36 -0.00770 0.00047 -0.01202
Na1 -0.00284 0.00012 0.00087
Na2 0.00004 0.00005 0.00038
Na3 0.00028 -0.00011 0.00006
Na4 0.00161 0.00025 -0.00203
Si1 -0.00042 0.00509 0.00509
Mn1 -0.00007 -0.01034 -0.00082
Se1 0.05768 0.04916 0.03041
Pt1 -0.00154 0.00112 -0.00069
Pt2 0.00309 -0.00020 0.00223
Pb1 -0.00182 -0.00124 -0.00044
Pb2 0.00350 -0.02140 0.01507
Pb3 0.00264 -0.00177 0.00257
Pb4 0.00102 -0.00828 -0.00002

F34 moved by -0.01500 0.00000 -0.00001; energy -118109.222412
C1 0.01019 -0.00850 0.01071
F1 0.00099 -0.00106 -0.00077
F2 -0.00347 0.00019 0.00565
F3 0.00176 -0.00049 -0.00208
F4 -0.00060 0.00042 0.00246
F5 -0.00245 0.00109 -0.00278
F6 0.00020 -0.00087 -0.00059
F7 -0.00554 0.00097 -0.00605
F8 -0.00088 -0.00376 -0.00010
F9 0.00078 -0.00045 0.00203
F10 -0.02618 -0.00993 0.01274
F11 -0.00019 0.00004 -0.00042
F12 -0.03398 -0.00558 0.02012
F13 -0.00889 0.00595 -0.00853
F14 0.00017 0.00131 0.00198
F15 -0.00054 0.00293 -0.00029
F16 -0.00149 -0.00612 -0.00044
F17 -0.00145 0.00060 0.00154
F18 -0.00042 -0.00124 -0.00056
F19 -0.00102 -0.00144 0.00025
F20 -0.00031 0.00113 0.00275
F21 -0.00165 -0.00509 -0.00426
F22 -0.00192 -0.00096 0.00310
F23 0.00036 0.00079 0.00092
F24 -0.00081 -0.00403 -0.00329
F25 0.00058 -0.00059 0.00042
F26 0.00084 -0.00016 -0.00035
F27 -0.00202 0.00187 0.00302
F28 -0.00012 -0.00100 -0.00021
F29 -0.00135 -0.00151 -0.00118
F30 -0.00540 0.00235 -0.00583
F31 0.00037 -0.00101 -0.00060
F32 -0.00153 0.00280 -0.00097
F33 0.00097 0.00007 -0.00112
F34 0.13184 0.05281 0.00753
F35 -0.00041 -0.00160 0.00136
F36 0.00871 -0.00123 0.01223
Na1 0.00198 -0.00096 0.00087
Na2 0.00059 0.00091 -0.00028
Na3 0.00044 -0.00001 0.00069
Na4 -0.00017 -0.00144 0.00189
Si1 0.00611 -0.00171 -0.01188
Mn1 0.00221 0.00641 0.00590
Se1 -0.06011 -0.05059 -0.02547
Pt1 -0.00120 0.00358 0.00137
Pt2 -0.00004 0.00125 0.00014
Pb1 -0.00182 -0.00138 -0.00055
Pb2 -0.00411 0.02143 -0.01199
Pb3 -0.00114 -0.00481 -0.00684
Pb4 0.00213 0.00849 -0.00220

F34 moved by 0.00526 0.01405 0.00000; energy -118109.222420
C1 -0.00902 0.00634 -0.00113
F1 -0.00019 0.00109 0.00123
F2 0.00348 -0.00179 -0.00387
F3 -0.00306 0.00140 0.00278
F4 0.00022 -0.00100 0.00042
F5 0.00288 -0.00014 0.00059
F6 0.00028 0.00055 -0.00021
F7 0.00367 -0.00249 0.00281
F8 0.00560 0.01293 -0.00178
F9 -0.00305 0.00105 -0.00812
F10 0.04738 0.02013 -0.02362
F11 -0.00283 0.00187 -0.00130
F12 0.01018 -0.01038 -0.01213
F13 0.00204 -0.02161 0.00947
F14 0.00069 0.00290 -0.00108
F15 -0.00279 0.00282 -0.00021
F16 0.00409 0.01000 0.00670
F17 0.00215 -0.00122 -0.00100
F18 -0.00025 0.00051 0.00039
F19 0.00074 0.00068 0.00040
F20 -0.00238 -0.00300 -0.00093
F21 0.00008 0.00879 0.00559
F22 -0.00060 -0.00238 0.00013
F23 0.00004 -0.00003 0.00018
F24 0.00017 0.00708 0.00177
F25 0.00136 0.00130 -0.00277
F26 0.00048 0.00171 -0.00082
F27 -0.00041 -0.00215 0.00170
F28 -0.00084 -0.00226 -0.00012
F29 0.00399 0.00900 -0.00288
F30 0.00481 0.00013 0.00068
F31 0.00106 0.00124 0.00140
F32 0.00027 -0.00264 -0.00021
F33 -0.00305 0.00058 -0.00356
F34 -0.09942 -0.10812 0.00436
F35 -0.00069 -0.00060 0.00092
F36 0.00091 0.01044 -0.01716
Na1 -0.00250 0.00117 0.00054
Na2 -0.00030 0.00021 0.00110
Na3 0.00083 -0.00213 -0.00052
Na4 0.00159 0.00097 -0.00234
Si1 -0.00018 0.00945 0.00136
Mn1 -0.00351 -0.01892 -0.00133
Se1 0.03246 0.09363 0.03230
Pt1 -0.00040 -0.00234 -0.00250
Pt2 0.00569 -0.00071 0.00461
Pb1 -0.00210 -0.00336 0.00073
Pb2 -0.00159 -0.00603 0.00318
Pb3 0.00184 -0.00004 0.00467
Pb4 0.00014 -0.01476 -0.00041

F34 moved by -0.00526 -0.01405 0.00000; energy -118109.222407
C1 0.00711 -0.01269 0.00581
F1 0.00144 -0.00209 -0.00174
F2 -0.00350 0.00292 0.00493
F3 0.00360 -0.00234 -0.00356
F4 -0.00094 0.00039 0.00184
F5 -0.00135 0.00166 -0.00160
F6 -0.00089 -0.00188 -0.00018
F7 -0.00507 0.00273 -0.00364
F8 -0.00324 -0.01169 0.00071
F9 0.00297 -0.00094 0.00725
F10 -0.04301 -0.01672 0.02196
F11 0.00099 -0.00089 0.00004
F12 -0.01037 0.00939 0.00992
F13 -0.00334 0.02361 -0.01095
F14 -0.00012 0.00054 0.00269
F15 -0.00040 0.00272 0.00016
F16 -0.00397 -0.00988 -0.00408
F17 -0.00108 0.00110 0.00130
F18 -0.00022 -0.00150 -0.00087
F19 -0.00147 -0.00215 0.00013
F20 -0.00103 0.00344 0.00113
F21 -0.00189 -0.00882 -0.00602
F22 -0.00215 0.00007 0.00302
F23 0.00057 0.00055 0.00112
F24 -0.00117 -0.00621 -0.00485
F25 0.00030 -0.00093 0.00174
F26 0.00102 -0.00160 0.00006
F27 -0.00068 0.00187 -0.00049
F28 0.00011 -0.00026 0.00003
F29 -0.00570 -0.00618 0.00005
F30 -0.00290 0.00343 -0.00430
F31 0.00001 -0.00181 -0.00050
F32 -0.00043 0.00400 0.00062
F33 0.00243 -0.00014 0.00005
F34 0.09550 0.10559 -0.00438
F35 -0.00020 -0.00200 0.00160
F36 0.00045 -0.01069 0.01712
Na1 0.00163 -0.00209 0.00123
Na2 0.00095 0.00073 -0.00102
Na3 -0.00014 0.00208 0.00128
Na4 -0.00016 -0.00217 0.00222
Si1 0.00585 -0.00614 -0.00793
Mn1 0.00579 0.01514 0.00636
Se1 -0.03264 -0.09349 -0.02723
Pt1 -0.00238 0.00706 0.00323
Pt2 -0.00274 0.00175 -0.00232
Pb1 -0.00153 0.00083 -0.00176
Pb2 0.00133 0.00505 0.00059
Pb3 -0.00036 -0.00648 -0.00902
Pb4 0.00303 0.01500 -0.00173

F34 moved by 0.00423 0.00019 0.01439; energy -118109.222860
C1 -0.01083 0.00056 -0.00042
F1 0.00068 -0.00065 -0.00024
F2 -0.00086 0.00041 0.00010
F3 0.00054 -0.00002 -0.00161
F4 -0.00075 0.00020 0.00217
F5 0.00326 0.00046 0.00111
F6 -0.00114 -0.00096 0.00060
F7 0.00765 -0.00004 0.00795
F8 0.00013 -0.00328 0.00012
F9 0.00090 -0.00006 0.00154
F10 0.01531 0.00510 -0.00798
F11 -0.00045 0.00014 -0.00023
F12 -0.01892 -0.00566 -0.00137
F13 0.00697 0.00503 -0.00002
F14 -0.00040 0.00094 0.00078
F15 -0.00108 0.00218 0.00094
F16 -0.00023 0.00260 -0.00196
F17 0.00050 0.00002 0.00118
F18 -0.00011 -0.00001 -0.00029
F19 -0.00025 -0.00052 0.00032
F20 -0.00385 0.00039 0.00669
F21 -0.00094 0.00037 0.00086
F22 -0.00200 -0.00122 0.00246
F23 0.00007 0.00102 0.00068
F24 -0.00075 0.00166 -0.00198
F25 0.00073 0.00048 0.00029
F26 0.00082 0.00016 -0.00097
F27 -0.00115 0.00022 0.00055
F28 -0.00022 -0.00077 0.00059
F29 -0.00306 0.00036 -0.00085
F30 0.00431 0.00182 -0.00093
F31 0.00037 -0.00038 0.00142
F32 0.00122 -0.00090 0.00096
F33 0.00016 0.00015 -0.00096
F34 -0.04316 -0.00830 -0.06574
F35 -0.00029 -0.00114 0.00161
F36 -0.01293 -0.01280 -0.00645
Na1 -0.00089 -0.00068 0.00215
Na2 0.00045 0.00019 -0.00084
Na3 -0.00008 0.00017 0.00060
Na4 0.00029 -0.00064 -0.00141
Si1 0.00653 0.00095 -0.00445
Mn1 0.00344 -0.00142 0.00067
Se1 0.04609 0.03423 0.04848
Pt1 -0.00138 0.00120 0.00105
Pt2 0.00040 0.00021 -0.00107
Pb1 -0.00190 -0.00014 -0.00251
Pb2 0.00267 -0.01909 0.02248
Pb3 0.00203 -0.00192 -0.00635
Pb4 0.00209 -0.00073 0.00028

F34 moved by -0.00423 -0.00019 -0.01439; energy -118109.222835
C1 0.00932 -0.00695 0.00516
F1 0.00057 -0.00033 -0.00024
F2 0.00087 0.00067 0.00091
F3 -0.00002 -0.00090 0.00085
F4 0.00004 -0.00079 0.00013
F5 -0.00183 0.00106 -0.00216
F6 0.00056 -0.00035 -0.00103
F7 -0.00952 0.00019 -0.00926
F8 0.00226 0.00458 -0.00119
F9 -0.00101 0.00017 -0.00253
F10 -0.01192 -0.00213 0.00686
F11 -0.00141 0.00085 -0.00103
F12 0.01895 0.00494 -0.00061
F13 -0.00777 -0.00248 -0.00148
F14 0.00099 0.00255 0.00087
F15 -0.00212 0.00338 -0.00101
F16 0.00041 -0.00229 0.00458
F17 0.00056 -0.00014 -0.00089
F18 -0.00036 -0.00100 -0.00019
F19 -0.00049 -0.00095 0.00022
F20 0.00035 0.00003 -0.00607
F21 -0.00090 -0.00044 -0.00137
F22 -0.00077 -0.00111 0.00071
F23 0.00055 -0.00052 0.00063
F24 -0.00024 -0.00083 -0.00110
F25 0.00093 -0.00013 -0.00133
F26 0.00068 -0.00004 0.00022
F27 0.00002 -0.00047 0.00070
F28 -0.00052 -0.00179 -0.00068
F29 0.00138 0.00243 -0.00197
F30 -0.00248 0.00170 -0.00267
F31 0.00071 -0.00018 -0.00055
F32 -0.00146 0.00230 -0.00060
F33 -0.00082 0.00030 -0.00259
F34 0.04636 0.01075 0.06692
F35 -0.00061 -0.00146 0.00090
F36 0.01417 0.01248 0.00653
Na1 0.00002 -0.00020 -0.00039
Na2 0.00019 0.00076 0.00093
Na3 0.00078 -0.00026 0.00016
Na4 0.00113 -0.00056 0.00130
Si1 -0.00069 0.00241 -0.00221
Mn1 -0.00123 -0.00233 0.00444
Se1 -0.05249 -0.03972 -0.04482
Pt1 -0.00138 0.00352 -0.00036
Pt2 0.00260 0.00085 0.00343
Pb1 -0.00174 -0.00246 0.00150
Pb2 -0.00306 0.01843 -0.01915
Pb3 -0.00061 -0.00467 0.00208
Pb4 0.00105 0.00100 -0.00251

F35 moved by 0.01500 0.00000 0.00001; energy -118109.222967
C1 -0.00070 -0.00229 0.00186
F1 0.00159 0.00030 0.00006
F2 0.00007 0.00050 0.00042
F3 0.00011 -0.00044 -0.00020
F4 -0.00105 -0.00096 0.00062
F5 0.00074 0.00062 -0.00039
F6 0.00955 -0.00110 -0.00485
F7 -0.00072 -0.00002 -0.00035
F8 0.00526 0.00071 0.00153
F9 -0.00461 -0.00492 -0.00206
F10 0.00182 0.00164 -0.00056
F11 0.00104 0.01212 0.00069
F12 -0.00001 -0.00023 -0.00094
F13 -0.00064 0.00116 -0.00080
F14 -0.00154 0.00199 0.00087
F15 0.00157 0.00160 -0.00030
F16 0.00015 0.00008 0.00149
F17 0.00049 0.00021 -0.00006
F18 -0.00006 -0.00050 -0.00022
F19 -0.00064 -0.00033 0.00076
F20 -0.00178 -0.00001 -0.00005
F21 -0.00027 0.00020 -0.00021
F22 -0.00128 -0.00128 0.00139
F23 0.00046 0.00017 0.00091
F24 -0.00002 0.00059 -0.00121
F25 0.00003 -0.00257 -0.00005
F26 0.00074 0.00001 -0.00017
F27 -0.00083 0.00015 0.00053
F28 -0.01669 0.00580 0.00032
F29 -0.00045 0.00136 -0.00140
F30 0.00085 0.00155 -0.00151
F31 0.00551 0.00040 0.00174
F32 -0.00010 0.00011 0.00046
F33 -0.00065 0.00221 -0.00155
F34 0.00159 0.00082 0.00048
F35 -0.05992 -0.06275 -0.00258
F36 0.00062 -0.00029 0.00031
Na1 -0.00047 -0.00038 0.00091
Na2 -0.00104 0.00115 0.00035
Na3 0.00287 -0.00055 -0.00222
Na4 0.00063 -0.00088 0.00058
Si1 0.00347 0.00154 -0.00252
Mn1 -0.00681 -0.00423 0.00112
Se1 -0.00343 -0.00297 0.00190
Pt1 -0.00166 0.00226 -0.00027
Pt2 0.07082 0.04999 0.00845
Pb1 -0.00600 0.00079 -0.00196
Pb2 -0.00030 0.00130 0.00070
Pb3 -0.00027 -0.00475 -0.00185
Pb4 0.00198 -0.00001 -0.00020

F35 moved by -0.01500 0.00000 -0.00001; energy -118109.222980
C1 -0.00102 -0.00399 0.00291
F1 -0.00034 -0.00126 -0.00053
F2 -0.00006 0.00057 0.00059
F3 0.00041 -0.00048 -0.00056
F4 0.00034 0.00036 0.00167
F5 0.00076 0.00089 -0.00064
F6 -0.00987 -0.00027 0.00427
F7 -0.00075 0.00022 -0.00050
F8 -0.00285 0.00065 -0.00267
F9 0.00452 0.00520 0.00107
F10 0.00176 0.00141 -0.00070
F11 -0.00257 -0.01060 -0.00178
F12 0.00010 -0.00040 -0.00127
F13 -0.00055 0.00114 -0.00072
F14 0.00210 0.00150 0.00074
F15 -0.00471 0.00389 0.00024
F16 0.00004 0.00027 0.00115
F17 0.00056 -0.00035 0.00036
F18 -0.00040 -0.00051 -0.00027
F19 -0.00010 -0.00113 -0.00022
F20 -0.00165 0.00040 0.00037
F21 -0.00154 -0.00022 -0.00025
F22 -0.00149 -0.00106 0.00178
F23 0.00015 0.00034 0.00039
F24 -0.00097 0.00027 -0.00190
F25 0.00167 0.00295 -0.00099
F26 0.00076 0.00013 -0.00058
F27 -0.00029 -0.00042 0.00074
F28 0.01583 -0.00836 -0.00042
F29 -0.00122 0.00149 -0.00143
F30 0.00108 0.00197 -0.00210
F31 -0.00459 -0.00096 -0.00090
F32 -0.00010 0.00123 -0.00008
F33 -0.00003 -0.00173 -0.00201
F34 0.00168 0.00131 0.00011
F35 0.05918 0.06043 0.00510
F36 0.00050 -0.00038 -0.00007
Na1 -0.00040 -0.00050 0.00084
Na2 0.00169 -0.00022 -0.00026
Na3 -0.00220 0.00045 0.00298
Na4 0.00077 -0.00027 -0.00074
Si1 0.00233 0.00186 -0.00420
Mn1 0.00900 0.00036 0.00403
Se1 -0.00339 -0.00262 0.00252
Pt1 -0.00110 0.00243 0.00095
Pt2 -0.06846 -0.04990 -0.00608
Pb1 0.00252 -0.00339 0.00101
Pb2 0.00001 -0.00132 0.00246
Pb3 0.00174 -0.00175 -0.00243
Pb4 0.00116 0.00022 -0.00199

F35 moved by 0.00526 0.01405 0.00000; energy -118109.220935
C1 0.00090 -0.00548 0.00088
F1 0.00045 -0.00158 -0.00115
F2 0.00031 0.00148 0.00040
F3 0.00037 -0.00093 -0.00108
F4 -0.00153 0.00581 0.00118
F5 0.00047 0.00115 -0.00034
F6 -0.00186 -0.00187 -0.00002
F7 -0.00174 0.00091 0.00016
F8 0.00262 -0.00118 0.00121
F9 -0.00378 -0.00375 -0.00233
F10 0.00231 0.00194 -0.00071
F11 0.00146 -0.00164 0.00041
F12 -0.00004 0.00001 -0.00095
F13 -0.00111 0.00221 -0.00183
F14 0.00106 0.00762 -0.00548
F15 -0.00239 0.00638 0.00028
F16 -0.00028 -0.00085 0.00091
F17 0.00274 0.00261 -0.00058
F18 -0.00030 -0.00087 -0.00026
F19 -0.00038 -0.00141 0.00003
F20 -0.00327 0.00160 -0.00001
F21 -0.00037 0.00079 0.00005
F22 -0.00079 0.00108 0.00089
F23 0.00072 -0.00056 0.00170
F24 -0.00019 0.00051 0.00015
F25 -0.00103 -0.00505 0.00240
F26 0.00071 -0.00072 0.00060
F27 -0.00089 0.00274 0.00085
F28 0.00199 0.03362 0.00542
F29 -0.00038 -0.00044 -0.00133
F30 0.00064 0.00188 -0.00135
F31 0.00308 -0.00128 0.00143
F32 -0.00023 0.00177 0.00029
F33 -0.00030 -0.00059 -0.00440
F34 0.00191 0.00157 0.00042
F35 -0.08145 -0.32651 -0.03283
F36 0.00055 -0.00009 0.00018
Na1 -0.00103 -0.00034 0.00184
Na2 -0.00036 0.00192 -0.00007
Na3 0.00202 0.00182 -0.00418
Na4 0.00186 -0.00559 0.00309
Si1 0.00191 -0.00750 -0.00356
Mn1 -0.00130 0.00003 -0.00085
Se1 -0.00363 -0.00507 0.00260
Pt1 -0.00167 0.00488 -0.00004
Pt2 0.07715 0.29831 0.03249
Pb1 0.00750 -0.00052 0.00434
Pb2 0.00115 0.00185 0.00328
Pb3 -0.00538 -0.01412 -0.00306
Pb4 0.00182 0.00333 -0.00104

F35 moved by -0.00526 -0.01405 0.00000; energy -118109.221103
C1 -0.00259 -0.00086 0.00384
F1 0.00080 0.00059 0.00066
F2 -0.00029 -0.00043 0.00058
F3 0.00015 -0.00001 0.00031
F4 0.00090 -0.00651 0.00113
F5 0.00102 0.00037 -0.00068
F6 0.00116 0.00058 -0.00036
F7 0.00025 -0.00070 -0.00099
F8 -0.00018 0.00254 -0.00226
F9 0.00363 0.00361 0.00131
F10 0.00127 0.00112 -0.00056
F11 -0.00336 0.00251 -0.00169
F12 0.00013 -0.00063 -0.00124
F13 -0.00009 0.00010 0.00029
F14 -0.00041 -0.00407 0.00723
F15 -0.00087 -0.00076 -0.00033
F16 0.00047 0.00120 0.00174
F17 -0.00164 -0.00274 0.00086
F18 -0.00017 -0.00014 -0.00022
F19 -0.00036 -0.00006 0.00051
F20 -0.00016 -0.00122 0.00031
F21 -0.00146 -0.00075 -0.00051
F22 -0.00195 -0.00343 0.00227
F23 -0.00010 0.00105 -0.00039
F24 -0.00079 0.00036 -0.00321
F25 0.00265 0.00514 -0.00349
F26 0.00079 0.00085 -0.00134
F27 -0.00021 -0.00300 0.00039
F28 -0.00257 -0.03491 -0.00524
F29 -0.00129 0.00325 -0.00149
F30 0.00129 0.00164 -0.00224
F31 -0.00200 0.00075 -0.00054
F32 0.00003 -0.00040 0.00009
F33 -0.00039 0.00087 0.00083
F34 0.00137 0.00055 0.00017
F35 0.07591 0.29869 0.03150
F36 0.00057 -0.00057 0.00008
Na1 0.00016 -0.00052 -0.00007
Na2 0.00097 -0.00093 0.00017
Na3 -0.00133 -0.00200 0.00488
Na4 -0.00041 0.00433 -0.00316
Si1 0.00382 0.01093 -0.00308
Mn1 0.00353 -0.00391 0.00589
Se1 -0.00318 -0.00057 0.00183
Pt1 -0.00108 -0.00013 0.00074
Pt2 -0.06957 -0.27219 -0.02659
Pb1 -0.01104 -0.00228 -0.00529
Pb2 -0.00145 -0.00177 -0.00014
Pb3 0.00676 0.00746 -0.00137
Pb4 0.00132 -0.00314 -0.00113

F35 moved by 0.00423 0.00019 0.01439; energy -118109.222991
C1 -0.00053 -0.00278 0.00106
F1 0.00085 0.00031 0.00054
F2 0.00016 0.00069 0.00025
F3 -0.00002 -0.00029 0.00043
F4 -0.00103 -0.00009 -0.00034
F5 0.00084 0.00068 -0.00021
F6 -0.00309 -0.00003 -0.00102
F7 -0.00092 0.00015 -0.00018
F8 0.00601 -0.00030 0.00257
F9 -0.00322 -0.00287 -0.00151
F10 0.00180 0.00158 -0.00020
F11 0.00053 0.00682 -0.00082
F12 -0.00008 -0.00014 -0.00055
F13 -0.00052 0.00095 -0.00056
F14 0.00018 -0.00393 0.00618
F15 0.00080 0.00169 -0.00038
F16 0.00051 0.00074 0.00251
F17 0.00122 0.00062 -0.00085
F18 -0.00021 -0.00030 0.00009
F19 -0.00009 -0.00041 0.00077
F20 -0.00205 0.00036 -0.00033
F21 -0.00063 0.00090 -0.00026
F22 -0.00116 -0.00090 0.00093
F23 0.00049 -0.00025 0.00128
F24 -0.00020 0.00055 0.00003
F25 0.00251 0.00515 -0.00215
F26 0.00063 -0.00051 0.00106
F27 -0.00081 0.00183 0.00003
F28 -0.00409 0.00811 -0.01616
F29 -0.00068 0.00063 -0.00143
F30 0.00077 0.00154 -0.00124
F31 0.00268 -0.00004 -0.00102
F32 -0.00010 0.00039 0.00052
F33 -0.00229 -0.01055 -0.00506
F34 0.00153 0.00070 0.00074
F35 -0.02170 -0.05380 -0.05351
F36 0.00066 -0.00059 0.00117
Na1 -0.00040 -0.00010 0.00045
Na2 -0.00010 0.00078 0.00065
Na3 0.00079 0.00000 0.00452
Na4 0.00090 -0.00135 0.00116
Si1 0.00285 -0.00071 -0.00062
Mn1 -0.00255 -0.00226 0.00243
Se1 -0.00346 -0.00287 0.00030
Pt1 -0.00162 0.00255 -0.00218
Pt2 0.02956 0.04801 0.06459
Pb1 -0.00687 0.00052 0.00303
Pb2 -0.00048 0.00242 0.00019
Pb3 0.00037 -0.00294 -0.00147
Pb4 0.00226 -0.00081 -0.00540

F35 moved by -0.00423 -0.00019 -0.01439; energy -118109.222952
C1 -0.00119 -0.00351 0.00371
F1 0.00040 -0.00129 -0.00102
F2 -0.00015 0.00037 0.00076
F3 0.00053 -0.00064 -0.00120
F4 0.00032 -0.00051 0.00264
F5 0.00066 0.00084 -0.00082
F6 0.00247 -0.00128 0.00066
F7 -0.00055 0.00005 -0.00067
F8 -0.00376 0.00166 -0.00375
F9 0.00311 0.00303 0.00058
F10 0.00177 0.00147 -0.00107
F11 -0.00226 -0.00561 -0.00047
F12 0.00017 -0.00049 -0.00166
F13 -0.00067 0.00136 -0.00096
F14 0.00037 0.00720 -0.00441
F15 -0.00396 0.00382 0.00032
F16 -0.00032 -0.00038 0.00013
F17 -0.00017 -0.00077 0.00116
F18 -0.00025 -0.00071 -0.00058
F19 -0.00065 -0.00105 -0.00023
F20 -0.00137 0.00003 0.00066
F21 -0.00119 -0.00091 -0.00020
F22 -0.00161 -0.00144 0.00224
F23 0.00012 0.00077 0.00001
F24 -0.00079 0.00031 -0.00311
F25 -0.00085 -0.00453 0.00115
F26 0.00088 0.00065 -0.00183
F27 -0.00031 -0.00212 0.00124
F28 0.00332 -0.01071 0.01592
F29 -0.00100 0.00220 -0.00139
F30 0.00117 0.00199 -0.00237
F31 -0.00161 -0.00051 0.00192
F32 -0.00009 0.00095 -0.00014
F33 0.00177 0.01125 0.00145
F34 0.00175 0.00144 -0.00015
F35 0.02072 0.05175 0.05742
F36 0.00046 -0.00008 -0.00093
Na1 -0.00048 -0.00079 0.00130
Na2 0.00074 0.00016 -0.00055
Na3 0.00007 -0.00026 -0.00457
Na4 0.00050 0.00020 -0.00133
Si1 0.00294 0.00414 -0.00612
Mn1 0.00483 -0.00157 0.00261
Se1 -0.00336 -0.00273 0.00413
Pt1 -0.00114 0.00214 0.00290
Pt2 -0.02685 -0.04788 -0.06279
Pb1 0.00329 -0.00312 -0.00397
Pb2 0.00021 -0.00245 0.00296
Pb3 0.00113 -0.00356 -0.00279
Pb4 0.00090 0.00102 0.00319

F36 moved by 0.01500 0.00000 0.00001; energy -118109.222774
C1 -0.00709 -0.01000 0.00365
F1 0.00114 -0.00172 -0.00041
F2 0.00034 0.00065 0.00076
F3 0.00046 -0.00165 -0.00123
F4 -0.00040 -0.00010 0.00182
F5 0.00240 0.00180 0.00035
F6 -0.00063 -0.00066 0.00017
F7 0.00083 0.00117 -0.00059
F8 0.00122 0.00096 -0.00046
F9 0.00001 0.00001 -0.00038
F10 0.01299 -0.00114 0.01383
F11 -0.00075 0.00020 -0.00044
F12 0.01044 -0.02312 0.00621
F13 0.00407 -0.00705 0.00426
F14 0.00358 0.00349 -0.00473
F15 -0.00160 0.00340 0.00221
F16 0.00017 0.00017 0.00118
F17 0.00095 0.00007 0.00079
F18 -0.00075 -0.00047 -0.00028
F19 -0.00037 -0.00087 0.00023
F20 -0.00252 0.00014 0.00065
F21 -0.00076 0.00221 0.00129
F22 -0.00158 -0.00116 0.00237
F23 0.00041 -0.00081 0.00099
F24 -0.00112 0.00103 -0.00227
F25 0.00094 0.00048 -0.00086
F26 0.00226 -0.00249 -0.00068
F27 -0.00047 0.00016 0.00055
F28 -0.00036 -0.00124 0.00031
F29 -0.00092 0.00169 -0.00137
F30 0.00219 0.00310 -0.00374
F31 0.00052 -0.00020 0.00092
F32 0.00626 0.00462 0.00129
F33 -0.00044 -0.00015 -0.00145
F34 -0.00654 0.00431 -0.01143
F35 -0.00039 -0.00133 0.00135
F36 -0.08689 0.03109 -0.03926
Na1 -0.00137 0.00083 0.00106
Na2 0.00033 0.00052 -0.00028
Na3 -0.00007 -0.00005 0.00081
Na4 0.00082 -0.00090 -0.00199
Si1 0.00303 0.00118 -0.00488
Mn1 0.00209 -0.00416 0.00218
Se1 0.04703 -0.00764 0.03877
Pt1 -0.00225 0.00633 0.00056
Pt2 0.00135 0.00074 0.00051
Pb1 -0.00395 -0.00043 -0.00199
Pb2 0.00067 0.00050 0.00212
Pb3 0.00846 -0.00898 -0.01162
Pb4 0.00628 0.00537 -0.00083

F36 moved by -0.01500 0.00000 -0.00001; energy -118109.222761
C1 0.00545 0.00386 0.00112
F1 0.00009 0.00076 -0.00008
F2 -0.00033 0.00041 0.00025
F3 0.00005 0.00074 0.00048
F4 -0.00032 -0.00051 0.00047
F5 -0.00094 -0.00031 -0.00141
F6 0.00006 -0.00064 -0.00059
F7 -0.00233 -0.00101 -0.00026
F8 0.00117 0.00040 -0.00062
F9 -0.00012 0.00010 -0.00061
F10 -0.00868 0.00405 -0.01426
F11 -0.00112 0.00081 -0.00082
F12 -0.01018 0.02178 -0.00824
F13 -0.00540 0.00959 -0.00586
F14 -0.00293 0.00006 0.00622
F15 -0.00160 0.00213 -0.00233
F16 0.00001 0.00017 0.00146
F17 0.00010 -0.00020 -0.00047
F18 0.00029 -0.00053 -0.00020
F19 -0.00038 -0.00060 0.00031
F20 -0.00090 0.00026 -0.00034
F21 -0.00107 -0.00226 -0.00178
F22 -0.00119 -0.00116 0.00080
F23 0.00020 0.00133 0.00029
F24 0.00014 -0.00018 -0.00080
F25 0.00072 -0.00013 -0.00018
F26 -0.00078 0.00267 -0.00006
F27 -0.00064 -0.00044 0.00074
F28 -0.00037 -0.00130 -0.00040
F29 -0.00074 0.00113 -0.00146
F30 -0.00027 0.00039 0.00016
F31 0.00056 -0.00036 -0.00005
F32 -0.00677 -0.00339 -0.00098
F33 -0.00021 0.00061 -0.00211
F34 0.00987 -0.00228 0.01208
F35 -0.00051 -0.00126 0.00116
F36 0.08723 -0.03044 0.03775
Na1 0.00050 -0.00173 0.00068
Na2 0.00031 0.00043 0.00039
Na3 0.00078 -0.00005 -0.00008
Na4 0.00060 -0.00029 0.00190
Si1 0.00277 0.00223 -0.00184
Mn1 0.00010 0.00035 0.00291
Se1 -0.05341 0.00136 -0.03331
Pt1 -0.00049 -0.00167 0.00014
Pt2 0.00166 0.00030 0.00186
Pb1 0.00034 -0.00217 0.00102
Pb2 -0.00096 -0.00053 0.00103
Pb3 -0.00717 0.00244 0.00731
Pb4 -0.00317 -0.00504 -0.00139

F36 moved by 0.00526 0.01405 0.00000; energy -118109.222903
C1 -0.00287 -0.00255 0.00157
F1 -0.00030 0.00012 -0.00015
F2 -0.00017 0.00099 0.00050
F3 -0.00012 0.00098 0.00072
F4 -0.00145 -0.00145 0.00082
F5 0.00109 0.00064 -0.00007
F6 -0.00035 -0.00086 -0.00030
F7 0.00059 0.00054 -0.00014
F8 0.00147 0.00135 -0.00038
F9 -0.00048 0.00032 -0.00094
F10 0.00419 -0.00722 0.01206
F11 -0.00093 0.00053 -0.00077
F12 -0.01988 0.01754 -0.01029
F13 -0.00368 0.00622 -0.00469
F14 0.00482 0.00033 -0.00523
F15 -0.00019 0.00146 -0.00036
F16 0.00287 0.00709 0.00829
F17 -0.00006 0.00001 0.00204
F18 -0.00127 0.00129 0.00078
F19 0.00299 -0.00053 -0.00017
F20 -0.00146 0.00055 -0.00021
F21 -0.00119 -0.00248 -0.00136
F22 -0.00184 -0.00053 0.00183
F23 0.00015 0.00182 0.00015
F24 0.00054 0.00073 0.00268
F25 0.00195 0.00236 -0.00553
F26 -0.00041 0.00132 -0.00015
F27 -0.00058 -0.00072 0.00069
F28 -0.00005 -0.00015 -0.00010
F29 -0.00039 0.00177 -0.00128
F30 0.00085 0.00169 -0.00165
F31 0.00074 -0.00035 0.00065
F32 0.00255 0.00034 0.00083
F33 -0.00004 0.00055 -0.00344
F34 -0.00043 0.01222 -0.01615
F35 -0.00039 -0.00108 0.00102
F36 -0.00167 -0.07285 0.02520
Na1 0.00018 -0.00215 0.00075
Na2 0.00049 -0.00024 0.00044
Na3 0.00051 0.00042 0.00003
Na4 0.00049 -0.00049 0.00087
Si1 0.00389 0.00212 -0.00304
Mn1 -0.00023 0.00018 0.00015
Se1 0.01504 0.03485 -0.00861
Pt1 -0.00075 -0.00177 -0.00045
Pt2 0.00077 -0.00038 0.00422
Pb1 -0.00283 0.00050 0.00124
Pb2 -0.00172 -0.00638 0.00110
Pb3 -0.00019 0.00491 0.00046
Pb4 -0.00029 -0.00364 -0.00363

F36 moved by -0.00526 -0.01405 0.00000; energy -118109.222906
C1 0.00119 -0.00380 0.00315
F1 0.00152 -0.00109 -0.00034
F2 0.00017 0.00009 0.00051
F3 0.00064 -0.00188 -0.00145
F4 0.00072 0.00084 0.00145
F5 0.00040 0.00088 -0.00095
F6 -0.00022 -0.00046 -0.00012
F7 -0.00213 -0.00036 -0.00071
F8 0.00093 -0.00001 -0.00069
F9 0.00036 -0.00021 -0.00004
F10 -0.00054 0.01008 -0.01317
F11 -0.00093 0.00046 -0.00050
F12 0.02056 -0.01847 0.00825
F13 0.00222 -0.00345 0.00295
F14 -0.00415 0.00311 0.00678
F15 -0.00299 0.00407 0.00029
F16 -0.00261 -0.00656 -0.00545
F17 0.00110 -0.00014 -0.00175
F18 0.00078 -0.00226 -0.00124
F19 -0.00364 -0.00094 0.00070
F20 -0.00195 -0.00014 0.00051
F21 -0.00064 0.00236 0.00085
F22 -0.00093 -0.00179 0.00133
F23 0.00046 -0.00129 0.00114
F24 -0.00150 0.00017 -0.00563
F25 -0.00025 -0.00195 0.00435
F26 0.00189 -0.00118 -0.00059
F27 -0.00054 0.00045 0.00057
F28 -0.00068 -0.00237 0.00000
F29 -0.00128 0.00104 -0.00154
F30 0.00107 0.00183 -0.00193
F31 0.00034 -0.00022 0.00022
F32 -0.00279 0.00104 -0.00045
F33 -0.00061 -0.00009 -0.00016
F34 0.00370 -0.01063 0.01752
F35 -0.00051 -0.00151 0.00149
F36 0.00187 0.07268 -0.02567
Na1 -0.00103 0.00121 0.00099
Na2 0.00016 0.00118 -0.00033
Na3 0.00020 -0.00050 0.00073
Na4 0.00092 -0.00070 -0.00094
Si1 0.00191 0.00127 -0.00362
Mn1 0.00239 -0.00390 0.00489
Se1 -0.02153 -0.04081 0.01309
Pt1 -0.00200 0.00643 0.00111
Pt2 0.00221 0.00142 -0.00178
Pb1 -0.00083 -0.00305 -0.00221
Pb2 0.00139 0.00632 0.00198
Pb3 0.00168 -0.01139 -0.00484
Pb4 0.00350 0.00408 0.00130

F36 moved by 0.00423 0.00019 0.01439; energy -118109.222367
C1 -0.00712 -0.00979 0.01005
F1 0.00179 -0.00321 -0.00168
F2 0.00043 0.00155 0.00325
F3 0.00102 -0.00331 -0.00339
F4 -0.00251 0.00011 0.00542
F5 0.00131 0.00163 -0.00143
F6 -0.00163 -0.00086 0.00207
F7 0.00146 0.00097 -0.00191
F8 0.00114 0.00026 -0.00010
F9 0.00071 -0.00019 0.00085
F10 0.01749 0.01031 -0.00816
F11 -0.00037 -0.00048 0.00007
F12 0.00300 -0.00841 -0.01438
F13 0.02522 -0.04044 0.02168
F14 -0.00921 -0.00314 0.00437
F15 0.00227 0.00237 0.00418
F16 -0.00192 -0.00457 -0.00397
F17 -0.00033 0.00057 0.01011
F18 -0.00023 -0.00165 -0.00128
F19 -0.00194 -0.00137 -0.00032
F20 -0.00554 0.00003 0.00352
F21 0.00025 0.00737 0.00530
F22 -0.00420 -0.00006 0.00696
F23 0.00020 0.00056 -0.00056
F24 -0.00016 0.00375 -0.00119
F25 0.00050 -0.00006 0.00110
F26 0.00143 -0.00038 -0.00208
F27 -0.00161 -0.00023 0.00302
F28 0.00104 0.00066 0.00195
F29 -0.00171 0.00211 -0.00086
F30 0.00267 0.00372 -0.00613
F31 0.00026 -0.00024 0.00348
F32 0.00412 0.00414 -0.00042
F33 -0.00072 -0.00116 0.00097
F34 -0.01237 -0.01104 -0.00617
F35 -0.00025 -0.00132 0.00227
F36 -0.06291 0.04954 -0.13040
Na1 -0.00333 0.00367 0.00185
Na2 0.00061 -0.00014 -0.00088
Na3 0.00005 -0.00039 -0.00002
Na4 -0.00021 -0.00167 -0.00807
Si1 0.00914 -0.00017 -0.01667
Mn1 0.00351 -0.00846 -0.00200
Se1 0.02489 -0.01118 0.13213
Pt1 -0.00265 0.00692 0.00604
Pt2 0.00096 0.00033 -0.00321
Pb1 -0.00086 0.00246 -0.00519
Pb2 0.00381 0.00820 0.00096
Pb3 0.00529 -0.00907 -0.01807
Pb4 0.00718 0.01163 0.00692

F36 moved by -0.00423 -0.00019 -0.01439; energy -118109.222403
C1 0.00538 0.00343 -0.00537
F1 -0.00054 0.00226 0.00121
F2 -0.00040 -0.00050 -0.00228
F3 -0.00050 0.00237 0.00261
F4 0.00184 -0.00067 -0.00315
F5 0.00021 -0.00010 0.00043
F6 0.00106 -0.00044 -0.00250
F7 -0.00296 -0.00077 0.00108
F8 0.00126 0.00109 -0.00099
F9 -0.00082 0.00029 -0.00184
F10 -0.01366 -0.00718 0.00690
F11 -0.00150 0.00148 -0.00133
F12 -0.00312 0.00799 0.01177
F13 -0.02591 0.04197 -0.02274
F14 0.00993 0.00671 -0.00267
F15 -0.00555 0.00317 -0.00432
F16 0.00206 0.00483 0.00651
F17 0.00142 -0.00069 -0.00992
F18 -0.00022 0.00062 0.00079
F19 0.00115 -0.00009 0.00088
F20 0.00210 0.00035 -0.00322
F21 -0.00207 -0.00732 -0.00576
F22 0.00148 -0.00231 -0.00386
F23 0.00041 -0.00009 0.00191
F24 -0.00084 -0.00287 -0.00191
F25 0.00114 0.00038 -0.00203
F26 0.00012 0.00044 0.00134
F27 0.00050 0.00000 -0.00180
F28 -0.00180 -0.00326 -0.00204
F29 0.00004 0.00072 -0.00198
F30 -0.00074 -0.00019 0.00254
F31 0.00081 -0.00031 -0.00263
F32 -0.00434 -0.00276 0.00083
F33 0.00005 0.00159 -0.00449
F34 0.01551 0.01321 0.00659
F35 -0.00065 -0.00128 0.00024
F36 0.05921 -0.04535 0.12273
Na1 0.00243 -0.00451 -0.00006
Na2 0.00002 0.00111 0.00096
Na3 0.00065 0.00029 0.00081
Na4 0.00165 0.00047 0.00791
Si1 -0.00343 0.00353 0.01009
Mn1 -0.00129 0.00459 0.00720
Se1 -0.02746 0.00116 -0.11916
Pt1 -0.00012 -0.00213 -0.00542
Pt2 0.00207 0.00075 0.00549
Pb1 -0.00275 -0.00512 0.00414
Pb2 -0.00406 -0.00815 0.00230
Pb3 -0.00386 0.00235 0.01347
Pb4 -0.00392 -0.01117 -0.00925

Na1 moved by 0.01500 0.00000 0.00001; energy -118109.223080
C1 0.00109 -0.00050 -0.00337
F1 0.00180 -0.00191 -0.00249
F2 0.00980 0.00947 0.00570
F3 0.00469 -0.00045 0.00016
F4 -0.00061 -0.00097 0.00044
F5 0.00134 0.00056 0.00100
F6 0.00060 -0.00046 -0.00064
F7 -0.00163 0.00008 0.00040
F8 -0.00025 0.00076 -0.00033
F9 -0.00086 0.00020 -0.00090
F10 0.00251 0.00245 -0.00075
F11 -0.00036 0.00026 -0.00076
F12 -0.00092 0.00109 -0.00191
F13 0.00035 0.00221 -0.00464
F14 0.00037 0.00188 0.00085
F15 -0.00168 0.00276 -0.00008
F16 -0.00386 0.00220 0.00270
F17 0.00215 -0.00107 -0.00144
F18 0.00212 -0.00111 -0.00174
F19 -0.00017 -0.00063 0.00027
F20 -0.00435 -0.00018 -0.00024
F21 -0.00132 0.00285 -0.00007
F22 -0.00165 -0.00131 -0.00087
F23 0.00042 0.00044 -0.00001
F24 -0.00044 0.00176 -0.00062
F25 -0.00023 -0.00017 0.00271
F26 0.00097 -0.00059 -0.00066
F27 -0.00100 -0.00241 0.00057
F28 -0.00019 -0.00093 0.00046
F29 -0.00079 0.00412 -0.00085
F30 0.00001 0.00126 0.00048
F31 0.00034 0.00002 -0.00066
F32 -0.00056 -0.00079 0.00089
F33 0.00460 0.00450 -0.00588
F34 -0.00078 -0.00025 0.00055
F35 -0.00049 -0.00192 0.00132
F36 -0.00037 0.00066 -0.00262
Na1 -0.04494 -0.01479 -0.00377
Na2 0.00048 0.00015 0.00127
Na3 0.00059 0.00196 -0.00014
Na4 0.00104 -0.00200 -0.00115
Si1 0.00628 0.00937 0.00431
Mn1 0.00306 -0.01029 0.00376
Se1 0.00300 -0.01058 0.00831
Pt1 -0.00528 0.00734 0.00895
Pt2 0.00341 0.00102 -0.00503
Pb1 -0.00191 -0.00031 0.00039
Pb2 0.02156 -0.00036 0.00099
Pb3 0.00046 -0.00321 -0.00049
Pb4 0.00162 -0.00231 -0.00433

Na1 moved by -0.01500 0.00000 -0.00001; energy -118109.223091
C1 -0.00282 -0.00583 0.00817
F1 -0.00056 0.00094 0.00203
F2 -0.00913 -0.00766 -0.00412
F3 -0.00482 -0.00073 -0.00124
F4 -0.00010 0.00038 0.00186
F5 0.00015 0.00095 -0.00203
F6 -0.00117 -0.00085 0.00023
F7 0.00017 0.00013 -0.00125
F8 0.00266 0.00061 -0.00076
F9 0.00074 -0.00009 -0.00010
F10 0.00106 0.00060 -0.00050
F11 -0.00151 0.00074 -0.00050
F12 0.00100 -0.00172 -0.00029
F13 -0.00182 0.00047 0.00315
F14 0.00021 0.00160 0.00079
F15 -0.00152 0.00279 0.00003
F16 0.00402 -0.00180 0.00000
F17 -0.00108 0.00094 0.00174
F18 -0.00263 0.00010 0.00128
F19 -0.00059 -0.00084 0.00026
F20 0.00094 0.00056 0.00056
F21 -0.00050 -0.00284 -0.00039
F22 -0.00111 -0.00103 0.00404
F23 0.00019 0.00007 0.00131
F24 -0.00054 -0.00089 -0.00245
F25 0.00189 0.00053 -0.00373
F26 0.00053 0.00072 -0.00010
F27 -0.00011 0.00215 0.00070
F28 -0.00055 -0.00162 -0.00055
F29 -0.00067 -0.00146 -0.00181
F30 0.00192 0.00228 -0.00412
F31 0.00073 -0.00057 0.00154
F32 0.00037 0.00216 -0.00052
F33 -0.00547 -0.00431 0.00277
F34 0.00404 0.00235 0.00004
F35 -0.00042 -0.00068 0.00120
F36 0.00149 -0.00133 0.00286
Na1 0.04433 0.01345 0.00455
Na2 0.00015 0.00080 -0.00117
Na3 0.00013 -0.00207 0.00090
Na4 0.00038 0.00080 0.00102
Si1 -0.00052 -0.00598 -0.01103
Mn1 -0.00089 0.00643 0.00133
Se1 -0.00978 0.00503 -0.00388
Pt1 0.00262 -0.00263 -0.00827
Pt2 -0.00039 0.00002 0.00735
Pb1 -0.00174 -0.00228 -0.00140
Pb2 -0.02178 0.00035 0.00223
Pb3 0.00101 -0.00336 -0.00381
Pb4 0.00150 0.00251 0.00209

Na1 moved by 0.00526 0.01405 0.00000; energy -118109.223079
C1 0.00325 0.00121 -0.00930
F1 0.00114 -0.00185 -0.00204
F2 0.01041 0.01241 0.00687
F3 0.00253 0.00203 0.00032
F4 -0.00139 -0.00183 -0.00025
F5 0.00163 0.00042 0.00231
F6 0.00008 -0.00190 0.00071
F7 -0.00299 0.00044 0.00167
F8 0.00133 0.00095 -0.00062
F9 -0.00081 0.00060 -0.00079
F10 0.00182 -0.00016 -0.00006
F11 -0.00076 0.00005 -0.00038
F12 0.00086 -0.00090 0.00001
F13 0.00107 0.00223 0.00238
F14 -0.00014 0.00012 0.00057
F15 -0.00081 0.00189 0.00014
F16 0.00009 0.00190 0.00167
F17 0.00101 -0.00173 -0.00257
F18 -0.00094 0.00175 0.00235
F19 -0.00171 -0.00181 -0.00050
F20 -0.00403 0.00015 -0.00069
F21 -0.00032 -0.00300 -0.00037
F22 -0.00192 -0.00027 -0.00165
F23 0.00021 0.00196 -0.00049
F24 0.00084 -0.00160 -0.00128
F25 -0.00016 0.00003 0.00270
F26 0.00003 -0.00115 -0.00213
F27 -0.00150 -0.00335 0.00027
F28 0.00009 0.00055 -0.00024
F29 0.00091 0.00256 -0.00123
F30 -0.00036 0.00062 0.00270
F31 0.00063 -0.00071 0.00104
F32 -0.00083 -0.00188 0.00168
F33 0.00460 0.00684 -0.00602
F34 0.00130 0.00205 -0.00002
F35 -0.00041 -0.00145 0.00160
F36 0.00142 -0.00211 0.00282
Na1 -0.02949 -0.03707 -0.00950
Na2 0.00031 -0.00073 0.00045
Na3 0.00205 0.00411 -0.00069
Na4 -0.00029 -0.00002 0.00148
Si1 0.00938 0.01047 0.00751
Mn1 -0.00254 0.00443 0.00012
Se1 -0.00845 0.00540 -0.00433
Pt1 0.00202 0.00607 0.01158
Pt2 0.00342 -0.00115 -0.00561
Pb1 -0.00132 0.00228 -0.00081
Pb2 0.00837 -0.00977 0.00053
Pb3 0.00047 -0.00244 -0.00181
Pb4 -0.00013 0.00322 -0.00011

Na1 moved by -0.00526 -0.01405 0.00000; energy -118109.223100
C1 -0.00494 -0.00750 0.01398
F1 0.00011 0.00086 0.00155
F2 -0.00932 -0.01052 -0.00507
F3 -0.00233 -0.00307 -0.00126
F4 0.00068 0.00124 0.00254
F5 -0.00013 0.00109 -0.00332
F6 -0.00067 0.00060 -0.00114
F7 0.00150 -0.00023 -0.00250
F8 0.00107 0.00039 -0.00046
F9 0.00070 -0.00049 -0.00018
F10 0.00178 0.00321 -0.00120
F11 -0.00110 0.00094 -0.00088
F12 -0.00077 0.00028 -0.00222
F13 -0.00245 0.00028 -0.00391
F14 0.00072 0.00336 0.00106
F15 -0.00239 0.00366 -0.00019
F16 0.00012 -0.00156 0.00096
F17 0.00005 0.00160 0.00284
F18 0.00050 -0.00280 -0.00300
F19 0.00096 0.00033 0.00103
F20 0.00060 0.00026 0.00101
F21 -0.00150 0.00298 -0.00009
F22 -0.00085 -0.00205 0.00480
F23 0.00041 -0.00147 0.00180
F24 -0.00185 0.00247 -0.00180
F25 0.00182 0.00034 -0.00372
F26 0.00149 0.00128 0.00142
F27 0.00036 0.00310 0.00098
F28 -0.00083 -0.00310 0.00016
F29 -0.00253 0.00019 -0.00156
F30 0.00231 0.00294 -0.00636
F31 0.00044 0.00015 -0.00016
F32 0.00063 0.00323 -0.00129
F33 -0.00562 -0.00660 0.00303
F34 0.00197 0.00009 0.00061
F35 -0.00050 -0.00115 0.00091
F36 -0.00031 0.00144 -0.00259
Na1 0.02828 0.03554 0.01032
Na2 0.00032 0.00168 -0.00036
Na3 -0.00138 -0.00425 0.00147
Na4 0.00170 -0.00119 -0.00161
Si1 -0.00352 -0.00710 -0.01416
Mn1 0.00477 -0.00821 0.00499
Se1 0.00161 -0.01106 0.00879
Pt1 -0.00478 -0.00129 -0.01097
Pt2 -0.00042 0.00219 0.00793
Pb1 -0.00232 -0.00486 -0.00020
Pb2 -0.00867 0.00976 0.00262
Pb3 0.00100 -0.00413 -0.00247
Pb4 0.00328 -0.00296 -0.00211

Na1 moved by 0.00423 0.00019 0.01439; energy -118109.223118
C1 -0.00441 -0.00719 0.01109
F1 0.00106 -0.00207 -0.00291
F2 0.00825 0.00893 0.00706
F3 0.00224 -0.00005 0.00299
F4 -0.00112 -0.00148 -0.00021
F5 0.00031 0.00118 -0.00235
F6 -0.00020 0.00019 -0.00094
F7 0.00101 -0.00008 -0.00196
F8 0.00011 0.00080 0.00035
F9 0.00023 -0.00001 -0.00044
F10 0.00132 0.00199 0.00005
F11 -0.00132 0.00148 -0.00193
F12 -0.00182 0.00230 0.00031
F13 0.00018 0.00036 0.00299
F14 0.00029 0.00106 -0.00030
F15 -0.00172 0.00274 -0.00090
F16 0.00131 0.00035 0.00374
F17 0.00069 -0.00186 -0.00217
F18 -0.00288 0.00035 0.00747
F19 -0.00360 -0.00271 -0.00159
F20 -0.00364 -0.00013 0.00003
F21 -0.00120 0.00242 0.00018
F22 -0.00219 -0.00192 -0.00099
F23 -0.00019 0.00049 -0.00109
F24 0.00003 0.00080 0.00115
F25 0.00200 0.00072 -0.00469
F26 0.00068 -0.00104 0.00044
F27 -0.00109 -0.00240 0.00126
F28 0.00022 -0.00129 -0.00162
F29 -0.00184 0.00456 0.00151
F30 0.00196 0.00274 -0.00554
F31 0.00054 0.00027 -0.00044
F32 0.00053 0.00289 -0.00103
F33 -0.00363 -0.00303 0.00336
F34 0.00096 0.00037 0.00163
F35 -0.00043 -0.00050 0.00083
F36 0.00049 -0.00027 0.00028
Na1 -0.01735 -0.01324 -0.03739
Na2 0.00089 0.00005 0.00301
Na3 0.00017 -0.00033 -0.00154
Na4 -0.00048 0.00072 0.00046
Si1 0.00850 0.01048 0.00268
Mn1 0.00327 -0.01068 0.00080
Se1 -0.00046 -0.00643 -0.00322
Pt1 0.00641 0.01282 0.01146
Pt2 -0.00160 -0.00175 0.01024
Pb1 -0.00112 -0.00156 0.00360
Pb2 0.00812 -0.00126 -0.00842
Pb3 0.00114 -0.00267 0.00226
Pb4 -0.00059 0.00279 0.00040

Na1 moved by -0.00423 -0.00019 -0.01439; energy -118109.223095
C1 0.00272 0.00090 -0.00633
F1 0.00019 0.00109 0.00242
F2 -0.00759 -0.00725 -0.00575
F3 -0.00209 -0.00103 -0.00392
F4 0.00041 0.00088 0.00251
F5 0.00118 0.00034 0.00131
F6 -0.00037 -0.00149 0.00053
F7 -0.00250 0.00028 0.00112
F8 0.00228 0.00054 -0.00143
F9 -0.00033 0.00011 -0.00053
F10 0.00226 0.00106 -0.00132
F11 -0.00053 -0.00048 0.00067
F12 0.00193 -0.00297 -0.00256
F13 -0.00138 0.00198 -0.00456
F14 0.00029 0.00241 0.00194
F15 -0.00148 0.00281 0.00084
F16 -0.00111 -0.00002 -0.00112
F17 0.00037 0.00172 0.00247
F18 0.00259 -0.00183 -0.00880
F19 0.00288 0.00125 0.00213
F20 0.00022 0.00053 0.00030
F21 -0.00062 -0.00242 -0.00064
F22 -0.00059 -0.00044 0.00416
F23 0.00081 0.00004 0.00238
F24 -0.00101 0.00006 -0.00422
F25 -0.00035 -0.00036 0.00367
F26 0.00082 0.00118 -0.00121
F27 -0.00003 0.00214 0.00002
F28 -0.00094 -0.00125 0.00152
F29 0.00038 -0.00193 -0.00415
F30 0.00000 0.00082 0.00190
F31 0.00053 -0.00083 0.00134
F32 -0.00073 -0.00153 0.00140
F33 0.00267 0.00326 -0.00661
F34 0.00231 0.00176 -0.00105
F35 -0.00047 -0.00208 0.00168
F36 0.00062 -0.00040 -0.00008
Na1 0.01609 0.01292 0.03961
Na2 -0.00024 0.00089 -0.00291
Na3 0.00054 0.00025 0.00229
Na4 0.00189 -0.00191 -0.00061
Si1 -0.00266 -0.00706 -0.00948
Mn1 -0.00107 0.00681 0.00425
Se1 -0.00634 0.00079 0.00779
Pt1 -0.00926 -0.00825 -0.01084
Pt2 0.00455 0.00275 -0.00792
Pb1 -0.00252 -0.00104 -0.00463
Pb2 -0.00839 0.00128 0.01155
Pb3 0.00032 -0.00388 -0.00654
Pb4 0.00374 -0.00256 -0.00259

Na2 moved by 0.01500 0.00000 0.00001; energy -118109.222965
C1 0.00010 -0.00164 0.00407
F1 0.00325 -0.00054 -0.00046
F2 0.00049 0.00063 -0.00007
F3 0.00005 -0.00046 -0.00011
F4 -0.00033 -0.00017 0.00087
F5 0.00024 0.00020 -0.00128
F6 0.00042 -0.00098 -0.00079
F7 -0.00086 -0.00020 -0.00062
F8 0.00172 0.00100 -0.00025
F9 0.01733 0.00570 -0.01494
F10 0.00177 0.00165 -0.00062
F11 0.01200 0.00877 -0.00090
F12 -0.00004 -0.00016 -0.00083
F13 -0.00072 0.00111 -0.00072
F14 0.00007 0.00243 0.00115
F15 -0.00146 0.00257 -0.00019
F16 0.00033 0.00054 0.00176
F17 0.00049 0.00016 0.00003
F18 0.00067 -0.00014 -0.00066
F19 -0.00070 -0.00079 0.00086
F20 -0.00058 -0.00022 0.00006
F21 -0.00078 -0.00013 -0.00019
F22 0.00032 -0.00376 0.00236
F23 0.00582 -0.00393 -0.00529
F24 -0.00018 0.00042 -0.00147
F25 -0.00304 0.00096 -0.00017
F26 0.00100 -0.00144 0.00100
F27 -0.00039 -0.00010 0.00054
F28 -0.00271 -0.00186 -0.00034
F29 0.00086 0.00031 -0.00267
F30 0.00095 0.00173 -0.00218
F31 0.00304 -0.00120 0.00079
F32 -0.00030 -0.00006 0.00007
F33 -0.00152 0.00011 -0.00053
F34 0.00136 0.00050 0.00052
F35 -0.00182 -0.00148 0.00122
F36 0.00057 -0.00016 0.00042
Na1 -0.00027 -0.00051 0.00142
Na2 -0.06112 -0.00693 0.02446
Na3 0.00073 -0.00021 0.00009
Na4 0.00132 -0.00025 -0.00013
Si1 0.00093 0.00046 -0.00183
Mn1 -0.00225 -0.00057 0.00160
Se1 -0.00309 -0.00280 0.00186
Pt1 -0.00449 0.00602 -0.00403
Pt2 0.02942 -0.00250 0.00137
Pb1 -0.00158 0.00460 -0.00106
Pb2 -0.00094 0.00041 -0.00217
Pb3 0.00120 -0.00566 -0.00293
Pb4 0.00272 -0.00157 0.00088

Na2 moved by -0.01500 0.00000 -0.00001; energy -118109.222955
C1 -0.00184 -0.00466 0.00070
F1 -0.00201 -0.00044 -0.00002
F2 -0.00048 0.00044 0.00105
F3 0.00046 -0.00046 -0.00064
F4 -0.00037 -0.00040 0.00143
F5 0.00126 0.00131 0.00025
F6 -0.00101 -0.00032 0.00038
F7 -0.00061 0.00040 -0.00023
F8 0.00069 0.00035 -0.00082
F9 -0.01557 -0.00529 0.01275
F10 0.00181 0.00140 -0.00065
F11 -0.01586 -0.00857 -0.00050
F12 0.00013 -0.00047 -0.00138
F13 -0.00047 0.00120 -0.00081
F14 0.00051 0.00105 0.00049
F15 -0.00175 0.00298 0.00013
F16 -0.00014 -0.00019 0.00087
F17 0.00054 -0.00028 0.00027
F18 -0.00113 -0.00086 0.00017
F19 -0.00006 -0.00067 -0.00033
F20 -0.00283 0.00062 0.00025
F21 -0.00104 0.00011 -0.00027
F22 -0.00303 0.00132 0.00084
F23 -0.00523 0.00450 0.00685
F24 -0.00081 0.00044 -0.00164
F25 0.00465 -0.00058 -0.00088
F26 0.00051 0.00155 -0.00174
F27 -0.00072 -0.00017 0.00073
F28 0.00200 -0.00070 0.00026
F29 -0.00255 0.00250 -0.00018
F30 0.00099 0.00179 -0.00143
F31 -0.00200 0.00071 0.00009
F32 0.00011 0.00142 0.00031
F33 0.00086 0.00033 -0.00298
F34 0.00191 0.00163 0.00007
F35 0.00091 -0.00109 0.00129
F36 0.00055 -0.00051 -0.00018
Na1 -0.00060 -0.00037 0.00033
Na2 0.06182 0.00844 -0.02323
Na3 -0.00002 0.00010 0.00065
Na4 0.00010 -0.00093 -0.00002
Si1 0.00486 0.00285 -0.00483
Mn1 0.00446 -0.00323 0.00354
Se1 -0.00373 -0.00282 0.00257
Pt1 0.00178 -0.00128 0.00465
Pt2 -0.02638 0.00348 0.00082
Pb1 -0.00201 -0.00725 0.00006
Pb2 0.00064 -0.00039 0.00532
Pb3 0.00029 -0.00090 -0.00136
Pb4 0.00041 0.00177 -0.00303

Na2 moved by 0.00526 0.01405 0.00000; energy -118109.222964
C1 0.00259 -0.00057 0.00653
F1 -0.00013 0.00267 0.00222
F2 0.00041 0.00124 0.00385
F3 -0.00080 0.00124 0.00197
F4 -0.00215 -0.00501 -0.00036
F5 -0.00110 -0.00015 -0.00256
F6 -0.00133 -0.00150 -0.00071
F7 -0.00134 -0.00013 -0.00081
F8 0.00265 0.00159 -0.00143
F9 0.00661 0.00387 -0.00785
F10 0.00153 0.00094 -0.00063
F11 0.00880 0.00775 -0.00100
F12 0.00020 -0.00074 -0.00161
F13 -0.00041 0.00088 -0.00049
F14 -0.00164 -0.00023 0.00085
F15 0.00067 0.00050 0.00069
F16 0.00054 0.00137 0.00202
F17 0.00288 -0.00247 0.00077
F18 0.00035 0.00030 -0.00032
F19 -0.00027 -0.00051 0.00082
F20 -0.00366 -0.00087 0.00239
F21 -0.00069 -0.00215 -0.00067
F22 -0.00318 0.01650 -0.00392
F23 -0.00022 0.00432 0.00168
F24 -0.00127 -0.00009 -0.00481
F25 -0.00011 0.00153 -0.00057
F26 0.00040 0.00099 -0.00106
F27 -0.00055 -0.00160 0.00143
F28 -0.00009 0.00035 0.00017
F29 -0.00046 0.00366 -0.00326
F30 0.00078 0.00178 -0.00279
F31 -0.00166 0.00850 -0.00010
F32 -0.00073 -0.00109 -0.00026
F33 -0.00077 0.00070 -0.00149
F34 0.00114 0.00077 0.00022
F35 -0.00029 -0.00018 0.00134
F36 0.00060 -0.00100 -0.00039
Na1 -0.00069 -0.00156 0.00077
Na2 -0.02797 -0.05510 0.01263
Na3 0.00048 0.00046 0.00051
Na4 0.00113 0.00059 -0.00055
Si1 0.00233 0.01481 -0.01331
Mn1 0.00218 0.00191 0.01514
Se1 -0.00281 -0.00058 0.00268
Pt1 0.00015 -0.00458 -0.00608
Pt2 0.01433 -0.00701 0.00275
Pb1 0.00515 0.01021 -0.00198
Pb2 0.00032 -0.00389 -0.00181
Pb3 -0.00260 0.00223 0.00020
Pb4 0.00072 -0.00077 -0.00076

Na2 moved by -0.00526 -0.01405 0.00000; energy -118109.222946
C1 -0.00425 -0.00574 -0.00171
F1 0.00138 -0.00389 -0.00250
F2 -0.00040 -0.00017 -0.00283
F3 0.00132 -0.00218 -0.00274
F4 0.00145 0.00443 0.00267
F5 0.00257 0.00166 0.00150
F6 0.00075 0.00019 0.00031
F7 -0.00016 0.00034 -0.00003
F8 -0.00025 -0.00025 0.00035
F9 -0.00642 -0.00387 0.00667
F10 0.00205 0.00211 -0.00063
F11 -0.01160 -0.00694 -0.00032
F12 -0.00011 0.00011 -0.00060
F13 -0.00078 0.00144 -0.00104
F14 0.00223 0.00370 0.00078
F15 -0.00388 0.00505 -0.00074
F16 -0.00035 -0.00102 0.00062
F17 -0.00182 0.00234 -0.00047
F18 -0.00081 -0.00131 -0.00016
F19 -0.00047 -0.00097 -0.00029
F20 0.00022 0.00126 -0.00205
F21 -0.00112 0.00214 0.00021
F22 0.00010 -0.01717 0.00630
F23 0.00086 -0.00389 -0.00045
F24 0.00029 0.00095 0.00175
F25 0.00178 -0.00116 -0.00046
F26 0.00110 -0.00089 0.00033
F27 -0.00056 0.00133 -0.00015
F28 -0.00065 -0.00288 -0.00025
F29 -0.00122 -0.00087 0.00042
F30 0.00115 0.00175 -0.00083
F31 0.00289 -0.00994 0.00051
F32 0.00053 0.00244 0.00063
F33 0.00011 -0.00026 -0.00206
F34 0.00214 0.00137 0.00037
F35 -0.00061 -0.00242 0.00117
F36 0.00051 0.00033 0.00063
Na1 -0.00019 0.00067 0.00100
Na2 0.02955 0.05594 -0.01105
Na3 0.00023 -0.00056 0.00024
Na4 0.00030 -0.00179 0.00040
Si1 0.00341 -0.01138 0.00655
Mn1 0.00004 -0.00574 -0.01014
Se1 -0.00401 -0.00504 0.00175
Pt1 -0.00290 0.00939 0.00673
Pt2 -0.01136 0.00803 -0.00041
Pb1 -0.00889 -0.01291 0.00099
Pb2 -0.00060 0.00387 0.00499
Pb3 0.00404 -0.00879 -0.00447
Pb4 0.00242 0.00102 -0.00145

Na2 moved by 0.00423 0.00019 0.01439; energy -118109.223162
C1 0.00133 -0.00156 0.00495
F1 0.00324 -0.00122 -0.00037
F2 0.00026 0.00142 -0.00072
F3 0.00218 -0.00263 -0.00465
F4 0.00032 0.00157 0.00232
F5 -0.00030 -0.00001 -0.00161
F6 -0.00120 -0.00170 0.00027
F7 -0.00124 -0.00004 -0.00062
F8 0.00245 0.00055 -0.00161
F9 -0.00632 -0.00089 0.00346
F10 0.00212 0.00162 -0.00122
F11 0.00710 0.00191 0.00116
F12 0.00053 -0.00103 -0.00203
F13 -0.00079 0.00163 -0.00184
F14 -0.00004 0.00212 0.00145
F15 -0.00115 0.00258 0.00082
F16 -0.00056 -0.00094 -0.00131
F17 -0.00020 0.00090 0.00073
F18 -0.00060 0.00010 -0.00183
F19 0.00097 0.00026 0.00106
F20 -0.00087 0.00070 -0.00039
F21 -0.00062 -0.00228 -0.00059
F22 -0.00012 -0.00858 0.00639
F23 -0.00562 0.00751 0.01350
F24 -0.00111 -0.00023 -0.00505
F25 -0.00237 0.00065 0.00191
F26 0.00035 0.00294 -0.00389
F27 -0.00055 0.00056 0.00020
F28 -0.00103 -0.00095 0.00074
F29 0.00001 -0.00231 -0.00693
F30 0.00086 0.00173 -0.00251
F31 -0.00031 0.00248 0.00307
F32 -0.00046 -0.00016 -0.00006
F33 -0.00129 0.00005 -0.00062
F34 0.00187 0.00187 -0.00063
F35 -0.00053 -0.00157 0.00176
F36 0.00024 0.00022 -0.00063
Na1 0.00076 -0.00049 0.00364
Na2 0.00615 0.00109 -0.03810
Na3 0.00024 0.00000 0.00173
Na4 0.00081 -0.00058 -0.00044
Si1 0.00244 -0.00521 -0.00122
Mn1 0.00073 0.00937 0.01058
Se1 -0.00378 -0.00277 0.00574
Pt1 -0.00651 -0.00346 0.01809
Pt2 0.00609 0.00123 -0.00494
Pb1 -0.00286 -0.00050 -0.00661
Pb2 -0.00463 -0.00105 0.00992
Pb3 0.00046 -0.00315 -0.00533
Pb4 0.00355 -0.00188 0.00224

Na2 moved by -0.00423 -0.00019 -0.01439; energy -118109.223164
C1 -0.00303 -0.00473 -0.00021
F1 -0.00198 0.00003 0.00009
F2 -0.00026 -0.00038 0.00170
F3 -0.00167 0.00170 0.00388
F4 -0.00103 -0.00214 -0.00002
F5 0.00178 0.00151 0.00058
F6 0.00063 0.00040 -0.00070
F7 -0.00025 0.00025 -0.00023
F8 -0.00006 0.00081 0.00053
F9 0.00620 0.00098 -0.00434
F10 0.00146 0.00143 -0.00005
F11 -0.00906 -0.00097 -0.00232
F12 -0.00044 0.00040 -0.00018
F13 -0.00040 0.00068 0.00031
F14 0.00062 0.00137 0.00020
F15 -0.00205 0.00297 -0.00087
F16 0.00075 0.00128 0.00395
F17 0.00125 -0.00102 -0.00044
F18 0.00015 -0.00109 0.00133
F19 -0.00169 -0.00172 -0.00051
F20 -0.00255 -0.00030 0.00068
F21 -0.00120 0.00230 0.00012
F22 -0.00264 0.00653 -0.00324
F23 0.00564 -0.00667 -0.01125
F24 0.00011 0.00110 0.00195
F25 0.00400 -0.00029 -0.00293
F26 0.00116 -0.00281 0.00314
F27 -0.00057 -0.00083 0.00106
F28 0.00030 -0.00159 -0.00083
F29 -0.00171 0.00520 0.00413
F30 0.00107 0.00179 -0.00109
F31 0.00140 -0.00321 -0.00228
F32 0.00026 0.00151 0.00044
F33 0.00064 0.00040 -0.00294
F34 0.00140 0.00026 0.00122
F35 -0.00037 -0.00103 0.00075
F36 0.00088 -0.00089 0.00089
Na1 -0.00165 -0.00038 -0.00189
Na2 -0.00480 -0.00023 0.03674
Na3 0.00047 -0.00010 -0.00096
Na4 0.00061 -0.00062 0.00031
Si1 0.00336 0.00858 -0.00537
Mn1 0.00152 -0.01340 -0.00544
Se1 -0.00304 -0.00284 -0.00132
Pt1 0.00362 0.00812 -0.01726
Pt2 -0.00313 -0.00018 0.00729
Pb1 -0.00077 -0.00204 0.00558
Pb2 0.00441 0.00109 -0.00677
Pb3 0.00101 -0.00344 0.00101
Pb4 -0.00037 0.00207 -0.00445

Na3 moved by 0.01500 0.00000 0.00001; energy -118109.223131
C1 -0.00085 -0.00328 0.00266
F1 0.00049 -0.00066 -0.00033
F2 -0.00005 0.00089 0.00060
F3 0.00127 -0.00036 -0.00101
F4 0.00039 0.00030 0.00091
F5 0.00071 0.00078 -0.00059
F6 0.00451 -0.00284 0.00666
F7 -0.00076 0.00013 -0.00045
F8 0.00641 -0.00396 0.00275
F9 0.00050 0.00028 -0.00006
F10 -0.00040 0.00042 -0.00068
F11 -0.00025 0.00009 -0.00085
F12 -0.00013 -0.00055 -0.00125
F13 -0.00086 0.00133 -0.00102
F14 0.00077 0.00184 0.00084
F15 -0.00206 0.00289 0.00019
F16 -0.00057 0.00015 0.00064
F17 0.00160 -0.00077 0.00034
F18 -0.00028 -0.00051 0.00017
F19 0.00007 -0.00068 -0.00013
F20 -0.00177 0.00089 0.00042
F21 -0.00412 0.00063 0.00004
F22 -0.00115 -0.00122 0.00172
F23 0.00036 -0.00086 0.00152
F24 -0.00486 0.00015 -0.00161
F25 0.00103 0.00024 -0.00099
F26 0.00345 -0.00051 -0.00326
F27 0.00100 -0.00318 0.00042
F28 -0.00019 -0.00052 0.00001
F29 -0.00343 0.00152 -0.00144
F30 0.00100 0.00179 -0.00193
F31 -0.00161 -0.00052 0.00018
F32 -0.00011 0.00079 0.00009
F33 0.00224 -0.00005 -0.00292
F34 0.00157 0.00162 -0.00014
F35 0.00209 -0.00045 0.00087
F36 0.00014 -0.00001 -0.00007
Na1 -0.00022 0.00131 0.00060
Na2 0.00070 0.00047 -0.00018
Na3 -0.03880 0.01074 -0.00401
Na4 0.00132 -0.00048 -0.00019
Si1 0.00010 0.00047 -0.00294
Mn1 0.03231 0.00098 -0.00057
Se1 -0.00002 -0.00275 0.00233
Pt1 -0.00291 0.00443 -0.00078
Pt2 -0.00187 -0.00107 0.00223
Pb1 -0.00170 -0.00174 0.00292
Pb2 0.00116 -0.00542 0.00241
Pb3 0.00051 -0.00310 -0.00287
Pb4 0.00329 0.00020 -0.00126

Na3 moved by -0.01500 0.00000 -0.00001; energy -118109.223118
C1 -0.00086 -0.00303 0.00209
F1 0.00077 -0.00033 -0.00017
F2 0.00006 0.00015 0.00040
F3 -0.00076 -0.00056 0.00024
F4 -0.00108 -0.00090 0.00141
F5 0.00079 0.00074 -0.00044
F6 -0.00390 0.00145 -0.00642
F7 -0.00071 0.00008 -0.00040
F8 -0.00563 0.00585 -0.00388
F9 -0.00062 -0.00018 -0.00093
F10 0.00399 0.00265 -0.00057
F11 -0.00161 0.00090 -0.00042
F12 0.00022 -0.00006 -0.00095
F13 -0.00034 0.00099 -0.00052
F14 -0.00019 0.00164 0.00081
F15 -0.00114 0.00267 -0.00026
F16 0.00075 0.00019 0.00201
F17 -0.00056 0.00065 -0.00003
F18 -0.00017 -0.00050 -0.00065
F19 -0.00082 -0.00079 0.00067
F20 -0.00163 -0.00051 -0.00010
F21 0.00233 -0.00063 -0.00051
F22 -0.00161 -0.00112 0.00144
F23 0.00025 0.00140 -0.00024
F24 0.00382 0.00071 -0.00144
F25 0.00062 0.00011 -0.00001
F26 -0.00199 0.00067 0.00245
F27 -0.00218 0.00306 0.00088
F28 -0.00054 -0.00200 -0.00010
F29 0.00174 0.00127 -0.00139
F30 0.00093 0.00173 -0.00167
F31 0.00270 -0.00004 0.00066
F32 -0.00009 0.00056 0.00028
F33 -0.00290 0.00052 -0.00060
F34 0.00172 0.00052 0.00073
F35 -0.00298 -0.00212 0.00162
F36 0.00099 -0.00066 0.00032
Na1 -0.00067 -0.00218 0.00116
Na2 -0.00006 0.00049 0.00029
Na3 0.04006 -0.01160 0.00417
Na4 0.00010 -0.00073 0.00006
Si1 0.00568 0.00303 -0.00383
Mn1 -0.03010 -0.00474 0.00575
Se1 -0.00682 -0.00292 0.00207
Pt1 0.00016 0.00024 0.00155
Pt2 0.00488 0.00206 0.00005
Pb1 -0.00197 -0.00086 -0.00389
Pb2 -0.00141 0.00550 0.00074
Pb3 0.00096 -0.00348 -0.00143
Pb4 -0.00014 0.00004 -0.00101

Na3 moved by 0.00526 0.01405 0.00000; energy -118109.223103
C1 -0.00123 -0.00158 0.00374
F1 0.00042 0.00035 0.00072
F2 -0.00008 -0.00437 -0.00063
F3 0.00097 -0.00178 0.00213
F4 0.00140 -0.00012 0.00568
F5 0.00064 0.00053 -0.00079
F6 0.00239 0.00115 0.00097
F7 -0.00036 -0.00030 -0.00068
F8 0.00147 0.00260 -0.00046
F9 0.00075 -0.00041 -0.00046
F10 -0.00024 0.00095 -0.00105
F11 -0.00160 0.00130 -0.00127
F12 0.00012 -0.00104 -0.00147
F13 -0.00054 -0.00035 -0.00038
F14 0.00045 0.00285 0.00120
F15 -0.00230 0.00315 0.00024
F16 0.00029 0.00045 0.00169
F17 -0.00158 -0.00251 0.00337
F18 -0.00038 -0.00041 0.00041
F19 -0.00005 -0.00016 0.00044
F20 0.00123 -0.00320 0.00078
F21 -0.00317 0.00275 -0.00009
F22 -0.00120 -0.00323 0.00276
F23 0.00020 -0.00030 0.00090
F24 -0.00191 0.00164 -0.00162
F25 0.00204 0.00071 -0.00451
F26 0.00179 0.00233 -0.00196
F27 -0.00271 0.02362 0.00288
F28 -0.00065 -0.00268 -0.00042
F29 -0.00273 0.00253 -0.00173
F30 0.00106 0.00154 -0.00215
F31 0.00009 0.00034 0.00025
F32 -0.00017 0.00011 -0.00017
F33 0.00182 -0.00007 -0.00690
F34 0.00156 -0.00082 0.00039
F35 -0.00002 0.00109 0.00135
F36 0.00042 0.00023 -0.00028
Na1 0.00154 0.00366 -0.00011
Na2 0.00031 0.00103 0.00005
Na3 -0.00334 -0.04369 0.00095
Na4 0.00105 0.00056 -0.00056
Si1 0.00059 0.02032 -0.01444
Mn1 0.00951 -0.00819 0.00323
Se1 -0.00217 -0.00054 0.00317
Pt1 -0.00085 0.00149 -0.00479
Pt2 -0.00097 0.00365 0.01423
Pb1 -0.00267 -0.00554 -0.00061
Pb2 -0.00492 0.00572 0.00106
Pb3 0.00158 -0.00282 -0.00441
Pb4 0.00213 -0.00247 -0.00063

Na3 moved by -0.00526 -0.01405 0.00000; energy -118109.223090
C1 -0.00048 -0.00473 0.00100
F1 0.00083 -0.00133 -0.00120
F2 0.00008 0.00543 0.00163
F3 -0.00044 0.00085 -0.00285
F4 -0.00213 -0.00048 -0.00341
F5 0.00085 0.00098 -0.00024
F6 -0.00295 -0.00250 -0.00136
F7 -0.00112 0.00051 -0.00016
F8 0.00099 -0.00128 -0.00061
F9 -0.00086 0.00052 -0.00052
F10 0.00383 0.00210 -0.00020
F11 -0.00027 -0.00030 0.00001
F12 -0.00003 0.00041 -0.00074
F13 -0.00064 0.00265 -0.00114
F14 0.00012 0.00062 0.00045
F15 -0.00089 0.00239 -0.00030
F16 -0.00010 -0.00009 0.00096
F17 0.00264 0.00241 -0.00311
F18 -0.00008 -0.00059 -0.00088
F19 -0.00069 -0.00131 0.00010
F20 -0.00466 0.00360 -0.00047
F21 0.00138 -0.00278 -0.00038
F22 -0.00157 0.00090 0.00040
F23 0.00041 0.00084 0.00037
F24 0.00093 -0.00077 -0.00146
F25 -0.00037 -0.00034 0.00343
F26 -0.00030 -0.00220 0.00121
F27 0.00202 -0.02618 -0.00139
F28 -0.00008 0.00016 0.00033
F29 0.00103 0.00032 -0.00110
F30 0.00087 0.00198 -0.00144
F31 0.00099 -0.00089 0.00064
F32 -0.00003 0.00124 0.00055
F33 -0.00238 0.00097 0.00344
F34 0.00171 0.00296 0.00020
F35 -0.00087 -0.00367 0.00116
F36 0.00071 -0.00091 0.00054
Na1 -0.00240 -0.00451 0.00185
Na2 0.00033 -0.00009 0.00005
Na3 0.00339 0.04603 -0.00061
Na4 0.00035 -0.00175 0.00043
Si1 0.00528 -0.01705 0.00776
Mn1 -0.00728 0.00435 0.00185
Se1 -0.00468 -0.00506 0.00124
Pt1 -0.00191 0.00313 0.00549
Pt2 0.00393 -0.00266 -0.01175
Pb1 -0.00097 0.00297 -0.00044
Pb2 0.00461 -0.00574 0.00209
Pb3 -0.00012 -0.00373 0.00015
Pb4 0.00101 0.00269 -0.00157

Na3 moved by 0.00423 0.00019 0.01439; energy -118109.223135
C1 -0.00099 -0.00151 0.00459
F1 0.00071 -0.00157 -0.00249
F2 -0.00014 0.00108 0.00137
F3 -0.00003 0.00143 -0.00075
F4 -0.00055 0.00157 0.00077
F5 0.00032 0.00055 -0.00127
F6 0.00368 -0.00245 0.00715
F7 -0.00025 -0.00033 -0.00088
F8 0.00098 -0.00177 0.00356
F9 0.00110 -0.00048 0.00027
F10 -0.00047 0.00031 -0.00046
F11 -0.00180 0.00043 -0.00164
F12 -0.00015 -0.00058 -0.00144
F13 -0.00031 0.00058 0.00025
F14 0.00068 0.00161 -0.00094
F15 -0.00231 0.00311 -0.00059
F16 -0.00012 0.00067 0.00189
F17 0.00054 0.00062 0.00042
F18 0.00059 -0.00031 -0.00048
F19 -0.00132 -0.00132 -0.00159
F20 -0.00182 0.00089 0.00114
F21 -0.00174 0.00054 0.00090
F22 -0.00134 -0.00060 0.00156
F23 -0.00030 0.00420 -0.00347
F24 0.00023 0.00071 0.00099
F25 0.00147 0.00049 -0.00335
F26 -0.00133 0.00306 0.00842
F27 -0.00016 -0.00252 0.00293
F28 -0.00136 -0.00562 -0.00069
F29 -0.00194 0.00071 -0.00046
F30 0.00113 0.00174 -0.00239
F31 0.00048 -0.00035 0.00125
F32 -0.00024 -0.00001 -0.00038
F33 0.00057 -0.00073 -0.00023
F34 0.00132 0.00039 0.00049
F35 -0.00231 -0.00465 0.00689
F36 0.00087 -0.00075 -0.00048
Na1 -0.00085 -0.00082 -0.00096
Na2 0.00016 0.00072 0.00140
Na3 -0.01496 0.00437 -0.03584
Na4 0.00065 -0.00043 -0.00080
Si1 0.00284 -0.00309 -0.00710
Mn1 0.01391 0.00066 -0.00677
Se1 -0.00184 -0.00055 0.00066
Pt1 -0.00142 -0.00568 0.01269
Pt2 0.00180 0.01369 0.00832
Pb1 0.00241 -0.00189 0.00715
Pb2 0.00149 -0.00241 -0.00316
Pb3 0.00071 -0.00389 0.00109
Pb4 0.00142 0.00003 0.00247

Na3 moved by -0.00423 -0.00019 -0.01439; energy -118109.223122
C1 -0.00072 -0.00482 0.00018
F1 0.00053 0.00059 0.00201
F2 0.00015 -0.00004 -0.00037
F3 0.00054 -0.00238 -0.00002
F4 -0.00015 -0.00213 0.00155
F5 0.00118 0.00097 0.00024
F6 -0.00356 0.00109 -0.00727
F7 -0.00123 0.00054 0.00004
F8 0.00131 0.00315 -0.00458
F9 -0.00119 0.00058 -0.00125
F10 0.00408 0.00276 -0.00082
F11 -0.00006 0.00056 0.00038
F12 0.00024 -0.00005 -0.00078
F13 -0.00088 0.00173 -0.00179
F14 -0.00010 0.00187 0.00258
F15 -0.00090 0.00244 0.00053
F16 0.00031 -0.00033 0.00074
F17 0.00051 -0.00075 -0.00009
F18 -0.00106 -0.00070 -0.00001
F19 0.00058 -0.00015 0.00214
F20 -0.00160 -0.00051 -0.00080
F21 -0.00008 -0.00055 -0.00136
F22 -0.00142 -0.00173 0.00162
F23 0.00091 -0.00369 0.00478
F24 -0.00121 0.00015 -0.00408
F25 0.00019 -0.00014 0.00233
F26 0.00320 -0.00280 -0.01041
F27 -0.00098 0.00242 -0.00166
F28 0.00062 0.00304 0.00060
F29 0.00027 0.00212 -0.00236
F30 0.00080 0.00178 -0.00122
F31 0.00060 -0.00020 -0.00035
F32 0.00004 0.00138 0.00076
F33 -0.00123 0.00123 -0.00326
F34 0.00196 0.00175 0.00010
F35 0.00127 0.00222 -0.00355
F36 0.00025 0.00009 0.00071
Na1 -0.00003 -0.00007 0.00274
Na2 0.00048 0.00023 -0.00131
Na3 0.01475 -0.00509 0.03667
Na4 0.00077 -0.00077 0.00065
Si1 0.00293 0.00654 0.00025
Mn1 -0.01165 -0.00449 0.01181
Se1 -0.00501 -0.00509 0.00381
Pt1 -0.00129 0.01042 -0.01208
Pt2 0.00119 -0.01251 -0.00597
Pb1 -0.00599 -0.00071 -0.00814
Pb2 -0.00177 0.00240 0.00636
Pb3 0.00075 -0.00269 -0.00539
Pb4 0.00170 0.00020 -0.00467

Na4 moved by 0.01500 0.00000 0.00001; energy -118109.222952
C1 -0.00162 -0.00322 0.00085
F1 0.00087 -0.00047 -0.00025
F2 -0.00512 0.00098 0.00086
F3 0.00070 -0.00054 -0.00066
F4 -0.00669 0.00021 0.00171
F5 0.00107 0.00084 0.00022
F6 0.00022 0.00046 -0.00051
F7 -0.00046 0.00009 -0.00034
F8 0.00129 -0.00008 -0.00035
F9 0.00081 -0.00171 -0.00010
F10 0.00276 0.00177 -0.00079
F11 -0.00061 0.00084 -0.00066
F12 0.00027 -0.00046 -0.00154
F13 0.00309 -0.00053 -0.00145
F14 -0.00116 0.00044 0.00080
F15 0.00335 0.00296 0.00072
F16 -0.00065 -0.00061 -0.00007
F17 0.01671 0.00351 -0.00097
F18 -0.00020 -0.00051 -0.00020
F19 -0.00050 -0.00063 0.00045
F20 0.01579 0.00339 0.00620
F21 -0.00016 0.00236 -0.00201
F22 -0.00664 -0.00038 0.00202
F23 0.00017 0.00049 0.00052
F24 -0.00034 0.00039 -0.00154
F25 0.00106 0.00019 -0.00086
F26 0.00075 0.00011 -0.00041
F27 -0.00544 0.00059 0.00106
F28 0.00354 -0.00682 0.00517
F29 -0.00121 0.00089 -0.00125
F30 0.00095 0.00163 -0.00135
F31 0.00086 -0.00046 0.00040
F32 0.00004 0.00078 0.00031
F33 0.00022 0.00074 -0.00174
F34 0.00252 0.00166 -0.00041
F35 -0.00052 -0.00007 0.00147
F36 0.00067 -0.00061 -0.00090
Na1 -0.00012 -0.00163 -0.00044
Na2 0.00093 0.00068 -0.00003
Na3 0.00096 0.00011 0.00013
Na4 -0.06311 -0.00270 -0.01762
Si1 0.03894 -0.00130 -0.00563
Mn1 -0.00071 -0.00143 0.00287
Se1 -0.00774 -0.00279 0.00405
Pt1 -0.00146 0.00227 0.00056
Pt2 -0.00164 -0.00139 0.00069
Pb1 -0.00104 -0.00518 -0.00351
Pb2 0.00115 0.00478 0.00577
Pb3 0.00579 -0.00061 0.00938
Pb4 0.00168 0.00087 -0.00056

Na4 moved by -0.01500 0.00000 -0.00001; energy -118109.222930
C1 -0.00006 -0.00309 0.00391
F1 0.00038 -0.00052 -0.00023
F2 0.00509 0.00011 0.00016
F3 -0.00019 -0.00039 -0.00011
F4 0.00603 -0.00083 0.00056
F5 0.00041 0.00068 -0.00125
F6 -0.00081 -0.00178 0.00010
F7 -0.00102 0.00012 -0.00050
F8 0.00112 0.00143 -0.00073
F9 -0.00094 0.00183 -0.00088
F10 0.00082 0.00129 -0.00047
F11 -0.00125 0.00016 -0.00060
F12 -0.00019 -0.00017 -0.00069
F13 -0.00433 0.00289 -0.00006
F14 0.00173 0.00302 0.00084
F15 -0.00654 0.00255 -0.00083
F16 0.00084 0.00096 0.00272
F17 -0.01335 -0.00334 0.00128
F18 -0.00026 -0.00050 -0.00028
F19 -0.00024 -0.00084 0.00009
F20 -0.02157 -0.00344 -0.00662
F21 -0.00173 -0.00254 0.00166
F22 0.00388 -0.00193 0.00113
F23 0.00045 0.00002 0.00078
F24 -0.00065 0.00048 -0.00154
F25 0.00060 0.00017 -0.00017
F26 0.00075 0.00002 -0.00034
F27 0.00432 -0.00086 0.00023
F28 -0.00438 0.00422 -0.00524
F29 -0.00046 0.00197 -0.00158
F30 0.00097 0.00189 -0.00225
F31 0.00021 -0.00009 0.00048
F32 -0.00024 0.00058 0.00007
F33 -0.00088 -0.00030 -0.00180
F34 0.00074 0.00046 0.00101
F35 -0.00039 -0.00255 0.00104
F36 0.00045 -0.00006 0.00111
Na1 -0.00078 0.00074 0.00220
Na2 -0.00029 0.00026 0.00013
Na3 -0.00025 -0.00019 0.00062
Na4 0.06470 0.00194 0.01802
Si1 -0.03315 0.00466 -0.00115
Mn1 0.00294 -0.00250 0.00222
Se1 0.00099 -0.00286 0.00048
Pt1 -0.00131 0.00244 0.00015
Pt2 0.00468 0.00251 0.00166
Pb1 -0.00254 0.00263 0.00252
Pb2 -0.00141 -0.00481 -0.00263
Pb3 -0.00438 -0.00591 -0.01352
Pb4 0.00146 -0.00065 -0.00165

Na4 moved by 0.00526 0.01405 0.00000; energy -118109.222894
C1 -0.00097 -0.00518 0.00180
F1 0.00066 -0.00127 -0.00095
F2 -0.00174 0.00147 0.00085
F3 0.00068 -0.00104 -0.00133
F4 -0.00204 0.00110 0.00181
F5 0.00082 0.00113 -0.00021
F6 0.00129 -0.00181 -0.00051
F7 -0.00092 0.00067 -0.00032
F8 -0.00074 -0.00184 0.00032
F9 -0.00012 -0.00263 -0.00032
F10 0.00271 0.00228 -0.00050
F11 0.00120 -0.00162 0.00008
F12 -0.00011 0.00012 -0.00211
F13 -0.00180 0.00657 -0.00115
F14 0.00089 0.00156 0.00046
F15 -0.00062 0.00993 0.00509
F16 -0.00093 -0.00141 -0.00054
F17 0.00792 0.00353 0.00021
F18 -0.00031 -0.00080 -0.00029
F19 -0.00044 -0.00130 -0.00010
F20 0.00743 0.00376 0.00350
F21 0.00321 0.02301 -0.01486
F22 -0.00395 0.00066 0.00178
F23 0.00037 0.00006 0.00102
F24 0.00003 -0.00006 0.00089
F25 0.00038 -0.00074 0.00138
F26 0.00085 -0.00035 -0.00005
F27 -0.00281 0.00150 0.00060
F28 -0.00519 0.01170 -0.01056
F29 -0.00060 -0.00380 -0.00069
F30 0.00097 0.00199 -0.00178
F31 0.00072 -0.00231 -0.00038
F32 0.00008 0.00162 0.00005
F33 -0.00017 -0.00177 -0.00183
F34 0.00274 0.00254 -0.00024
F35 -0.00077 -0.00573 0.00071
F36 0.00031 -0.00022 -0.00120
Na1 -0.00163 0.00023 0.00206
Na2 0.00085 0.00162 -0.00006
Na3 0.00069 0.00111 0.00041
Na4 -0.02406 -0.06583 0.00914
Si1 0.01867 -0.00557 -0.00525
Mn1 -0.00123 0.01488 -0.00122
Se1 -0.00458 -0.00994 0.00432
Pt1 -0.00158 0.00400 0.00089
Pt2 -0.00065 0.01463 -0.00225
Pb1 -0.00713 0.00266 0.00260
Pb2 0.00406 0.00589 0.00726
Pb3 0.00549 -0.00752 0.00393
Pb4 0.00208 0.00239 -0.00243

Na4 moved by -0.00526 -0.01405 0.00000; energy -118109.222911
C1 -0.00074 -0.00113 0.00296
F1 0.00059 0.00029 0.00046
F2 0.00175 -0.00042 0.00014
F3 -0.00016 0.00011 0.00057
F4 0.00133 -0.00168 0.00050
F5 0.00067 0.00038 -0.00082
F6 -0.00185 0.00050 0.00009
F7 -0.00056 -0.00047 -0.00052
F8 0.00314 0.00319 -0.00139
F9 0.00000 0.00278 -0.00067
F10 0.00088 0.00079 -0.00076
F11 -0.00308 0.00263 -0.00135
F12 0.00019 -0.00075 -0.00011
F13 0.00059 -0.00420 -0.00042
F14 -0.00030 0.00194 0.00118
F15 -0.00257 -0.00420 -0.00473
F16 0.00113 0.00178 0.00321
F17 -0.00646 -0.00372 0.00010
F18 -0.00015 -0.00021 -0.00019
F19 -0.00030 -0.00017 0.00064
F20 -0.01142 -0.00330 -0.00334
F21 -0.00494 -0.02097 0.01314
F22 0.00119 -0.00302 0.00140
F23 0.00024 0.00045 0.00028
F24 -0.00102 0.00093 -0.00395
F25 0.00128 0.00110 -0.00244
F26 0.00065 0.00048 -0.00070
F27 0.00168 -0.00174 0.00066
F28 0.00489 -0.01503 0.01119
F29 -0.00107 0.00664 -0.00213
F30 0.00096 0.00153 -0.00182
F31 0.00037 0.00174 0.00127
F32 -0.00028 -0.00026 0.00033
F33 -0.00049 0.00224 -0.00172
F34 0.00053 -0.00043 0.00083
F35 -0.00015 0.00312 0.00179
F36 0.00080 -0.00045 0.00143
Na1 0.00076 -0.00109 -0.00031
Na2 -0.00022 -0.00067 0.00016
Na3 0.00003 -0.00121 0.00034
Na4 0.02509 0.06321 -0.00894
Si1 -0.01285 0.00896 -0.00147
Mn1 0.00342 -0.01866 0.00618
Se1 -0.00221 0.00425 0.00020
Pt1 -0.00118 0.00072 -0.00019
Pt2 0.00376 -0.01364 0.00471
Pb1 0.00347 -0.00530 -0.00359
Pb2 -0.00438 -0.00588 -0.00418
Pb3 -0.00406 0.00090 -0.00823
Pb4 0.00106 -0.00219 0.00021

Na4 moved by 0.00423 0.00019 0.01439; energy -118109.222877
C1 -0.00255 -0.00311 0.00854
F1 0.00068 -0.00130 -0.00141
F2 -0.00126 0.00097 0.00173
F3 0.00082 -0.00154 -0.00171
F4 -0.00147 0.00076 0.00391
F5 0.00045 0.00069 -0.00207
F6 -0.00146 -0.00036 0.00148
F7 0.00028 -0.00021 -0.00181
F8 0.00156 0.00045 -0.00022
F9 0.00105 -0.00020 0.00099
F10 0.00351 0.00295 -0.00229
F11 -0.00108 -0.00001 -0.00027
F12 0.00029 -0.00111 -0.00566
F13 -0.00479 0.00814 0.00288
F14 -0.00046 -0.00056 -0.00071
F15 -0.00121 0.00863 0.01234
F16 -0.00066 -0.00088 -0.00073
F17 0.00412 0.00153 0.00259
F18 -0.00040 -0.00073 -0.00067
F19 -0.00051 -0.00115 -0.00053
F20 0.00826 0.00235 0.00617
F21 -0.00284 -0.01035 0.00768
F22 -0.00355 -0.00137 0.00420
F23 0.00015 0.00093 -0.00034
F24 -0.00049 0.00122 -0.00205
F25 0.00098 0.00077 -0.00108
F26 0.00067 0.00056 -0.00110
F27 -0.00258 0.00027 0.00205
F28 0.00599 -0.01346 0.01277
F29 -0.00163 0.00277 -0.00104
F30 0.00172 0.00240 -0.00402
F31 0.00069 -0.00044 0.00302
F32 0.00013 0.00058 -0.00077
F33 -0.00040 -0.00064 0.00024
F34 0.00003 -0.00037 -0.00069
F35 0.00016 0.00194 0.00233
F36 -0.00127 0.00120 -0.00762
Na1 -0.00140 0.00121 0.00136
Na2 0.00044 0.00008 -0.00034
Na3 0.00041 -0.00046 -0.00037
Na4 -0.03443 0.01352 -0.06577
Si1 0.01615 -0.00080 -0.01240
Mn1 0.00246 -0.00848 -0.00040
Se1 0.00264 -0.01123 0.02530
Pt1 -0.00136 0.00281 0.00349
Pt2 -0.00067 -0.00676 -0.00238
Pb1 -0.00537 0.00356 -0.00140
Pb2 0.00219 0.00589 0.00339
Pb3 0.01488 -0.00091 0.01097
Pb4 0.00115 0.00011 0.00247

Na4 moved by -0.00423 -0.00019 -0.01439; energy -118109.222876
C1 0.00081 -0.00319 -0.00376
F1 0.00057 0.00032 0.00093
F2 0.00127 0.00008 -0.00075
F3 -0.00030 0.00061 0.00094
F4 0.00076 -0.00135 -0.00159
F5 0.00104 0.00082 0.00104
F6 0.00088 -0.00094 -0.00189
F7 -0.00175 0.00041 0.00096
F8 0.00085 0.00091 -0.00087
F9 -0.00116 0.00029 -0.00197
F10 0.00004 0.00009 0.00103
F11 -0.00078 0.00100 -0.00098
F12 -0.00021 0.00049 0.00345
F13 0.00378 -0.00615 -0.00543
F14 0.00102 0.00400 0.00236
F15 -0.00191 -0.00227 -0.01116
F16 0.00085 0.00123 0.00337
F17 -0.00297 -0.00165 -0.00235
F18 -0.00006 -0.00028 0.00019
F19 -0.00023 -0.00032 0.00107
F20 -0.01235 -0.00207 -0.00587
F21 0.00111 0.01079 -0.00816
F22 0.00078 -0.00097 -0.00101
F23 0.00047 -0.00042 0.00164
F24 -0.00050 -0.00036 -0.00104
F25 0.00068 -0.00041 0.00006
F26 0.00083 -0.00043 0.00034
F27 0.00147 -0.00052 -0.00080
F28 -0.00651 0.01002 -0.01248
F29 -0.00004 0.00008 -0.00179
F30 0.00021 0.00112 0.00041
F31 0.00038 -0.00011 -0.00213
F32 -0.00032 0.00077 0.00115
F33 -0.00026 0.00108 -0.00378
F34 0.00326 0.00253 0.00128
F35 -0.00106 -0.00455 0.00018
F36 0.00239 -0.00189 0.00790
Na1 0.00053 -0.00210 0.00042
Na2 0.00020 0.00087 0.00042
Na3 0.00030 0.00036 0.00113
Na4 0.03571 -0.01467 0.06518
Si1 -0.01039 0.00418 0.00572
Mn1 -0.00024 0.00457 0.00550
Se1 -0.00948 0.00567 -0.02109
Pt1 -0.00140 0.00190 -0.00279
Pt2 0.00370 0.00785 0.00473
Pb1 0.00173 -0.00615 0.00034
Pb2 -0.00250 -0.00593 -0.00020
Pb3 -0.01321 -0.00559 -0.01514
Pb4 0.00200 0.00013 -0.00468

Si1 moved by 0.01500 0.00000 0.00001; energy -118109.219377
C1 0.00052 -0.00417 0.00661
F1 -0.00033 -0.00060 -0.00012
F2 0.06346 0.02240 0.02633
F3 -0.00169 -0.00004 0.00094
F4 0.05241 0.01671 0.01701
F5 -0.00037 0.00075 -0.00242
F6 -0.00276 -0.00349 0.00060
F7 -0.00132 0.00019 -0.00050
F8 0.00119 0.00446 -0.00155
F9 -0.00300 0.00414 -0.00221
F10 -0.00217 0.00051 0.00037
F11 -0.00229 -0.00029 -0.00063
F12 -0.00098 0.00036 0.00289
F13 -0.00917 0.00207 -0.00118
F14 0.00546 0.00486 -0.00108
F15 -0.01171 0.00447 0.00134
F16 0.00410 0.00311 0.00790
F17 0.14107 -0.02172 0.00086
F18 -0.00039 -0.00084 -0.00055
F19 -0.00014 -0.00098 -0.00016
F20 0.17819 -0.01877 -0.01715
F21 -0.00715 0.00163 -0.00119
F22 0.04669 0.00144 -0.00312
F23 0.00060 -0.00088 0.00138
F24 -0.00086 0.00035 -0.00159
F25 0.00047 0.00012 -0.00009
F26 0.00078 -0.00013 -0.00010
F27 0.04651 -0.00100 0.00023
F28 -0.00626 -0.00619 0.00078
F29 0.00151 0.00007 -0.00193
F30 0.00136 0.00256 -0.00387
F31 -0.00038 0.00017 0.00036
F32 -0.00032 0.00106 -0.00023
F33 -0.00187 -0.00068 -0.00164
F34 -0.00161 -0.00092 0.00505
F35 0.00012 -0.00251 0.00107
F36 0.00070 0.00067 0.00664
Na1 0.00298 0.00516 0.00561
Na2 -0.00165 0.00064 0.00014
Na3 -0.00242 -0.00154 0.00117
Na4 0.03677 0.00273 0.00315
Si1 -0.54278 0.00991 0.01378
Mn1 0.00537 -0.00264 0.00277
Se1 0.01063 0.00211 -0.00905
Pt1 -0.00075 0.00282 -0.00088
Pt2 0.00860 0.00278 0.00261
Pb1 0.00493 0.00875 0.00819
Pb2 -0.00884 -0.02488 -0.01862
Pb3 -0.00414 -0.01256 -0.04523
Pb4 0.00095 -0.00232 -0.00269

Si1 moved by -0.01500 0.00000 -0.00001; energy -118109.219305
C1 -0.00225 -0.00214 -0.00184
F1 0.00159 -0.00038 -0.00037
F2 -0.06293 -0.02135 -0.02531
F3 0.00220 -0.00089 -0.00170
F4 -0.05336 -0.01728 -0.01468
F5 0.00186 0.00076 0.00138
F6 0.00221 0.00216 -0.00102
F7 -0.00015 0.00001 -0.00035
F8 0.00121 -0.00312 0.00048
F9 0.00289 -0.00399 0.00122
F10 0.00574 0.00253 -0.00161
F11 0.00040 0.00130 -0.00064
F12 0.00107 -0.00098 -0.00507
F13 0.00808 0.00022 -0.00025
F14 -0.00490 -0.00137 0.00277
F15 0.00843 0.00107 -0.00145
F16 -0.00390 -0.00276 -0.00524
F17 -0.15880 0.02607 0.00440
F18 -0.00007 -0.00017 0.00007
F19 -0.00061 -0.00048 0.00071
F20 -0.16022 0.01440 0.01361
F21 0.00537 -0.00179 0.00077
F22 -0.04933 -0.00222 0.00483
F23 0.00001 0.00139 -0.00007
F24 -0.00012 0.00050 -0.00148
F25 0.00120 0.00024 -0.00095
F26 0.00072 0.00026 -0.00066
F27 -0.04768 -0.00144 0.00307
F28 0.00555 0.00374 -0.00092
F29 -0.00317 0.00270 -0.00090
F30 0.00057 0.00097 0.00026
F31 0.00147 -0.00074 0.00051
F32 0.00012 0.00030 0.00060
F33 0.00122 0.00114 -0.00190
F34 0.00492 0.00308 -0.00444
F35 -0.00102 -0.00005 0.00145
F36 0.00044 -0.00136 -0.00634
Na1 -0.00382 -0.00608 -0.00388
Na2 0.00227 0.00035 -0.00006
Na3 0.00315 0.00141 -0.00041
Na4 -0.03531 -0.00392 -0.00322
Si1 0.54555 -0.00557 -0.02237
Mn1 -0.00322 -0.00103 0.00230
Se1 -0.01752 -0.00766 0.01331
Pt1 -0.00201 0.00190 0.00157
Pt2 -0.00558 -0.00184 -0.00026
Pb1 -0.00869 -0.01139 -0.00921
Pb2 0.00842 0.02484 0.02175
Pb3 0.00578 0.00600 0.04108
Pb4 0.00220 0.00255 0.00047

Si1 moved by 0.00526 0.01405 0.00000; energy -118109.219070
C1 -0.00313 -0.01111 0.00659
F1 -0.00127 -0.00452 -0.00340
F2 0.05072 0.10020 0.06387
F3 0.00286 -0.00362 -0.00527
F4 0.03287 0.08168 0.04179
F5 0.00067 0.00221 -0.00200
F6 -0.01036 -0.00816 0.00140
F7 -0.00039 0.00105 -0.00095
F8 0.00022 -0.00453 0.00071
F9 0.00566 -0.00198 0.00002
F10 0.00334 0.00272 -0.00049
F11 0.00085 -0.00658 0.00175
F12 -0.00030 0.00121 -0.00082
F13 -0.00574 0.00723 -0.00444
F14 0.00652 0.00096 -0.00550
F15 -0.00798 0.00499 -0.00139
F16 -0.00066 -0.00373 -0.00191
F17 0.03258 0.04077 -0.00078
F18 -0.00099 -0.00241 -0.00148
F19 -0.00080 -0.00340 -0.00209
F20 0.03359 0.04456 -0.00181
F21 -0.00147 -0.00374 0.00038
F22 0.01342 0.10492 -0.04877
F23 0.00001 -0.00346 0.00503
F24 -0.00145 -0.00113 -0.00061
F25 0.00063 -0.00099 0.00129
F26 0.00077 -0.00449 0.00394
F27 0.01651 0.15740 -0.10889
F28 -0.00452 -0.00535 0.00106
F29 0.00162 -0.01273 -0.00164
F30 0.00235 0.00420 -0.00556
F31 -0.00082 -0.00332 0.00086
F32 0.00062 0.00467 -0.00009
F33 -0.00122 -0.00325 0.00020
F34 0.00368 0.00696 0.00023
F35 -0.00040 -0.01093 -0.00104
F36 0.00012 0.00064 0.00076
Na1 0.00790 0.00760 0.00886
Na2 -0.00146 0.01400 -0.00645
Na3 -0.00184 0.01864 -0.00400
Na4 0.01056 -0.00565 -0.00047
Si1 -0.18034 -0.55458 0.04653
Mn1 0.00847 0.01744 -0.00146
Se1 -0.00001 -0.01338 0.00251
Pt1 -0.00079 0.01325 0.00036
Pt2 0.00105 0.01483 -0.00221
Pb1 0.01690 0.02543 0.01726
Pb2 -0.02444 0.01453 0.01470
Pb3 -0.00526 -0.02567 -0.00697
Pb4 0.00116 0.00651 0.00043

Si1 moved by -0.00526 -0.01405 0.00000; energy -118109.218991
C1 0.00142 0.00479 -0.00184
F1 0.00253 0.00354 0.00291
F2 -0.05363 -0.10637 -0.07152
F3 -0.00235 0.00269 0.00452
F4 -0.03114 -0.07695 -0.03263
F5 0.00083 -0.00069 0.00098
F6 0.00964 0.00676 -0.00182
F7 -0.00109 -0.00085 0.00011
F8 0.00217 0.00587 -0.00177
F9 -0.00580 0.00208 -0.00100
F10 0.00024 0.00035 -0.00077
F11 -0.00270 0.00760 -0.00304
F12 0.00040 -0.00183 -0.00138
F13 0.00458 -0.00494 0.00291
F14 -0.00593 0.00258 0.00716
F15 0.00471 0.00059 0.00133
F16 0.00085 0.00407 0.00455
F17 -0.02998 -0.04105 0.00080
F18 0.00053 0.00140 0.00100
F19 0.00006 0.00194 0.00263
F20 -0.03858 -0.04410 0.00237
F21 -0.00038 0.00377 -0.00084
F22 -0.01620 -0.11364 0.05922
F23 0.00060 0.00396 -0.00374
F24 0.00046 0.00200 -0.00244
F25 0.00104 0.00136 -0.00235
F26 0.00073 0.00461 -0.00467
F27 -0.01827 -0.14902 0.10024
F28 0.00381 0.00276 -0.00117
F29 -0.00334 0.01568 -0.00114
F30 -0.00042 -0.00068 0.00196
F31 0.00189 0.00278 0.00001
F32 -0.00082 -0.00330 0.00047
F33 0.00059 0.00370 -0.00375
F34 -0.00039 -0.00484 0.00036
F35 -0.00050 0.00825 0.00351
F36 0.00101 -0.00129 -0.00047
Na1 -0.00885 -0.00852 -0.00721
Na2 0.00213 -0.01313 0.00665
Na3 0.00250 -0.01859 0.00464
Na4 -0.00914 0.00445 0.00034
Si1 0.18728 0.55772 -0.04853
Mn1 -0.00613 -0.02136 0.00650
Se1 -0.00684 0.00773 0.00190
Pt1 -0.00198 -0.00853 0.00033
Pt2 0.00193 -0.01372 0.00461
Pb1 -0.02051 -0.02807 -0.01811
Pb2 0.02424 -0.01439 -0.01162
Pb3 0.00682 0.01903 0.00247
Pb4 0.00198 -0.00631 -0.00265

Si1 moved by 0.00423 0.00019 0.01439; energy -118109.218986
C1 0.00298 -0.00429 0.02965
F1 -0.00126 -0.00420 -0.00592
F2 0.04846 0.05547 0.10989
F3 0.00293 -0.00376 -0.00633
F4 0.03147 0.04720 0.09763
F5 -0.00532 0.00029 -0.00981
F6 -0.00161 -0.00180 0.00678
F7 0.00042 -0.00017 -0.00422
F8 -0.00196 -0.00031 0.00120
F9 -0.00234 0.00193 0.00361
F10 0.00159 0.00279 -0.00374
F11 0.00065 -0.00142 0.00073
F12 0.00141 -0.00159 -0.00705
F13 -0.00622 0.00427 -0.00292
F14 0.00198 -0.00475 -0.00773
F15 -0.00043 0.00100 0.00274
F16 -0.00037 -0.00341 -0.00222
F17 0.01671 -0.00063 0.05119
F18 -0.00117 -0.00217 -0.00249
F19 -0.00080 -0.00312 -0.00363
F20 0.02949 -0.00147 0.04524
F21 -0.00227 -0.00032 0.00217
F22 0.01103 -0.06618 0.10611
F23 0.00038 0.00470 -0.00532
F24 0.00021 0.00146 -0.00161
F25 0.00054 0.00090 -0.00059
F26 0.00074 0.00437 -0.00556
F27 0.01115 -0.09430 0.13948
F28 0.00060 -0.00009 0.00169
F29 0.00028 -0.00486 0.00192
F30 0.00320 0.00510 -0.01315
F31 -0.00025 -0.00006 0.00685
F32 -0.00087 0.00062 -0.00375
F33 -0.00070 -0.00109 0.00374
F34 0.00886 0.00230 -0.00193
F35 0.00051 -0.00232 0.00369
F36 -0.00086 0.00079 -0.01104
Na1 0.00794 0.00951 0.00610
Na2 0.00118 -0.01004 0.00178
Na3 -0.00002 -0.01171 -0.00310
Na4 0.00871 -0.00088 -0.00762
Si1 -0.13274 0.03755 -0.57524
Mn1 0.00404 -0.00001 -0.00748
Se1 -0.00753 -0.01055 0.01807
Pt1 0.00050 0.00154 0.01473
Pt2 0.00193 -0.00096 -0.00495
Pb1 0.01815 0.02762 0.01134
Pb2 -0.02190 0.01851 -0.00002
Pb3 -0.02977 0.00464 0.02232
Pb4 0.00035 0.00379 0.00874

Si1 moved by -0.00423 -0.00019 -0.01439; energy -118109.219056
C1 -0.00458 -0.00198 -0.02493
F1 0.00253 0.00322 0.00544
F2 -0.05171 -0.06347 -0.11700
F3 -0.00241 0.00283 0.00555
F4 -0.02879 -0.03968 -0.08683
F5 0.00677 0.00122 0.00874
F6 0.00101 0.00048 -0.00718
F7 -0.00193 0.00038 0.00339
F8 0.00438 0.00166 -0.00229
F9 0.00220 -0.00181 -0.00459
F10 0.00202 0.00026 0.00248
F11 -0.00251 0.00241 -0.00198
F12 -0.00132 0.00096 0.00484
F13 0.00509 -0.00195 0.00136
F14 -0.00142 0.00821 0.00939
F15 -0.00274 0.00452 -0.00275
F16 0.00054 0.00375 0.00482
F17 -0.01379 0.00011 -0.05128
F18 0.00072 0.00118 0.00201
F19 0.00006 0.00166 0.00418
F20 -0.03471 0.00221 -0.04483
F21 0.00046 0.00029 -0.00264
F22 -0.01445 0.05727 -0.09753
F23 0.00024 -0.00417 0.00661
F24 -0.00120 -0.00061 -0.00151
F25 0.00112 -0.00054 -0.00043
F26 0.00076 -0.00426 0.00481
F27 -0.01155 0.10290 -0.14442
F28 -0.00135 -0.00246 -0.00175
F29 -0.00196 0.00771 -0.00475
F30 -0.00129 -0.00159 0.00961
F31 0.00132 -0.00050 -0.00595
F32 0.00066 0.00071 0.00414
F33 0.00005 0.00154 -0.00729
F34 -0.00567 -0.00015 0.00251
F35 -0.00141 -0.00029 -0.00117
F36 0.00197 -0.00147 0.01127
Na1 -0.00888 -0.01051 -0.00436
Na2 -0.00055 0.01093 -0.00168
Na3 0.00073 0.01167 0.00388
Na4 -0.00727 -0.00032 0.00746
Si1 0.13860 -0.03550 0.56898
Mn1 -0.00185 -0.00382 0.01258
Se1 0.00072 0.00498 -0.01358
Pt1 -0.00327 0.00316 -0.01403
Pt2 0.00109 0.00202 0.00728
Pb1 -0.02177 -0.03011 -0.01238
Pb2 0.02161 -0.01848 0.00336
Pb3 0.03093 -0.01116 -0.02658
Pb4 0.00279 -0.00354 -0.01094

Mn1 moved by 0.01500 0.00000 0.00001; energy -118109.219142
C1 -0.00128 -0.00139 0.00115
F1 0.00195 0.00097 -0.00053
F2 0.00169 0.00042 -0.00028
F3 -0.00182 -0.00105 0.00104
F4 -0.00333 -0.00396 0.00160
F5 0.00096 0.00048 -0.00012
F6 0.17130 0.03001 -0.03083
F7 -0.00042 -0.00020 -0.00034
F8 0.17422 0.01977 -0.04479
F9 -0.00511 -0.00175 -0.00353
F10 0.00526 0.00292 0.00061
F11 -0.00458 0.00402 0.00225
F12 0.00003 0.00026 -0.00003
F13 -0.00013 0.00050 0.00114
F14 -0.00249 0.00009 0.00073
F15 0.00148 0.00268 -0.00236
F16 0.00436 0.00081 0.00614
F17 -0.00255 0.00087 -0.00031
F18 -0.00063 0.00006 -0.00111
F19 -0.00039 0.00091 0.00314
F20 0.00027 -0.00370 -0.00205
F21 0.05464 -0.05149 0.00115
F22 -0.00155 -0.00137 0.00123
F23 0.00044 0.00081 0.00058
F24 0.05820 0.00763 0.04538
F25 0.00063 0.00138 -0.00174
F26 -0.00218 0.00059 -0.00140
F27 -0.00516 -0.00313 0.00030
F28 -0.00079 -0.00124 -0.00034
F29 0.05512 -0.03330 -0.00071
F30 0.00083 0.00136 -0.00115
F31 0.05880 0.00687 0.04410
F32 0.00005 -0.00058 0.00078
F33 -0.00588 0.00219 -0.00157
F34 0.00048 -0.00349 0.00313
F35 -0.00839 -0.00094 -0.00031
F36 0.00155 -0.00211 0.00234
Na1 0.00155 -0.00507 0.00262
Na2 -0.00304 0.00286 0.00057
Na3 0.03154 -0.00278 0.00452
Na4 -0.00112 -0.00239 0.00190
Si1 0.00718 0.00780 -0.00161
Mn1 -0.57143 -0.00419 0.00314
Se1 -0.00971 0.00136 -0.00316
Pt1 0.00117 0.00033 -0.00188
Pt2 0.01604 -0.00179 0.00224
Pb1 -0.00844 0.00150 -0.02913
Pb2 -0.00655 0.03382 -0.00377
Pb3 0.00297 -0.00331 -0.00107
Pb4 -0.00575 -0.00419 0.00236

Mn1 moved by -0.01500 0.00000 -0.00001; energy -118109.219103
C1 -0.00043 -0.00492 0.00361
F1 -0.00072 -0.00195 0.00009
F2 -0.00166 0.00073 0.00130
F3 0.00234 0.00013 -0.00179
F4 0.00261 0.00336 0.00067
F5 0.00053 0.00104 -0.00091
F6 -0.18863 -0.03613 0.03694
F7 -0.00106 0.00040 -0.00050
F8 -0.15568 -0.01389 0.03758
F9 0.00502 0.00183 0.00253
F10 -0.00164 0.00014 -0.00187
F11 0.00270 -0.00302 -0.00355
F12 0.00007 -0.00090 -0.00220
F13 -0.00105 0.00178 -0.00267
F14 0.00307 0.00338 0.00090
F15 -0.00468 0.00285 0.00233
F16 -0.00414 -0.00044 -0.00351
F17 0.00364 -0.00098 0.00059
F18 0.00016 -0.00106 0.00063
F19 -0.00033 -0.00237 -0.00260
F20 -0.00371 0.00411 0.00236
F21 -0.05724 0.05144 -0.00165
F22 -0.00121 -0.00094 0.00194
F23 0.00017 -0.00032 0.00074
F24 -0.05885 -0.00691 -0.04968
F25 0.00105 -0.00100 0.00064
F26 0.00369 -0.00049 0.00073
F27 0.00405 0.00297 0.00093
F28 0.00005 -0.00136 0.00025
F29 -0.05630 0.03623 -0.00219
F30 0.00110 0.00216 -0.00245
F31 -0.05841 -0.00742 -0.04303
F32 -0.00025 0.00194 -0.00040
F33 0.00527 -0.00182 -0.00203
F34 0.00276 0.00559 -0.00252
F35 0.00741 -0.00170 0.00274
F36 -0.00044 0.00144 -0.00212
Na1 -0.00239 0.00422 -0.00086
Na2 0.00367 -0.00196 -0.00053
Na3 -0.03086 0.00266 -0.00382
Na4 0.00254 0.00122 -0.00205
Si1 -0.00141 -0.00457 -0.00505
Mn1 0.57489 0.00064 0.00261
Se1 0.00292 -0.00688 0.00769
Pt1 -0.00391 0.00441 0.00251
Pt2 -0.01305 0.00297 0.00025
Pb1 0.00496 -0.00411 0.02819
Pb2 0.00612 -0.03374 0.00690
Pb3 -0.00152 -0.00325 -0.00320
Pb4 0.00883 0.00437 -0.00445

Mn1 moved by 0.00526 0.01405 0.00000; energy -118109.218615
C1 -0.00088 0.00114 0.00090
F1 0.00115 0.00238 0.00128
F2 -0.00049 -0.01052 -0.00341
F3 -0.00315 0.00134 0.00492
F4 -0.00092 -0.00238 0.00290
F5 0.00096 0.00014 -0.00013
F6 0.09078 0.05799 -0.02044
F7 -0.00053 -0.00076 -0.00027
F8 0.08892 0.05388 -0.02597
F9 -0.00599 -0.00156 -0.00389
F10 0.00155 0.00086 -0.00369
F11 -0.00112 0.00625 -0.00253
F12 0.00068 -0.00354 -0.00383
F13 -0.00060 -0.00753 -0.00046
F14 -0.00112 0.00239 0.00111
F15 0.00033 0.00258 0.00520
F16 0.00126 0.00303 0.01110
F17 0.00614 -0.00504 0.00123
F18 0.00030 0.00113 0.00147
F19 0.00091 0.00205 0.00277
F20 -0.00496 -0.00831 -0.00180
F21 -0.03179 0.20152 -0.00806
F22 -0.00080 -0.00816 0.00127
F23 0.00050 -0.00011 -0.00010
F24 0.02671 0.04566 0.02849
F25 0.00169 0.00185 -0.00494
F26 -0.00110 0.00225 -0.00124
F27 -0.00234 -0.00505 0.00121
F28 -0.00046 -0.00407 -0.00022
F29 -0.02576 0.16031 -0.00238
F30 0.00069 0.00067 -0.00065
F31 0.02861 0.04777 0.03492
F32 -0.00028 -0.00132 0.00054
F33 0.00113 0.00147 -0.00603
F34 -0.00662 -0.01464 0.00425
F35 -0.00538 0.00163 0.00099
F36 -0.00119 0.00185 -0.00485
Na1 -0.00758 0.00718 -0.00488
Na2 0.00038 0.00466 0.01098
Na3 0.01396 -0.00825 0.00367
Na4 0.00060 0.01527 -0.00607
Si1 0.00360 0.02355 -0.00090
Mn1 -0.20281 -0.60636 0.00560
Se1 0.00949 0.01992 0.02137
Pt1 -0.00129 -0.00323 -0.00432
Pt2 0.00745 -0.00188 0.00960
Pb1 -0.00181 -0.01095 -0.02228
Pb2 0.02644 0.04607 -0.01890
Pb3 -0.00158 0.00002 -0.00382
Pb4 -0.00367 -0.01330 0.00033

Mn1 moved by -0.00526 -0.01405 0.00000; energy -118109.218648
C1 -0.00084 -0.00744 0.00384
F1 0.00009 -0.00335 -0.00173
F2 0.00052 0.01164 0.00443
F3 0.00363 -0.00222 -0.00564
F4 0.00021 0.00174 -0.00065
F5 0.00053 0.00137 -0.00090
F6 -0.09670 -0.05978 0.02207
F7 -0.00094 0.00096 -0.00057
F8 -0.08134 -0.05199 0.02299
F9 0.00580 0.00166 0.00286
F10 0.00198 0.00215 0.00246
F11 -0.00078 -0.00523 0.00126
F12 -0.00059 0.00289 0.00162
F13 -0.00060 0.00983 -0.00106
F14 0.00168 0.00105 0.00053
F15 -0.00354 0.00294 -0.00531
F16 -0.00106 -0.00263 -0.00840
F17 -0.00510 0.00492 -0.00094
F18 -0.00076 -0.00212 -0.00195
F19 -0.00163 -0.00351 -0.00223
F20 0.00160 0.00873 0.00210
F21 0.03561 -0.21807 0.00810
F22 -0.00195 0.00582 0.00188
F23 0.00011 0.00064 0.00139
F24 -0.02744 -0.04435 -0.03146
F25 -0.00002 -0.00147 0.00388
F26 0.00259 -0.00213 0.00047
F27 0.00127 0.00478 0.00006
F28 -0.00028 0.00155 0.00013
F29 0.02008 -0.14385 -0.00132
F30 0.00124 0.00285 -0.00295
F31 -0.02784 -0.04887 -0.03440
F32 0.00009 0.00267 -0.00016
F33 -0.00178 -0.00100 0.00248
F34 0.00989 0.01672 -0.00361
F35 0.00447 -0.00419 0.00154
F36 0.00233 -0.00256 0.00515
Na1 0.00668 -0.00806 0.00662
Na2 0.00025 -0.00374 -0.01080
Na3 -0.01328 0.00820 -0.00291
Na4 0.00087 -0.01662 0.00601
Si1 0.00209 -0.02016 -0.00577
Mn1 0.20343 0.60523 -0.00002
Se1 -0.01624 -0.02547 -0.01708
Pt1 -0.00146 0.00788 0.00501
Pt2 -0.00438 0.00284 -0.00721
Pb1 -0.00177 0.00853 0.02123
Pb2 -0.02651 -0.04583 0.02184
Pb3 0.00305 -0.00656 -0.00045
Pb4 0.00676 0.01346 -0.00240

Mn1 moved by 0.00423 0.00019 0.01439; energy -118109.218754
C1 -0.00084 -0.00483 0.00851
F1 0.00051 -0.00327 -0.00993
F2 0.00009 0.00224 0.00274
F3 0.00096 -0.00195 -0.00269
F4 0.00120 0.00220 0.00401
F5 -0.00013 0.00095 -0.00239
F6 0.01016 -0.00300 0.04664
F7 -0.00049 0.00035 -0.00150
F8 0.00638 -0.00132 0.04241
F9 -0.00291 -0.00448 0.00250
F10 0.00169 -0.00376 -0.00145
F11 0.00495 -0.00171 -0.00135
F12 0.00064 -0.00295 -0.00428
F13 0.00249 -0.00233 0.00401
F14 0.00775 -0.00138 -0.00666
F15 -0.00455 0.00918 -0.00489
F16 0.00429 0.00628 0.00126
F17 -0.00054 0.00112 0.00150
F18 -0.00317 0.00098 -0.00285
F19 0.00156 -0.00248 -0.00348
F20 -0.00197 0.00125 0.00273
F21 0.01513 -0.01602 0.04249
F22 -0.00138 -0.00197 0.00327
F23 0.00031 0.00274 -0.00411
F24 0.06880 0.02168 0.17684
F25 0.00217 0.00407 -0.00884
F26 -0.00400 0.00322 -0.00583
F27 -0.00129 -0.00075 0.00403
F28 -0.00090 -0.00343 -0.00030
F29 0.01681 -0.01451 0.04257
F30 0.00161 0.00272 -0.00408
F31 0.07143 0.02344 0.21991
F32 -0.00019 0.00160 -0.00127
F33 -0.00071 -0.00009 0.00070
F34 -0.00200 -0.00309 0.00022
F35 -0.00415 -0.00408 0.00120
F36 0.00046 -0.00309 -0.00382
Na1 0.00118 -0.00455 -0.00071
Na2 -0.00156 0.01458 0.00850
Na3 0.00614 0.00093 -0.00683
Na4 0.00050 -0.00479 -0.00262
Si1 0.00434 -0.00047 -0.01293
Mn1 -0.15917 -0.00869 -0.60482
Se1 -0.00239 0.02123 0.00206
Pt1 0.00131 0.00093 0.01556
Pt2 0.00240 0.00863 0.00174
Pb1 -0.03199 -0.01375 0.02249
Pb2 -0.00617 -0.00502 -0.01141
Pb3 0.00522 -0.00626 0.00649
Pb4 -0.00998 -0.00638 0.04470

Mn1 moved by -0.00423 -0.00019 -0.01439; energy -118109.218673
C1 -0.00088 -0.00150 -0.00373
F1 0.00076 0.00227 0.00938
F2 -0.00009 -0.00112 -0.00172
F3 -0.00042 0.00101 0.00187
F4 -0.00191 -0.00279 -0.00167
F5 0.00162 0.00057 0.00136
F6 -0.00947 0.00204 -0.04750
F7 -0.00099 -0.00014 0.00065
F8 -0.00495 0.00245 -0.04304
F9 0.00274 0.00453 -0.00346
F10 0.00190 0.00687 0.00018
F11 -0.00674 0.00269 0.00010
F12 -0.00054 0.00231 0.00203
F13 -0.00370 0.00467 -0.00560
F14 -0.00713 0.00487 0.00829
F15 0.00135 -0.00357 0.00480
F16 -0.00415 -0.00598 0.00138
F17 0.00160 -0.00124 -0.00116
F18 0.00273 -0.00199 0.00239
F19 -0.00229 0.00101 0.00401
F20 -0.00148 -0.00085 -0.00240
F21 -0.01747 0.01766 -0.04328
F22 -0.00139 -0.00038 -0.00007
F23 0.00031 -0.00223 0.00540
F24 -0.07720 -0.02382 -0.20153
F25 -0.00052 -0.00372 0.00783
F26 0.00556 -0.00310 0.00510
F27 0.00017 0.00048 -0.00276
F28 0.00016 0.00087 0.00022
F29 -0.01821 0.01642 -0.04522
F30 0.00033 0.00081 0.00046
F31 -0.06475 -0.02095 -0.19655
F32 0.00000 -0.00023 0.00165
F33 0.00004 0.00055 -0.00422
F34 0.00530 0.00530 0.00035
F35 0.00316 0.00148 0.00134
F36 0.00065 0.00244 0.00402
Na1 -0.00205 0.00369 0.00253
Na2 0.00217 -0.01346 -0.00832
Na3 -0.00549 -0.00102 0.00762
Na4 0.00090 0.00360 0.00243
Si1 0.00148 0.00385 0.00614
Mn1 0.16345 0.00404 0.60916
Se1 -0.00445 -0.02697 0.00252
Pt1 -0.00412 0.00383 -0.01482
Pt2 0.00067 -0.00755 0.00053
Pb1 0.02809 0.01107 -0.02348
Pb2 0.00581 0.00483 0.01475
Pb3 -0.00372 -0.00035 -0.01078
Pb4 0.01315 0.00660 -0.04719

Se1 moved by 0.01500 0.00000 0.00001; energy -118109.220150
C1 0.02969 -0.00550 -0.00155
F1 0.00068 0.00028 -0.00041
F2 -0.00621 0.00000 0.00221
F3 0.00342 0.00064 -0.00105
F4 -0.00086 0.00106 0.00270
F5 -0.00468 0.00073 -0.00185
F6 0.00156 -0.00029 -0.00020
F7 -0.01053 0.00261 0.00009
F8 -0.00002 -0.00855 -0.00125
F9 0.00176 -0.00079 0.00362
F10 0.18223 0.05231 -0.04223
F11 0.00003 0.00008 -0.00039
F12 0.08629 -0.05584 -0.05684
F13 0.07015 -0.02999 0.01519
F14 0.00556 0.00199 0.00393
F15 -0.00110 0.00236 -0.00257
F16 -0.00202 -0.00540 0.00007
F17 -0.00391 0.00028 -0.00221
F18 0.00012 -0.00067 -0.00042
F19 -0.00036 -0.00239 0.00101
F20 -0.00221 0.00010 0.00580
F21 0.00508 -0.00890 -0.00387
F22 -0.00250 -0.00140 0.00204
F23 0.00047 0.00230 0.00073
F24 0.00509 -0.00196 -0.00127
F25 0.00049 -0.00074 0.00003
F26 -0.00174 0.00247 -0.00086
F27 -0.00677 0.00122 0.00402
F28 -0.00038 -0.00103 -0.00130
F29 -0.00314 -0.00426 -0.00036
F30 -0.00613 0.00106 0.00271
F31 0.00060 -0.00130 -0.00074
F32 -0.00506 0.00065 0.00028
F33 0.00176 0.00143 -0.00240
F34 0.05799 0.01145 0.03402
F35 -0.00047 -0.00154 0.00121
F36 0.05045 0.00071 0.01186
Na1 0.00594 -0.00825 0.00218
Na2 0.00064 0.00099 -0.00043
Na3 0.00376 0.00005 0.00104
Na4 -0.00367 -0.00022 0.00754
Si1 0.01697 0.00002 -0.01165
Mn1 -0.00524 0.01418 0.00523
Se1 -0.43387 -0.01163 0.04786
Pt1 -0.00008 -0.00040 0.00146
Pt2 -0.00147 0.00095 0.00167
Pb1 -0.00033 -0.00193 -0.00159
Pb2 -0.00510 0.04004 -0.02359
Pb3 -0.01186 0.00299 0.00822
Pb4 -0.01101 0.00991 -0.00765

Se1 moved by -0.01500 0.00000 -0.00001; energy -118109.220284
C1 -0.03136 -0.00092 0.00597
F1 0.00057 -0.00126 -0.00008
F2 0.00618 0.00112 -0.00124
F3 -0.00289 -0.00160 0.00028
F4 0.00015 -0.00166 -0.00045
F5 0.00622 0.00081 0.00089
F6 -0.00216 -0.00102 -0.00020
F7 0.00902 -0.00237 -0.00086
F8 0.00245 0.00986 0.00015
F9 -0.00187 0.00090 -0.00459
F10 -0.16734 -0.04213 0.03767
F11 -0.00189 0.00091 -0.00087
F12 -0.08625 0.05372 0.05295
F13 -0.07032 0.03059 -0.01524
F14 -0.00491 0.00149 -0.00228
F15 -0.00215 0.00319 0.00251
F16 0.00220 0.00575 0.00257
F17 0.00500 -0.00040 0.00242
F18 -0.00058 -0.00031 -0.00005
F19 -0.00036 0.00091 -0.00047
F20 -0.00128 0.00032 -0.00550
F21 -0.00682 0.00889 0.00337
F22 -0.00026 -0.00093 0.00109
F23 0.00016 -0.00183 0.00058
F24 -0.00604 0.00284 -0.00178
F25 0.00117 0.00111 -0.00108
F26 0.00323 -0.00240 0.00014
F27 0.00564 -0.00146 -0.00289
F28 -0.00036 -0.00152 0.00122
F29 0.00146 0.00711 -0.00247
F30 0.00799 0.00249 -0.00617
F31 0.00048 0.00075 0.00164
F32 0.00487 0.00075 0.00018
F33 -0.00242 -0.00100 -0.00115
F34 -0.05977 -0.01392 -0.03388
F35 -0.00043 -0.00107 0.00130
F36 -0.05003 -0.00065 -0.01325
Na1 -0.00684 0.00729 -0.00038
Na2 0.00000 -0.00005 0.00053
Na3 -0.00303 -0.00009 -0.00026
Na4 0.00507 -0.00097 -0.00770
Si1 -0.01117 0.00327 0.00517
Mn1 0.00738 -0.01804 -0.00020
Se1 0.42051 0.00611 -0.03795
Pt1 -0.00269 0.00519 -0.00080
Pt2 0.00448 0.00012 0.00067
Pb1 -0.00329 -0.00062 0.00054
Pb2 0.00491 -0.04000 0.02669
Pb3 0.01331 -0.00953 -0.01222
Pb4 0.01407 -0.00982 0.00547

Se1 moved by 0.00526 0.01405 0.00000; energy -118109.219922
C1 0.00954 -0.02464 0.00822
F1 0.00389 -0.00409 -0.00354
F2 -0.00220 0.00232 0.00541
F3 0.00353 -0.00956 -0.00598
F4 -0.00026 0.00353 0.00448
F5 -0.00015 0.00333 -0.00227
F6 0.00216 -0.00122 -0.00247
F7 -0.00560 0.00408 -0.00174
F8 -0.00307 -0.01211 -0.00101
F9 0.00226 -0.00181 0.00428
F10 0.10827 0.07203 -0.03067
F11 0.00091 -0.00135 -0.00019
F12 -0.02231 0.12622 0.07133
F13 -0.01034 0.07059 -0.01567
F14 0.00115 0.00420 0.00891
F15 -0.00389 0.00583 0.00028
F16 -0.00639 -0.01471 -0.00905
F17 -0.00016 0.00241 0.00208
F18 0.00145 -0.00587 -0.00264
F19 -0.00477 -0.00428 0.00075
F20 -0.00697 0.00305 0.00678
F21 0.00299 -0.00429 -0.00648
F22 -0.00315 -0.00104 0.00515
F23 0.00136 -0.00465 0.00166
F24 0.00025 -0.00854 -0.01249
F25 -0.00127 -0.00373 0.00679
F26 0.00167 -0.00540 0.00254
F27 -0.00370 0.00640 0.00009
F28 -0.00017 -0.00303 0.00100
F29 -0.00441 -0.01115 0.00014
F30 -0.00021 0.00590 -0.00559
F31 -0.00028 -0.00264 -0.00512
F32 -0.00101 0.00987 0.00053
F33 0.00060 -0.00250 0.00268
F34 0.06536 0.07855 0.03322
F35 -0.00062 -0.00357 0.00124
F36 0.01382 0.03941 -0.00108
Na1 -0.00551 0.00783 -0.00018
Na2 0.00044 0.00289 -0.00012
Na3 0.00163 0.00219 0.00277
Na4 -0.00078 -0.00758 -0.00559
Si1 0.01237 -0.01112 -0.01503
Mn1 0.00273 0.02499 0.02578
Se1 -0.16437 -0.43187 -0.02169
Pt1 -0.00395 0.02186 0.00566
Pt2 -0.00014 0.00625 -0.00565
Pb1 -0.00109 -0.00219 -0.00261
Pb2 0.01453 0.05772 -0.02355
Pb3 0.00319 -0.02136 -0.00546
Pb4 0.00267 0.04276 -0.01591

Se1 moved by -0.00526 -0.01405 0.00000; energy -118109.220020
C1 -0.01144 0.01848 -0.00350
F1 -0.00265 0.00314 0.00308
F2 0.00226 -0.00129 -0.00444
F3 -0.00306 0.00873 0.00526
F4 -0.00042 -0.00412 -0.00221
F5 0.00169 -0.00183 0.00125
F6 -0.00271 -0.00007 0.00201
F7 0.00420 -0.00392 0.00090
F8 0.00547 0.01351 -0.00010
F9 -0.00240 0.00192 -0.00531
F10 -0.09530 -0.06430 0.02692
F11 -0.00278 0.00236 -0.00108
F12 0.02485 -0.12966 -0.07776
F13 0.01027 -0.06984 0.01562
F14 -0.00052 -0.00064 -0.00728
F15 0.00062 -0.00026 -0.00038
F16 0.00661 0.01511 0.01174
F17 0.00125 -0.00254 -0.00185
F18 -0.00189 0.00486 0.00217
F19 0.00403 0.00284 -0.00020
F20 0.00355 -0.00270 -0.00651
F21 -0.00474 0.00437 0.00600
F22 0.00041 -0.00132 -0.00202
F23 -0.00076 0.00513 -0.00036
F24 -0.00122 0.00947 0.00930
F25 0.00293 0.00407 -0.00780
F26 -0.00016 0.00556 -0.00327
F27 0.00259 -0.00668 0.00117
F28 -0.00059 0.00045 -0.00109
F29 0.00278 0.01401 -0.00301
F30 0.00217 -0.00239 0.00201
F31 0.00135 0.00209 0.00594
F32 0.00082 -0.00855 -0.00015
F33 -0.00127 0.00294 -0.00625
F34 -0.06939 -0.08247 -0.03336
F35 -0.00028 0.00097 0.00126
F36 -0.01300 -0.03990 0.00071
Na1 0.00463 -0.00866 0.00195
Na2 0.00019 -0.00193 0.00023
Na3 -0.00092 -0.00232 -0.00202
Na4 0.00221 0.00639 0.00542
Si1 -0.00668 0.01458 0.00843
Mn1 -0.00054 -0.02882 -0.02036
Se1 0.15217 0.43182 0.03231
Pt1 0.00121 -0.01722 -0.00507
Pt2 0.00319 -0.00517 0.00801
Pb1 -0.00257 -0.00048 0.00166
Pb2 -0.01496 -0.05808 0.02700
Pb3 -0.00172 0.01489 0.00157
Pb4 0.00051 -0.04264 0.01348

Se1 moved by 0.00423 0.00019 0.01439; energy -118109.220172
C1 0.00703 0.00285 -0.00486
F1 -0.00112 0.00190 0.00036
F2 -0.00301 0.00014 -0.00094
F3 -0.00072 0.00231 0.00682
F4 0.00098 -0.00307 -0.00639
F5 0.00073 -0.00007 -0.00068
F6 0.00263 -0.00113 -0.00419
F7 -0.00425 -0.00015 0.00135
F8 -0.00074 -0.00178 0.00006
F9 -0.00099 0.00061 -0.00129
F10 0.00051 -0.01194 0.05114
F11 -0.00196 0.00188 -0.00240
F12 -0.03352 0.08665 0.14110
F13 0.02944 -0.01096 0.03102
F14 0.00824 0.00773 -0.00370
F15 -0.00891 0.00436 -0.00774
F16 0.00343 0.00653 0.01300
F17 -0.00188 -0.00144 -0.01331
F18 -0.00038 0.00039 0.00180
F19 0.00170 -0.00062 0.00026
F20 0.00917 0.00147 -0.00423
F21 0.00412 -0.01979 -0.00242
F22 0.00121 -0.00046 -0.00593
F23 0.00099 -0.00317 -0.00009
F24 0.00200 -0.00218 0.00650
F25 0.00220 0.00118 -0.00670
F26 -0.00095 0.00144 0.00292
F27 0.00000 -0.00143 -0.00009
F28 -0.00176 -0.00168 -0.00452
F29 0.00028 -0.00309 -0.00126
F30 0.00007 -0.00074 0.00379
F31 0.00125 -0.00127 -0.00462
F32 -0.00316 -0.00156 0.00031
F33 0.00154 0.00383 -0.00754
F34 0.04526 0.02582 0.04879
F35 -0.00075 -0.00089 -0.00059
F36 0.04693 -0.02131 0.11475
Na1 0.00710 -0.01138 -0.00589
Na2 0.00006 0.00125 0.00354
Na3 0.00144 0.00094 -0.00105
Na4 0.00118 0.00083 0.02473
Si1 -0.00379 0.00539 0.01298
Mn1 -0.00587 0.02479 0.00453
Se1 -0.08283 -0.05158 -0.42583
Pt1 0.00016 0.00167 -0.00682
Pt2 0.00103 -0.00120 0.01243
Pb1 -0.00397 -0.00537 0.01140
Pb2 -0.01055 -0.00731 -0.01489
Pb3 -0.00020 0.00490 0.05403
Pb4 -0.00939 -0.02342 -0.00963

Se1 moved by -0.00423 -0.00019 -0.01439; energy -118109.220088
C1 -0.00895 -0.00922 0.00982
F1 0.00237 -0.00292 -0.00089
F2 0.00302 0.00097 0.00202
F3 0.00125 -0.00328 -0.00762
F4 -0.00171 0.00247 0.00871
F5 0.00079 0.00159 -0.00038
F6 -0.00320 -0.00020 0.00379
F7 0.00286 0.00035 -0.00224
F8 0.00311 0.00306 -0.00110
F9 0.00088 -0.00051 0.00034
F10 0.00250 0.01493 -0.05220
F11 0.00011 -0.00090 0.00114
F12 0.03724 -0.09318 -0.14833
F13 -0.02823 0.00977 -0.02940
F14 -0.00772 -0.00433 0.00534
F15 0.00577 0.00117 0.00767
F16 -0.00327 -0.00625 -0.01041
F17 0.00286 0.00134 0.01369
F18 -0.00008 -0.00142 -0.00229
F19 -0.00246 -0.00086 0.00026
F20 -0.01253 -0.00104 0.00460
F21 -0.00571 0.01947 0.00213
F22 -0.00399 -0.00185 0.00913
F23 -0.00038 0.00369 0.00136
F24 -0.00299 0.00304 -0.00950
F25 -0.00055 -0.00082 0.00568
F26 0.00247 -0.00132 -0.00369
F27 -0.00114 0.00115 0.00143
F28 0.00103 -0.00083 0.00445
F29 -0.00197 0.00582 -0.00153
F30 0.00190 0.00429 -0.00748
F31 -0.00016 0.00067 0.00553
F32 0.00302 0.00295 0.00005
F33 -0.00219 -0.00341 0.00404
F34 -0.04272 -0.02426 -0.04793
F35 -0.00015 -0.00171 0.00311
F36 -0.05036 0.02538 -0.12377
Na1 -0.00801 0.01054 0.00764
Na2 0.00058 -0.00030 -0.00344
Na3 -0.00074 -0.00103 0.00177
Na4 0.00025 -0.00216 -0.02470
Si1 0.00962 -0.00205 -0.01989
Mn1 0.00798 -0.02814 0.00037
Se1 0.07551 0.05129 0.44096
Pt1 -0.00295 0.00311 0.00761
Pt2 0.00196 0.00226 -0.01013
Pb1 0.00032 0.00284 -0.01238
Pb2 0.01040 0.00760 0.01785
Pb3 0.00171 -0.01155 -0.05875
Pb4 0.01262 0.02368 0.00758

Pt1 moved by 0.01500 0.00000 0.00001; energy -118109.217764
C1 0.00334 0.00340 -0.00282
F1 0.09543 -0.04379 -0.07105
F2 -0.00085 0.00014 -0.00036
F3 0.07908 -0.04144 -0.06294
F4 -0.00099 -0.00079 0.00069
F5 0.00072 -0.00018 0.00037
F6 -0.00012 -0.00012 -0.00219
F7 -0.00204 -0.00035 0.00040
F8 -0.00116 -0.00005 0.00103
F9 -0.00161 0.00026 -0.00017
F10 0.00083 0.00168 -0.00063
F11 -0.00156 0.00102 -0.00393
F12 0.00002 0.00062 -0.00102
F13 -0.00038 0.00280 -0.00086
F14 -0.00280 0.00144 0.00117
F15 0.00012 0.00256 0.00075
F16 -0.01321 0.00076 0.00239
F17 0.00060 -0.00010 -0.00020
F18 0.25157 0.10140 0.05890
F19 0.17649 0.06780 0.04159
F20 -0.00208 0.00038 0.00011
F21 -0.00111 0.00065 -0.00041
F22 -0.00128 -0.00113 0.00105
F23 0.05965 -0.02616 0.02089
F24 -0.00175 0.00190 -0.00331
F25 -0.00396 0.00050 0.00050
F26 0.05883 -0.02712 0.02199
F27 -0.00063 0.00015 0.00002
F28 -0.00053 -0.00104 -0.00013
F29 -0.00218 0.00160 -0.00235
F30 -0.00085 -0.00141 0.00108
F31 0.00133 0.00050 0.00180
F32 -0.00088 -0.00173 0.00092
F33 0.00027 0.00007 -0.00046
F34 0.00147 0.00219 0.00033
F35 -0.00073 -0.00150 0.00109
F36 -0.00032 0.00066 -0.00094
Na1 -0.00437 0.00469 0.01015
Na2 -0.00282 0.00326 -0.00434
Na3 -0.00118 0.00109 0.00077
Na4 0.00063 -0.00078 -0.00002
Si1 0.00352 0.00209 -0.00158
Mn1 0.00363 -0.00278 0.00467
Se1 -0.00211 -0.00606 0.00349
Pt1 -0.75402 -0.03129 -0.01018
Pt2 0.00614 -0.00090 0.00250
Pb1 -0.01300 0.00551 0.01101
Pb2 0.00912 -0.00425 -0.00648
Pb3 0.00188 -0.00403 -0.00213
Pb4 0.06385 -0.01223 -0.01115

Pt1 moved by -0.01500 0.00000 -0.00001; energy -118109.217838
C1 -0.00505 -0.00972 0.00762
F1 -0.09344 0.04054 0.06699
F2 0.00085 0.00094 0.00137
F3 -0.07797 0.04182 0.06406
F4 0.00028 0.00020 0.00161
F5 0.00077 0.00169 -0.00141
F6 -0.00045 -0.00119 0.00177
F7 0.00056 0.00055 -0.00125
F8 0.00358 0.00140 -0.00213
F9 0.00151 -0.00015 -0.00081
F10 0.00276 0.00138 -0.00063
F11 -0.00030 0.00000 0.00269
F12 0.00007 -0.00125 -0.00119
F13 -0.00081 -0.00048 -0.00067
F14 0.00335 0.00201 0.00046
F15 -0.00332 0.00298 -0.00081
F16 0.01366 -0.00045 0.00025
F17 0.00046 -0.00002 0.00050
F18 -0.23226 -0.09221 -0.05292
F19 -0.19219 -0.07854 -0.04668
F20 -0.00135 0.00001 0.00021
F21 -0.00071 -0.00065 -0.00006
F22 -0.00148 -0.00120 0.00211
F23 -0.05847 0.02646 -0.01931
F24 0.00073 -0.00103 0.00021
F25 0.00561 -0.00011 -0.00153
F26 -0.05794 0.02746 -0.02299
F27 -0.00049 -0.00041 0.00125
F28 -0.00021 -0.00152 0.00005
F29 0.00050 0.00120 -0.00047
F30 0.00279 0.00495 -0.00470
F31 -0.00026 -0.00106 -0.00093
F32 0.00068 0.00309 -0.00055
F33 -0.00093 0.00038 -0.00308
F34 0.00181 -0.00005 0.00026
F35 -0.00017 -0.00108 0.00142
F36 0.00144 -0.00134 0.00120
Na1 0.00353 -0.00555 -0.00839
Na2 0.00345 -0.00233 0.00442
Na3 0.00189 -0.00119 0.00001
Na4 0.00078 -0.00041 -0.00012
Si1 0.00226 0.00129 -0.00514
Mn1 -0.00145 -0.00106 0.00045
Se1 -0.00472 0.00043 0.00094
Pt1 0.74469 0.03606 0.01168
Pt2 -0.00314 0.00194 -0.00020
Pb1 0.00933 -0.00811 -0.01198
Pb2 -0.00936 0.00431 0.00969
Pb3 -0.00041 -0.00251 -0.00216
Pb4 -0.06046 0.01242 0.00885

Pt1 moved by 0.00526 0.01405 0.00000; energy -118109.217242
C1 0.00679 0.01644 0.00117
F1 -0.00895 0.09126 0.05275
F2 0.00049 -0.00272 -0.00098
F3 -0.00098 0.09115 0.05989
F4 -0.00304 -0.00481 -0.00075
F5 -0.00194 -0.00284 -0.00170
F6 0.00091 0.00051 -0.00178
F7 -0.00095 -0.00262 -0.00053
F8 0.00042 0.00331 0.00026
F9 -0.00189 0.00117 -0.00127
F10 -0.00250 -0.00278 0.00006
F11 -0.00110 0.00545 -0.00165
F12 0.00300 -0.00748 -0.00536
F13 0.00156 -0.00282 -0.00049
F14 -0.00481 -0.00208 0.00083
F15 0.00336 -0.00080 0.00048
F16 -0.00508 0.00777 0.00419
F17 0.00031 -0.00160 0.00063
F18 0.16752 0.13076 0.04664
F19 0.11594 0.10406 0.03427
F20 -0.00151 -0.00258 -0.00048
F21 -0.00092 -0.00065 -0.00048
F22 -0.00144 -0.00456 0.00360
F23 -0.00008 0.17772 -0.10051
F24 0.00190 0.00160 0.00042
F25 -0.00092 0.00354 -0.00268
F26 -0.00175 0.17774 -0.10019
F27 -0.00066 -0.00408 0.00265
F28 0.00056 -0.00007 0.00076
F29 -0.00048 0.00663 -0.00299
F30 -0.00157 -0.00257 0.00161
F31 0.00101 0.00078 -0.00146
F32 -0.00192 -0.00828 -0.00016
F33 -0.00004 0.00171 -0.00450
F34 0.00043 -0.00280 -0.00044
F35 -0.00062 0.00116 0.00139
F36 0.00399 -0.00550 0.00313
Na1 0.00286 0.00328 0.01306
Na2 0.00263 -0.00681 -0.00807
Na3 0.00179 -0.00121 -0.00791
Na4 0.00060 0.00101 0.00040
Si1 0.00355 0.01255 -0.00380
Mn1 0.00007 -0.00705 0.00246
Se1 -0.00560 0.01662 0.00251
Pt1 -0.29625 -0.77056 -0.00055
Pt2 0.00189 -0.00555 0.00318
Pb1 0.00275 0.01100 0.01972
Pb2 -0.00841 -0.00057 0.00939
Pb3 -0.00190 0.00823 -0.00397
Pb4 0.03095 -0.02217 -0.01274

Pt1 moved by -0.00526 -0.01405 0.00000; energy -118109.217190
C1 -0.00845 -0.02281 0.00356
F1 0.01157 -0.09234 -0.05512
F2 -0.00049 0.00380 0.00198
F3 0.00008 -0.09108 -0.05766
F4 0.00235 0.00424 0.00307
F5 0.00342 0.00434 0.00068
F6 -0.00150 -0.00183 0.00140
F7 -0.00056 0.00285 -0.00030
F8 0.00200 -0.00196 -0.00135
F9 0.00178 -0.00106 0.00029
F10 0.00610 0.00582 -0.00133
F11 -0.00076 -0.00446 0.00039
F12 -0.00287 0.00674 0.00309
F13 -0.00273 0.00513 -0.00107
F14 0.00539 0.00548 0.00077
F15 -0.00659 0.00635 -0.00053
F16 0.00536 -0.00740 -0.00150
F17 0.00075 0.00147 -0.00033
F18 -0.15591 -0.12858 -0.04338
F19 -0.12818 -0.11040 -0.03770
F20 -0.00192 0.00297 0.00079
F21 -0.00089 0.00063 0.00002
F22 -0.00132 0.00224 -0.00044
F23 -0.00166 -0.16878 0.09316
F24 -0.00289 -0.00076 -0.00346
F25 0.00257 -0.00315 0.00162
F26 0.00590 -0.18555 0.10817
F27 -0.00046 0.00381 -0.00137
F28 -0.00130 -0.00248 -0.00085
F29 -0.00120 -0.00382 0.00017
F30 0.00348 0.00609 -0.00521
F31 0.00006 -0.00134 0.00235
F32 0.00172 0.00970 0.00055
F33 -0.00062 -0.00126 0.00096
F34 0.00286 0.00495 0.00101
F35 -0.00027 -0.00376 0.00112
F36 -0.00288 0.00480 -0.00288
Na1 -0.00368 -0.00418 -0.01121
Na2 -0.00201 0.00776 0.00812
Na3 -0.00106 0.00110 0.00867
Na4 0.00082 -0.00220 -0.00053
Si1 0.00223 -0.00918 -0.00292
Mn1 0.00211 0.00323 0.00259
Se1 -0.00129 -0.02214 0.00201
Pt1 0.29256 0.77561 0.00034
Pt2 0.00111 0.00660 -0.00081
Pb1 -0.00648 -0.01357 -0.02083
Pb2 0.00816 0.00054 -0.00625
Pb3 0.00339 -0.01481 -0.00034
Pb4 -0.02781 0.02250 0.01050

Pt1 moved by 0.00423 0.00019 0.01439; energy -118109.217020
C1 -0.00113 -0.00098 -0.00980
F1 -0.03868 0.06265 0.15456
F2 0.00111 -0.00275 -0.00362
F3 -0.02327 0.07509 0.16143
F4 -0.00283 -0.00388 -0.00416
F5 0.00325 0.00130 0.00308
F6 0.00100 0.00101 -0.00655
F7 -0.00157 0.00016 0.00141
F8 0.00615 0.00249 -0.00393
F9 -0.00332 0.00180 -0.00565
F10 0.00113 0.00120 0.00070
F11 -0.00867 0.00117 -0.00736
F12 -0.00052 -0.00041 0.00234
F13 0.00075 -0.00330 -0.00020
F14 -0.00223 0.00288 0.00373
F15 -0.00081 0.00028 -0.00123
F16 0.00031 0.00515 0.00661
F17 0.00092 -0.00032 -0.00334
F18 0.11817 0.05755 0.09132
F19 0.08419 0.04140 0.08009
F20 -0.00099 -0.00187 -0.00333
F21 -0.00097 0.00109 -0.00181
F22 -0.00099 0.00119 -0.00340
F23 0.03127 -0.10632 0.14451
F24 -0.00465 0.00133 -0.00418
F25 0.00094 0.00000 -0.00319
F26 0.03679 -0.12347 0.15954
F27 -0.00047 0.00188 -0.00319
F28 -0.00122 -0.00126 -0.00164
F29 -0.00011 0.00508 -0.00512
F30 -0.00055 -0.00096 0.00302
F31 0.00042 -0.00145 -0.00859
F32 0.00002 0.00020 0.00201
F33 0.00095 -0.00007 -0.01203
F34 0.00059 -0.00123 0.00132
F35 -0.00111 -0.00151 -0.00116
F36 0.00056 -0.00100 0.00555
Na1 0.00679 0.00957 0.01227
Na2 -0.00466 -0.00380 0.01763
Na3 -0.00119 -0.00464 0.01319
Na4 0.00088 -0.00015 0.00303
Si1 0.00189 0.00240 0.01184
Mn1 -0.00031 -0.00621 0.01900
Se1 -0.00200 0.00163 -0.00503
Pt1 -0.22359 -0.01464 -0.82401
Pt2 0.00891 -0.00244 0.01633
Pb1 0.00829 0.01652 0.01911
Pb2 -0.01747 0.00726 0.01817
Pb3 0.00149 -0.00657 -0.00243
Pb4 0.02654 -0.01315 -0.02682

Pt1 moved by -0.00423 -0.00019 -0.01439; energy -118109.217036
C1 -0.00059 -0.00534 0.01457
F1 0.04523 -0.06930 -0.16172
F2 -0.00113 0.00383 0.00463
F3 0.01910 -0.06892 -0.15308
F4 0.00215 0.00332 0.00648
F5 -0.00176 0.00022 -0.00411
F6 -0.00161 -0.00231 0.00616
F7 0.00010 0.00005 -0.00226
F8 -0.00372 -0.00115 0.00284
F9 0.00325 -0.00172 0.00469
F10 0.00245 0.00186 -0.00196
F11 0.00692 -0.00016 0.00621
F12 0.00061 -0.00023 -0.00455
F13 -0.00193 0.00562 -0.00132
F14 0.00280 0.00057 -0.00212
F15 -0.00245 0.00527 0.00115
F16 -0.00007 -0.00480 -0.00397
F17 0.00015 0.00020 0.00363
F18 -0.11267 -0.05561 -0.09164
F19 -0.09044 -0.04609 -0.08025
F20 -0.00244 0.00228 0.00366
F21 -0.00085 -0.00108 0.00135
F22 -0.00177 -0.00352 0.00656
F23 -0.03135 0.11589 -0.14856
F24 0.00360 -0.00043 0.00108
F25 0.00075 0.00038 0.00213
F26 -0.03428 0.11397 -0.15421
F27 -0.00065 -0.00214 0.00447
F28 0.00048 -0.00131 0.00155
F29 -0.00162 -0.00227 0.00229
F30 0.00248 0.00448 -0.00662
F31 0.00065 0.00090 0.00946
F32 -0.00022 0.00116 -0.00163
F33 -0.00158 0.00049 0.00842
F34 0.00269 0.00338 -0.00073
F35 0.00021 -0.00108 0.00366
F36 0.00057 0.00032 -0.00530
Na1 -0.00761 -0.01030 -0.01042
Na2 0.00538 0.00482 -0.01766
Na3 0.00188 0.00444 -0.01236
Na4 0.00054 -0.00105 -0.00317
Si1 0.00390 0.00096 -0.01859
Mn1 0.00254 0.00235 -0.01389
Se1 -0.00484 -0.00725 0.00945
Pt1 0.21918 0.01876 0.82216
Pt2 -0.00603 0.00353 -0.01396
Pb1 -0.01191 -0.01928 -0.02016
Pb2 0.01731 -0.00722 -0.01507
Pb3 -0.00001 0.00000 -0.00183
Pb4 -0.02339 0.01337 0.02454

Pt2 moved by 0.01500 0.00000 0.00001; energy -118109.217465
C1 -0.00121 -0.00700 0.00159
F1 -0.00296 -0.00095 -0.00169
F2 -0.00236 0.00036 0.00088
F3 0.00263 -0.00160 -0.00038
F4 0.00171 0.00154 0.00402
F5 0.00100 0.00168 -0.00008
F6 -0.00498 0.00225 0.00380
F7 -0.00089 0.00103 -0.00024
F8 -0.00306 -0.00206 -0.00192
F9 0.25627 -0.06136 0.04297
F10 0.00236 0.00128 -0.00081
F11 0.25061 -0.04675 0.05113
F12 0.00050 -0.00069 -0.00183
F13 0.00070 0.00060 -0.00014
F14 0.00335 -0.00028 0.00012
F15 -0.00600 0.00362 -0.00044
F16 -0.00233 -0.00312 -0.00220
F17 -0.00075 0.00005 0.00043
F18 -0.00205 -0.00078 -0.00023
F19 0.00065 -0.00103 -0.00327
F20 -0.00443 0.00335 -0.00048
F21 -0.00163 0.00002 0.00024
F22 -0.00712 0.00002 0.00248
F23 -0.00316 0.00015 -0.00360
F24 -0.00143 0.00033 0.00045
F25 0.07157 -0.00341 -0.05545
F26 0.00047 0.00135 -0.00136
F27 -0.00114 0.00028 0.00073
F28 0.06637 0.04790 0.00920
F29 -0.00639 0.00176 0.00071
F30 0.00110 0.00220 -0.00196
F31 -0.00709 -0.00253 0.00104
F32 -0.00002 0.00262 -0.00022
F33 0.06723 0.00161 -0.05420
F34 0.00321 0.00500 -0.00137
F35 0.06965 0.05073 0.00955
F36 0.00041 -0.00105 -0.00041
Na1 0.00145 0.00090 -0.00291
Na2 0.02819 0.00373 -0.00342
Na3 -0.00302 -0.00138 0.00171
Na4 -0.00245 -0.00177 -0.00141
Si1 0.01000 -0.00144 -0.00496
Mn1 0.01565 -0.00107 -0.00087
Se1 -0.00639 -0.00348 0.00262
Pt1 0.00325 0.00104 0.00681
Pt2 -0.79536 0.02952 -0.01411
Pb1 -0.00052 -0.03025 0.00318
Pb2 0.00262 -0.00115 0.02477
Pb3 0.00403 0.00006 -0.00017
Pb4 0.00175 0.00806 -0.00827

Pt2 moved by -0.01500 0.00000 -0.00001; energy -118109.217409
C1 -0.00050 0.00071 0.00318
F1 0.00426 -0.00004 0.00120
F2 0.00236 0.00070 0.00012
F3 -0.00212 0.00066 -0.00041
F4 -0.00243 -0.00215 -0.00175
F5 0.00049 -0.00018 -0.00096
F6 0.00438 -0.00353 -0.00421
F7 -0.00059 -0.00083 -0.00061
F8 0.00546 0.00340 0.00087
F9 -0.27958 0.06962 -0.05094
F10 0.00122 0.00177 -0.00045
F11 -0.23124 0.04019 -0.04575
F12 -0.00041 0.00007 -0.00038
F13 -0.00188 0.00172 -0.00139
F14 -0.00280 0.00376 0.00152
F15 0.00282 0.00193 0.00038
F16 0.00250 0.00345 0.00482
F17 0.00182 -0.00019 -0.00015
F18 0.00158 -0.00023 -0.00026
F19 -0.00140 -0.00042 0.00382
F20 0.00099 -0.00294 0.00080
F21 -0.00019 0.00000 -0.00069
F22 0.00430 -0.00236 0.00071
F23 0.00376 0.00039 0.00488
F24 0.00045 0.00054 -0.00349
F25 -0.06978 0.00366 0.05625
F26 0.00103 -0.00122 0.00060
F27 0.00002 -0.00054 0.00053
F28 -0.06748 -0.04956 -0.00912
F29 0.00464 0.00107 -0.00352
F30 0.00083 0.00132 -0.00164
F31 0.00827 0.00198 -0.00016
F32 -0.00018 -0.00128 0.00061
F33 -0.06868 -0.00113 0.04997
F34 0.00007 -0.00284 0.00195
F35 -0.06962 -0.05353 -0.00703
F36 0.00071 0.00037 0.00065
Na1 -0.00234 -0.00177 0.00463
Na2 -0.02762 -0.00280 0.00348
Na3 0.00374 0.00130 -0.00096
Na4 0.00387 0.00059 0.00126
Si1 -0.00419 0.00484 -0.00174
Mn1 -0.01345 -0.00281 0.00591
Se1 -0.00044 -0.00214 0.00180
Pt1 -0.00602 0.00367 -0.00609
Pt2 0.80047 -0.02991 0.01541
Pb1 -0.00304 0.02777 -0.00413
Pb2 -0.00289 0.00121 -0.02150
Pb3 -0.00258 -0.00661 -0.00412
Pb4 0.00139 -0.00781 0.00605

Pt2 moved by 0.00526 0.01405 0.00000; energy -118109.217358
C1 -0.00496 0.00128 0.00671
F1 -0.00027 0.00086 0.00205
F2 -0.00149 0.00011 0.00202
F3 0.00017 0.00044 0.00132
F4 -0.00113 -0.00654 0.00054
F5 0.00123 0.00001 -0.00126
F6 0.00525 -0.00087 -0.00188
F7 0.00184 -0.00144 -0.00201
F8 -0.00191 0.00253 -0.00404
F9 0.03529 0.04740 0.00288
F10 0.00080 0.00032 -0.00044
F11 0.03597 0.05155 0.00294
F12 0.00028 -0.00096 -0.00154
F13 0.00114 -0.00135 0.00284
F14 -0.00335 -0.00916 0.00414
F15 0.00172 -0.00576 -0.00110
F16 0.00074 0.00202 0.00316
F17 -0.00457 -0.00477 0.00148
F18 -0.00029 0.00038 0.00026
F19 0.00083 0.00003 0.00129
F20 0.00108 -0.00082 0.00147
F21 -0.00105 -0.00357 -0.00040
F22 -0.00499 -0.00355 0.00288
F23 -0.00132 0.00342 -0.00162
F24 -0.00118 -0.00016 -0.00473
F25 0.02682 0.05091 -0.02743
F26 0.00079 0.00146 -0.00204
F27 -0.00067 -0.00489 0.00151
F28 0.06942 0.27429 0.03072
F29 -0.00186 0.00549 -0.00143
F30 0.00186 0.00177 -0.00326
F31 -0.00388 -0.00054 -0.00204
F32 0.00021 -0.00165 -0.00011
F33 0.02607 0.05766 -0.02924
F34 0.00150 0.00146 -0.00038
F35 0.06876 0.27132 0.03171
F36 0.00071 -0.00156 -0.00030
Na1 0.00071 -0.00182 -0.00278
Na2 0.00731 -0.00485 0.00045
Na3 -0.00231 0.00314 0.01401
Na4 -0.00220 0.01385 -0.00730
Si1 0.00752 0.01411 -0.00617
Mn1 0.00395 -0.00316 0.00991
Se1 -0.00407 0.00253 0.00045
Pt1 -0.00109 -0.00368 0.00016
Pt2 -0.25182 -0.77005 -0.01023
Pb1 -0.02200 0.01022 -0.01006
Pb2 -0.00173 -0.00781 0.00099
Pb3 0.01318 0.01855 0.00502
Pb4 0.00295 0.00175 -0.00909

Pt2 moved by -0.00526 -0.01405 0.00000; energy -118109.217325
C1 0.00324 -0.00758 -0.00196
F1 0.00155 -0.00185 -0.00252
F2 0.00150 0.00094 -0.00102
F3 0.00034 -0.00138 -0.00211
F4 0.00046 0.00590 0.00176
F5 0.00027 0.00150 0.00023
F6 -0.00585 -0.00042 0.00147
F7 -0.00331 0.00163 0.00116
F8 0.00436 -0.00116 0.00298
F9 -0.03465 -0.04725 -0.00368
F10 0.00278 0.00274 -0.00082
F11 -0.03844 -0.05063 -0.00434
F12 -0.00019 0.00034 -0.00065
F13 -0.00232 0.00364 -0.00433
F14 0.00397 0.01274 -0.00247
F15 -0.00500 0.01138 0.00105
F16 -0.00055 -0.00169 -0.00051
F17 0.00567 0.00464 -0.00122
F18 -0.00017 -0.00139 -0.00073
F19 -0.00158 -0.00150 -0.00074
F20 -0.00448 0.00118 -0.00115
F21 -0.00077 0.00358 -0.00006
F22 0.00222 0.00119 0.00030
F23 0.00192 -0.00290 0.00289
F24 0.00019 0.00103 0.00163
F25 -0.02503 -0.05024 0.02620
F26 0.00071 -0.00133 0.00129
F27 -0.00043 0.00461 -0.00026
F28 -0.06435 -0.25103 -0.02707
F29 0.00019 -0.00266 -0.00140
F30 0.00007 0.00175 -0.00034
F31 0.00503 0.00001 0.00294
F32 -0.00041 0.00301 0.00049
F33 -0.02697 -0.05769 0.02592
F34 0.00177 0.00067 0.00098
F35 -0.07383 -0.30073 -0.03335
F36 0.00041 0.00090 0.00058
Na1 -0.00157 0.00093 0.00450
Na2 -0.00666 0.00580 -0.00033
Na3 0.00301 -0.00332 -0.01327
Na4 0.00365 -0.01497 0.00721
Si1 -0.00180 -0.01062 -0.00050
Mn1 -0.00179 -0.00072 -0.00485
Se1 -0.00276 -0.00813 0.00393
Pt1 -0.00168 0.00840 0.00055
Pt2 0.25312 0.77229 0.01294
Pb1 0.01833 -0.01287 0.00902
Pb2 0.00147 0.00782 0.00220
Pb3 -0.01183 -0.02524 -0.00943
Pb4 0.00021 -0.00146 0.00691

Pt2 moved by 0.00423 0.00019 0.01439; energy -118109.217410
C1 -0.00624 0.00053 0.00862
F1 0.00293 -0.00126 -0.00324
F2 -0.00052 0.00346 0.00222
F3 0.00123 -0.00320 -0.00920
F4 0.00111 0.00134 0.00478
F5 0.00145 0.00019 -0.00124
F6 0.00177 -0.00280 0.00397
F7 0.00193 -0.00200 -0.00213
F8 -0.00517 -0.00240 -0.00228
F9 0.12444 -0.03303 0.08073
F10 0.00332 0.00361 -0.00268
F11 0.11893 -0.02482 0.07568
F12 0.00055 -0.00055 -0.00345
F13 -0.00295 0.00699 -0.00554
F14 0.00132 0.00402 0.00299
F15 -0.00394 0.00305 0.00074
F16 -0.00398 -0.00714 -0.01187
F17 -0.00138 0.00009 0.00297
F18 -0.00014 -0.00201 -0.00390
F19 -0.00498 0.00038 -0.00354
F20 -0.00326 0.00261 0.00110
F21 -0.00085 -0.00203 -0.00004
F22 -0.00433 0.00002 0.00461
F23 -0.00260 0.00203 -0.00335
F24 -0.00029 0.00007 -0.00964
F25 -0.04329 0.00618 0.23706
F26 0.00077 0.00178 -0.00534
F27 -0.00097 -0.00024 0.00127
F28 0.02740 0.04126 0.06102
F29 0.00124 -0.00272 -0.00043
F30 0.00226 0.00224 -0.00449
F31 -0.00413 -0.00105 0.00390
F32 0.00041 -0.00052 -0.00075
F33 -0.02393 -0.00165 0.21402
F34 0.00306 0.00530 -0.00275
F35 0.02683 0.04448 0.06557
F36 -0.00013 0.00274 -0.00423
Na1 -0.00587 -0.00482 0.01068
Na2 0.00844 0.00282 -0.00712
Na3 0.00044 0.01251 0.00755
Na4 -0.00067 -0.00412 -0.00390
Si1 0.00631 -0.00303 -0.01030
Mn1 0.00609 0.00655 0.00189
Se1 -0.00375 -0.01006 0.01352
Pt1 0.00123 0.00348 0.01691
Pt2 -0.23541 -0.00859 -0.76736
Pb1 0.00080 -0.01821 -0.00791
Pb2 0.01561 -0.00549 0.02967
Pb3 0.00296 -0.00096 -0.00406
Pb4 -0.00405 -0.01519 0.02928

Pt2 moved by -0.00423 -0.00019 -0.01439; energy -118109.217353
C1 0.00447 -0.00683 -0.00385
F1 -0.00168 0.00026 0.00277
F2 0.00055 -0.00239 -0.00122
F3 -0.00074 0.00227 0.00839
F4 -0.00183 -0.00195 -0.00249
F5 0.00005 0.00132 0.00022
F6 -0.00237 0.00149 -0.00438
F7 -0.00337 0.00218 0.00127
F8 0.00766 0.00377 0.00123
F9 -0.13080 0.03522 -0.08178
F10 0.00025 -0.00059 0.00143
F11 -0.11460 0.02381 -0.07668
F12 -0.00046 -0.00009 0.00124
F13 0.00176 -0.00469 0.00403
F14 -0.00075 -0.00054 -0.00140
F15 0.00073 0.00252 -0.00079
F16 0.00422 0.00758 0.01462
F17 0.00244 -0.00022 -0.00268
F18 -0.00035 0.00101 0.00342
F19 0.00422 -0.00181 0.00399
F20 -0.00016 -0.00222 -0.00080
F21 -0.00096 0.00201 -0.00042
F22 0.00155 -0.00233 -0.00144
F23 0.00315 -0.00151 0.00461
F24 -0.00069 0.00080 0.00663
F25 0.03761 -0.00664 -0.22010
F26 0.00072 -0.00165 0.00458
F27 -0.00015 -0.00002 0.00000
F28 -0.02809 -0.04344 -0.06154
F29 -0.00290 0.00554 -0.00241
F30 -0.00032 0.00129 0.00088
F31 0.00522 0.00049 -0.00301
F32 -0.00061 0.00187 0.00113
F33 0.02864 0.00282 -0.23722
F34 0.00019 -0.00323 0.00336
F35 -0.02756 -0.04728 -0.06244
F36 0.00124 -0.00345 0.00448
Na1 0.00495 0.00389 -0.00891
Na2 -0.00777 -0.00188 0.00721
Na3 0.00031 -0.01266 -0.00689
Na4 0.00209 0.00294 0.00377
Si1 -0.00052 0.00640 0.00361
Mn1 -0.00397 -0.01040 0.00315
Se1 -0.00303 0.00451 -0.00912
Pt1 -0.00392 0.00123 -0.01615
Pt2 0.24022 0.00934 0.77134
Pb1 -0.00436 0.01564 0.00687
Pb2 -0.01593 0.00550 -0.02663
Pb3 -0.00150 -0.00558 -0.00024
Pb4 0.00713 0.01554 -0.03162

Pb1 moved by 0.01500 0.00000 0.00001; energy -118109.222937
C1 -0.00710 -0.01005 0.00165
F1 0.00571 -0.00545 -0.00793
F2 -0.00015 -0.00121 -0.00086
F3 0.00288 -0.00409 -0.00638
F4 0.00667 0.00203 0.00105
F5 0.00342 0.00120 0.00119
F6 0.00880 -0.00039 0.00196
F7 -0.00012 0.00121 -0.00073
F8 -0.00140 -0.00028 0.00080
F9 -0.00274 0.00004 -0.00111
F10 0.00060 0.00079 0.00105
F11 0.00535 -0.00085 -0.00027
F12 -0.00022 -0.00040 -0.00084
F13 -0.00072 0.00128 -0.00069
F14 0.00121 -0.00324 0.00020
F15 -0.00695 0.00781 -0.00503
F16 0.00096 0.00184 0.00305
F17 -0.00573 -0.00065 -0.00060
F18 -0.00043 0.00088 0.00004
F19 0.00567 0.00068 0.00129
F20 0.00238 -0.00268 -0.00283
F21 -0.00140 0.00057 0.00348
F22 -0.00265 -0.00623 0.00209
F23 0.00114 -0.00122 0.00131
F24 0.00109 0.00092 0.00636
F25 -0.00074 0.00113 0.00059
F26 0.00105 -0.00010 -0.00133
F27 -0.00122 -0.00027 -0.00393
F28 0.00045 0.00587 0.00052
F29 0.00001 -0.00185 0.00008
F30 0.00181 0.00303 -0.00227
F31 0.00242 -0.00214 0.01655
F32 0.00164 0.00387 0.00070
F33 0.00012 0.00080 -0.00419
F34 0.00164 0.00077 0.00021
F35 -0.00479 0.01011 -0.00293
F36 -0.00159 -0.00059 0.00171
Na1 -0.00052 0.00012 0.00163
Na2 0.00050 0.00790 -0.00121
Na3 0.00051 -0.00100 0.00472
Na4 0.00144 -0.00655 -0.00395
Si1 0.00973 0.01912 0.01521
Mn1 -0.00584 0.00052 -0.02689
Se1 -0.00193 -0.00259 -0.00041
Pt1 -0.01267 0.01148 0.01407
Pt2 0.00298 -0.02139 0.00380
Pb1 -0.06255 -0.00968 -0.00147
Pb2 -0.00007 0.00272 0.00279
Pb3 0.03932 0.00548 0.00278
Pb4 0.01201 -0.00941 -0.01503

Pb1 moved by -0.01500 0.00000 -0.00001; energy -118109.222988
C1 0.00534 0.00385 0.00310
F1 -0.00402 0.00463 0.00756
F2 0.00015 0.00229 0.00187
F3 -0.00235 0.00314 0.00558
F4 -0.00784 -0.00330 0.00082
F5 -0.00193 0.00030 -0.00221
F6 -0.00919 -0.00083 -0.00264
F7 -0.00133 -0.00103 -0.00013
F8 0.00388 0.00164 -0.00188
F9 0.00250 0.00007 0.00010
F10 0.00298 0.00227 -0.00232
F11 -0.00741 0.00219 -0.00112
F12 0.00031 -0.00023 -0.00139
F13 -0.00047 0.00105 -0.00085
F14 -0.00230 0.00638 0.00216
F15 0.00488 -0.00303 0.00493
F16 -0.00079 -0.00152 -0.00044
F17 0.00672 0.00054 0.00092
F18 0.00003 -0.00188 -0.00052
F19 -0.00646 -0.00204 -0.00054
F20 -0.00583 0.00307 0.00315
F21 -0.00038 -0.00062 -0.00391
F22 -0.00012 0.00391 0.00109
F23 -0.00052 0.00175 0.00000
F24 -0.00205 -0.00005 -0.00948
F25 0.00238 -0.00080 -0.00161
F26 0.00046 0.00023 0.00058
F27 0.00008 0.00000 0.00521
F28 -0.00121 -0.00844 -0.00061
F29 -0.00165 0.00468 -0.00292
F30 0.00012 0.00047 -0.00132
F31 -0.00093 0.00170 -0.01563
F32 -0.00183 -0.00257 -0.00031
F33 -0.00080 -0.00035 0.00066
F34 0.00164 0.00138 0.00037
F35 0.00372 -0.01287 0.00545
F36 0.00270 -0.00006 -0.00152
Na1 -0.00035 -0.00101 0.00014
Na2 0.00007 -0.00692 0.00129
Na3 0.00024 0.00091 -0.00399
Na4 -0.00006 0.00532 0.00376
Si1 -0.00388 -0.01576 -0.02195
Mn1 0.00756 -0.00440 0.03181
Se1 -0.00488 -0.00306 0.00492
Pt1 0.00966 -0.00678 -0.01334
Pt2 0.00046 0.02263 -0.00140
Pb1 0.05959 0.00830 0.00025
Pb2 -0.00021 -0.00272 0.00039
Pb3 -0.03785 -0.01235 -0.00705
Pb4 -0.00881 0.00981 0.01300

Pb1 moved by 0.00526 0.01405 0.00000; energy -118109.222633
C1 -0.00807 0.00857 -0.01166
F1 0.00468 -0.00001 -0.00651
F2 -0.00034 -0.00397 -0.00261
F3 0.00288 -0.00474 -0.00626
F4 0.00606 0.00498 -0.00002
F5 0.00440 -0.00148 0.00494
F6 0.00266 0.00567 -0.00243
F7 0.00179 -0.00214 0.00031
F8 -0.00048 0.00008 0.00101
F9 0.00850 -0.00423 0.00273
F10 0.00103 0.00248 0.00052
F11 0.01116 0.02190 -0.00231
F12 -0.00034 -0.00012 0.00117
F13 -0.00032 -0.00046 -0.00027
F14 -0.00051 0.01144 0.00325
F15 0.00034 0.01248 0.00028
F16 0.00095 0.00001 0.00159
F17 -0.00570 -0.00325 -0.00339
F18 -0.00383 -0.00178 -0.00129
F19 0.00027 0.00224 -0.00052
F20 0.00142 -0.00685 -0.00621
F21 -0.00136 0.00687 -0.00065
F22 -0.00302 -0.01249 0.00161
F23 -0.00021 -0.00373 -0.00028
F24 0.00054 0.00201 0.00348
F25 0.00206 -0.00018 -0.00218
F26 0.00068 0.00189 -0.00186
F27 -0.00168 0.00162 -0.00716
F28 -0.00061 -0.00733 -0.00064
F29 -0.00170 0.00051 0.00088
F30 0.00034 -0.00099 0.00319
F31 0.00208 0.00496 0.01188
F32 0.00043 -0.00259 0.00141
F33 0.00020 -0.00071 -0.00036
F34 0.00169 -0.00117 0.00141
F35 -0.00001 0.00291 0.00097
F36 0.00063 0.00103 0.00415
Na1 0.00045 0.00299 0.00057
Na2 0.00601 0.01263 -0.00141
Na3 -0.00001 -0.00448 0.00151
Na4 -0.00267 0.00269 0.00434
Si1 0.01459 0.03093 0.02810
Mn1 0.00129 -0.01189 -0.02056
Se1 -0.00350 -0.00332 -0.00256
Pt1 0.00104 0.01545 0.02074
Pt2 -0.02537 0.01454 -0.00678
Pb1 -0.03112 -0.09852 -0.00184
Pb2 -0.00207 0.00938 0.00135
Pb3 0.01271 0.00799 -0.00735
Pb4 0.00203 -0.01194 -0.00427

Pb1 moved by -0.00526 -0.01405 0.00000; energy -118109.222692
C1 0.00655 -0.01471 0.01659
F1 -0.00299 -0.00066 0.00620
F2 0.00036 0.00504 0.00363
F3 -0.00236 0.00380 0.00547
F4 -0.00789 -0.00673 0.00136
F5 -0.00300 0.00297 -0.00607
F6 -0.00314 -0.00690 0.00189
F7 -0.00329 0.00232 -0.00116
F8 0.00293 0.00129 -0.00210
F9 -0.00857 0.00432 -0.00368
F10 0.00253 0.00056 -0.00178
F11 -0.01314 -0.01902 0.00061
F12 0.00043 -0.00052 -0.00337
F13 -0.00086 0.00275 -0.00125
F14 0.00050 -0.00808 -0.00137
F15 -0.00294 -0.00728 -0.00031
F16 -0.00075 0.00036 0.00108
F17 0.00685 0.00312 0.00368
F18 0.00338 0.00080 0.00080
F19 -0.00105 -0.00353 0.00125
F20 -0.00488 0.00728 0.00660
F21 -0.00044 -0.00686 0.00017
F22 0.00030 0.01017 0.00157
F23 0.00082 0.00425 0.00152
F24 -0.00151 -0.00114 -0.00657
F25 -0.00039 0.00056 0.00112
F26 0.00082 -0.00173 0.00109
F27 0.00057 -0.00191 0.00850
F28 -0.00012 0.00480 0.00056
F29 0.00002 0.00237 -0.00368
F30 0.00157 0.00449 -0.00680
F31 -0.00075 -0.00528 -0.01104
F32 -0.00065 0.00381 -0.00100
F33 -0.00085 0.00116 -0.00317
F34 0.00157 0.00328 -0.00081
F35 -0.00095 -0.00544 0.00152
F36 0.00050 -0.00172 -0.00388
Na1 -0.00134 -0.00387 0.00118
Na2 -0.00525 -0.01153 0.00147
Na3 0.00073 0.00439 -0.00074
Na4 0.00412 -0.00383 -0.00445
Si1 -0.00901 -0.02775 -0.03515
Mn1 0.00069 0.00783 0.02557
Se1 -0.00331 -0.00223 0.00696
Pt1 -0.00386 -0.01074 -0.01980
Pt2 0.02806 -0.01346 0.00902
Pb1 0.02862 0.09489 0.00189
Pb2 0.00179 -0.00940 0.00177
Pb3 -0.01161 -0.01448 0.00310
Pb4 0.00118 0.01207 0.00203

Pb1 moved by 0.00423 0.00019 0.01439; energy -118109.222866
C1 -0.00285 -0.02550 0.00353
F1 0.00402 -0.00438 -0.00220
F2 -0.00066 -0.00154 -0.00169
F3 0.00345 -0.00480 -0.00848
F4 0.00655 0.00636 0.00914
F5 0.00238 0.00370 0.00077
F6 0.01553 0.00220 0.00728
F7 -0.00309 0.00374 0.00056
F8 0.00833 0.00412 -0.00458
F9 -0.00130 0.00112 -0.00112
F10 0.00434 0.00257 -0.00314
F11 0.00084 -0.00748 0.00528
F12 0.00086 -0.00094 -0.00285
F13 -0.00125 0.00222 -0.00361
F14 0.00312 0.00350 0.00915
F15 -0.00298 0.00482 0.00714
F16 -0.00086 -0.00232 -0.00390
F17 -0.00454 -0.00174 0.00151
F18 -0.00494 -0.00257 -0.00264
F19 -0.00136 -0.00381 0.00055
F20 -0.00029 -0.00459 -0.00317
F21 0.00164 -0.00203 -0.00306
F22 -0.00309 -0.00635 0.00380
F23 0.00076 -0.00157 0.00250
F24 -0.00052 0.00036 -0.01093
F25 -0.00010 -0.00065 0.00449
F26 -0.00015 0.00000 -0.00487
F27 -0.00249 -0.00215 -0.00379
F28 0.00102 0.00451 0.00176
F29 0.00078 0.00633 -0.00375
F30 0.00250 0.00560 -0.00494
F31 0.00071 -0.00026 0.00563
F32 0.00171 0.01028 0.00284
F33 -0.00140 0.00186 -0.00134
F34 0.00169 0.00221 -0.00174
F35 -0.00309 0.00739 0.00387
F36 -0.00148 0.00192 -0.00362
Na1 0.00040 -0.00086 0.00496
Na2 -0.00010 0.00136 -0.00625
Na3 0.00361 -0.00167 0.00828
Na4 -0.00201 0.00205 -0.00111
Si1 0.01323 0.02185 0.01150
Mn1 -0.02802 -0.01325 0.02528
Se1 -0.00403 -0.00456 0.01360
Pt1 0.00662 0.02186 0.02065
Pt2 0.00509 -0.01644 -0.00641
Pb1 -0.01975 -0.00679 -0.06978
Pb2 -0.00295 -0.00099 0.01212
Pb3 0.00848 -0.00753 -0.01314
Pb4 -0.00432 0.00274 0.00592

Pb1 moved by -0.00423 -0.00019 -0.01439; energy -118109.222889
C1 0.00107 0.01894 0.00106
F1 -0.00244 0.00362 0.00191
F2 0.00068 0.00261 0.00267
F3 -0.00293 0.00385 0.00771
F4 -0.00792 -0.00779 -0.00731
F5 -0.00084 -0.00217 -0.00173
F6 -0.01637 -0.00322 -0.00928
F7 0.00159 -0.00350 -0.00137
F8 -0.00596 -0.00279 0.00350
F9 0.00113 -0.00100 0.00010
F10 -0.00074 0.00050 0.00188
F11 -0.00279 0.00858 -0.00653
F12 -0.00077 0.00032 0.00068
F13 0.00006 0.00010 0.00208
F14 -0.00274 -0.00003 -0.00746
F15 0.00000 0.00063 -0.00716
F16 0.00106 0.00268 0.00655
F17 0.00562 0.00161 -0.00127
F18 0.00444 0.00156 0.00215
F19 0.00053 0.00257 0.00036
F20 -0.00314 0.00501 0.00347
F21 -0.00350 0.00204 0.00259
F22 0.00034 0.00402 -0.00067
F23 -0.00014 0.00203 -0.00116
F24 -0.00049 0.00050 0.00783
F25 0.00175 0.00101 -0.00551
F26 0.00165 0.00008 0.00413
F27 0.00141 0.00196 0.00503
F28 -0.00177 -0.00711 -0.00186
F29 -0.00247 -0.00353 0.00091
F30 -0.00057 -0.00205 0.00136
F31 0.00041 -0.00026 -0.00493
F32 -0.00184 -0.00888 -0.00226
F33 0.00076 -0.00143 -0.00225
F34 0.00158 -0.00007 0.00234
F35 0.00211 -0.01003 -0.00149
F36 0.00258 -0.00258 0.00391
Na1 -0.00128 -0.00001 -0.00319
Na2 0.00070 -0.00044 0.00633
Na3 -0.00297 0.00159 -0.00758
Na4 0.00344 -0.00324 0.00106
Si1 -0.00754 -0.01859 -0.01807
Mn1 0.03072 0.00958 -0.02026
Se1 -0.00278 -0.00108 -0.00923
Pt1 -0.00928 -0.01685 -0.01984
Pt2 -0.00192 0.01759 0.00891
Pb1 0.01649 0.00404 0.07029
Pb2 0.00267 0.00102 -0.00893
Pb3 -0.00704 0.00110 0.00882
Pb4 0.00746 -0.00261 -0.00825

Pb2 moved by 0.01500 0.00000 0.00001; energy -118109.222720
C1 -0.00161 -0.00636 0.00752
F1 -0.00267 0.00409 0.00669
F2 0.00963 0.00581 0.00866
F3 0.01762 -0.00058 -0.00704
F4 0.00075 0.00112 0.00242
F5 0.00014 0.00092 -0.00180
F6 -0.00243 -0.00175 0.00117
F7 -0.00030 0.00048 -0.00106
F8 0.01008 0.00242 -0.00175
F9 0.00035 0.00065 -0.00094
F10 0.00059 -0.00031 -0.00032
F11 -0.00369 0.00142 -0.00049
F12 0.00101 -0.00255 -0.00011
F13 0.00085 -0.00881 0.00370
F14 0.00063 0.00087 0.00017
F15 -0.00177 0.00271 0.00027
F16 0.02004 0.00772 0.02937
F17 -0.00264 0.00251 0.00400
F18 -0.00403 -0.00083 -0.00095
F19 0.00125 -0.00070 0.00017
F20 0.00682 -0.00195 -0.00040
F21 0.00039 -0.00698 -0.00042
F22 -0.00082 0.00017 0.00704
F23 0.00010 -0.00055 0.00224
F24 -0.00137 -0.00271 -0.00376
F25 0.00262 0.00122 -0.00678
F26 -0.00030 0.00161 -0.00018
F27 0.00073 0.00463 0.00083
F28 -0.00134 -0.00217 -0.00102
F29 0.01346 -0.00746 -0.00157
F30 0.00156 0.00326 -0.00464
F31 0.00117 -0.00128 0.00380
F32 0.00022 0.00197 -0.00026
F33 -0.00150 0.00110 -0.00996
F34 0.00558 -0.00185 0.00225
F35 -0.00061 0.00016 0.00092
F36 0.00138 -0.00230 0.00402
Na1 0.02121 0.00056 0.00306
Na2 -0.00045 0.00126 -0.00444
Na3 0.00162 -0.00565 0.00177
Na4 0.00196 0.00344 0.00196
Si1 -0.00555 -0.02099 -0.02314
Mn1 -0.00511 0.02856 -0.00225
Se1 -0.00869 0.01477 -0.00753
Pt1 0.00790 -0.01000 -0.02043
Pt2 0.00416 -0.00220 0.01700
Pb1 -0.00175 -0.00340 -0.00342
Pb2 -0.09320 -0.00869 -0.00891
Pb3 0.00168 -0.00313 -0.00544
Pb4 0.00433 0.00968 0.01000

Pb2 moved by -0.01500 0.00000 -0.00001; energy -118109.222723
C1 -0.00004 0.00007 -0.00282
F1 0.00390 -0.00507 -0.00717
F2 -0.01050 -0.00433 -0.00758
F3 -0.01589 -0.00084 0.00514
F4 -0.00149 -0.00169 -0.00010
F5 0.00135 0.00060 0.00078
F6 0.00181 0.00045 -0.00158
F7 -0.00120 -0.00027 0.00022
F8 -0.00776 -0.00100 0.00071
F9 -0.00035 -0.00057 -0.00006
F10 0.00307 0.00339 -0.00098
F11 0.00188 -0.00043 -0.00077
F12 -0.00086 0.00189 -0.00211
F13 -0.00183 0.01100 -0.00514
F14 -0.00004 0.00260 0.00145
F15 -0.00143 0.00284 -0.00033
F16 -0.01986 -0.00794 -0.02780
F17 0.00370 -0.00266 -0.00373
F18 0.00358 -0.00014 0.00052
F19 -0.00196 -0.00076 0.00036
F20 -0.01034 0.00241 0.00075
F21 -0.00221 0.00700 -0.00004
F22 -0.00199 -0.00252 -0.00390
F23 0.00052 0.00106 -0.00093
F24 0.00036 0.00360 0.00069
F25 -0.00092 -0.00085 0.00565
F26 0.00180 -0.00147 -0.00055
F27 -0.00189 -0.00491 0.00043
F28 0.00061 -0.00039 0.00091
F29 -0.01629 0.00980 -0.00086
F30 0.00034 0.00024 0.00109
F31 -0.00011 0.00073 -0.00291
F32 -0.00042 -0.00062 0.00064
F33 0.00109 -0.00069 0.00629
F34 -0.00206 0.00412 -0.00160
F35 -0.00029 -0.00274 0.00159
F36 -0.00024 0.00163 -0.00375
Na1 -0.02212 -0.00140 -0.00137
Na2 0.00112 -0.00030 0.00453
Na3 -0.00094 0.00549 -0.00101
Na4 -0.00060 -0.00462 -0.00208
Si1 0.01171 0.02452 0.01657
Mn1 0.00756 -0.03267 0.00732
Se1 0.00135 -0.02041 0.01183
Pt1 -0.01059 0.01461 0.02093
Pt2 -0.00136 0.00326 -0.01438
Pb1 -0.00190 0.00078 0.00240
Pb2 0.09308 0.00987 0.01369
Pb3 -0.00022 -0.00342 0.00119
Pb4 -0.00112 -0.00937 -0.01213

Pb2 moved by 0.00526 0.01405 0.00000; energy -118109.222534
C1 -0.00196 -0.00314 -0.00218
F1 -0.00062 -0.00040 0.00068
F2 0.00516 0.00431 -0.00065
F3 0.00188 0.00439 0.00169
F4 0.00032 -0.00603 -0.00434
F5 0.00120 0.00072 0.00053
F6 -0.00865 -0.00504 0.00427
F7 -0.00045 0.00051 0.00060
F8 -0.00872 0.00847 0.00426
F9 -0.00028 0.00463 -0.00517
F10 -0.00970 -0.00726 0.00428
F11 -0.00226 0.00036 0.00018
F12 -0.00418 -0.00152 0.00439
F13 -0.00212 -0.00671 0.00385
F14 -0.00066 -0.00317 -0.00045
F15 0.00011 0.00022 0.00049
F16 0.01612 0.01673 0.03106
F17 0.00235 -0.00187 -0.00177
F18 -0.00189 0.00011 -0.00108
F19 0.00063 -0.00203 -0.00147
F20 0.00701 0.00487 -0.00072
F21 -0.00122 -0.01491 -0.00081
F22 0.00175 0.00207 -0.00357
F23 0.00011 0.00264 -0.00003
F24 -0.00363 -0.00597 -0.00584
F25 0.00126 0.00128 -0.00260
F26 0.00110 -0.00017 -0.00212
F27 0.00290 -0.00696 0.00099
F28 -0.00045 0.00265 -0.00108
F29 0.00713 0.00178 -0.00121
F30 0.00080 0.00178 -0.00024
F31 -0.00091 -0.00230 0.00603
F32 0.00017 0.00015 0.00112
F33 -0.00121 0.00502 -0.00255
F34 -0.01717 0.00261 -0.01199
F35 0.00072 0.00054 0.00313
F36 0.00133 -0.00757 0.00948
Na1 0.00683 -0.00976 0.00064
Na2 0.00043 -0.00326 -0.00263
Na3 -0.00428 0.00567 -0.00008
Na4 0.00568 0.00502 0.00509
Si1 -0.02362 0.01681 0.01433
Mn1 0.03026 0.04271 -0.01352
Se1 0.03246 0.04749 -0.02026
Pt1 -0.00217 -0.00089 0.00143
Pt2 0.00126 -0.00779 0.00164
Pb1 0.00075 0.00644 -0.00334
Pb2 -0.04067 -0.11082 -0.01976
Pb3 0.00023 -0.00059 -0.00483
Pb4 0.00685 0.01806 0.01417

Pb2 moved by -0.00526 -0.01405 0.00000; energy -118109.222530
C1 0.00023 -0.00323 0.00691
F1 0.00190 -0.00067 -0.00129
F2 -0.00511 -0.00311 0.00175
F3 -0.00137 -0.00542 -0.00259
F4 -0.00101 0.00541 0.00658
F5 0.00030 0.00080 -0.00155
F6 0.00812 0.00372 -0.00472
F7 -0.00103 -0.00029 -0.00143
F8 0.01119 -0.00867 -0.00519
F9 0.00028 -0.00450 0.00437
F10 0.01322 0.01028 -0.00549
F11 0.00049 0.00059 -0.00143
F12 0.00424 0.00090 -0.00652
F13 0.00100 0.00906 -0.00531
F14 0.00124 0.00662 0.00208
F15 -0.00331 0.00532 -0.00057
F16 -0.01660 -0.01678 -0.03014
F17 -0.00131 0.00178 0.00207
F18 0.00145 -0.00113 0.00060
F19 -0.00140 0.00052 0.00200
F20 -0.01035 -0.00388 0.00136
F21 -0.00059 0.01486 0.00032
F22 -0.00449 -0.00433 0.00672
F23 0.00051 -0.00211 0.00133
F24 0.00268 0.00684 0.00280
F25 0.00038 -0.00094 0.00163
F26 0.00041 0.00025 0.00141
F27 -0.00397 0.00671 0.00026
F28 -0.00029 -0.00516 0.00099
F29 -0.00961 0.00051 -0.00131
F30 0.00113 0.00176 -0.00336
F31 0.00200 0.00173 -0.00522
F32 -0.00036 0.00123 -0.00074
F33 0.00066 -0.00460 -0.00091
F34 0.02026 0.00077 0.01158
F35 -0.00163 -0.00318 -0.00064
F36 -0.00019 0.00685 -0.00911
Na1 -0.00771 0.00884 0.00111
Na2 0.00023 0.00423 0.00273
Na3 0.00505 -0.00572 0.00083
Na4 -0.00419 -0.00621 -0.00512
Si1 0.02901 -0.01358 -0.02095
Mn1 -0.02860 -0.04696 0.01895
Se1 -0.03904 -0.05257 0.02427
Pt1 -0.00063 0.00585 -0.00051
Pt2 0.00156 0.00893 0.00055
Pb1 -0.00440 -0.00895 0.00240
Pb2 0.04209 0.11116 0.02450
Pb3 0.00123 -0.00600 0.00052
Pb4 -0.00369 -0.01765 -0.01649

Pb2 moved by 0.00423 0.00019 0.01439; energy -118109.222382
C1 0.00358 -0.00880 0.01239
F1 0.00022 -0.00217 -0.00559
F2 0.00793 -0.00022 0.00743
F3 -0.00551 0.00155 0.00857
F4 0.00078 -0.00459 -0.00313
F5 -0.00171 0.00091 -0.00393
F6 -0.00034 0.00040 -0.00053
F7 -0.00195 0.00149 -0.00176
F8 0.00478 0.00367 0.00528
F9 -0.01015 0.00211 0.00606
F10 0.00629 0.00321 -0.00152
F11 -0.01036 0.00541 -0.00482
F12 0.00212 0.00133 -0.00113
F13 0.00147 -0.00598 0.00920
F14 0.00236 -0.00209 -0.00420
F15 -0.00284 0.00249 -0.00211
F16 0.02666 0.01158 0.06272
F17 0.00168 -0.00138 -0.00090
F18 -0.00293 -0.00192 -0.00168
F19 -0.00009 -0.00390 -0.00421
F20 0.00635 -0.00277 0.00262
F21 -0.00083 0.00177 0.00164
F22 0.00311 -0.00453 -0.00135
F23 0.00098 0.00090 -0.00298
F24 -0.00017 -0.00056 0.00634
F25 0.00294 0.00271 -0.01283
F26 0.00091 -0.00059 0.00079
F27 0.00158 -0.00315 0.00402
F28 -0.00233 -0.00295 -0.00279
F29 0.00304 0.00670 0.00476
F30 0.00099 0.00404 -0.00567
F31 0.00257 0.00269 0.00189
F32 -0.00043 0.00260 -0.00117
F33 -0.00286 0.00179 -0.00584
F34 0.01545 -0.00283 0.01749
F35 -0.00133 0.00122 0.00003
F36 0.00132 -0.00160 0.00046
Na1 0.00508 -0.00113 -0.00828
Na2 -0.00354 -0.00151 0.00822
Na3 0.00144 -0.00235 -0.00425
Na4 0.00518 0.00498 0.00109
Si1 -0.01927 0.01626 -0.00508
Mn1 -0.00531 -0.01166 -0.01041
Se1 -0.02848 -0.01418 -0.00972
Pt1 -0.00657 0.00984 0.01349
Pt2 0.02470 -0.00937 0.02739
Pb1 -0.00060 -0.00244 0.00883
Pb2 -0.03618 -0.02164 -0.13401
Pb3 0.00091 -0.00075 0.00801
Pb4 0.00934 0.02526 0.02121

Pb2 moved by -0.00423 -0.00019 -0.01439; energy -118109.222311
C1 -0.00535 0.00260 -0.00761
F1 0.00106 0.00113 0.00500
F2 -0.00795 0.00143 -0.00623
F3 0.00632 -0.00265 -0.00953
F4 -0.00149 0.00400 0.00546
F5 0.00322 0.00060 0.00290
F6 -0.00031 -0.00173 0.00017
F7 0.00051 -0.00133 0.00090
F8 -0.00244 -0.00237 -0.00628
F9 0.00994 -0.00210 -0.00609
F10 -0.00268 -0.00013 0.00023
F11 0.00835 -0.00435 0.00352
F12 -0.00201 -0.00198 -0.00113
F13 -0.00263 0.00837 -0.01073
F14 -0.00179 0.00558 0.00584
F15 -0.00038 0.00305 0.00206
F16 -0.02933 -0.01412 -0.06581
F17 -0.00063 0.00127 0.00127
F18 0.00252 0.00092 0.00120
F19 -0.00069 0.00245 0.00475
F20 -0.00974 0.00337 -0.00209
F21 -0.00099 -0.00183 -0.00208
F22 -0.00582 0.00212 0.00459
F23 -0.00038 -0.00036 0.00424
F24 -0.00082 0.00144 -0.00949
F25 -0.00128 -0.00232 0.01178
F26 0.00060 0.00073 -0.00156
F27 -0.00268 0.00292 -0.00272
F28 0.00156 0.00038 0.00270
F29 -0.00470 -0.00398 -0.00752
F30 0.00096 -0.00054 0.00206
F31 -0.00147 -0.00320 -0.00092
F32 0.00023 -0.00128 0.00154
F33 0.00225 -0.00137 0.00239
F34 -0.01209 0.00584 -0.01735
F35 0.00041 -0.00377 0.00250
F36 -0.00020 0.00097 -0.00030
Na1 -0.00596 0.00028 0.01009
Na2 0.00409 0.00243 -0.00808
Na3 -0.00075 0.00225 0.00496
Na4 -0.00372 -0.00610 -0.00127
Si1 0.02493 -0.01297 -0.00200
Mn1 0.00765 0.00805 0.01533
Se1 0.02158 0.00842 0.01436
Pt1 0.00386 -0.00510 -0.01258
Pt2 -0.02116 0.01021 -0.02481
Pb1 -0.00300 -0.00019 -0.00987
Pb2 0.03818 0.02389 0.14201
Pb3 0.00057 -0.00578 -0.01228
Pb4 -0.00630 -0.02529 -0.02348

Pb3 moved by 0.01500 0.00000 0.00001; energy -118109.222668
C1 0.03317 -0.00300 0.00408
F1 -0.00047 0.00105 0.00067
F2 0.00089 0.00110 0.00316
F3 0.00014 -0.00008 -0.00009
F4 -0.00347 -0.00064 0.00836
F5 -0.00924 -0.00066 -0.00753
F6 -0.00120 -0.00125 0.00003
F7 -0.01218 0.00447 0.00199
F8 0.00146 0.00101 -0.00096
F9 -0.00160 0.00037 -0.00085
F10 0.00421 0.00192 -0.00307
F11 -0.00008 0.00177 -0.00082
F12 0.00378 -0.00434 -0.00522
F13 0.00026 -0.00012 -0.00198
F14 0.01364 0.01278 0.00551
F15 0.03655 -0.00989 0.01394
F16 -0.00085 -0.00184 0.00039
F17 0.01279 -0.00122 -0.00026
F18 0.00027 -0.00128 -0.00061
F19 -0.00127 -0.00124 0.00056
F20 -0.00716 0.00192 0.00327
F21 -0.00134 0.00228 -0.00272
F22 0.00043 -0.00030 0.00715
F23 0.00109 0.00319 -0.00106
F24 -0.00076 0.00064 -0.00352
F25 0.00033 -0.00118 0.00064
F26 0.00046 0.00125 -0.00115
F27 0.00074 -0.00041 0.00392
F28 -0.00107 -0.01149 -0.00244
F29 -0.00100 0.00272 -0.00164
F30 -0.00332 0.00111 -0.00027
F31 -0.00100 0.00104 -0.00115
F32 -0.00495 -0.00113 0.00050
F33 -0.00039 -0.00001 -0.00239
F34 0.00351 0.00152 0.00111
F35 -0.00145 -0.00740 0.00124
F36 0.00838 -0.00423 0.00274
Na1 -0.00072 -0.00062 0.00140
Na2 0.00076 -0.00324 -0.00032
Na3 0.00013 0.00094 0.00041
Na4 0.00581 0.00258 0.01294
Si1 -0.00228 -0.00298 -0.03356
Mn1 0.00334 -0.00523 0.00656
Se1 -0.01602 0.00452 0.00472
Pt1 -0.00024 -0.00086 0.00083
Pt2 0.00481 0.01261 0.00236
Pb1 0.03673 -0.00264 -0.00376
Pb2 0.00081 -0.00088 0.00148
Pb3 -0.10044 -0.00127 -0.01963
Pb4 -0.00196 0.00850 0.00506

Pb3 moved by -0.01500 0.00000 -0.00001; energy -118109.222628
C1 -0.03494 -0.00331 0.00107
F1 0.00171 -0.00207 -0.00118
F2 -0.00085 -0.00005 -0.00218
F3 0.00038 -0.00086 -0.00068
F4 0.00306 0.00018 -0.00610
F5 0.01073 0.00215 0.00640
F6 0.00060 -0.00007 -0.00042
F7 0.01065 -0.00431 -0.00286
F8 0.00094 0.00033 -0.00011
F9 0.00149 -0.00026 -0.00012
F10 -0.00058 0.00117 0.00180
F11 -0.00178 -0.00081 -0.00043
F12 -0.00368 0.00374 0.00316
F13 -0.00142 0.00239 0.00052
F14 -0.01219 -0.00784 -0.00353
F15 -0.04428 0.01744 -0.01565
F16 0.00104 0.00221 0.00226
F17 -0.01161 0.00108 0.00057
F18 -0.00072 0.00029 0.00013
F19 0.00055 -0.00023 -0.00003
F20 0.00375 -0.00149 -0.00290
F21 -0.00048 -0.00229 0.00229
F22 -0.00299 -0.00209 -0.00412
F23 -0.00044 -0.00276 0.00240
F24 -0.00022 0.00024 0.00047
F25 0.00133 0.00155 -0.00168
F26 0.00104 -0.00115 0.00042
F27 -0.00181 0.00016 -0.00262
F28 0.00025 0.00898 0.00233
F29 -0.00067 0.00009 -0.00119
F30 0.00529 0.00245 -0.00346
F31 0.00207 -0.00161 0.00206
F32 0.00477 0.00247 -0.00017
F33 -0.00027 0.00045 -0.00115
F34 -0.00028 0.00058 -0.00051
F35 0.00056 0.00481 0.00128
F36 -0.00723 0.00361 -0.00229
Na1 -0.00017 -0.00026 0.00037
Na2 -0.00015 0.00420 0.00042
Na3 0.00057 -0.00103 0.00034
Na4 -0.00436 -0.00383 -0.01328
Si1 0.00766 0.00621 0.02664
Mn1 -0.00114 0.00140 -0.00155
Se1 0.00914 -0.01014 -0.00060
Pt1 -0.00254 0.00566 -0.00015
Pt2 -0.00181 -0.01161 -0.00002
Pb1 -0.04045 0.00033 0.00274
Pb2 -0.00108 0.00090 0.00165
Pb3 0.10545 -0.00876 0.01695
Pb4 0.00510 -0.00836 -0.00729

Pb3 moved by 0.00526 0.01405 0.00000; energy -118109.222741
C1 0.01511 -0.01571 -0.00292
F1 0.00169 -0.00356 -0.00228
F2 0.00055 0.00042 -0.00183
F3 0.00071 -0.00151 -0.00145
F4 0.00196 0.00884 0.00645
F5 -0.00292 0.00266 -0.00158
F6 -0.00048 -0.00163 0.00160
F7 -0.00805 0.00565 0.00195
F8 0.00041 -0.00026 -0.00024
F9 -0.00011 -0.00098 -0.00125
F10 0.00378 0.00415 -0.00305
F11 0.00027 -0.00331 -0.00011
F12 -0.00152 0.00459 0.00073
F13 -0.00268 0.00463 -0.00282
F14 0.02347 0.04709 0.01022
F15 -0.01421 0.02174 -0.00304
F16 -0.00229 -0.00536 -0.00197
F17 0.00592 0.00508 -0.00701
F18 0.00077 -0.00299 -0.00090
F19 -0.00348 -0.00339 -0.00070
F20 -0.00167 0.00301 0.00001
F21 -0.00093 0.00086 -0.00037
F22 0.00285 0.00460 -0.00449
F23 0.00262 -0.00716 0.00586
F24 -0.00033 0.00056 -0.00302
F25 -0.00039 -0.00302 0.00208
F26 0.00135 -0.00295 0.00199
F27 0.00096 0.00176 0.00139
F28 -0.00577 -0.01640 -0.00483
F29 -0.00054 -0.00057 -0.00157
F30 -0.00153 0.00241 0.00067
F31 0.00002 -0.00192 0.00232
F32 -0.00148 0.00575 0.00079
F33 -0.00064 -0.00065 -0.00221
F34 0.00371 0.00390 0.00148
F35 -0.00223 -0.01370 0.00212
F36 -0.00202 0.00845 -0.00302
Na1 -0.00046 0.00033 0.00162
Na2 -0.00174 0.00551 0.00062
Na3 0.00045 0.00067 -0.00026
Na4 0.00499 -0.00455 0.00617
Si1 -0.00772 -0.01896 -0.00334
Mn1 0.00187 0.00017 0.00104
Se1 -0.00201 -0.02054 0.00961
Pt1 -0.00168 0.01296 -0.00259
Pt2 0.00577 0.02541 0.00263
Pb1 0.02030 0.00620 -0.00846
Pb2 0.00032 0.00238 0.00394
Pb3 -0.03351 -0.08209 -0.01157
Pb4 0.00057 0.02129 0.01157

Pb3 moved by -0.00526 -0.01405 0.00000; energy -118109.222850
C1 -0.01691 0.00953 0.00767
F1 -0.00042 0.00258 0.00180
F2 -0.00051 0.00059 0.00278
F3 -0.00019 0.00056 0.00067
F4 -0.00245 -0.00930 -0.00422
F5 0.00442 -0.00115 0.00057
F6 -0.00010 0.00034 -0.00201
F7 0.00658 -0.00553 -0.00278
F8 0.00200 0.00162 -0.00084
F9 0.00002 0.00108 0.00028
F10 -0.00016 -0.00106 0.00176
F11 -0.00214 0.00437 -0.00116
F12 0.00161 -0.00520 -0.00294
F13 0.00150 -0.00236 0.00132
F14 -0.01992 -0.03956 -0.00737
F15 0.01077 -0.01618 0.00298
F16 0.00246 0.00567 0.00456
F17 -0.00470 -0.00533 0.00722
F18 -0.00122 0.00197 0.00040
F19 0.00273 0.00193 0.00126
F20 -0.00175 -0.00264 0.00030
F21 -0.00090 -0.00080 -0.00011
F22 -0.00558 -0.00703 0.00767
F23 -0.00204 0.00771 -0.00461
F24 -0.00065 0.00032 -0.00010
F25 0.00205 0.00339 -0.00311
F26 0.00015 0.00311 -0.00277
F27 -0.00204 -0.00199 -0.00016
F28 0.00502 0.01385 0.00476
F29 -0.00114 0.00341 -0.00126
F30 0.00348 0.00110 -0.00428
F31 0.00106 0.00139 -0.00143
F32 0.00127 -0.00443 -0.00041
F33 -0.00002 0.00109 -0.00130
F34 -0.00046 -0.00180 -0.00088
F35 0.00130 0.01110 0.00043
F36 0.00318 -0.00909 0.00347
Na1 -0.00041 -0.00118 0.00014
Na2 0.00240 -0.00456 -0.00055
Na3 0.00025 -0.00080 0.00100
Na4 -0.00351 0.00348 -0.00626
Si1 0.01314 0.02244 -0.00321
Mn1 0.00034 -0.00411 0.00405
Se1 -0.00488 0.01494 -0.00533
Pt1 -0.00107 -0.00832 0.00337
Pt2 -0.00280 -0.02452 -0.00035
Pb1 -0.02349 -0.00897 0.00735
Pb2 -0.00062 -0.00230 -0.00076
Pb3 0.03179 0.07144 0.00596
Pb4 0.00256 -0.02094 -0.01359

Pb3 moved by 0.00423 0.00019 0.01439; energy -118109.222645
C1 0.00462 -0.00257 0.00301
F1 0.00143 0.00031 0.00194
F2 0.00328 -0.00572 -0.00755
F3 0.00077 0.00035 -0.00166
F4 0.00706 0.00391 0.00843
F5 -0.00136 0.00029 -0.00136
F6 0.00095 -0.00009 -0.00062
F7 -0.00269 0.00008 0.00049
F8 0.00160 0.00185 -0.00214
F9 -0.00049 -0.00034 -0.00173
F10 -0.00064 -0.00193 -0.00454
F11 -0.00008 0.00064 0.00001
F12 0.00474 -0.00695 -0.00675
F13 -0.00688 0.00979 -0.01354
F14 0.00153 0.00475 0.01256
F15 0.02086 -0.00392 0.02075
F16 -0.00155 -0.00238 -0.00291
F17 0.01688 -0.00597 0.00968
F18 0.00047 -0.00081 -0.00071
F19 -0.00174 -0.00059 0.00198
F20 0.00156 -0.00151 -0.00392
F21 -0.00312 0.00232 -0.00508
F22 0.00381 -0.00547 0.00516
F23 -0.00006 0.00327 0.00187
F24 -0.00142 -0.00112 -0.00717
F25 -0.00025 -0.00138 0.00412
F26 0.00110 0.00000 -0.00192
F27 0.00476 0.00348 -0.00678
F28 -0.00281 -0.01068 0.00076
F29 -0.00015 0.00188 -0.00284
F30 0.00020 0.00192 -0.00228
F31 -0.00124 0.00033 -0.00172
F32 -0.00077 -0.00022 0.00117
F33 -0.00091 0.00018 -0.00242
F34 0.00674 0.00658 -0.00509
F35 -0.00048 -0.00412 0.00184
F36 -0.00647 0.00497 -0.01213
Na1 0.00108 -0.00076 0.00496
Na2 -0.00034 0.00219 -0.00302
Na3 -0.00039 -0.00183 0.00385
Na4 0.01302 0.00234 0.01339
Si1 -0.03970 0.01078 0.02483
Mn1 0.00272 -0.00487 0.01204
Se1 0.00285 -0.00818 0.05699
Pt1 -0.00106 -0.00027 0.00011
Pt2 0.00438 0.01086 -0.00101
Pb1 0.01386 -0.00880 -0.01375
Pb2 -0.00306 -0.00179 0.01270
Pb3 -0.04516 -0.00627 -0.09214
Pb4 0.00256 0.01532 0.00214

Pb3 moved by -0.00423 -0.00019 -0.01439; energy -118109.222693
C1 -0.00616 -0.00378 0.00159
F1 -0.00018 -0.00127 -0.00238
F2 -0.00332 0.00683 0.00856
F3 -0.00026 -0.00125 0.00092
F4 -0.00772 -0.00453 -0.00642
F5 0.00283 0.00123 0.00034
F6 -0.00151 -0.00121 0.00016
F7 0.00112 0.00016 -0.00130
F8 0.00082 -0.00050 0.00105
F9 0.00037 0.00045 0.00073
F10 0.00419 0.00492 0.00324
F11 -0.00180 0.00040 -0.00130
F12 -0.00446 0.00610 0.00488
F13 0.00569 -0.00744 0.01198
F14 -0.00056 -0.00075 -0.01083
F15 -0.02577 0.01012 -0.02109
F16 0.00175 0.00275 0.00558
F17 -0.01600 0.00587 -0.01136
F18 -0.00092 -0.00018 0.00024
F19 0.00101 -0.00085 -0.00141
F20 -0.00496 0.00189 0.00418
F21 0.00134 -0.00241 0.00462
F22 -0.00654 0.00313 -0.00228
F23 0.00069 -0.00280 -0.00051
F24 0.00043 0.00195 0.00408
F25 0.00190 0.00173 -0.00515
F26 0.00041 0.00010 0.00119
F27 -0.00594 -0.00377 0.00804
F28 0.00204 0.00815 -0.00093
F29 -0.00152 0.00094 0.00000
F30 0.00168 0.00159 -0.00125
F31 0.00233 -0.00089 0.00255
F32 0.00056 0.00159 -0.00077
F33 0.00026 0.00027 -0.00115
F34 -0.00340 -0.00439 0.00564
F35 -0.00043 0.00154 0.00065
F36 0.00741 -0.00532 0.01292
Na1 -0.00195 -0.00017 -0.00321
Na2 0.00096 -0.00122 0.00313
Na3 0.00111 0.00175 -0.00309
Na4 -0.01186 -0.00357 -0.01364
Si1 0.04617 -0.00751 -0.03145
Mn1 -0.00058 0.00112 -0.00688
Se1 -0.00974 0.00270 -0.05187
Pt1 -0.00171 0.00498 0.00048
Pt2 -0.00137 -0.00990 0.00339
Pb1 -0.01757 0.00606 0.01281
Pb2 0.00278 0.00173 -0.00951
Pb3 0.04773 -0.00141 0.08929
Pb4 0.00063 -0.01509 -0.00449

Pb4 moved by 0.01500 0.00000 0.00001; energy -118109.222852
C1 -0.00211 -0.00445 0.00361
F1 -0.00727 0.00116 0.00168
F2 0.00037 0.00052 0.00056
F3 -0.00353 0.00129 0.00308
F4 0.00018 0.00052 0.00204
F5 0.00089 0.00110 -0.00068
F6 -0.00100 -0.00113 0.00217
F7 -0.00025 0.00001 -0.00067
F8 0.00397 0.00151 -0.00320
F9 0.00087 0.00018 -0.00089
F10 0.00908 0.00459 -0.00220
F11 -0.00143 0.00011 0.00072
F12 0.00147 -0.00094 -0.00087
F13 0.00058 -0.00076 0.00048
F14 0.00815 -0.00146 -0.00334
F15 -0.00304 0.00250 -0.00059
F16 0.01326 0.02157 0.01056
F17 0.00072 -0.00012 0.00020
F18 -0.01045 -0.01250 -0.00595
F19 0.00996 -0.00599 -0.00724
F20 -0.00160 -0.00033 0.00016
F21 -0.00020 -0.00095 0.00039
F22 -0.00130 -0.00093 0.00148
F23 -0.00201 0.00182 -0.00081
F24 0.00442 0.00202 0.00372
F25 0.00305 0.00221 -0.00125
F26 -0.00578 0.00152 -0.00057
F27 -0.00071 -0.00047 0.00112
F28 -0.00037 -0.00165 0.00021
F29 0.00002 0.00297 -0.00125
F30 0.00154 0.00234 -0.00246
F31 0.00046 -0.00016 0.00306
F32 -0.00004 0.00122 -0.00003
F33 -0.00139 0.00025 0.00013
F34 0.00108 -0.00027 0.00102
F35 -0.00004 -0.00119 0.00183
F36 0.00526 -0.00416 0.00457
Na1 -0.00037 -0.00227 -0.00134
Na2 0.00149 -0.00085 0.00173
Na3 0.00207 -0.00010 -0.00024
Na4 0.00082 -0.00010 -0.00055
Si1 0.00227 0.00148 -0.00444
Mn1 -0.00620 -0.00477 -0.00741
Se1 -0.01591 0.00310 -0.00565
Pt1 0.06075 0.01065 0.00801
Pt2 0.00162 0.00192 -0.00463
Pb1 0.00855 -0.00482 -0.00979
Pb2 0.00252 0.00461 0.00885
Pb3 -0.00277 -0.00297 -0.00008
Pb4 -0.07766 -0.01799 0.00479

Pb4 moved by -0.01500 0.00000 -0.00001; energy -118109.222816
C1 0.00042 -0.00194 0.00114
F1 0.00840 -0.00216 -0.00226
F2 -0.00036 0.00055 0.00045
F3 0.00411 -0.00230 -0.00394
F4 -0.00085 -0.00110 0.00026
F5 0.00061 0.00042 -0.00034
F6 0.00039 -0.00020 -0.00253
F7 -0.00125 0.00022 -0.00017
F8 -0.00153 -0.00017 0.00212
F9 -0.00097 -0.00008 -0.00008
F10 -0.00548 -0.00166 0.00100
F11 -0.00038 0.00086 -0.00193
F12 -0.00137 0.00029 -0.00136
F13 -0.00176 0.00305 -0.00201
F14 -0.00753 0.00471 0.00474
F15 -0.00020 0.00308 0.00054
F16 -0.01320 -0.02071 -0.00756
F17 0.00035 -0.00001 0.00010
F18 0.00949 0.01213 0.00569
F19 -0.00791 0.00478 0.00727
F20 -0.00185 0.00073 0.00016
F21 -0.00162 0.00093 -0.00084
F22 -0.00146 -0.00141 0.00170
F23 0.00263 -0.00138 0.00217
F24 -0.00539 -0.00115 -0.00666
F25 -0.00139 -0.00199 0.00027
F26 0.00730 -0.00143 -0.00021
F27 -0.00041 0.00022 0.00014
F28 -0.00036 -0.00089 -0.00030
F29 -0.00170 -0.00013 -0.00157
F30 0.00038 0.00119 -0.00114
F31 0.00062 -0.00039 -0.00210
F32 -0.00016 0.00018 0.00041
F33 0.00076 0.00019 -0.00376
F34 0.00219 0.00239 -0.00043
F35 -0.00085 -0.00141 0.00067
F36 -0.00419 0.00342 -0.00433
Na1 -0.00049 0.00142 0.00316
Na2 -0.00083 0.00182 -0.00171
Na3 -0.00136 -0.00001 0.00106
Na4 0.00060 -0.00110 0.00041
Si1 0.00352 0.00189 -0.00228
Mn1 0.00836 0.00091 0.01227
Se1 0.00917 -0.00856 0.01006
Pt1 -0.06353 -0.00552 -0.00724
Pt2 0.00126 -0.00085 0.00711
Pb1 -0.01227 0.00207 0.00852
Pb2 -0.00293 -0.00462 -0.00576
Pb3 0.00429 -0.00350 -0.00417
Pb4 0.07871 0.01713 -0.00671

Pb4 moved by 0.00526 0.01405 0.00000; energy -118109.222539
C1 -0.00462 0.01008 0.00094
F1 -0.00530 0.00594 0.00288
F2 0.00086 -0.00250 -0.00147
F3 -0.00337 0.00076 0.00211
F4 0.00104 -0.00190 -0.00165
F5 0.00214 -0.00111 0.00022
F6 -0.00058 0.00042 0.00004
F7 0.00107 -0.00326 -0.00081
F8 0.00432 0.00471 -0.00323
F9 -0.00008 0.00073 -0.00194
F10 -0.00350 -0.00653 0.00540
F11 -0.00349 0.00348 -0.00061
F12 0.00136 -0.00632 -0.00156
F13 0.00300 -0.00879 0.00539
F14 0.00379 -0.00139 -0.00542
F15 -0.00453 0.00215 -0.00147
F16 0.01567 0.04724 0.01553
F17 0.00163 -0.00137 -0.00210
F18 -0.00138 0.01072 0.00315
F19 0.01387 0.00787 0.00216
F20 -0.00069 -0.00384 -0.00127
F21 -0.00091 0.00245 0.00111
F22 -0.00027 -0.00346 0.00051
F23 -0.00045 0.00045 0.00021
F24 0.00379 0.00715 0.00281
F25 0.00208 0.01934 -0.00751
F26 -0.00306 0.00477 -0.00155
F27 -0.00037 -0.00126 0.00085
F28 -0.00150 -0.00392 -0.00004
F29 -0.00052 0.00714 -0.00395
F30 0.00114 -0.00095 -0.00011
F31 0.00167 0.00187 0.00230
F32 -0.00021 -0.00422 -0.00004
F33 -0.00289 0.00026 0.00429
F34 -0.00640 -0.01130 0.00215
F35 -0.00041 0.00201 0.00056
F36 0.00693 -0.00746 0.01135
Na1 -0.00268 0.00282 0.00331
Na2 -0.00084 -0.00032 -0.00081
Na3 0.00104 -0.00266 0.00008
Na4 0.00146 0.00160 -0.00048
Si1 0.00040 0.00889 0.00043
Mn1 -0.00550 -0.01480 -0.00602
Se1 0.00156 0.03823 -0.02647
Pt1 0.00899 -0.01290 -0.00634
Pt2 0.00901 -0.00016 -0.01807
Pb1 -0.00717 -0.01106 0.00166
Pb2 0.00976 0.01614 0.02611
Pb3 0.00739 0.01490 0.01074
Pb4 -0.04326 -0.11078 -0.01336

Pb4 moved by -0.00526 -0.01405 0.00000; energy -118109.222539
C1 0.00282 -0.01636 0.00380
F1 0.00648 -0.00698 -0.00336
F2 -0.00086 0.00358 0.00247
F3 0.00382 -0.00164 -0.00283
F4 -0.00178 0.00128 0.00394
F5 -0.00063 0.00263 -0.00123
F6 -0.00001 -0.00174 -0.00043
F7 -0.00251 0.00343 -0.00004
F8 -0.00190 -0.00333 0.00214
F9 -0.00006 -0.00061 0.00095
F10 0.00706 0.00955 -0.00671
F11 0.00164 -0.00249 -0.00065
F12 -0.00131 0.00575 -0.00065
F13 -0.00425 0.01122 -0.00700
F14 -0.00315 0.00444 0.00684
F15 0.00137 0.00338 0.00145
F16 -0.01407 -0.04308 -0.01006
F17 -0.00058 0.00124 0.00242
F18 0.00069 -0.01139 -0.00345
F19 -0.01408 -0.00935 -0.00169
F20 -0.00274 0.00424 0.00158
F21 -0.00090 -0.00253 -0.00159
F22 -0.00250 0.00114 0.00266
F23 0.00103 0.00011 0.00107
F24 -0.00477 -0.00632 -0.00566
F25 -0.00027 -0.01828 0.00538
F26 0.00458 -0.00469 0.00080
F27 -0.00075 0.00098 0.00041
F28 0.00077 0.00142 -0.00004
F29 -0.00114 -0.00428 0.00111
F30 0.00081 0.00447 -0.00349
F31 -0.00059 -0.00242 -0.00137
F32 0.00003 0.00557 0.00043
F33 0.00225 0.00018 -0.00794
F34 0.00970 0.01351 -0.00160
F35 -0.00048 -0.00462 0.00195
F36 -0.00612 0.00656 -0.01130
Na1 0.00179 -0.00376 -0.00155
Na2 0.00148 0.00124 0.00091
Na3 -0.00032 0.00259 0.00068
Na4 -0.00005 -0.00280 0.00036
Si1 0.00540 -0.00550 -0.00712
Mn1 0.00763 0.01095 0.01094
Se1 -0.00818 -0.04432 0.03148
Pt1 -0.01155 0.01744 0.00692
Pt2 -0.00601 0.00124 0.02043
Pb1 0.00352 0.00862 -0.00265
Pb2 -0.00996 -0.01615 -0.02273
Pb3 -0.00591 -0.02160 -0.01527
Pb4 0.04453 0.10737 0.00932

Pb4 moved by 0.00423 0.00019 0.01439; energy -118109.222707
C1 -0.00054 -0.00236 -0.00574
F1 -0.00583 0.00265 0.00617
F2 0.00046 -0.00130 -0.00194
F3 -0.00412 0.00205 0.00430
F4 -0.00014 -0.00258 -0.00313
F5 0.00196 0.00076 0.00164
F6 0.00436 0.00074 -0.00689
F7 -0.00151 0.00036 0.00112
F8 0.00045 0.00053 -0.00692
F9 -0.00299 0.00130 -0.00596
F10 0.00683 0.00660 0.00047
F11 0.00048 0.00032 -0.00150
F12 0.00020 0.00145 0.00261
F13 -0.00111 0.00149 -0.00126
F14 0.00122 -0.00388 0.00177
F15 -0.00220 0.00205 -0.00145
F16 0.01018 0.02872 0.01877
F17 0.00109 -0.00020 -0.00268
F18 0.00393 -0.00046 0.00437
F19 0.00806 0.00328 0.00575
F20 -0.00049 -0.00166 -0.00271
F21 -0.00152 0.00331 -0.00320
F22 -0.00090 -0.00100 -0.00098
F23 0.00015 -0.00126 0.00371
F24 -0.00848 -0.00278 0.00466
F25 0.00202 -0.01127 0.00290
F26 0.00127 -0.00174 0.00343
F27 -0.00023 0.00058 -0.00161
F28 -0.00002 0.00083 -0.00121
F29 -0.00031 -0.00042 -0.00555
F30 0.00020 0.00050 0.00144
F31 -0.00031 -0.00125 -0.01121
F32 -0.00013 0.00040 0.00133
F33 0.00116 0.00082 -0.01449
F34 0.00242 0.00080 0.00162
F35 0.00050 -0.00152 -0.00311
F36 0.00222 -0.00416 0.00958
Na1 -0.00354 0.00128 0.00263
Na2 0.00248 -0.00024 0.00332
Na3 0.00072 0.00043 0.00378
Na4 0.00127 -0.00198 0.00323
Si1 0.00116 0.00388 0.00665
Mn1 0.00218 -0.00271 0.04486
Se1 -0.01314 -0.01329 -0.00706
Pt1 0.00641 -0.00395 -0.02036
Pt2 -0.00519 -0.00460 0.03176
Pb1 -0.01245 -0.00057 0.00806
Pb2 0.01138 0.01331 0.02299
Pb3 0.00577 0.00768 0.00008
Pb4 -0.01535 -0.02107 -0.09399

Pb4 moved by -0.00423 -0.00019 -0.01439; energy -118109.222732
C1 -0.00117 -0.00394 0.01053
F1 0.00704 -0.00366 -0.00680
F2 -0.00045 0.00237 0.00295
F3 0.00460 -0.00299 -0.00504
F4 -0.00057 0.00199 0.00541
F5 -0.00047 0.00076 -0.00268
F6 -0.00493 -0.00203 0.00645
F7 0.00004 -0.00016 -0.00198
F8 0.00196 0.00081 0.00574
F9 0.00287 -0.00121 0.00500
F10 -0.00322 -0.00366 -0.00161
F11 -0.00235 0.00069 0.00023
F12 -0.00010 -0.00209 -0.00481
F13 -0.00006 0.00079 -0.00023
F14 -0.00054 0.00709 -0.00040
F15 -0.00101 0.00351 0.00138
F16 -0.00942 -0.02636 -0.01519
F17 -0.00003 0.00008 0.00297
F18 -0.00431 -0.00057 -0.00479
F19 -0.00874 -0.00471 -0.00527
F20 -0.00294 0.00205 0.00303
F21 -0.00029 -0.00328 0.00273
F22 -0.00186 -0.00134 0.00414
F23 0.00047 0.00179 -0.00245
F24 0.00697 0.00333 -0.00625
F25 -0.00007 0.01259 -0.00495
F26 0.00022 0.00186 -0.00413
F27 -0.00089 -0.00083 0.00289
F28 -0.00073 -0.00342 0.00112
F29 -0.00138 0.00322 0.00270
F30 0.00173 0.00302 -0.00505
F31 0.00143 0.00071 0.01214
F32 -0.00007 0.00096 -0.00095
F33 -0.00181 -0.00040 0.01094
F34 0.00085 0.00130 -0.00100
F35 -0.00144 -0.00112 0.00567
F36 -0.00109 0.00336 -0.00927
Na1 0.00265 -0.00214 -0.00092
Na2 -0.00188 0.00122 -0.00321
Na3 0.00000 -0.00053 -0.00305
Na4 0.00015 0.00078 -0.00338
Si1 0.00463 -0.00050 -0.01337
Mn1 -0.00007 -0.00120 -0.03940
Se1 0.00627 0.00777 0.01124
Pt1 -0.00920 0.00861 0.02109
Pt2 0.00830 0.00585 -0.02955
Pb1 0.00881 -0.00203 -0.00895
Pb2 -0.01160 -0.01315 -0.01986
Pb3 -0.00430 -0.01429 -0.00427
Pb4 0.01802 0.01899 0.09051
```

The force constants are Φ(iα, jβ) = −ΔF(jβ)/Δu(iα), with the forces at rest taken off. In the first cell the force on C1 changes by -0.78838 eV/Å along its shift, so its spring that way is 0.78838/0.015 = 52.559 eV/Å² from this one sense. The two senses are averaged, and symmetry supplies the other atoms.

An exact Φ is symmetric, and each row sums to zero over the atoms, since moving the whole crystal costs nothing. The raw one is asymmetric by 0.00096 eV/Å² in root mean square and 0.036 at most, and its sums miss zero by up to 0.002. Both faults were taken out. That repair, weighted by the masses and applied to a mode's eigenvector, measures the mode's noise, which is taken as no less than the root-mean-square asymmetry divided by the mode's mean mass, weighted by the squared displacements. For the lowest mode its size is 6.59e-05 eV/Å²/amu, which is worth 521.47 × √6.59e-05 = 4.2 cm⁻¹. A mode whose frequency is under its own noise can't be told from zero.

Each site's own block of Φ gives the springs that hold it when all other atoms stand still, and the frequencies at which it would rattle alone:

| Site | Atoms | Principal springs (eV/Å²) | Lone frequencies (cm⁻¹) |
| --- | --- | --- | --- |
| C1 | 1 | 50.40 53.44 54.42 | 1068 1100 1110 |
| F1 | 1 | 2.98 3.35 20.70 | 206 219 544 |
| F2 | 1 | 5.79 6.16 21.31 | 288 297 552 |
| F3 | 1 | 2.51 4.30 21.99 | 189 248 561 |
| F4 | 1 | 5.22 5.98 19.94 | 273 293 534 |
| F5 | 1 | 7.77 8.21 37.68 | 334 343 734 |
| F6 | 1 | 3.43 5.25 18.18 | 221 274 510 |
| F7 | 1 | 8.20 8.62 40.51 | 343 351 761 |
| F8 | 1 | 3.06 5.14 16.46 | 209 271 485 |
| F9 | 1 | 2.62 4.87 23.31 | 194 264 578 |
| F10 | 1 | 2.48 4.30 16.73 | 188 248 489 |
| F11 | 1 | 2.98 5.23 21.63 | 206 274 556 |
| F12 | 1 | 6.29 6.43 23.62 | 300 303 581 |
| F13 | 1 | 2.42 5.05 10.18 | 186 269 382 |
| F14 | 1 | 1.25 4.06 4.94 | 134 241 266 |
| F15 | 1 | 1.62 2.90 5.54 | 152 204 282 |
| F16 | 1 | 1.61 2.22 10.48 | 152 178 387 |
| F17 | 1 | 5.42 7.18 20.72 | 278 321 545 |
| F18 | 1 | 2.98 4.86 23.14 | 207 264 576 |
| F19 | 1 | 2.59 3.89 19.59 | 193 236 529 |
| F20 | 1 | 5.62 7.00 21.24 | 284 317 551 |
| F21 | 1 | 3.16 4.12 22.64 | 213 243 569 |
| F22 | 1 | 5.77 6.19 21.40 | 287 298 553 |
| F23 | 1 | 2.57 4.47 20.66 | 192 253 544 |
| F24 | 1 | 3.48 3.90 18.11 | 223 236 509 |
| F25 | 1 | 2.20 3.48 21.41 | 177 223 554 |
| F26 | 1 | 2.61 3.14 22.45 | 193 212 567 |
| F27 | 1 | 5.40 6.36 26.08 | 278 302 611 |
| F28 | 1 | 2.41 3.75 21.36 | 186 232 553 |
| F29 | 1 | 3.32 4.70 16.80 | 218 259 490 |
| F30 | 1 | 8.06 8.21 40.64 | 340 343 763 |
| F31 | 1 | 4.02 4.36 18.65 | 240 250 517 |
| F32 | 1 | 8.12 8.55 39.57 | 341 350 753 |
| F33 | 1 | 3.03 3.20 20.86 | 208 214 546 |
| F34 | 1 | 3.35 4.86 11.41 | 219 264 404 |
| F35 | 1 | 2.91 3.59 21.94 | 204 227 560 |
| F36 | 1 | 3.82 4.24 11.77 | 234 246 411 |
| Na1 | 1 | 1.47 2.45 3.88 | 132 170 214 |
| Na2 | 1 | 1.91 3.58 5.44 | 150 206 254 |
| Na3 | 1 | 2.11 2.48 3.95 | 158 171 216 |
| Na4 | 1 | 2.61 4.56 5.83 | 176 232 263 |
| Si1 | 1 | 35.37 37.92 42.93 | 585 606 645 |
| Mn1 | 1 | 38.21 42.17 43.10 | 435 457 462 |
| Se1 | 1 | 25.51 30.10 34.32 | 296 322 344 |
| Pt1 | 1 | 48.92 55.16 57.07 | 261 277 282 |
| Pt2 | 1 | 51.47 53.82 56.73 | 268 274 281 |
| Pb1 | 1 | 3.94 4.84 6.80 | 72 80 94 |
| Pb2 | 1 | 5.95 7.00 10.28 | 88 96 116 |
| Pb3 | 1 | 4.97 5.69 7.71 | 81 86 101 |
| Pb4 | 1 | 4.41 6.46 8.18 | 76 92 104 |

#### The modes

Dividing Φ by the square roots of the two masses gives the dynamical matrix, whose eigenvalues are the squared frequencies. Three are the crystal's rigid translations, which leaves 147 optical modes. The matrix was first split by the point group's representations, so that each mode has a label however close two frequencies lie. By symmetry the optical modes are 147A, allowed in both Raman and infrared spectra.

For the highest mode the eigenvalue is 5.6129 eV/Å²/amu, and 521.47 × √5.6129 = 1235.4 cm⁻¹. These are transverse frequencies, without the field of a long polar wave. The number of atoms that take part is the inverse of the sum of the squares of their shares of the kinetic energy.

| Mode | cm⁻¹ | THz | Symmetry | Allowed in | Atoms taking part | Kinetic energy and motion |
| --- | --- | --- | --- | --- | --- | --- |
| 1 | 28.8 | 0.86 | A | Raman and infrared | 9.8 | F 39%, Pt 34%, Pb 20% |
| 2 | 32.7 | 0.98 | A | Raman and infrared | 13.1 | F 40%, Pb 36% |
| 3 | 40.5 | 1.21 | A | Raman and infrared | 19.1 | F 47%, Pb 31% |
| 4 | 41.7 | 1.25 | A | Raman and infrared | 18.1 | F 45%, Pb 29% |
| 5 | 43.7 | 1.31 | A | Raman and infrared | 8.3 | Pb 46%, F 30%, Pt 19% |
| 6 | 45.3 | 1.36 | A | Raman and infrared | 15.6 | F 57%, Pb 25% |
| 7 | 46.1 | 1.38 | A | Raman and infrared | 9.2 | F 51%, Pb 35% |
| 8 | 49.7 | 1.49 | A | Raman and infrared | 13.6 | Pb 41%, F 41% |
| 9 | 53.8 | 1.61 | A | Raman and infrared | 25.6 | F 60%, Pb 21% |
| 10 | 56.3 | 1.69 | A | Raman and infrared | 18.2 | F 45%, Pb 34% |
| 11 | 57.9 | 1.73 | A | Raman and infrared | 7.8 | Pb 54%, F 33% |
| 12 | 59.7 | 1.79 | A | Raman and infrared | 16.7 | F 46%, Pb 33% |
| 13 | 62.3 | 1.87 | A | Raman and infrared | 8.5 | Pb 45%, F 42% |
| 14 | 63.6 | 1.91 | A | Raman and infrared | 17.7 | F 57%, Pb 26% |
| 15 | 66.1 | 1.98 | A | Raman and infrared | 21.2 | F 51%, Pb 28% |
| 16 | 68.2 | 2.04 | A | Raman and infrared | 19.4 | F 59%, Pb 25% |
| 17 | 69.6 | 2.09 | A | Raman and infrared | 19.6 | F 61%, Pb 28% |
| 18 | 71.6 | 2.15 | A | Raman and infrared | 21.2 | F 54%, Pb 26% |
| 19 | 73.7 | 2.21 | A | Raman and infrared | 17.5 | F 55%, Pb 33% |
| 20 | 74.2 | 2.22 | A | Raman and infrared | 19.0 | F 59%, Pb 18% |
| 21 | 77.4 | 2.32 | A | Raman and infrared | 16.3 | F 54%, Pb 33% |
| 22 | 79.4 | 2.38 | A | Raman and infrared | 23.3 | F 70% |
| 23 | 82.9 | 2.49 | A | Raman and infrared | 28.6 | F 63%, Pb 16% |
| 24 | 84.9 | 2.55 | A | Raman and infrared | 23.1 | F 51%, Pb 27% |
| 25 | 87.4 | 2.62 | A | Raman and infrared | 19.4 | F 53%, Pb 31% |
| 26 | 89.1 | 2.67 | A | Raman and infrared | 17.9 | F 67%, Pb 16% |
| 27 | 91.1 | 2.73 | A | Raman and infrared | 28.0 | F 68% |
| 28 | 92.9 | 2.78 | A | Raman and infrared | 25.1 | F 66%, Pb 16% |
| 29 | 96.0 | 2.88 | A | Raman and infrared | 8.7 | F 74% |
| 30 | 96.8 | 2.90 | A | Raman and infrared | 23.6 | F 54%, Pb 21% |
| 31 | 98.3 | 2.95 | A | Raman and infrared | 12.5 | F 49%, Pb 32% |
| 32 | 100.7 | 3.02 | A | Raman and infrared | 15.8 | F 69%, Pb 20% |
| 33 | 103.4 | 3.10 | A | Raman and infrared | 27.4 | F 70% |
| 34 | 108.3 | 3.25 | A | Raman and infrared | 22.3 | F 59%, Pb 15% |
| 35 | 110.4 | 3.31 | A | Raman and infrared | 12.4 | F 70%, Pb 21% |
| 36 | 111.1 | 3.33 | A | Raman and infrared | 19.4 | F 57% |
| 37 | 112.8 | 3.38 | A | Raman and infrared | 27.3 | F 69% |
| 38 | 116.6 | 3.50 | A | Raman and infrared | 26.1 | F 69% |
| 39 | 121.2 | 3.63 | A | Raman and infrared | 28.2 | F 73% |
| 40 | 123.0 | 3.69 | A | Raman and infrared | 17.4 | F 70%, Na 17% |
| 41 | 123.3 | 3.70 | A | Raman and infrared | 16.2 | F 77% |
| 42 | 127.4 | 3.82 | A | Raman and infrared | 15.7 | F 71% |
| 43 | 133.7 | 4.01 | A | Raman and infrared | 26.0 | F 75% |
| 44 | 135.0 | 4.05 | A | Raman and infrared | 16.3 | F 79% |
| 45 | 138.6 | 4.16 | A | Raman and infrared | 11.6 | F 81% |
| 46 | 141.6 | 4.25 | A | Raman and infrared | 18.9 | F 77%, Na 17% |
| 47 | 146.5 | 4.39 | A | Raman and infrared | 20.5 | F 79% |
| 48 | 150.8 | 4.52 | A | Raman and infrared | 4.5 | F 71%, Na 23% |
| 49 | 152.5 | 4.57 | A | Raman and infrared | 14.6 | F 55%, Na 27% |
| 50 | 155.9 | 4.67 | A | Raman and infrared | 7.1 | F 50%, Na 43% |
| 51 | 159.1 | 4.77 | A | Raman and infrared | 4.0 | Na 56%, F 40% |
| 52 | 162.9 | 4.88 | A | Raman and infrared | 6.2 | F 55%, Na 40% |
| 53 | 168.5 | 5.05 | A | Raman and infrared | 6.4 | Na 54%, F 41% |
| 54 | 176.1 | 5.28 | A | Raman and infrared | 6.5 | Na 51%, F 43% |
| 55 | 180.7 | 5.42 | A | Raman and infrared | 5.7 | F 88% |
| 56 | 182.8 | 5.48 | A | Raman and infrared | 10.4 | F 88% |
| 57 | 190.6 | 5.71 | A | Raman and infrared | 7.4 | F 66%, Na 24% |
| 58 | 194.4 | 5.83 | A | Raman and infrared | 8.8 | F 52%, Na 39% |
| 59 | 199.2 | 5.97 | A | Raman and infrared | 12.7 | F 76%, Na 22% |
| 60 | 201.1 | 6.03 | A | Raman and infrared | 13.0 | F 75%, Na 22% |
| 61 | 201.8 | 6.05 | A | Raman and infrared | 6.5 | Na 52%, F 45% |
| 62 | 209.1 | 6.27 | A | Raman and infrared | 11.3 | F 89% |
| 63 | 211.9 | 6.35 | A | Raman and infrared | 8.5 | Na 48%, F 48% |
| 64 | 214.7 | 6.44 | A | Raman and infrared | 10.2 | F 65%, Na 32% |
| 65 | 218.8 | 6.56 | A | Raman and infrared | 10.2 | F 78%, Na 17% |
| 66 | 222.2 | 6.66 | A | Raman and infrared | 11.8 | F 65%, Na 32% |
| 67 | 223.6 | 6.70 | A | Raman and infrared | 14.1 | F 75%, Na 24% |
| 68 | 228.1 | 6.84 | A | Raman and infrared | 16.2 | F 80%, Na 18% |
| 69 | 229.8 | 6.89 | A | Raman and infrared | 13.4 | F 91% |
| 70 | 233.4 | 7.00 | A | Raman and infrared | 11.8 | F 93% |
| 71 | 233.8 | 7.01 | A | Raman and infrared | 11.4 | F 82% |
| 72 | 236.3 | 7.08 | A | Raman and infrared | 13.8 | F 76%, Na 22% |
| 73 | 236.6 | 7.09 | A | Raman and infrared | 11.9 | F 90% |
| 74 | 240.9 | 7.22 | A | Raman and infrared | 14.4 | F 85% |
| 75 | 243.2 | 7.29 | A | Raman and infrared | 19.8 | F 84% |
| 76 | 247.5 | 7.42 | A | Raman and infrared | 16.9 | F 87% |
| 77 | 250.0 | 7.49 | A | Raman and infrared | 23.5 | F 90% |
| 78 | 254.0 | 7.61 | A | Raman and infrared | 5.6 | F 88% |
| 79 | 256.0 | 7.67 | A | Raman and infrared | 15.0 | F 80% |
| 80 | 256.4 | 7.69 | A | Raman and infrared | 9.4 | F 92% |
| 81 | 259.9 | 7.79 | A | Raman and infrared | 13.2 | F 81%, Na 15% |
| 82 | 266.4 | 7.99 | A | Raman and infrared | 8.4 | F 86% |
| 83 | 269.5 | 8.08 | A | Raman and infrared | 11.1 | F 85% |
| 84 | 272.8 | 8.18 | A | Raman and infrared | 6.7 | F 87% |
| 85 | 274.5 | 8.23 | A | Raman and infrared | 5.9 | F 96% |
| 86 | 280.5 | 8.41 | A | Raman and infrared | 13.4 | F 86% |
| 87 | 285.1 | 8.55 | A | Raman and infrared | 11.6 | F 93% |
| 88 | 287.2 | 8.61 | A | Raman and infrared | 16.9 | F 85% |
| 89 | 289.6 | 8.68 | A | Raman and infrared | 15.6 | F 88% |
| 90 | 291.6 | 8.74 | A | Raman and infrared | 12.2 | F 92% |
| 91 | 299.2 | 8.97 | A | Raman and infrared | 9.1 | F 94% |
| 92 | 303.1 | 9.09 | A | Raman and infrared | 20.1 | F 85% |
| 93 | 308.8 | 9.26 | A | Raman and infrared | 15.8 | F 81% |
| 94 | 310.8 | 9.32 | A | Raman and infrared | 17.2 | F 89% |
| 95 | 316.8 | 9.50 | A | Raman and infrared | 14.5 | F 86% |
| 96 | 326.6 | 9.79 | A | Raman and infrared | 15.7 | F 75% |
| 97 | 327.1 | 9.81 | A | Raman and infrared | 15.3 | F 78% |
| 98 | 336.4 | 10.09 | A | Raman and infrared | 14.2 | F 79% |
| 99 | 344.5 | 10.33 | A | Raman and infrared | 8.3 | F 77%, Mn 17% |
| 100 | 352.7 | 10.57 | A | Raman and infrared | 6.9 | F 85% |
| 101 | 376.0 | 11.27 | A | Raman and infrared | 5.0 | F 87% |
| 102 | 388.1 | 11.63 | A | Raman and infrared | 7.3 | F 95% |
| 103 | 388.5 | 11.65 | A | Raman and infrared | 6.2 | F 93% |
| 104 | 389.5 | 11.68 | A | Raman and infrared | 8.4 | F 97% |
| 105 | 395.1 | 11.85 | A | Raman and infrared | 8.3 | F 99% |
| 106 | 399.4 | 11.97 | A | Raman and infrared | 8.9 | F 93% |
| 107 | 412.8 | 12.37 | A | Raman and infrared | 7.4 | F 89%; stretches Se–F |
| 108 | 425.3 | 12.75 | A | Raman and infrared | 5.5 | F 96%; bends CF₄ groups |
| 109 | 433.0 | 12.98 | A | Raman and infrared | 9.6 | F 82%; stretches Se–F |
| 110 | 437.3 | 13.11 | A | Raman and infrared | 5.2 | F 98%; bends CF₄ groups |
| 111 | 460.1 | 13.79 | A | Raman and infrared | 5.7 | F 84%; stretches Se–F |
| 112 | 466.5 | 13.98 | A | Raman and infrared | 8.1 | F 78%, Si 19% |
| 113 | 473.8 | 14.20 | A | Raman and infrared | 6.9 | F 80%, Si 17% |
| 114 | 490.1 | 14.69 | A | Raman and infrared | 3.9 | F 97% |
| 115 | 501.1 | 15.02 | A | Raman and infrared | 8.0 | F 92% |
| 116 | 503.5 | 15.09 | A | Raman and infrared | 10.9 | F 84% |
| 117 | 507.6 | 15.22 | A | Raman and infrared | 8.9 | F 98% |
| 118 | 513.3 | 15.39 | A | Raman and infrared | 8.8 | F 96% |
| 119 | 534.6 | 16.03 | A | Raman and infrared | 2.5 | F 86%; stretches Se–F |
| 120 | 547.1 | 16.40 | A | Raman and infrared | 1.7 | F 88% |
| 121 | 554.4 | 16.62 | A | Raman and infrared | 5.5 | F 81%, Pt 18% |
| 122 | 568.5 | 17.04 | A | Raman and infrared | 2.5 | F 91% |
| 123 | 569.6 | 17.07 | A | Raman and infrared | 7.5 | F 93% |
| 124 | 573.1 | 17.18 | A | Raman and infrared | 4.5 | F 86% |
| 125 | 577.9 | 17.33 | A | Raman and infrared | 7.2 | F 91% |
| 126 | 578.2 | 17.33 | A | Raman and infrared | 2.6 | F 88% |
| 127 | 583.7 | 17.50 | A | Raman and infrared | 4.7 | F 91% |
| 128 | 587.9 | 17.62 | A | Raman and infrared | 4.5 | F 93% |
| 129 | 591.7 | 17.74 | A | Raman and infrared | 4.4 | F 90% |
| 130 | 596.2 | 17.87 | A | Raman and infrared | 2.9 | F 91% |
| 131 | 606.1 | 18.17 | A | Raman and infrared | 8.3 | F 79%, Mn 18% |
| 132 | 606.2 | 18.17 | A | Raman and infrared | 3.4 | F 86% |
| 133 | 611.0 | 18.32 | A | Raman and infrared | 4.6 | F 93%; bends CF₄ groups |
| 134 | 612.3 | 18.36 | A | Raman and infrared | 2.8 | F 88% |
| 135 | 619.0 | 18.56 | A | Raman and infrared | 4.5 | F 92%; bends CF₄ groups |
| 136 | 625.0 | 18.74 | A | Raman and infrared | 4.5 | F 93%; bends CF₄ groups |
| 137 | 635.3 | 19.05 | A | Raman and infrared | 3.8 | F 59%, Mn 39% |
| 138 | 651.4 | 19.53 | A | Raman and infrared | 4.5 | F 73%, Mn 15%; stretches Se–F |
| 139 | 668.1 | 20.03 | A | Raman and infrared | 5.8 | F 73%, Mn 19% |
| 140 | 672.8 | 20.17 | A | Raman and infrared | 7.1 | F 95%; stretches Si–F |
| 141 | 706.7 | 21.19 | A | Raman and infrared | 2.7 | Si 57%, F 42%; stretches Si–F |
| 142 | 724.2 | 21.71 | A | Raman and infrared | 2.7 | Si 57%, F 41%; stretches Si–F |
| 143 | 797.8 | 23.92 | A | Raman and infrared | 2.3 | Si 56%, F 44%; stretches Si–F |
| 144 | 899.0 | 26.95 | A | Raman and infrared | 4.0 | F 100%; stretches C–F symmetrically |
| 145 | 1186.4 | 35.57 | A | Raman and infrared | 1.6 | C 79%, F 21%; stretches C–F out of phase |
| 146 | 1224.0 | 36.69 | A | Raman and infrared | 1.6 | C 79%, F 21%; stretches C–F out of phase |
| 147 | 1235.4 | 37.04 | A | Raman and infrared | 1.6 | C 79%, F 21%; stretches C–F out of phase |

The eigenvectors of the lowest and highest modes follow, weighted by mass and of unit length, with one partner of any degenerate set:

| Atom | 29 cm⁻¹ (A) | 33 cm⁻¹ (A) | 40 cm⁻¹ (A) | 1224 cm⁻¹ (A) | 1235 cm⁻¹ (A) |
| --- | --- | --- | --- | --- | --- |
| C1 | -0.071 -0.011 -0.053 | 0.078 -0.043 -0.059 | -0.092 0.046 0.084 | 0.189 -0.853 0.160 | 0.559 -0.003 -0.688 |
| F1 | 0.073 -0.087 0.049 | -0.008 -0.027 0.040 | 0.067 -0.006 0.022 | 0.000 -0.004 -0.003 | 0.000 0.002 0.003 |
| F2 | -0.022 0.029 -0.031 | 0.000 0.029 -0.042 | -0.060 -0.015 0.126 | 0.002 0.004 0.006 | -0.005 -0.004 -0.012 |
| F3 | 0.053 -0.154 0.089 | -0.023 -0.001 0.020 | 0.008 0.022 -0.021 | 0.001 -0.003 -0.002 | 0.001 0.002 0.002 |
| F4 | -0.036 0.018 -0.021 | 0.010 0.034 -0.044 | 0.063 -0.007 0.064 | 0.003 0.004 0.003 | -0.001 -0.002 -0.005 |
| F5 | -0.064 -0.002 -0.095 | 0.127 -0.061 -0.106 | -0.145 0.136 0.119 | -0.039 0.062 -0.037 | -0.024 0.004 0.070 |
| F6 | -0.017 0.063 -0.011 | -0.122 0.078 0.007 | 0.006 -0.024 -0.039 | -0.002 -0.002 0.004 | 0.001 0.000 -0.002 |
| F7 | -0.073 0.007 -0.051 | 0.131 0.001 -0.064 | -0.168 -0.012 0.076 | -0.171 0.161 0.040 | -0.243 0.115 0.120 |
| F8 | -0.001 0.015 0.003 | -0.114 -0.010 -0.009 | -0.004 0.012 -0.026 | -0.001 -0.002 0.001 | 0.001 0.001 -0.001 |
| F9 | 0.019 0.061 0.030 | -0.084 0.032 0.007 | -0.043 -0.097 -0.094 | 0.001 -0.001 0.001 | -0.001 0.000 -0.002 |
| F10 | -0.087 -0.025 -0.044 | 0.019 0.052 0.070 | -0.041 -0.096 0.008 | 0.009 0.005 -0.004 | 0.009 -0.001 -0.001 |
| F11 | 0.020 0.074 0.046 | -0.106 -0.017 0.051 | -0.026 -0.006 -0.040 | 0.003 -0.005 0.001 | 0.000 0.001 0.000 |
| F12 | -0.120 -0.020 -0.026 | 0.112 0.030 0.013 | -0.195 -0.045 0.057 | -0.001 0.004 0.000 | 0.007 -0.003 0.000 |
| F13 | -0.100 -0.013 -0.030 | 0.024 0.024 0.022 | -0.132 -0.014 0.044 | -0.003 0.004 -0.001 | 0.005 -0.003 -0.001 |
| F14 | -0.017 -0.003 -0.027 | 0.106 -0.005 0.019 | 0.026 -0.010 0.030 | 0.007 0.000 0.001 | 0.002 0.004 0.003 |
| F15 | -0.049 0.029 -0.044 | 0.111 0.038 0.008 | 0.001 0.000 0.061 | -0.006 0.004 0.004 | 0.003 0.006 -0.006 |
| F16 | 0.115 -0.005 -0.054 | 0.020 -0.024 -0.034 | 0.068 0.029 -0.107 | 0.001 -0.007 0.002 | -0.002 0.002 0.003 |
| F17 | -0.033 0.021 -0.035 | 0.009 0.049 -0.055 | 0.016 0.054 0.113 | 0.000 0.001 0.001 | 0.003 -0.001 -0.006 |
| F18 | 0.062 -0.153 0.145 | -0.009 -0.082 0.110 | 0.034 -0.011 0.061 | -0.006 -0.008 -0.002 | 0.004 0.008 0.004 |
| F19 | 0.070 -0.072 -0.011 | -0.015 0.042 -0.050 | 0.049 0.022 -0.045 | -0.002 -0.005 -0.002 | 0.003 0.002 0.002 |
| F20 | -0.028 0.017 -0.015 | 0.004 0.012 -0.029 | -0.015 -0.069 0.078 | 0.000 0.002 0.001 | -0.002 0.000 -0.003 |
| F21 | -0.032 0.028 0.007 | -0.159 0.019 0.038 | 0.021 0.000 -0.010 | 0.000 -0.001 0.000 | 0.000 0.000 -0.002 |
| F22 | -0.040 0.014 -0.027 | -0.017 0.036 -0.037 | -0.025 0.018 0.123 | 0.000 0.001 0.002 | 0.000 0.001 -0.006 |
| F23 | 0.144 -0.082 0.112 | 0.078 0.004 0.038 | 0.084 0.001 0.000 | 0.000 -0.003 0.001 | 0.002 -0.002 0.003 |
| F24 | 0.004 0.018 -0.007 | -0.109 0.004 -0.007 | 0.036 -0.019 -0.042 | 0.000 -0.001 0.001 | 0.000 -0.001 -0.001 |
| F25 | 0.013 0.030 0.045 | -0.127 0.019 0.021 | -0.047 -0.016 -0.069 | 0.001 -0.004 -0.003 | 0.000 -0.004 -0.002 |
| F26 | -0.021 -0.170 0.035 | -0.133 -0.042 0.027 | -0.014 0.002 0.020 | -0.001 -0.007 0.001 | 0.000 -0.001 0.001 |
| F27 | -0.019 0.028 -0.016 | 0.028 0.022 -0.055 | 0.019 -0.031 0.071 | 0.000 0.003 -0.001 | -0.001 0.001 -0.006 |
| F28 | -0.003 0.072 0.064 | -0.028 -0.011 0.017 | -0.050 -0.054 -0.088 | 0.001 -0.002 -0.003 | 0.001 -0.005 -0.004 |
| F29 | 0.008 0.035 -0.041 | -0.091 0.033 -0.036 | -0.017 -0.011 -0.055 | 0.000 -0.003 0.001 | 0.000 0.002 -0.001 |
| F30 | -0.118 -0.052 -0.091 | 0.085 -0.105 -0.103 | -0.137 0.064 0.105 | 0.032 0.121 -0.144 | -0.128 -0.104 0.295 |
| F31 | -0.013 0.052 -0.007 | -0.116 0.049 -0.006 | -0.028 -0.004 -0.019 | -0.001 -0.001 0.003 | 0.000 0.000 -0.003 |
| F32 | -0.107 -0.016 -0.028 | 0.042 -0.049 -0.029 | -0.027 0.038 0.122 | 0.035 0.330 0.023 | -0.043 -0.005 0.053 |
| F33 | 0.021 0.093 0.054 | -0.085 -0.003 0.030 | -0.029 -0.089 -0.064 | 0.000 -0.001 -0.001 | 0.001 0.001 -0.005 |
| F34 | -0.112 0.019 -0.022 | 0.070 -0.049 -0.051 | -0.180 0.126 0.080 | 0.009 0.009 0.004 | 0.000 0.002 0.004 |
| F35 | 0.028 0.068 0.027 | -0.171 0.020 0.020 | -0.023 -0.064 -0.034 | 0.001 -0.003 0.000 | -0.001 -0.002 -0.001 |
| F36 | -0.082 0.003 -0.029 | 0.055 -0.020 -0.029 | -0.042 0.054 0.035 | -0.006 0.004 -0.005 | 0.005 -0.001 0.009 |
| Na1 | -0.030 0.042 0.015 | -0.062 0.006 0.053 | -0.062 0.049 0.036 | 0.003 0.004 -0.005 | -0.005 -0.008 0.009 |
| Na2 | 0.047 0.033 0.064 | -0.106 0.037 -0.015 | -0.011 -0.016 -0.018 | 0.001 0.001 0.000 | 0.001 0.001 0.000 |
| Na3 | -0.013 0.038 0.029 | -0.135 0.008 0.040 | -0.025 -0.042 0.001 | 0.000 0.001 0.001 | 0.000 0.001 0.002 |
| Na4 | -0.036 0.006 -0.039 | 0.013 -0.003 0.029 | 0.002 0.027 0.040 | 0.000 -0.002 -0.001 | -0.001 0.000 0.005 |
| Si1 | -0.033 0.024 -0.030 | 0.009 0.042 -0.055 | 0.003 -0.011 0.114 | -0.002 -0.010 -0.007 | 0.002 0.004 0.022 |
| Mn1 | -0.015 0.056 -0.015 | -0.210 0.047 -0.022 | -0.002 -0.006 -0.060 | 0.002 0.003 -0.003 | -0.001 -0.001 0.004 |
| Se1 | -0.213 -0.001 -0.075 | 0.068 -0.003 0.003 | -0.201 0.060 0.089 | -0.004 -0.012 0.004 | -0.011 0.003 -0.003 |
| Pt1 | 0.227 -0.402 0.228 | -0.047 -0.055 0.111 | 0.139 0.011 0.031 | 0.002 0.006 0.001 | -0.002 -0.001 -0.003 |
| Pt2 | 0.055 0.217 0.150 | -0.321 0.003 0.087 | -0.120 -0.184 -0.221 | -0.001 0.002 0.001 | 0.000 0.002 0.003 |
| Pb1 | -0.055 0.113 -0.110 | 0.372 -0.003 0.035 | 0.310 0.010 -0.016 | -0.001 0.005 -0.006 | 0.001 -0.002 0.000 |
| Pb2 | 0.027 0.036 -0.059 | -0.167 -0.020 -0.040 | -0.102 0.067 -0.191 | -0.001 0.001 -0.002 | 0.001 -0.001 0.001 |
| Pb3 | -0.174 0.097 -0.167 | 0.414 0.072 -0.077 | 0.084 0.017 0.295 | -0.002 -0.004 0.000 | -0.005 -0.002 0.001 |
| Pb4 | 0.279 -0.122 0.041 | 0.026 -0.080 -0.032 | 0.154 0.063 -0.210 | 0.000 0.004 0.001 | 0.000 0.000 -0.002 |

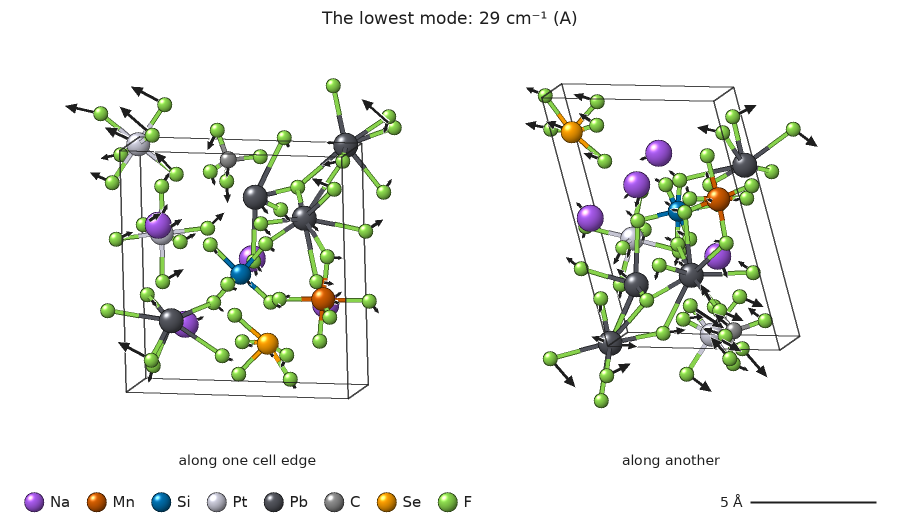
The lowest mode of ordering F3-1 (P1), at 29 cm⁻¹ (A). Its kinetic energy and motion: F 39%, Pt 34%, Pb 20%. The arrows give the atoms' displacements, much enlarged and seen along two edges of the cell. Those under 15% of the largest are left out.

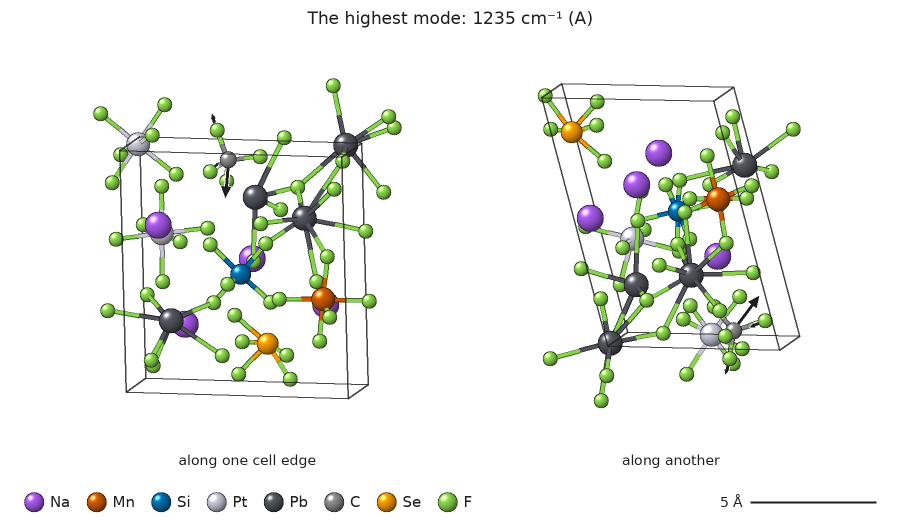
The highest mode of ordering F3-1 (P1), at 1235 cm⁻¹ (A). Its kinetic energy and motion: C 79%, F 21%; stretches C–F out of phase. The arrows give the atoms' displacements, much enlarged and seen along two edges of the cell. Those under 15% of the largest are left out.

#### Convergence and error bars

To test the settings, a mode was frozen in, by 0.03 Å for the atom that moves most, in both senses. The table has its normal coordinate Q in Å √amu, and the returned forces projected on it, in eV/(Å √amu). The frequency is 521.47 times the root of (F₋ − F₊)/2Q.

| Mode | k-mesh | Cutoff (eV) | Q | F₊ | F₋ | cm⁻¹ |
| --- | --- | --- | --- | --- | --- | --- |
| 74 cm⁻¹ (A) | 4×3×3 | 500 | 0.50933 | -0.009958 | 0.010462 | 73.83 |
| 74 cm⁻¹ (A) | 5×4×4 | 500 | 0.50933 | -0.009958 | 0.010462 | 73.83 |
| 74 cm⁻¹ (A) | 4×3×3 | 650 | 0.50933 | -0.009981 | 0.010483 | 73.91 |
| 1235 cm⁻¹ (A) | 4×3×3 | 500 | 0.11722 | -0.645056 | 0.677997 | 1238.82 |
| 1235 cm⁻¹ (A) | 5×4×4 | 500 | 0.11722 | -0.645050 | 0.678004 | 1238.82 |
| 1235 cm⁻¹ (A) | 4×3×3 | 650 | 0.11722 | -0.645964 | 0.678690 | 1239.57 |

So the mode at 74 cm⁻¹ (A) moves by 0.00 for the finer mesh, 0.08 for the higher cutoff, 0.09 for freezing the mode in place of single atoms and 0.27 for the noise in the force constants, which add in quadrature to ±0.3 cm⁻¹.

So the mode at 1235 cm⁻¹ (A) moves by 0.00 for the finer mesh, 0.75 for the higher cutoff, 3.37 for freezing the mode in place of single atoms and 0.10 for the noise in the force constants, which add in quadrature to ±3.5 cm⁻¹.

A frozen mode moves its atoms further than the force constants' step does, so in a stiff bond the change from freezing it is largely that longer step's anharmonicity, and overstates the error.

The error bars are numerical, and rounded up. They leave out the functional's own error, which is usually the larger, and all effects of temperature.

#### Against the learned potential

The search for structures calculated the same modes in its learned interatomic potential, which is neither PET-MAD nor PET-OMat, and returned the frequencies in the last column.

| Place | DFT (cm⁻¹) | Potential (cm⁻¹) |
| --- | --- | --- |
| 1 | 29 | 28 |
| 2 | 33 | 29 |
| 3 | 40 | 37 |
| 4 | 42 | 39 |
| 5 | 44 | 41 |
| 6 | 45 | 43 |
| 7 | 46 | 46 |
| 8 | 50 | 46 |
| 9 | 54 | 50 |
| 10 | 56 | 54 |
| 11 | 58 | 56 |
| 12 | 60 | 58 |
| 13 | 62 | 58 |
| 14 | 64 | 59 |
| 15 | 66 | 62 |
| 16 | 68 | 64 |
| 17 | 70 | 66 |
| 18 | 72 | 67 |
| 19 | 74 | 69 |
| 20 | 74 | 72 |
| 21 | 77 | 73 |
| 22 | 79 | 76 |
| 23 | 83 | 79 |
| 24 | 85 | 82 |
| 25 | 87 | 83 |
| 26 | 89 | 85 |
| 27 | 91 | 86 |
| 28 | 93 | 89 |
| 29 | 96 | 90 |
| 30 | 97 | 94 |
| 31 | 98 | 94 |
| 32 | 101 | 96 |
| 33 | 103 | 99 |
| 34 | 108 | 103 |
| 35 | 110 | 105 |
| 36 | 111 | 107 |
| 37 | 113 | 109 |
| 38 | 117 | 114 |
| 39 | 121 | 116 |
| 40 | 123 | 121 |
| 41 | 123 | 122 |
| 42 | 127 | 125 |
| 43 | 134 | 129 |
| 44 | 135 | 132 |
| 45 | 139 | 139 |
| 46 | 142 | 140 |
| 47 | 146 | 140 |
| 48 | 151 | 151 |
| 49 | 153 | 153 |
| 50 | 156 | 157 |
| 51 | 159 | 158 |
| 52 | 163 | 161 |
| 53 | 168 | 163 |
| 54 | 176 | 175 |
| 55 | 181 | 185 |
| 56 | 183 | 189 |
| 57 | 191 | 192 |
| 58 | 194 | 193 |
| 59 | 199 | 197 |
| 60 | 201 | 200 |
| 61 | 202 | 202 |
| 62 | 209 | 209 |
| 63 | 212 | 213 |
| 64 | 215 | 217 |
| 65 | 219 | 218 |
| 66 | 222 | 222 |
| 67 | 224 | 224 |
| 68 | 228 | 226 |
| 69 | 230 | 232 |
| 70 | 233 | 234 |
| 71 | 234 | 235 |
| 72 | 236 | 237 |
| 73 | 237 | 238 |
| 74 | 241 | 245 |
| 75 | 243 | 249 |
| 76 | 248 | 252 |
| 77 | 250 | 253 |
| 78 | 254 | 256 |
| 79 | 256 | 259 |
| 80 | 256 | 260 |
| 81 | 260 | 262 |
| 82 | 266 | 271 |
| 83 | 270 | 273 |
| 84 | 273 | 276 |
| 85 | 274 | 278 |
| 86 | 280 | 281 |
| 87 | 285 | 286 |
| 88 | 287 | 290 |
| 89 | 290 | 292 |
| 90 | 292 | 299 |
| 91 | 299 | 303 |
| 92 | 303 | 306 |
| 93 | 309 | 313 |
| 94 | 311 | 317 |
| 95 | 317 | 322 |
| 96 | 327 | 329 |
| 97 | 327 | 334 |
| 98 | 336 | 348 |
| 99 | 344 | 353 |
| 100 | 353 | 363 |
| 101 | 376 | 384 |
| 102 | 388 | 397 |
| 103 | 389 | 398 |
| 104 | 390 | 404 |
| 105 | 395 | 410 |
| 106 | 399 | 413 |
| 107 | 413 | 430 |
| 108 | 425 | 437 |
| 109 | 433 | 442 |
| 110 | 437 | 445 |
| 111 | 460 | 475 |
| 112 | 466 | 481 |
| 113 | 474 | 482 |
| 114 | 490 | 492 |
| 115 | 501 | 510 |
| 116 | 503 | 512 |
| 117 | 508 | 517 |
| 118 | 513 | 522 |
| 119 | 535 | 563 |
| 120 | 547 | 567 |
| 121 | 554 | 571 |
| 122 | 568 | 581 |
| 123 | 570 | 589 |
| 124 | 573 | 592 |
| 125 | 578 | 595 |
| 126 | 578 | 597 |
| 127 | 584 | 600 |
| 128 | 588 | 604 |
| 129 | 592 | 606 |
| 130 | 596 | 613 |
| 131 | 606 | 615 |
| 132 | 606 | 624 |
| 133 | 611 | 629 |
| 134 | 612 | 629 |
| 135 | 619 | 636 |
| 136 | 625 | 638 |
| 137 | 635 | 640 |
| 138 | 651 | 668 |
| 139 | 668 | 684 |
| 140 | 673 | 701 |
| 141 | 707 | 720 |
| 142 | 724 | 737 |
| 143 | 798 | 821 |
| 144 | 899 | 921 |
| 145 | 1186 | 1255 |
| 146 | 1224 | 1290 |
| 147 | 1235 | 1294 |

Paired in order of frequency, the learned potential's 147 optical modes differ from DFT's by 13 cm⁻¹ in root mean square, and by 69 at most. Above 100 cm⁻¹ the potential is 1.5% higher at the median. Its lowest is 28 cm⁻¹ and its highest 1294. Each method is on its own relaxed cell.

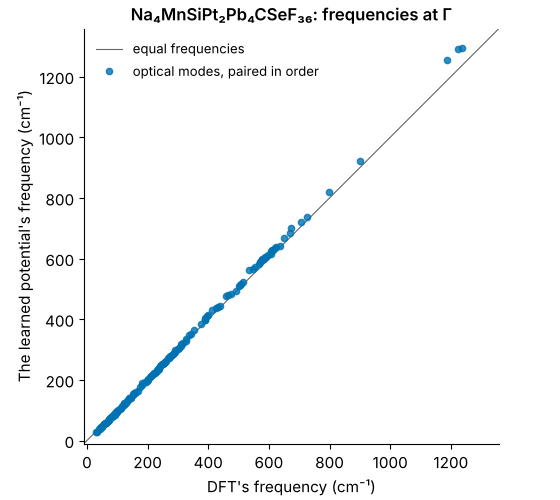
The optical frequencies at Γ of ordering F3-1 (P1), in the learned potential against DFT, paired in order of frequency and not by symmetry. An imaginary frequency is drawn as negative.

### Ordering F3-5 (P1)

#### The relaxed cell

A calculation with spin can converge on a state that isn't the lowest. With a U, here 5.5 eV on Mn and 3.33 eV on Pt, several fillings of a partly filled shell can each be self-consistent too. So a single point in r²SCAN+rVV10+U came before the relaxation, on a coarse k-mesh and with scf.lower_state_search set to standard. At that setting our DFT code can try other magnetic orders of the same cell and keep a lower one. It doesn't always try any, and no setting proves that a state is the lowest.

That run ended at an energy of -118109.1538 eV, with a net moment of -3.00 μB in its cell. The relaxed cell has a net moment of -3.00 μB, with only one atom with 0.3 μB or more (2.70 μB on Mn). The table has each atom that was given a starting moment or ended either run with at least 0.3 μB. These moments needn't add up to the cell's.

| Atom | Start (μB) | After the single point (μB) | Relaxed (μB) |
|---|---:|---:|---:|
| Mn1 | -2.74 | -2.66 | -2.70 |

Frequencies are curvatures of the energy at its minimum, and a low one moves a lot with a small error in the structure. So the cell and the atoms were relaxed again with the settings that give the forces: r²SCAN+rVV10 with a Hubbard U of 5.5 eV on Mn and 3.33 eV on Pt in our DFT code, with projector-augmented waves up to 500 eV and a mesh of 4×3×3 k-points through Γ. All the runs here are without spin–orbit coupling. Our DFT code's steps follow, between which the energy can also shift slightly as the basis follows the cell. The aim was forces under 0.004 eV/Å and stresses under 0.01 GPa.

| Step | Energy above the lowest (meV/atom) | Largest force component (eV/Å) | Pressure (GPa) |
| --- | --- | --- | --- |
| 1 | 0.259 | 0.2777 | 0.090 |
| 2 | 0.074 | 0.1403 | 0.123 |
| 3 | 0.030 | 0.0172 | -0.016 |
| 4 | 0.019 | 0.0165 | 0.000 |
| 5 | 0.014 | 0.0080 | 0.003 |
| 6 | 0.009 | 0.0273 | -0.001 |
| 7 | 0.006 | 0.0059 | 0.002 |
| 8 | 0.006 | 0.0052 | 0.001 |
| 9 | 0.006 | 0.0039 | 0.000 |
| 10 | 0.000 | 0.0039 | 0.000 |

The volume went from 13.947 to 13.956 Å³ per atom. The total energy at rest is -2362.1833 eV per atom, which compares only with runs of the same build and settings and the same U. The space group is P1 and the point group 1. The gap on this mesh is 2.22 eV. The primitive cell that it returned, averaged over that symmetry, has these vectors, as rows in Å. They fix the Cartesian axes x, y and z of every tensor below:

```
 7.5918  -0.0165   0.0189
 3.5865   9.3080   0.0037
 2.7629   0.1529   9.8731
```

| Atom | Fractional coordinates in the primitive cell | Moment (μB) |
| --- | --- | --- |
| C1 | 0.68495 0.45933 0.95801 | 0.00 |
| F1 | 0.69765 0.93563 0.85334 | 0.00 |
| F2 | 0.58642 0.37052 0.35912 | 0.00 |
| F3 | 0.29384 0.14920 0.15445 | 0.00 |
| F4 | 0.50568 0.60372 0.60605 | 0.00 |
| F5 | 0.59947 0.44757 0.86398 | 0.00 |
| F6 | 0.63418 0.82705 0.46456 | 0.00 |
| F7 | 0.87402 0.39023 0.91603 | 0.00 |
| F8 | 0.09212 0.94037 0.33374 | 0.00 |
| F9 | 0.95834 0.15391 0.56498 | 0.03 |
| F10 | 0.23677 0.64827 0.12871 | 0.00 |
| F11 | 0.42386 0.04842 0.65573 | 0.02 |
| F12 | 0.23726 0.43657 0.04391 | 0.00 |
| F13 | 0.18414 0.42089 0.28707 | 0.00 |
| F14 | 0.25709 0.73312 0.82608 | 0.00 |
| F15 | 0.90861 0.61636 0.71239 | 0.00 |
| F16 | 0.95942 0.12522 0.11143 | 0.00 |
| F17 | 0.30082 0.52146 0.52225 | 0.00 |
| F18 | 0.65355 0.12000 0.05311 | 0.00 |
| F19 | 0.33145 0.94753 0.94381 | 0.00 |
| F20 | 0.78761 0.45847 0.44792 | 0.00 |
| F21 | 0.01597 0.68609 0.40259 | 0.00 |
| F22 | 0.56414 0.35606 0.59751 | 0.00 |
| F23 | 0.43472 0.19936 0.87232 | 0.00 |
| F24 | 0.86548 0.86119 0.21367 | 0.00 |
| F25 | 0.05879 0.09295 0.78574 | 0.03 |
| F26 | 0.54188 0.88220 0.12908 | 0.00 |
| F27 | 0.51931 0.62292 0.36681 | 0.00 |
| F28 | 0.15618 0.28953 0.62802 | 0.02 |
| F29 | 0.70766 0.08982 0.39417 | 0.00 |
| F30 | 0.61303 0.40324 0.07370 | 0.00 |
| F31 | 0.84254 0.90451 0.58934 | 0.00 |
| F32 | 0.65000 0.59708 0.97443 | 0.00 |
| F33 | 0.30562 0.11181 0.42721 | 0.02 |
| F34 | 0.91769 0.43613 0.15858 | 0.00 |
| F35 | 0.24090 0.91309 0.58912 | 0.03 |
| F36 | 0.97573 0.65125 0.01003 | 0.00 |
| Na1 | 0.47978 0.22925 0.26623 | 0.00 |
| Na2 | 0.66320 0.13257 0.67057 | 0.00 |
| Na3 | 0.39960 0.85746 0.35342 | 0.00 |
| Na4 | 0.02405 0.48712 0.51734 | 0.00 |
| Si1 | 0.54561 0.48972 0.47876 | 0.00 |
| Mn1 | 0.18997 0.10245 0.60921 | -2.70 |
| Se1 | 0.06165 0.55806 0.16279 | 0.00 |
| Pt1 | 0.86131 0.88517 0.39968 | 0.00 |
| Pt2 | 0.48632 0.04008 0.00112 | 0.00 |
| Pb1 | 0.56344 0.78651 0.71982 | 0.00 |
| Pb2 | 0.96644 0.21585 0.29983 | 0.00 |
| Pb3 | 0.19455 0.53564 0.77902 | 0.00 |
| Pb4 | 0.00419 0.93863 0.98241 | 0.00 |

The spins are collinear and parallel, with 3.0 μB in the cell: only one atom with 0.3 μB or more (2.70 μB on Mn); the magnetic calculations found this polymorph's lowest order in another arrangement of its atoms, so it isn't used here.

The U is the same as in the magnetic calculations, where it is calculated by linear response. A U belongs to its program's projectors, so this one is our DFT code's alone.

#### Displaced cells and force constants

Each atom that symmetry doesn't relate to an earlier one was moved by 0.015 Å, in as many directions as its site's symmetry needs, and in both senses unless symmetry turns one into the other. That takes 300 cells, where there would be 300 without symmetry. Our DFT code returned these energies in eV (at zero smearing) and forces along x, y and z in eV/Å, with the shifts in Å:

```
at rest; energy -118109.166614
C1 -0.00195 -0.00389 -0.00127
F1 -0.00011 0.00011 0.00004
F2 -0.00062 0.00030 -0.00039
F3 -0.00024 0.00017 -0.00016
F4 -0.00084 -0.00152 -0.00131
F5 0.00105 0.00059 0.00054
F6 0.00025 0.00003 0.00006
F7 0.00015 0.00064 -0.00009
F8 0.00033 -0.00014 0.00035
F9 -0.00032 -0.00010 0.00034
F10 0.00177 0.00082 -0.00046
F11 -0.00017 0.00007 0.00031
F12 -0.00006 0.00009 0.00004
F13 0.00012 0.00060 -0.00030
F14 0.00005 0.00001 0.00038
F15 -0.00031 -0.00018 0.00005
F16 -0.00013 0.00113 0.00131
F17 -0.00105 0.00082 0.00059
F18 -0.00036 0.00004 -0.00021
F19 -0.00008 0.00036 0.00003
F20 0.00136 -0.00007 0.00029
F21 -0.00011 -0.00002 -0.00024
F22 -0.00052 -0.00025 0.00086
F23 -0.00012 0.00072 0.00019
F24 -0.00063 0.00030 -0.00017
F25 0.00094 0.00020 -0.00082
F26 0.00003 0.00016 0.00023
F27 0.00008 -0.00016 -0.00039
F28 -0.00027 -0.00041 0.00001
F29 -0.00002 0.00006 0.00003
F30 0.00007 0.00091 0.00024
F31 0.00013 0.00015 -0.00002
F32 0.00033 0.00153 0.00053
F33 0.00061 0.00054 -0.00159
F34 0.00035 -0.00036 0.00005
F35 -0.00052 -0.00063 -0.00039
F36 -0.00012 -0.00049 -0.00048
Na1 -0.00009 0.00003 -0.00011
Na2 -0.00009 -0.00040 -0.00095
Na3 -0.00013 0.00002 0.00016
Na4 -0.00009 -0.00014 -0.00062
Si1 0.00086 0.00200 0.00091
Mn1 0.00027 0.00051 0.00213
Se1 -0.00166 -0.00075 0.00117
Pt1 -0.00019 -0.00094 0.00084
Pt2 0.00049 -0.00077 -0.00006
Pb1 -0.00004 0.00014 -0.00009
Pb2 0.00093 -0.00065 -0.00061
Pb3 0.00053 -0.00001 0.00014
Pb4 0.00012 -0.00110 -0.00111

C1 moved by 0.01500 -0.00003 0.00004; energy -118109.160740
C1 -0.78317 0.01550 0.04217
F1 0.00034 -0.00068 0.00011
F2 0.00067 0.00070 0.00130
F3 -0.00132 -0.00007 -0.00012
F4 -0.00265 0.00008 -0.00338
F5 0.21406 0.01767 0.09963
F6 0.00039 0.00020 0.00005
F7 0.29928 -0.11849 -0.07081
F8 0.00043 0.00040 0.00021
F9 0.00110 -0.00052 0.00020
F10 -0.00711 0.00106 0.00334
F11 -0.00148 0.00085 0.00010
F12 -0.00748 0.00429 0.00486
F13 -0.00308 0.00245 -0.00033
F14 -0.00438 0.00113 -0.00143
F15 -0.00401 -0.00349 0.00522
F16 0.00111 0.00379 -0.00214
F17 -0.00324 0.00161 0.00188
F18 -0.00139 -0.00391 -0.00061
F19 -0.00184 -0.00016 -0.00025
F20 0.00306 -0.00037 -0.00121
F21 -0.00028 -0.00011 0.00002
F22 -0.00252 0.00055 -0.00194
F23 -0.00389 -0.00282 0.00149
F24 -0.00068 0.00039 -0.00054
F25 0.00118 0.00318 0.00176
F26 0.00012 -0.00198 0.00122
F27 0.00030 0.00071 -0.00127
F28 -0.00074 0.00222 0.00322
F29 0.00053 -0.00034 -0.00003
F30 0.13656 0.03315 -0.07652
F31 0.00039 -0.00011 -0.00014
F32 0.12278 0.05025 0.01014
F33 0.00012 0.00056 0.00009
F34 -0.01109 -0.00475 -0.00769
F35 -0.00045 0.00091 0.00002
F36 -0.00585 -0.00004 -0.00447
Na1 0.00205 0.00342 -0.00423
Na2 0.00069 0.00267 0.00076
Na3 -0.00014 -0.00038 0.00013
Na4 -0.00079 0.00009 -0.00233
Si1 0.00211 -0.00106 0.00503
Mn1 0.00026 -0.00403 -0.00363
Se1 0.02932 -0.00052 0.00042
Pt1 -0.00056 -0.00087 0.00096
Pt2 0.00499 0.00563 -0.00157
Pb1 -0.00666 -0.00552 -0.00060
Pb2 -0.00025 -0.00151 0.00448
Pb3 0.03471 0.00326 -0.00312
Pb4 -0.00151 -0.00499 -0.00046

C1 moved by -0.01500 0.00003 -0.00004; energy -118109.160849
C1 0.76904 -0.00105 -0.01811
F1 -0.00056 0.00091 -0.00002
F2 -0.00190 -0.00009 -0.00203
F3 0.00082 0.00044 -0.00020
F4 0.00095 -0.00313 0.00076
F5 -0.22792 -0.01893 -0.11561
F6 0.00012 -0.00013 0.00005
F7 -0.27246 0.10215 0.05926
F8 0.00023 -0.00067 0.00049
F9 -0.00173 0.00031 0.00046
F10 0.01061 0.00054 -0.00428
F11 0.00113 -0.00070 0.00052
F12 0.00745 -0.00420 -0.00490
F13 0.00330 -0.00120 -0.00033
F14 0.00446 -0.00116 0.00221
F15 0.00346 0.00308 -0.00508
F16 -0.00135 -0.00152 0.00474
F17 0.00112 0.00003 -0.00066
F18 0.00066 0.00398 0.00017
F19 0.00166 0.00089 0.00030
F20 -0.00031 0.00022 0.00179
F21 0.00005 0.00004 -0.00051
F22 0.00147 -0.00106 0.00365
F23 0.00365 0.00431 -0.00112
F24 -0.00058 0.00019 0.00019
F25 0.00069 -0.00278 -0.00338
F26 -0.00005 0.00232 -0.00078
F27 -0.00013 -0.00103 0.00051
F28 0.00020 -0.00303 -0.00320
F29 -0.00055 0.00044 0.00009
F30 -0.13639 -0.03279 0.07939
F31 -0.00013 0.00040 0.00009
F32 -0.12262 -0.04779 -0.00951
F33 0.00110 0.00052 -0.00328
F34 0.01172 0.00403 0.00761
F35 -0.00060 -0.00217 -0.00081
F36 0.00555 -0.00100 0.00348
Na1 -0.00217 -0.00334 0.00397
Na2 -0.00086 -0.00347 -0.00266
Na3 -0.00012 0.00042 0.00017
Na4 0.00060 -0.00039 0.00109
Si1 -0.00037 0.00504 -0.00323
Mn1 0.00030 0.00504 0.00790
Se1 -0.03254 -0.00081 0.00216
Pt1 0.00016 -0.00099 0.00075
Pt2 -0.00398 -0.00726 0.00148
Pb1 0.00662 0.00570 0.00054
Pb2 0.00207 0.00015 -0.00565
Pb3 -0.03358 -0.00330 0.00326
Pb4 0.00174 0.00285 -0.00175

C1 moved by 0.00539 0.01400 0.00001; energy -118109.160476
C1 -0.27710 -0.77426 0.01353
F1 -0.00050 -0.00390 -0.00131
F2 0.00108 0.00235 0.00343
F3 0.00000 -0.00164 -0.00137
F4 -0.00016 0.00183 -0.00169
F5 0.09309 0.11466 0.05124
F6 -0.00055 -0.00084 0.00351
F7 0.00538 0.13004 0.01216
F8 -0.00026 -0.00144 0.00066
F9 0.00088 -0.00123 -0.00012
F10 0.00628 0.00508 -0.00261
F11 0.00197 -0.00430 0.00138
F12 -0.00443 0.00645 0.00353
F13 -0.00369 0.00544 -0.00184
F14 0.00375 0.00123 0.00134
F15 -0.00821 0.00312 0.00710
F16 0.00191 -0.00432 0.00239
F17 -0.00198 0.00226 0.00109
F18 -0.00486 -0.00739 -0.00095
F19 -0.00243 -0.00426 -0.00157
F20 0.00198 0.00140 -0.00008
F21 -0.00001 -0.00079 -0.00013
F22 -0.00154 0.00134 -0.00012
F23 -0.00204 -0.00424 0.00258
F24 -0.00092 -0.00051 0.00050
F25 0.00240 -0.00207 -0.00236
F26 -0.00059 -0.00732 0.00199
F27 0.00028 0.00260 -0.00262
F28 0.00029 -0.00145 -0.00086
F29 0.00034 -0.00191 0.00073
F30 0.07900 0.15020 -0.11029
F31 -0.00100 -0.00106 0.00099
F32 0.10115 0.37196 0.04499
F33 0.00078 -0.00020 -0.00169
F34 0.00097 0.00629 -0.00093
F35 0.00029 -0.00310 -0.00026
F36 -0.00868 0.00256 -0.00635
Na1 0.00320 0.00432 -0.00606
Na2 0.00150 0.00259 0.00071
Na3 -0.00031 0.00154 0.00170
Na4 -0.00048 -0.00210 -0.00097
Si1 0.00050 -0.00680 0.00149
Mn1 -0.00378 0.00573 0.00480
Se1 0.00741 -0.02092 0.00777
Pt1 0.00104 0.00244 -0.00073
Pt2 0.00802 0.01809 -0.00051
Pb1 -0.00860 0.01219 -0.01968
Pb2 -0.00298 -0.00017 -0.00409
Pb3 0.01298 -0.01097 -0.00081
Pb4 -0.00139 0.01149 0.00038

C1 moved by -0.00539 -0.01400 -0.00001; energy -118109.160840
C1 0.26939 0.71790 -0.02960
F1 0.00028 0.00412 0.00139
F2 -0.00231 -0.00174 -0.00417
F3 -0.00047 0.00198 0.00103
F4 -0.00152 -0.00484 -0.00094
F5 -0.09344 -0.11273 -0.05259
F6 0.00105 0.00090 -0.00337
F7 -0.00580 -0.12715 -0.01183
F8 0.00093 0.00116 0.00004
F9 -0.00151 0.00101 0.00079
F10 -0.00270 -0.00339 0.00167
F11 -0.00230 0.00441 -0.00074
F12 0.00429 -0.00625 -0.00345
F13 0.00391 -0.00421 0.00122
F14 -0.00362 -0.00114 -0.00055
F15 0.00752 -0.00342 -0.00691
F16 -0.00220 0.00657 0.00019
F17 -0.00012 -0.00062 0.00009
F18 0.00421 0.00758 0.00050
F19 0.00229 0.00498 0.00165
F20 0.00075 -0.00154 0.00066
F21 -0.00022 0.00075 -0.00034
F22 0.00050 -0.00185 0.00182
F23 0.00184 0.00567 -0.00217
F24 -0.00036 0.00110 -0.00085
F25 -0.00055 0.00246 0.00077
F26 0.00065 0.00759 -0.00153
F27 -0.00011 -0.00289 0.00182
F28 -0.00084 0.00058 0.00085
F29 -0.00038 0.00202 -0.00066
F30 -0.08164 -0.15050 0.11982
F31 0.00125 0.00135 -0.00104
F32 -0.09073 -0.32066 -0.03759
F33 0.00045 0.00127 -0.00150
F34 -0.00024 -0.00693 0.00105
F35 -0.00133 0.00182 -0.00052
F36 0.00830 -0.00351 0.00532
Na1 -0.00336 -0.00420 0.00584
Na2 -0.00167 -0.00338 -0.00263
Na3 0.00004 -0.00150 -0.00137
Na4 0.00029 0.00180 -0.00026
Si1 0.00122 0.01075 0.00037
Mn1 0.00433 -0.00464 -0.00056
Se1 -0.01067 0.01923 -0.00535
Pt1 -0.00141 -0.00433 0.00243
Pt2 -0.00712 -0.01963 0.00037
Pb1 0.00846 -0.01195 0.01946
Pb2 0.00482 -0.00107 0.00288
Pb3 -0.01182 0.01079 0.00111
Pb4 0.00166 -0.01372 -0.00261

C1 moved by 0.00404 0.00022 0.01444; energy -118109.160789
C1 -0.16012 0.00407 -0.75823
F1 0.00020 0.00104 0.00284
F2 -0.00342 -0.00185 -0.01031
F3 -0.00061 0.00194 0.00161
F4 -0.00290 -0.00054 -0.00816
F5 0.15168 0.02285 0.22481
F6 0.00122 0.00048 -0.00216
F7 0.00756 0.01495 0.11298
F8 0.00126 0.00104 -0.00072
F9 -0.00034 -0.00089 -0.00288
F10 0.00433 -0.00109 0.00117
F11 -0.00080 0.00139 -0.00071
F12 -0.00052 0.00143 0.00683
F13 0.00227 -0.00020 -0.00189
F14 -0.00228 0.00639 0.00266
F15 0.00119 0.00589 -0.00219
F16 -0.00197 0.00652 0.00262
F17 -0.00066 0.00031 -0.00448
F18 0.00224 0.00522 0.00345
F19 0.00154 0.00159 0.00259
F20 0.00080 -0.00090 -0.00498
F21 -0.00011 -0.00014 -0.00217
F22 -0.00276 0.00097 -0.00766
F23 -0.00220 -0.00484 0.00493
F24 -0.00095 -0.00071 -0.00130
F25 0.00160 -0.00174 -0.00029
F26 0.00021 -0.00287 0.00272
F27 -0.00066 -0.00008 -0.00683
F28 0.00035 -0.00313 -0.00171
F29 0.00022 0.00133 -0.00146
F30 -0.04194 -0.08061 0.29363
F31 0.00050 0.00046 -0.00269
F32 0.04152 0.04784 0.11746
F33 0.00101 0.00112 -0.00524
F34 -0.01159 -0.00210 -0.00263
F35 -0.00084 -0.00094 -0.00153
F36 -0.00074 -0.00158 0.00604
Na1 -0.00497 -0.00784 0.00851
Na2 0.00166 0.00380 0.00156
Na3 0.00016 0.00118 0.00222
Na4 -0.00189 -0.00008 0.00567
Si1 0.00520 0.00395 0.02844
Mn1 -0.00022 0.00392 0.00770
Se1 0.00381 0.00604 -0.00559
Pt1 -0.00149 -0.00181 0.00650
Pt2 -0.00316 0.00173 -0.01120
Pb1 -0.00290 -0.01552 0.00094
Pb2 0.00604 -0.00795 0.00956
Pb3 0.01239 -0.00579 -0.00073
Pb4 0.00103 -0.00415 -0.00973

C1 moved by -0.00404 -0.00022 -0.01444; energy -118109.160787
C1 0.19627 0.00297 0.75592
F1 -0.00043 -0.00080 -0.00276
F2 0.00218 0.00246 0.00949
F3 0.00011 -0.00157 -0.00191
F4 0.00125 -0.00253 0.00553
F5 -0.17562 -0.02509 -0.24763
F6 -0.00072 -0.00041 0.00227
F7 -0.00969 -0.01257 -0.11216
F8 -0.00060 -0.00130 0.00142
F9 -0.00032 0.00070 0.00354
F10 -0.00084 0.00271 -0.00204
F11 0.00046 -0.00126 0.00133
F12 0.00039 -0.00126 -0.00674
F13 -0.00202 0.00140 0.00129
F14 0.00241 -0.00635 -0.00189
F15 -0.00190 -0.00628 0.00223
F16 0.00171 -0.00422 0.00004
F17 -0.00141 0.00132 0.00562
F18 -0.00294 -0.00512 -0.00387
F19 -0.00170 -0.00086 -0.00254
F20 0.00192 0.00076 0.00557
F21 -0.00012 0.00009 0.00169
F22 0.00175 -0.00147 0.00935
F23 0.00197 0.00630 -0.00456
F24 -0.00032 0.00130 0.00097
F25 0.00027 0.00213 -0.00137
F26 -0.00015 0.00320 -0.00225
F27 0.00082 -0.00025 0.00601
F28 -0.00091 0.00231 0.00171
F29 -0.00026 -0.00121 0.00153
F30 0.03143 0.07096 -0.26990
F31 -0.00024 -0.00017 0.00264
F32 -0.04168 -0.04577 -0.11703
F33 0.00021 -0.00004 0.00204
F34 0.01204 0.00133 0.00270
F35 -0.00021 -0.00032 0.00073
F36 0.00053 0.00058 -0.00693
Na1 0.00478 0.00788 -0.00875
Na2 -0.00184 -0.00463 -0.00345
Na3 -0.00042 -0.00112 -0.00191
Na4 0.00174 -0.00020 -0.00693
Si1 -0.00351 0.00007 -0.02654
Mn1 0.00078 -0.00292 -0.00338
Se1 -0.00695 -0.00737 0.00780
Pt1 0.00111 -0.00007 -0.00482
Pt2 0.00415 -0.00332 0.01108
Pb1 0.00285 0.01583 -0.00099
Pb2 -0.00414 0.00655 -0.01078
Pb3 -0.01140 0.00569 0.00113
Pb4 -0.00079 0.00197 0.00748

F1 moved by 0.01500 -0.00003 0.00004; energy -118109.165919
C1 -0.00149 -0.00449 -0.00106
F1 -0.09242 0.05428 0.07844
F2 -0.00024 0.00010 -0.00047
F3 -0.01118 -0.00717 -0.01232
F4 0.00228 0.00220 0.00138
F5 0.00089 0.00076 0.00033
F6 -0.00070 -0.00085 0.00261
F7 -0.00004 0.00083 -0.00004
F8 0.00041 0.00016 0.00044
F9 0.00026 0.00010 -0.00042
F10 0.00138 -0.00017 0.00000
F11 0.00212 -0.00108 0.00133
F12 0.00014 -0.00076 -0.00012
F13 0.00058 -0.00077 0.00011
F14 0.00286 -0.00179 -0.00247
F15 -0.00220 -0.00066 -0.00077
F16 0.00192 0.00662 0.00564
F17 -0.00029 0.00095 0.00050
F18 -0.00593 0.00321 0.00550
F19 0.01102 -0.00329 -0.00801
F20 0.00113 0.00006 0.00045
F21 -0.00019 -0.00018 -0.00009
F22 -0.00040 0.00059 0.00055
F23 -0.00055 -0.00044 0.00000
F24 -0.00168 -0.00022 0.00149
F25 0.00294 0.00088 -0.00339
F26 -0.00085 0.00224 0.00107
F27 0.00022 -0.00026 0.00007
F28 -0.00008 -0.00025 -0.00018
F29 0.00028 0.00068 -0.00009
F30 0.00005 0.00102 0.00018
F31 -0.00106 -0.00034 -0.00246
F32 0.00028 0.00169 0.00045
F33 0.00103 0.00056 -0.00342
F34 -0.00004 -0.00109 0.00023
F35 0.00044 -0.00147 -0.00049
F36 0.00043 -0.00184 0.00069
Na1 0.00117 0.00014 0.00008
Na2 0.00247 -0.00203 0.00090
Na3 -0.00029 -0.00013 0.00031
Na4 0.00014 -0.00022 -0.00060
Si1 -0.00003 0.00042 -0.00058
Mn1 -0.00340 0.00111 0.00576
Se1 -0.00168 0.00296 -0.00081
Pt1 0.00092 -0.00085 0.00060
Pt2 0.09593 -0.04884 -0.06884
Pb1 0.00407 0.00209 0.00128
Pb2 -0.00266 -0.00075 -0.00016
Pb3 -0.00046 0.00161 0.00130
Pb4 -0.00749 -0.00529 -0.00493

F1 moved by -0.01500 0.00003 -0.00004; energy -118109.165916
C1 -0.00240 -0.00331 -0.00150
F1 0.09352 -0.05577 -0.08123
F2 -0.00099 0.00048 -0.00031
F3 0.01101 0.00754 0.01203
F4 -0.00398 -0.00529 -0.00402
F5 0.00120 0.00042 0.00075
F6 0.00121 0.00092 -0.00251
F7 0.00034 0.00046 -0.00013
F8 0.00027 -0.00042 0.00026
F9 -0.00091 -0.00030 0.00107
F10 0.00214 0.00179 -0.00090
F11 -0.00248 0.00123 -0.00073
F12 -0.00027 0.00091 0.00019
F13 -0.00032 0.00196 -0.00071
F14 -0.00274 0.00179 0.00321
F15 0.00160 0.00029 0.00089
F16 -0.00215 -0.00422 -0.00292
F17 -0.00180 0.00068 0.00067
F18 0.00524 -0.00304 -0.00585
F19 -0.01161 0.00422 0.00848
F20 0.00159 -0.00021 0.00013
F21 -0.00003 0.00014 -0.00038
F22 -0.00063 -0.00111 0.00116
F23 0.00033 0.00185 0.00038
F24 0.00038 0.00080 -0.00178
F25 -0.00103 -0.00047 0.00172
F26 0.00089 -0.00194 -0.00066
F27 -0.00006 -0.00006 -0.00086
F28 -0.00047 -0.00056 0.00020
F29 -0.00031 -0.00055 0.00015
F30 0.00010 0.00080 0.00031
F31 0.00131 0.00065 0.00249
F32 0.00039 0.00138 0.00061
F33 0.00020 0.00052 0.00020
F34 0.00073 0.00036 -0.00012
F35 -0.00149 0.00021 -0.00030
F36 -0.00068 0.00084 -0.00164
Na1 -0.00133 -0.00007 -0.00030
Na2 -0.00261 0.00123 -0.00282
Na3 0.00003 0.00017 0.00002
Na4 -0.00031 -0.00006 -0.00064
Si1 0.00175 0.00362 0.00244
Mn1 0.00392 -0.00011 -0.00143
Se1 -0.00162 -0.00440 0.00313
Pt1 -0.00133 -0.00105 0.00106
Pt2 -0.09583 0.04899 0.07133
Pb1 -0.00454 -0.00212 -0.00172
Pb2 0.00448 -0.00055 -0.00107
Pb3 0.00151 -0.00160 -0.00103
Pb4 0.00777 0.00299 0.00268

F1 moved by 0.00539 0.01400 0.00001; energy -118109.166049
C1 -0.00254 -0.00780 -0.00005
F1 0.01859 -0.08790 -0.06995
F2 -0.00117 0.00157 0.00045
F3 -0.01475 -0.00464 0.01698
F4 0.00279 0.00375 0.00272
F5 0.00113 0.00129 0.00029
F6 -0.00110 -0.00125 0.00377
F7 -0.00001 0.00129 -0.00016
F8 -0.00081 -0.00102 0.00097
F9 0.00079 -0.00047 0.00063
F10 0.00193 0.00079 -0.00053
F11 0.00028 -0.00203 0.00052
F12 -0.00036 0.00092 -0.00008
F13 -0.00025 0.00179 -0.00056
F14 0.00370 -0.00049 -0.00263
F15 -0.00219 0.00180 0.00061
F16 -0.00044 0.00096 0.00100
F17 -0.00069 0.00148 0.00123
F18 -0.00316 0.00115 0.00269
F19 0.00467 -0.00553 -0.00784
F20 0.00098 0.00136 0.00128
F21 -0.00010 -0.00047 0.00011
F22 -0.00059 0.00148 0.00081
F23 -0.00466 0.00519 0.00646
F24 -0.00058 0.00017 0.00161
F25 0.00204 0.00002 -0.00158
F26 0.00277 -0.00523 -0.00108
F27 0.00017 0.00009 0.00039
F28 -0.00017 -0.00018 0.00003
F29 -0.00052 -0.00124 0.00050
F30 0.00050 0.00185 -0.00076
F31 -0.00022 -0.00073 0.00260
F32 0.00053 0.00315 0.00058
F33 0.00070 0.00025 -0.00058
F34 0.00077 0.00078 -0.00023
F35 0.00044 -0.00277 0.00012
F36 -0.00115 0.00030 -0.00255
Na1 -0.00095 -0.00074 -0.00125
Na2 0.00085 0.00136 -0.00011
Na3 -0.00034 0.00080 -0.00078
Na4 0.00000 -0.00094 -0.00137
Si1 0.00050 -0.00246 -0.00306
Mn1 -0.00169 0.00274 0.00253
Se1 -0.00094 -0.00360 0.00284
Pt1 0.00123 0.00089 -0.00209
Pt2 -0.00726 0.09154 0.05014
Pb1 -0.00348 0.00266 -0.00248
Pb2 0.00398 -0.00228 -0.00334
Pb3 0.00161 -0.00297 0.00094
Pb4 -0.00083 0.00330 0.00024

F1 moved by -0.00539 -0.01400 -0.00001; energy -118109.166046
C1 -0.00135 0.00006 -0.00252
F1 -0.01727 0.08768 0.06894
F2 -0.00006 -0.00099 -0.00124
F3 0.01410 0.00484 -0.01718
F4 -0.00453 -0.00689 -0.00540
F5 0.00096 -0.00011 0.00079
F6 0.00162 0.00134 -0.00372
F7 0.00032 -0.00002 -0.00002
F8 0.00149 0.00076 -0.00028
F9 -0.00143 0.00027 0.00003
F10 0.00160 0.00085 -0.00038
F11 -0.00061 0.00219 0.00011
F12 0.00023 -0.00076 0.00016
F13 0.00050 -0.00061 -0.00004
F14 -0.00363 0.00052 0.00344
F15 0.00159 -0.00220 -0.00052
F16 0.00019 0.00130 0.00161
F17 -0.00141 0.00014 -0.00006
F18 0.00239 -0.00097 -0.00291
F19 -0.00497 0.00632 0.00791
F20 0.00176 -0.00152 -0.00071
F21 -0.00013 0.00043 -0.00059
F22 -0.00044 -0.00200 0.00089
F23 0.00417 -0.00351 -0.00588
F24 -0.00069 0.00043 -0.00197
F25 -0.00016 0.00038 -0.00006
F26 -0.00268 0.00556 0.00157
F27 -0.00001 -0.00041 -0.00119
F28 -0.00038 -0.00065 -0.00002
F29 0.00049 0.00137 -0.00044
F30 -0.00036 -0.00005 0.00126
F31 0.00048 0.00105 -0.00262
F32 0.00013 -0.00011 0.00048
F33 0.00052 0.00083 -0.00263
F34 -0.00007 -0.00151 0.00034
F35 -0.00151 0.00154 -0.00092
F36 0.00091 -0.00130 0.00162
Na1 0.00080 0.00080 0.00104
Na2 -0.00104 -0.00202 -0.00194
Na3 0.00008 -0.00077 0.00111
Na4 -0.00018 0.00067 0.00013
Si1 0.00123 0.00652 0.00496
Mn1 0.00224 -0.00175 0.00175
Se1 -0.00238 0.00214 -0.00053
Pt1 -0.00163 -0.00280 0.00381
Pt2 0.00752 -0.09291 -0.04937
Pb1 0.00321 -0.00257 0.00216
Pb2 -0.00215 0.00100 0.00216
Pb3 -0.00056 0.00298 -0.00068
Pb4 0.00110 -0.00552 -0.00248

F1 moved by 0.00404 0.00022 0.01444; energy -118109.165478
C1 -0.00179 -0.00553 0.00160
F1 0.05508 -0.09065 -0.17200
F2 -0.00146 0.00194 0.00112
F3 -0.01988 0.01968 0.01440
F4 0.00263 0.00339 0.00285
F5 0.00057 0.00090 -0.00040
F6 -0.00088 -0.00087 0.00290
F7 0.00016 0.00086 -0.00049
F8 -0.00135 -0.00152 0.00157
F9 0.00042 -0.00106 0.00228
F10 0.00201 0.00083 -0.00045
F11 0.00417 -0.00190 0.00209
F12 -0.00016 0.00077 -0.00038
F13 -0.00009 0.00209 -0.00010
F14 0.00403 -0.00079 -0.00343
F15 -0.00235 0.00188 -0.00003
F16 -0.00073 0.00181 0.00181
F17 -0.00067 0.00136 0.00139
F18 -0.00158 -0.00024 0.00096
F19 0.00422 -0.00366 -0.00733
F20 0.00075 0.00161 0.00185
F21 -0.00004 -0.00001 0.00043
F22 -0.00051 0.00012 0.00171
F23 0.00319 -0.00190 -0.00885
F24 0.00018 0.00044 0.00430
F25 0.00060 0.00027 -0.00212
F26 -0.00055 0.00217 0.00095
F27 0.00014 0.00000 0.00076
F28 -0.00024 -0.00079 0.00018
F29 -0.00106 -0.00186 0.00131
F30 0.00041 0.00157 -0.00094
F31 0.00032 0.00269 0.01492
F32 0.00032 0.00224 -0.00003
F33 0.00062 0.00012 0.00096
F34 0.00081 0.00083 -0.00009
F35 0.00004 -0.00223 0.00035
F36 -0.00013 -0.00057 -0.00167
Na1 -0.00185 -0.00088 -0.00213
Na2 0.00036 0.00267 -0.00178
Na3 -0.00025 0.00091 -0.00191
Na4 -0.00006 -0.00087 -0.00172
Si1 0.00079 -0.00169 -0.00498
Mn1 -0.00226 0.00375 0.00002
Se1 -0.00191 -0.00350 0.00150
Pt1 -0.00043 0.00055 -0.00774
Pt2 -0.04374 0.07186 0.15679
Pb1 -0.00647 -0.00283 0.00020
Pb2 0.00657 -0.00232 -0.00737
Pb3 0.00111 -0.00204 0.00233
Pb4 0.00094 0.00041 0.00437

F1 moved by -0.00404 -0.00022 -0.01444; energy -118109.165496
C1 -0.00211 -0.00227 -0.00417
F1 -0.05074 0.08582 0.16696
F2 0.00022 -0.00135 -0.00190
F3 0.01891 -0.01887 -0.01448
F4 -0.00436 -0.00650 -0.00551
F5 0.00153 0.00028 0.00149
F6 0.00138 0.00094 -0.00277
F7 0.00014 0.00042 0.00031
F8 0.00202 0.00126 -0.00088
F9 -0.00107 0.00086 -0.00162
F10 0.00152 0.00082 -0.00047
F11 -0.00460 0.00207 -0.00151
F12 0.00003 -0.00060 0.00046
F13 0.00034 -0.00088 -0.00051
F14 -0.00399 0.00080 0.00422
F15 0.00175 -0.00226 0.00014
F16 0.00047 0.00046 0.00080
F17 -0.00143 0.00027 -0.00021
F18 0.00082 0.00039 -0.00131
F19 -0.00421 0.00429 0.00730
F20 0.00198 -0.00177 -0.00128
F21 -0.00019 -0.00004 -0.00091
F22 -0.00052 -0.00064 0.00001
F23 -0.00331 0.00325 0.00913
F24 -0.00148 0.00015 -0.00473
F25 0.00125 0.00013 0.00051
F26 0.00055 -0.00177 -0.00045
F27 0.00003 -0.00032 -0.00155
F28 -0.00031 -0.00003 -0.00017
F29 0.00103 0.00199 -0.00126
F30 -0.00027 0.00025 0.00143
F31 0.00000 -0.00249 -0.01552
F32 0.00036 0.00082 0.00110
F33 0.00061 0.00097 -0.00416
F34 -0.00012 -0.00154 0.00019
F35 -0.00109 0.00098 -0.00114
F36 -0.00013 -0.00041 0.00069
Na1 0.00167 0.00093 0.00191
Na2 -0.00056 -0.00333 -0.00029
Na3 -0.00001 -0.00087 0.00224
Na4 -0.00012 0.00059 0.00047
Si1 0.00095 0.00573 0.00685
Mn1 0.00285 -0.00276 0.00423
Se1 -0.00139 0.00200 0.00087
Pt1 0.00010 -0.00244 0.00951
Pt2 0.04046 -0.06870 -0.15105
Pb1 0.00625 0.00299 -0.00054
Pb2 -0.00465 0.00100 0.00612
Pb3 -0.00004 0.00202 -0.00209
Pb4 -0.00051 -0.00263 -0.00647

F2 moved by 0.01500 -0.00003 0.00004; energy -118109.165739
C1 -0.00064 -0.00258 -0.00457
F1 0.00027 -0.00064 -0.00094
F2 -0.11608 -0.04892 -0.05410
F3 0.00358 -0.00156 -0.00418
F4 -0.00353 -0.00023 0.00035
F5 0.00139 0.00045 0.00153
F6 0.00003 0.00024 0.00026
F7 -0.00050 0.00075 0.00047
F8 -0.00093 -0.00305 0.00104
F9 0.00063 -0.00075 0.00171
F10 0.00291 0.00083 -0.00063
F11 0.00022 0.00018 0.00024
F12 0.00065 -0.00005 -0.00020
F13 0.00610 -0.00119 0.00156
F14 -0.00032 -0.00053 0.00044
F15 0.00068 -0.00036 -0.00001
F16 -0.00259 0.00039 -0.00101
F17 0.00584 -0.01746 -0.02275
F18 0.00003 0.00066 0.00045
F19 -0.00009 0.00031 0.00000
F20 0.04287 0.01968 0.02213
F21 0.00045 0.00060 -0.00020
F22 -0.00839 0.00013 0.01202
F23 -0.00013 0.00097 0.00007
F24 -0.00066 0.00022 -0.00013
F25 0.00109 0.00024 -0.00088
F26 0.00016 0.00006 0.00022
F27 -0.00811 0.00947 0.00070
F28 0.00081 0.00047 -0.00038
F29 -0.00205 0.00232 -0.00041
F30 -0.00080 -0.00006 0.00264
F31 0.00010 0.00006 -0.00013
F32 0.00013 0.00094 0.00090
F33 0.00306 0.00102 -0.00138
F34 0.00365 0.00202 -0.00174
F35 -0.00042 -0.00044 -0.00028
F36 0.00022 -0.00085 -0.00021
Na1 0.00823 0.00583 0.00402
Na2 0.00045 -0.00013 -0.00072
Na3 -0.00023 0.00002 0.00005
Na4 -0.00519 -0.00007 -0.00053
Si1 0.06325 0.03342 0.03421
Mn1 -0.00242 -0.00035 0.00206
Se1 -0.00788 -0.00068 -0.00021
Pt1 0.00110 -0.00208 0.00040
Pt2 -0.00041 0.00022 0.00141
Pb1 -0.00017 -0.00013 -0.00071
Pb2 0.01180 0.00050 0.00464
Pb3 0.00137 0.00043 0.00351
Pb4 0.00049 -0.00026 -0.00076

F2 moved by -0.01500 0.00003 -0.00004; energy -118109.165762
C1 -0.00324 -0.00522 0.00205
F1 -0.00048 0.00084 0.00099
F2 0.11410 0.04934 0.05265
F3 -0.00402 0.00187 0.00379
F4 0.00180 -0.00286 -0.00302
F5 0.00069 0.00073 -0.00046
F6 0.00045 -0.00018 -0.00013
F7 0.00081 0.00053 -0.00066
F8 0.00157 0.00272 -0.00032
F9 -0.00128 0.00055 -0.00102
F10 0.00064 0.00083 -0.00029
F11 -0.00055 -0.00006 0.00038
F12 -0.00078 0.00023 0.00026
F13 -0.00597 0.00248 -0.00224
F14 0.00042 0.00053 0.00031
F15 -0.00128 -0.00001 0.00012
F16 0.00231 0.00187 0.00360
F17 -0.00781 0.01928 0.02410
F18 -0.00075 -0.00059 -0.00089
F19 -0.00008 0.00040 0.00005
F20 -0.03874 -0.01902 -0.02070
F21 -0.00067 -0.00064 -0.00027
F22 0.00716 -0.00062 -0.01076
F23 -0.00012 0.00048 0.00029
F24 -0.00061 0.00038 -0.00020
F25 0.00078 0.00016 -0.00074
F26 -0.00010 0.00025 0.00023
F27 0.00806 -0.01027 -0.00153
F28 -0.00135 -0.00130 0.00041
F29 0.00201 -0.00212 0.00047
F30 0.00095 0.00189 -0.00216
F31 0.00016 0.00023 0.00009
F32 0.00054 0.00213 0.00016
F33 -0.00183 0.00003 -0.00176
F34 -0.00292 -0.00271 0.00181
F35 -0.00063 -0.00084 -0.00051
F36 -0.00048 -0.00013 -0.00080
Na1 -0.00900 -0.00645 -0.00473
Na2 -0.00062 -0.00071 -0.00116
Na3 -0.00003 0.00008 0.00026
Na4 0.00500 -0.00024 -0.00074
Si1 -0.06194 -0.02863 -0.03149
Mn1 0.00297 0.00139 0.00215
Se1 0.00461 -0.00091 0.00263
Pt1 -0.00143 0.00020 0.00127
Pt2 0.00140 -0.00172 -0.00147
Pb1 0.00011 0.00044 0.00055
Pb2 -0.00923 -0.00227 -0.00600
Pb3 -0.00035 -0.00042 -0.00316
Pb4 -0.00026 -0.00192 -0.00145

F2 moved by 0.00539 0.01400 0.00001; energy -118109.164979
C1 -0.00109 -0.00151 -0.00469
F1 -0.00016 0.00120 0.00132
F2 -0.08928 -0.20069 -0.11535
F3 -0.00165 0.00204 0.00313
F4 0.00060 0.00122 0.00536
F5 0.00156 0.00032 0.00170
F6 0.00241 0.00157 -0.00019
F7 -0.00023 0.00043 0.00046
F8 0.00067 0.00130 -0.00009
F9 -0.00032 -0.00042 -0.00068
F10 0.00154 0.00072 -0.00056
F11 -0.00022 0.00089 -0.00025
F12 0.00037 -0.00040 0.00046
F13 0.00231 -0.00274 0.00074
F14 0.00010 0.00135 0.00133
F15 -0.00081 0.00045 0.00068
F16 -0.00043 0.00245 0.00239
F17 -0.01357 0.00623 0.01695
F18 0.00003 0.00097 0.00096
F19 0.00036 0.00109 0.00064
F20 0.03627 0.00570 0.01624
F21 -0.00113 0.00534 -0.00067
F22 -0.00355 -0.00915 0.00255
F23 -0.00013 0.00049 0.00044
F24 -0.00047 0.00087 -0.00001
F25 0.00105 0.00024 -0.00118
F26 0.00016 0.00118 -0.00050
F27 0.00978 0.06351 0.00613
F28 -0.00002 -0.00149 -0.00041
F29 -0.00373 0.01930 -0.00216
F30 -0.00079 -0.00038 0.00234
F31 0.00022 0.00062 -0.00067
F32 0.00007 0.00050 0.00089
F33 0.00132 0.00196 -0.00429
F34 0.00184 -0.00197 -0.00071
F35 -0.00044 0.00093 -0.00019
F36 0.00008 -0.00024 0.00076
Na1 0.00972 0.00968 0.00573
Na2 0.00026 0.00028 0.00009
Na3 -0.00001 -0.00494 0.00062
Na4 -0.00167 0.00079 -0.00027
Si1 0.04442 0.11014 0.06683
Mn1 -0.00069 -0.00050 0.00522
Se1 -0.00421 0.00149 0.00000
Pt1 0.00059 -0.01147 0.00193
Pt2 -0.00018 -0.00360 -0.00249
Pb1 -0.00163 -0.00373 -0.00185
Pb2 0.00904 0.00195 -0.00103
Pb3 0.00135 -0.00037 -0.00495
Pb4 0.00027 -0.00358 -0.00275

F2 moved by -0.00539 -0.01400 -0.00001; energy -118109.165018
C1 -0.00278 -0.00625 0.00213
F1 -0.00007 -0.00097 -0.00123
F2 0.08558 0.19361 0.10633
F3 0.00113 -0.00167 -0.00342
F4 -0.00229 -0.00432 -0.00794
F5 0.00053 0.00086 -0.00062
F6 -0.00191 -0.00150 0.00033
F7 0.00053 0.00085 -0.00064
F8 0.00002 -0.00153 0.00078
F9 -0.00033 0.00022 0.00134
F10 0.00199 0.00091 -0.00035
F11 -0.00013 -0.00076 0.00088
F12 -0.00051 0.00057 -0.00039
F13 -0.00205 0.00396 -0.00135
F14 -0.00001 -0.00135 -0.00057
F15 0.00021 -0.00083 -0.00057
F16 0.00021 -0.00019 0.00023
F17 0.01145 -0.00479 -0.01580
F18 -0.00075 -0.00090 -0.00140
F19 -0.00053 -0.00037 -0.00058
F20 -0.03290 -0.00587 -0.01528
F21 0.00093 -0.00551 0.00019
F22 0.00241 0.00866 -0.00147
F23 -0.00012 0.00096 -0.00007
F24 -0.00080 -0.00028 -0.00036
F25 0.00082 0.00016 -0.00045
F26 -0.00010 -0.00086 0.00093
F27 -0.00929 -0.06124 -0.00672
F28 -0.00052 0.00069 0.00043
F29 0.00379 -0.01988 0.00232
F30 0.00093 0.00219 -0.00182
F31 0.00004 -0.00032 0.00064
F32 0.00060 0.00256 0.00018
F33 -0.00013 -0.00088 0.00112
F34 -0.00117 0.00124 0.00080
F35 -0.00061 -0.00218 -0.00059
F36 -0.00033 -0.00075 -0.00173
Na1 -0.01095 -0.01041 -0.00665
Na2 -0.00043 -0.00113 -0.00199
Na3 -0.00024 0.00496 -0.00031
Na4 0.00148 -0.00107 -0.00098
Si1 -0.03996 -0.09921 -0.05613
Mn1 0.00126 0.00148 -0.00098
Se1 0.00093 -0.00293 0.00235
Pt1 -0.00104 0.00972 -0.00023
Pt2 0.00118 0.00203 0.00240
Pb1 0.00156 0.00403 0.00164
Pb2 -0.00727 -0.00338 -0.00024
Pb3 -0.00032 0.00039 0.00528
Pb4 -0.00004 0.00140 0.00055

F2 moved by 0.00404 0.00022 0.01444; energy -118109.164961
C1 0.00000 -0.00025 -0.01255
F1 -0.00010 0.00084 0.00134
F2 -0.08515 -0.11493 -0.20453
F3 -0.00050 0.00135 0.00162
F4 0.00093 0.00432 0.00200
F5 0.00289 0.00023 0.00429
F6 0.00118 0.00074 -0.00054
F7 -0.00120 0.00073 0.00169
F8 0.00094 0.00100 -0.00015
F9 0.00046 -0.00071 -0.00122
F10 0.00180 0.00035 -0.00006
F11 -0.00052 0.00002 0.00012
F12 -0.00015 -0.00014 0.00149
F13 0.00371 -0.00196 0.00012
F14 0.00048 0.00161 0.00167
F15 -0.00153 0.00060 0.00061
F16 -0.00123 0.00260 0.00165
F17 -0.01531 0.01686 0.01430
F18 0.00024 0.00124 0.00105
F19 0.00039 0.00099 0.00084
F20 0.03260 0.01233 0.00613
F21 -0.00040 0.00198 -0.00103
F22 0.00929 -0.00052 0.06344
F23 -0.00021 -0.00031 0.00182
F24 -0.00069 0.00025 -0.00060
F25 0.00087 0.00000 -0.00038
F26 0.00010 -0.00009 0.00057
F27 -0.00149 0.00481 -0.00812
F28 -0.00076 -0.00189 -0.00016
F29 -0.00111 0.00267 -0.00221
F30 -0.00172 -0.00201 0.00912
F31 0.00011 0.00018 -0.00090
F32 0.00004 0.00021 0.00189
F33 0.00086 0.00135 -0.00420
F34 -0.00331 -0.00221 0.00050
F35 -0.00054 -0.00030 -0.00059
F36 0.00017 -0.00065 0.00246
Na1 0.00571 0.00496 0.00533
Na2 -0.00029 0.00345 -0.00183
Na3 -0.00006 -0.00125 0.00094
Na4 -0.00115 0.00027 0.00051
Si1 0.04390 0.07584 0.12063
Mn1 0.00005 0.00172 0.00419
Se1 -0.00192 0.00367 -0.00141
Pt1 -0.00065 -0.00471 0.00249
Pt2 -0.00049 -0.00185 -0.00361
Pb1 -0.00135 -0.00271 -0.00204
Pb2 0.01170 -0.00455 0.00487
Pb3 0.00311 -0.00318 -0.00804
Pb4 0.00029 -0.00293 -0.00355

F2 moved by -0.00404 -0.00022 -0.01444; energy -118109.165030
C1 -0.00398 -0.00762 0.01011
F1 -0.00013 -0.00061 -0.00124
F2 0.08069 0.10657 0.19392
F3 -0.00004 -0.00098 -0.00188
F4 -0.00261 -0.00733 -0.00465
F5 -0.00081 0.00096 -0.00326
F6 -0.00068 -0.00067 0.00065
F7 0.00155 0.00055 -0.00189
F8 -0.00027 -0.00126 0.00085
F9 -0.00109 0.00050 0.00188
F10 0.00173 0.00130 -0.00085
F11 0.00018 0.00012 0.00049
F12 0.00001 0.00032 -0.00141
F13 -0.00350 0.00317 -0.00071
F14 -0.00037 -0.00158 -0.00091
F15 0.00090 -0.00096 -0.00052
F16 0.00102 -0.00036 0.00098
F17 0.01303 -0.01503 -0.01317
F18 -0.00096 -0.00118 -0.00149
F19 -0.00056 -0.00027 -0.00079
F20 -0.02937 -0.01219 -0.00561
F21 0.00017 -0.00201 0.00056
F22 -0.00993 -0.00007 -0.05911
F23 -0.00004 0.00172 -0.00143
F24 -0.00058 0.00035 0.00027
F25 0.00101 0.00040 -0.00126
F26 -0.00004 0.00039 -0.00011
F27 0.00154 -0.00574 0.00726
F28 0.00022 0.00106 0.00016
F29 0.00105 -0.00244 0.00228
F30 0.00188 0.00390 -0.00893
F31 0.00015 0.00012 0.00085
F32 0.00064 0.00289 -0.00084
F33 0.00036 -0.00027 0.00100
F34 0.00405 0.00151 -0.00039
F35 -0.00051 -0.00097 -0.00021
F36 -0.00041 -0.00033 -0.00342
Na1 -0.00641 -0.00540 -0.00579
Na2 0.00012 -0.00423 -0.00004
Na3 -0.00020 0.00132 -0.00064
Na4 0.00096 -0.00056 -0.00174
Si1 -0.03891 -0.06237 -0.11074
Mn1 0.00048 -0.00070 0.00012
Se1 -0.00138 -0.00520 0.00371
Pt1 0.00028 0.00278 -0.00080
Pt2 0.00150 0.00032 0.00347
Pb1 0.00127 0.00297 0.00189
Pb2 -0.00993 0.00325 -0.00632
Pb3 -0.00202 0.00312 0.00834
Pb4 -0.00005 0.00075 0.00133

F3 moved by 0.01500 -0.00003 0.00004; energy -118109.165783
C1 -0.00301 -0.00324 -0.00135
F1 -0.01128 -0.01109 -0.01695
F2 0.00315 -0.00263 -0.00163
F3 -0.11056 0.05487 0.08408
F4 -0.00115 -0.00274 -0.00257
F5 0.00128 0.00056 0.00066
F6 0.00116 0.00029 -0.00066
F7 0.00061 0.00034 -0.00017
F8 0.00183 0.00141 -0.00057
F9 -0.00252 0.00111 -0.00242
F10 0.00101 0.00050 0.00008
F11 -0.00119 0.00053 -0.00033
F12 -0.00107 0.00084 0.00062
F13 -0.00095 0.00093 0.00041
F14 -0.00049 -0.00032 0.00045
F15 -0.00013 -0.00075 -0.00028
F16 0.01338 0.00470 0.00487
F17 -0.00064 0.00038 -0.00020
F18 0.00946 -0.00872 -0.01352
F19 -0.00560 0.00048 0.00173
F20 0.00199 -0.00317 -0.00150
F21 -0.00026 0.00050 -0.00032
F22 -0.00011 -0.00031 -0.00035
F23 -0.00079 0.00323 0.00004
F24 -0.00030 0.00025 0.00013
F25 0.00096 0.00038 -0.00106
F26 -0.00032 -0.00187 -0.00022
F27 0.00028 -0.00110 -0.00031
F28 -0.00044 -0.00022 -0.00021
F29 0.00320 0.00294 -0.00074
F30 0.00025 0.00085 0.00025
F31 0.00016 0.00013 -0.00141
F32 0.00042 0.00126 0.00052
F33 -0.00053 0.00071 0.00070
F34 -0.00122 -0.00332 0.00080
F35 -0.00072 -0.00038 -0.00066
F36 0.00006 -0.00100 0.00031
Na1 0.00507 0.00090 0.00116
Na2 -0.00032 -0.00145 0.00113
Na3 0.00084 0.00036 -0.00045
Na4 0.00037 0.00014 -0.00015
Si1 -0.00107 0.00549 0.00433
Mn1 0.00289 -0.00064 0.00286
Se1 0.00152 0.00155 -0.00092
Pt1 -0.00203 -0.00326 0.00202
Pt2 0.08065 -0.03354 -0.04565
Pb1 0.00260 0.00200 0.00250
Pb2 0.01705 -0.00476 -0.01131
Pb3 0.00043 0.00052 0.00070
Pb4 -0.00392 -0.00361 -0.00446

F3 moved by -0.01500 0.00003 -0.00004; energy -118109.165789
C1 -0.00088 -0.00457 -0.00118
F1 0.01090 0.01116 0.01680
F2 -0.00444 0.00327 0.00087
F3 0.11032 -0.05403 -0.08378
F4 -0.00053 -0.00029 -0.00003
F5 0.00081 0.00063 0.00042
F6 -0.00067 -0.00023 0.00080
F7 -0.00030 0.00095 -0.00001
F8 -0.00118 -0.00169 0.00129
F9 0.00191 -0.00133 0.00310
F10 0.00253 0.00114 -0.00099
F11 0.00086 -0.00041 0.00096
F12 0.00094 -0.00071 -0.00055
F13 0.00120 0.00024 -0.00103
F14 0.00061 0.00033 0.00030
F15 -0.00049 0.00039 0.00040
F16 -0.01420 -0.00251 -0.00233
F17 -0.00146 0.00126 0.00139
F18 -0.00946 0.00848 0.01244
F19 0.00543 0.00020 -0.00169
F20 0.00074 0.00306 0.00210
F21 0.00003 -0.00056 -0.00016
F22 -0.00092 -0.00019 0.00207
F23 0.00055 -0.00177 0.00035
F24 -0.00098 0.00033 -0.00047
F25 0.00091 0.00002 -0.00058
F26 0.00035 0.00216 0.00067
F27 -0.00012 0.00080 -0.00047
F28 -0.00010 -0.00061 0.00023
F29 -0.00327 -0.00287 0.00082
F30 -0.00010 0.00097 0.00023
F31 0.00009 0.00017 0.00138
F32 0.00025 0.00182 0.00054
F33 0.00175 0.00037 -0.00395
F34 0.00193 0.00264 -0.00070
F35 -0.00032 -0.00088 -0.00013
F36 -0.00031 0.00001 -0.00127
Na1 -0.00461 -0.00059 -0.00102
Na2 0.00015 0.00066 -0.00305
Na3 -0.00110 -0.00034 0.00078
Na4 -0.00055 -0.00043 -0.00110
Si1 0.00281 -0.00153 -0.00254
Mn1 -0.00238 0.00167 0.00142
Se1 -0.00488 -0.00303 0.00328
Pt1 0.00166 0.00141 -0.00036
Pt2 -0.07953 0.03138 0.04455
Pb1 -0.00271 -0.00175 -0.00271
Pb2 -0.01607 0.00388 0.01099
Pb3 0.00063 -0.00055 -0.00043
Pb4 0.00417 0.00151 0.00232

F3 moved by 0.00539 0.01400 0.00001; energy -118109.166006
C1 -0.00258 -0.00537 0.00051
F1 -0.01090 -0.00589 0.01455
F2 -0.00084 0.00170 0.00070
F3 0.00994 -0.09083 -0.07568
F4 -0.00029 -0.00060 -0.00056
F5 0.00102 0.00078 0.00017
F6 0.00060 0.00009 0.00029
F7 0.00029 0.00075 -0.00035
F8 0.00237 -0.00064 -0.00079
F9 0.00029 -0.00056 0.00132
F10 0.00297 0.00228 -0.00072
F11 0.00067 -0.00041 0.00089
F12 -0.00078 0.00682 -0.00106
F13 -0.00109 0.00754 0.00129
F14 0.00064 0.00086 0.00031
F15 -0.00091 0.00060 0.00017
F16 0.00471 -0.00144 -0.00015
F17 -0.00094 0.00114 0.00099
F18 0.00324 -0.00722 -0.00869
F19 -0.00128 0.00065 0.00022
F20 0.00122 0.00037 0.00076
F21 0.00003 0.00031 0.00007
F22 -0.00054 -0.00032 0.00154
F23 0.00204 -0.00464 -0.00079
F24 -0.00059 0.00079 -0.00008
F25 0.00056 -0.00014 0.00021
F26 -0.00350 0.00457 0.00635
F27 0.00011 0.00064 -0.00037
F28 -0.00028 -0.00081 0.00028
F29 -0.00140 -0.00190 0.00080
F30 0.00043 0.00131 -0.00074
F31 0.00027 0.00028 0.00131
F32 0.00046 0.00231 0.00032
F33 0.00001 -0.00086 0.00022
F34 -0.00020 0.00047 0.00072
F35 -0.00055 -0.00115 -0.00025
F36 -0.00116 0.00130 -0.00280
Na1 0.00189 0.00285 0.00078
Na2 -0.00013 0.00090 -0.00242
Na3 0.00021 -0.00110 0.00165
Na4 0.00000 -0.00055 -0.00151
Si1 0.00059 -0.00011 -0.00128
Mn1 -0.00008 0.00182 -0.00033
Se1 0.00042 -0.00990 0.00289
Pt1 -0.00150 -0.00025 0.00010
Pt2 -0.01169 0.09569 0.06333
Pb1 -0.00251 -0.00227 -0.00241
Pb2 0.00725 0.00248 -0.00265
Pb3 0.00083 -0.00103 0.00118
Pb4 0.00069 -0.00127 -0.00033

F3 moved by -0.00539 -0.01400 -0.00001; energy -118109.166005
C1 -0.00132 -0.00242 -0.00303
F1 0.01091 0.00631 -0.01462
F2 -0.00037 -0.00112 -0.00147
F3 -0.01234 0.09154 0.07754
F4 -0.00138 -0.00245 -0.00205
F5 0.00107 0.00041 0.00091
F6 -0.00011 -0.00002 -0.00016
F7 0.00003 0.00053 0.00017
F8 -0.00176 0.00033 0.00153
F9 -0.00093 0.00036 -0.00066
F10 0.00057 -0.00062 -0.00019
F11 -0.00101 0.00054 -0.00027
F12 0.00064 -0.00642 0.00107
F13 0.00134 -0.00614 -0.00180
F14 -0.00053 -0.00083 0.00045
F15 0.00028 -0.00096 -0.00006
F16 -0.00503 0.00376 0.00274
F17 -0.00114 0.00049 0.00019
F18 -0.00391 0.00727 0.00834
F19 0.00117 0.00006 -0.00019
F20 0.00151 -0.00053 -0.00019
F21 -0.00026 -0.00035 -0.00054
F22 -0.00049 -0.00019 0.00017
F23 -0.00232 0.00607 0.00114
F24 -0.00067 -0.00019 -0.00027
F25 0.00131 0.00054 -0.00185
F26 0.00378 -0.00455 -0.00611
F27 0.00005 -0.00096 -0.00040
F28 -0.00026 -0.00002 -0.00027
F29 0.00135 0.00202 -0.00073
F30 -0.00028 0.00052 0.00122
F31 -0.00001 0.00001 -0.00134
F32 0.00021 0.00076 0.00074
F33 0.00120 0.00193 -0.00345
F34 0.00087 -0.00118 -0.00060
F35 -0.00049 -0.00011 -0.00054
F36 0.00090 -0.00227 0.00181
Na1 -0.00178 -0.00272 -0.00085
Na2 -0.00004 -0.00170 0.00052
Na3 -0.00048 0.00114 -0.00135
Na4 -0.00017 0.00026 0.00026
Si1 0.00112 0.00412 0.00310
Mn1 0.00062 -0.00081 0.00460
Se1 -0.00369 0.00831 -0.00056
Pt1 0.00115 -0.00165 0.00157
Pt2 0.01362 -0.09792 -0.06524
Pb1 0.00241 0.00254 0.00221
Pb2 -0.00512 -0.00373 0.00125
Pb3 0.00023 0.00100 -0.00088
Pb4 -0.00045 -0.00094 -0.00187

F3 moved by 0.00404 0.00022 0.01444; energy -118109.165454
C1 -0.00221 -0.00499 0.00050
F1 -0.01469 0.01897 0.01313
F2 -0.00347 0.00442 0.00206
F3 0.04955 -0.09420 -0.17195
F4 -0.00010 0.00021 0.00062
F5 0.00091 0.00069 0.00017
F6 -0.00034 -0.00058 0.00156
F7 0.00022 0.00075 -0.00038
F8 -0.00129 -0.00159 0.00078
F9 0.00066 -0.00089 0.00246
F10 0.00258 0.00143 -0.00133
F11 0.00204 -0.00104 0.00206
F12 0.00011 -0.00165 -0.00142
F13 -0.00112 0.00730 -0.00124
F14 0.00067 0.00088 0.00048
F15 -0.00060 0.00093 0.00073
F16 0.00408 -0.00145 -0.00402
F17 -0.00135 0.00155 0.00204
F18 -0.00015 -0.00345 -0.00698
F19 0.00099 0.00005 0.00021
F20 0.00104 0.00245 0.00202
F21 0.00007 -0.00075 -0.00011
F22 -0.00080 -0.00026 0.00269
F23 -0.00031 0.00107 0.00136
F24 -0.00046 0.00056 -0.00069
F25 -0.00029 -0.00044 0.00303
F26 0.00220 -0.00229 -0.00928
F27 0.00004 0.00092 -0.00029
F28 -0.00002 -0.00002 0.00096
F29 -0.00236 -0.00394 0.00142
F30 0.00033 0.00124 -0.00072
F31 0.00016 0.00021 0.00248
F32 0.00042 0.00211 0.00034
F33 0.00057 -0.00049 0.01285
F34 0.00158 0.00142 -0.00150
F35 -0.00043 -0.00176 0.00048
F36 -0.00088 0.00087 -0.00321
Na1 0.00224 0.00102 0.00361
Na2 0.00015 0.00151 -0.00474
Na3 -0.00044 0.00265 -0.00004
Na4 -0.00024 -0.00093 -0.00179
Si1 0.00161 -0.00258 -0.00451
Mn1 0.00045 0.00224 -0.00761
Se1 -0.00145 -0.00595 0.00858
Pt1 0.00056 0.00246 -0.00110
Pt2 -0.03837 0.07360 0.15411
Pb1 -0.00493 -0.00317 -0.00580
Pb2 -0.00054 0.00239 0.00751
Pb3 0.00079 -0.00098 -0.00103
Pb4 0.00280 -0.00046 0.00147

F3 moved by -0.00404 -0.00022 -0.01444; energy -118109.165434
C1 -0.00169 -0.00279 -0.00306
F1 0.01494 -0.01920 -0.01319
F2 0.00220 -0.00378 -0.00281
F3 -0.05472 0.10051 0.17832
F4 -0.00158 -0.00326 -0.00324
F5 0.00118 0.00049 0.00091
F6 0.00084 0.00064 -0.00144
F7 0.00009 0.00053 0.00020
F8 0.00195 0.00132 -0.00008
F9 -0.00132 0.00070 -0.00183
F10 0.00095 0.00022 0.00041
F11 -0.00238 0.00117 -0.00143
F12 -0.00022 0.00179 0.00150
F13 0.00137 -0.00600 0.00062
F14 -0.00056 -0.00085 0.00029
F15 -0.00001 -0.00130 -0.00062
F16 -0.00434 0.00372 0.00665
F17 -0.00075 0.00009 -0.00085
F18 -0.00071 0.00372 0.00676
F19 -0.00114 0.00072 -0.00012
F20 0.00170 -0.00261 -0.00144
F21 -0.00029 0.00070 -0.00037
F22 -0.00023 -0.00024 -0.00098
F23 0.00009 0.00030 -0.00100
F24 -0.00081 0.00003 0.00033
F25 0.00215 0.00084 -0.00459
F26 -0.00226 0.00272 0.00989
F27 0.00012 -0.00123 -0.00049
F28 -0.00052 -0.00079 -0.00094
F29 0.00231 0.00403 -0.00135
F30 -0.00019 0.00058 0.00122
F31 0.00009 0.00008 -0.00254
F32 0.00025 0.00095 0.00072
F33 0.00072 0.00152 -0.01560
F34 -0.00087 -0.00215 0.00159
F35 -0.00061 0.00048 -0.00127
F36 0.00063 -0.00186 0.00224
Na1 -0.00200 -0.00080 -0.00362
Na2 -0.00032 -0.00233 0.00285
Na3 0.00019 -0.00259 0.00038
Na4 0.00006 0.00064 0.00055
Si1 0.00010 0.00656 0.00633
Mn1 0.00016 -0.00124 0.01179
Se1 -0.00185 0.00450 -0.00619
Pt1 -0.00095 -0.00434 0.00282
Pt2 0.04347 -0.08122 -0.16195
Pb1 0.00488 0.00348 0.00563
Pb2 0.00222 -0.00361 -0.00856
Pb3 0.00025 0.00097 0.00129
Pb4 -0.00260 -0.00179 -0.00375

F4 moved by 0.01500 -0.00003 0.00004; energy -118109.165839
C1 -0.00374 -0.00247 -0.00298
F1 0.00304 0.00285 0.00278
F2 -0.00327 0.00292 0.00218
F3 -0.00056 0.00088 0.00070
F4 -0.10224 -0.04543 -0.03741
F5 0.00196 0.00007 0.00213
F6 0.00298 0.00325 -0.00289
F7 0.00117 0.00025 -0.00026
F8 0.00154 -0.00028 0.00013
F9 -0.00090 0.00009 0.00024
F10 0.00176 0.00053 -0.00043
F11 -0.00271 0.00433 -0.00176
F12 -0.00022 -0.00003 -0.00134
F13 0.00099 0.00079 -0.00011
F14 -0.00355 -0.00499 -0.00448
F15 0.00669 -0.00324 0.00143
F16 -0.00047 0.00116 0.00099
F17 0.04790 0.02462 0.02148
F18 0.00030 0.00032 0.00002
F19 -0.00106 0.00238 0.00297
F20 0.00838 -0.02222 -0.02376
F21 0.00097 -0.00115 -0.00023
F22 -0.00673 0.01707 0.00153
F23 -0.00025 0.00172 -0.00027
F24 -0.00074 0.00000 -0.00073
F25 0.00088 0.00041 -0.00105
F26 0.00006 0.00009 0.00046
F27 -0.00596 -0.00062 0.01367
F28 0.00075 0.00153 -0.00008
F29 -0.00009 0.00021 0.00008
F30 0.00012 0.00054 0.00100
F31 0.00147 0.00045 -0.00157
F32 0.00053 0.00074 0.00088
F33 0.00064 0.00088 -0.00172
F34 0.00069 0.00020 -0.00047
F35 -0.00126 -0.00161 -0.00085
F36 -0.00012 -0.00175 -0.00304
Na1 -0.00035 -0.00097 -0.00079
Na2 -0.00012 -0.00223 -0.00028
Na3 0.00067 0.00157 -0.00017
Na4 -0.00632 0.00043 -0.00002
Si1 0.05358 0.01513 0.01541
Mn1 0.00243 -0.00155 0.00312
Se1 -0.00226 -0.00058 0.00299
Pt1 -0.00304 -0.00015 0.00289
Pt2 -0.00019 -0.00340 -0.00225
Pb1 0.00628 0.00351 0.00377
Pb2 0.00202 -0.00038 0.00023
Pb3 -0.00227 0.00400 0.00885
Pb4 0.00062 0.00016 -0.00099

F4 moved by -0.01500 0.00003 -0.00004; energy -118109.165856
C1 -0.00013 -0.00530 0.00040
F1 -0.00322 -0.00258 -0.00265
F2 0.00206 -0.00226 -0.00290
F3 0.00006 -0.00052 -0.00099
F4 0.10213 0.04367 0.03611
F5 0.00012 0.00111 -0.00104
F6 -0.00247 -0.00311 0.00295
F7 -0.00088 0.00103 0.00009
F8 -0.00086 0.00001 0.00057
F9 0.00024 -0.00028 0.00042
F10 0.00178 0.00112 -0.00048
F11 0.00233 -0.00413 0.00235
F12 0.00009 0.00021 0.00145
F13 -0.00075 0.00041 -0.00049
F14 0.00366 0.00499 0.00524
F15 -0.00727 0.00289 -0.00132
F16 0.00022 0.00112 0.00165
F17 -0.05173 -0.02394 -0.02132
F18 -0.00100 -0.00023 -0.00044
F19 0.00088 -0.00162 -0.00286
F20 -0.00588 0.02190 0.02413
F21 -0.00119 0.00111 -0.00026
F22 0.00598 -0.01711 0.00018
F23 0.00000 -0.00029 0.00065
F24 -0.00053 0.00059 0.00038
F25 0.00099 -0.00001 -0.00059
F26 0.00000 0.00022 0.00000
F27 0.00636 0.00030 -0.01404
F28 -0.00130 -0.00237 0.00009
F29 0.00005 -0.00008 -0.00001
F30 0.00002 0.00128 -0.00050
F31 -0.00119 -0.00015 0.00150
F32 0.00014 0.00231 0.00019
F33 0.00059 0.00020 -0.00148
F34 0.00000 -0.00091 0.00059
F35 0.00021 0.00033 0.00004
F36 -0.00012 0.00077 0.00212
Na1 0.00016 0.00102 0.00056
Na2 -0.00006 0.00137 -0.00159
Na3 -0.00093 -0.00147 0.00047
Na4 0.00615 -0.00069 -0.00119
Si1 -0.05194 -0.01213 -0.01459
Mn1 -0.00182 0.00257 0.00118
Se1 -0.00104 -0.00090 -0.00072
Pt1 0.00264 -0.00175 -0.00118
Pt2 0.00116 0.00181 0.00208
Pb1 -0.00622 -0.00298 -0.00369
Pb2 -0.00013 -0.00098 -0.00151
Pb3 0.00301 -0.00411 -0.00836
Pb4 -0.00038 -0.00236 -0.00124

F4 moved by 0.00539 0.01400 0.00001; energy -118109.165133
C1 -0.00106 -0.00060 -0.00135
F1 0.00457 0.00512 0.00483
F2 -0.00035 0.00357 0.00580
F3 -0.00151 0.00181 0.00215
F4 -0.07787 -0.17844 -0.09922
F5 0.00048 -0.00007 0.00017
F6 0.00591 0.00435 -0.00466
F7 0.00047 0.00019 -0.00024
F8 0.00225 0.00108 -0.00042
F9 -0.00320 0.00173 -0.00026
F10 0.00092 -0.00005 0.00019
F11 -0.00318 0.00599 -0.00247
F12 -0.00032 -0.00005 -0.00030
F13 0.00069 -0.00004 0.00121
F14 -0.00706 0.00036 0.00845
F15 0.00664 -0.00525 0.00035
F16 0.00067 0.00300 0.00347
F17 0.03819 0.00940 0.01433
F18 0.00044 0.00095 0.00038
F19 -0.00105 0.00356 0.00422
F20 -0.01446 0.00772 0.01734
F21 0.00041 -0.00155 -0.00025
F22 0.01281 0.06796 0.00463
F23 0.00001 0.00235 -0.00099
F24 -0.00084 -0.00020 -0.00081
F25 0.00072 0.00093 -0.00116
F26 0.00002 0.00040 0.00033
F27 -0.00281 -0.00877 0.00154
F28 0.00091 0.00359 -0.00034
F29 0.00019 0.00148 0.00016
F30 -0.00025 0.00037 0.00068
F31 0.00205 0.00117 -0.00273
F32 0.00014 -0.00059 0.00084
F33 0.00063 0.00156 -0.00252
F34 -0.00019 -0.00055 0.00054
F35 -0.00138 0.00547 -0.00041
F36 0.00003 -0.00225 -0.00115
Na1 -0.00085 -0.00164 -0.00128
Na2 -0.00016 -0.00586 0.00103
Na3 0.00068 0.00053 0.00174
Na4 -0.00180 0.00104 0.00045
Si1 0.03325 0.07631 0.03732
Mn1 0.00323 -0.00823 0.00400
Se1 -0.00060 0.00254 -0.00121
Pt1 -0.00435 -0.00104 0.00451
Pt2 -0.00028 -0.00611 -0.00397
Pb1 0.00361 0.00543 0.00616
Pb2 0.00284 -0.00676 -0.00479
Pb3 -0.00028 0.01080 0.00722
Pb4 0.00109 -0.00272 -0.00352

F4 moved by -0.00539 -0.01400 -0.00001; energy -118109.165147
C1 -0.00277 -0.00714 -0.00115
F1 -0.00468 -0.00479 -0.00463
F2 -0.00087 -0.00288 -0.00657
F3 0.00100 -0.00143 -0.00242
F4 0.07911 0.18232 0.10312
F5 0.00157 0.00125 0.00087
F6 -0.00524 -0.00413 0.00463
F7 -0.00017 0.00109 0.00006
F8 -0.00154 -0.00134 0.00111
F9 0.00254 -0.00191 0.00091
F10 0.00262 0.00169 -0.00109
F11 0.00278 -0.00580 0.00305
F12 0.00019 0.00023 0.00037
F13 -0.00045 0.00125 -0.00181
F14 0.00706 -0.00047 -0.00767
F15 -0.00717 0.00479 -0.00025
F16 -0.00092 -0.00071 -0.00082
F17 -0.04094 -0.00767 -0.01354
F18 -0.00113 -0.00085 -0.00080
F19 0.00086 -0.00277 -0.00408
F20 0.01712 -0.00749 -0.01661
F21 -0.00063 0.00146 -0.00022
F22 -0.01431 -0.07135 -0.00311
F23 -0.00026 -0.00090 0.00138
F24 -0.00044 0.00078 0.00045
F25 0.00115 -0.00053 -0.00047
F26 0.00004 -0.00010 0.00015
F27 0.00312 0.00840 -0.00162
F28 -0.00146 -0.00435 0.00036
F29 -0.00022 -0.00137 -0.00010
F30 0.00039 0.00144 -0.00020
F31 -0.00176 -0.00088 0.00262
F32 0.00052 0.00362 0.00022
F33 0.00059 -0.00047 -0.00069
F34 0.00087 -0.00015 -0.00043
F35 0.00029 -0.00663 -0.00038
F36 -0.00028 0.00123 0.00018
Na1 0.00067 0.00167 0.00105
Na2 -0.00003 0.00503 -0.00292
Na3 -0.00093 -0.00042 -0.00142
Na4 0.00166 -0.00133 -0.00169
Si1 -0.03398 -0.07789 -0.04311
Mn1 -0.00264 0.00916 0.00029
Se1 -0.00269 -0.00401 0.00351
Pt1 0.00390 -0.00079 -0.00276
Pt2 0.00126 0.00448 0.00375
Pb1 -0.00297 -0.00434 -0.00565
Pb2 -0.00097 0.00534 0.00353
Pb3 0.00098 -0.01086 -0.00669
Pb4 -0.00085 0.00054 0.00128

F4 moved by 0.00404 0.00022 0.01444; energy -118109.165123
C1 -0.00441 -0.00309 -0.00802
F1 0.00341 0.00412 0.00426
F2 0.00031 0.00725 0.00318
F3 -0.00158 0.00163 0.00237
F4 -0.06237 -0.10330 -0.18410
F5 0.00360 -0.00022 0.00457
F6 -0.00153 -0.00165 -0.00222
F7 0.00045 0.00040 0.00068
F8 0.00084 0.00008 0.00030
F9 -0.00206 0.00091 -0.00067
F10 0.00135 0.00035 0.00085
F11 -0.00355 0.00556 -0.00272
F12 -0.00047 0.00063 0.00201
F13 0.00088 -0.00037 0.00192
F14 -0.00776 0.00863 0.01399
F15 0.00097 -0.00121 -0.00246
F16 0.00110 0.00326 0.00445
F17 0.03733 0.01632 0.00370
F18 0.00009 0.00081 0.00058
F19 -0.00059 0.00282 0.00346
F20 -0.01892 0.02292 0.01609
F21 0.00052 -0.00139 -0.00020
F22 -0.00061 0.01094 -0.00931
F23 0.00000 0.00050 0.00060
F24 -0.00102 -0.00027 0.00010
F25 0.00091 0.00052 -0.00166
F26 -0.00004 -0.00088 0.00197
F27 0.01187 -0.00154 0.05590
F28 -0.00010 0.00097 -0.00115
F29 0.00020 0.00030 -0.00015
F30 -0.00028 0.00006 0.00313
F31 0.00223 0.00102 -0.00334
F32 0.00062 0.00110 0.00153
F33 0.00068 0.00090 -0.00311
F34 -0.00079 -0.00047 0.00138
F35 -0.00125 -0.00051 -0.00200
F36 0.00050 -0.00139 0.00323
Na1 -0.00088 -0.00143 -0.00144
Na2 -0.00036 -0.00252 0.00057
Na3 0.00010 0.00522 -0.00034
Na4 -0.00115 0.00037 0.00223
Si1 0.02766 0.03347 0.08697
Mn1 0.00393 -0.00241 0.00591
Se1 -0.00062 0.00209 -0.00665
Pt1 -0.00044 0.00057 0.00353
Pt2 -0.00009 -0.00338 -0.00577
Pb1 0.00092 -0.00054 0.00877
Pb2 0.00262 -0.00666 -0.00523
Pb3 0.00667 0.00373 0.00784
Pb4 0.00111 -0.00418 -0.00556

F4 moved by -0.00404 -0.00022 -0.01444; energy -118109.165116
C1 0.00046 -0.00470 0.00545
F1 -0.00359 -0.00385 -0.00413
F2 -0.00155 -0.00668 -0.00391
F3 0.00108 -0.00127 -0.00266
F4 0.06442 0.10765 0.19108
F5 -0.00145 0.00135 -0.00337
F6 0.00198 0.00168 0.00236
F7 -0.00012 0.00088 -0.00086
F8 -0.00020 -0.00035 0.00041
F9 0.00141 -0.00110 0.00134
F10 0.00217 0.00129 -0.00175
F11 0.00315 -0.00535 0.00330
F12 0.00034 -0.00046 -0.00194
F13 -0.00063 0.00158 -0.00251
F14 0.00761 -0.00830 -0.01287
F15 -0.00158 0.00083 0.00256
F16 -0.00134 -0.00098 -0.00181
F17 -0.04001 -0.01494 -0.00240
F18 -0.00080 -0.00072 -0.00100
F19 0.00042 -0.00208 -0.00338
F20 0.02189 -0.02328 -0.01542
F21 -0.00074 0.00133 -0.00027
F22 -0.00025 -0.01076 0.01111
F23 -0.00025 0.00095 -0.00023
F24 -0.00025 0.00086 -0.00044
F25 0.00096 -0.00011 0.00002
F26 0.00010 0.00121 -0.00152
F27 -0.01218 0.00134 -0.05907
F28 -0.00044 -0.00180 0.00116
F29 -0.00024 -0.00018 0.00022
F30 0.00043 0.00176 -0.00262
F31 -0.00194 -0.00072 0.00325
F32 0.00005 0.00197 -0.00047
F33 0.00054 0.00018 -0.00008
F34 0.00150 -0.00025 -0.00127
F35 0.00020 -0.00083 0.00119
F36 -0.00075 0.00039 -0.00420
Na1 0.00070 0.00148 0.00120
Na2 0.00019 0.00166 -0.00244
Na3 -0.00036 -0.00519 0.00060
Na4 0.00099 -0.00067 -0.00347
Si1 -0.02910 -0.03778 -0.09359
Mn1 -0.00333 0.00344 -0.00161
Se1 -0.00269 -0.00356 0.00896
Pt1 0.00010 -0.00245 -0.00184
Pt2 0.00108 0.00178 0.00563
Pb1 -0.00066 0.00124 -0.00863
Pb2 -0.00074 0.00534 0.00395
Pb3 -0.00571 -0.00375 -0.00735
Pb4 -0.00087 0.00195 0.00331

F5 moved by 0.01500 -0.00003 0.00004; energy -118109.163945
C1 0.22673 0.01206 0.11575
F1 -0.00027 0.00026 -0.00042
F2 -0.00028 0.00071 0.00142
F3 -0.00001 0.00006 -0.00036
F4 0.00009 -0.00245 0.00106
F5 -0.35966 -0.02946 -0.22747
F6 0.00008 -0.00008 0.00030
F7 0.11844 -0.02970 0.04338
F8 0.00015 -0.00036 0.00056
F9 -0.00070 0.00012 0.00077
F10 0.00229 0.00078 -0.00123
F11 0.00019 -0.00017 0.00047
F12 0.00365 -0.00174 -0.00430
F13 0.00027 0.00041 -0.00029
F14 0.00180 -0.00240 0.00049
F15 0.00303 -0.00067 -0.00053
F16 -0.00011 -0.00028 0.00198
F17 -0.00062 0.00073 0.00147
F18 -0.00061 -0.00005 -0.00067
F19 -0.00002 0.00032 -0.00035
F20 0.00101 0.00017 0.00150
F21 -0.00010 -0.00007 -0.00005
F22 0.00070 -0.00057 0.00365
F23 0.00173 0.00351 -0.00120
F24 -0.00057 0.00037 0.00010
F25 0.00082 -0.00021 -0.00156
F26 -0.00002 0.00165 -0.00048
F27 0.00020 -0.00044 0.00103
F28 -0.00016 -0.00050 -0.00043
F29 -0.00011 -0.00007 0.00029
F30 -0.01614 -0.00456 0.02551
F31 0.00005 0.00017 0.00038
F32 0.02563 0.05134 0.04231
F33 0.00064 0.00046 -0.00143
F34 0.00367 0.00069 0.00182
F35 -0.00053 -0.00099 -0.00032
F36 0.00148 -0.00084 -0.00067
Na1 0.00047 0.00064 -0.00075
Na2 -0.00051 -0.00201 -0.00175
Na3 -0.00016 -0.00006 -0.00030
Na4 0.00022 -0.00024 -0.00101
Si1 -0.00019 0.00226 -0.00536
Mn1 0.00037 0.00108 0.00283
Se1 -0.00729 0.00020 0.00282
Pt1 0.00005 -0.00075 -0.00005
Pt2 0.00037 -0.00334 0.00255
Pb1 0.00273 0.00332 0.00074
Pb2 0.00030 0.00008 -0.00314
Pb3 -0.00941 0.00001 0.00072
Pb4 0.00031 0.00065 0.00021

F5 moved by -0.01500 0.00003 -0.00004; energy -118109.164010
C1 -0.21523 -0.01741 -0.10077
F1 0.00004 -0.00003 0.00050
F2 -0.00098 -0.00012 -0.00223
F3 -0.00048 0.00029 0.00005
F4 -0.00175 -0.00058 -0.00371
F5 0.34247 0.02873 0.20879
F6 0.00042 0.00014 -0.00016
F7 -0.11311 0.02939 -0.04144
F8 0.00051 0.00009 0.00014
F9 0.00007 -0.00032 -0.00010
F10 0.00125 0.00088 0.00032
F11 -0.00053 0.00029 0.00016
F12 -0.00391 0.00195 0.00454
F13 -0.00001 0.00079 -0.00030
F14 -0.00169 0.00250 0.00028
F15 -0.00379 0.00033 0.00062
F16 -0.00015 0.00255 0.00065
F17 -0.00147 0.00090 -0.00032
F18 -0.00009 0.00015 0.00025
F19 -0.00014 0.00040 0.00041
F20 0.00172 -0.00032 -0.00092
F21 -0.00013 0.00002 -0.00043
F22 -0.00174 0.00006 -0.00200
F23 -0.00199 -0.00214 0.00160
F24 -0.00070 0.00023 -0.00044
F25 0.00104 0.00062 -0.00007
F26 0.00008 -0.00135 0.00095
F27 -0.00003 0.00013 -0.00182
F28 -0.00040 -0.00032 0.00044
F29 0.00007 0.00018 -0.00023
F30 0.01550 0.00647 -0.02586
F31 0.00021 0.00012 -0.00043
F32 -0.02507 -0.04733 -0.04035
F33 0.00058 0.00062 -0.00175
F34 -0.00301 -0.00141 -0.00171
F35 -0.00052 -0.00027 -0.00047
F36 -0.00174 -0.00014 -0.00028
Na1 -0.00067 -0.00060 0.00054
Na2 0.00033 0.00122 -0.00013
Na3 -0.00010 0.00010 0.00061
Na4 -0.00038 -0.00004 -0.00025
Si1 0.00190 0.00174 0.00727
Mn1 0.00019 -0.00007 0.00143
Se1 0.00399 -0.00174 -0.00056
Pt1 -0.00042 -0.00114 0.00173
Pt2 0.00059 0.00182 -0.00269
Pb1 -0.00285 -0.00299 -0.00095
Pb2 0.00158 -0.00138 0.00192
Pb3 0.01059 -0.00009 -0.00037
Pb4 -0.00007 -0.00288 -0.00244

F5 moved by 0.00539 0.01400 0.00001; energy -118109.165332
C1 0.09597 0.10807 0.05559
F1 -0.00001 0.00080 0.00013
F2 -0.00063 0.00023 -0.00007
F3 -0.00019 0.00034 -0.00013
F4 -0.00099 -0.00232 -0.00106
F5 -0.15426 -0.12516 -0.10938
F6 0.00030 0.00013 -0.00045
F7 0.00227 -0.02312 0.00186
F8 0.00039 -0.00002 0.00038
F9 -0.00070 0.00019 0.00066
F10 0.00114 0.00033 -0.00030
F11 -0.00052 0.00093 0.00015
F12 0.00143 -0.00152 -0.00190
F13 0.00049 0.00000 -0.00010
F14 -0.00116 0.00027 -0.00010
F15 0.00218 -0.00086 -0.00066
F16 -0.00018 0.00123 0.00145
F17 -0.00084 0.00056 0.00090
F18 -0.00006 0.00086 -0.00047
F19 0.00024 0.00100 0.00018
F20 0.00123 -0.00022 0.00078
F21 -0.00013 0.00004 -0.00018
F22 0.00023 -0.00065 0.00227
F23 0.00167 0.00334 -0.00080
F24 -0.00059 0.00041 -0.00018
F25 0.00063 0.00055 -0.00080
F26 0.00004 0.00187 -0.00042
F27 0.00010 -0.00060 0.00031
F28 -0.00037 -0.00016 0.00009
F29 -0.00008 0.00027 0.00006
F30 -0.01584 -0.01674 -0.01840
F31 0.00036 0.00038 -0.00007
F32 0.07022 0.05558 0.07011
F33 0.00057 0.00062 -0.00141
F34 0.00116 -0.00088 0.00046
F35 -0.00065 -0.00024 -0.00040
F36 0.00140 -0.00110 0.00001
Na1 -0.00014 -0.00007 0.00017
Na2 -0.00069 -0.00161 -0.00176
Na3 -0.00011 -0.00023 -0.00017
Na4 0.00010 0.00017 -0.00084
Si1 0.00053 0.00360 -0.00148
Mn1 0.00122 -0.00052 0.00164
Se1 -0.00358 0.00224 0.00092
Pt1 -0.00033 -0.00134 0.00078
Pt2 -0.00041 -0.00470 0.00155
Pb1 0.00125 -0.00118 0.00289
Pb2 0.00097 -0.00051 -0.00121
Pb3 -0.00409 0.00231 0.00019
Pb4 0.00049 -0.00252 -0.00082

F5 moved by -0.00539 -0.01400 -0.00001; energy -118109.165317
C1 -0.09720 -0.11678 -0.05524
F1 -0.00022 -0.00058 -0.00004
F2 -0.00062 0.00036 -0.00075
F3 -0.00030 0.00002 -0.00018
F4 -0.00068 -0.00071 -0.00154
F5 0.15253 0.12508 0.10604
F6 0.00020 -0.00006 0.00057
F7 -0.00305 0.02443 -0.00233
F8 0.00027 -0.00025 0.00032
F9 0.00007 -0.00041 0.00000
F10 0.00240 0.00132 -0.00061
F11 0.00017 -0.00080 0.00047
F12 -0.00156 0.00171 0.00200
F13 -0.00024 0.00121 -0.00051
F14 0.00127 -0.00024 0.00086
F15 -0.00283 0.00050 0.00076
F16 -0.00008 0.00105 0.00116
F17 -0.00126 0.00108 0.00027
F18 -0.00064 -0.00078 0.00006
F19 -0.00041 -0.00028 -0.00012
F20 0.00150 0.00008 -0.00021
F21 -0.00010 -0.00009 -0.00030
F22 -0.00129 0.00016 -0.00064
F23 -0.00199 -0.00198 0.00120
F24 -0.00067 0.00018 -0.00016
F25 0.00124 -0.00015 -0.00083
F26 0.00003 -0.00157 0.00089
F27 0.00006 0.00029 -0.00110
F28 -0.00017 -0.00067 -0.00007
F29 0.00004 -0.00016 0.00000
F30 0.01564 0.01886 0.01792
F31 -0.00011 -0.00009 0.00002
F32 -0.06700 -0.05063 -0.06623
F33 0.00066 0.00046 -0.00178
F34 -0.00049 0.00015 -0.00037
F35 -0.00039 -0.00103 -0.00039
F36 -0.00165 0.00011 -0.00096
Na1 -0.00006 0.00010 -0.00038
Na2 0.00053 0.00083 -0.00011
Na3 -0.00015 0.00028 0.00048
Na4 -0.00028 -0.00046 -0.00040
Si1 0.00121 0.00037 0.00340
Mn1 -0.00069 0.00154 0.00264
Se1 0.00027 -0.00372 0.00141
Pt1 -0.00005 -0.00054 0.00092
Pt2 0.00141 0.00319 -0.00170
Pb1 -0.00130 0.00153 -0.00310
Pb2 0.00092 -0.00081 0.00003
Pb3 0.00529 -0.00239 0.00008
Pb4 -0.00026 0.00033 -0.00141

F5 moved by 0.00404 0.00022 0.01444; energy -118109.163225
C1 0.17410 0.01745 0.24674
F1 -0.00035 -0.00002 -0.00096
F2 0.00042 0.00124 0.00360
F3 -0.00006 -0.00028 -0.00061
F4 0.00089 -0.00271 0.00283
F5 -0.31793 -0.04139 -0.38659
F6 -0.00011 -0.00016 0.00077
F7 0.05791 -0.01469 -0.00511
F8 -0.00002 -0.00051 0.00075
F9 -0.00060 0.00025 0.00132
F10 0.00130 0.00115 -0.00089
F11 0.00023 -0.00053 0.00065
F12 -0.00034 -0.00060 -0.00129
F13 -0.00027 0.00056 0.00027
F14 0.00152 -0.00267 -0.00045
F15 0.00102 -0.00209 -0.00008
F16 0.00031 -0.00074 0.00152
F17 -0.00074 0.00092 0.00225
F18 -0.00101 -0.00102 -0.00116
F19 -0.00039 0.00005 -0.00087
F20 0.00130 0.00035 0.00229
F21 -0.00010 -0.00003 0.00036
F22 0.00116 -0.00067 0.00511
F23 0.00117 0.00334 -0.00192
F24 -0.00050 0.00059 0.00034
F25 0.00077 0.00034 -0.00158
F26 -0.00002 0.00190 -0.00065
F27 0.00037 -0.00033 0.00199
F28 -0.00036 0.00018 0.00009
F29 -0.00011 -0.00031 0.00054
F30 0.03731 -0.02197 0.11661
F31 -0.00003 0.00009 0.00089
F32 0.04824 0.05833 0.02622
F33 0.00053 0.00036 -0.00066
F34 0.00361 0.00026 0.00155
F35 -0.00044 -0.00078 -0.00011
F36 0.00118 -0.00051 -0.00191
Na1 0.00150 0.00228 -0.00247
Na2 -0.00084 -0.00249 -0.00196
Na3 -0.00021 -0.00023 -0.00069
Na4 0.00072 -0.00018 -0.00248
Si1 -0.00121 0.00115 -0.00974
Mn1 0.00050 -0.00005 0.00143
Se1 -0.00461 -0.00173 0.00197
Pt1 0.00028 -0.00063 -0.00114
Pt2 0.00127 -0.00281 0.00398
Pb1 0.00242 0.00615 0.00081
Pb2 -0.00061 0.00117 -0.00444
Pb3 -0.00916 0.00158 0.00130
Pb4 0.00000 0.00046 0.00157

F5 moved by -0.00404 -0.00022 -0.01444; energy -118109.163374
C1 -0.15206 -0.02184 -0.22615
F1 0.00013 0.00025 0.00105
F2 -0.00166 -0.00064 -0.00437
F3 -0.00042 0.00063 0.00029
F4 -0.00262 -0.00028 -0.00556
F5 0.29086 0.03904 0.36007
F6 0.00061 0.00023 -0.00064
F7 -0.05726 0.01581 0.00419
F8 0.00068 0.00023 -0.00005
F9 -0.00003 -0.00046 -0.00065
F10 0.00226 0.00050 -0.00005
F11 -0.00057 0.00066 -0.00003
F12 0.00025 0.00073 0.00131
F13 0.00051 0.00066 -0.00090
F14 -0.00140 0.00270 0.00125
F15 -0.00168 0.00174 0.00018
F16 -0.00056 0.00300 0.00108
F17 -0.00137 0.00072 -0.00107
F18 0.00030 0.00111 0.00072
F19 0.00023 0.00067 0.00093
F20 0.00144 -0.00050 -0.00172
F21 -0.00012 -0.00002 -0.00085
F22 -0.00224 0.00015 -0.00348
F23 -0.00140 -0.00189 0.00233
F24 -0.00077 0.00000 -0.00069
F25 0.00109 0.00006 -0.00004
F26 0.00009 -0.00158 0.00110
F27 -0.00021 0.00003 -0.00278
F28 -0.00018 -0.00101 -0.00008
F29 0.00007 0.00042 -0.00048
F30 -0.03542 0.02261 -0.11077
F31 0.00029 0.00021 -0.00094
F32 -0.04644 -0.05380 -0.02505
F33 0.00069 0.00072 -0.00253
F34 -0.00290 -0.00096 -0.00148
F35 -0.00061 -0.00048 -0.00068
F36 -0.00143 -0.00048 0.00097
Na1 -0.00165 -0.00221 0.00224
Na2 0.00067 0.00170 0.00006
Na3 -0.00005 0.00026 0.00101
Na4 -0.00091 -0.00010 0.00125
Si1 0.00295 0.00283 0.01162
Mn1 0.00004 0.00108 0.00282
Se1 0.00124 0.00026 0.00046
Pt1 -0.00066 -0.00125 0.00285
Pt2 -0.00029 0.00123 -0.00409
Pb1 -0.00251 -0.00592 -0.00103
Pb2 0.00245 -0.00246 0.00324
Pb3 0.01032 -0.00166 -0.00108
Pb4 0.00024 -0.00266 -0.00379

F6 moved by 0.01500 -0.00003 0.00004; energy -118109.164333
C1 -0.00182 -0.00480 -0.00029
F1 -0.00107 -0.00098 -0.00085
F2 -0.00083 0.00268 0.00060
F3 0.00068 0.00021 -0.00104
F4 0.00189 0.00334 -0.00393
F5 0.00088 0.00071 0.00021
F6 -0.30770 -0.07004 0.07034
F7 0.00006 0.00079 -0.00022
F8 0.02727 0.01726 -0.01651
F9 0.00183 -0.00017 0.00153
F10 0.00139 0.00023 -0.00077
F11 -0.00009 -0.00195 -0.00125
F12 0.00004 -0.00023 -0.00060
F13 0.00037 0.00059 -0.00040
F14 0.00005 -0.00070 -0.00035
F15 -0.00166 0.00038 0.00066
F16 -0.00069 0.00154 -0.00015
F17 0.00056 0.00124 0.00044
F18 -0.00063 0.00002 -0.00037
F19 0.00036 -0.00026 -0.00106
F20 0.00009 0.00205 0.00133
F21 0.00164 -0.00161 -0.00083
F22 -0.00034 0.00097 0.00105
F23 -0.00020 0.00067 -0.00006
F24 -0.00572 -0.00146 -0.00183
F25 0.00157 0.00030 -0.00248
F26 0.00048 -0.00031 0.00084
F27 0.00434 0.00625 0.00066
F28 -0.00039 -0.00170 -0.00006
F29 -0.00482 0.00256 0.00122
F30 0.00020 0.00120 -0.00023
F31 0.00276 0.00136 0.00117
F32 0.00032 0.00207 0.00026
F33 0.00282 -0.00218 -0.00114
F34 0.00028 0.00096 -0.00083
F35 0.00831 -0.00694 -0.00533
F36 -0.00035 -0.00047 -0.00152
Na1 0.00041 0.00017 -0.00039
Na2 0.00048 -0.00110 -0.00159
Na3 0.00688 0.00066 0.00524
Na4 0.00025 0.00051 -0.00151
Si1 -0.00105 -0.00661 0.00016
Mn1 -0.00373 0.00748 0.00394
Se1 -0.00040 0.00013 0.00269
Pt1 0.25822 0.05614 -0.06569
Pt2 0.00004 0.00030 0.00184
Pb1 0.00658 0.00015 0.01255
Pb2 0.00045 -0.01081 -0.00018
Pb3 -0.00022 0.00009 0.00173
Pb4 0.00024 -0.00067 0.00300

F6 moved by -0.01500 0.00003 -0.00004; energy -118109.164413
C1 -0.00208 -0.00302 -0.00224
F1 0.00083 0.00118 0.00091
F2 -0.00042 -0.00209 -0.00136
F3 -0.00115 0.00015 0.00069
F4 -0.00357 -0.00647 0.00139
F5 0.00121 0.00048 0.00087
F6 0.29067 0.06353 -0.06174
F7 0.00024 0.00050 0.00004
F8 -0.02584 -0.01695 0.01662
F9 -0.00245 -0.00003 -0.00084
F10 0.00213 0.00141 -0.00015
F11 -0.00017 0.00202 0.00184
F12 -0.00016 0.00040 0.00068
F13 -0.00012 0.00063 -0.00022
F14 0.00012 0.00074 0.00110
F15 0.00100 -0.00073 -0.00055
F16 0.00042 0.00073 0.00274
F17 -0.00266 0.00040 0.00076
F18 -0.00009 0.00006 -0.00007
F19 -0.00052 0.00094 0.00107
F20 0.00266 -0.00217 -0.00073
F21 -0.00187 0.00154 0.00035
F22 -0.00069 -0.00148 0.00067
F23 -0.00005 0.00076 0.00043
F24 0.00423 0.00197 0.00161
F25 0.00030 0.00009 0.00087
F26 -0.00040 0.00063 -0.00042
F27 -0.00424 -0.00671 -0.00148
F28 -0.00014 0.00090 0.00008
F29 0.00456 -0.00249 -0.00105
F30 -0.00005 0.00063 0.00071
F31 -0.00246 -0.00103 -0.00121
F32 0.00035 0.00102 0.00080
F33 -0.00158 0.00330 -0.00203
F34 0.00044 -0.00164 0.00091
F35 -0.00964 0.00587 0.00476
F36 0.00010 -0.00052 0.00055
Na1 -0.00060 -0.00011 0.00016
Na2 -0.00064 0.00031 -0.00030
Na3 -0.00854 -0.00040 -0.00577
Na4 -0.00041 -0.00083 0.00027
Si1 0.00275 0.01066 0.00162
Mn1 0.00416 -0.00655 0.00025
Se1 -0.00291 -0.00166 -0.00035
Pt1 -0.23961 -0.05192 0.06005
Pt2 0.00095 -0.00183 -0.00188
Pb1 -0.00684 0.00015 -0.01272
Pb2 0.00146 0.00932 -0.00103
Pb3 0.00129 -0.00013 -0.00146
Pb4 0.00001 -0.00150 -0.00520

F6 moved by 0.00539 0.01400 0.00001; energy -118109.165569
C1 -0.00175 -0.00516 -0.00052
F1 -0.00128 -0.00126 -0.00091
F2 -0.00050 0.00261 0.00057
F3 0.00033 0.00015 -0.00113
F4 0.00305 0.00324 -0.00469
F5 0.00088 0.00077 0.00026
F6 -0.17341 -0.08316 0.04424
F7 -0.00001 0.00090 -0.00015
F8 0.02286 -0.00509 -0.01025
F9 0.00010 0.00027 0.00094
F10 0.00141 0.00033 -0.00052
F11 -0.00170 0.00258 0.00479
F12 -0.00007 0.00003 -0.00031
F13 0.00012 0.00109 -0.00053
F14 0.00152 -0.00034 -0.00042
F15 -0.00134 0.00014 -0.00003
F16 -0.00047 0.00131 0.00014
F17 0.00028 0.00146 0.00039
F18 -0.00068 -0.00005 -0.00051
F19 0.00036 -0.00109 -0.00170
F20 0.00114 0.00273 0.00114
F21 -0.00893 -0.00657 0.00356
F22 -0.00022 0.00142 0.00074
F23 -0.00010 0.00094 0.00010
F24 -0.00379 -0.00088 -0.00114
F25 0.00086 0.00018 -0.00063
F26 0.00026 -0.00015 -0.00014
F27 0.00533 0.00531 0.00095
F28 -0.00030 0.00007 0.00016
F29 0.00268 -0.00041 -0.00074
F30 0.00018 0.00123 -0.00018
F31 0.00223 -0.00004 0.00085
F32 0.00032 0.00224 0.00028
F33 -0.00049 0.00208 -0.00041
F34 0.00046 0.00097 -0.00054
F35 0.00183 -0.00410 -0.00110
F36 -0.00022 -0.00066 -0.00107
Na1 0.00003 -0.00087 0.00029
Na2 -0.00010 -0.00117 -0.00173
Na3 -0.00100 0.00256 0.00020
Na4 0.00116 -0.00138 -0.00097
Si1 -0.00261 -0.00630 0.00035
Mn1 0.00151 0.00178 0.00002
Se1 -0.00061 -0.00077 0.00135
Pt1 0.14739 0.08659 -0.04283
Pt2 0.00063 0.00025 0.00210
Pb1 0.00220 0.00554 0.00634
Pb2 0.00066 -0.00882 0.00034
Pb3 -0.00020 -0.00054 0.00143
Pb4 -0.00003 0.00006 0.00158

F6 moved by -0.00539 -0.01400 -0.00001; energy -118109.165582
C1 -0.00215 -0.00265 -0.00203
F1 0.00106 0.00147 0.00099
F2 -0.00075 -0.00203 -0.00135
F3 -0.00081 0.00020 0.00080
F4 -0.00488 -0.00647 0.00222
F5 0.00121 0.00042 0.00082
F6 0.16667 0.08258 -0.04126
F7 0.00031 0.00038 -0.00003
F8 -0.02168 0.00457 0.01070
F9 -0.00072 -0.00048 -0.00027
F10 0.00213 0.00132 -0.00040
F11 0.00131 -0.00237 -0.00406
F12 -0.00006 0.00015 0.00039
F13 0.00012 0.00012 -0.00008
F14 -0.00136 0.00038 0.00118
F15 0.00070 -0.00049 0.00015
F16 0.00021 0.00095 0.00246
F17 -0.00240 0.00017 0.00080
F18 -0.00003 0.00013 0.00008
F19 -0.00053 0.00179 0.00174
F20 0.00158 -0.00291 -0.00056
F21 0.00866 0.00645 -0.00399
F22 -0.00082 -0.00194 0.00098
F23 -0.00015 0.00049 0.00028
F24 0.00242 0.00147 0.00084
F25 0.00101 0.00022 -0.00100
F26 -0.00019 0.00046 0.00060
F27 -0.00534 -0.00578 -0.00181
F28 -0.00025 -0.00090 -0.00015
F29 -0.00258 0.00057 0.00075
F30 -0.00003 0.00059 0.00066
F31 -0.00192 0.00031 -0.00088
F32 0.00035 0.00084 0.00077
F33 0.00169 -0.00099 -0.00278
F34 0.00024 -0.00168 0.00064
F35 -0.00281 0.00284 0.00028
F36 -0.00003 -0.00032 0.00010
Na1 -0.00020 0.00093 -0.00052
Na2 -0.00007 0.00037 -0.00017
Na3 0.00076 -0.00249 0.00014
Na4 -0.00136 0.00110 -0.00029
Si1 0.00438 0.01037 0.00147
Mn1 -0.00100 -0.00071 0.00426
Se1 -0.00271 -0.00075 0.00101
Pt1 -0.14074 -0.08731 0.04186
Pt2 0.00036 -0.00178 -0.00220
Pb1 -0.00235 -0.00533 -0.00667
Pb2 0.00120 0.00750 -0.00155
Pb3 0.00126 0.00051 -0.00118
Pb4 0.00027 -0.00225 -0.00379

F6 moved by 0.00404 0.00022 0.01444; energy -118109.166037
C1 -0.00190 -0.00057 -0.00329
F1 0.00210 0.00274 0.00190
F2 -0.00049 0.00062 -0.00075
F3 -0.00071 0.00069 0.00130
F4 -0.00288 -0.00388 -0.00353
F5 0.00122 0.00001 0.00111
F6 -0.01681 0.00074 -0.07566
F7 0.00042 0.00011 0.00004
F8 -0.01273 -0.00366 -0.01341
F9 -0.00103 0.00008 -0.00049
F10 0.00126 0.00086 0.00028
F11 -0.00312 0.00551 0.00192
F12 -0.00035 0.00053 0.00109
F13 0.00006 0.00065 -0.00005
F14 -0.00724 -0.00113 0.00176
F15 0.00283 -0.00196 -0.00101
F16 0.00007 0.00157 0.00272
F17 -0.00070 0.00089 -0.00103
F18 0.00038 0.00041 0.00051
F19 -0.00059 0.00396 0.00394
F20 0.00134 0.00017 -0.00075
F21 0.00040 0.00151 -0.00124
F22 -0.00043 -0.00050 -0.00007
F23 -0.00001 -0.00004 0.00116
F24 -0.00837 -0.00204 0.00163
F25 0.00073 0.00013 -0.00111
F26 0.00038 -0.00105 0.00318
F27 0.00290 0.00457 -0.00218
F28 -0.00054 -0.00065 -0.00054
F29 -0.00062 -0.00074 0.00049
F30 -0.00033 0.00012 0.00138
F31 0.01302 0.00423 -0.00640
F32 0.00047 -0.00077 0.00156
F33 0.00169 -0.00140 -0.00417
F34 0.00049 -0.00045 0.00065
F35 -0.00226 -0.00012 -0.00186
F36 0.00016 -0.00088 0.00151
Na1 -0.00022 0.00089 -0.00079
Na2 -0.00043 -0.00072 -0.00025
Na3 0.01028 -0.00177 0.00759
Na4 -0.00021 0.00000 0.00078
Si1 0.00079 0.00036 0.00758
Mn1 0.00321 -0.00011 0.00731
Se1 -0.00113 -0.00196 -0.00257
Pt1 0.01141 -0.00253 0.06266
Pt2 -0.00139 -0.00161 -0.00545
Pb1 0.00490 -0.00430 0.01968
Pb2 0.00141 0.00176 -0.00179
Pb3 0.00065 0.00191 0.00036
Pb4 0.00190 -0.00217 -0.00576

F6 moved by -0.00404 -0.00022 -0.01444; energy -118109.166041
C1 -0.00200 -0.00714 0.00071
F1 -0.00229 -0.00247 -0.00180
F2 -0.00075 -0.00004 -0.00003
F3 0.00020 -0.00033 -0.00159
F4 0.00118 0.00079 0.00088
F5 0.00087 0.00116 -0.00002
F6 0.01895 -0.00045 0.07365
F7 -0.00010 0.00115 -0.00022
F8 0.01323 0.00329 0.01426
F9 0.00038 -0.00029 0.00114
F10 0.00228 0.00079 -0.00118
F11 0.00273 -0.00525 -0.00127
F12 0.00021 -0.00035 -0.00100
F13 0.00019 0.00055 -0.00054
F14 0.00720 0.00113 -0.00098
F15 -0.00342 0.00158 0.00108
F16 -0.00031 0.00071 -0.00007
F17 -0.00140 0.00074 0.00219
F18 -0.00108 -0.00032 -0.00093
F19 0.00041 -0.00317 -0.00381
F20 0.00140 -0.00032 0.00132
F21 -0.00064 -0.00154 0.00075
F22 -0.00060 -0.00001 0.00177
F23 -0.00024 0.00148 -0.00078
F24 0.00740 0.00271 -0.00213
F25 0.00114 0.00027 -0.00054
F26 -0.00033 0.00137 -0.00273
F27 -0.00277 -0.00491 0.00140
F28 -0.00001 -0.00018 0.00055
F29 0.00060 0.00082 -0.00042
F30 0.00047 0.00169 -0.00087
F31 -0.01222 -0.00373 0.00642
F32 0.00020 0.00378 -0.00048
F33 -0.00046 0.00246 0.00097
F34 0.00020 -0.00029 -0.00053
F35 0.00120 -0.00113 0.00103
F36 -0.00040 -0.00012 -0.00244
Na1 0.00004 -0.00083 0.00055
Na2 0.00026 -0.00008 -0.00162
Na3 -0.01133 0.00191 -0.00758
Na4 0.00004 -0.00030 -0.00201
Si1 0.00093 0.00366 -0.00569
Mn1 -0.00264 0.00115 -0.00296
Se1 -0.00221 0.00047 0.00483
Pt1 -0.01321 0.00027 -0.06046
Pt2 0.00235 0.00000 0.00529
Pb1 -0.00491 0.00426 -0.01807
Pb2 0.00047 -0.00294 0.00051
Pb3 0.00042 -0.00191 -0.00006
Pb4 -0.00165 -0.00007 0.00348

F7 moved by 0.01500 -0.00003 0.00004; energy -118109.163366
C1 0.27089 -0.09945 -0.06479
F1 -0.00030 0.00001 0.00011
F2 -0.00127 0.00014 -0.00163
F3 0.00021 0.00014 -0.00022
F4 0.00020 -0.00157 -0.00131
F5 0.11431 -0.04011 0.02794
F6 0.00016 -0.00010 0.00036
F7 -0.42801 0.18514 0.10965
F8 0.00031 -0.00040 0.00034
F9 -0.00078 -0.00011 0.00012
F10 0.00526 0.00110 -0.00154
F11 0.00057 -0.00072 0.00047
F12 0.00197 -0.00062 -0.00056
F13 0.00141 0.00009 -0.00043
F14 0.00273 0.00143 0.00166
F15 -0.00028 0.00252 -0.00169
F16 -0.00072 -0.00003 0.00288
F17 -0.00014 0.00053 -0.00084
F18 -0.00020 0.00118 0.00016
F19 0.00062 0.00009 0.00023
F20 0.00072 0.00010 0.00041
F21 -0.00005 0.00000 -0.00042
F22 0.00009 -0.00045 0.00096
F23 0.00092 0.00098 0.00039
F24 -0.00072 0.00017 -0.00002
F25 0.00075 -0.00139 -0.00186
F26 -0.00013 -0.00040 0.00022
F27 0.00000 -0.00014 -0.00096
F28 0.00003 -0.00210 -0.00194
F29 -0.00021 0.00015 -0.00001
F30 0.05014 -0.00918 -0.06756
F31 -0.00008 0.00015 -0.00005
F32 -0.00397 -0.03780 -0.00961
F33 0.00086 0.00046 -0.00260
F34 0.00488 0.00268 0.00748
F35 -0.00046 -0.00156 -0.00065
F36 0.00102 0.00004 0.00096
Na1 -0.00104 -0.00183 0.00184
Na2 -0.00017 -0.00092 -0.00132
Na3 -0.00015 0.00045 0.00061
Na4 0.00013 -0.00046 0.00045
Si1 0.00040 0.00258 0.00213
Mn1 -0.00003 0.00349 0.00513
Se1 -0.01105 -0.00243 0.00053
Pt1 0.00005 -0.00081 0.00103
Pt2 -0.00091 -0.00044 -0.00062
Pb1 0.00069 0.00264 -0.00256
Pb2 0.00150 -0.00065 -0.00210
Pb3 -0.01093 -0.00338 0.00125
Pb4 0.00081 0.00085 -0.00205

F7 moved by -0.01500 0.00003 -0.00004; energy -118109.163205
C1 -0.30091 0.10982 0.07380
F1 0.00008 0.00022 -0.00002
F2 0.00003 0.00045 0.00085
F3 -0.00070 0.00021 -0.00010
F4 -0.00185 -0.00147 -0.00133
F5 -0.11725 0.04332 -0.02828
F6 0.00034 0.00017 -0.00024
F7 0.45953 -0.20422 -0.12207
F8 0.00036 0.00013 0.00036
F9 0.00015 -0.00009 0.00056
F10 -0.00169 0.00056 0.00062
F11 -0.00091 0.00085 0.00015
F12 -0.00209 0.00080 0.00066
F13 -0.00116 0.00111 -0.00017
F14 -0.00258 -0.00133 -0.00087
F15 -0.00043 -0.00290 0.00180
F16 0.00044 0.00232 -0.00028
F17 -0.00195 0.00110 0.00198
F18 -0.00049 -0.00108 -0.00059
F19 -0.00077 0.00063 -0.00017
F20 0.00201 -0.00024 0.00017
F21 -0.00017 -0.00004 -0.00006
F22 -0.00111 -0.00007 0.00074
F23 -0.00115 0.00044 0.00001
F24 -0.00055 0.00042 -0.00032
F25 0.00109 0.00182 0.00026
F26 0.00019 0.00071 0.00024
F27 0.00017 -0.00017 0.00017
F28 -0.00059 0.00125 0.00194
F29 0.00016 -0.00004 0.00007
F30 -0.05087 0.01139 0.07011
F31 0.00034 0.00015 0.00000
F32 0.00553 0.04064 0.01060
F33 0.00036 0.00061 -0.00058
F34 -0.00420 -0.00337 -0.00727
F35 -0.00058 0.00030 -0.00014
F36 -0.00125 -0.00099 -0.00188
Na1 0.00086 0.00189 -0.00206
Na2 -0.00002 0.00011 -0.00058
Na3 -0.00011 -0.00041 -0.00030
Na4 -0.00029 0.00017 -0.00170
Si1 0.00130 0.00144 -0.00026
Mn1 0.00061 -0.00246 -0.00089
Se1 0.00771 0.00090 0.00174
Pt1 -0.00043 -0.00108 0.00066
Pt2 0.00187 -0.00109 0.00049
Pb1 -0.00081 -0.00237 0.00236
Pb2 0.00038 -0.00063 0.00089
Pb3 0.01198 0.00324 -0.00089
Pb4 -0.00057 -0.00311 -0.00017

F7 moved by 0.00539 0.01400 0.00001; energy -118109.165603
C1 -0.00153 0.12606 0.01307
F1 -0.00001 0.00067 0.00022
F2 -0.00076 0.00000 -0.00077
F3 -0.00036 0.00038 0.00001
F4 -0.00083 -0.00186 -0.00143
F5 0.01556 -0.02759 0.00387
F6 0.00036 0.00019 -0.00037
F7 0.02170 -0.15371 -0.02405
F8 0.00043 0.00007 0.00027
F9 -0.00038 0.00005 0.00051
F10 0.00115 0.00032 -0.00015
F11 -0.00063 0.00075 0.00015
F12 0.00020 -0.00059 -0.00030
F13 0.00061 -0.00009 0.00002
F14 -0.00034 0.00029 0.00041
F15 0.00092 0.00188 -0.00333
F16 -0.00057 0.00307 -0.00012
F17 -0.00090 0.00059 0.00032
F18 0.00025 0.00071 -0.00014
F19 0.00011 0.00108 0.00025
F20 0.00137 -0.00036 0.00032
F21 -0.00014 0.00019 -0.00028
F22 -0.00032 -0.00059 0.00088
F23 -0.00003 0.00124 -0.00016
F24 -0.00057 0.00048 -0.00036
F25 0.00034 0.00197 0.00045
F26 0.00016 0.00121 0.00005
F27 0.00009 -0.00046 -0.00016
F28 -0.00055 -0.00004 0.00056
F29 -0.00007 0.00036 -0.00007
F30 0.01892 -0.02474 -0.02287
F31 0.00027 0.00040 -0.00020
F32 -0.05770 0.07430 0.02903
F33 0.00052 0.00063 -0.00128
F34 0.00137 -0.00154 0.00316
F35 -0.00064 -0.00005 -0.00032
F36 0.00116 -0.00038 0.00043
Na1 -0.00042 -0.00027 0.00041
Na2 -0.00040 -0.00074 -0.00118
Na3 -0.00011 -0.00027 -0.00010
Na4 0.00001 0.00036 -0.00064
Si1 0.00073 0.00318 0.00101
Mn1 0.00116 -0.00063 0.00073
Se1 -0.00275 0.00161 0.00000
Pt1 -0.00034 -0.00162 0.00117
Pt2 -0.00036 -0.00323 0.00003
Pb1 0.00123 -0.00168 0.00224
Pb2 0.00152 -0.00018 0.00027
Pb3 0.00040 0.00259 -0.00038
Pb4 0.00017 -0.00399 -0.00119

F7 moved by -0.00539 -0.01400 -0.00001; energy -118109.165587
C1 -0.00206 -0.13524 -0.01593
F1 -0.00022 -0.00044 -0.00014
F2 -0.00050 0.00061 -0.00001
F3 -0.00012 -0.00003 -0.00032
F4 -0.00085 -0.00120 -0.00118
F5 -0.01245 0.02871 -0.00262
F6 0.00014 -0.00013 0.00050
F7 -0.02167 0.15418 0.02358
F8 0.00024 -0.00034 0.00043
F9 -0.00026 -0.00026 0.00016
F10 0.00241 0.00132 -0.00077
F11 0.00030 -0.00063 0.00048
F12 -0.00031 0.00075 0.00037
F13 -0.00036 0.00130 -0.00063
F14 0.00046 -0.00028 0.00036
F15 -0.00152 -0.00217 0.00335
F16 0.00032 -0.00086 0.00280
F17 -0.00118 0.00105 0.00086
F18 -0.00096 -0.00062 -0.00028
F19 -0.00027 -0.00036 -0.00019
F20 0.00135 0.00022 0.00026
F21 -0.00009 -0.00024 -0.00020
F22 -0.00071 0.00010 0.00083
F23 -0.00020 0.00019 0.00055
F24 -0.00070 0.00010 0.00003
F25 0.00155 -0.00164 -0.00213
F26 -0.00010 -0.00091 0.00041
F27 0.00008 0.00014 -0.00062
F28 0.00000 -0.00081 -0.00058
F29 0.00003 -0.00025 0.00014
F30 -0.01810 0.02681 0.02293
F31 -0.00002 -0.00011 0.00015
F32 0.05655 -0.06920 -0.02700
F33 0.00071 0.00045 -0.00193
F34 -0.00067 0.00082 -0.00304
F35 -0.00041 -0.00123 -0.00048
F36 -0.00139 -0.00059 -0.00138
Na1 0.00023 0.00030 -0.00062
Na2 0.00023 -0.00007 -0.00071
Na3 -0.00015 0.00032 0.00041
Na4 -0.00019 -0.00066 -0.00060
Si1 0.00100 0.00082 0.00083
Mn1 -0.00062 0.00169 0.00359
Se1 -0.00062 -0.00309 0.00235
Pt1 -0.00003 -0.00025 0.00052
Pt2 0.00134 0.00170 -0.00015
Pb1 -0.00131 0.00200 -0.00244
Pb2 0.00036 -0.00115 -0.00152
Pb3 0.00066 -0.00262 0.00060
Pb4 0.00007 0.00184 -0.00104

F7 moved by 0.00404 0.00022 0.01444; energy -118109.165627
C1 0.01159 0.00672 0.10969
F1 -0.00012 0.00000 -0.00035
F2 -0.00026 0.00061 0.00091
F3 -0.00020 -0.00007 -0.00044
F4 -0.00073 -0.00163 -0.00049
F5 0.07208 -0.02429 -0.00761
F6 0.00010 -0.00001 0.00031
F7 -0.00476 -0.01752 -0.13495
F8 0.00021 -0.00037 0.00053
F9 -0.00021 -0.00002 0.00086
F10 0.00191 0.00127 -0.00082
F11 -0.00022 0.00002 0.00041
F12 -0.00011 -0.00017 -0.00113
F13 -0.00005 0.00064 0.00008
F14 0.00006 -0.00098 -0.00012
F15 -0.00107 -0.00377 0.00230
F16 0.00015 -0.00031 0.00161
F17 -0.00123 0.00092 0.00136
F18 -0.00057 -0.00052 -0.00064
F19 -0.00029 0.00027 -0.00032
F20 0.00140 0.00005 0.00108
F21 -0.00009 0.00001 0.00015
F22 -0.00035 -0.00039 0.00189
F23 -0.00006 0.00140 -0.00041
F24 -0.00059 0.00050 0.00000
F25 0.00070 0.00125 -0.00052
F26 0.00003 0.00062 -0.00008
F27 0.00013 -0.00016 0.00038
F28 -0.00072 0.00051 0.00088
F29 -0.00011 -0.00012 0.00025
F30 -0.06564 0.01108 0.03462
F31 0.00014 0.00006 0.00040
F32 -0.01663 0.02342 -0.01339
F33 0.00055 0.00047 -0.00094
F34 0.00694 0.00203 0.00923
F35 -0.00049 -0.00045 -0.00019
F36 0.00004 -0.00007 -0.00160
Na1 0.00048 0.00123 -0.00130
Na2 -0.00032 -0.00087 -0.00122
Na3 -0.00016 -0.00013 -0.00016
Na4 0.00012 -0.00014 -0.00186
Si1 0.00060 0.00165 -0.00257
Mn1 0.00042 -0.00044 0.00092
Se1 -0.00382 -0.00255 0.00267
Pt1 -0.00002 -0.00082 -0.00011
Pt2 0.00093 -0.00118 0.00145
Pb1 -0.00012 0.00164 0.00036
Pb2 0.00039 0.00073 -0.00217
Pb3 -0.00002 0.00086 0.00068
Pb4 -0.00001 -0.00097 0.00034

F7 moved by -0.00404 -0.00022 -0.01444; energy -118109.165626
C1 -0.01370 -0.01555 -0.11328
F1 -0.00011 0.00022 0.00044
F2 -0.00099 -0.00001 -0.00169
F3 -0.00028 0.00042 0.00012
F4 -0.00094 -0.00142 -0.00212
F5 -0.07096 0.02573 0.00919
F6 0.00040 0.00008 -0.00017
F7 0.00509 0.02011 0.13522
F8 0.00045 0.00009 0.00017
F9 -0.00043 -0.00019 -0.00019
F10 0.00167 0.00039 -0.00010
F11 -0.00012 0.00010 0.00021
F12 -0.00001 0.00034 0.00121
F13 0.00030 0.00057 -0.00069
F14 0.00008 0.00103 0.00090
F15 0.00047 0.00350 -0.00224
F16 -0.00041 0.00255 0.00103
F17 -0.00085 0.00071 -0.00019
F18 -0.00014 0.00061 0.00022
F19 0.00014 0.00044 0.00038
F20 0.00132 -0.00019 -0.00050
F21 -0.00014 -0.00006 -0.00063
F22 -0.00068 -0.00012 -0.00018
F23 -0.00017 0.00002 0.00080
F24 -0.00068 0.00009 -0.00034
F25 0.00117 -0.00088 -0.00114
F26 0.00003 -0.00032 0.00053
F27 0.00003 -0.00016 -0.00117
F28 0.00019 -0.00136 -0.00090
F29 0.00007 0.00024 -0.00019
F30 0.06451 -0.00922 -0.03399
F31 0.00011 0.00023 -0.00045
F32 0.01752 -0.02100 0.01397
F33 0.00067 0.00061 -0.00227
F34 -0.00596 -0.00262 -0.00869
F35 -0.00056 -0.00083 -0.00060
F36 -0.00029 -0.00091 0.00064
Na1 -0.00067 -0.00119 0.00109
Na2 0.00015 0.00006 -0.00067
Na3 -0.00010 0.00018 0.00048
Na4 -0.00030 -0.00015 0.00063
Si1 0.00112 0.00235 0.00442
Mn1 0.00012 0.00149 0.00339
Se1 0.00043 0.00102 -0.00030
Pt1 -0.00035 -0.00106 0.00180
Pt2 0.00005 -0.00035 -0.00158
Pb1 0.00004 -0.00133 -0.00058
Pb2 0.00149 -0.00204 0.00095
Pb3 0.00095 -0.00097 -0.00037
Pb4 0.00025 -0.00120 -0.00257

F8 moved by 0.01500 -0.00003 0.00004; energy -118109.164530
C1 -0.00185 -0.00455 -0.00034
F1 -0.00003 -0.00114 -0.00170
F2 -0.00186 0.00111 0.00056
F3 0.00127 0.00184 -0.00230
F4 0.00036 0.00002 -0.00113
F5 0.00087 0.00072 0.00023
F6 0.02646 0.01343 -0.02074
F7 0.00013 0.00075 -0.00021
F8 -0.27579 -0.04093 0.06995
F9 0.00019 0.00064 0.00192
F10 0.00082 0.00045 -0.00033
F11 0.00202 -0.00148 0.00008
F12 -0.00017 0.00033 0.00004
F13 0.00000 0.00140 -0.00025
F14 0.00146 0.00018 -0.00004
F15 -0.00132 0.00060 -0.00041
F16 -0.00143 -0.00098 0.00124
F17 -0.00127 0.00111 0.00096
F18 -0.00002 -0.00013 -0.00029
F19 -0.00021 -0.00050 -0.00143
F20 0.00162 0.00156 0.00133
F21 -0.00457 0.00232 0.00145
F22 -0.00056 0.00017 0.00110
F23 -0.00017 0.00148 -0.00074
F24 0.00031 0.00078 0.00247
F25 0.00064 -0.00014 0.00051
F26 0.00240 0.00061 -0.00229
F27 0.00162 -0.00074 0.00089
F28 0.00004 0.00039 0.00032
F29 0.00056 -0.00240 0.00037
F30 0.00017 0.00113 -0.00015
F31 -0.00415 -0.00164 -0.00205
F32 0.00029 0.00195 0.00022
F33 0.00410 0.00274 0.00160
F34 0.00175 0.00180 -0.00086
F35 0.00323 -0.00120 0.00288
F36 -0.00012 -0.00039 -0.00059
Na1 -0.00109 0.00016 -0.00053
Na2 0.00038 0.00049 -0.00031
Na3 0.01587 -0.00620 -0.00067
Na4 0.00016 -0.00175 -0.00044
Si1 -0.00012 -0.00006 -0.00207
Mn1 -0.00391 -0.00032 -0.00338
Se1 -0.00184 -0.00303 -0.00016
Pt1 0.22763 0.04349 -0.05979
Pt2 -0.00147 -0.00097 0.00555
Pb1 -0.00161 0.00026 0.01006
Pb2 0.00679 -0.01308 0.00022
Pb3 0.00066 -0.00082 0.00066
Pb4 0.00175 0.00057 -0.00144

F8 moved by -0.01500 0.00003 -0.00004; energy -118109.164438
C1 -0.00204 -0.00321 -0.00223
F1 -0.00018 0.00137 0.00179
F2 0.00063 -0.00054 -0.00135
F3 -0.00174 -0.00143 0.00194
F4 -0.00205 -0.00311 -0.00148
F5 0.00122 0.00046 0.00086
F6 -0.02666 -0.01383 0.02156
F7 0.00018 0.00053 0.00003
F8 0.29289 0.04739 -0.07713
F9 -0.00088 -0.00085 -0.00128
F10 0.00272 0.00121 -0.00058
F11 -0.00237 0.00163 0.00055
F12 0.00004 -0.00015 0.00005
F13 0.00023 -0.00020 -0.00035
F14 -0.00138 -0.00016 0.00082
F15 0.00072 -0.00097 0.00052
F16 0.00121 0.00325 0.00142
F17 -0.00084 0.00052 0.00021
F18 -0.00068 0.00021 -0.00014
F19 0.00004 0.00123 0.00150
F20 0.00113 -0.00176 -0.00078
F21 0.00457 -0.00231 -0.00203
F22 -0.00048 -0.00069 0.00061
F23 -0.00007 -0.00003 0.00111
F24 -0.00154 -0.00018 -0.00283
F25 0.00121 0.00053 -0.00211
F26 -0.00231 -0.00029 0.00268
F27 -0.00147 0.00037 -0.00167
F28 -0.00058 -0.00120 -0.00030
F29 -0.00057 0.00249 -0.00030
F30 -0.00003 0.00069 0.00065
F31 0.00462 0.00202 0.00196
F32 0.00038 0.00110 0.00084
F33 -0.00280 -0.00156 -0.00471
F34 -0.00107 -0.00259 0.00102
F35 -0.00429 -0.00004 -0.00360
F36 -0.00013 -0.00061 -0.00035
Na1 0.00089 -0.00012 0.00030
Na2 -0.00057 -0.00129 -0.00157
Na3 -0.01399 0.00539 0.00122
Na4 -0.00034 0.00146 -0.00079
Si1 0.00184 0.00416 0.00392
Mn1 0.00455 0.00126 0.00756
Se1 -0.00147 0.00155 0.00247
Pt1 -0.24659 -0.05094 0.06875
Pt2 0.00244 -0.00062 -0.00561
Pb1 0.00150 0.00004 -0.01041
Pb2 -0.00477 0.01184 -0.00148
Pb3 0.00040 0.00080 -0.00040
Pb4 -0.00154 -0.00279 -0.00088

F8 moved by 0.00539 0.01400 0.00001; energy -118109.165599
C1 -0.00142 -0.00563 0.00010
F1 0.00019 -0.00134 -0.00200
F2 -0.00380 0.00307 0.00179
F3 0.00177 -0.00028 -0.00275
F4 -0.00054 0.00031 -0.00101
F5 0.00078 0.00083 0.00012
F6 0.02560 -0.00589 -0.01510
F7 -0.00010 0.00098 -0.00029
F8 -0.13964 -0.09088 0.04828
F9 0.00162 0.00037 0.00344
F10 0.00452 0.00279 -0.00075
F11 0.00158 -0.00150 0.00023
F12 0.00057 0.00091 -0.00026
F13 0.00134 0.00332 -0.00100
F14 0.00140 0.00022 -0.00021
F15 -0.00117 0.00074 -0.00060
F16 -0.00306 -0.00084 -0.00377
F17 -0.00157 0.00196 0.00074
F18 -0.00037 -0.00048 -0.00045
F19 -0.00037 -0.00070 -0.00100
F20 -0.00036 0.00524 0.00357
F21 0.00467 0.00081 -0.00102
F22 -0.00105 0.00032 0.00164
F23 -0.00008 0.00063 -0.00004
F24 0.00057 0.00070 0.00228
F25 0.00083 -0.00037 0.00003
F26 0.00086 -0.00064 0.00036
F27 -0.00016 0.00266 -0.00067
F28 -0.00003 -0.00061 0.00031
F29 -0.00835 -0.00684 0.00374
F30 0.00015 0.00136 -0.00041
F31 -0.00248 -0.00083 -0.00189
F32 0.00030 0.00238 0.00022
F33 0.00330 0.00081 0.00088
F34 0.00506 0.01074 -0.00557
F35 0.00096 -0.00345 -0.00045
F36 0.00009 0.00018 -0.00122
Na1 -0.00055 0.00058 -0.00035
Na2 0.00040 0.00071 -0.00075
Na3 -0.00258 0.00211 -0.00205
Na4 -0.00066 -0.00238 -0.00086
Si1 0.00386 -0.00533 -0.00192
Mn1 -0.00406 0.00417 -0.00180
Se1 -0.00998 -0.01022 0.00162
Pt1 0.11749 0.08045 -0.03481
Pt2 -0.00081 0.00210 0.00367
Pb1 -0.00121 -0.00026 0.00806
Pb2 0.00453 0.00548 0.00174
Pb3 0.00073 -0.00122 0.00142
Pb4 0.00122 0.00279 -0.00124

F8 moved by -0.00539 -0.01400 -0.00001; energy -118109.165589
C1 -0.00247 -0.00217 -0.00262
F1 -0.00040 0.00155 0.00206
F2 0.00248 -0.00243 -0.00252
F3 -0.00222 0.00064 0.00238
F4 -0.00114 -0.00334 -0.00159
F5 0.00131 0.00035 0.00095
F6 -0.02545 0.00627 0.01543
F7 0.00041 0.00030 0.00011
F8 0.14759 0.08998 -0.05011
F9 -0.00223 -0.00056 -0.00272
F10 -0.00095 -0.00113 -0.00019
F11 -0.00191 0.00162 0.00040
F12 -0.00069 -0.00073 0.00033
F13 -0.00107 -0.00207 0.00039
F14 -0.00128 -0.00018 0.00097
F15 0.00054 -0.00110 0.00070
F16 0.00277 0.00302 0.00634
F17 -0.00054 -0.00030 0.00044
F18 -0.00034 0.00055 0.00002
F19 0.00020 0.00141 0.00106
F20 0.00306 -0.00529 -0.00291
F21 -0.00512 -0.00091 0.00064
F22 0.00001 -0.00083 0.00009
F23 -0.00017 0.00080 0.00042
F24 -0.00185 -0.00008 -0.00260
F25 0.00104 0.00076 -0.00165
F26 -0.00081 0.00093 0.00012
F27 0.00031 -0.00292 -0.00012
F28 -0.00052 -0.00024 -0.00030
F29 0.00833 0.00699 -0.00371
F30 0.00000 0.00047 0.00089
F31 0.00283 0.00111 0.00182
F32 0.00037 0.00069 0.00084
F33 -0.00200 0.00029 -0.00401
F34 -0.00428 -0.01123 0.00555
F35 -0.00204 0.00214 -0.00038
F36 -0.00033 -0.00114 0.00023
Na1 0.00036 -0.00051 0.00012
Na2 -0.00057 -0.00149 -0.00114
Na3 0.00218 -0.00199 0.00234
Na4 0.00047 0.00207 -0.00040
Si1 -0.00207 0.00922 0.00369
Mn1 0.00460 -0.00307 0.00603
Se1 0.00652 0.00857 0.00075
Pt1 -0.12452 -0.08355 0.03900
Pt2 0.00179 -0.00358 -0.00375
Pb1 0.00111 0.00051 -0.00822
Pb2 -0.00267 -0.00560 -0.00306
Pb3 0.00032 0.00118 -0.00113
Pb4 -0.00099 -0.00496 -0.00101

F8 moved by 0.00404 0.00022 0.01444; energy -118109.166290
C1 -0.00204 -0.00374 -0.00204
F1 0.00000 0.00037 0.00074
F2 -0.00034 -0.00014 -0.00077
F3 -0.00071 -0.00024 -0.00007
F4 -0.00073 -0.00179 -0.00124
F5 0.00120 0.00059 0.00079
F6 -0.00828 -0.00114 -0.01510
F7 0.00013 0.00060 0.00006
F8 -0.00665 0.01003 -0.04355
F9 0.00048 0.00246 0.00189
F10 0.00269 0.00171 -0.00049
F11 0.00054 0.00002 0.00075
F12 0.00002 0.00028 0.00027
F13 -0.00014 0.00062 -0.00058
F14 -0.00023 0.00027 0.00113
F15 -0.00013 -0.00037 0.00032
F16 0.00184 -0.00385 0.00513
F17 -0.00097 0.00060 0.00066
F18 -0.00020 -0.00001 -0.00018
F19 -0.00018 0.00054 0.00077
F20 0.00178 -0.00101 -0.00038
F21 -0.00067 0.00004 -0.00018
F22 -0.00048 -0.00019 0.00073
F23 -0.00012 0.00048 0.00068
F24 0.00617 0.00212 -0.00621
F25 0.00060 0.00001 0.00088
F26 -0.00041 0.00000 0.00041
F27 0.00018 -0.00102 -0.00055
F28 0.00008 0.00066 0.00020
F29 0.00084 0.00062 -0.00095
F30 0.00003 0.00078 0.00051
F31 -0.00545 -0.00163 -0.00227
F32 0.00035 0.00150 0.00066
F33 0.00147 0.00173 -0.00174
F34 0.00051 -0.00020 0.00017
F35 0.00255 0.00076 0.00344
F36 -0.00007 -0.00034 -0.00022
Na1 -0.00025 -0.00003 0.00051
Na2 0.00024 -0.00070 -0.00153
Na3 0.00820 -0.00322 0.00237
Na4 0.00005 -0.00009 -0.00035
Si1 0.00013 0.00336 0.00149
Mn1 -0.00252 -0.00316 -0.00091
Se1 -0.00269 -0.00159 0.00156
Pt1 0.00125 -0.00454 0.05915
Pt2 0.00144 -0.00047 -0.00175
Pb1 -0.00013 0.00080 -0.00222
Pb2 0.00207 0.00089 0.00490
Pb3 0.00034 0.00006 -0.00100
Pb4 -0.00180 -0.00237 -0.00590

F8 moved by -0.00404 -0.00022 -0.01444; energy -118109.166275
C1 -0.00185 -0.00406 -0.00051
F1 -0.00023 -0.00014 -0.00065
F2 -0.00089 0.00074 0.00000
F3 0.00023 0.00061 -0.00025
F4 -0.00094 -0.00126 -0.00138
F5 0.00089 0.00060 0.00029
F6 0.00873 0.00120 0.01514
F7 0.00018 0.00068 -0.00024
F8 0.00610 -0.01058 0.04506
F9 -0.00108 -0.00259 -0.00114
F10 0.00083 -0.00009 -0.00042
F11 -0.00087 0.00010 -0.00013
F12 -0.00016 -0.00010 -0.00019
F13 0.00038 0.00058 -0.00002
F14 0.00034 -0.00025 -0.00037
F15 -0.00050 0.00001 -0.00022
F16 -0.00215 0.00629 -0.00265
F17 -0.00112 0.00104 0.00052
F18 -0.00051 0.00010 -0.00025
F19 0.00002 0.00017 -0.00073
F20 0.00095 0.00086 0.00095
F21 0.00042 -0.00011 -0.00029
F22 -0.00055 -0.00031 0.00098
F23 -0.00013 0.00096 -0.00030
F24 -0.00778 -0.00164 0.00588
F25 0.00128 0.00039 -0.00251
F26 0.00047 0.00031 0.00004
F27 -0.00001 0.00071 -0.00023
F28 -0.00062 -0.00147 -0.00018
F29 -0.00088 -0.00050 0.00103
F30 0.00012 0.00105 -0.00002
F31 0.00552 0.00187 0.00231
F32 0.00032 0.00157 0.00040
F33 -0.00023 -0.00065 -0.00146
F34 0.00017 -0.00056 -0.00004
F35 -0.00348 -0.00202 -0.00413
F36 -0.00018 -0.00066 -0.00074
Na1 0.00007 0.00008 -0.00075
Na2 -0.00040 -0.00011 -0.00037
Na3 -0.00842 0.00324 -0.00221
Na4 -0.00022 -0.00020 -0.00089
Si1 0.00157 0.00063 0.00035
Mn1 0.00300 0.00416 0.00519
Se1 -0.00058 0.00013 0.00075
Pt1 0.00003 0.00311 -0.05826
Pt2 -0.00046 -0.00108 0.00164
Pb1 0.00005 -0.00051 0.00212
Pb2 -0.00020 -0.00237 -0.00615
Pb3 0.00071 -0.00009 0.00128
Pb4 0.00207 0.00019 0.00375

F9 moved by 0.01500 -0.00003 0.00004; energy -118109.164661
C1 -0.00053 -0.00314 -0.00170
F1 0.00048 0.00108 0.00066
F2 0.00035 -0.00007 0.00014
F3 -0.00249 0.00170 0.00149
F4 -0.00141 -0.00439 -0.00292
F5 0.00066 0.00032 0.00036
F6 0.00241 -0.00036 -0.00127
F7 -0.00031 0.00076 0.00015
F8 0.00089 0.00175 0.00099
F9 -0.26269 0.05344 -0.03873
F10 0.00100 0.00037 0.00008
F11 0.02217 -0.01055 0.00790
F12 -0.00037 0.00008 0.00056
F13 -0.00068 0.00040 -0.00048
F14 -0.00053 -0.00055 0.00092
F15 0.00131 -0.00068 0.00001
F16 0.00268 0.00520 0.00647
F17 0.00091 -0.00011 0.00021
F18 -0.00014 0.00060 0.00005
F19 0.00075 0.00066 0.00119
F20 0.00171 -0.00233 0.00092
F21 -0.00024 0.00088 -0.00038
F22 0.00548 -0.00767 0.00120
F23 0.00122 0.00112 0.00026
F24 -0.00030 0.00036 0.00229
F25 -0.00188 -0.00193 0.01014
F26 -0.00002 0.00017 0.00011
F27 0.00054 -0.00128 -0.00042
F28 0.01204 0.00873 0.00417
F29 0.00330 0.00179 0.00209
F30 -0.00020 0.00070 0.00063
F31 0.00550 0.00636 0.00030
F32 0.00013 0.00099 0.00074
F33 0.01512 -0.00278 -0.01309
F34 -0.00106 -0.00446 0.00187
F35 -0.00105 -0.00858 -0.00095
F36 -0.00013 -0.00120 0.00052
Na1 -0.00151 -0.00086 0.00106
Na2 0.00609 -0.00157 -0.00481
Na3 0.00054 0.00139 0.00183
Na4 0.00138 -0.00129 0.00061
Si1 -0.00294 0.01021 -0.00074
Mn1 0.19866 -0.04341 0.04161
Se1 0.00099 0.00143 -0.00052
Pt1 -0.00574 -0.00642 -0.00197
Pt2 -0.00092 -0.00236 -0.00215
Pb1 -0.00388 0.00778 -0.00090
Pb2 0.00245 -0.00097 -0.01419
Pb3 -0.00107 0.00030 -0.00015
Pb4 0.00134 -0.00158 -0.00614

F9 moved by -0.01500 0.00003 -0.00004; energy -118109.164755
C1 -0.00336 -0.00462 -0.00085
F1 -0.00069 -0.00085 -0.00055
F2 -0.00156 0.00065 -0.00094
F3 0.00197 -0.00133 -0.00178
F4 -0.00026 0.00133 0.00029
F5 0.00143 0.00085 0.00072
F6 -0.00188 0.00041 0.00138
F7 0.00062 0.00052 -0.00033
F8 -0.00018 -0.00197 -0.00027
F9 0.24532 -0.04806 0.03366
F10 0.00252 0.00127 -0.00098
F11 -0.02156 0.01022 -0.00693
F12 0.00024 0.00009 -0.00047
F13 0.00092 0.00080 -0.00012
F14 0.00063 0.00059 -0.00013
F15 -0.00192 0.00030 0.00010
F16 -0.00287 -0.00283 -0.00370
F17 -0.00299 0.00175 0.00096
F18 -0.00056 -0.00052 -0.00048
F19 -0.00091 0.00006 -0.00111
F20 0.00108 0.00215 -0.00033
F21 0.00001 -0.00095 -0.00010
F22 -0.00658 0.00730 0.00052
F23 -0.00146 0.00032 0.00016
F24 -0.00097 0.00023 -0.00264
F25 0.00339 0.00234 -0.01154
F26 0.00008 0.00014 0.00035
F27 -0.00036 0.00094 -0.00036
F28 -0.01226 -0.00908 -0.00401
F29 -0.00337 -0.00171 -0.00212
F30 0.00035 0.00112 -0.00014
F31 -0.00524 -0.00616 -0.00036
F32 0.00053 0.00207 0.00033
F33 -0.01346 0.00374 0.00931
F34 0.00172 0.00366 -0.00172
F35 -0.00023 0.00712 0.00009
F36 -0.00012 0.00021 -0.00146
Na1 0.00132 0.00089 -0.00126
Na2 -0.00787 0.00060 0.00376
Na3 -0.00077 -0.00134 -0.00150
Na4 -0.00150 0.00105 -0.00184
Si1 0.00456 -0.00619 0.00264
Mn1 -0.18074 0.03909 -0.03244
Se1 -0.00424 -0.00288 0.00284
Pt1 0.00525 0.00458 0.00372
Pt2 0.00189 0.00080 0.00197
Pb1 0.00378 -0.00731 0.00067
Pb2 -0.00072 -0.00037 0.01277
Pb3 0.00211 -0.00035 0.00039
Pb4 -0.00110 -0.00063 0.00384

F9 moved by 0.00539 0.01400 0.00001; energy -118109.166225
C1 -0.00182 -0.00460 -0.00208
F1 0.00028 0.00002 -0.00072
F2 -0.00088 0.00008 -0.00062
F3 0.00010 -0.00018 -0.00065
F4 -0.00087 -0.00079 -0.00098
F5 0.00112 0.00072 0.00076
F6 0.00095 0.00029 -0.00022
F7 -0.00002 0.00084 0.00008
F8 0.00121 0.00070 0.00280
F9 -0.04387 -0.03838 0.00288
F10 0.00196 0.00108 -0.00046
F11 0.00109 -0.00618 0.00119
F12 -0.00009 0.00021 0.00008
F13 -0.00014 0.00099 -0.00083
F14 0.00053 0.00068 0.00020
F15 -0.00036 0.00073 0.00003
F16 -0.00112 -0.00050 -0.00074
F17 -0.00096 0.00128 0.00051
F18 -0.00043 -0.00008 -0.00026
F19 -0.00011 0.00025 0.00000
F20 -0.00059 0.00171 -0.00117
F21 -0.00003 0.00088 -0.00017
F22 -0.00203 0.00010 0.00091
F23 0.00013 0.00040 0.00014
F24 -0.00027 0.00054 0.00162
F25 -0.00261 -0.00272 -0.00175
F26 0.00004 0.00007 0.00039
F27 -0.00027 0.00061 -0.00072
F28 0.01899 0.00017 0.00593
F29 0.00056 -0.00021 0.00127
F30 0.00001 0.00092 0.00045
F31 0.00578 0.00628 0.00086
F32 0.00036 0.00189 0.00060
F33 0.00315 -0.00403 -0.00350
F34 0.00060 -0.00034 0.00019
F35 -0.01385 0.00474 -0.00367
F36 -0.00016 -0.00034 -0.00044
Na1 -0.00036 0.00034 0.00013
Na2 0.00531 0.00190 -0.00379
Na3 0.00049 -0.00034 -0.00034
Na4 -0.00134 -0.00300 0.00012
Si1 0.00305 0.00050 0.00126
Mn1 0.03030 0.03684 0.00514
Se1 -0.00189 -0.00199 0.00149
Pt1 -0.00385 -0.00375 -0.00342
Pt2 0.00015 0.00008 0.00055
Pb1 -0.00080 -0.00075 0.00097
Pb2 0.00182 0.00437 -0.00270
Pb3 0.00012 -0.00150 -0.00043
Pb4 0.00062 -0.00046 -0.00092

F9 moved by -0.00539 -0.01400 -0.00001; energy -118109.166229
C1 -0.00207 -0.00319 -0.00047
F1 -0.00051 0.00021 0.00080
F2 -0.00036 0.00051 -0.00016
F3 -0.00059 0.00054 0.00034
F4 -0.00081 -0.00225 -0.00162
F5 0.00098 0.00047 0.00032
F6 -0.00046 -0.00023 0.00035
F7 0.00033 0.00044 -0.00026
F8 -0.00056 -0.00102 -0.00216
F9 0.04425 0.03821 -0.00220
F10 0.00157 0.00057 -0.00045
F11 -0.00149 0.00632 -0.00058
F12 -0.00004 -0.00004 -0.00001
F13 0.00038 0.00022 0.00022
F14 -0.00042 -0.00065 0.00057
F15 -0.00027 -0.00110 0.00008
F16 0.00087 0.00278 0.00336
F17 -0.00113 0.00036 0.00067
F18 -0.00029 0.00016 -0.00017
F19 -0.00005 0.00048 0.00005
F20 0.00327 -0.00178 0.00172
F21 -0.00020 -0.00093 -0.00031
F22 0.00098 -0.00061 0.00080
F23 -0.00038 0.00103 0.00024
F24 -0.00100 0.00005 -0.00199
F25 0.00439 0.00318 0.00003
F26 0.00002 0.00025 0.00006
F27 0.00042 -0.00092 -0.00006
F28 -0.01886 -0.00085 -0.00568
F29 -0.00062 0.00033 -0.00122
F30 0.00014 0.00090 0.00004
F31 -0.00574 -0.00620 -0.00090
F32 0.00030 0.00117 0.00046
F33 -0.00203 0.00508 0.00033
F34 0.00009 -0.00040 -0.00008
F35 0.01309 -0.00628 0.00293
F36 -0.00009 -0.00065 -0.00053
Na1 0.00018 -0.00028 -0.00036
Na2 -0.00562 -0.00260 0.00198
Na3 -0.00075 0.00037 0.00066
Na4 0.00114 0.00268 -0.00136
Si1 -0.00129 0.00350 0.00055
Mn1 -0.03105 -0.03555 -0.00122
Se1 -0.00141 0.00049 0.00086
Pt1 0.00353 0.00188 0.00515
Pt2 0.00085 -0.00163 -0.00065
Pb1 0.00074 0.00099 -0.00116
Pb2 0.00004 -0.00572 0.00160
Pb3 0.00092 0.00147 0.00070
Pb4 -0.00040 -0.00176 -0.00128

F9 moved by 0.00404 0.00022 0.01444; energy -118109.165782
C1 -0.00168 -0.00414 -0.00454
F1 -0.00066 0.00094 0.00231
F2 0.00093 -0.00133 -0.00212
F3 -0.00346 0.00260 0.00311
F4 -0.00107 -0.00284 -0.00269
F5 0.00136 0.00070 0.00135
F6 0.00196 0.00012 -0.00142
F7 -0.00019 0.00094 0.00055
F8 0.00202 0.00291 0.00157
F9 -0.10481 0.02920 -0.08682
F10 0.00044 0.00015 0.00036
F11 0.01313 -0.00595 -0.00072
F12 -0.00065 0.00016 0.00104
F13 -0.00066 -0.00026 -0.00022
F14 -0.00045 -0.00008 0.00117
F15 0.00067 -0.00039 0.00000
F16 0.00520 0.00965 0.01218
F17 -0.00023 0.00056 -0.00030
F18 -0.00016 0.00052 0.00053
F19 0.00090 0.00065 0.00131
F20 0.00237 -0.00202 -0.00062
F21 -0.00026 0.00062 -0.00062
F22 0.00100 -0.00135 -0.00110
F23 0.00006 0.00041 0.00167
F24 -0.00060 0.00022 0.00083
F25 0.01758 -0.00863 0.02132
F26 -0.00003 -0.00021 0.00084
F27 0.00043 -0.00090 -0.00082
F28 0.00815 0.00473 -0.00093
F29 0.00206 0.00178 0.00011
F30 -0.00024 0.00052 0.00145
F31 0.00158 0.00120 -0.00193
F32 0.00037 0.00157 0.00104
F33 -0.01338 0.00407 -0.00460
F34 -0.00259 -0.00831 0.00345
F35 -0.00077 -0.00483 -0.00359
F36 -0.00005 -0.00135 0.00124
Na1 -0.00070 -0.00026 0.00009
Na2 -0.00570 -0.00175 0.00345
Na3 0.00052 -0.00005 0.00116
Na4 0.00073 -0.00055 0.00122
Si1 -0.00169 0.00554 0.00488
Mn1 0.08082 -0.01882 0.06241
Se1 0.00290 0.00326 -0.00156
Pt1 -0.00479 -0.00532 0.00276
Pt2 0.00038 -0.00229 -0.00561
Pb1 -0.00192 0.00488 -0.00043
Pb2 0.00088 -0.00429 -0.00231
Pb3 -0.00022 -0.00042 -0.00095
Pb4 0.00056 -0.00153 -0.00950

F9 moved by -0.00404 -0.00022 -0.01444; energy -118109.165782
C1 -0.00220 -0.00366 0.00205
F1 0.00045 -0.00073 -0.00227
F2 -0.00219 0.00196 0.00139
F3 0.00302 -0.00228 -0.00345
F4 -0.00060 -0.00021 0.00008
F5 0.00072 0.00048 -0.00029
F6 -0.00148 -0.00006 0.00156
F7 0.00049 0.00034 -0.00074
F8 -0.00138 -0.00326 -0.00093
F9 0.09951 -0.02816 0.08742
F10 0.00312 0.00151 -0.00128
F11 -0.01326 0.00601 0.00130
F12 0.00054 0.00001 -0.00098
F13 0.00092 0.00147 -0.00037
F14 0.00057 0.00010 -0.00042
F15 -0.00131 0.00003 0.00011
F16 -0.00555 -0.00756 -0.00975
F17 -0.00186 0.00108 0.00150
F18 -0.00056 -0.00044 -0.00096
F19 -0.00106 0.00006 -0.00126
F20 0.00036 0.00189 0.00124
F21 0.00004 -0.00067 0.00015
F22 -0.00201 0.00081 0.00286
F23 -0.00030 0.00103 -0.00132
F24 -0.00066 0.00037 -0.00114
F25 -0.01501 0.00864 -0.02192
F26 0.00009 0.00053 -0.00039
F27 -0.00027 0.00059 0.00005
F28 -0.00864 -0.00544 0.00087
F29 -0.00216 -0.00170 -0.00006
F30 0.00039 0.00131 -0.00098
F31 -0.00127 -0.00086 0.00193
F32 0.00030 0.00150 0.00002
F33 0.01462 -0.00297 0.00136
F34 0.00335 0.00778 -0.00341
F35 -0.00041 0.00359 0.00274
F36 -0.00019 0.00037 -0.00222
Na1 0.00054 0.00032 -0.00034
Na2 0.00547 0.00095 -0.00543
Na3 -0.00078 0.00009 -0.00087
Na4 -0.00089 0.00030 -0.00248
Si1 0.00341 -0.00154 -0.00315
Mn1 -0.07626 0.01864 -0.05781
Se1 -0.00631 -0.00483 0.00390
Pt1 0.00443 0.00347 -0.00116
Pt2 0.00060 0.00076 0.00558
Pb1 0.00184 -0.00461 0.00028
Pb2 0.00086 0.00323 0.00044
Pb3 0.00127 0.00040 0.00126
Pb4 -0.00029 -0.00059 0.00731

F10 moved by 0.01500 -0.00003 0.00004; energy -118109.165048
C1 -0.01078 0.00436 0.00382
F1 -0.00048 0.00043 0.00040
F2 0.00051 -0.00038 -0.00064
F3 -0.00100 0.00174 0.00087
F4 -0.00085 -0.00242 -0.00170
F5 0.00155 -0.00029 -0.00011
F6 -0.00011 -0.00020 -0.00036
F7 0.00363 -0.00138 -0.00092
F8 -0.00062 0.00314 0.00153
F9 -0.00107 0.00039 -0.00085
F10 -0.20868 -0.07957 0.03069
F11 -0.00055 0.00058 -0.00002
F12 -0.00240 0.01348 0.00801
F13 -0.01742 0.00977 -0.00627
F14 -0.00246 -0.00042 -0.00196
F15 0.00049 -0.00048 0.00005
F16 0.00088 0.00366 0.00301
F17 -0.00122 0.00040 0.00138
F18 -0.00037 0.00073 0.00039
F19 0.00069 0.00192 -0.00067
F20 0.00372 -0.00029 -0.00148
F21 -0.00324 -0.00113 -0.00132
F22 -0.00017 -0.00021 0.00042
F23 -0.00046 0.00190 -0.00005
F24 -0.00028 -0.00355 -0.00105
F25 0.00123 0.00063 -0.00188
F26 0.00124 0.00138 -0.00049
F27 0.00246 -0.00199 0.00102
F28 -0.00026 0.00006 -0.00026
F29 0.00086 0.00108 -0.00029
F30 0.00324 -0.00175 -0.00158
F31 0.00022 0.00036 -0.00027
F32 0.00373 -0.00166 -0.00173
F33 0.00042 0.00115 -0.00240
F34 0.02999 0.03695 0.00531
F35 -0.00049 0.00002 -0.00043
F36 0.00960 -0.00278 0.01327
Na1 0.00076 -0.00005 -0.00081
Na2 -0.00011 -0.00063 -0.00061
Na3 -0.00221 -0.00140 -0.00148
Na4 0.00076 0.00036 0.00089
Si1 -0.00313 0.00549 0.00103
Mn1 0.00091 -0.00100 0.00376
Se1 0.18165 0.03808 -0.05093
Pt1 0.00292 -0.00236 -0.00022
Pt2 -0.00033 -0.00489 -0.00041
Pb1 -0.00133 -0.00037 0.00290
Pb2 -0.00052 -0.01247 0.00477
Pb3 0.00327 0.00112 -0.00337
Pb4 0.00581 -0.00749 0.00099

F10 moved by -0.01500 0.00003 -0.00004; energy -118109.164929
C1 0.00691 -0.01204 -0.00626
F1 0.00028 -0.00021 -0.00032
F2 -0.00176 0.00097 -0.00011
F3 0.00052 -0.00140 -0.00119
F4 -0.00083 -0.00062 -0.00089
F5 0.00051 0.00146 0.00116
F6 0.00063 0.00027 0.00048
F7 -0.00331 0.00264 0.00072
F8 0.00127 -0.00344 -0.00083
F9 0.00044 -0.00061 0.00153
F10 0.22537 0.08908 -0.03448
F11 0.00021 -0.00045 0.00064
F12 0.00257 -0.01342 -0.00806
F13 0.01797 -0.00864 0.00573
F14 0.00256 0.00045 0.00279
F15 -0.00110 0.00012 0.00004
F16 -0.00116 -0.00144 -0.00043
F17 -0.00089 0.00123 -0.00019
F18 -0.00032 -0.00067 -0.00082
F19 -0.00086 -0.00119 0.00072
F20 -0.00100 0.00014 0.00209
F21 0.00306 0.00106 0.00076
F22 -0.00087 -0.00030 0.00131
F23 0.00021 -0.00047 0.00043
F24 -0.00099 0.00416 0.00069
F25 0.00062 -0.00025 0.00029
F26 -0.00116 -0.00105 0.00093
F27 -0.00229 0.00166 -0.00176
F28 -0.00028 -0.00089 0.00028
F29 -0.00091 -0.00101 0.00036
F30 -0.00306 0.00349 0.00203
F31 0.00003 -0.00007 0.00019
F32 -0.00296 0.00466 0.00270
F33 0.00080 -0.00007 -0.00078
F34 -0.02991 -0.03830 -0.00533
F35 -0.00055 -0.00128 -0.00036
F36 -0.01047 0.00171 -0.01442
Na1 -0.00094 0.00011 0.00058
Na2 -0.00007 -0.00016 -0.00128
Na3 0.00194 0.00142 0.00176
Na4 -0.00095 -0.00066 -0.00214
Si1 0.00488 -0.00147 0.00072
Mn1 -0.00037 0.00203 0.00048
Se1 -0.19757 -0.04671 0.05671
Pt1 -0.00332 0.00059 0.00202
Pt2 0.00130 0.00332 0.00033
Pb1 0.00127 0.00063 -0.00306
Pb2 0.00238 0.01128 -0.00604
Pb3 -0.00227 -0.00119 0.00361
Pb4 -0.00558 0.00554 -0.00331

F10 moved by 0.00539 0.01400 0.00001; energy -118109.165400
C1 -0.00483 0.00320 -0.00150
F1 -0.00117 0.00055 0.00042
F2 -0.00022 -0.00004 -0.00095
F3 -0.00082 0.00231 0.00087
F4 -0.00112 -0.00262 -0.00182
F5 0.00118 -0.00020 0.00066
F6 -0.00044 -0.00034 0.00011
F7 0.00164 -0.00068 -0.00001
F8 -0.00037 0.00317 0.00173
F9 -0.00101 0.00049 -0.00064
F10 -0.14994 -0.11552 0.01100
F11 -0.00036 0.00044 0.00012
F12 0.02596 0.03652 0.01724
F13 -0.00036 0.00687 -0.00621
F14 -0.00219 -0.00162 -0.00290
F15 0.00102 -0.00098 0.00033
F16 0.00127 0.00457 0.00381
F17 -0.00131 0.00044 0.00124
F18 -0.00107 0.00182 0.00082
F19 0.00118 0.00182 -0.00069
F20 0.00311 -0.00020 -0.00108
F21 -0.00340 -0.00192 0.00065
F22 -0.00032 -0.00007 0.00043
F23 -0.00053 0.00283 0.00000
F24 -0.00636 0.00237 0.00347
F25 0.00186 0.00142 -0.00357
F26 0.00081 0.00148 -0.00078
F27 0.00157 -0.00190 0.00044
F28 -0.00012 0.00060 -0.00025
F29 0.00075 0.00137 -0.00021
F30 -0.00040 0.00052 0.00130
F31 0.00034 0.00039 0.00101
F32 0.00154 -0.00152 -0.00029
F33 0.00059 0.00133 -0.00281
F34 0.02028 0.02461 0.00181
F35 -0.00042 -0.00006 -0.00041
F36 0.00003 -0.00842 0.01276
Na1 0.00103 -0.00180 -0.00003
Na2 0.00000 -0.00105 -0.00082
Na3 -0.00184 -0.00080 -0.00126
Na4 0.00038 0.00062 0.00102
Si1 -0.00135 0.00497 0.00192
Mn1 0.00030 -0.00141 0.00452
Se1 0.10797 0.06520 -0.04126
Pt1 0.00262 -0.00292 -0.00454
Pt2 0.00009 -0.00640 -0.00039
Pb1 -0.00116 0.00090 0.00201
Pb2 -0.00122 -0.01197 0.00346
Pb3 0.00194 0.00288 -0.00443
Pb4 0.00490 -0.01119 0.00369

F10 moved by -0.00539 -0.01400 -0.00001; energy -118109.165312
C1 0.00102 -0.01098 -0.00117
F1 0.00093 -0.00033 -0.00035
F2 -0.00104 0.00064 0.00016
F3 0.00032 -0.00195 -0.00117
F4 -0.00056 -0.00044 -0.00080
F5 0.00091 0.00138 0.00044
F6 0.00093 0.00040 0.00003
F7 -0.00135 0.00196 -0.00015
F8 0.00102 -0.00339 -0.00099
F9 0.00037 -0.00069 0.00131
F10 0.16397 0.12304 -0.01326
F11 0.00002 -0.00031 0.00050
F12 -0.02738 -0.03833 -0.01822
F13 0.00026 -0.00569 0.00570
F14 0.00229 0.00160 0.00367
F15 -0.00164 0.00060 -0.00022
F16 -0.00152 -0.00227 -0.00117
F17 -0.00079 0.00120 -0.00007
F18 0.00035 -0.00171 -0.00123
F19 -0.00132 -0.00107 0.00072
F20 -0.00038 0.00006 0.00166
F21 0.00319 0.00181 -0.00118
F22 -0.00071 -0.00042 0.00127
F23 0.00028 -0.00140 0.00036
F24 0.00500 -0.00175 -0.00375
F25 0.00003 -0.00100 0.00190
F26 -0.00073 -0.00115 0.00123
F27 -0.00141 0.00157 -0.00122
F28 -0.00042 -0.00141 0.00026
F29 -0.00079 -0.00127 0.00028
F30 0.00054 0.00130 -0.00077
F31 -0.00009 -0.00010 -0.00105
F32 -0.00088 0.00456 0.00137
F33 0.00064 -0.00024 -0.00039
F34 -0.01957 -0.02520 -0.00167
F35 -0.00063 -0.00121 -0.00038
F36 -0.00018 0.00746 -0.01365
Na1 -0.00121 0.00181 -0.00020
Na2 -0.00017 0.00024 -0.00106
Na3 0.00156 0.00084 0.00154
Na4 -0.00056 -0.00091 -0.00225
Si1 0.00308 -0.00095 -0.00005
Mn1 0.00024 0.00242 -0.00022
Se1 -0.12030 -0.07049 0.04575
Pt1 -0.00296 0.00108 0.00615
Pt2 0.00087 0.00482 0.00027
Pb1 0.00108 -0.00058 -0.00217
Pb2 0.00310 0.01053 -0.00466
Pb3 -0.00089 -0.00294 0.00469
Pb4 -0.00455 0.00888 -0.00581

F10 moved by 0.00404 0.00022 0.01444; energy -118109.166238
C1 -0.00070 -0.00520 0.00067
F1 0.00020 -0.00004 0.00004
F2 -0.00048 0.00007 -0.00003
F3 0.00006 0.00016 -0.00087
F4 -0.00082 -0.00114 -0.00014
F5 0.00045 0.00079 0.00016
F6 -0.00016 0.00002 0.00077
F7 0.00007 0.00080 -0.00038
F8 0.00019 0.00047 0.00062
F9 -0.00002 -0.00016 0.00068
F10 -0.02676 -0.02296 -0.04428
F11 -0.00012 -0.00007 0.00057
F12 0.01659 0.02450 -0.00014
F13 -0.00808 -0.00023 -0.00073
F14 0.00032 -0.00119 0.00413
F15 0.00035 -0.00040 0.00078
F16 -0.00070 0.00012 -0.00021
F17 -0.00110 0.00077 0.00202
F18 -0.00003 -0.00030 -0.00064
F19 -0.00035 0.00029 -0.00001
F20 0.00119 -0.00031 0.00082
F21 -0.00402 0.00175 0.00570
F22 -0.00061 -0.00037 0.00159
F23 -0.00022 0.00137 0.00019
F24 -0.00180 0.00135 -0.00106
F25 0.00061 -0.00009 0.00029
F26 0.00013 0.00051 -0.00045
F27 0.00056 -0.00058 0.00063
F28 -0.00020 -0.00041 0.00032
F29 -0.00026 0.00119 -0.00007
F30 0.00008 0.00122 -0.00082
F31 -0.00008 0.00018 0.00057
F32 -0.00020 0.00198 0.00051
F33 0.00054 0.00047 -0.00097
F34 -0.00404 -0.00716 -0.00165
F35 -0.00045 -0.00060 0.00001
F36 0.01630 0.00596 -0.00786
Na1 0.00004 0.00053 0.00039
Na2 -0.00007 -0.00050 -0.00142
Na3 -0.00075 -0.00071 -0.00009
Na4 0.00002 0.00025 -0.00173
Si1 0.00064 0.00270 -0.00223
Mn1 0.00019 0.00053 0.00064
Se1 0.01038 -0.00253 0.04917
Pt1 0.00176 -0.00468 -0.00051
Pt2 0.00039 -0.00138 0.00110
Pb1 0.00115 0.00066 -0.00213
Pb2 0.00079 0.00065 -0.00009
Pb3 -0.00112 -0.00106 -0.00439
Pb4 0.00015 0.00280 0.00053

F10 moved by -0.00404 -0.00022 -0.01444; energy -118109.166236
C1 -0.00325 -0.00252 -0.00325
F1 -0.00043 0.00027 0.00005
F2 -0.00076 0.00052 -0.00075
F3 -0.00056 0.00020 0.00057
F4 -0.00085 -0.00192 -0.00248
F5 0.00166 0.00038 0.00092
F6 0.00066 0.00005 -0.00065
F7 0.00026 0.00046 0.00021
F8 0.00047 -0.00070 0.00009
F9 -0.00062 -0.00004 -0.00002
F10 0.02984 0.02459 0.04356
F11 -0.00023 0.00020 0.00005
F12 -0.01685 -0.02486 0.00038
F13 0.00806 0.00135 0.00013
F14 -0.00023 0.00125 -0.00351
F15 -0.00097 0.00003 -0.00067
F16 0.00046 0.00219 0.00285
F17 -0.00099 0.00086 -0.00085
F18 -0.00069 0.00039 0.00022
F19 0.00020 0.00045 0.00006
F20 0.00156 0.00016 -0.00026
F21 0.00364 -0.00173 -0.00590
F22 -0.00042 -0.00013 0.00011
F23 -0.00003 0.00007 0.00019
F24 0.00053 -0.00080 0.00070
F25 0.00127 0.00050 -0.00194
F26 -0.00006 -0.00019 0.00090
F27 -0.00037 0.00025 -0.00140
F28 -0.00035 -0.00041 -0.00031
F29 0.00023 -0.00105 0.00013
F30 0.00007 0.00060 0.00133
F31 0.00034 0.00012 -0.00062
F32 0.00088 0.00105 0.00055
F33 0.00068 0.00061 -0.00223
F34 0.00508 0.00691 0.00184
F35 -0.00059 -0.00065 -0.00081
F36 -0.01727 -0.00699 0.00682
Na1 -0.00021 -0.00048 -0.00062
Na2 -0.00010 -0.00031 -0.00047
Na3 0.00048 0.00075 0.00040
Na4 -0.00019 -0.00053 0.00051
Si1 0.00103 0.00134 0.00408
Mn1 0.00037 0.00047 0.00365
Se1 -0.01235 0.00128 -0.04741
Pt1 -0.00210 0.00274 0.00222
Pt2 0.00060 -0.00021 -0.00122
Pb1 -0.00124 -0.00039 0.00197
Pb2 0.00107 -0.00210 -0.00106
Pb3 0.00220 0.00108 0.00467
Pb4 0.00010 -0.00508 -0.00276

F11 moved by 0.01500 -0.00003 0.00004; energy -118109.164916
C1 -0.00325 -0.00113 -0.00160
F1 0.00220 -0.00032 0.00400
F2 -0.00024 0.00010 -0.00086
F3 -0.00127 0.00148 0.00241
F4 -0.00335 -0.00374 -0.00404
F5 0.00140 0.00009 0.00086
F6 0.00026 -0.00156 -0.00292
F7 0.00089 -0.00014 -0.00033
F8 0.00251 0.00088 0.00045
F9 0.02109 -0.00697 0.00785
F10 0.00139 0.00077 -0.00029
F11 -0.22388 0.02538 -0.04326
F12 -0.00027 0.00024 0.00054
F13 0.00029 -0.00037 0.00055
F14 -0.00391 0.00074 0.00125
F15 0.00267 -0.00226 -0.00016
F16 0.00079 0.00244 0.00284
F17 -0.00189 0.00036 0.00028
F18 0.00060 0.00008 0.00005
F19 -0.00150 0.00072 0.00126
F20 0.00253 -0.00108 0.00004
F21 0.00015 -0.00099 -0.00048
F22 0.00089 0.00035 -0.00033
F23 0.00155 0.00282 0.00649
F24 -0.00085 0.00013 -0.00315
F25 0.01255 -0.00122 -0.01032
F26 0.00013 -0.00084 0.00169
F27 -0.00002 -0.00023 -0.00061
F28 -0.00168 -0.01006 0.00028
F29 0.00237 0.00041 -0.00367
F30 0.00013 0.00052 0.00054
F31 0.00772 -0.00426 -0.00467
F32 0.00050 0.00013 0.00096
F33 -0.00087 -0.00046 0.00564
F34 -0.00036 -0.00193 0.00072
F35 0.01558 0.01107 0.00668
F36 0.00009 -0.00037 0.00005
Na1 0.00094 0.00017 -0.00089
Na2 0.00671 0.00193 0.00201
Na3 0.00073 -0.00146 -0.00168
Na4 -0.00010 0.00249 -0.00104
Si1 0.00038 0.00328 0.00354
Mn1 0.15549 -0.02835 0.03409
Se1 -0.00081 0.00072 -0.00012
Pt1 -0.00453 0.00150 0.00872
Pt2 -0.00014 -0.00070 -0.00862
Pb1 0.00818 0.01361 -0.00092
Pb2 -0.00225 -0.00047 -0.00709
Pb3 0.00117 0.00075 0.00058
Pb4 -0.00072 -0.00422 0.00266

F11 moved by -0.01500 0.00003 -0.00004; energy -118109.164848
C1 -0.00064 -0.00673 -0.00093
F1 -0.00239 0.00049 -0.00384
F2 -0.00101 0.00050 0.00009
F3 0.00079 -0.00113 -0.00274
F4 0.00172 0.00073 0.00148
F5 0.00069 0.00111 0.00021
F6 0.00017 0.00168 0.00314
F7 -0.00059 0.00143 0.00016
F8 -0.00189 -0.00117 0.00024
F9 -0.02266 0.00709 -0.00756
F10 0.00215 0.00088 -0.00063
F11 0.23783 -0.03039 0.04846
F12 0.00014 -0.00007 -0.00047
F13 -0.00005 0.00160 -0.00118
F14 0.00407 -0.00072 -0.00048
F15 -0.00345 0.00198 0.00028
F16 -0.00105 -0.00020 -0.00025
F17 -0.00020 0.00129 0.00091
F18 -0.00133 -0.00001 -0.00049
F19 0.00134 0.00001 -0.00129
F20 0.00018 0.00096 0.00055
F21 -0.00038 0.00093 0.00001
F22 -0.00194 -0.00081 0.00204
F23 -0.00184 -0.00136 -0.00608
F24 -0.00043 0.00045 0.00278
F25 -0.01105 0.00166 0.00914
F26 -0.00007 0.00116 -0.00125
F27 0.00019 -0.00008 -0.00017
F28 0.00138 0.00942 -0.00021
F29 -0.00243 -0.00031 0.00369
F30 0.00002 0.00131 -0.00006
F31 -0.00730 0.00438 0.00452
F32 0.00017 0.00297 0.00009
F33 0.00234 0.00150 -0.00900
F34 0.00107 0.00124 -0.00063
F35 -0.01709 -0.01290 -0.00773
F36 -0.00034 -0.00062 -0.00103
Na1 -0.00113 -0.00012 0.00067
Na2 -0.00520 -0.00212 -0.00380
Na3 -0.00102 0.00152 0.00201
Na4 -0.00007 -0.00282 -0.00021
Si1 0.00135 0.00065 -0.00174
Mn1 -0.16998 0.03414 -0.03430
Se1 -0.00251 -0.00224 0.00249
Pt1 0.00429 -0.00331 -0.00699
Pt2 0.00122 -0.00083 0.00855
Pb1 -0.00804 -0.01354 0.00073
Pb2 0.00415 -0.00086 0.00603
Pb3 -0.00010 -0.00079 -0.00032
Pb4 0.00092 0.00209 -0.00491

F11 moved by 0.00539 0.01400 0.00001; energy -118109.165977
C1 -0.00171 -0.00749 -0.00025
F1 -0.00036 -0.00171 -0.00014
F2 -0.00037 0.00101 -0.00065
F3 -0.00018 0.00000 -0.00041
F4 0.00218 0.00205 0.00180
F5 0.00096 0.00135 0.00013
F6 -0.00157 0.00260 0.00460
F7 -0.00031 0.00132 -0.00002
F8 -0.00033 -0.00077 0.00077
F9 -0.00208 -0.00516 0.00008
F10 0.00211 0.00100 -0.00067
F11 -0.05774 -0.06868 -0.00941
F12 -0.00009 0.00030 -0.00022
F13 -0.00017 0.00132 -0.00086
F14 0.00341 -0.00020 -0.00057
F15 -0.00857 0.00441 0.00038
F16 -0.00031 0.00064 0.00082
F17 -0.00084 0.00198 0.00106
F18 -0.00039 -0.00031 -0.00030
F19 -0.00049 -0.00080 -0.00172
F20 0.00151 0.00086 0.00039
F21 -0.00008 -0.00091 0.00008
F22 0.00034 0.00328 -0.00012
F23 0.00258 0.00149 0.00679
F24 -0.00063 0.00018 -0.00002
F25 0.00238 -0.00296 -0.00042
F26 0.00005 -0.00123 0.00121
F27 0.00026 0.00041 0.00000
F28 -0.01572 0.01045 -0.00351
F29 0.00148 -0.00163 -0.00213
F30 0.00030 0.00159 -0.00043
F31 -0.00019 -0.00151 0.00013
F32 0.00028 0.00363 -0.00027
F33 -0.00204 -0.00123 -0.00286
F34 0.00050 0.00017 -0.00015
F35 0.02373 0.00143 0.00805
F36 -0.00032 -0.00030 -0.00114
Na1 -0.00006 -0.00029 0.00092
Na2 0.00766 0.00432 -0.00062
Na3 -0.00022 0.00046 -0.00074
Na4 0.00037 -0.00190 -0.00100
Si1 -0.00034 -0.00402 0.00028
Mn1 0.04104 0.03627 0.00735
Se1 -0.00169 -0.00202 0.00226
Pt1 0.00133 0.00324 -0.00006
Pt2 0.00083 0.00381 -0.00243
Pb1 0.00176 0.01764 -0.00636
Pb2 0.00071 -0.00091 0.00054
Pb3 0.00154 -0.00395 0.00006
Pb4 -0.00051 0.00082 -0.00026

F11 moved by -0.00539 -0.01400 -0.00001; energy -118109.165973
C1 -0.00219 -0.00023 -0.00233
F1 0.00015 0.00196 0.00024
F2 -0.00087 -0.00042 -0.00013
F3 -0.00032 0.00036 0.00011
F4 -0.00389 -0.00510 -0.00445
F5 0.00113 -0.00017 0.00096
F6 0.00211 -0.00260 -0.00459
F7 0.00063 -0.00006 -0.00016
F8 0.00100 0.00050 -0.00007
F9 0.00159 0.00493 0.00063
F10 0.00142 0.00065 -0.00024
F11 0.05648 0.06998 0.00971
F12 -0.00004 -0.00013 0.00030
F13 0.00042 -0.00012 0.00026
F14 -0.00332 0.00026 0.00133
F15 0.00810 -0.00485 -0.00028
F16 0.00006 0.00163 0.00181
F17 -0.00126 -0.00035 0.00011
F18 -0.00032 0.00039 -0.00013
F19 0.00032 0.00154 0.00178
F20 0.00123 -0.00102 0.00019
F21 -0.00015 0.00087 -0.00056
F22 -0.00134 -0.00376 0.00181
F23 -0.00278 -0.00005 -0.00630
F24 -0.00064 0.00041 -0.00034
F25 -0.00041 0.00338 -0.00126
F26 0.00001 0.00154 -0.00075
F27 -0.00009 -0.00072 -0.00079
F28 0.01480 -0.01094 0.00346
F29 -0.00153 0.00174 0.00220
F30 -0.00016 0.00022 0.00093
F31 0.00044 0.00182 -0.00019
F32 0.00039 -0.00060 0.00135
F33 0.00332 0.00226 -0.00026
F34 0.00020 -0.00090 0.00027
F35 -0.02567 -0.00296 -0.00918
F36 0.00008 -0.00068 0.00019
Na1 -0.00010 0.00036 -0.00116
Na2 -0.00719 -0.00501 -0.00120
Na3 -0.00005 -0.00044 0.00104
Na4 -0.00055 0.00163 -0.00023
Si1 0.00206 0.00804 0.00160
Mn1 -0.03968 -0.03510 -0.00290
Se1 -0.00162 0.00053 0.00005
Pt1 -0.00170 -0.00517 0.00174
Pt2 0.00018 -0.00535 0.00230
Pb1 -0.00160 -0.01874 0.00667
Pb2 0.00114 -0.00036 -0.00183
Pb3 -0.00052 0.00392 0.00019
Pb4 0.00073 -0.00306 -0.00194

F11 moved by 0.00404 0.00022 0.01444; energy -118109.165901
C1 -0.00248 -0.00206 -0.00233
F1 0.00150 -0.00021 0.00263
F2 -0.00059 -0.00030 -0.00067
F3 -0.00114 0.00136 0.00243
F4 -0.00344 -0.00415 -0.00441
F5 0.00129 0.00024 0.00092
F6 -0.00124 0.00474 0.00125
F7 0.00049 0.00022 -0.00009
F8 0.00067 0.00012 0.00089
F9 0.01242 -0.00383 -0.00060
F10 0.00135 0.00074 -0.00007
F11 -0.10393 0.01274 -0.06986
F12 -0.00032 0.00040 0.00082
F13 0.00040 -0.00034 0.00070
F14 -0.00234 0.00051 0.00083
F15 0.00398 -0.00264 -0.00025
F16 0.00048 0.00238 0.00347
F17 -0.00153 0.00024 -0.00012
F18 0.00092 0.00042 0.00054
F19 -0.00050 -0.00090 0.00536
F20 0.00193 -0.00082 -0.00004
F21 -0.00021 0.00079 -0.00034
F22 0.00001 -0.00107 -0.00001
F23 0.00380 0.00385 0.00731
F24 -0.00070 0.00032 -0.00034
F25 -0.00789 0.00279 -0.00583
F26 0.00027 -0.00102 0.00214
F27 0.00008 -0.00008 -0.00072
F28 -0.00047 -0.00572 -0.00293
F29 -0.00181 0.00079 0.00186
F30 -0.00002 0.00055 0.00079
F31 0.00218 -0.00007 -0.00232
F32 0.00041 0.00055 0.00099
F33 0.01130 -0.00344 0.00797
F34 -0.00008 -0.00152 0.00080
F35 0.01039 0.00646 -0.00054
F36 0.00015 -0.00069 0.00050
Na1 0.00030 0.00064 -0.00210
Na2 0.00103 -0.00019 0.00242
Na3 -0.00022 -0.00146 -0.00168
Na4 -0.00024 0.00150 -0.00031
Si1 0.00097 0.00450 0.00357
Mn1 0.07117 -0.01577 0.05724
Se1 -0.00123 0.00016 -0.00142
Pt1 0.00128 -0.00344 0.00161
Pt2 -0.00268 -0.00069 -0.00926
Pb1 0.00260 0.00438 0.00659
Pb2 -0.00015 0.00040 -0.00634
Pb3 0.00047 0.00060 0.00091
Pb4 0.00137 -0.00196 -0.00198

F11 moved by -0.00404 -0.00022 -0.01444; energy -118109.165887
C1 -0.00141 -0.00575 -0.00021
F1 -0.00167 0.00040 -0.00249
F2 -0.00066 0.00090 -0.00010
F3 0.00065 -0.00100 -0.00273
F4 0.00175 0.00109 0.00179
F5 0.00081 0.00094 0.00016
F6 0.00176 -0.00476 -0.00117
F7 -0.00019 0.00107 -0.00009
F8 -0.00002 -0.00040 -0.00018
F9 -0.01332 0.00371 0.00130
F10 0.00218 0.00091 -0.00085
F11 0.10734 -0.01378 0.07076
F12 0.00019 -0.00023 -0.00074
F13 -0.00016 0.00155 -0.00131
F14 0.00247 -0.00049 -0.00007
F15 -0.00463 0.00229 0.00036
F16 -0.00073 -0.00012 -0.00086
F17 -0.00056 0.00140 0.00131
F18 -0.00162 -0.00033 -0.00096
F19 0.00032 0.00155 -0.00512
F20 0.00079 0.00068 0.00063
F21 -0.00002 -0.00083 -0.00013
F22 -0.00104 0.00055 0.00173
F23 -0.00393 -0.00227 -0.00675
F24 -0.00056 0.00027 0.00001
F25 0.00981 -0.00243 0.00427
F26 -0.00020 0.00132 -0.00167
F27 0.00008 -0.00024 -0.00005
F28 0.00004 0.00488 0.00301
F29 0.00179 -0.00067 -0.00181
F30 0.00017 0.00127 -0.00031
F31 -0.00196 0.00038 0.00227
F32 0.00026 0.00253 0.00007
F33 -0.01053 0.00472 -0.01170
F34 0.00078 0.00081 -0.00070
F35 -0.01158 -0.00789 -0.00015
F36 -0.00039 -0.00030 -0.00147
Na1 -0.00049 -0.00060 0.00187
Na2 -0.00108 -0.00059 -0.00434
Na3 -0.00004 0.00151 0.00199
Na4 0.00006 -0.00179 -0.00094
Si1 0.00076 -0.00048 -0.00177
Mn1 -0.07400 0.01787 -0.05326
Se1 -0.00209 -0.00167 0.00376
Pt1 -0.00162 0.00152 0.00002
Pt2 0.00362 -0.00085 0.00907
Pb1 -0.00263 -0.00406 -0.00672
Pb2 0.00205 -0.00171 0.00511
Pb3 0.00059 -0.00062 -0.00062
Pb4 -0.00111 -0.00022 -0.00024

F12 moved by 0.01500 -0.00003 0.00004; energy -118109.165691
C1 -0.00948 -0.00572 0.00043
F1 0.00010 -0.00029 -0.00011
F2 0.00009 0.00050 -0.00066
F3 -0.00126 -0.00021 0.00030
F4 -0.00100 -0.00174 -0.00168
F5 0.00488 0.00074 -0.00087
F6 0.00035 -0.00001 -0.00026
F7 0.00220 0.00013 -0.00071
F8 0.00023 0.00057 0.00046
F9 -0.00062 -0.00001 -0.00020
F10 -0.00073 0.03047 0.01712
F11 -0.00037 0.00012 0.00010
F12 -0.12277 0.05670 0.05520
F13 -0.00730 0.00358 0.00952
F14 -0.00049 0.00030 0.00001
F15 -0.00093 0.00029 -0.00023
F16 0.00006 0.00131 0.00165
F17 -0.00092 0.00089 0.00071
F18 -0.00024 -0.00063 -0.00034
F19 -0.00054 0.00026 -0.00011
F20 0.00160 0.00001 -0.00048
F21 -0.00097 -0.00072 -0.00135
F22 -0.00051 0.00000 0.00046
F23 -0.00019 -0.00146 -0.00034
F24 -0.00112 -0.00062 -0.00002
F25 0.00091 0.00007 -0.00080
F26 0.00037 -0.00064 0.00082
F27 0.00051 -0.00032 -0.00070
F28 -0.00033 -0.00054 -0.00011
F29 0.00039 -0.00015 0.00004
F30 0.00692 0.00125 -0.00094
F31 0.00017 0.00016 -0.00046
F32 0.00122 0.00273 0.00055
F33 0.00041 0.00051 -0.00161
F34 0.03421 -0.00411 -0.02866
F35 -0.00058 -0.00068 -0.00051
F36 0.00786 -0.02402 0.00022
Na1 -0.00097 0.00128 -0.00186
Na2 -0.00017 -0.00020 -0.00043
Na3 -0.00030 0.00016 -0.00002
Na4 0.00010 -0.00042 -0.00041
Si1 -0.00012 0.00199 0.00244
Mn1 0.00079 0.00060 0.00256
Se1 0.08101 -0.05482 -0.05410
Pt1 -0.00010 -0.00044 0.00125
Pt2 0.00054 0.00235 -0.00061
Pb1 -0.00029 -0.00016 0.00084
Pb2 0.00183 -0.00548 0.00126
Pb3 0.00422 -0.00330 0.00406
Pb4 0.00134 -0.00025 -0.00146

F12 moved by -0.01500 0.00003 -0.00004; energy -118109.165689
C1 0.00547 -0.00213 -0.00289
F1 -0.00032 0.00051 0.00019
F2 -0.00134 0.00011 -0.00009
F3 0.00076 0.00058 -0.00062
F4 -0.00069 -0.00131 -0.00094
F5 -0.00267 0.00045 0.00187
F6 0.00015 0.00008 0.00038
F7 -0.00185 0.00114 0.00051
F8 0.00043 -0.00085 0.00024
F9 -0.00001 -0.00019 0.00087
F10 0.00422 -0.02847 -0.01797
F11 0.00003 0.00001 0.00052
F12 0.12359 -0.05859 -0.05727
F13 0.00747 -0.00240 -0.01037
F14 0.00060 -0.00027 0.00075
F15 0.00032 -0.00065 0.00033
F16 -0.00031 0.00095 0.00097
F17 -0.00119 0.00075 0.00048
F18 -0.00047 0.00069 -0.00009
F19 0.00037 0.00046 0.00017
F20 0.00114 -0.00015 0.00107
F21 0.00074 0.00064 0.00085
F22 -0.00053 -0.00050 0.00125
F23 -0.00008 0.00285 0.00072
F24 -0.00015 0.00119 -0.00031
F25 0.00096 0.00032 -0.00083
F26 -0.00030 0.00094 -0.00035
F27 -0.00035 0.00001 -0.00008
F28 -0.00021 -0.00028 0.00011
F29 -0.00043 0.00024 0.00003
F30 -0.00645 0.00056 0.00140
F31 0.00009 0.00013 0.00040
F32 -0.00054 0.00037 0.00050
F33 0.00082 0.00058 -0.00157
F34 -0.03521 0.00344 0.03007
F35 -0.00046 -0.00059 -0.00028
F36 -0.00818 0.02366 -0.00121
Na1 0.00079 -0.00122 0.00159
Na2 0.00000 -0.00059 -0.00146
Na3 0.00004 -0.00011 0.00032
Na4 -0.00029 0.00013 -0.00081
Si1 0.00187 0.00199 -0.00063
Mn1 -0.00025 0.00042 0.00171
Se1 -0.08378 0.05443 0.05761
Pt1 -0.00028 -0.00141 0.00045
Pt2 0.00046 -0.00383 0.00048
Pb1 0.00021 0.00043 -0.00100
Pb2 0.00001 0.00421 -0.00251
Pb3 -0.00307 0.00325 -0.00377
Pb4 -0.00111 -0.00192 -0.00078

F12 moved by 0.00539 0.01400 0.00001; energy -118109.165377
C1 -0.00063 0.00027 -0.00058
F1 -0.00082 0.00110 0.00085
F2 -0.00050 -0.00006 -0.00067
F3 0.00013 0.00625 -0.00192
F4 -0.00101 -0.00170 -0.00088
F5 0.00067 -0.00031 -0.00010
F6 -0.00001 0.00007 0.00046
F7 0.00021 0.00005 -0.00036
F8 0.00051 0.00086 0.00051
F9 -0.00043 0.00005 0.00021
F10 0.01395 0.04508 0.02640
F11 -0.00010 0.00024 0.00049
F12 0.01045 -0.18151 -0.08551
F13 -0.00031 -0.00819 -0.00608
F14 -0.00049 -0.00098 -0.00097
F15 0.00094 -0.00075 0.00036
F16 0.00046 0.00241 0.00172
F17 -0.00103 0.00073 0.00135
F18 -0.00075 0.00114 0.00012
F19 0.00083 0.00105 0.00006
F20 0.00110 -0.00052 0.00034
F21 0.00014 0.00141 0.00180
F22 -0.00051 -0.00050 0.00115
F23 -0.00093 0.00539 0.00222
F24 -0.00084 0.00216 0.00036
F25 0.00117 0.00068 -0.00143
F26 -0.00019 0.00183 -0.00082
F27 0.00022 -0.00081 0.00017
F28 -0.00020 -0.00023 0.00018
F29 0.00003 0.00139 -0.00020
F30 0.00028 -0.00015 0.00055
F31 0.00018 0.00031 0.00092
F32 -0.00002 -0.00035 0.00024
F33 0.00060 0.00065 -0.00194
F34 0.01623 -0.01333 -0.01584
F35 -0.00046 -0.00033 -0.00028
F36 -0.01717 0.01796 -0.00292
Na1 0.00092 -0.00061 0.00162
Na2 0.00003 -0.00082 -0.00154
Na3 -0.00042 -0.00061 -0.00005
Na4 -0.00011 0.00033 -0.00128
Si1 0.00102 0.00335 -0.00004
Mn1 0.00008 -0.00009 0.00215
Se1 -0.02162 0.13094 0.08310
Pt1 0.00031 -0.00383 -0.00135
Pt2 0.00141 -0.00740 -0.00072
Pb1 -0.00013 0.00020 -0.00045
Pb2 -0.00099 -0.00255 0.00248
Pb3 -0.00205 0.00578 -0.00453
Pb4 -0.00019 -0.00600 0.00061

F12 moved by -0.00539 -0.01400 -0.00001; energy -118109.165394
C1 -0.00320 -0.00808 -0.00200
F1 0.00060 -0.00089 -0.00078
F2 -0.00075 0.00067 -0.00010
F3 -0.00063 -0.00615 0.00171
F4 -0.00067 -0.00136 -0.00174
F5 0.00140 0.00150 0.00118
F6 0.00051 -0.00001 -0.00033
F7 0.00008 0.00124 0.00019
F8 0.00014 -0.00112 0.00020
F9 -0.00021 -0.00026 0.00045
F10 -0.00945 -0.04129 -0.02606
F11 -0.00025 -0.00011 0.00012
F12 -0.00827 0.17674 0.08036
F13 0.00060 0.00938 0.00519
F14 0.00060 0.00099 0.00173
F15 -0.00154 0.00036 -0.00026
F16 -0.00072 -0.00014 0.00091
F17 -0.00107 0.00090 -0.00016
F18 0.00005 -0.00106 -0.00055
F19 -0.00100 -0.00034 -0.00001
F20 0.00163 0.00039 0.00025
F21 -0.00038 -0.00148 -0.00228
F22 -0.00053 0.00000 0.00055
F23 0.00071 -0.00408 -0.00192
F24 -0.00044 -0.00157 -0.00069
F25 0.00070 -0.00028 -0.00020
F26 0.00025 -0.00153 0.00128
F27 -0.00006 0.00049 -0.00094
F28 -0.00035 -0.00058 -0.00017
F29 -0.00007 -0.00129 0.00027
F30 -0.00016 0.00197 -0.00005
F31 0.00008 -0.00001 -0.00097
F32 0.00068 0.00342 0.00082
F33 0.00062 0.00043 -0.00124
F34 -0.01558 0.01277 0.01590
F35 -0.00059 -0.00093 -0.00051
F36 0.01634 -0.01854 0.00189
Na1 -0.00111 0.00065 -0.00187
Na2 -0.00021 0.00002 -0.00034
Na3 0.00016 0.00065 0.00035
Na4 -0.00008 -0.00061 0.00005
Si1 0.00072 0.00065 0.00186
Mn1 0.00047 0.00110 0.00213
Se1 0.01566 -0.12967 -0.07644
Pt1 -0.00068 0.00196 0.00301
Pt2 -0.00044 0.00593 0.00064
Pb1 0.00005 0.00011 0.00028
Pb2 0.00289 0.00118 -0.00375
Pb3 0.00306 -0.00589 0.00481
Pb4 0.00043 0.00380 -0.00282

F12 moved by 0.00404 0.00022 0.01444; energy -118109.165333
C1 0.00080 -0.00251 0.00452
F1 -0.00022 -0.00003 -0.00035
F2 -0.00065 0.00086 0.00102
F3 0.00006 -0.00112 -0.00166
F4 -0.00221 -0.00140 0.00094
F5 -0.00218 0.00025 0.00008
F6 -0.00034 -0.00010 0.00120
F7 0.00010 0.00038 -0.00124
F8 0.00031 -0.00023 0.00061
F9 0.00009 -0.00022 0.00106
F10 0.00910 0.02475 0.00185
F11 0.00026 -0.00037 0.00091
F12 0.02359 -0.09726 -0.18341
F13 -0.00226 0.00394 0.04809
F14 -0.00204 -0.00323 -0.00140
F15 0.00685 -0.00272 0.00158
F16 -0.00049 0.00046 -0.00040
F17 -0.00223 0.00193 0.00734
F18 -0.00064 0.00045 -0.00053
F19 0.00012 0.00044 -0.00036
F20 -0.00049 0.00001 0.00184
F21 0.00068 0.00242 0.00260
F22 -0.00144 0.00007 0.00275
F23 -0.00084 0.00564 0.00158
F24 -0.00059 0.00285 -0.00023
F25 0.00100 0.00043 -0.00064
F26 0.00003 0.00135 -0.00124
F27 -0.00043 -0.00047 0.00111
F28 0.00029 0.00037 0.00111
F29 -0.00054 0.00099 0.00017
F30 0.00130 0.00105 -0.00192
F31 0.00004 0.00000 0.00152
F32 0.00011 0.00065 -0.00032
F33 0.00046 -0.00005 -0.00038
F34 -0.01057 -0.00429 -0.00288
F35 -0.00040 -0.00084 0.00012
F36 0.00849 -0.01928 -0.01497
Na1 -0.00114 0.00187 0.00105
Na2 0.00014 -0.00097 -0.00185
Na3 -0.00034 -0.00028 -0.00017
Na4 -0.00043 -0.00100 -0.00503
Si1 0.00461 0.00080 -0.00586
Mn1 -0.00041 0.00057 -0.00020
Se1 -0.02959 0.08478 0.14336
Pt1 0.00072 -0.00366 -0.00201
Pt2 0.00049 -0.00454 0.00328
Pb1 0.00016 0.00235 -0.00173
Pb2 0.00220 0.00328 -0.00017
Pb3 -0.00207 0.00285 -0.00319
Pb4 0.00054 -0.00119 0.00243

F12 moved by -0.00404 -0.00022 -0.01444; energy -118109.165359
C1 -0.00467 -0.00529 -0.00727
F1 -0.00001 0.00027 0.00046
F2 -0.00058 -0.00028 -0.00184
F3 -0.00055 0.00152 0.00135
F4 0.00058 -0.00164 -0.00358
F5 0.00435 0.00094 0.00104
F6 0.00086 0.00017 -0.00109
F7 0.00019 0.00090 0.00109
F8 0.00036 -0.00003 0.00008
F9 -0.00074 0.00002 -0.00041
F10 -0.00553 -0.02277 -0.00293
F11 -0.00060 0.00050 -0.00029
F12 -0.02059 0.09110 0.17719
F13 0.00252 -0.00279 -0.04621
F14 0.00219 0.00333 0.00223
F15 -0.00767 0.00242 -0.00147
F16 0.00024 0.00181 0.00301
F17 0.00020 -0.00033 -0.00633
F18 -0.00006 -0.00035 0.00011
F19 -0.00028 0.00029 0.00043
F20 0.00322 -0.00016 -0.00129
F21 -0.00092 -0.00246 -0.00312
F22 0.00043 -0.00060 -0.00106
F23 0.00061 -0.00435 -0.00123
F24 -0.00069 -0.00229 -0.00012
F25 0.00086 -0.00004 -0.00097
F26 0.00003 -0.00106 0.00171
F27 0.00061 0.00017 -0.00193
F28 -0.00085 -0.00123 -0.00110
F29 0.00051 -0.00088 -0.00011
F30 -0.00119 0.00075 0.00247
F31 0.00022 0.00030 -0.00159
F32 0.00056 0.00242 0.00141
F33 0.00076 0.00113 -0.00283
F34 0.01151 0.00362 0.00269
F35 -0.00065 -0.00043 -0.00092
F36 -0.00865 0.01820 0.01412
Na1 0.00097 -0.00184 -0.00122
Na2 -0.00032 0.00018 -0.00004
Na3 0.00008 0.00032 0.00050
Na4 0.00028 0.00071 0.00380
Si1 -0.00299 0.00323 0.00782
Mn1 0.00098 0.00048 0.00448
Se1 0.02276 -0.08009 -0.13641
Pt1 -0.00111 0.00178 0.00376
Pt2 0.00049 0.00300 -0.00349
Pb1 -0.00025 -0.00212 0.00154
Pb2 -0.00034 -0.00464 -0.00094
Pb3 0.00314 -0.00286 0.00319
Pb4 -0.00028 -0.00099 -0.00471

F13 moved by 0.01500 -0.00003 0.00004; energy -118109.166085
C1 -0.00516 -0.00677 0.00193
F1 0.00034 -0.00047 -0.00030
F2 0.00548 0.00032 0.00170
F3 -0.00132 -0.00071 -0.00115
F4 0.00004 -0.00124 -0.00075
F5 0.00118 0.00094 0.00008
F6 0.00050 -0.00006 -0.00007
F7 0.00145 0.00067 -0.00064
F8 0.00022 0.00118 0.00010
F9 -0.00111 -0.00008 -0.00025
F10 -0.01587 0.00733 -0.00403
F11 0.00000 -0.00033 0.00056
F12 -0.00738 0.00239 -0.00015
F13 -0.07033 0.04134 -0.02861
F14 -0.00074 -0.00010 0.00103
F15 -0.00001 0.00008 0.00090
F16 0.00031 0.00122 0.00235
F17 0.00131 0.00209 0.00445
F18 -0.00027 -0.00100 -0.00110
F19 -0.00073 0.00012 0.00000
F20 0.00694 -0.00026 -0.00188
F21 -0.00167 0.00154 -0.00126
F22 0.00033 -0.00027 0.00184
F23 -0.00020 0.00064 0.00036
F24 -0.00117 -0.00253 -0.00125
F25 0.00048 -0.00018 0.00061
F26 0.00030 -0.00049 0.00029
F27 0.00155 0.00070 -0.00057
F28 -0.00058 -0.00129 0.00112
F29 0.00186 0.00049 -0.00036
F30 0.00120 0.00229 -0.00216
F31 -0.00002 0.00004 -0.00067
F32 0.00098 0.00283 0.00039
F33 -0.00042 -0.00139 0.00063
F34 0.00842 -0.00177 0.00567
F35 -0.00061 -0.00120 -0.00021
F36 0.00365 -0.00500 0.02304
Na1 0.00305 -0.00118 -0.00007
Na2 -0.00024 -0.00014 -0.00111
Na3 -0.00033 0.00017 0.00049
Na4 0.00355 -0.00254 -0.00554
Si1 -0.00747 -0.00032 -0.00246
Mn1 0.00186 0.00224 -0.00086
Se1 0.06511 -0.03600 0.01127
Pt1 0.00003 -0.00131 0.00367
Pt2 0.00073 0.00135 0.00118
Pb1 -0.00020 0.00049 -0.00069
Pb2 0.00233 -0.00289 0.00081
Pb3 0.00154 -0.00250 -0.00626
Pb4 0.00110 0.00158 -0.00208

F13 moved by -0.01500 0.00003 -0.00004; energy -118109.166079
C1 0.00126 -0.00106 -0.00440
F1 -0.00057 0.00069 0.00039
F2 -0.00660 0.00028 -0.00241
F3 0.00083 0.00109 0.00084
F4 -0.00171 -0.00180 -0.00184
F5 0.00090 0.00025 0.00098
F6 0.00001 0.00013 0.00019
F7 -0.00112 0.00061 0.00044
F8 0.00044 -0.00147 0.00061
F9 0.00048 -0.00013 0.00093
F10 0.01954 -0.00558 0.00302
F11 -0.00034 0.00045 0.00006
F12 0.00734 -0.00231 0.00053
F13 0.07108 -0.04075 0.02921
F14 0.00084 0.00012 -0.00026
F15 -0.00061 -0.00045 -0.00079
F16 -0.00057 0.00103 0.00024
F17 -0.00339 -0.00043 -0.00320
F18 -0.00045 0.00106 0.00066
F19 0.00056 0.00059 0.00006
F20 -0.00432 0.00014 0.00257
F21 0.00145 -0.00168 0.00077
F22 -0.00136 -0.00024 -0.00010
F23 -0.00005 0.00080 0.00002
F24 -0.00011 0.00310 0.00090
F25 0.00139 0.00058 -0.00223
F26 -0.00023 0.00081 0.00016
F27 -0.00137 -0.00100 -0.00020
F28 0.00003 0.00047 -0.00110
F29 -0.00190 -0.00042 0.00044
F30 -0.00104 -0.00045 0.00260
F31 0.00027 0.00024 0.00061
F32 -0.00031 0.00025 0.00066
F33 0.00163 0.00246 -0.00381
F34 -0.00813 0.00144 -0.00601
F35 -0.00043 -0.00007 -0.00058
F36 -0.00392 0.00400 -0.02390
Na1 -0.00293 0.00081 -0.00019
Na2 0.00007 -0.00066 -0.00079
Na3 0.00007 -0.00013 -0.00018
Na4 -0.00365 0.00223 0.00428
Si1 0.00913 0.00426 0.00420
Mn1 -0.00131 -0.00121 0.00510
Se1 -0.06889 0.03541 -0.01008
Pt1 -0.00041 -0.00051 -0.00197
Pt2 0.00028 -0.00289 -0.00129
Pb1 0.00011 -0.00021 0.00050
Pb2 -0.00068 0.00146 -0.00200
Pb3 -0.00048 0.00246 0.00644
Pb4 -0.00086 -0.00374 -0.00014

F13 moved by 0.00539 0.01400 0.00001; energy -118109.166159
C1 -0.00138 -0.00075 -0.00147
F1 -0.00122 0.00159 0.00167
F2 -0.00020 -0.00235 -0.00160
F3 -0.00031 0.00647 0.00566
F4 -0.00036 -0.00214 -0.00210
F5 0.00092 0.00018 0.00039
F6 0.00032 0.00048 0.00006
F7 0.00014 0.00014 -0.00010
F8 0.00104 0.00272 0.00003
F9 -0.00078 0.00036 -0.00066
F10 0.00390 0.00628 -0.00509
F11 -0.00102 0.00099 -0.00027
F12 0.00011 -0.00898 0.00272
F13 0.01322 -0.07083 0.01299
F14 0.00104 0.00098 -0.00071
F15 -0.00121 -0.00031 -0.00080
F16 0.00191 0.00466 0.00731
F17 -0.00044 -0.00022 -0.00033
F18 -0.00066 0.00100 0.00070
F19 0.00080 0.00117 0.00029
F20 0.00396 -0.00187 -0.00055
F21 -0.00157 0.00981 0.00248
F22 0.00003 -0.00085 -0.00027
F23 -0.00010 0.00045 0.00009
F24 -0.00016 0.00400 0.00106
F25 0.00160 0.00083 -0.00317
F26 -0.00034 0.00149 0.00005
F27 0.00030 -0.00158 0.00058
F28 -0.00050 -0.00015 -0.00151
F29 0.00153 0.00515 -0.00161
F30 -0.00004 0.00017 0.00091
F31 0.00036 0.00073 0.00096
F32 -0.00004 0.00020 0.00034
F33 0.00132 0.00373 -0.00547
F34 -0.00192 -0.02131 0.00731
F35 -0.00046 0.00065 -0.00073
F36 -0.00589 0.00583 -0.03118
Na1 -0.00019 0.00252 -0.00084
Na2 -0.00015 -0.00063 -0.00050
Na3 -0.00003 -0.00148 -0.00032
Na4 -0.00035 0.00473 0.00451
Si1 -0.00129 0.00696 0.00271
Mn1 0.00012 -0.00209 0.00768
Se1 -0.00420 0.06748 0.00139
Pt1 -0.00033 -0.00890 -0.00075
Pt2 0.00236 -0.00466 -0.00454
Pb1 0.00010 -0.00151 0.00076
Pb2 -0.00796 -0.00550 -0.00467
Pb3 -0.00062 0.00318 0.00709
Pb4 -0.00136 -0.00875 -0.00053

F13 moved by -0.00539 -0.01400 -0.00001; energy -118109.166145
C1 -0.00250 -0.00704 -0.00111
F1 0.00101 -0.00138 -0.00162
F2 -0.00110 0.00301 0.00085
F3 -0.00017 -0.00632 -0.00615
F4 -0.00134 -0.00092 -0.00052
F5 0.00117 0.00101 0.00069
F6 0.00017 -0.00043 0.00007
F7 0.00017 0.00115 -0.00007
F8 -0.00038 -0.00305 0.00068
F9 0.00016 -0.00057 0.00135
F10 -0.00060 -0.00431 0.00390
F11 0.00069 -0.00087 0.00090
F12 -0.00012 0.00904 -0.00228
F13 -0.01215 0.07090 -0.01237
F14 -0.00094 -0.00098 0.00147
F15 0.00060 -0.00007 0.00091
F16 -0.00220 -0.00245 -0.00481
F17 -0.00168 0.00185 0.00150
F18 -0.00004 -0.00091 -0.00113
F19 -0.00096 -0.00045 -0.00024
F20 -0.00120 0.00176 0.00113
F21 0.00129 -0.00959 -0.00286
F22 -0.00106 0.00036 0.00198
F23 -0.00015 0.00100 0.00029
F24 -0.00112 -0.00346 -0.00142
F25 0.00027 -0.00043 0.00157
F26 0.00040 -0.00118 0.00040
F27 -0.00014 0.00126 -0.00136
F28 -0.00004 -0.00064 0.00154
F29 -0.00164 -0.00508 0.00170
F30 0.00018 0.00165 -0.00041
F31 -0.00011 -0.00044 -0.00101
F32 0.00071 0.00286 0.00073
F33 -0.00009 -0.00272 0.00235
F34 0.00253 0.02058 -0.00723
F35 -0.00059 -0.00192 -0.00005
F36 0.00562 -0.00679 0.03021
Na1 0.00022 -0.00269 0.00061
Na2 -0.00002 -0.00018 -0.00141
Na3 -0.00024 0.00155 0.00063
Na4 0.00014 -0.00509 -0.00571
Si1 0.00306 -0.00299 -0.00087
Mn1 0.00042 0.00311 -0.00348
Se1 0.00018 -0.06775 -0.00042
Pt1 -0.00002 0.00711 0.00249
Pt2 -0.00142 0.00313 0.00451
Pb1 -0.00018 0.00184 -0.00094
Pb2 0.00992 0.00417 0.00351
Pb3 0.00167 -0.00319 -0.00686
Pb4 0.00161 0.00662 -0.00167

F13 moved by 0.00404 0.00022 0.01444; energy -118109.165744
C1 -0.00278 -0.00617 -0.00204
F1 0.00038 -0.00043 0.00009
F2 0.00283 0.00062 0.00001
F3 0.00017 0.00138 -0.00145
F4 -0.00041 0.00003 0.00097
F5 0.00109 0.00089 0.00101
F6 0.00023 -0.00018 0.00030
F7 0.00036 0.00102 0.00018
F8 0.00036 -0.00046 0.00000
F9 -0.00072 -0.00056 0.00028
F10 -0.00866 -0.00128 -0.00020
F11 0.00069 -0.00092 0.00116
F12 0.00731 -0.00874 0.04336
F13 -0.04460 0.03212 -0.10753
F14 -0.00131 -0.00083 0.00191
F15 0.00160 0.00022 0.00271
F16 -0.00127 -0.00087 -0.00249
F17 0.00282 0.00286 0.00639
F18 -0.00029 -0.00041 -0.00093
F19 -0.00056 0.00012 0.00032
F20 -0.00386 0.00087 0.00102
F21 -0.00240 0.00705 -0.00252
F22 -0.00062 -0.00075 0.00321
F23 -0.00024 0.00149 0.00091
F24 -0.00137 -0.00414 -0.00239
F25 0.00004 -0.00056 0.00231
F26 0.00031 -0.00055 -0.00008
F27 0.00073 0.00187 -0.00187
F28 -0.00023 -0.00292 0.00288
F29 -0.00001 0.00045 -0.00001
F30 0.00019 0.00156 -0.00009
F31 -0.00027 -0.00012 -0.00080
F32 0.00075 0.00243 0.00093
F33 -0.00042 -0.00322 0.00163
F34 0.01041 0.00653 0.00015
F35 -0.00062 -0.00203 0.00006
F36 0.00524 -0.00738 0.02719
Na1 -0.00331 0.00477 0.00456
Na2 -0.00011 -0.00002 -0.00211
Na3 -0.00042 0.00057 0.00133
Na4 0.00032 -0.00136 0.00096
Si1 -0.00171 -0.00224 -0.00220
Mn1 0.00164 0.00541 -0.00421
Se1 0.02929 -0.02988 0.02953
Pt1 0.00172 -0.00150 0.00578
Pt2 0.00047 0.00010 0.00076
Pb1 -0.00007 0.00081 -0.00315
Pb2 0.00565 0.00183 0.00886
Pb3 -0.00002 -0.00231 -0.01431
Pb4 0.00167 0.00491 -0.00240

F13 moved by -0.00404 -0.00022 -0.01444; energy -118109.165729
C1 -0.00111 -0.00161 -0.00058
F1 -0.00061 0.00067 0.00002
F2 -0.00403 -0.00005 -0.00082
F3 -0.00066 -0.00101 0.00117
F4 -0.00125 -0.00307 -0.00358
F5 0.00102 0.00030 0.00009
F6 0.00028 0.00025 -0.00018
F7 -0.00007 0.00026 -0.00035
F8 0.00031 0.00022 0.00070
F9 0.00007 0.00035 0.00037
F10 0.01216 0.00296 -0.00069
F11 -0.00103 0.00105 -0.00053
F12 -0.00769 0.00925 -0.04579
F13 0.04729 -0.03464 0.11085
F14 0.00142 0.00087 -0.00113
F15 -0.00224 -0.00056 -0.00258
F16 0.00103 0.00315 0.00514
F17 -0.00481 -0.00119 -0.00514
F18 -0.00042 0.00050 0.00051
F19 0.00040 0.00060 -0.00025
F20 0.00657 -0.00102 -0.00046
F21 0.00217 -0.00704 0.00203
F22 -0.00040 0.00024 -0.00150
F23 0.00000 -0.00008 -0.00051
F24 0.00009 0.00471 0.00203
F25 0.00182 0.00094 -0.00391
F26 -0.00024 0.00086 0.00054
F27 -0.00056 -0.00217 0.00106
F28 -0.00032 0.00204 -0.00282
F29 0.00000 -0.00029 0.00006
F30 -0.00005 0.00025 0.00062
F31 0.00053 0.00041 0.00075
F32 -0.00008 0.00064 0.00014
F33 0.00164 0.00425 -0.00483
F34 -0.00991 -0.00701 -0.00015
F35 -0.00043 0.00075 -0.00085
F36 -0.00554 0.00647 -0.02810
Na1 0.00313 -0.00469 -0.00469
Na2 -0.00007 -0.00077 0.00022
Na3 0.00016 -0.00053 -0.00100
Na4 -0.00064 0.00132 -0.00132
Si1 0.00334 0.00625 0.00408
Mn1 -0.00106 -0.00430 0.00845
Se1 -0.03441 0.03122 -0.02971
Pt1 -0.00210 -0.00042 -0.00406
Pt2 0.00053 -0.00167 -0.00095
Pb1 -0.00002 -0.00055 0.00295
Pb2 -0.00387 -0.00320 -0.00999
Pb3 0.00109 0.00222 0.01456
Pb4 -0.00142 -0.00711 0.00014

F14 moved by 0.01500 -0.00003 0.00004; energy -118109.166268
C1 -0.00635 0.00179 -0.00257
F1 0.00271 0.00298 0.00341
F2 -0.00099 0.00050 0.00015
F3 -0.00080 0.00102 0.00063
F4 -0.00449 -0.00767 -0.00814
F5 0.00279 -0.00140 0.00161
F6 0.00023 0.00159 -0.00752
F7 0.00281 -0.00081 -0.00082
F8 0.00177 0.00076 -0.00036
F9 -0.00089 0.00062 -0.00004
F10 -0.00074 -0.00059 0.00054
F11 -0.00419 0.00524 -0.00116
F12 -0.00060 -0.00029 -0.00200
F13 -0.00065 0.00196 -0.00152
F14 -0.04636 -0.01814 0.01616
F15 0.01416 -0.01019 0.00272
F16 -0.00249 -0.00357 -0.00310
F17 -0.00359 0.00002 0.00434
F18 0.00216 -0.00009 -0.00009
F19 0.00313 0.00538 0.00352
F20 0.00142 -0.00107 -0.00013
F21 0.00011 -0.00085 -0.00082
F22 -0.00259 -0.00057 0.00306
F23 -0.00067 0.00321 -0.00100
F24 -0.00079 0.00027 -0.00386
F25 0.00030 0.00054 0.00035
F26 0.00028 0.00078 -0.00030
F27 -0.00072 -0.00093 -0.00067
F28 0.00143 0.00370 0.00150
F29 0.00022 0.00070 -0.00043
F30 0.00031 0.00013 0.00077
F31 0.00597 0.00321 -0.00573
F32 0.00105 -0.00091 0.00087
F33 0.00029 0.00115 -0.00138
F34 0.00057 0.00008 -0.00074
F35 -0.00227 0.00070 -0.00033
F36 0.00368 0.00355 -0.01223
Na1 -0.00001 -0.00051 -0.00007
Na2 -0.00031 -0.00245 -0.00121
Na3 0.00040 0.00003 0.00053
Na4 -0.00154 0.00084 -0.00107
Si1 0.00613 0.00659 0.00106
Mn1 0.00359 -0.00495 0.00207
Se1 0.00362 -0.00190 0.00846
Pt1 -0.00261 -0.00138 0.00770
Pt2 -0.00256 -0.00528 -0.00172
Pb1 0.00323 -0.00012 0.00244
Pb2 0.00132 -0.00186 0.00148
Pb3 0.01451 0.01937 -0.00227
Pb4 0.00801 -0.00114 -0.00210

F14 moved by -0.01500 0.00003 -0.00004; energy -118109.166270
C1 0.00247 -0.00952 0.00002
F1 -0.00288 -0.00271 -0.00325
F2 -0.00025 0.00010 -0.00093
F3 0.00030 -0.00065 -0.00093
F4 0.00272 0.00464 0.00557
F5 -0.00070 0.00255 -0.00052
F6 0.00026 -0.00150 0.00750
F7 -0.00249 0.00208 0.00064
F8 -0.00108 -0.00102 0.00105
F9 0.00025 -0.00083 0.00071
F10 0.00431 0.00227 -0.00152
F11 0.00376 -0.00503 0.00177
F12 0.00048 0.00047 0.00207
F13 0.00091 -0.00075 0.00091
F14 0.04580 0.01906 -0.01481
F15 -0.01458 0.00963 -0.00255
F16 0.00218 0.00577 0.00565
F17 0.00149 0.00162 -0.00315
F18 -0.00277 0.00012 -0.00035
F19 -0.00323 -0.00456 -0.00340
F20 0.00129 0.00094 0.00072
F21 -0.00033 0.00079 0.00033
F22 0.00157 0.00007 -0.00136
F23 0.00042 -0.00178 0.00139
F24 -0.00048 0.00033 0.00341
F25 0.00155 -0.00016 -0.00193
F26 -0.00022 -0.00046 0.00075
F27 0.00088 0.00060 -0.00011
F28 -0.00198 -0.00453 -0.00149
F29 -0.00025 -0.00058 0.00049
F30 -0.00017 0.00168 -0.00028
F31 -0.00560 -0.00286 0.00555
F32 -0.00037 0.00394 0.00020
F33 0.00093 -0.00007 -0.00180
F34 0.00014 -0.00079 0.00084
F35 0.00121 -0.00203 -0.00040
F36 -0.00403 -0.00465 0.01151
Na1 -0.00017 0.00056 -0.00015
Na2 0.00012 0.00163 -0.00069
Na3 -0.00065 0.00001 -0.00022
Na4 0.00135 -0.00111 -0.00017
Si1 -0.00441 -0.00263 0.00074
Mn1 -0.00296 0.00601 0.00217
Se1 -0.00704 0.00038 -0.00606
Pt1 0.00219 -0.00051 -0.00584
Pt2 0.00349 0.00370 0.00155
Pb1 -0.00190 0.00068 -0.00324
Pb2 0.00056 0.00055 -0.00266
Pb3 -0.01435 -0.02071 0.00213
Pb4 -0.00777 -0.00076 0.00013

F14 moved by 0.00539 0.01400 0.00001; energy -118109.166064
C1 -0.00243 -0.00114 0.00412
F1 -0.00078 0.00126 0.00092
F2 -0.00125 0.00191 0.00146
F3 -0.00075 0.00144 0.00103
F4 -0.00679 -0.00146 0.00572
F5 -0.00061 0.00102 -0.00106
F6 -0.00043 0.00049 -0.00353
F7 0.00236 -0.00008 -0.00167
F8 0.00100 0.00032 0.00030
F9 -0.00106 0.00103 0.00024
F10 0.00048 -0.00112 -0.00117
F11 -0.00090 0.00139 0.00009
F12 0.00001 -0.00113 -0.00392
F13 -0.00026 0.00212 -0.00156
F14 -0.03282 -0.06534 -0.00873
F15 0.01958 -0.01554 0.00469
F16 0.00418 0.00882 0.00737
F17 -0.00407 0.00034 0.00733
F18 -0.00321 0.00452 0.00158
F19 0.00643 0.00509 0.00255
F20 0.00011 0.00088 0.00171
F21 0.00018 -0.00196 -0.00029
F22 -0.00301 0.00112 0.00395
F23 -0.00098 0.00508 -0.00238
F24 -0.00102 -0.00166 0.00356
F25 0.00148 0.00257 -0.00310
F26 -0.00027 0.00074 -0.00047
F27 -0.00064 -0.00151 0.00131
F28 0.00313 0.00835 0.00259
F29 0.00018 0.00028 0.00022
F30 0.00068 0.00127 -0.00171
F31 0.00333 0.00184 -0.00158
F32 0.00034 -0.00027 0.00008
F33 0.00102 0.00156 -0.00259
F34 0.00093 0.00099 -0.00120
F35 -0.00066 0.00485 -0.00554
F36 0.00310 -0.00085 -0.01035
Na1 0.00001 -0.00183 -0.00079
Na2 0.00050 -0.00333 -0.00082
Na3 0.00016 0.00118 0.00020
Na4 -0.00187 0.00010 -0.00273
Si1 0.00585 0.00136 -0.00630
Mn1 -0.00148 -0.01161 0.00533
Se1 0.00027 0.00065 0.00993
Pt1 -0.00219 0.00001 0.00139
Pt2 -0.00060 -0.00595 0.00051
Pb1 -0.00336 0.01177 0.00394
Pb2 0.00040 -0.00582 -0.00323
Pb3 0.01602 0.04821 -0.00090
Pb4 -0.00031 -0.00191 -0.00651

F14 moved by -0.00539 -0.01400 -0.00001; energy -118109.166044
C1 -0.00136 -0.00676 -0.00669
F1 0.00054 -0.00107 -0.00087
F2 0.00001 -0.00132 -0.00225
F3 0.00026 -0.00109 -0.00135
F4 0.00516 -0.00146 -0.00829
F5 0.00270 0.00017 0.00214
F6 0.00092 -0.00042 0.00368
F7 -0.00212 0.00139 0.00152
F8 -0.00034 -0.00060 0.00040
F9 0.00041 -0.00124 0.00042
F10 0.00311 0.00282 0.00019
F11 0.00060 -0.00132 0.00054
F12 -0.00014 0.00132 0.00402
F13 0.00050 -0.00089 0.00094
F14 0.03530 0.06850 0.01030
F15 -0.02036 0.01535 -0.00461
F16 -0.00445 -0.00661 -0.00482
F17 0.00205 0.00133 -0.00624
F18 0.00254 -0.00442 -0.00201
F19 -0.00639 -0.00419 -0.00236
F20 0.00261 -0.00101 -0.00112
F21 -0.00041 0.00192 -0.00019
F22 0.00202 -0.00161 -0.00226
F23 0.00074 -0.00367 0.00278
F24 -0.00024 0.00224 -0.00387
F25 0.00036 -0.00215 0.00151
F26 0.00033 -0.00045 0.00095
F27 0.00082 0.00121 -0.00208
F28 -0.00372 -0.00929 -0.00261
F29 -0.00021 -0.00017 -0.00016
F30 -0.00055 0.00056 0.00221
F31 -0.00309 -0.00155 0.00156
F32 0.00031 0.00338 0.00099
F33 0.00021 -0.00049 -0.00062
F34 -0.00021 -0.00168 0.00131
F35 -0.00043 -0.00619 0.00466
F36 -0.00340 -0.00009 0.00946
Na1 -0.00019 0.00188 0.00056
Na2 -0.00068 0.00256 -0.00107
Na3 -0.00042 -0.00113 0.00010
Na4 0.00172 -0.00040 0.00153
Si1 -0.00422 0.00254 0.00810
Mn1 0.00204 0.01277 -0.00102
Se1 -0.00366 -0.00226 -0.00755
Pt1 0.00181 -0.00189 0.00027
Pt2 0.00152 0.00445 -0.00062
Pb1 0.00394 -0.01132 -0.00442
Pb2 0.00148 0.00452 0.00202
Pb3 -0.01779 -0.05235 0.00021
Pb4 0.00040 0.00024 0.00465

F14 moved by 0.00404 0.00022 0.01444; energy -118109.166319
C1 -0.00487 -0.00070 0.00124
F1 -0.00213 -0.00121 -0.00211
F2 -0.00067 0.00134 0.00105
F3 -0.00032 0.00031 0.00014
F4 -0.00647 0.00683 0.01141
F5 0.00157 -0.00046 -0.00009
F6 -0.00046 -0.00011 -0.00037
F7 0.00211 -0.00020 -0.00115
F8 0.00029 -0.00035 0.00104
F9 0.00002 -0.00027 0.00090
F10 -0.00124 -0.00212 0.00438
F11 -0.00039 0.00012 0.00017
F12 -0.00056 -0.00130 -0.00226
F13 0.00052 -0.00037 0.00073
F14 0.00236 -0.02144 -0.04161
F15 0.00200 -0.00128 0.00106
F16 0.00341 0.00639 0.00687
F17 -0.00103 0.00126 0.00174
F18 -0.00353 0.00318 0.00139
F19 0.00386 0.00319 0.00037
F20 -0.00002 0.00146 0.00225
F21 0.00004 -0.00036 0.00062
F22 -0.00112 0.00122 0.00200
F23 -0.00060 0.00267 -0.00153
F24 -0.00045 -0.00010 0.00304
F25 0.00214 0.00073 -0.00477
F26 -0.00015 0.00070 0.00003
F27 0.00011 -0.00057 0.00170
F28 0.00054 0.00100 0.00074
F29 -0.00014 -0.00005 0.00053
F30 0.00057 0.00092 -0.00063
F31 0.00058 0.00002 0.00208
F32 0.00081 0.00030 0.00001
F33 0.00070 0.00019 -0.00137
F34 -0.00065 -0.00163 0.00012
F35 -0.00135 -0.00764 0.00415
F36 -0.00508 -0.00405 0.00190
Na1 -0.00006 -0.00035 -0.00121
Na2 0.00016 -0.00103 -0.00050
Na3 0.00002 0.00042 -0.00139
Na4 -0.00051 -0.00033 -0.00216
Si1 0.00045 -0.00263 -0.00699
Mn1 0.00037 0.00341 0.00450
Se1 0.00266 0.00591 -0.00217
Pt1 -0.00070 -0.00081 -0.00333
Pt2 0.00007 -0.00202 0.00207
Pb1 -0.00077 0.00282 0.00919
Pb2 0.00052 -0.00204 -0.00460
Pb3 0.00892 0.01344 0.01054
Pb4 -0.00153 -0.00437 0.00026

F14 moved by -0.00404 -0.00022 -0.01444; energy -118109.166307
C1 0.00098 -0.00707 -0.00374
F1 0.00188 0.00141 0.00216
F2 -0.00058 -0.00074 -0.00181
F3 -0.00016 0.00003 -0.00046
F4 0.00501 -0.01016 -0.01436
F5 0.00051 0.00164 0.00114
F6 0.00097 0.00017 0.00055
F7 -0.00180 0.00148 0.00096
F8 0.00036 0.00007 -0.00033
F9 -0.00065 0.00007 -0.00022
F10 0.00473 0.00370 -0.00514
F11 0.00008 -0.00003 0.00047
F12 0.00043 0.00146 0.00234
F13 -0.00028 0.00158 -0.00133
F14 -0.00219 0.02166 0.04239
F15 -0.00263 0.00091 -0.00095
F16 -0.00365 -0.00414 -0.00425
F17 -0.00109 0.00036 -0.00051
F18 0.00279 -0.00306 -0.00180
F19 -0.00395 -0.00238 -0.00029
F20 0.00276 -0.00162 -0.00168
F21 -0.00027 0.00032 -0.00109
F22 0.00008 -0.00173 -0.00027
F23 0.00035 -0.00123 0.00190
F24 -0.00081 0.00070 -0.00339
F25 -0.00026 -0.00034 0.00312
F26 0.00021 -0.00039 0.00042
F27 0.00005 0.00026 -0.00248
F28 -0.00106 -0.00178 -0.00071
F29 0.00010 0.00016 -0.00046
F30 -0.00042 0.00090 0.00110
F31 -0.00036 0.00024 -0.00208
F32 -0.00013 0.00276 0.00105
F33 0.00053 0.00089 -0.00183
F34 0.00134 0.00090 -0.00001
F35 0.00032 0.00653 -0.00506
F36 0.00474 0.00305 -0.00287
Na1 -0.00012 0.00041 0.00098
Na2 -0.00033 0.00023 -0.00139
Na3 -0.00029 -0.00038 0.00169
Na4 0.00033 0.00004 0.00089
Si1 0.00132 0.00667 0.00881
Mn1 0.00013 -0.00241 -0.00026
Se1 -0.00588 -0.00737 0.00450
Pt1 0.00034 -0.00107 0.00497
Pt2 0.00091 0.00048 -0.00216
Pb1 0.00071 -0.00252 -0.00932
Pb2 0.00136 0.00075 0.00336
Pb3 -0.00806 -0.01371 -0.01020
Pb4 0.00169 0.00233 -0.00240

F15 moved by 0.01500 -0.00003 0.00004; energy -118109.166143
C1 -0.00580 -0.01088 0.00146
F1 -0.00199 -0.00120 -0.00154
F2 0.00036 -0.00062 -0.00191
F3 -0.00006 -0.00053 -0.00050
F4 0.00615 0.00319 -0.00204
F5 0.00449 0.00195 0.00101
F6 -0.00108 -0.00055 0.00367
F7 0.00027 0.00192 -0.00095
F8 -0.00069 -0.00066 0.00084
F9 0.00129 -0.00077 0.00092
F10 0.00256 0.00194 0.00000
F11 0.00284 -0.00997 0.00406
F12 -0.00072 0.00168 0.00780
F13 0.00042 -0.00048 0.00165
F14 0.01447 0.01589 -0.00149
F15 -0.06305 0.02325 -0.00956
F16 0.00008 0.00118 0.00159
F17 0.00504 -0.00109 -0.00479
F18 -0.00114 -0.00037 -0.00037
F19 0.00013 -0.00255 -0.00452
F20 0.00381 0.00065 0.00082
F21 -0.00117 0.00039 0.00084
F22 0.00298 -0.00147 -0.00378
F23 0.00030 -0.00309 0.00192
F24 -0.00050 0.00075 0.00086
F25 0.00150 0.00006 -0.00168
F26 -0.00002 -0.00075 0.00114
F27 0.00134 0.00075 -0.00106
F28 -0.00188 -0.00330 -0.00063
F29 -0.00025 -0.00041 0.00031
F30 0.00076 0.00200 -0.00060
F31 -0.00169 -0.00002 0.00102
F32 0.00219 0.00485 -0.00269
F33 0.00074 -0.00003 -0.00086
F34 -0.00086 -0.00127 0.00090
F35 0.00230 -0.00276 0.00111
F36 -0.00026 0.00105 0.00386
Na1 -0.00015 0.00091 -0.00028
Na2 0.00003 0.00184 -0.00058
Na3 -0.00061 -0.00055 -0.00048
Na4 0.00488 -0.00100 -0.00182
Si1 -0.00921 -0.00073 0.00519
Mn1 -0.00467 0.00618 0.00087
Se1 -0.00096 -0.00334 -0.00707
Pt1 0.00254 -0.00010 -0.00247
Pt2 0.00235 0.00388 0.00011
Pb1 -0.00817 0.00560 0.00022
Pb2 0.00073 0.00122 -0.00185
Pb3 0.04174 -0.02892 0.01252
Pb4 -0.00135 -0.00368 -0.00118

F15 moved by -0.01500 0.00003 -0.00004; energy -118109.166169
C1 0.00167 0.00307 -0.00402
F1 0.00181 0.00140 0.00162
F2 -0.00160 0.00122 0.00113
F3 -0.00043 0.00088 0.00019
F4 -0.00785 -0.00624 -0.00061
F5 -0.00234 -0.00078 0.00015
F6 0.00160 0.00062 -0.00358
F7 0.00013 -0.00062 0.00071
F8 0.00135 0.00038 -0.00013
F9 -0.00194 0.00057 -0.00025
F10 0.00097 -0.00029 -0.00090
F11 -0.00323 0.01025 -0.00351
F12 0.00057 -0.00148 -0.00762
F13 -0.00017 0.00169 -0.00222
F14 -0.01440 -0.01588 0.00226
F15 0.05896 -0.02234 0.00806
F16 -0.00033 0.00109 0.00103
F17 -0.00712 0.00269 0.00588
F18 0.00044 0.00046 -0.00005
F19 -0.00030 0.00331 0.00464
F20 -0.00105 -0.00079 -0.00024
F21 0.00095 -0.00049 -0.00124
F22 -0.00400 0.00096 0.00544
F23 -0.00055 0.00448 -0.00152
F24 -0.00076 -0.00016 -0.00116
F25 0.00036 0.00035 0.00005
F26 0.00009 0.00104 -0.00067
F27 -0.00118 -0.00106 0.00028
F28 0.00133 0.00259 0.00065
F29 0.00022 0.00049 -0.00024
F30 -0.00059 -0.00017 0.00108
F31 0.00198 0.00024 -0.00102
F32 -0.00148 -0.00177 0.00380
F33 0.00048 0.00112 -0.00234
F34 0.00155 0.00056 -0.00080
F35 -0.00338 0.00154 -0.00193
F36 -0.00003 -0.00201 -0.00483
Na1 -0.00003 -0.00086 0.00005
Na2 -0.00022 -0.00262 -0.00130
Na3 0.00035 0.00059 0.00080
Na4 -0.00507 0.00069 0.00054
Si1 0.01096 0.00473 -0.00328
Mn1 0.00528 -0.00529 0.00342
Se1 -0.00231 0.00177 0.00933
Pt1 -0.00298 -0.00170 0.00408
Pt2 -0.00141 -0.00540 -0.00025
Pb1 0.00718 -0.00481 -0.00034
Pb2 0.00114 -0.00252 0.00061
Pb3 -0.03626 0.02703 -0.01068
Pb4 0.00163 0.00149 -0.00107

F15 moved by 0.00539 0.01400 0.00001; energy -118109.166391
C1 -0.00634 -0.00199 0.00637
F1 -0.00125 0.00184 0.00159
F2 -0.00044 0.00067 -0.00013
F3 -0.00071 0.00091 0.00094
F4 -0.00121 -0.00375 -0.00168
F5 0.00179 0.00059 -0.00102
F6 0.00029 -0.00006 -0.00049
F7 0.00270 0.00212 -0.00458
F8 0.00070 0.00031 0.00012
F9 -0.00019 0.00074 0.00045
F10 0.00177 0.00054 -0.00042
F11 -0.00103 0.00179 -0.00024
F12 0.00015 -0.00008 0.00018
F13 0.00047 0.00000 0.00070
F14 -0.00403 -0.00619 0.00143
F15 -0.00080 -0.03124 -0.00332
F16 0.00010 0.00209 0.00174
F17 -0.00180 0.00011 0.00053
F18 -0.00001 0.00049 -0.00008
F19 0.00013 0.00089 0.00064
F20 0.00299 0.00026 0.00132
F21 -0.00043 -0.00116 -0.00114
F22 0.00013 -0.00006 0.00056
F23 -0.00007 0.00100 0.00016
F24 -0.00098 -0.00014 -0.00178
F25 0.00106 0.00104 -0.00123
F26 -0.00005 0.00012 0.00034
F27 0.00027 -0.00084 -0.00001
F28 -0.00072 0.00603 0.00086
F29 0.00001 0.00052 -0.00022
F30 0.00100 0.00114 -0.00168
F31 -0.00099 0.00539 -0.00451
F32 0.00098 -0.00001 -0.00127
F33 0.00058 0.00104 -0.00135
F34 -0.00026 -0.00060 -0.00020
F35 -0.00068 0.00212 -0.00072
F36 0.00053 -0.00158 0.00050
Na1 -0.00014 -0.00054 -0.00019
Na2 -0.00023 -0.00180 -0.00092
Na3 -0.00017 0.00018 0.00025
Na4 0.00194 0.00684 0.00432
Si1 -0.00124 0.00247 0.00018
Mn1 -0.00005 -0.00681 0.00193
Se1 -0.00177 0.00158 -0.00013
Pt1 0.00060 -0.00063 0.00544
Pt2 0.00086 -0.00263 -0.00220
Pb1 0.00332 0.00943 0.00046
Pb2 0.00089 -0.00253 -0.00128
Pb3 0.00301 0.01308 0.00153
Pb4 -0.00069 -0.00267 -0.00176

F15 moved by -0.00539 -0.01400 -0.00001; energy -118109.166398
C1 0.00250 -0.00587 -0.00897
F1 0.00100 -0.00157 -0.00148
F2 -0.00082 -0.00006 -0.00063
F3 0.00022 -0.00056 -0.00125
F4 -0.00050 0.00069 -0.00092
F5 0.00027 0.00060 0.00211
F6 0.00021 0.00013 0.00063
F7 -0.00245 -0.00090 0.00453
F8 -0.00004 -0.00058 0.00058
F9 -0.00044 -0.00095 0.00022
F10 0.00176 0.00110 -0.00050
F11 0.00071 -0.00171 0.00089
F12 -0.00027 0.00024 -0.00015
F13 -0.00023 0.00121 -0.00132
F14 0.00417 0.00616 -0.00066
F15 0.00068 0.03086 0.00402
F16 -0.00035 0.00017 0.00087
F17 -0.00032 0.00154 0.00068
F18 -0.00070 -0.00040 -0.00035
F19 -0.00029 -0.00018 -0.00060
F20 -0.00029 -0.00040 -0.00074
F21 0.00020 0.00110 0.00068
F22 -0.00119 -0.00043 0.00118
F23 -0.00018 0.00045 0.00022
F24 -0.00029 0.00072 0.00141
F25 0.00081 -0.00065 -0.00039
F26 0.00011 0.00019 0.00011
F27 -0.00011 0.00052 -0.00076
F28 0.00019 -0.00696 -0.00087
F29 -0.00005 -0.00041 0.00029
F30 -0.00087 0.00069 0.00219
F31 0.00122 -0.00493 0.00433
F32 -0.00029 0.00311 0.00232
F33 0.00065 0.00004 -0.00185
F34 0.00097 -0.00011 0.00030
F35 -0.00036 -0.00341 -0.00006
F36 -0.00077 0.00058 -0.00148
Na1 -0.00004 0.00059 -0.00004
Na2 0.00007 0.00098 -0.00098
Na3 -0.00009 -0.00014 0.00006
Na4 -0.00211 -0.00734 -0.00601
Si1 0.00301 0.00153 0.00161
Mn1 0.00057 0.00790 0.00234
Se1 -0.00156 -0.00307 0.00251
Pt1 -0.00096 -0.00120 -0.00371
Pt2 0.00015 0.00107 0.00208
Pb1 -0.00344 -0.00912 -0.00065
Pb2 0.00098 0.00122 0.00006
Pb3 -0.00236 -0.01287 -0.00139
Pb4 0.00091 0.00049 -0.00046

F15 moved by 0.00404 0.00022 0.01444; energy -118109.166242
C1 0.00198 -0.00038 -0.00407
F1 -0.00143 0.00069 -0.00023
F2 -0.00043 0.00073 -0.00022
F3 -0.00053 0.00024 0.00053
F4 0.00233 -0.00050 -0.00437
F5 0.00140 0.00043 0.00065
F6 0.00047 -0.00043 -0.00018
F7 -0.00149 -0.00183 0.00242
F8 -0.00038 -0.00076 0.00088
F9 0.00008 -0.00028 0.00045
F10 0.00198 0.00139 0.00037
F11 0.00041 -0.00217 0.00106
F12 -0.00050 0.00092 0.00364
F13 0.00102 -0.00089 0.00265
F14 0.00635 0.00790 0.00013
F15 -0.02532 0.00545 -0.04431
F16 0.00028 0.00134 0.00244
F17 -0.00588 0.00246 -0.00126
F18 -0.00069 -0.00023 -0.00010
F19 0.00004 -0.00100 -0.00211
F20 0.00435 0.00085 0.00094
F21 -0.00032 -0.00279 0.00576
F22 0.00114 -0.00033 -0.00341
F23 0.00002 -0.00120 0.00105
F24 -0.00031 0.00057 0.00185
F25 0.00131 0.00015 -0.00193
F26 0.00003 -0.00014 0.00117
F27 0.00016 -0.00026 -0.00005
F28 -0.00110 0.00111 -0.00091
F29 0.00010 -0.00196 0.00038
F30 -0.00078 -0.00011 0.00192
F31 0.00030 -0.00332 0.00130
F32 -0.00275 -0.00009 0.00415
F33 0.00075 0.00042 -0.00146
F34 0.00034 -0.00085 0.00122
F35 -0.00009 -0.00085 -0.00036
F36 0.00213 -0.00139 0.00458
Na1 -0.00017 0.00042 -0.00102
Na2 -0.00021 0.00093 0.00003
Na3 -0.00008 0.00006 -0.00060
Na4 0.00200 0.00457 0.01050
Si1 -0.00072 -0.00023 0.00429
Mn1 -0.00126 0.00064 0.00295
Se1 -0.00396 -0.00013 -0.00850
Pt1 -0.00092 0.00480 -0.00421
Pt2 0.00175 0.00067 -0.00142
Pb1 -0.00675 0.00385 0.00877
Pb2 0.00117 0.00016 -0.00319
Pb3 0.02497 -0.01554 0.02010
Pb4 -0.00081 -0.00301 -0.00227

F15 moved by -0.00404 -0.00022 -0.01444; energy -118109.166240
C1 -0.00586 -0.00738 0.00160
F1 0.00120 -0.00046 0.00031
F2 -0.00083 -0.00013 -0.00056
F3 0.00005 0.00010 -0.00085
F4 -0.00400 -0.00251 0.00177
F5 0.00069 0.00075 0.00041
F6 0.00001 0.00051 0.00033
F7 0.00177 0.00304 -0.00257
F8 0.00104 0.00049 -0.00018
F9 -0.00070 0.00007 0.00023
F10 0.00156 0.00026 -0.00130
F11 -0.00074 0.00225 -0.00042
F12 0.00038 -0.00076 -0.00362
F13 -0.00077 0.00209 -0.00327
F14 -0.00622 -0.00789 0.00062
F15 0.02354 -0.00440 0.04546
F16 -0.00053 0.00092 0.00016
F17 0.00379 -0.00082 0.00242
F18 -0.00003 0.00032 -0.00033
F19 -0.00021 0.00172 0.00216
F20 -0.00166 -0.00100 -0.00036
F21 0.00011 0.00280 -0.00638
F22 -0.00217 -0.00019 0.00512
F23 -0.00027 0.00264 -0.00067
F24 -0.00096 0.00003 -0.00219
F25 0.00056 0.00025 0.00029
F26 0.00003 0.00046 -0.00073
F27 0.00000 -0.00005 -0.00073
F28 0.00056 -0.00193 0.00094
F29 -0.00015 0.00209 -0.00031
F30 0.00092 0.00193 -0.00143
F31 -0.00003 0.00364 -0.00131
F32 0.00332 0.00313 -0.00299
F33 0.00048 0.00066 -0.00171
F34 0.00035 0.00013 -0.00112
F35 -0.00094 -0.00044 -0.00041
F36 -0.00232 0.00039 -0.00550
Na1 -0.00001 -0.00036 0.00080
Na2 0.00003 -0.00172 -0.00193
Na3 -0.00018 -0.00002 0.00090
Na4 -0.00224 -0.00569 -0.01293
Si1 0.00249 0.00423 -0.00246
Mn1 0.00177 0.00040 0.00130
Se1 0.00062 -0.00132 0.01087
Pt1 0.00055 -0.00678 0.00590
Pt2 -0.00076 -0.00221 0.00133
Pb1 0.00668 -0.00363 -0.00905
Pb2 0.00069 -0.00144 0.00197
Pb3 -0.02271 0.01507 -0.01967
Pb4 0.00103 0.00082 0.00008

F16 moved by 0.01500 -0.00003 0.00004; energy -118109.166196
C1 -0.00074 -0.00214 -0.00356
F1 0.00195 -0.00103 -0.00115
F2 -0.00308 0.00091 -0.00088
F3 0.01382 0.00012 0.00041
F4 -0.00119 -0.00054 0.00005
F5 0.00107 0.00053 0.00099
F6 -0.00031 -0.00012 0.00042
F7 -0.00041 0.00037 0.00037
F8 -0.00101 -0.00276 0.00286
F9 0.00244 -0.00223 0.00518
F10 0.00279 0.00192 -0.00136
F11 0.00074 -0.00049 0.00069
F12 0.00012 0.00065 -0.00040
F13 0.00056 0.00264 -0.00166
F14 -0.00230 0.00554 0.00463
F15 -0.00010 -0.00003 0.00042
F16 -0.05544 -0.02974 -0.04346
F17 -0.00138 0.00109 0.00115
F18 0.01989 0.00438 0.00569
F19 0.00516 -0.00125 -0.00250
F20 -0.00072 0.00455 0.00264
F21 -0.00015 0.00047 -0.00029
F22 -0.00119 -0.00007 0.00166
F23 0.00052 0.00035 0.00037
F24 -0.00005 0.00351 -0.00263
F25 0.00001 -0.00112 0.00205
F26 0.00068 0.00011 -0.00030
F27 -0.00038 0.00041 -0.00053
F28 -0.00002 -0.00044 0.00049
F29 -0.00144 -0.00022 -0.00315
F30 0.00009 -0.00059 0.00156
F31 -0.00027 -0.00018 -0.00075
F32 0.00007 0.00100 0.00077
F33 0.00169 -0.00015 0.00009
F34 0.00196 0.00310 -0.00081
F35 -0.00045 -0.00119 0.00012
F36 -0.00012 0.00209 -0.00255
Na1 -0.00373 0.00135 0.00205
Na2 0.00011 0.00002 -0.00166
Na3 -0.00078 0.00044 0.00012
Na4 -0.00086 -0.00093 -0.00126
Si1 0.00480 -0.00021 -0.00091
Mn1 -0.00242 0.00224 -0.00209
Se1 -0.00377 -0.00659 0.00517
Pt1 0.00325 -0.00157 0.00366
Pt2 -0.01302 -0.00113 0.00402
Pb1 0.00082 0.00059 -0.00142
Pb2 0.01972 0.00914 0.02157
Pb3 -0.00042 -0.00215 -0.00113
Pb4 0.01345 0.00939 0.00522

F16 moved by -0.01500 0.00003 -0.00004; energy -118109.166199
C1 -0.00319 -0.00563 0.00102
F1 -0.00212 0.00122 0.00120
F2 0.00183 -0.00029 0.00011
F3 -0.01376 0.00030 -0.00061
F4 -0.00049 -0.00251 -0.00266
F5 0.00103 0.00066 0.00009
F6 0.00081 0.00019 -0.00030
F7 0.00074 0.00089 -0.00055
F8 0.00165 0.00249 -0.00216
F9 -0.00307 0.00203 -0.00453
F10 0.00074 -0.00027 0.00045
F11 -0.00109 0.00062 -0.00007
F12 -0.00026 -0.00047 0.00049
F13 -0.00034 -0.00143 0.00106
F14 0.00238 -0.00550 -0.00385
F15 -0.00052 -0.00034 -0.00031
F16 0.05548 0.03193 0.04570
F17 -0.00072 0.00055 0.00004
F18 -0.02146 -0.00441 -0.00640
F19 -0.00540 0.00184 0.00245
F20 0.00346 -0.00468 -0.00205
F21 -0.00007 -0.00052 -0.00019
F22 0.00016 -0.00043 0.00006
F23 -0.00077 0.00110 -0.00001
F24 -0.00122 -0.00296 0.00229
F25 0.00185 0.00151 -0.00365
F26 -0.00061 0.00018 0.00077
F27 0.00054 -0.00072 -0.00025
F28 -0.00053 -0.00039 -0.00047
F29 0.00140 0.00032 0.00325
F30 0.00006 0.00244 -0.00108
F31 0.00053 0.00047 0.00070
F32 0.00060 0.00206 0.00029
F33 -0.00049 0.00124 -0.00328
F34 -0.00126 -0.00381 0.00093
F35 -0.00060 -0.00008 -0.00091
F36 -0.00013 -0.00304 0.00157
Na1 0.00356 -0.00132 -0.00232
Na2 -0.00029 -0.00082 -0.00022
Na3 0.00052 -0.00039 0.00017
Na4 0.00068 0.00065 0.00001
Si1 -0.00308 0.00420 0.00273
Mn1 0.00300 -0.00122 0.00635
Se1 0.00047 0.00508 -0.00284
Pt1 -0.00365 -0.00033 -0.00194
Pt2 0.01400 -0.00023 -0.00400
Pb1 -0.00089 -0.00030 0.00126
Pb2 -0.01791 -0.01013 -0.02216
Pb3 0.00147 0.00211 0.00140
Pb4 -0.01302 -0.01178 -0.00758

F16 moved by 0.00539 0.01400 0.00001; energy -118109.166000
C1 0.00095 -0.00964 0.00251
F1 0.00564 -0.00239 -0.00110
F2 -0.00219 0.00210 0.00103
F3 0.00808 -0.00377 -0.00334
F4 -0.00094 0.00067 0.00119
F5 -0.00026 0.00116 -0.00075
F6 0.00044 0.00002 0.00050
F7 -0.00115 0.00295 -0.00105
F8 -0.00210 -0.00224 -0.00311
F9 0.00439 -0.00395 0.00944
F10 0.00454 0.00372 -0.00250
F11 0.00140 -0.00110 0.00133
F12 0.00018 0.00149 -0.00084
F13 0.00039 0.00483 -0.00281
F14 -0.00510 0.01133 0.00805
F15 -0.00020 0.00082 0.00036
F16 -0.04850 -0.06958 -0.05656
F17 -0.00174 0.00163 0.00191
F18 0.00733 -0.00200 0.00036
F19 -0.00326 0.00070 0.00174
F20 -0.00123 0.00568 0.00323
F21 0.00009 0.00030 -0.00019
F22 -0.00144 0.00019 0.00251
F23 0.00040 -0.00037 0.00058
F24 0.00166 0.00554 -0.00489
F25 -0.00126 -0.00370 0.00546
F26 0.00068 -0.00045 -0.00006
F27 -0.00047 0.00147 -0.00038
F28 0.00009 -0.00107 0.00085
F29 -0.00178 -0.00292 -0.00096
F30 -0.00059 0.00299 -0.00178
F31 -0.00050 -0.00059 -0.00142
F32 0.00035 0.00372 0.00024
F33 0.00291 -0.00150 0.00284
F34 0.00653 0.00791 0.00027
F35 -0.00057 -0.00201 0.00049
F36 -0.00023 0.00619 -0.00555
Na1 0.00015 0.00162 0.00036
Na2 0.00025 0.00090 -0.00244
Na3 -0.00034 0.00032 0.00059
Na4 -0.00118 -0.00169 -0.00177
Si1 0.00521 -0.00363 -0.00405
Mn1 -0.00419 0.00486 -0.00721
Se1 -0.00759 -0.01486 0.00993
Pt1 0.00096 0.00027 0.00710
Pt2 -0.00378 0.00637 0.00626
Pb1 0.00174 -0.00086 -0.00341
Pb2 0.01492 0.01759 0.01868
Pb3 -0.00160 -0.00538 -0.00184
Pb4 0.02291 0.03640 0.02019

F16 moved by -0.00539 -0.01400 -0.00001; energy -118109.165956
C1 -0.00484 0.00190 -0.00508
F1 -0.00593 0.00264 0.00120
F2 0.00096 -0.00151 -0.00181
F3 -0.00857 0.00409 0.00307
F4 -0.00073 -0.00374 -0.00383
F5 0.00236 0.00001 0.00184
F6 0.00008 0.00005 -0.00038
F7 0.00145 -0.00165 0.00085
F8 0.00279 0.00198 0.00379
F9 -0.00503 0.00375 -0.00875
F10 -0.00098 -0.00207 0.00158
F11 -0.00172 0.00123 -0.00070
F12 -0.00030 -0.00133 0.00092
F13 -0.00014 -0.00367 0.00223
F14 0.00529 -0.01143 -0.00736
F15 -0.00043 -0.00119 -0.00025
F16 0.04901 0.07444 0.06033
F17 -0.00035 0.00001 -0.00074
F18 -0.00806 0.00219 -0.00077
F19 0.00312 0.00008 -0.00164
F20 0.00397 -0.00587 -0.00269
F21 -0.00032 -0.00032 -0.00028
F22 0.00042 -0.00069 -0.00081
F23 -0.00065 0.00180 -0.00019
F24 -0.00304 -0.00511 0.00461
F25 0.00314 0.00413 -0.00707
F26 -0.00063 0.00077 0.00052
F27 0.00064 -0.00179 -0.00040
F28 -0.00064 0.00026 -0.00084
F29 0.00173 0.00306 0.00097
F30 0.00071 -0.00117 0.00228
F31 0.00075 0.00088 0.00137
F32 0.00031 -0.00067 0.00082
F33 -0.00167 0.00258 -0.00608
F34 -0.00574 -0.00849 -0.00009
F35 -0.00047 0.00074 -0.00129
F36 -0.00002 -0.00722 0.00463
Na1 -0.00038 -0.00154 -0.00055
Na2 -0.00042 -0.00171 0.00055
Na3 0.00009 -0.00029 -0.00027
Na4 0.00101 0.00140 0.00053
Si1 -0.00352 0.00766 0.00592
Mn1 0.00472 -0.00383 0.01149
Se1 0.00419 0.01341 -0.00765
Pt1 -0.00138 -0.00224 -0.00540
Pt2 0.00484 -0.00799 -0.00648
Pb1 -0.00184 0.00113 0.00324
Pb2 -0.01245 -0.01840 -0.01844
Pb3 0.00267 0.00541 0.00214
Pb4 -0.02402 -0.04164 -0.02505

F16 moved by 0.00404 0.00022 0.01444; energy -118109.165789
C1 -0.00489 -0.00108 0.00032
F1 0.00465 -0.00212 -0.00091
F2 -0.00353 0.00245 0.00041
F3 0.00697 -0.00274 -0.00636
F4 -0.00126 0.00112 0.00229
F5 0.00168 0.00049 0.00069
F6 -0.00129 -0.00067 0.00196
F7 0.00150 -0.00147 -0.00009
F8 -0.00014 -0.00609 0.00499
F9 0.00536 -0.00475 0.01147
F10 0.00375 0.00308 -0.00275
F11 0.00160 -0.00119 0.00220
F12 0.00033 0.00054 -0.00190
F13 0.00130 0.00710 -0.00492
F14 -0.00485 0.00956 0.00823
F15 0.00001 0.00022 0.00122
F16 -0.05926 -0.05229 -0.09890
F17 -0.00189 0.00165 0.00263
F18 0.01041 0.00079 -0.00023
F19 -0.00330 0.00349 0.00262
F20 -0.00341 0.00954 0.00553
F21 0.00013 -0.00133 -0.00034
F22 -0.00187 0.00014 0.00344
F23 -0.00030 0.00047 0.00062
F24 -0.00166 -0.00090 -0.00508
F25 -0.00092 -0.00134 0.00876
F26 0.00064 0.00038 -0.00148
F27 -0.00084 0.00153 -0.00063
F28 0.00031 -0.00058 0.00178
F29 -0.00243 -0.00338 0.00351
F30 0.00079 0.00039 -0.00064
F31 -0.00075 -0.00073 0.00008
F32 0.00058 0.00083 0.00027
F33 0.00338 -0.00196 0.00453
F34 0.00260 0.00550 -0.00418
F35 -0.00031 -0.00157 0.00126
F36 -0.00040 0.00679 -0.00655
Na1 0.00014 0.00040 0.00243
Na2 0.00032 0.00039 -0.00399
Na3 -0.00103 0.00070 0.00087
Na4 -0.00174 -0.00183 -0.00273
Si1 0.00848 -0.00438 -0.00547
Mn1 -0.00482 0.00457 -0.01327
Se1 -0.00366 -0.01241 0.01479
Pt1 0.00513 0.00645 -0.00025
Pt2 -0.00222 0.00217 0.00669
Pb1 0.00198 -0.00040 -0.00646
Pb2 0.03241 0.02400 0.06159
Pb3 -0.00075 -0.00384 -0.00399
Pb4 0.01307 0.01235 0.01593

F16 moved by -0.00404 -0.00022 -0.01444; energy -118109.165774
C1 0.00099 -0.00664 -0.00296
F1 -0.00485 0.00235 0.00099
F2 0.00224 -0.00186 -0.00122
F3 -0.00752 0.00309 0.00600
F4 -0.00042 -0.00415 -0.00488
F5 0.00043 0.00069 0.00042
F6 0.00180 0.00073 -0.00184
F7 -0.00119 0.00277 -0.00009
F8 0.00085 0.00571 -0.00421
F9 -0.00597 0.00449 -0.01072
F10 -0.00021 -0.00144 0.00185
F11 -0.00189 0.00130 -0.00156
F12 -0.00045 -0.00038 0.00196
F13 -0.00102 -0.00582 0.00426
F14 0.00497 -0.00953 -0.00749
F15 -0.00063 -0.00059 -0.00110
F16 0.05719 0.05388 0.09747
F17 -0.00021 -0.00001 -0.00145
F18 -0.01124 -0.00069 -0.00013
F19 0.00314 -0.00276 -0.00252
F20 0.00605 -0.00954 -0.00488
F21 -0.00036 0.00129 -0.00015
F22 0.00082 -0.00064 -0.00171
F23 0.00005 0.00097 -0.00022
F24 0.00042 0.00158 0.00470
F25 0.00276 0.00168 -0.01038
F26 -0.00058 -0.00006 0.00194
F27 0.00099 -0.00183 -0.00016
F28 -0.00085 -0.00024 -0.00175
F29 0.00234 0.00349 -0.00341
F30 -0.00065 0.00140 0.00118
F31 0.00100 0.00102 -0.00014
F32 0.00008 0.00221 0.00080
F33 -0.00211 0.00301 -0.00773
F34 -0.00195 -0.00624 0.00422
F35 -0.00073 0.00028 -0.00204
F36 0.00014 -0.00782 0.00560
Na1 -0.00039 -0.00031 -0.00259
Na2 -0.00048 -0.00119 0.00208
Na3 0.00077 -0.00065 -0.00053
Na4 0.00154 0.00150 0.00147
Si1 -0.00665 0.00834 0.00729
Mn1 0.00529 -0.00351 0.01747
Se1 0.00038 0.01090 -0.01241
Pt1 -0.00551 -0.00837 0.00206
Pt2 0.00327 -0.00376 -0.00685
Pb1 -0.00208 0.00067 0.00625
Pb2 -0.02786 -0.02261 -0.05778
Pb3 0.00180 0.00382 0.00424
Pb4 -0.01353 -0.01651 -0.01937

F17 moved by 0.01500 -0.00003 0.00004; energy -118109.164296
C1 -0.00413 -0.00404 -0.00029
F1 0.00065 0.00022 0.00023
F2 0.00613 -0.01573 -0.01680
F3 0.00016 0.00013 -0.00058
F4 0.04978 0.02213 0.02499
F5 0.00147 0.00065 0.00075
F6 0.00186 0.00085 -0.00004
F7 0.00106 0.00044 -0.00054
F8 0.00012 -0.00061 0.00049
F9 0.00163 -0.00077 0.00064
F10 0.00160 0.00061 -0.00047
F11 -0.00101 0.00062 0.00003
F12 0.00007 0.00006 -0.00128
F13 0.00245 0.00037 0.00298
F14 -0.00251 -0.00229 0.00116
F15 0.00573 -0.00328 -0.00653
F16 -0.00046 0.00051 0.00054
F17 -0.31109 0.03828 0.02833
F18 -0.00025 -0.00008 -0.00028
F19 -0.00055 0.00054 0.00032
F20 0.00982 -0.00226 -0.00164
F21 0.00592 -0.00893 0.00413
F22 0.02847 -0.03641 0.01876
F23 -0.00049 0.00109 0.00032
F24 -0.00037 0.00009 0.00009
F25 0.00121 0.00044 -0.00117
F26 0.00015 0.00054 -0.00027
F27 0.02398 0.01628 -0.02805
F28 0.00294 0.00822 -0.00170
F29 0.00032 -0.00366 -0.00002
F30 0.00047 0.00109 -0.00026
F31 0.00065 -0.00043 -0.00032
F32 0.00071 0.00170 0.00030
F33 0.00082 0.00101 -0.00094
F34 0.00240 0.00068 -0.00061
F35 -0.00054 0.00134 0.00015
F36 0.00035 -0.00140 -0.00183
Na1 0.00153 -0.00008 -0.00054
Na2 0.00009 0.00228 -0.00167
Na3 0.00065 -0.00275 0.00000
Na4 0.01303 0.00163 -0.00146
Si1 0.15987 -0.01891 -0.03117
Mn1 -0.00163 -0.00522 0.00094
Se1 -0.00559 0.00004 0.00021
Pt1 -0.00227 0.00552 0.00114
Pt2 0.00055 -0.00103 0.00036
Pb1 -0.00603 -0.00416 -0.00358
Pb2 -0.00239 0.00247 0.00161
Pb3 0.01236 0.00221 0.01403
Pb4 0.00030 0.00005 -0.00053

F17 moved by -0.01500 0.00003 -0.00004; energy -118109.164418
C1 0.00023 -0.00373 -0.00227
F1 -0.00086 0.00002 -0.00014
F2 -0.00750 0.01627 0.01595
F3 -0.00065 0.00023 0.00026
F4 -0.04981 -0.02433 -0.02670
F5 0.00062 0.00053 0.00033
F6 -0.00136 -0.00078 0.00016
F7 -0.00074 0.00084 0.00036
F8 0.00055 0.00034 0.00020
F9 -0.00227 0.00056 0.00003
F10 0.00193 0.00104 -0.00045
F11 0.00067 -0.00048 0.00059
F12 -0.00020 0.00011 0.00128
F13 -0.00223 0.00085 -0.00366
F14 0.00256 0.00227 -0.00039
F15 -0.00644 0.00299 0.00684
F16 0.00020 0.00175 0.00207
F17 0.29096 -0.03278 -0.02220
F18 -0.00046 0.00017 -0.00014
F19 0.00039 0.00019 -0.00026
F20 -0.00711 0.00210 0.00220
F21 -0.00626 0.00908 -0.00473
F22 -0.02904 0.03499 -0.01662
F23 0.00024 0.00036 0.00005
F24 -0.00090 0.00050 -0.00045
F25 0.00065 -0.00004 -0.00045
F26 -0.00009 -0.00022 0.00071
F27 -0.02351 -0.01624 0.02663
F28 -0.00350 -0.00915 0.00174
F29 -0.00036 0.00382 0.00009
F30 -0.00032 0.00072 0.00075
F31 -0.00039 0.00072 0.00028
F32 -0.00004 0.00136 0.00077
F33 0.00041 0.00007 -0.00226
F34 -0.00170 -0.00138 0.00070
F35 -0.00051 -0.00264 -0.00094
F36 -0.00060 0.00038 0.00074
Na1 -0.00172 0.00012 0.00031
Na2 -0.00026 -0.00309 -0.00023
Na3 -0.00090 0.00281 0.00030
Na4 -0.01542 -0.00224 0.00019
Si1 -0.13972 0.01902 0.02751
Mn1 0.00218 0.00628 0.00333
Se1 0.00230 -0.00156 0.00227
Pt1 0.00187 -0.00746 0.00054
Pt2 0.00044 -0.00054 -0.00047
Pb1 0.00596 0.00437 0.00335
Pb2 0.00427 -0.00378 -0.00281
Pb3 -0.01150 -0.00214 -0.01371
Pb4 -0.00006 -0.00223 -0.00168

F17 moved by 0.00539 0.01400 0.00001; energy -118109.165913
C1 -0.00198 -0.00279 -0.00164
F1 0.00029 0.00077 0.00060
F2 -0.01530 0.00673 0.01379
F3 -0.00051 0.00064 0.00051
F4 0.04014 0.00663 0.01701
F5 0.00112 0.00039 0.00074
F6 0.00122 0.00082 -0.00002
F7 0.00021 0.00044 -0.00008
F8 0.00053 0.00072 0.00009
F9 -0.00049 0.00045 0.00042
F10 0.00132 0.00052 -0.00039
F11 -0.00090 0.00159 -0.00025
F12 0.00005 -0.00004 0.00064
F13 0.00212 -0.00096 0.00252
F14 -0.00161 -0.00102 0.00131
F15 0.00011 -0.00134 -0.00025
F16 0.00001 0.00162 0.00176
F17 -0.07659 -0.07107 0.01503
F18 -0.00023 0.00026 -0.00006
F19 -0.00016 0.00083 0.00046
F20 0.00282 -0.00379 0.00011
F21 -0.00288 0.00095 -0.00163
F22 -0.02557 0.00964 -0.00891
F23 -0.00010 0.00112 -0.00037
F24 -0.00057 0.00035 -0.00053
F25 0.00118 0.00075 -0.00157
F26 0.00006 0.00083 -0.00040
F27 0.02669 0.00646 -0.02702
F28 0.00407 0.00744 -0.00240
F29 -0.00026 0.00141 0.00006
F30 -0.00003 0.00063 0.00061
F31 0.00017 0.00058 -0.00019
F32 0.00027 0.00101 0.00054
F33 0.00084 0.00143 -0.00151
F34 0.00044 -0.00094 0.00013
F35 -0.00022 0.00272 0.00023
F36 0.00015 -0.00069 -0.00026
Na1 -0.00041 -0.00133 -0.00174
Na2 0.00011 -0.00196 -0.00032
Na3 -0.00039 -0.00306 0.00080
Na4 0.00771 0.00294 -0.00032
Si1 0.03633 0.04238 -0.00463
Mn1 -0.00052 -0.00699 0.00210
Se1 -0.00271 0.00190 -0.00088
Pt1 -0.00047 -0.00332 0.00165
Pt2 0.00046 -0.00236 -0.00012
Pb1 -0.00280 -0.00452 -0.00275
Pb2 0.00215 -0.00211 -0.00189
Pb3 0.00400 0.00536 -0.00003
Pb4 0.00013 -0.00198 -0.00098

F17 moved by -0.00539 -0.01400 -0.00001; energy -118109.165902
C1 -0.00190 -0.00499 -0.00092
F1 -0.00051 -0.00054 -0.00051
F2 0.01413 -0.00598 -0.01459
F3 0.00002 -0.00029 -0.00082
F4 -0.04094 -0.00970 -0.01922
F5 0.00097 0.00080 0.00034
F6 -0.00072 -0.00075 0.00014
F7 0.00009 0.00084 -0.00010
F8 0.00013 -0.00099 0.00061
F9 -0.00016 -0.00065 0.00024
F10 0.00222 0.00113 -0.00052
F11 0.00057 -0.00146 0.00087
F12 -0.00018 0.00021 -0.00059
F13 -0.00190 0.00219 -0.00317
F14 0.00171 0.00104 -0.00054
F15 -0.00073 0.00098 0.00038
F16 -0.00026 0.00065 0.00086
F17 0.07383 0.07282 -0.01347
F18 -0.00048 -0.00018 -0.00036
F19 0.00000 -0.00010 -0.00039
F20 -0.00016 0.00364 0.00048
F21 0.00264 -0.00101 0.00114
F22 0.02466 -0.00988 0.01062
F23 -0.00014 0.00032 0.00075
F24 -0.00070 0.00024 0.00019
F25 0.00068 -0.00035 -0.00005
F26 0.00000 -0.00051 0.00085
F27 -0.02607 -0.00681 0.02563
F28 -0.00478 -0.00849 0.00251
F29 0.00022 -0.00128 0.00000
F30 0.00018 0.00118 -0.00012
F31 0.00008 -0.00029 0.00014
F32 0.00039 0.00205 0.00052
F33 0.00039 -0.00036 -0.00169
F34 0.00026 0.00023 -0.00003
F35 -0.00082 -0.00401 -0.00102
F36 -0.00040 -0.00031 -0.00074
Na1 0.00022 0.00138 0.00153
Na2 -0.00028 0.00113 -0.00157
Na3 0.00012 0.00311 -0.00048
Na4 -0.00824 -0.00315 -0.00092
Si1 -0.03483 -0.03871 0.00646
Mn1 0.00109 0.00809 0.00219
Se1 -0.00059 -0.00341 0.00326
Pt1 0.00010 0.00142 0.00005
Pt2 0.00053 0.00081 0.00000
Pb1 0.00272 0.00479 0.00256
Pb2 -0.00025 0.00078 0.00065
Pb3 -0.00302 -0.00537 0.00007
Pb4 0.00011 -0.00022 -0.00125

F17 moved by 0.00404 0.00022 0.01444; energy -118109.165786
C1 -0.00127 -0.00388 -0.00642
F1 0.00001 0.00085 0.00091
F2 -0.02147 0.02164 0.01517
F3 -0.00091 0.00088 0.00140
F4 0.03385 0.01126 0.00290
F5 0.00202 0.00060 0.00201
F6 0.00053 0.00011 -0.00153
F7 -0.00098 0.00083 0.00095
F8 0.00064 -0.00023 0.00036
F9 -0.00017 -0.00021 -0.00038
F10 0.00248 0.00115 0.00077
F11 -0.00071 0.00084 -0.00041
F12 0.00007 0.00082 0.00655
F13 0.00441 -0.00186 0.00538
F14 0.00301 0.00502 0.00060
F15 -0.00385 0.00087 -0.00217
F16 0.00032 0.00214 0.00300
F17 -0.05729 0.01422 -0.09942
F18 -0.00024 0.00037 0.00034
F19 0.00015 0.00082 0.00064
F20 0.00005 0.00034 -0.00308
F21 0.00477 -0.00561 0.00165
F22 0.02228 -0.02355 0.00020
F23 0.00010 -0.00092 0.00135
F24 -0.00068 0.00017 0.00058
F25 0.00107 0.00021 -0.00145
F26 -0.00003 -0.00071 0.00159
F27 -0.02718 -0.01434 0.01260
F28 -0.00063 -0.00059 -0.00152
F29 -0.00017 -0.00065 -0.00027
F30 -0.00055 0.00024 0.00245
F31 0.00051 0.00031 -0.00123
F32 0.00027 0.00163 0.00121
F33 0.00092 0.00099 -0.00299
F34 -0.00053 -0.00088 0.00141
F35 -0.00072 -0.00038 -0.00118
F36 0.00035 0.00143 0.01033
Na1 -0.00131 -0.00227 -0.00216
Na2 -0.00009 0.00079 -0.00037
Na3 0.00031 0.00241 0.00023
Na4 0.00271 0.00094 0.00194
Si1 0.03848 -0.00209 0.04446
Mn1 0.00021 -0.00020 0.00476
Se1 -0.00512 0.00249 -0.01303
Pt1 -0.00082 0.00202 0.00210
Pt2 0.00026 -0.00033 -0.00334
Pb1 -0.00238 -0.00431 0.00085
Pb2 0.00411 -0.00329 -0.00259
Pb3 0.00301 -0.00673 0.01857
Pb4 0.00019 -0.00334 -0.00371

F17 moved by -0.00404 -0.00022 -0.01444; energy -118109.165786
C1 -0.00258 -0.00392 0.00386
F1 -0.00024 -0.00062 -0.00083
F2 0.02049 -0.02126 -0.01594
F3 0.00042 -0.00053 -0.00170
F4 -0.03494 -0.01410 -0.00568
F5 0.00007 0.00058 -0.00094
F6 -0.00004 -0.00004 0.00165
F7 0.00126 0.00045 -0.00112
F8 0.00003 -0.00004 0.00035
F9 -0.00047 0.00001 0.00106
F10 0.00107 0.00051 -0.00167
F11 0.00036 -0.00071 0.00103
F12 -0.00019 -0.00064 -0.00637
F13 -0.00422 0.00303 -0.00601
F14 -0.00284 -0.00494 0.00012
F15 0.00319 -0.00123 0.00224
F16 -0.00057 0.00013 -0.00036
F17 0.05467 -0.01267 0.09899
F18 -0.00047 -0.00028 -0.00076
F19 -0.00031 -0.00010 -0.00058
F20 0.00259 -0.00046 0.00369
F21 -0.00509 0.00568 -0.00213
F22 -0.02315 0.02280 0.00122
F23 -0.00034 0.00234 -0.00097
F24 -0.00059 0.00043 -0.00091
F25 0.00080 0.00019 -0.00020
F26 0.00009 0.00102 -0.00113
F27 0.02755 0.01413 -0.01321
F28 0.00011 -0.00021 0.00152
F29 0.00013 0.00079 0.00034
F30 0.00069 0.00158 -0.00194
F31 -0.00025 -0.00002 0.00118
F32 0.00039 0.00144 -0.00015
F33 0.00031 0.00009 -0.00020
F34 0.00120 0.00015 -0.00128
F35 -0.00033 -0.00089 0.00039
F36 -0.00061 -0.00234 -0.01110
Na1 0.00111 0.00233 0.00191
Na2 -0.00008 -0.00163 -0.00150
Na3 -0.00057 -0.00233 0.00006
Na4 -0.00294 -0.00123 -0.00311
Si1 -0.03704 0.00613 -0.04280
Mn1 0.00034 0.00121 -0.00048
Se1 0.00181 -0.00399 0.01522
Pt1 0.00043 -0.00393 -0.00043
Pt2 0.00073 -0.00121 0.00322
Pb1 0.00233 0.00461 -0.00098
Pb2 -0.00221 0.00197 0.00131
Pb3 -0.00211 0.00669 -0.01636
Pb4 0.00004 0.00111 0.00149

F18 moved by 0.01500 -0.00003 0.00004; energy -118109.164505
C1 -0.00295 -0.00831 0.00174
F1 -0.00557 -0.00065 0.00040
F2 -0.00024 0.00056 0.00012
F3 0.00903 0.00035 -0.00248
F4 -0.00019 -0.00095 -0.00104
F5 0.00078 0.00100 -0.00007
F6 -0.00002 -0.00021 0.00089
F7 0.00029 0.00123 -0.00036
F8 0.00066 -0.00028 0.00043
F9 -0.00011 -0.00026 0.00049
F10 0.00173 0.00006 -0.00008
F11 0.00079 -0.00034 0.00136
F12 0.00005 -0.00040 -0.00029
F13 0.00022 0.00022 -0.00025
F14 0.00251 -0.00407 -0.00356
F15 -0.00109 0.00048 -0.00008
F16 0.02098 0.00146 0.00691
F17 -0.00094 0.00091 0.00068
F18 -0.27811 -0.09056 -0.06243
F19 0.02963 0.02156 0.01408
F20 0.00128 0.00010 0.00046
F21 -0.00009 -0.00026 -0.00009
F22 -0.00055 -0.00035 0.00115
F23 -0.00059 -0.00117 0.00184
F24 -0.00069 -0.00089 0.00138
F25 0.00221 0.00039 -0.00220
F26 -0.00278 0.00041 -0.00200
F27 0.00011 0.00018 -0.00043
F28 -0.00009 -0.00050 0.00002
F29 0.00046 -0.00015 0.00078
F30 0.00093 0.00481 -0.00126
F31 0.00009 0.00020 0.00114
F32 0.00073 0.00325 0.00014
F33 0.00078 0.00036 -0.00215
F34 0.00056 -0.00041 0.00014
F35 -0.00030 -0.00082 -0.00044
F36 -0.00054 -0.00136 -0.00026
Na1 0.00246 -0.00154 -0.00347
Na2 0.00076 -0.00016 -0.00162
Na3 -0.00021 -0.00013 0.00103
Na4 -0.00007 -0.00024 -0.00076
Si1 0.00071 0.00128 0.00010
Mn1 -0.00174 0.00128 0.00259
Se1 -0.00160 0.00080 0.00088
Pt1 -0.00053 -0.00022 -0.00171
Pt2 0.23304 0.07602 0.04869
Pb1 -0.00033 -0.00368 -0.00481
Pb2 -0.00293 -0.00100 -0.00223
Pb3 0.00114 0.00099 0.00070
Pb4 -0.00968 0.00100 0.00590

F18 moved by -0.01500 0.00003 -0.00004; energy -118109.164428
C1 -0.00089 0.00058 -0.00435
F1 0.00559 0.00099 -0.00026
F2 -0.00102 0.00003 -0.00091
F3 -0.00987 -0.00002 0.00226
F4 -0.00149 -0.00212 -0.00158
F5 0.00131 0.00018 0.00116
F6 0.00053 0.00028 -0.00079
F7 0.00000 0.00005 0.00019
F8 0.00001 0.00001 0.00028
F9 -0.00053 0.00005 0.00018
F10 0.00179 0.00156 -0.00082
F11 -0.00113 0.00048 -0.00076
F12 -0.00017 0.00055 0.00036
F13 0.00004 0.00096 -0.00035
F14 -0.00242 0.00400 0.00426
F15 0.00048 -0.00086 0.00019
F16 -0.02036 0.00088 -0.00400
F17 -0.00115 0.00072 0.00049
F18 0.29487 0.10006 0.06799
F19 -0.03052 -0.02158 -0.01448
F20 0.00144 -0.00025 0.00012
F21 -0.00014 0.00022 -0.00039
F22 -0.00048 -0.00016 0.00056
F23 0.00048 0.00266 -0.00142
F24 -0.00059 0.00149 -0.00172
F25 -0.00035 0.00002 0.00054
F26 0.00304 0.00001 0.00254
F27 0.00005 -0.00050 -0.00035
F28 -0.00046 -0.00032 -0.00001
F29 -0.00052 0.00027 -0.00073
F30 -0.00084 -0.00300 0.00179
F31 0.00017 0.00010 -0.00119
F32 -0.00007 -0.00022 0.00093
F33 0.00046 0.00072 -0.00108
F34 0.00014 -0.00031 -0.00003
F35 -0.00075 -0.00044 -0.00035
F36 0.00029 0.00035 -0.00068
Na1 -0.00259 0.00162 0.00330
Na2 -0.00095 -0.00065 -0.00029
Na3 -0.00006 0.00016 -0.00071
Na4 -0.00011 -0.00005 -0.00048
Si1 0.00103 0.00275 0.00175
Mn1 0.00229 -0.00028 0.00174
Se1 -0.00172 -0.00223 0.00143
Pt1 0.00016 -0.00168 0.00343
Pt2 -0.25042 -0.08618 -0.05476
Pb1 0.00019 0.00401 0.00473
Pb2 0.00480 -0.00032 0.00099
Pb3 -0.00007 -0.00098 -0.00043
Pb4 0.01052 -0.00355 -0.00830

F18 moved by 0.00539 0.01400 0.00001; energy -118109.165182
C1 -0.00606 -0.01159 0.00602
F1 0.00080 -0.00024 -0.00096
F2 0.00010 0.00111 0.00080
F3 -0.00475 -0.00390 -0.00217
F4 -0.00035 -0.00051 -0.00055
F5 0.00086 0.00160 -0.00071
F6 0.00013 -0.00014 0.00072
F7 0.00128 0.00111 -0.00104
F8 0.00029 -0.00064 0.00038
F9 0.00028 -0.00048 0.00072
F10 0.00241 0.00207 -0.00087
F11 0.00021 -0.00044 0.00105
F12 -0.00064 0.00126 0.00047
F13 -0.00081 0.00180 -0.00048
F14 0.00083 0.00308 0.00197
F15 -0.00098 0.00066 -0.00016
F16 0.01144 -0.00248 0.00292
F17 -0.00113 0.00112 0.00097
F18 -0.18707 -0.13123 -0.06156
F19 0.02332 -0.00110 0.01048
F20 0.00144 0.00030 0.00061
F21 -0.00006 -0.00011 -0.00013
F22 -0.00060 -0.00008 0.00118
F23 -0.00727 -0.00480 -0.00031
F24 -0.00125 0.00101 -0.00186
F25 0.00184 -0.00131 0.00028
F26 0.00269 0.00010 0.00194
F27 0.00014 0.00045 -0.00027
F28 -0.00025 -0.00092 0.00009
F29 0.00044 -0.00096 0.00082
F30 0.00444 0.01073 -0.00328
F31 -0.00011 -0.00011 0.00004
F32 0.00126 0.00493 -0.00046
F33 0.00028 0.00010 -0.00038
F34 0.00105 0.00024 0.00036
F35 -0.00044 -0.00101 -0.00014
F36 -0.00031 0.00083 -0.00158
Na1 0.00038 0.00167 -0.00076
Na2 0.00049 0.00036 -0.00081
Na3 -0.00018 0.00001 0.00063
Na4 -0.00010 -0.00041 -0.00092
Si1 0.00052 -0.00003 -0.00094
Mn1 -0.00058 0.00195 0.00025
Se1 -0.00150 -0.00521 0.00192
Pt1 0.00010 0.00062 0.00095
Pt2 0.17161 0.12110 0.04581
Pb1 0.00116 -0.00316 -0.00418
Pb2 -0.00089 -0.00004 -0.00260
Pb3 0.00009 -0.00182 0.00044
Pb4 -0.01457 0.01459 0.00529

F18 moved by -0.00539 -0.01400 -0.00001; energy -118109.165151
C1 0.00211 0.00373 -0.00845
F1 -0.00103 0.00047 0.00105
F2 -0.00134 -0.00051 -0.00156
F3 0.00452 0.00427 0.00185
F4 -0.00133 -0.00254 -0.00206
F5 0.00122 -0.00040 0.00177
F6 0.00037 0.00020 -0.00060
F7 -0.00095 0.00017 0.00085
F8 0.00038 0.00036 0.00033
F9 -0.00091 0.00027 -0.00005
F10 0.00112 -0.00041 -0.00005
F11 -0.00056 0.00058 -0.00043
F12 0.00051 -0.00107 -0.00038
F13 0.00104 -0.00058 -0.00013
F14 -0.00075 -0.00303 -0.00118
F15 0.00036 -0.00102 0.00027
F16 -0.01159 0.00466 -0.00026
F17 -0.00097 0.00052 0.00021
F18 0.19694 0.13436 0.06475
F19 -0.02425 0.00182 -0.01074
F20 0.00129 -0.00044 -0.00002
F21 -0.00017 0.00007 -0.00034
F22 -0.00043 -0.00043 0.00053
F23 0.00717 0.00627 0.00071
F24 -0.00001 -0.00041 0.00151
F25 0.00002 0.00171 -0.00192
F26 -0.00280 0.00014 -0.00151
F27 0.00002 -0.00076 -0.00051
F28 -0.00030 0.00009 -0.00008
F29 -0.00049 0.00107 -0.00076
F30 -0.00414 -0.00847 0.00373
F31 0.00036 0.00040 -0.00010
F32 -0.00057 -0.00181 0.00151
F33 0.00095 0.00098 -0.00282
F34 -0.00034 -0.00095 -0.00026
F35 -0.00061 -0.00025 -0.00065
F36 0.00006 -0.00180 0.00061
Na1 -0.00058 -0.00155 0.00066
Na2 -0.00067 -0.00115 -0.00110
Na3 -0.00008 0.00002 -0.00032
Na4 -0.00008 0.00012 -0.00032
Si1 0.00121 0.00403 0.00276
Mn1 0.00113 -0.00093 0.00403
Se1 -0.00181 0.00368 0.00042
Pt1 -0.00046 -0.00251 0.00076
Pt2 -0.18129 -0.12598 -0.04931
Pb1 -0.00125 0.00345 0.00404
Pb2 0.00273 -0.00124 0.00138
Pb3 0.00096 0.00179 -0.00016
Pb4 0.01526 -0.01692 -0.00768

F18 moved by 0.00404 0.00022 0.01444; energy -118109.165682
C1 -0.00267 -0.00579 0.00343
F1 0.00383 0.00062 -0.00033
F2 0.00015 0.00136 0.00084
F3 -0.01029 -0.00377 -0.00414
F4 -0.00044 -0.00083 -0.00050
F5 0.00053 0.00062 -0.00046
F6 0.00003 -0.00028 0.00106
F7 0.00058 0.00074 -0.00071
F8 0.00035 -0.00040 0.00043
F9 0.00000 -0.00029 0.00106
F10 0.00236 0.00148 -0.00098
F11 0.00034 -0.00024 0.00129
F12 -0.00016 0.00037 -0.00034
F13 -0.00072 0.00181 -0.00080
F14 0.00084 0.00082 0.00093
F15 -0.00068 0.00021 0.00017
F16 0.01144 -0.00052 0.00109
F17 -0.00109 0.00103 0.00119
F18 -0.13881 -0.06717 -0.08859
F19 0.01992 0.01127 -0.00812
F20 0.00141 0.00026 0.00075
F21 0.00001 -0.00073 -0.00010
F22 -0.00050 -0.00036 0.00166
F23 0.00482 0.00304 0.00089
F24 0.00106 -0.00207 -0.00009
F25 0.00069 0.00019 0.00053
F26 -0.00592 -0.00038 -0.00375
F27 0.00012 0.00017 -0.00017
F28 -0.00025 -0.00056 0.00038
F29 0.00129 -0.00099 0.00160
F30 0.00114 0.00337 -0.00264
F31 -0.00001 0.00015 0.00114
F32 0.00063 0.00271 -0.00009
F33 -0.00016 0.00023 0.00068
F34 0.00068 0.00012 -0.00008
F35 -0.00044 -0.00077 0.00005
F36 -0.00028 0.00041 -0.00165
Na1 -0.00081 0.00227 0.00638
Na2 -0.00020 -0.00026 -0.00260
Na3 0.00026 0.00052 0.00002
Na4 -0.00004 -0.00024 -0.00115
Si1 0.00051 0.00054 -0.00159
Mn1 0.00000 0.00128 -0.00184
Se1 -0.00168 -0.00277 0.00342
Pt1 -0.00096 0.00136 -0.00204
Pt2 0.12222 0.04951 0.09277
Pb1 0.00039 -0.00215 -0.00409
Pb2 -0.00085 -0.00133 -0.00219
Pb3 0.00021 -0.00047 -0.00008
Pb4 -0.00887 0.00594 0.00736

F18 moved by -0.00404 -0.00022 -0.01444; energy -118109.165685
C1 -0.00123 -0.00199 -0.00596
F1 -0.00419 -0.00051 0.00034
F2 -0.00138 -0.00075 -0.00160
F3 0.00986 0.00421 0.00380
F4 -0.00124 -0.00221 -0.00211
F5 0.00156 0.00057 0.00154
F6 0.00047 0.00034 -0.00093
F7 -0.00027 0.00054 0.00053
F8 0.00032 0.00012 0.00027
F9 -0.00063 0.00009 -0.00039
F10 0.00118 0.00018 0.00005
F11 -0.00069 0.00036 -0.00066
F12 0.00003 -0.00020 0.00041
F13 0.00095 -0.00058 0.00018
F14 -0.00074 -0.00075 -0.00012
F15 0.00006 -0.00058 -0.00006
F16 -0.01146 0.00277 0.00147
F17 -0.00101 0.00061 0.00000
F18 0.14363 0.06933 0.08780
F19 -0.02052 -0.01080 0.00842
F20 0.00132 -0.00040 -0.00016
F21 -0.00024 0.00066 -0.00037
F22 -0.00053 -0.00014 0.00006
F23 -0.00536 -0.00164 -0.00061
F24 -0.00230 0.00260 -0.00024
F25 0.00118 0.00020 -0.00213
F26 0.00603 0.00066 0.00418
F27 0.00005 -0.00048 -0.00061
F28 -0.00030 -0.00027 -0.00037
F29 -0.00130 0.00108 -0.00150
F30 -0.00101 -0.00157 0.00310
F31 0.00026 0.00014 -0.00118
F32 0.00004 0.00036 0.00115
F33 0.00137 0.00085 -0.00384
F34 0.00003 -0.00083 0.00018
F35 -0.00060 -0.00050 -0.00083
F36 0.00003 -0.00138 0.00067
Na1 0.00046 -0.00180 -0.00586
Na2 0.00003 -0.00054 0.00070
Na3 -0.00051 -0.00047 0.00029
Na4 -0.00014 -0.00005 -0.00010
Si1 0.00121 0.00344 0.00339
Mn1 0.00056 -0.00025 0.00606
Se1 -0.00164 0.00125 -0.00104
Pt1 0.00056 -0.00320 0.00370
Pt2 -0.12612 -0.05325 -0.09337
Pb1 -0.00044 0.00244 0.00389
Pb2 0.00269 0.00002 0.00097
Pb3 0.00083 0.00043 0.00034
Pb4 0.00911 -0.00808 -0.00949

F19 moved by 0.01500 -0.00003 0.00004; energy -118109.164746
C1 -0.00371 -0.00579 0.00095
F1 0.01129 0.00096 0.00119
F2 -0.00063 0.00078 0.00011
F3 -0.00584 0.00097 0.00249
F4 -0.00178 -0.00215 -0.00154
F5 0.00111 0.00092 0.00019
F6 0.00069 0.00033 -0.00055
F7 0.00085 0.00059 -0.00051
F8 0.00020 -0.00039 0.00029
F9 0.00051 -0.00046 0.00113
F10 0.00256 0.00186 -0.00097
F11 -0.00156 0.00016 0.00033
F12 -0.00052 0.00124 0.00035
F13 -0.00051 0.00179 -0.00064
F14 0.00321 0.00556 0.00341
F15 -0.00014 -0.00001 0.00011
F16 0.00517 -0.00428 -0.00338
F17 -0.00151 0.00091 0.00096
F18 0.02997 0.01435 0.01236
F19 -0.25104 -0.08443 -0.05425
F20 0.00159 0.00010 0.00042
F21 -0.00004 -0.00015 -0.00030
F22 -0.00062 -0.00008 0.00087
F23 -0.00283 0.00191 -0.00313
F24 -0.00062 0.00031 -0.00479
F25 0.00391 -0.00315 0.00552
F26 0.00161 -0.00162 0.00268
F27 0.00003 -0.00015 -0.00019
F28 -0.00051 -0.00098 0.00024
F29 0.00013 -0.00075 0.00051
F30 0.00081 0.00208 -0.00094
F31 -0.00012 -0.00021 -0.00110
F32 0.00060 0.00232 0.00020
F33 -0.00001 0.00046 0.00092
F34 0.00094 0.00042 0.00000
F35 -0.00082 -0.00028 0.00015
F36 -0.00014 0.00258 -0.00210
Na1 0.00025 -0.00146 -0.00350
Na2 -0.00050 -0.00007 0.00038
Na3 0.00034 0.00016 -0.00102
Na4 -0.00022 -0.00009 -0.00080
Si1 0.00110 0.00146 0.00031
Mn1 0.00185 0.00140 -0.00411
Se1 -0.00171 -0.00505 0.00320
Pt1 -0.00029 0.00042 0.00227
Pt2 0.19004 0.06286 0.04114
Pb1 0.00599 -0.00198 -0.00319
Pb2 0.00239 -0.00020 -0.00091
Pb3 -0.00029 -0.00297 -0.00081
Pb4 0.00887 0.00983 0.00599

F19 moved by -0.01500 0.00003 -0.00004; energy -118109.164809
C1 -0.00020 -0.00209 -0.00346
F1 -0.01131 -0.00065 -0.00119
F2 -0.00061 -0.00017 -0.00087
F3 0.00519 -0.00065 -0.00278
F4 0.00015 -0.00086 -0.00105
F5 0.00099 0.00027 0.00088
F6 -0.00020 -0.00028 0.00075
F7 -0.00054 0.00071 0.00033
F8 0.00046 0.00012 0.00041
F9 -0.00114 0.00025 -0.00047
F10 0.00100 -0.00021 0.00006
F11 0.00127 -0.00006 0.00036
F12 0.00039 -0.00107 -0.00028
F13 0.00076 -0.00059 0.00004
F14 -0.00315 -0.00571 -0.00274
F15 -0.00056 -0.00031 -0.00002
F16 -0.00538 0.00662 0.00609
F17 -0.00057 0.00073 0.00022
F18 -0.03016 -0.01351 -0.01229
F19 0.23885 0.07716 0.04899
F20 0.00114 -0.00023 0.00017
F21 -0.00019 0.00009 -0.00017
F22 -0.00041 -0.00042 0.00084
F23 0.00241 -0.00056 0.00343
F24 -0.00062 0.00027 0.00456
F25 -0.00209 0.00365 -0.00732
F26 -0.00168 0.00189 -0.00224
F27 0.00013 -0.00016 -0.00058
F28 -0.00003 0.00016 -0.00023
F29 -0.00016 0.00086 -0.00043
F30 -0.00065 -0.00023 0.00140
F31 0.00036 0.00049 0.00111
F32 0.00008 0.00078 0.00085
F33 0.00124 0.00062 -0.00413
F34 -0.00024 -0.00113 0.00011
F35 -0.00021 -0.00100 -0.00094
F36 -0.00010 -0.00364 0.00116
Na1 -0.00040 0.00149 0.00323
Na2 0.00036 -0.00073 -0.00228
Na3 -0.00060 -0.00012 0.00134
Na4 0.00005 -0.00020 -0.00045
Si1 0.00062 0.00251 0.00148
Mn1 -0.00142 -0.00035 0.00842
Se1 -0.00164 0.00359 -0.00091
Pt1 -0.00009 -0.00230 -0.00068
Pt2 -0.17480 -0.05682 -0.03633
Pb1 -0.00607 0.00211 0.00275
Pb2 -0.00054 -0.00110 -0.00034
Pb3 0.00137 0.00297 0.00113
Pb4 -0.01106 -0.01214 -0.00795

F19 moved by 0.00539 0.01400 0.00001; energy -118109.165431
C1 -0.00309 -0.00899 0.00092
F1 0.00033 -0.00422 -0.00236
F2 -0.00066 0.00121 0.00040
F3 -0.00212 0.00071 0.00041
F4 0.00068 0.00069 0.00042
F5 0.00103 0.00136 0.00011
F6 -0.00016 -0.00107 0.00346
F7 0.00015 0.00143 -0.00026
F8 -0.00052 -0.00097 0.00074
F9 0.00026 -0.00045 0.00084
F10 0.00349 0.00207 -0.00113
F11 -0.00035 -0.00119 -0.00095
F12 -0.00032 0.00123 0.00024
F13 -0.00032 0.00192 -0.00061
F14 0.00574 0.00478 0.00277
F15 -0.00297 0.00146 -0.00050
F16 0.00035 0.00003 0.00303
F17 -0.00105 0.00125 0.00111
F18 0.03090 -0.00425 0.00959
F19 -0.16857 -0.10572 -0.05053
F20 0.00124 0.00085 0.00091
F21 -0.00006 -0.00041 -0.00003
F22 -0.00059 0.00070 0.00090
F23 0.00113 0.00160 0.00009
F24 -0.00055 -0.00001 -0.00160
F25 -0.00008 -0.00101 -0.00080
F26 -0.00502 -0.00605 0.00082
F27 0.00011 0.00006 0.00010
F28 -0.00034 -0.00044 0.00002
F29 0.00006 -0.00113 0.00077
F30 0.00079 0.00243 -0.00125
F31 -0.00102 -0.00092 0.00024
F32 0.00084 0.00369 0.00037
F33 0.00040 0.00029 -0.00013
F34 0.00118 0.00099 0.00003
F35 -0.00029 -0.00167 -0.00004
F36 -0.00024 0.00082 -0.00168
Na1 0.00017 -0.00158 -0.00329
Na2 -0.00033 0.00002 0.00046
Na3 0.00006 0.00061 -0.00090
Na4 -0.00004 -0.00074 -0.00113
Si1 0.00071 -0.00085 -0.00159
Mn1 0.00028 0.00215 0.00097
Se1 -0.00316 -0.00510 0.00247
Pt1 0.00120 0.00159 -0.00060
Pt2 0.13815 0.10325 0.03813
Pb1 0.00326 0.00197 -0.00452
Pb2 0.00144 -0.00182 -0.00380
Pb3 -0.00015 -0.00346 0.00029
Pb4 -0.00194 0.01292 0.00707

F19 moved by -0.00539 -0.01400 -0.00001; energy -118109.165457
C1 -0.00082 0.00120 -0.00345
F1 -0.00078 0.00436 0.00238
F2 -0.00058 -0.00061 -0.00117
F3 0.00158 -0.00037 -0.00076
F4 -0.00235 -0.00374 -0.00303
F5 0.00106 -0.00018 0.00097
F6 0.00066 0.00115 -0.00335
F7 0.00016 -0.00016 0.00008
F8 0.00119 0.00070 -0.00004
F9 -0.00089 0.00025 -0.00016
F10 0.00002 -0.00044 0.00023
F11 0.00001 0.00132 0.00159
F12 0.00019 -0.00106 -0.00016
F13 0.00057 -0.00072 0.00001
F14 -0.00584 -0.00498 -0.00216
F15 0.00234 -0.00182 0.00061
F16 -0.00055 0.00222 -0.00041
F17 -0.00104 0.00038 0.00006
F18 -0.03092 0.00417 -0.00972
F19 0.15847 0.10268 0.04706
F20 0.00149 -0.00099 -0.00033
F21 -0.00017 0.00037 -0.00045
F22 -0.00044 -0.00120 0.00081
F23 -0.00133 -0.00016 0.00033
F24 -0.00072 0.00060 0.00124
F25 0.00201 0.00137 -0.00078
F26 0.00486 0.00628 -0.00041
F27 0.00006 -0.00037 -0.00088
F28 -0.00021 -0.00040 0.00000
F29 -0.00009 0.00125 -0.00070
F30 -0.00065 -0.00061 0.00174
F31 0.00128 0.00122 -0.00029
F32 -0.00017 -0.00064 0.00069
F33 0.00082 0.00078 -0.00305
F34 -0.00049 -0.00172 0.00008
F35 -0.00075 0.00042 -0.00075
F36 -0.00001 -0.00179 0.00072
Na1 -0.00034 0.00162 0.00303
Na2 0.00016 -0.00082 -0.00235
Na3 -0.00032 -0.00058 0.00122
Na4 -0.00013 0.00046 -0.00012
Si1 0.00101 0.00485 0.00341
Mn1 0.00025 -0.00111 0.00324
Se1 -0.00012 0.00361 -0.00014
Pt1 -0.00159 -0.00349 0.00229
Pt2 -0.12709 -0.10032 -0.03471
Pb1 -0.00336 -0.00181 0.00426
Pb2 0.00043 0.00055 0.00260
Pb3 0.00123 0.00347 0.00000
Pb4 0.00187 -0.01513 -0.00926

F19 moved by 0.00404 0.00022 0.01444; energy -118109.165804
C1 -0.00270 -0.00602 0.00199
F1 -0.00508 -0.00487 -0.00470
F2 -0.00065 0.00108 0.00057
F3 -0.00006 -0.00004 0.00025
F4 0.00171 0.00152 0.00123
F5 0.00070 0.00098 -0.00035
F6 -0.00067 -0.00127 0.00411
F7 0.00053 0.00079 -0.00061
F8 -0.00112 -0.00073 0.00149
F9 0.00100 -0.00065 0.00153
F10 0.00134 0.00065 -0.00045
F11 0.00066 -0.00216 0.00513
F12 -0.00032 0.00050 -0.00023
F13 -0.00008 0.00123 -0.00011
F14 0.00427 0.00277 0.00060
F15 -0.00466 0.00220 -0.00086
F16 -0.00113 0.00235 0.00326
F17 -0.00089 0.00118 0.00122
F18 0.02204 0.00936 -0.00917
F19 -0.11931 -0.05501 -0.07817
F20 0.00118 0.00080 0.00121
F21 -0.00017 -0.00025 0.00025
F22 -0.00055 0.00046 0.00113
F23 -0.00444 0.00234 -0.00433
F24 -0.00029 0.00021 -0.00079
F25 0.00568 -0.00227 0.00182
F26 0.00632 0.00242 0.00235
F27 0.00019 -0.00027 0.00062
F28 -0.00025 -0.00087 0.00021
F29 -0.00017 -0.00075 0.00089
F30 0.00066 0.00203 -0.00116
F31 -0.00104 -0.00072 0.00100
F32 0.00045 0.00235 -0.00004
F33 0.00057 0.00026 0.00060
F34 0.00059 0.00007 0.00006
F35 -0.00006 -0.00108 0.00020
F36 -0.00016 0.00008 -0.00161
Na1 0.00004 -0.00118 -0.00296
Na2 0.00029 0.00005 0.00000
Na3 -0.00037 0.00039 -0.00195
Na4 0.00002 -0.00058 -0.00150
Si1 0.00053 -0.00051 -0.00297
Mn1 -0.00280 0.00312 -0.00288
Se1 -0.00105 -0.00204 0.00164
Pt1 0.00241 0.00099 -0.00268
Pt2 0.09649 0.03945 0.07986
Pb1 0.00231 -0.00100 -0.00081
Pb2 0.00122 -0.00235 -0.00502
Pb3 0.00064 -0.00195 0.00157
Pb4 -0.00382 0.00700 0.00853

F19 moved by -0.00404 -0.00022 -0.01444; energy -118109.165811
C1 -0.00119 -0.00177 -0.00457
F1 0.00481 0.00499 0.00477
F2 -0.00059 -0.00049 -0.00135
F3 -0.00038 0.00037 -0.00059
F4 -0.00343 -0.00461 -0.00387
F5 0.00140 0.00020 0.00144
F6 0.00118 0.00136 -0.00403
F7 -0.00022 0.00049 0.00043
F8 0.00180 0.00047 -0.00079
F9 -0.00165 0.00045 -0.00087
F10 0.00221 0.00101 -0.00047
F11 -0.00101 0.00237 -0.00469
F12 0.00020 -0.00032 0.00031
F13 0.00033 -0.00002 -0.00050
F14 -0.00427 -0.00286 0.00014
F15 0.00412 -0.00261 0.00099
F16 0.00084 -0.00005 -0.00068
F17 -0.00120 0.00045 -0.00004
F18 -0.02240 -0.00912 0.00843
F19 0.11419 0.05333 0.07808
F20 0.00155 -0.00095 -0.00063
F21 -0.00006 0.00021 -0.00074
F22 -0.00048 -0.00098 0.00058
F23 0.00413 -0.00090 0.00472
F24 -0.00098 0.00038 0.00044
F25 -0.00396 0.00276 -0.00351
F26 -0.00595 -0.00206 -0.00179
F27 -0.00003 -0.00004 -0.00141
F28 -0.00030 0.00005 -0.00020
F29 0.00013 0.00087 -0.00084
F30 -0.00052 -0.00021 0.00165
F31 0.00131 0.00103 -0.00107
F32 0.00022 0.00072 0.00111
F33 0.00065 0.00083 -0.00380
F34 0.00011 -0.00078 0.00004
F35 -0.00098 -0.00018 -0.00099
F36 -0.00009 -0.00105 0.00064
Na1 -0.00022 0.00124 0.00275
Na2 -0.00046 -0.00086 -0.00191
Na3 0.00011 -0.00035 0.00228
Na4 -0.00021 0.00030 0.00026
Si1 0.00120 0.00455 0.00484
Mn1 0.00340 -0.00214 0.00718
Se1 -0.00227 0.00053 0.00071
Pt1 -0.00281 -0.00289 0.00441
Pt2 -0.09110 -0.03858 -0.07899
Pb1 -0.00235 0.00111 0.00039
Pb2 0.00065 0.00105 0.00385
Pb3 0.00041 0.00195 -0.00132
Pb4 0.00418 -0.00921 -0.01083

F20 moved by 0.01500 -0.00003 0.00004; energy -118109.164351
C1 -0.00027 -0.00389 -0.00233
F1 -0.00034 -0.00021 -0.00052
F2 0.03952 0.02132 0.01968
F3 0.00036 -0.00021 -0.00065
F4 0.00638 -0.02110 -0.02413
F5 0.00069 0.00059 0.00057
F6 -0.00104 0.00029 0.00039
F7 -0.00049 0.00090 0.00013
F8 0.00057 -0.00204 0.00074
F9 -0.00002 -0.00230 0.00132
F10 0.00413 0.00178 -0.00132
F11 0.00100 -0.00025 0.00058
F12 0.00016 -0.00029 -0.00196
F13 0.00584 0.00121 -0.00743
F14 0.00012 -0.00134 -0.00106
F15 0.00212 0.00065 0.00249
F16 -0.00219 -0.00084 -0.00296
F17 0.00743 -0.00083 -0.00307
F18 -0.00043 0.00015 -0.00015
F19 0.00015 0.00014 -0.00022
F20 -0.29987 0.02942 0.02732
F21 0.00202 0.00415 -0.00101
F22 0.02489 0.01596 -0.02820
F23 0.00004 0.00112 -0.00050
F24 -0.00073 0.00059 -0.00014
F25 0.00098 0.00002 -0.00065
F26 -0.00009 -0.00007 0.00048
F27 0.02614 -0.02999 0.01223
F28 0.00174 -0.00280 0.00114
F29 -0.00194 0.00220 0.00063
F30 -0.00032 0.00069 0.00084
F31 -0.00006 0.00025 0.00050
F32 0.00009 0.00141 0.00064
F33 0.00109 0.00013 -0.00176
F34 -0.00095 -0.00055 -0.00182
F35 -0.00051 -0.00239 -0.00066
F36 -0.00080 0.00006 -0.00427
Na1 -0.00277 -0.00141 -0.00122
Na2 0.00085 -0.00299 -0.00040
Na3 0.00002 0.00322 -0.00001
Na4 0.02127 0.00229 0.00620
Si1 0.16018 -0.01797 -0.01493
Mn1 -0.00223 0.00500 0.00127
Se1 -0.00290 -0.00614 0.01272
Pt1 0.00122 -0.00484 0.00009
Pt2 0.00012 -0.00045 0.00084
Pb1 0.00398 0.00188 0.00012
Pb2 0.00946 0.00554 0.00510
Pb3 -0.00488 0.00199 0.00517
Pb4 0.00023 -0.00003 0.00011

F20 moved by -0.01500 0.00003 -0.00004; energy -118109.164208
C1 -0.00363 -0.00390 -0.00020
F1 0.00011 0.00045 0.00062
F2 -0.04211 -0.02141 -0.02117
F3 -0.00089 0.00058 0.00037
F4 -0.00790 0.01818 0.02166
F5 0.00140 0.00060 0.00050
F6 0.00154 -0.00023 -0.00026
F7 0.00080 0.00038 -0.00031
F8 0.00010 0.00182 -0.00005
F9 -0.00065 0.00209 -0.00066
F10 -0.00059 -0.00012 0.00041
F11 -0.00135 0.00037 0.00004
F12 -0.00030 0.00045 0.00201
F13 -0.00544 0.00002 0.00659
F14 -0.00001 0.00137 0.00182
F15 -0.00274 -0.00100 -0.00236
F16 0.00199 0.00314 0.00565
F17 -0.00951 0.00249 0.00428
F18 -0.00028 -0.00007 -0.00029
F19 -0.00031 0.00058 0.00028
F20 0.32289 -0.03400 -0.03161
F21 -0.00223 -0.00413 0.00052
F22 -0.02629 -0.01686 0.03061
F23 -0.00029 0.00031 0.00088
F24 -0.00054 0.00001 -0.00020
F25 0.00088 0.00038 -0.00098
F26 0.00015 0.00039 -0.00002
F27 -0.02638 0.03040 -0.01334
F28 -0.00228 0.00192 -0.00111
F29 0.00191 -0.00207 -0.00057
F30 0.00047 0.00113 -0.00037
F31 0.00031 0.00005 -0.00055
F32 0.00058 0.00166 0.00042
F33 0.00012 0.00094 -0.00144
F34 0.00158 -0.00019 0.00199
F35 -0.00054 0.00111 -0.00013
F36 0.00054 -0.00104 0.00327
Na1 0.00259 0.00149 0.00100
Na2 -0.00103 0.00218 -0.00149
Na3 -0.00028 -0.00318 0.00032
Na4 -0.01903 -0.00224 -0.00659
Si1 -0.17950 0.02623 0.02098
Mn1 0.00281 -0.00392 0.00299
Se1 -0.00027 0.00459 -0.01024
Pt1 -0.00160 0.00291 0.00160
Pt2 0.00087 -0.00111 -0.00097
Pb1 -0.00404 -0.00158 -0.00028
Pb2 -0.00755 -0.00687 -0.00638
Pb3 0.00589 -0.00204 -0.00492
Pb4 0.00000 -0.00220 -0.00234

F20 moved by 0.00539 0.01400 0.00001; energy -118109.165847
C1 -0.00161 -0.00232 -0.00240
F1 -0.00007 0.00138 0.00141
F2 0.03172 0.00683 0.01364
F3 -0.00291 0.00160 0.00288
F4 -0.01895 0.00682 0.01837
F5 0.00114 0.00035 0.00090
F6 0.00175 0.00220 -0.00016
F7 0.00008 0.00039 0.00007
F8 0.00198 0.00381 -0.00091
F9 -0.00228 0.00164 -0.00065
F10 0.00242 0.00112 -0.00094
F11 -0.00069 0.00126 -0.00007
F12 0.00010 -0.00053 -0.00062
F13 0.00197 -0.00093 -0.00183
F14 -0.00086 0.00082 0.00159
F15 0.00124 0.00018 0.00164
F16 0.00339 0.00452 0.00769
F17 -0.00001 -0.00271 0.00027
F18 -0.00022 0.00039 0.00008
F19 0.00015 0.00114 0.00073
F20 -0.08073 -0.07883 -0.00196
F21 0.00168 0.00414 -0.00117
F22 0.02641 0.00565 -0.02514
F23 -0.00005 0.00096 -0.00026
F24 -0.00045 0.00087 -0.00065
F25 0.00086 0.00035 -0.00098
F26 -0.00006 0.00100 -0.00042
F27 -0.02236 0.00770 -0.00866
F28 0.00012 -0.00142 0.00013
F29 0.00038 0.00342 -0.00068
F30 -0.00017 0.00041 0.00096
F31 0.00035 0.00078 -0.00002
F32 0.00018 0.00085 0.00063
F33 0.00013 0.00098 -0.00250
F34 -0.00105 -0.00335 -0.00014
F35 -0.00072 0.00067 -0.00027
F36 -0.00043 0.00004 -0.00191
Na1 -0.00141 -0.00049 -0.00071
Na2 -0.00010 -0.00241 -0.00018
Na3 0.00048 -0.00242 0.00066
Na4 0.00940 0.00259 0.00262
Si1 0.04994 0.04333 -0.00408
Mn1 0.00234 -0.00071 0.00337
Se1 -0.00202 0.00040 0.00639
Pt1 -0.00297 -0.00846 0.00255
Pt2 0.00053 -0.00350 -0.00162
Pb1 -0.00097 -0.00492 -0.00385
Pb2 0.00253 0.00603 -0.00123
Pb3 0.00013 0.00277 -0.00025
Pb4 -0.00031 -0.00436 -0.00232

F20 moved by -0.00539 -0.01400 -0.00001; energy -118109.165830
C1 -0.00227 -0.00548 -0.00013
F1 -0.00016 -0.00117 -0.00134
F2 -0.03370 -0.00619 -0.01477
F3 0.00247 -0.00127 -0.00324
F4 0.01716 -0.01013 -0.02101
F5 0.00094 0.00083 0.00017
F6 -0.00127 -0.00210 0.00030
F7 0.00023 0.00089 -0.00025
F8 -0.00132 -0.00413 0.00163
F9 0.00166 -0.00188 0.00134
F10 0.00113 0.00054 0.00002
F11 0.00035 -0.00113 0.00069
F12 -0.00022 0.00070 0.00068
F13 -0.00171 0.00213 0.00122
F14 0.00097 -0.00082 -0.00085
F15 -0.00185 -0.00055 -0.00152
F16 -0.00371 -0.00230 -0.00517
F17 -0.00201 0.00435 0.00089
F18 -0.00049 -0.00030 -0.00051
F19 -0.00032 -0.00043 -0.00068
F20 0.08417 0.07923 0.00261
F21 -0.00184 -0.00414 0.00068
F22 -0.02791 -0.00611 0.02742
F23 -0.00020 0.00048 0.00063
F24 -0.00082 -0.00028 0.00031
F25 0.00102 0.00005 -0.00066
F26 0.00012 -0.00069 0.00087
F27 0.02249 -0.00828 0.00787
F28 -0.00066 0.00060 -0.00011
F29 -0.00043 -0.00328 0.00076
F30 0.00032 0.00142 -0.00048
F31 -0.00010 -0.00048 -0.00002
F32 0.00048 0.00222 0.00043
F33 0.00110 0.00010 -0.00067
F34 0.00172 0.00264 0.00028
F35 -0.00032 -0.00195 -0.00051
F36 0.00018 -0.00103 0.00093
Na1 0.00122 0.00054 0.00048
Na2 -0.00007 0.00159 -0.00171
Na3 -0.00074 0.00250 -0.00036
Na4 -0.00919 -0.00298 -0.00374
Si1 -0.04824 -0.03879 0.00591
Mn1 -0.00179 0.00171 0.00089
Se1 -0.00128 -0.00188 -0.00400
Pt1 0.00260 0.00653 -0.00088
Pt2 0.00046 0.00198 0.00155
Pb1 0.00095 0.00524 0.00367
Pb2 -0.00054 -0.00787 -0.00035
Pb3 0.00089 -0.00279 0.00057
Pb4 0.00055 0.00219 0.00013

F20 moved by 0.00404 0.00022 0.01444; energy -118109.165879
C1 -0.00292 -0.00370 -0.00645
F1 -0.00002 0.00101 0.00142
F2 0.03097 0.01421 0.00522
F3 -0.00186 0.00125 0.00195
F4 -0.02248 0.01996 0.01477
F5 0.00211 0.00065 0.00224
F6 0.00092 0.00063 -0.00117
F7 0.00009 0.00069 0.00073
F8 0.00144 0.00235 -0.00056
F9 0.00034 -0.00239 -0.00049
F10 0.00069 0.00034 0.00034
F11 -0.00011 0.00020 0.00011
F12 -0.00074 0.00031 0.00127
F13 -0.00050 0.00070 -0.00083
F14 -0.00036 0.00128 0.00207
F15 0.00088 0.00091 0.00122
F16 0.00163 0.00285 0.00482
F17 -0.00061 0.00083 -0.00327
F18 -0.00021 0.00034 0.00021
F19 0.00010 0.00091 0.00085
F20 -0.05358 -0.00631 -0.08734
F21 0.00027 0.00127 -0.00131
F22 -0.02381 -0.01105 0.00945
F23 -0.00018 -0.00004 0.00132
F24 -0.00077 0.00008 -0.00047
F25 0.00084 -0.00017 -0.00014
F26 -0.00002 -0.00040 0.00096
F27 0.02268 -0.02240 0.00055
F28 0.00035 -0.00243 0.00013
F29 0.00064 0.00149 -0.00090
F30 -0.00026 0.00032 0.00213
F31 0.00023 0.00020 -0.00098
F32 0.00051 0.00163 0.00127
F33 0.00045 0.00063 -0.00339
F34 -0.00269 -0.00045 0.00666
F35 -0.00066 -0.00095 -0.00090
F36 0.00009 -0.00087 0.00178
Na1 -0.00120 -0.00111 -0.00037
Na2 0.00013 0.00126 -0.00121
Na3 0.00020 0.00140 0.00097
Na4 0.01304 0.00154 0.00583
Si1 0.02928 0.00000 0.04651
Mn1 -0.00069 0.00335 0.00331
Se1 0.00359 0.00245 -0.00171
Pt1 -0.00169 -0.00297 0.00336
Pt2 0.00041 -0.00138 -0.00326
Pb1 -0.00171 -0.00491 -0.00244
Pb2 0.00293 -0.00052 0.00293
Pb3 0.00207 -0.00057 -0.00355
Pb4 0.00016 -0.00239 -0.00369

F20 moved by -0.00404 -0.00022 -0.01444; energy -118109.165859
C1 -0.00096 -0.00409 0.00389
F1 -0.00021 -0.00079 -0.00134
F2 -0.03286 -0.01388 -0.00595
F3 0.00137 -0.00090 -0.00227
F4 0.02045 -0.02273 -0.01739
F5 -0.00002 0.00053 -0.00116
F6 -0.00044 -0.00057 0.00130
F7 0.00021 0.00059 -0.00091
F8 -0.00079 -0.00265 0.00127
F9 -0.00097 0.00215 0.00117
F10 0.00287 0.00132 -0.00126
F11 -0.00022 -0.00007 0.00051
F12 0.00062 -0.00014 -0.00120
F13 0.00076 0.00051 0.00022
F14 0.00046 -0.00127 -0.00132
F15 -0.00147 -0.00127 -0.00110
F16 -0.00189 -0.00058 -0.00221
F17 -0.00142 0.00079 0.00443
F18 -0.00050 -0.00026 -0.00064
F19 -0.00026 -0.00019 -0.00079
F20 0.05607 0.00623 0.08810
F21 -0.00050 -0.00131 0.00083
F22 0.02264 0.01048 -0.00793
F23 -0.00007 0.00148 -0.00094
F24 -0.00050 0.00052 0.00012
F25 0.00103 0.00057 -0.00149
F26 0.00008 0.00072 -0.00050
F27 -0.02273 0.02240 -0.00118
F28 -0.00088 0.00158 -0.00012
F29 -0.00069 -0.00137 0.00097
F30 0.00041 0.00150 -0.00164
F31 0.00002 0.00010 0.00094
F32 0.00016 0.00144 -0.00021
F33 0.00078 0.00045 0.00020
F34 0.00346 -0.00028 -0.00688
F35 -0.00039 -0.00033 0.00011
F36 -0.00034 -0.00011 -0.00276
Na1 0.00101 0.00116 0.00014
Na2 -0.00030 -0.00208 -0.00068
Na3 -0.00047 -0.00133 -0.00067
Na4 -0.01257 -0.00176 -0.00707
Si1 -0.02683 0.00386 -0.04451
Mn1 0.00122 -0.00229 0.00095
Se1 -0.00695 -0.00399 0.00403
Pt1 0.00133 0.00108 -0.00168
Pt2 0.00058 -0.00016 0.00316
Pb1 0.00166 0.00519 0.00227
Pb2 -0.00099 -0.00094 -0.00420
Pb3 -0.00106 0.00056 0.00386
Pb4 0.00007 0.00020 0.00147

F21 moved by 0.01500 -0.00003 0.00004; energy -118109.166152
C1 -0.00211 -0.00372 -0.00123
F1 -0.00019 0.00016 0.00015
F2 -0.00007 -0.00104 -0.00083
F3 -0.00039 0.00039 0.00007
F4 0.00024 -0.00138 -0.00095
F5 0.00106 0.00057 0.00055
F6 0.00183 -0.00981 0.00032
F7 0.00022 0.00059 -0.00008
F8 -0.00423 0.00695 0.00092
F9 -0.00045 0.00004 0.00021
F10 -0.00139 -0.00149 -0.00351
F11 0.00010 0.00001 0.00013
F12 -0.00092 0.00069 0.00110
F13 -0.00146 -0.00034 -0.00224
F14 0.00027 0.00025 0.00048
F15 -0.00137 -0.00011 0.00014
F16 -0.00017 0.00137 0.00158
F17 0.00512 -0.00458 0.00416
F18 -0.00033 0.00009 -0.00009
F19 0.00000 0.00039 -0.00005
F20 0.00348 0.00097 0.00008
F21 -0.06150 0.08095 -0.00218
F22 0.00041 -0.00106 0.00092
F23 -0.00013 0.00074 0.00021
F24 -0.00052 -0.00192 -0.00025
F25 0.00096 0.00021 -0.00080
F26 0.00021 0.00031 0.00010
F27 0.00186 -0.00111 -0.00019
F28 -0.00036 -0.00053 0.00002
F29 -0.01691 -0.00700 0.00038
F30 0.00011 0.00088 0.00023
F31 -0.00075 0.00270 -0.00090
F32 0.00036 0.00149 0.00052
F33 0.00085 0.00054 -0.00186
F34 0.00176 0.00079 -0.00013
F35 -0.00006 -0.00006 -0.00021
F36 0.00026 -0.00140 0.00168
Na1 -0.00056 0.00064 -0.00034
Na2 0.00005 -0.00039 -0.00058
Na3 -0.00249 -0.00125 0.00039
Na4 0.00101 0.00506 -0.00384
Si1 -0.00541 0.00481 0.00130
Mn1 -0.00020 0.00010 0.00239
Se1 0.00462 0.00188 0.00431
Pt1 0.07420 -0.07273 0.00167
Pt2 0.00039 -0.00110 -0.00016
Pb1 -0.00050 0.00023 0.00118
Pb2 0.00229 -0.00146 -0.00122
Pb3 0.00037 0.00016 -0.00224
Pb4 0.00045 -0.00143 -0.00135

F21 moved by -0.01500 0.00003 -0.00004; energy -118109.166159
C1 -0.00178 -0.00407 -0.00132
F1 -0.00003 0.00007 -0.00006
F2 -0.00118 0.00161 0.00005
F3 -0.00010 -0.00003 -0.00038
F4 -0.00192 -0.00167 -0.00165
F5 0.00103 0.00061 0.00053
F6 -0.00164 0.01034 -0.00008
F7 0.00009 0.00069 -0.00010
F8 0.00489 -0.00703 -0.00028
F9 -0.00019 -0.00024 0.00046
F10 0.00491 0.00314 0.00259
F11 -0.00044 0.00013 0.00049
F12 0.00079 -0.00052 -0.00102
F13 0.00168 0.00154 0.00164
F14 -0.00017 -0.00022 0.00028
F15 0.00075 -0.00026 -0.00005
F16 -0.00009 0.00090 0.00104
F17 -0.00709 0.00605 -0.00287
F18 -0.00038 -0.00001 -0.00033
F19 -0.00016 0.00033 0.00010
F20 -0.00076 -0.00115 0.00051
F21 0.06038 -0.08139 0.00178
F22 -0.00144 0.00054 0.00080
F23 -0.00012 0.00070 0.00017
F24 -0.00074 0.00259 -0.00014
F25 0.00091 0.00019 -0.00083
F26 -0.00014 0.00001 0.00034
F27 -0.00168 0.00076 -0.00058
F28 -0.00019 -0.00029 0.00000
F29 0.01702 0.00725 -0.00030
F30 0.00004 0.00094 0.00026
F31 0.00098 -0.00241 0.00087
F32 0.00031 0.00158 0.00055
F33 0.00038 0.00055 -0.00134
F34 -0.00105 -0.00149 0.00024
F35 -0.00099 -0.00119 -0.00057
F36 -0.00051 0.00041 -0.00263
Na1 0.00036 -0.00057 0.00010
Na2 -0.00022 -0.00042 -0.00130
Na3 0.00220 0.00126 -0.00007
Na4 -0.00106 -0.00519 0.00248
Si1 0.00713 -0.00074 0.00051
Mn1 0.00074 0.00089 0.00188
Se1 -0.00790 -0.00343 -0.00206
Pt1 -0.07373 0.07044 0.00001
Pt2 0.00060 -0.00045 0.00005
Pb1 0.00041 0.00005 -0.00138
Pb2 -0.00039 0.00017 -0.00002
Pb3 0.00070 -0.00018 0.00250
Pb4 -0.00021 -0.00077 -0.00087

F21 moved by 0.00539 0.01400 0.00001; energy -118109.164466
C1 -0.00208 -0.00458 -0.00133
F1 -0.00029 -0.00027 0.00014
F2 0.00016 0.00505 0.00115
F3 0.00021 0.00038 -0.00093
F4 -0.00151 -0.00256 -0.00218
F5 0.00101 0.00067 0.00055
F6 -0.00056 -0.00968 0.00213
F7 0.00020 0.00083 -0.00006
F8 0.00085 0.00243 0.00003
F9 0.00050 0.00051 0.00067
F10 -0.00036 -0.00145 0.00047
F11 -0.00097 -0.00051 0.00130
F12 -0.00100 0.00199 0.00291
F13 0.00107 0.00923 0.00515
F14 -0.00063 -0.00155 0.00033
F15 -0.00028 -0.00143 -0.00275
F16 0.00032 0.00134 -0.00001
F17 -0.00725 0.00316 -0.00134
F18 -0.00057 0.00005 -0.00079
F19 -0.00017 0.00002 -0.00019
F20 0.00596 0.00295 0.00036
F21 0.05636 -0.33091 0.02142
F22 -0.00059 0.00234 0.00047
F23 -0.00022 0.00147 0.00019
F24 -0.00053 -0.00474 -0.00321
F25 0.00088 0.00043 -0.00039
F26 -0.00010 -0.00009 -0.00028
F27 0.00021 -0.00061 -0.00005
F28 -0.00025 0.00253 -0.00021
F29 -0.01341 0.03117 -0.00338
F30 0.00011 0.00111 0.00016
F31 0.00022 -0.00174 0.00176
F32 0.00047 0.00169 0.00062
F33 -0.00058 0.00103 -0.00043
F34 0.00514 0.00610 -0.00103
F35 -0.00028 -0.00051 0.00011
F36 0.00163 -0.00345 0.00608
Na1 0.00318 -0.00375 0.00216
Na2 -0.00046 -0.00173 -0.00357
Na3 -0.00044 0.00152 0.00041
Na4 0.00432 0.02162 -0.01413
Si1 0.00007 -0.00207 -0.00033
Mn1 0.00050 -0.00214 -0.00021
Se1 -0.00642 -0.00079 -0.01128
Pt1 -0.04062 0.28090 -0.00552
Pt2 0.00105 -0.00100 0.00089
Pb1 0.00000 0.00490 -0.00098
Pb2 -0.00690 -0.01113 0.00371
Pb3 0.00215 -0.00003 0.00035
Pb4 -0.00011 0.00137 0.00102

F21 moved by -0.00539 -0.01400 -0.00001; energy -118109.164533
C1 -0.00182 -0.00323 -0.00121
F1 0.00007 0.00049 -0.00006
F2 -0.00141 -0.00441 -0.00191
F3 -0.00069 -0.00005 0.00059
F4 -0.00017 -0.00047 -0.00042
F5 0.00108 0.00052 0.00053
F6 0.00117 0.00944 -0.00199
F7 0.00011 0.00045 -0.00012
F8 -0.00020 -0.00265 0.00067
F9 -0.00112 -0.00073 0.00001
F10 0.00397 0.00316 -0.00133
F11 0.00063 0.00062 -0.00067
F12 0.00089 -0.00183 -0.00288
F13 -0.00082 -0.00833 -0.00600
F14 0.00075 0.00157 0.00043
F15 -0.00035 0.00110 0.00281
F16 -0.00058 0.00091 0.00260
F17 0.00515 -0.00145 0.00252
F18 -0.00015 0.00002 0.00035
F19 0.00000 0.00069 0.00024
F20 -0.00331 -0.00312 0.00025
F21 -0.04999 0.31438 -0.02271
F22 -0.00046 -0.00283 0.00125
F23 -0.00002 -0.00004 0.00019
F24 -0.00066 0.00509 0.00291
F25 0.00099 -0.00004 -0.00123
F26 0.00016 0.00040 0.00074
F27 -0.00007 0.00033 -0.00074
F28 -0.00030 -0.00338 0.00023
F29 0.01284 -0.03028 0.00337
F30 0.00003 0.00072 0.00033
F31 0.00007 0.00191 -0.00182
F32 0.00020 0.00138 0.00044
F33 0.00179 0.00004 -0.00274
F34 -0.00445 -0.00680 0.00115
F35 -0.00077 -0.00078 -0.00091
F36 -0.00190 0.00249 -0.00712
Na1 -0.00334 0.00380 -0.00236
Na2 0.00028 0.00094 0.00165
Na3 0.00020 -0.00145 -0.00011
Na4 -0.00474 -0.02382 0.01424
Si1 0.00174 0.00597 0.00213
Mn1 0.00005 0.00322 0.00445
Se1 0.00305 -0.00087 0.01375
Pt1 0.03429 -0.26419 0.00681
Pt2 -0.00006 -0.00051 -0.00099
Pb1 -0.00013 -0.00460 0.00085
Pb2 0.00869 0.00982 -0.00488
Pb3 -0.00108 -0.00002 -0.00004
Pb4 0.00035 -0.00353 -0.00326

F21 moved by 0.00404 0.00022 0.01444; energy -118109.166167
C1 -0.00173 -0.00384 -0.00326
F1 0.00000 0.00043 0.00070
F2 -0.00043 -0.00044 -0.00128
F3 -0.00036 0.00058 0.00004
F4 -0.00055 -0.00153 -0.00121
F5 0.00123 0.00058 0.00109
F6 0.00014 0.00133 -0.00076
F7 0.00000 0.00065 0.00036
F8 0.00080 0.00026 0.00012
F9 -0.00047 0.00006 -0.00004
F10 -0.00007 0.00149 0.00471
F11 -0.00035 0.00046 0.00023
F12 -0.00135 0.00275 0.00345
F13 -0.00122 0.00361 -0.00274
F14 -0.00045 0.00021 0.00141
F15 0.00039 -0.00153 0.00591
F16 -0.00017 0.00126 0.00128
F17 0.00476 -0.00366 0.00223
F18 -0.00020 0.00011 -0.00010
F19 -0.00013 0.00060 0.00051
F20 0.00127 -0.00041 -0.00061
F21 -0.01713 0.04057 -0.05737
F22 0.00002 -0.00107 0.00096
F23 -0.00013 0.00074 0.00062
F24 0.00100 -0.00941 -0.00186
F25 0.00076 0.00006 -0.00016
F26 0.00014 -0.00005 0.00033
F27 0.00061 -0.00010 -0.00134
F28 -0.00026 -0.00104 0.00013
F29 -0.00437 -0.00221 -0.01760
F30 -0.00010 0.00077 0.00088
F31 -0.00279 0.00718 -0.00332
F32 0.00030 0.00149 0.00096
F33 0.00063 0.00071 -0.00201
F34 0.00577 0.00551 -0.00028
F35 -0.00037 -0.00006 -0.00031
F36 0.00163 -0.00308 0.00636
Na1 0.00011 -0.00021 0.00024
Na2 -0.00003 -0.00072 -0.00113
Na3 -0.00058 -0.00021 0.00108
Na4 -0.00282 -0.01242 0.00774
Si1 -0.00202 0.00359 0.00341
Mn1 0.00055 0.00013 0.00218
Se1 -0.00352 -0.00485 0.00128
Pt1 0.01915 -0.02367 0.05766
Pt2 0.00043 -0.00118 -0.00114
Pb1 0.00246 -0.00156 -0.00260
Pb2 0.00078 -0.00233 0.00129
Pb3 -0.00186 0.00066 -0.00523
Pb4 0.00053 -0.00019 -0.00285

F21 moved by -0.00404 -0.00022 -0.01444; energy -118109.166173
C1 -0.00216 -0.00393 0.00072
F1 -0.00023 -0.00020 -0.00061
F2 -0.00082 0.00101 0.00050
F3 -0.00014 -0.00023 -0.00034
F4 -0.00112 -0.00153 -0.00142
F5 0.00086 0.00060 -0.00002
F6 0.00036 -0.00126 0.00087
F7 0.00031 0.00063 -0.00053
F8 -0.00015 -0.00052 0.00059
F9 -0.00017 -0.00027 0.00071
F10 0.00369 0.00012 -0.00583
F11 0.00001 -0.00032 0.00038
F12 0.00126 -0.00265 -0.00345
F13 0.00150 -0.00243 0.00220
F14 0.00057 -0.00018 -0.00065
F15 -0.00103 0.00112 -0.00567
F16 -0.00008 0.00101 0.00135
F17 -0.00675 0.00520 -0.00105
F18 -0.00051 -0.00002 -0.00033
F19 -0.00003 0.00012 -0.00046
F20 0.00146 0.00027 0.00120
F21 0.01666 -0.03833 0.05734
F22 -0.00105 0.00055 0.00074
F23 -0.00011 0.00069 -0.00024
F24 -0.00244 0.01047 0.00133
F25 0.00111 0.00034 -0.00149
F26 -0.00008 0.00037 0.00013
F27 -0.00044 -0.00022 0.00056
F28 -0.00028 0.00020 -0.00012
F29 0.00431 0.00228 0.01774
F30 0.00025 0.00105 -0.00039
F31 0.00299 -0.00660 0.00332
F32 0.00037 0.00157 0.00010
F33 0.00061 0.00037 -0.00119
F34 -0.00521 -0.00638 0.00040
F35 -0.00067 -0.00120 -0.00048
F36 -0.00192 0.00217 -0.00745
Na1 -0.00032 0.00029 -0.00050
Na2 -0.00014 -0.00007 -0.00074
Na3 0.00032 0.00025 -0.00077
Na4 0.00252 0.01170 -0.00896
Si1 0.00373 0.00044 -0.00155
Mn1 -0.00002 0.00089 0.00212
Se1 0.00013 0.00324 0.00069
Pt1 -0.01893 0.01960 -0.05579
Pt2 0.00056 -0.00037 0.00101
Pb1 -0.00251 0.00180 0.00245
Pb2 0.00116 0.00111 -0.00259
Pb3 0.00288 -0.00067 0.00554
Pb4 -0.00030 -0.00204 0.00063

F22 moved by 0.01500 -0.00003 0.00004; energy -118109.165940
C1 -0.00394 -0.00422 -0.00309
F1 -0.00001 -0.00001 0.00002
F2 -0.00831 0.00012 0.01211
F3 0.00016 0.00000 -0.00056
F4 -0.00732 0.01511 -0.00004
F5 0.00227 0.00094 0.00199
F6 0.00042 0.00028 0.00010
F7 0.00075 0.00061 -0.00008
F8 0.00029 -0.00068 0.00041
F9 0.00578 -0.00410 0.00026
F10 0.00212 0.00090 -0.00065
F11 0.00125 0.00040 0.00046
F12 -0.00005 0.00009 -0.00093
F13 0.00098 0.00086 -0.00065
F14 -0.00201 -0.00187 0.00037
F15 0.00315 -0.00081 0.00080
F16 -0.00080 0.00040 0.00012
F17 0.02742 -0.03669 0.01650
F18 -0.00039 -0.00004 -0.00018
F19 -0.00019 0.00031 0.00002
F20 0.02721 0.01937 -0.03168
F21 0.00081 -0.00045 0.00007
F22 -0.08934 0.00915 -0.00445
F23 -0.00047 0.00127 -0.00027
F24 -0.00063 0.00026 -0.00019
F25 0.00125 0.00004 -0.00064
F26 0.00005 0.00028 0.00007
F27 -0.00339 0.00008 -0.00030
F28 0.00276 0.00150 -0.00002
F29 -0.00059 -0.00002 0.00015
F30 0.00018 0.00074 0.00089
F31 0.00010 -0.00016 -0.00006
F32 0.00070 0.00197 0.00075
F33 0.00123 0.00074 -0.00175
F34 0.00093 0.00024 -0.00074
F35 -0.00031 -0.00055 -0.00026
F36 -0.00023 -0.00092 -0.00319
Na1 -0.00046 -0.00052 -0.00092
Na2 0.00109 -0.00179 -0.00045
Na3 0.00006 0.00014 0.00017
Na4 -0.00554 -0.00098 -0.00121
Si1 0.04896 -0.00308 0.00321
Mn1 -0.00572 -0.00073 0.00100
Se1 -0.00294 -0.00211 0.00395
Pt1 -0.00033 -0.00038 0.00092
Pt2 0.00057 -0.00093 0.00037
Pb1 -0.00108 -0.00102 -0.00127
Pb2 0.00162 0.00234 0.00380
Pb3 0.00175 0.00396 0.00581
Pb4 0.00019 0.00000 -0.00077

F22 moved by -0.01500 0.00003 -0.00004; energy -118109.165954
C1 0.00005 -0.00357 0.00051
F1 -0.00022 0.00024 0.00006
F2 0.00724 0.00047 -0.01252
F3 -0.00065 0.00036 0.00025
F4 0.00540 -0.01854 -0.00261
F5 -0.00017 0.00025 -0.00088
F6 0.00008 -0.00022 0.00003
F7 -0.00045 0.00067 -0.00009
F8 0.00037 0.00041 0.00029
F9 -0.00630 0.00378 0.00039
F10 0.00142 0.00075 -0.00026
F11 -0.00157 -0.00029 0.00017
F12 -0.00008 0.00008 0.00102
F13 -0.00072 0.00035 0.00004
F14 0.00215 0.00191 0.00039
F15 -0.00380 0.00045 -0.00070
F16 0.00054 0.00187 0.00250
F17 -0.03009 0.03942 -0.01587
F18 -0.00032 0.00012 -0.00024
F19 0.00003 0.00040 0.00004
F20 -0.02399 -0.01898 0.03141
F21 -0.00104 0.00041 -0.00055
F22 0.08842 -0.01038 0.00653
F23 0.00022 0.00015 0.00067
F24 -0.00064 0.00033 -0.00015
F25 0.00062 0.00035 -0.00099
F26 0.00001 0.00003 0.00039
F27 0.00355 -0.00044 -0.00046
F28 -0.00336 -0.00234 0.00003
F29 0.00055 0.00015 -0.00009
F30 -0.00004 0.00107 -0.00038
F31 0.00015 0.00045 0.00001
F32 -0.00004 0.00109 0.00032
F33 0.00000 0.00035 -0.00146
F34 -0.00024 -0.00096 0.00084
F35 -0.00073 -0.00074 -0.00054
F36 -0.00002 -0.00007 0.00226
Na1 0.00026 0.00055 0.00069
Na2 -0.00131 0.00120 -0.00150
Na3 -0.00032 -0.00008 0.00014
Na4 0.00536 0.00068 -0.00003
Si1 -0.04719 0.00649 -0.00074
Mn1 0.00624 0.00180 0.00327
Se1 -0.00038 0.00063 -0.00163
Pt1 -0.00004 -0.00152 0.00077
Pt2 0.00041 -0.00061 -0.00050
Pb1 0.00104 0.00136 0.00113
Pb2 0.00030 -0.00367 -0.00503
Pb3 -0.00076 -0.00399 -0.00548
Pb4 0.00005 -0.00220 -0.00146

F22 moved by 0.00539 0.01400 0.00001; energy -118109.164990
C1 -0.00189 -0.00270 -0.00096
F1 0.00073 0.00151 0.00017
F2 -0.00304 -0.00876 0.00416
F3 -0.00016 0.00007 -0.00029
F4 0.01322 0.06952 0.00429
F5 0.00119 0.00042 0.00073
F6 0.00147 0.00136 -0.00050
F7 0.00019 0.00035 -0.00017
F8 0.00072 0.00009 0.00031
F9 -0.00513 0.00154 0.00117
F10 0.00193 0.00100 -0.00066
F11 0.00086 0.00348 -0.00063
F12 0.00017 -0.00025 -0.00005
F13 0.00042 0.00010 -0.00089
F14 -0.00101 0.00080 0.00188
F15 -0.00016 0.00019 0.00057
F16 -0.00020 0.00125 0.00121
F17 -0.02398 0.00957 -0.00713
F18 -0.00045 0.00022 -0.00029
F19 0.00004 0.00124 0.00067
F20 0.02614 0.00679 -0.02605
F21 -0.00052 0.00268 -0.00075
F22 -0.02436 -0.22341 0.11168
F23 0.00047 0.00293 -0.00371
F24 -0.00055 0.00070 0.00000
F25 0.00100 0.00073 -0.00172
F26 -0.00009 0.00172 -0.00108
F27 -0.00103 0.00178 -0.00468
F28 0.00189 -0.00074 0.00017
F29 -0.00075 0.00369 0.00225
F30 0.00006 0.00071 0.00036
F31 0.00051 0.00187 0.00039
F32 0.00020 0.00095 0.00045
F33 0.00092 0.00086 -0.00089
F34 0.00036 -0.00130 -0.00024
F35 -0.00049 0.00233 -0.00003
F36 -0.00020 -0.00001 -0.00044
Na1 -0.00037 0.00082 -0.00110
Na2 -0.00126 0.02010 -0.00845
Na3 -0.00012 -0.00198 0.00073
Na4 -0.00143 0.00125 -0.00132
Si1 0.01711 0.11528 -0.06661
Mn1 -0.00004 -0.00333 0.00228
Se1 -0.00231 -0.00102 0.00294
Pt1 -0.00055 -0.00683 0.00049
Pt2 0.00042 -0.00422 0.00249
Pb1 -0.00518 -0.00950 -0.00405
Pb2 0.00247 0.00337 -0.00259
Pb3 0.00237 0.00583 -0.00335
Pb4 0.00042 -0.00299 -0.00078

F22 moved by -0.00539 -0.01400 -0.00001; energy -118109.165037
C1 -0.00196 -0.00507 -0.00157
F1 -0.00094 -0.00128 -0.00006
F2 0.00191 0.00943 -0.00430
F3 -0.00034 0.00029 -0.00001
F4 -0.01438 -0.06960 -0.00673
F5 0.00089 0.00076 0.00034
F6 -0.00095 -0.00129 0.00062
F7 0.00011 0.00093 -0.00001
F8 -0.00005 -0.00035 0.00039
F9 0.00450 -0.00172 -0.00051
F10 0.00160 0.00064 -0.00025
F11 -0.00125 -0.00339 0.00126
F12 -0.00030 0.00042 0.00012
F13 -0.00017 0.00111 0.00029
F14 0.00108 -0.00080 -0.00110
F15 -0.00040 -0.00059 -0.00045
F16 -0.00005 0.00103 0.00142
F17 0.02186 -0.00825 0.00827
F18 -0.00025 -0.00014 -0.00014
F19 -0.00020 -0.00051 -0.00060
F20 -0.02302 -0.00697 0.02613
F21 0.00030 -0.00276 0.00028
F22 0.02280 0.21583 -0.10325
F23 -0.00072 -0.00151 0.00414
F24 -0.00072 -0.00012 -0.00035
F25 0.00086 -0.00033 0.00010
F26 0.00015 -0.00143 0.00155
F27 0.00118 -0.00214 0.00389
F28 -0.00247 -0.00005 -0.00016
F29 0.00072 -0.00363 -0.00224
F30 0.00008 0.00110 0.00013
F31 -0.00025 -0.00160 -0.00045
F32 0.00046 0.00210 0.00061
F33 0.00030 0.00023 -0.00231
F34 0.00033 0.00060 0.00034
F35 -0.00056 -0.00359 -0.00076
F36 -0.00005 -0.00099 -0.00055
Na1 0.00018 -0.00080 0.00087
Na2 0.00137 -0.02291 0.00739
Na3 -0.00014 0.00203 -0.00041
Na4 0.00124 -0.00154 0.00007
Si1 -0.01599 -0.10473 0.06058
Mn1 0.00065 0.00433 0.00200
Se1 -0.00100 -0.00046 -0.00060
Pt1 0.00015 0.00502 0.00123
Pt2 0.00057 0.00268 -0.00266
Pb1 0.00503 0.00979 0.00380
Pb2 -0.00056 -0.00476 0.00136
Pb3 -0.00140 -0.00576 0.00372
Pb4 -0.00018 0.00081 -0.00145

F22 moved by 0.00404 0.00022 0.01444; energy -118109.165344
C1 -0.00518 -0.00394 -0.00952
F1 -0.00037 0.00017 0.00097
F2 0.00790 -0.00195 0.05985
F3 -0.00131 0.00128 0.00188
F4 -0.00168 0.00749 -0.01143
F5 0.00412 0.00115 0.00449
F6 0.00050 -0.00008 -0.00091
F7 0.00043 0.00061 0.00092
F8 0.00056 0.00043 0.00016
F9 0.00151 -0.00117 -0.00175
F10 0.00143 0.00058 0.00035
F11 -0.00092 -0.00034 -0.00021
F12 -0.00044 0.00054 0.00179
F13 0.00127 -0.00086 0.00172
F14 0.00163 0.00191 0.00090
F15 -0.00385 0.00106 -0.00281
F16 0.00047 0.00236 0.00334
F17 0.02306 -0.02554 -0.00017
F18 -0.00008 0.00025 0.00051
F19 -0.00010 0.00040 0.00030
F20 -0.01980 -0.01105 0.00854
F21 0.00018 -0.00052 -0.00006
F22 -0.02890 0.10767 -0.16892
F23 -0.00084 -0.00248 0.00426
F24 -0.00069 0.00012 0.00013
F25 0.00126 -0.00019 -0.00107
F26 0.00020 -0.00136 0.00196
F27 -0.00069 -0.00542 0.00041
F28 -0.00019 -0.00009 -0.00120
F29 -0.00023 0.00168 -0.00028
F30 -0.00036 -0.00013 0.00367
F31 0.00023 -0.00036 -0.00121
F32 0.00100 0.00240 0.00169
F33 0.00098 0.00102 -0.00337
F34 -0.00087 -0.00106 0.00116
F35 -0.00065 -0.00110 -0.00099
F36 0.00049 -0.00068 0.00373
Na1 -0.00251 -0.00250 -0.00203
Na2 0.00071 -0.00699 0.00370
Na3 0.00009 0.00116 0.00009
Na4 -0.00108 -0.00050 0.00176
Si1 0.01245 -0.05148 0.10383
Mn1 -0.00078 0.00105 0.00496
Se1 -0.00146 0.00216 -0.00558
Pt1 -0.00041 -0.00095 0.00238
Pt2 0.00017 0.00144 -0.00490
Pb1 -0.00005 -0.00051 0.00153
Pb2 0.00646 -0.00710 -0.00413
Pb3 0.00635 -0.00683 0.00300
Pb4 0.00001 -0.00171 -0.00347

F22 moved by -0.00404 -0.00022 -0.01444; energy -118109.165286
C1 0.00121 -0.00387 0.00693
F1 0.00014 0.00004 -0.00089
F2 -0.00955 0.00269 -0.06327
F3 0.00081 -0.00093 -0.00219
F4 -0.00016 -0.01114 0.00862
F5 -0.00195 0.00006 -0.00332
F6 -0.00001 0.00014 0.00104
F7 -0.00010 0.00066 -0.00110
F8 0.00009 -0.00071 0.00054
F9 -0.00218 0.00099 0.00241
F10 0.00210 0.00107 -0.00126
F11 0.00058 0.00048 0.00082
F12 0.00031 -0.00036 -0.00171
F13 -0.00103 0.00206 -0.00231
F14 -0.00150 -0.00188 -0.00015
F15 0.00316 -0.00140 0.00287
F16 -0.00071 -0.00010 -0.00071
F17 -0.02532 0.02745 0.00157
F18 -0.00063 -0.00017 -0.00093
F19 -0.00007 0.00031 -0.00026
F20 0.02262 0.01096 -0.00773
F21 -0.00041 0.00047 -0.00041
F22 0.02791 -0.11547 0.17841
F23 0.00058 0.00385 -0.00381
F24 -0.00057 0.00047 -0.00046
F25 0.00062 0.00059 -0.00058
F26 -0.00013 0.00165 -0.00148
F27 0.00086 0.00512 -0.00114
F28 -0.00034 -0.00073 0.00120
F29 0.00019 -0.00156 0.00037
F30 0.00051 0.00195 -0.00317
F31 0.00002 0.00066 0.00116
F32 -0.00032 0.00070 -0.00062
F33 0.00025 0.00007 0.00019
F34 0.00158 0.00034 -0.00105
F35 -0.00039 -0.00016 0.00019
F36 -0.00073 -0.00030 -0.00466
Na1 0.00235 0.00257 0.00178
Na2 -0.00089 0.00599 -0.00559
Na3 -0.00035 -0.00112 0.00021
Na4 0.00090 0.00021 -0.00299
Si1 -0.01018 0.06306 -0.10762
Mn1 0.00132 -0.00005 -0.00066
Se1 -0.00186 -0.00366 0.00786
Pt1 0.00004 -0.00094 -0.00071
Pt2 0.00082 -0.00294 0.00476
Pb1 0.00002 0.00082 -0.00164
Pb2 -0.00462 0.00581 0.00282
Pb3 -0.00525 0.00674 -0.00260
Pb4 0.00022 -0.00048 0.00125

F23 moved by 0.01500 -0.00003 0.00004; energy -118109.166297
C1 -0.00571 -0.00453 -0.00237
F1 -0.00059 -0.00451 0.00361
F2 -0.00063 0.00030 -0.00046
F3 -0.00090 0.00276 -0.00020
F4 -0.00097 -0.00133 -0.00115
F5 0.00290 0.00185 0.00133
F6 0.00018 0.00009 0.00020
F7 0.00118 0.00034 -0.00032
F8 0.00028 -0.00007 0.00037
F9 0.00103 -0.00034 0.00015
F10 0.00143 0.00052 -0.00046
F11 0.00154 0.00228 0.00381
F12 -0.00011 -0.00078 -0.00070
F13 0.00005 0.00066 -0.00041
F14 -0.00050 -0.00071 0.00004
F15 0.00012 -0.00029 0.00008
F16 0.00051 0.00144 0.00095
F17 -0.00141 0.00098 0.00092
F18 -0.00085 -0.00758 0.00551
F19 -0.00269 0.00261 -0.00371
F20 0.00152 -0.00005 0.00020
F21 -0.00012 -0.00013 -0.00024
F22 -0.00086 0.00050 0.00021
F23 -0.04196 0.02467 -0.01372
F24 -0.00066 0.00018 -0.00024
F25 0.00228 0.00047 -0.00085
F26 -0.01706 -0.00162 0.00262
F27 0.00006 -0.00026 -0.00024
F28 0.00030 -0.00030 0.00066
F29 -0.00001 0.00002 0.00001
F30 0.00049 0.00101 0.00024
F31 0.00001 -0.00014 -0.00025
F32 0.00086 0.00191 0.00071
F33 0.00068 0.00057 -0.00122
F34 0.00032 -0.00057 -0.00015
F35 -0.00028 -0.00026 -0.00025
F36 -0.00004 -0.00067 -0.00061
Na1 0.00007 -0.00009 -0.00063
Na2 0.00500 -0.00265 -0.00716
Na3 -0.00013 -0.00011 -0.00030
Na4 -0.00024 -0.00002 -0.00072
Si1 0.00116 0.00136 0.00115
Mn1 -0.00328 0.00007 0.00025
Se1 -0.00150 0.00016 0.00180
Pt1 -0.00006 -0.00078 0.00093
Pt2 0.05805 -0.01654 0.01157
Pb1 0.00076 -0.00072 0.00007
Pb2 0.00064 -0.00071 0.00014
Pb3 0.00146 0.00194 -0.00047
Pb4 -0.00234 -0.00089 -0.00072

F23 moved by -0.01500 0.00003 -0.00004; energy -118109.166300
C1 0.00182 -0.00331 -0.00021
F1 0.00033 0.00459 -0.00350
F2 -0.00061 0.00030 -0.00031
F3 0.00044 -0.00244 -0.00009
F4 -0.00071 -0.00171 -0.00147
F5 -0.00080 -0.00063 -0.00024
F6 0.00032 -0.00002 -0.00008
F7 -0.00088 0.00095 0.00014
F8 0.00039 -0.00021 0.00033
F9 -0.00166 0.00013 0.00052
F10 0.00211 0.00113 -0.00045
F11 -0.00186 -0.00218 -0.00323
F12 -0.00001 0.00095 0.00077
F13 0.00019 0.00055 -0.00020
F14 0.00061 0.00074 0.00072
F15 -0.00075 -0.00007 0.00002
F16 -0.00077 0.00081 0.00168
F17 -0.00068 0.00066 0.00025
F18 0.00026 0.00745 -0.00560
F19 0.00254 -0.00204 0.00383
F20 0.00120 -0.00009 0.00039
F21 -0.00011 0.00008 -0.00023
F22 -0.00017 -0.00100 0.00149
F23 0.04197 -0.02399 0.01509
F24 -0.00062 0.00041 -0.00010
F25 -0.00041 -0.00009 -0.00080
F26 0.01707 0.00193 -0.00220
F27 0.00010 -0.00004 -0.00055
F28 -0.00085 -0.00053 -0.00066
F29 -0.00003 0.00009 0.00005
F30 -0.00035 0.00081 0.00025
F31 0.00024 0.00043 0.00019
F32 -0.00019 0.00117 0.00035
F33 0.00055 0.00051 -0.00199
F34 0.00039 -0.00013 0.00026
F35 -0.00076 -0.00101 -0.00055
F36 -0.00021 -0.00031 -0.00034
Na1 -0.00024 0.00015 0.00040
Na2 -0.00517 0.00179 0.00505
Na3 -0.00014 0.00015 0.00065
Na4 0.00006 -0.00027 -0.00051
Si1 0.00056 0.00263 0.00071
Mn1 0.00382 0.00097 0.00408
Se1 -0.00182 -0.00169 0.00053
Pt1 -0.00032 -0.00110 0.00077
Pt2 -0.05741 0.01635 -0.01283
Pb1 -0.00086 0.00099 -0.00025
Pb2 0.00122 -0.00058 -0.00137
Pb3 -0.00040 -0.00200 0.00075
Pb4 0.00260 -0.00126 -0.00153

F23 moved by 0.00539 0.01400 0.00001; energy -118109.165421
C1 -0.00665 -0.00779 -0.00610
F1 -0.00130 0.00319 -0.00093
F2 -0.00040 -0.00002 -0.00146
F3 0.00181 -0.00511 -0.00040
F4 0.00006 -0.00019 -0.00175
F5 0.00439 0.00271 0.00261
F6 0.00019 0.00030 -0.00061
F7 0.00078 0.00095 0.00042
F8 0.00102 -0.00047 -0.00007
F9 0.00054 -0.00065 -0.00012
F10 0.00276 0.00241 -0.00016
F11 0.00237 0.00090 0.00396
F12 -0.00211 0.00534 0.00515
F13 0.00002 0.00037 0.00046
F14 0.00220 0.00325 0.00145
F15 -0.00371 0.00142 -0.00085
F16 -0.00024 0.00030 0.00104
F17 -0.00083 0.00114 -0.00098
F18 -0.00235 -0.00744 0.00457
F19 0.00014 0.00160 -0.00005
F20 0.00181 0.00003 -0.00059
F21 -0.00010 0.00069 -0.00023
F22 -0.00010 0.00204 -0.00265
F23 0.00592 -0.17232 0.10482
F24 -0.00186 0.00059 -0.00083
F25 0.00134 -0.00053 -0.00050
F26 -0.00719 0.00662 -0.02259
F27 0.00024 0.00140 -0.00174
F28 -0.00103 -0.00194 -0.00071
F29 -0.00010 -0.00008 -0.00027
F30 0.00040 0.00104 0.00115
F31 0.00009 0.00007 -0.00065
F32 0.00124 0.00391 0.00138
F33 0.00085 -0.00005 -0.00256
F34 -0.00020 -0.00059 0.00086
F35 -0.00046 -0.00105 -0.00080
F36 -0.00097 0.00128 0.00024
Na1 0.00018 0.00161 -0.00009
Na2 -0.00185 0.00439 0.00411
Na3 -0.00118 -0.00025 0.00407
Na4 0.00007 -0.00030 -0.00006
Si1 0.00000 -0.00156 0.00564
Mn1 -0.00119 0.00376 0.00310
Se1 0.00008 -0.00580 -0.00257
Pt1 0.00013 -0.00146 0.00279
Pt2 0.00244 0.16722 -0.09582
Pb1 -0.00119 -0.00371 -0.00134
Pb2 0.00002 0.00203 0.00046
Pb3 0.00337 -0.00785 0.00208
Pb4 0.00055 -0.00135 -0.00291

F23 moved by -0.00539 -0.01400 -0.00001; energy -118109.165372
C1 0.00270 0.00001 0.00351
F1 0.00114 -0.00305 0.00105
F2 -0.00085 0.00061 0.00068
F3 -0.00235 0.00553 0.00000
F4 -0.00173 -0.00285 -0.00087
F5 -0.00222 -0.00147 -0.00151
F6 0.00032 -0.00023 0.00074
F7 -0.00046 0.00032 -0.00060
F8 -0.00036 0.00020 0.00077
F9 -0.00117 0.00044 0.00080
F10 0.00078 -0.00075 -0.00075
F11 -0.00274 -0.00075 -0.00341
F12 0.00195 -0.00506 -0.00497
F13 0.00023 0.00082 -0.00105
F14 -0.00207 -0.00319 -0.00068
F15 0.00303 -0.00177 0.00094
F16 -0.00001 0.00197 0.00157
F17 -0.00126 0.00049 0.00214
F18 0.00167 0.00765 -0.00513
F19 -0.00029 -0.00095 0.00017
F20 0.00092 -0.00018 0.00117
F21 -0.00013 -0.00073 -0.00024
F22 -0.00092 -0.00254 0.00431
F23 -0.00805 0.18110 -0.11244
F24 0.00060 0.00001 0.00049
F25 0.00054 0.00093 -0.00113
F26 0.00753 -0.00641 0.02363
F27 -0.00007 -0.00172 0.00097
F28 0.00048 0.00110 0.00073
F29 0.00006 0.00020 0.00034
F30 -0.00025 0.00078 -0.00065
F31 0.00017 0.00023 0.00062
F32 -0.00056 -0.00084 -0.00031
F33 0.00038 0.00113 -0.00062
F34 0.00089 -0.00015 -0.00075
F35 -0.00058 -0.00021 0.00001
F36 0.00072 -0.00226 -0.00119
Na1 -0.00035 -0.00154 -0.00013
Na2 0.00168 -0.00509 -0.00597
Na3 0.00092 0.00028 -0.00378
Na4 -0.00025 0.00002 -0.00118
Si1 0.00172 0.00557 -0.00380
Mn1 0.00170 -0.00275 0.00112
Se1 -0.00339 0.00431 0.00488
Pt1 -0.00051 -0.00045 -0.00112
Pt2 0.00007 -0.17624 0.10319
Pb1 0.00110 0.00393 0.00115
Pb2 0.00183 -0.00331 -0.00167
Pb3 -0.00227 0.00775 -0.00177
Pb4 -0.00032 -0.00090 0.00071

F23 moved by 0.00404 0.00022 0.01444; energy -118109.165366
C1 -0.00175 -0.00214 0.00273
F1 -0.00038 0.00547 -0.00814
F2 -0.00073 0.00060 0.00122
F3 -0.00053 -0.00020 0.00108
F4 -0.00130 -0.00249 -0.00071
F5 0.00024 0.00043 -0.00097
F6 0.00000 0.00005 0.00113
F7 0.00062 0.00013 -0.00079
F8 -0.00057 -0.00001 0.00108
F9 0.00009 -0.00024 0.00176
F10 0.00146 0.00067 -0.00039
F11 0.00629 0.00501 0.00648
F12 -0.00062 0.00230 0.00145
F13 0.00026 0.00045 0.00034
F14 -0.00120 -0.00234 -0.00104
F15 0.00140 -0.00085 0.00045
F16 0.00023 0.00153 0.00156
F17 -0.00102 0.00024 0.00179
F18 0.00107 -0.00327 0.00172
F19 -0.00393 0.00213 -0.00464
F20 0.00075 -0.00027 0.00157
F21 -0.00010 -0.00005 0.00018
F22 -0.00106 -0.00386 0.00482
F23 -0.02478 0.12575 -0.16877
F24 0.00068 0.00038 0.00113
F25 0.00166 0.00119 -0.00210
F26 -0.00273 -0.02395 0.00767
F27 -0.00003 -0.00164 0.00129
F28 0.00091 -0.00005 0.00111
F29 -0.00025 0.00034 0.00100
F30 0.00039 0.00116 -0.00093
F31 0.00016 0.00106 0.00159
F32 0.00005 0.00038 -0.00017
F33 0.00055 0.00083 0.00085
F34 0.00007 -0.00079 0.00010
F35 -0.00002 0.00064 0.00030
F36 0.00019 -0.00108 -0.00199
Na1 -0.00066 -0.00094 -0.00185
Na2 -0.00334 0.00144 0.00878
Na3 0.00076 -0.00008 -0.00449
Na4 -0.00026 0.00033 -0.00158
Si1 0.00153 0.00623 -0.00523
Mn1 -0.00523 -0.00085 -0.00165
Se1 -0.00144 0.00031 0.00067
Pt1 -0.00004 -0.00156 -0.00327
Pt2 0.03199 -0.11455 0.15298
Pb1 0.00072 -0.00118 0.00158
Pb2 0.00242 -0.00197 -0.00425
Pb3 -0.00072 0.00633 0.00173
Pb4 -0.00180 -0.00096 0.00278

F23 moved by -0.00404 -0.00022 -0.01444; energy -118109.165384
C1 -0.00211 -0.00562 -0.00526
F1 0.00019 -0.00507 0.00811
F2 -0.00052 0.00000 -0.00200
F3 0.00006 0.00048 -0.00136
F4 -0.00037 -0.00054 -0.00190
F5 0.00183 0.00074 0.00203
F6 0.00051 0.00001 -0.00100
F7 -0.00031 0.00115 0.00061
F8 0.00123 -0.00025 -0.00039
F9 -0.00073 0.00004 -0.00110
F10 0.00207 0.00097 -0.00053
F11 -0.00678 -0.00503 -0.00603
F12 0.00049 -0.00208 -0.00135
F13 -0.00002 0.00076 -0.00096
F14 0.00132 0.00238 0.00182
F15 -0.00203 0.00049 -0.00034
F16 -0.00048 0.00074 0.00104
F17 -0.00108 0.00140 -0.00061
F18 -0.00170 0.00321 -0.00203
F19 0.00373 -0.00132 0.00467
F20 0.00199 0.00013 -0.00099
F21 -0.00013 0.00000 -0.00066
F22 0.00005 0.00341 -0.00318
F23 0.02349 -0.11554 0.16459
F24 -0.00195 0.00021 -0.00148
F25 0.00021 -0.00079 0.00049
F26 0.00273 0.02363 -0.00718
F27 0.00019 0.00132 -0.00207
F28 -0.00148 -0.00078 -0.00111
F29 0.00022 -0.00023 -0.00094
F30 -0.00025 0.00066 0.00141
F31 0.00010 -0.00078 -0.00163
F32 0.00061 0.00267 0.00123
F33 0.00067 0.00025 -0.00404
F34 0.00063 0.00007 0.00000
F35 -0.00103 -0.00191 -0.00109
F36 -0.00043 0.00010 0.00104
Na1 0.00048 0.00099 0.00164
Na2 0.00368 -0.00255 -0.01157
Na3 -0.00102 0.00012 0.00478
Na4 0.00008 -0.00062 0.00034
Si1 0.00019 -0.00226 0.00708
Mn1 0.00584 0.00186 0.00590
Se1 -0.00189 -0.00176 0.00169
Pt1 -0.00034 -0.00032 0.00497
Pt2 -0.03038 0.10522 -0.14744
Pb1 -0.00082 0.00147 -0.00179
Pb2 -0.00056 0.00067 0.00306
Pb3 0.00177 -0.00639 -0.00151
Pb4 0.00203 -0.00126 -0.00499

F24 moved by 0.01500 -0.00003 0.00004; energy -118109.166088
C1 -0.00200 -0.00417 -0.00158
F1 -0.00113 0.00057 0.00119
F2 -0.00065 0.00049 -0.00044
F3 0.00010 0.00009 -0.00008
F4 -0.00094 -0.00170 -0.00167
F5 0.00111 0.00061 0.00066
F6 -0.00471 -0.00140 -0.00661
F7 0.00007 0.00074 -0.00002
F8 0.00136 0.00087 0.00748
F9 0.00003 0.00016 0.00027
F10 0.00214 -0.00547 -0.00170
F11 -0.00038 0.00016 0.00030
F12 -0.00055 0.00005 0.00022
F13 -0.00041 0.00132 -0.00093
F14 -0.00011 -0.00031 0.00063
F15 -0.00018 -0.00060 0.00037
F16 0.00045 0.00343 0.00001
F17 -0.00079 0.00079 0.00048
F18 -0.00040 -0.00061 0.00155
F19 -0.00010 0.00045 0.00038
F20 0.00127 0.00015 0.00017
F21 0.00000 -0.00001 0.00157
F22 -0.00051 -0.00017 0.00080
F23 -0.00015 -0.00058 0.00157
F24 -0.06923 -0.01173 -0.07532
F25 0.00166 0.00088 -0.00191
F26 0.00906 -0.00204 0.00584
F27 0.00039 0.00040 -0.00101
F28 -0.00017 -0.00023 -0.00004
F29 -0.00114 0.00091 -0.00265
F30 0.00006 0.00088 0.00030
F31 -0.01597 0.00153 0.00859
F32 0.00039 0.00165 0.00061
F33 0.00103 0.00040 -0.00246
F34 0.00050 -0.00017 -0.00017
F35 -0.00017 -0.00051 -0.00047
F36 -0.00068 0.00104 0.00051
Na1 -0.00009 0.00116 0.00027
Na2 0.00023 -0.00151 -0.00142
Na3 -0.00316 0.00012 0.00198
Na4 0.00001 0.00004 -0.00047
Si1 0.00061 0.00139 0.00191
Mn1 -0.00053 0.00012 0.00323
Se1 0.00383 -0.00144 0.00155
Pt1 0.07359 0.00922 0.07300
Pt2 -0.00038 0.00185 -0.00440
Pb1 0.00179 0.00088 -0.00062
Pb2 0.00033 -0.00205 -0.00060
Pb3 0.00039 0.00041 -0.00056
Pb4 0.00415 0.00200 -0.01037

F24 moved by -0.01500 0.00003 -0.00004; energy -118109.166102
C1 -0.00190 -0.00361 -0.00096
F1 0.00092 -0.00035 -0.00112
F2 -0.00060 0.00011 -0.00033
F3 -0.00058 0.00027 -0.00025
F4 -0.00074 -0.00135 -0.00094
F5 0.00098 0.00058 0.00042
F6 0.00520 0.00143 0.00692
F7 0.00024 0.00054 -0.00016
F8 -0.00048 -0.00102 -0.00643
F9 -0.00066 -0.00037 0.00041
F10 0.00143 0.00697 0.00073
F11 0.00004 -0.00003 0.00033
F12 0.00041 0.00012 -0.00014
F13 0.00064 -0.00010 0.00031
F14 0.00022 0.00036 0.00013
F15 -0.00044 0.00024 -0.00026
F16 -0.00071 -0.00111 0.00258
F17 -0.00131 0.00085 0.00071
F18 -0.00030 0.00070 -0.00200
F19 -0.00007 0.00026 -0.00034
F20 0.00146 -0.00030 0.00042
F21 -0.00023 -0.00007 -0.00198
F22 -0.00052 -0.00034 0.00092
F23 -0.00010 0.00204 -0.00121
F24 0.06882 0.01218 0.07405
F25 0.00019 -0.00052 0.00034
F26 -0.00935 0.00241 -0.00560
F27 -0.00023 -0.00073 0.00024
F28 -0.00038 -0.00060 0.00006
F29 0.00113 -0.00078 0.00271
F30 0.00009 0.00094 0.00018
F31 0.01602 -0.00123 -0.00851
F32 0.00028 0.00141 0.00045
F33 0.00019 0.00069 -0.00069
F34 0.00023 -0.00052 0.00027
F35 -0.00088 -0.00074 -0.00031
F36 0.00045 -0.00205 -0.00149
Na1 -0.00009 -0.00112 -0.00051
Na2 -0.00041 0.00073 -0.00047
Na3 0.00295 -0.00008 -0.00170
Na4 -0.00019 -0.00032 -0.00078
Si1 0.00113 0.00263 -0.00011
Mn1 0.00110 0.00090 0.00098
Se1 -0.00716 -0.00004 0.00078
Pt1 -0.07440 -0.01100 -0.07083
Pt2 0.00135 -0.00344 0.00435
Pb1 -0.00190 -0.00061 0.00044
Pb2 0.00155 0.00073 -0.00064
Pb3 0.00066 -0.00044 0.00085
Pb4 -0.00404 -0.00418 0.00818

F24 moved by 0.00539 0.01400 0.00001; energy -118109.166150
C1 -0.00187 -0.00484 -0.00235
F1 -0.00095 0.00033 0.00072
F2 -0.00071 0.00097 -0.00044
F3 -0.00015 0.00063 0.00012
F4 -0.00115 -0.00196 -0.00189
F5 0.00113 0.00069 0.00084
F6 -0.00314 -0.00101 -0.00419
F7 0.00001 0.00091 0.00016
F8 0.00115 0.00041 0.00462
F9 -0.00013 0.00020 0.00023
F10 -0.00166 0.00206 0.00109
F11 -0.00039 0.00004 0.00037
F12 -0.00106 0.00224 0.00276
F13 -0.00264 0.00554 -0.00410
F14 -0.00003 -0.00203 0.00012
F15 0.00015 -0.00092 0.00031
F16 0.00318 0.00621 -0.00133
F17 -0.00115 0.00094 0.00047
F18 -0.00149 0.00095 -0.00156
F19 -0.00008 0.00007 0.00007
F20 0.00160 0.00048 -0.00004
F21 -0.00210 -0.00414 -0.00850
F22 -0.00055 0.00020 0.00067
F23 -0.00024 0.00058 0.00079
F24 -0.03664 -0.05204 -0.05064
F25 0.00148 0.00119 -0.00198
F26 0.00250 -0.00215 0.00212
F27 0.00031 0.00024 -0.00117
F28 -0.00012 0.00026 -0.00008
F29 0.00238 -0.00115 0.00445
F30 0.00000 0.00108 0.00050
F31 -0.00489 -0.01531 0.00889
F32 0.00041 0.00182 0.00079
F33 0.00068 0.00073 -0.00198
F34 0.00522 0.00488 0.00000
F35 -0.00024 -0.00058 -0.00047
F36 0.00042 0.00059 0.00379
Na1 0.00087 -0.00173 -0.00024
Na2 0.00010 -0.00153 -0.00150
Na3 -0.00140 0.00109 0.00111
Na4 -0.00010 -0.00018 0.00017
Si1 0.00073 0.00094 0.00249
Mn1 -0.00029 -0.00035 0.00302
Se1 -0.00188 -0.00817 -0.00001
Pt1 0.03659 0.05917 0.05614
Pt2 0.00183 0.00042 -0.00142
Pb1 0.00152 0.00183 -0.00056
Pb2 -0.00123 -0.00566 -0.00117
Pb3 0.00059 0.00048 -0.00201
Pb4 0.00341 0.00562 -0.00922

F24 moved by -0.00539 -0.01400 -0.00001; energy -118109.166144
C1 -0.00202 -0.00296 -0.00016
F1 0.00075 -0.00011 -0.00066
F2 -0.00054 -0.00037 -0.00032
F3 -0.00032 -0.00030 -0.00045
F4 -0.00052 -0.00107 -0.00071
F5 0.00096 0.00050 0.00023
F6 0.00362 0.00112 0.00438
F7 0.00030 0.00037 -0.00035
F8 -0.00040 -0.00070 -0.00378
F9 -0.00050 -0.00043 0.00046
F10 0.00529 -0.00035 -0.00203
F11 0.00006 0.00009 0.00025
F12 0.00098 -0.00213 -0.00277
F13 0.00297 -0.00446 0.00361
F14 0.00015 0.00210 0.00065
F15 -0.00079 0.00057 -0.00021
F16 -0.00331 -0.00375 0.00383
F17 -0.00095 0.00070 0.00071
F18 0.00076 -0.00086 0.00110
F19 -0.00011 0.00063 -0.00002
F20 0.00112 -0.00062 0.00064
F21 0.00201 0.00405 0.00820
F22 -0.00049 -0.00071 0.00105
F23 -0.00001 0.00085 -0.00042
F24 0.03533 0.05357 0.05039
F25 0.00037 -0.00082 0.00040
F26 -0.00242 0.00250 -0.00166
F27 -0.00016 -0.00056 0.00041
F28 -0.00043 -0.00110 0.00010
F29 -0.00239 0.00131 -0.00415
F30 0.00015 0.00074 -0.00003
F31 0.00510 0.01542 -0.00894
F32 0.00026 0.00125 0.00026
F33 0.00055 0.00034 -0.00118
F34 -0.00465 -0.00569 0.00010
F35 -0.00081 -0.00069 -0.00032
F36 -0.00069 -0.00161 -0.00487
Na1 -0.00105 0.00180 0.00000
Na2 -0.00028 0.00076 -0.00039
Na3 0.00115 -0.00107 -0.00081
Na4 -0.00008 -0.00012 -0.00144
Si1 0.00101 0.00306 -0.00071
Mn1 0.00084 0.00140 0.00121
Se1 -0.00145 0.00657 0.00237
Pt1 -0.03725 -0.06166 -0.05479
Pt2 -0.00086 -0.00193 0.00134
Pb1 -0.00165 -0.00159 0.00041
Pb2 0.00309 0.00441 -0.00014
Pb3 0.00046 -0.00053 0.00234
Pb4 -0.00315 -0.00790 0.00687

F24 moved by 0.00404 0.00022 0.01444; energy -118109.164063
C1 -0.00230 -0.00315 -0.00245
F1 0.00116 0.00149 0.00445
F2 -0.00060 0.00053 -0.00086
F3 0.00013 0.00016 -0.00070
F4 -0.00141 -0.00203 -0.00100
F5 0.00132 0.00049 0.00103
F6 -0.00280 -0.00075 0.00043
F7 0.00027 0.00042 0.00008
F8 0.00309 0.00162 -0.00467
F9 0.00214 0.00094 0.00060
F10 0.00098 0.00328 -0.00144
F11 -0.00308 0.00135 0.00091
F12 -0.00007 0.00061 0.00005
F13 -0.00110 0.00258 -0.00250
F14 -0.00350 0.00504 0.00456
F15 0.00070 -0.00234 0.00192
F16 -0.00230 -0.00219 -0.00319
F17 -0.00072 0.00034 0.00123
F18 0.00111 -0.00240 -0.00006
F19 -0.00454 0.00066 0.00078
F20 0.00138 -0.00051 -0.00005
F21 -0.00021 -0.00321 -0.00154
F22 -0.00054 -0.00003 0.00113
F23 -0.00020 -0.00029 0.00192
F24 -0.09468 -0.03032 -0.33052
F25 -0.00267 -0.00596 0.01331
F26 0.00743 -0.00136 0.00192
F27 0.00010 -0.00048 -0.00096
F28 -0.00038 -0.00056 0.00066
F29 -0.00127 0.00377 -0.00495
F30 -0.00002 0.00065 0.00060
F31 0.00475 0.00823 0.03860
F32 0.00042 0.00119 0.00091
F33 -0.00016 0.00107 0.00089
F34 0.00128 0.00132 -0.00065
F35 0.00035 0.00164 0.00076
F36 -0.00064 0.00576 0.00168
Na1 0.00054 0.00028 0.00170
Na2 0.00047 -0.00530 -0.00405
Na3 -0.00113 -0.00013 0.00236
Na4 -0.00001 0.00175 -0.00077
Si1 0.00062 0.00276 0.00154
Mn1 0.00161 -0.00341 -0.00644
Se1 0.00001 -0.00988 0.00840
Pt1 0.08335 0.02670 0.28086
Pt2 -0.00086 0.00149 -0.00363
Pb1 0.01018 0.00281 -0.00971
Pb2 -0.00047 -0.00334 0.00572
Pb3 -0.00131 -0.00008 -0.00456
Pb4 0.00359 -0.00116 0.00572

F24 moved by -0.00404 -0.00022 -0.01444; energy -118109.164199
C1 -0.00158 -0.00464 -0.00016
F1 -0.00140 -0.00125 -0.00430
F2 -0.00065 0.00007 0.00007
F3 -0.00064 0.00022 0.00043
F4 -0.00028 -0.00104 -0.00165
F5 0.00077 0.00070 0.00007
F6 0.00325 0.00080 -0.00055
F7 0.00003 0.00087 -0.00024
F8 -0.00255 -0.00196 0.00509
F9 -0.00280 -0.00111 0.00003
F10 0.00256 -0.00157 0.00057
F11 0.00274 -0.00123 -0.00029
F12 -0.00006 -0.00041 0.00007
F13 0.00132 -0.00131 0.00185
F14 0.00359 -0.00507 -0.00378
F15 -0.00131 0.00194 -0.00181
F16 0.00201 0.00441 0.00590
F17 -0.00137 0.00130 -0.00007
F18 -0.00181 0.00254 -0.00034
F19 0.00447 0.00008 -0.00069
F20 0.00136 0.00037 0.00061
F21 -0.00008 0.00318 0.00086
F22 -0.00049 -0.00046 0.00056
F23 -0.00005 0.00171 -0.00151
F24 0.08546 0.02696 0.30612
F25 0.00458 0.00644 -0.01509
F26 -0.00750 0.00165 -0.00138
F27 0.00007 0.00019 0.00015
F28 -0.00016 -0.00022 -0.00065
F29 0.00114 -0.00373 0.00474
F30 0.00016 0.00117 -0.00009
F31 -0.00434 -0.00766 -0.03740
F32 0.00025 0.00187 0.00016
F33 0.00141 0.00001 -0.00421
F34 -0.00052 -0.00197 0.00077
F35 -0.00138 -0.00293 -0.00158
F36 0.00039 -0.00696 -0.00271
Na1 -0.00074 -0.00020 -0.00192
Na2 -0.00062 0.00442 0.00215
Na3 0.00081 0.00018 -0.00200
Na4 -0.00016 -0.00205 -0.00043
Si1 0.00109 0.00122 0.00039
Mn1 -0.00111 0.00442 0.01087
Se1 -0.00343 0.00822 -0.00623
Pt1 -0.07588 -0.02506 -0.25398
Pt2 0.00185 -0.00307 0.00338
Pb1 -0.01013 -0.00243 0.00952
Pb2 0.00240 0.00208 -0.00689
Pb3 0.00234 0.00009 0.00481
Pb4 -0.00303 -0.00072 -0.00925

F25 moved by 0.01500 -0.00003 0.00004; energy -118109.166211
C1 -0.00171 -0.00241 -0.00067
F1 0.00184 0.00052 -0.00085
F2 -0.00047 0.00036 -0.00050
F3 -0.00022 -0.00023 -0.00140
F4 -0.00090 -0.00174 -0.00132
F5 0.00094 0.00031 0.00041
F6 0.00088 -0.00029 -0.00033
F7 -0.00001 0.00005 -0.00028
F8 0.00006 -0.00014 0.00008
F9 -0.00298 -0.00279 0.01800
F10 0.00207 0.00167 -0.00089
F11 0.01190 -0.00305 -0.01240
F12 -0.00009 0.00035 0.00011
F13 -0.00032 0.00148 -0.00111
F14 -0.00057 0.00084 0.00177
F15 0.00026 -0.00027 0.00028
F16 -0.00104 -0.00084 -0.00029
F17 -0.00077 0.00097 0.00064
F18 0.00092 0.00053 -0.00082
F19 0.00296 -0.00194 0.00429
F20 0.00141 -0.00018 0.00018
F21 -0.00009 -0.00009 -0.00042
F22 -0.00020 -0.00030 0.00110
F23 0.00122 0.00063 0.00057
F24 0.00011 0.00060 -0.00412
F25 -0.05481 -0.00049 0.04961
F26 0.00033 -0.00004 0.00010
F27 0.00014 -0.00019 -0.00057
F28 0.00015 0.00515 -0.00610
F29 0.00060 -0.00037 -0.00032
F30 0.00003 0.00079 0.00020
F31 0.00042 0.00005 -0.00058
F32 0.00027 0.00108 0.00055
F33 -0.00300 0.00108 -0.00908
F34 0.00051 -0.00008 -0.00009
F35 -0.00387 -0.00242 0.00003
F36 -0.00002 0.00083 -0.00081
Na1 -0.00093 -0.00048 0.00128
Na2 -0.00470 -0.00003 -0.00314
Na3 0.00004 0.00101 0.00096
Na4 0.00027 -0.00086 -0.00033
Si1 0.00034 0.00215 0.00114
Mn1 0.05233 0.00125 -0.03972
Se1 -0.00178 -0.00285 0.00276
Pt1 -0.00035 0.00006 0.00280
Pt2 -0.00397 -0.00067 0.00056
Pb1 -0.00208 0.00362 -0.00103
Pb2 0.00234 -0.00070 0.00092
Pb3 -0.00008 -0.00133 -0.00118
Pb4 0.00262 -0.00056 0.00004

F25 moved by -0.01500 0.00003 -0.00004; energy -118109.166184
C1 -0.00221 -0.00538 -0.00188
F1 -0.00211 -0.00031 0.00096
F2 -0.00078 0.00024 -0.00027
F3 -0.00027 0.00059 0.00111
F4 -0.00078 -0.00131 -0.00130
F5 0.00116 0.00088 0.00068
F6 -0.00038 0.00036 0.00045
F7 0.00033 0.00122 0.00010
F8 0.00061 -0.00013 0.00062
F9 0.00233 0.00267 -0.01754
F10 0.00146 -0.00003 -0.00002
F11 -0.01171 0.00303 0.01253
F12 -0.00004 -0.00018 -0.00003
F13 0.00057 -0.00027 0.00050
F14 0.00068 -0.00082 -0.00102
F15 -0.00088 -0.00010 -0.00018
F16 0.00079 0.00311 0.00291
F17 -0.00133 0.00066 0.00053
F18 -0.00163 -0.00046 0.00041
F19 -0.00305 0.00260 -0.00414
F20 0.00131 0.00003 0.00040
F21 -0.00013 0.00004 -0.00005
F22 -0.00083 -0.00020 0.00061
F23 -0.00147 0.00080 -0.00018
F24 -0.00138 -0.00001 0.00374
F25 0.05649 0.00069 -0.04989
F26 -0.00027 0.00035 0.00037
F27 0.00002 -0.00012 -0.00021
F28 -0.00075 -0.00590 0.00606
F29 -0.00065 0.00048 0.00038
F30 0.00012 0.00103 0.00029
F31 -0.00016 0.00024 0.00052
F32 0.00040 0.00199 0.00051
F33 0.00417 -0.00001 0.00585
F34 0.00019 -0.00063 0.00019
F35 0.00278 0.00119 -0.00069
F36 -0.00023 -0.00181 -0.00015
Na1 0.00076 0.00054 -0.00152
Na2 0.00457 -0.00079 0.00128
Na3 -0.00030 -0.00098 -0.00066
Na4 -0.00045 0.00058 -0.00091
Si1 0.00139 0.00184 0.00070
Mn1 -0.05207 -0.00017 0.04340
Se1 -0.00153 0.00136 -0.00043
Pt1 -0.00002 -0.00195 -0.00109
Pt2 0.00498 -0.00088 -0.00073
Pb1 0.00203 -0.00331 0.00086
Pb2 -0.00048 -0.00060 -0.00216
Pb3 0.00114 0.00130 0.00146
Pb4 -0.00238 -0.00146 -0.00244

F25 moved by 0.00539 0.01400 0.00001; energy -118109.166196
C1 0.00094 -0.00670 -0.00366
F1 0.00122 -0.00016 -0.00038
F2 -0.00053 0.00034 -0.00063
F3 -0.00007 -0.00037 -0.00127
F4 -0.00066 -0.00095 -0.00107
F5 0.00062 0.00099 0.00073
F6 0.00058 -0.00014 -0.00017
F7 -0.00142 0.00284 0.00128
F8 -0.00008 -0.00058 0.00017
F9 -0.00326 -0.00329 -0.00099
F10 0.00229 0.00217 -0.00103
F11 0.00270 -0.00370 -0.00118
F12 -0.00019 0.00070 0.00032
F13 -0.00039 0.00168 -0.00123
F14 0.00016 0.00254 0.00129
F15 -0.00024 0.00069 0.00011
F16 -0.00168 -0.00301 -0.00034
F17 -0.00072 0.00134 0.00055
F18 0.00027 -0.00136 -0.00046
F19 -0.00219 -0.00041 -0.00002
F20 0.00121 0.00011 -0.00006
F21 -0.00009 0.00019 -0.00045
F22 -0.00054 0.00032 0.00059
F23 0.00062 -0.00015 0.00123
F24 0.00029 0.00115 -0.00778
F25 -0.01980 -0.05269 0.03247
F26 0.00040 -0.00042 0.00043
F27 0.00011 0.00026 -0.00066
F28 0.00648 0.00705 -0.01675
F29 0.00031 -0.00068 -0.00022
F30 -0.00047 0.00086 0.00107
F31 -0.00006 -0.00036 -0.00141
F32 0.00009 0.00289 0.00088
F33 -0.00012 -0.00419 -0.00715
F34 0.00109 0.00053 0.00006
F35 -0.00513 0.00115 0.01515
F36 0.00011 0.00176 -0.00095
Na1 -0.00064 -0.00002 0.00095
Na2 -0.00098 0.00095 -0.00152
Na3 -0.00001 0.00068 0.00043
Na4 0.00006 -0.00165 0.00022
Si1 0.00061 0.00055 0.00173
Mn1 0.01584 0.03940 -0.00492
Se1 -0.00240 -0.00474 0.00292
Pt1 0.00088 0.00064 0.00394
Pt2 -0.00082 0.00251 -0.00025
Pb1 0.00098 -0.00019 -0.00130
Pb2 0.00220 0.00017 0.00209
Pb3 -0.00105 -0.00345 -0.00143
Pb4 0.00347 0.01479 -0.01133

F25 moved by -0.00539 -0.01400 -0.00001; energy -118109.166180
C1 -0.00481 -0.00109 0.00111
F1 -0.00146 0.00039 0.00048
F2 -0.00072 0.00025 -0.00014
F3 -0.00042 0.00073 0.00096
F4 -0.00101 -0.00210 -0.00154
F5 0.00147 0.00019 0.00035
F6 -0.00008 0.00021 0.00030
F7 0.00171 -0.00150 -0.00142
F8 0.00075 0.00031 0.00054
F9 0.00261 0.00305 0.00182
F10 0.00124 -0.00053 0.00012
F11 -0.00307 0.00379 0.00187
F12 0.00006 -0.00053 -0.00024
F13 0.00064 -0.00048 0.00063
F14 -0.00005 -0.00254 -0.00050
F15 -0.00039 -0.00105 -0.00001
F16 0.00144 0.00530 0.00296
F17 -0.00137 0.00030 0.00063
F18 -0.00098 0.00144 0.00004
F19 0.00200 0.00116 0.00006
F20 0.00151 -0.00025 0.00065
F21 -0.00013 -0.00023 -0.00003
F22 -0.00048 -0.00082 0.00112
F23 -0.00087 0.00158 -0.00084
F24 -0.00158 -0.00057 0.00748
F25 0.02169 0.05314 -0.03497
F26 -0.00034 0.00074 0.00002
F27 0.00005 -0.00057 -0.00012
F28 -0.00675 -0.00745 0.01618
F29 -0.00035 0.00080 0.00028
F30 0.00061 0.00096 -0.00057
F31 0.00032 0.00065 0.00137
F32 0.00058 0.00019 0.00018
F33 0.00134 0.00522 0.00387
F34 -0.00040 -0.00125 0.00005
F35 0.00416 -0.00264 -0.01625
F36 -0.00036 -0.00274 -0.00002
Na1 0.00047 0.00008 -0.00119
Na2 0.00080 -0.00176 -0.00037
Na3 -0.00026 -0.00065 -0.00012
Na4 -0.00023 0.00136 -0.00145
Si1 0.00111 0.00346 0.00010
Mn1 -0.01550 -0.03829 0.01008
Se1 -0.00091 0.00325 -0.00060
Pt1 -0.00126 -0.00254 -0.00226
Pt2 0.00182 -0.00406 0.00013
Pb1 -0.00106 0.00045 0.00113
Pb2 -0.00034 -0.00146 -0.00334
Pb3 0.00210 0.00342 0.00171
Pb4 -0.00328 -0.01725 0.00977

F25 moved by 0.00404 0.00022 0.01444; energy -118109.165129
C1 0.00062 -0.00609 -0.00123
F1 -0.00200 0.00038 -0.00085
F2 -0.00065 -0.00002 0.00005
F3 -0.00047 0.00120 0.00332
F4 -0.00107 -0.00184 -0.00207
F5 0.00029 0.00081 -0.00007
F6 -0.00119 0.00075 0.00012
F7 -0.00093 0.00224 0.00044
F8 0.00150 0.00023 0.00161
F9 0.00899 -0.00564 0.02330
F10 0.00081 -0.00135 0.00086
F11 -0.00633 0.00320 -0.00531
F12 -0.00006 -0.00048 0.00023
F13 0.00134 -0.00210 0.00223
F14 0.00099 -0.00249 -0.00343
F15 -0.00099 -0.00030 -0.00075
F16 0.00232 0.00590 0.00957
F17 -0.00131 0.00022 0.00010
F18 -0.00132 0.00178 0.00128
F19 0.00690 -0.00269 0.00214
F20 0.00152 -0.00032 0.00089
F21 -0.00009 0.00039 0.00036
F22 -0.00027 -0.00126 0.00065
F23 0.00023 0.00102 -0.00100
F24 -0.00154 -0.00040 0.01317
F25 0.03215 0.01539 -0.21231
F26 -0.00044 0.00038 0.00150
F27 0.00001 -0.00023 0.00020
F28 -0.00460 -0.00895 0.00107
F29 -0.00119 0.00138 0.00089
F30 -0.00019 0.00114 0.00038
F31 0.00150 0.00160 0.00329
F32 -0.00001 0.00237 0.00043
F33 -0.00609 -0.00115 0.01750
F34 -0.00056 -0.00238 0.00130
F35 -0.00357 0.00944 0.00801
F36 -0.00033 -0.00515 0.00115
Na1 0.00207 0.00140 -0.00426
Na2 -0.00094 -0.00046 0.00159
Na3 -0.00019 -0.00289 -0.00302
Na4 -0.00037 0.00214 -0.00139
Si1 0.00104 0.00347 0.00007
Mn1 -0.02147 -0.00255 0.15444
Se1 -0.00119 0.00561 -0.00493
Pt1 -0.00221 -0.00463 -0.00703
Pt2 -0.00027 -0.00374 -0.00256
Pb1 0.00121 -0.00176 0.00589
Pb2 -0.00370 -0.00072 -0.01244
Pb3 0.00144 0.00191 0.00475
Pb4 0.00059 -0.00472 -0.00019

F25 moved by -0.00404 -0.00022 -0.01444; energy -118109.165085
C1 -0.00454 -0.00164 -0.00125
F1 0.00183 -0.00015 0.00090
F2 -0.00060 0.00064 -0.00081
F3 -0.00001 -0.00087 -0.00369
F4 -0.00060 -0.00120 -0.00052
F5 0.00180 0.00036 0.00114
F6 0.00169 -0.00070 0.00003
F7 0.00126 -0.00097 -0.00064
F8 -0.00085 -0.00051 -0.00091
F9 -0.01026 0.00575 -0.02357
F10 0.00273 0.00299 -0.00178
F11 0.00604 -0.00315 0.00630
F12 -0.00007 0.00064 -0.00017
F13 -0.00111 0.00333 -0.00286
F14 -0.00089 0.00259 0.00422
F15 0.00037 -0.00006 0.00087
F16 -0.00261 -0.00373 -0.00696
F17 -0.00078 0.00142 0.00110
F18 0.00062 -0.00171 -0.00173
F19 -0.00696 0.00331 -0.00202
F20 0.00119 0.00018 -0.00030
F21 -0.00014 -0.00044 -0.00084
F22 -0.00077 0.00076 0.00109
F23 -0.00047 0.00043 0.00136
F24 0.00027 0.00101 -0.01353
F25 -0.03496 -0.01494 0.22427
F26 0.00050 -0.00006 -0.00107
F27 0.00015 -0.00009 -0.00098
F28 0.00411 0.00835 -0.00082
F29 0.00115 -0.00128 -0.00083
F30 0.00035 0.00069 0.00008
F31 -0.00124 -0.00131 -0.00330
F32 0.00068 0.00068 0.00062
F33 0.00759 0.00226 -0.02162
F34 0.00127 0.00169 -0.00122
F35 0.00257 -0.01114 -0.00890
F36 0.00007 0.00414 -0.00214
Na1 -0.00227 -0.00136 0.00408
Na2 0.00069 -0.00034 -0.00357
Na3 -0.00007 0.00297 0.00337
Na4 0.00019 -0.00246 0.00013
Si1 0.00069 0.00052 0.00171
Mn1 0.02706 0.00425 -0.16353
Se1 -0.00212 -0.00712 0.00732
Pt1 0.00184 0.00278 0.00870
Pt2 0.00122 0.00218 0.00257
Pb1 -0.00126 0.00204 -0.00615
Pb2 0.00563 -0.00061 0.01134
Pb3 -0.00041 -0.00196 -0.00451
Pb4 -0.00058 0.00188 -0.00097

F26 moved by 0.01500 -0.00003 0.00004; energy -118109.166276
C1 -0.00185 -0.00457 -0.00108
F1 -0.00099 0.00339 -0.00037
F2 -0.00050 0.00038 -0.00034
F3 -0.00057 -0.00354 0.00229
F4 -0.00081 -0.00155 -0.00138
F5 0.00099 0.00061 0.00049
F6 0.00069 0.00010 0.00032
F7 0.00000 0.00084 -0.00006
F8 0.00267 -0.00014 -0.00075
F9 -0.00036 -0.00007 0.00029
F10 0.00296 0.00118 -0.00070
F11 -0.00006 0.00006 0.00054
F12 0.00028 -0.00029 -0.00006
F13 0.00039 0.00010 -0.00008
F14 0.00030 -0.00042 0.00013
F15 -0.00036 -0.00025 0.00007
F16 0.00052 0.00160 0.00175
F17 -0.00093 0.00080 0.00051
F18 -0.00323 0.00421 -0.00573
F19 0.00149 -0.00546 0.00586
F20 0.00124 -0.00013 0.00028
F21 0.00006 -0.00024 -0.00017
F22 -0.00050 -0.00040 0.00104
F23 -0.01715 -0.00066 0.00224
F24 0.00875 -0.00063 0.00514
F25 0.00124 0.00049 -0.00140
F26 -0.04516 0.02783 -0.02129
F27 -0.00010 0.00009 -0.00053
F28 -0.00025 -0.00040 0.00002
F29 0.00031 0.00030 0.00016
F30 0.00013 0.00109 0.00012
F31 0.00014 0.00038 0.00154
F32 0.00049 0.00194 0.00056
F33 0.00040 0.00047 -0.00168
F34 0.00022 -0.00063 0.00016
F35 -0.00053 -0.00074 -0.00054
F36 0.00107 -0.00197 -0.00024
Na1 0.00011 -0.00086 -0.00028
Na2 0.00010 -0.00084 -0.00132
Na3 0.00255 0.00027 -0.00382
Na4 -0.00008 -0.00006 -0.00069
Si1 0.00086 0.00191 0.00100
Mn1 0.00008 0.00069 0.00230
Se1 -0.00390 0.00114 0.00024
Pt1 -0.00259 -0.00193 -0.00286
Pt2 0.05703 -0.02243 0.01778
Pb1 0.00037 -0.00001 -0.00104
Pb2 0.00000 0.00025 -0.00018
Pb3 0.00023 0.00057 0.00056
Pb4 -0.00573 -0.00242 0.00119

F26 moved by -0.01500 0.00003 -0.00004; energy -118109.166279
C1 -0.00203 -0.00321 -0.00145
F1 0.00073 -0.00314 0.00040
F2 -0.00075 0.00022 -0.00042
F3 0.00012 0.00398 -0.00262
F4 -0.00087 -0.00150 -0.00123
F5 0.00110 0.00057 0.00058
F6 -0.00020 -0.00004 -0.00019
F7 0.00031 0.00044 -0.00013
F8 -0.00203 -0.00013 0.00148
F9 -0.00027 -0.00013 0.00039
F10 0.00057 0.00046 -0.00022
F11 -0.00027 0.00008 0.00009
F12 -0.00040 0.00045 0.00013
F13 -0.00014 0.00110 -0.00052
F14 -0.00020 0.00042 0.00062
F15 -0.00025 -0.00012 0.00004
F16 -0.00077 0.00069 0.00087
F17 -0.00116 0.00083 0.00068
F18 0.00255 -0.00391 0.00521
F19 -0.00177 0.00636 -0.00615
F20 0.00148 -0.00001 0.00031
F21 -0.00029 0.00018 -0.00030
F22 -0.00054 -0.00012 0.00069
F23 0.01698 0.00211 -0.00183
F24 -0.00967 0.00118 -0.00527
F25 0.00064 -0.00008 -0.00026
F26 0.04441 -0.02657 0.02092
F27 0.00026 -0.00041 -0.00024
F28 -0.00029 -0.00042 0.00000
F29 -0.00035 -0.00017 -0.00009
F30 0.00002 0.00073 0.00037
F31 0.00011 -0.00007 -0.00155
F32 0.00018 0.00112 0.00050
F33 0.00083 0.00061 -0.00151
F34 0.00047 -0.00008 -0.00006
F35 -0.00051 -0.00052 -0.00025
F36 -0.00131 0.00095 -0.00073
Na1 -0.00028 0.00091 0.00005
Na2 -0.00026 0.00001 -0.00061
Na3 -0.00274 -0.00024 0.00411
Na4 -0.00010 -0.00022 -0.00056
Si1 0.00087 0.00211 0.00081
Mn1 0.00045 0.00032 0.00197
Se1 0.00059 -0.00259 0.00211
Pt1 0.00225 0.00003 0.00447
Pt2 -0.05562 0.01950 -0.01679
Pb1 -0.00045 0.00030 0.00086
Pb2 0.00186 -0.00157 -0.00106
Pb3 0.00082 -0.00056 -0.00028
Pb4 0.00592 0.00019 -0.00335

F26 moved by 0.00539 0.01400 0.00001; energy -118109.165341
C1 -0.00393 -0.01080 -0.00348
F1 0.00154 -0.00489 0.00141
F2 -0.00066 0.00138 -0.00060
F3 -0.00228 0.00418 -0.00129
F4 -0.00088 -0.00125 -0.00233
F5 0.00242 0.00178 0.00180
F6 -0.00002 -0.00007 -0.00090
F7 -0.00041 0.00196 0.00050
F8 0.00160 -0.00109 -0.00031
F9 -0.00032 -0.00019 -0.00004
F10 0.00333 0.00183 -0.00053
F11 -0.00107 -0.00097 -0.00047
F12 -0.00068 0.00192 0.00135
F13 -0.00038 0.00199 -0.00076
F14 0.00072 0.00024 0.00066
F15 -0.00117 0.00008 -0.00001
F16 0.00007 0.00070 0.00170
F17 -0.00065 0.00134 -0.00039
F18 -0.00120 0.00148 -0.00280
F19 -0.00116 -0.00734 0.00496
F20 0.00111 0.00084 -0.00021
F21 0.00009 -0.00039 -0.00045
F22 -0.00038 0.00123 -0.00060
F23 -0.00799 0.00746 -0.02213
F24 0.00056 -0.00156 0.00084
F25 0.00086 -0.00021 -0.00075
F26 0.00969 -0.18692 0.13104
F27 0.00010 0.00259 -0.00301
F28 -0.00067 -0.00048 -0.00044
F29 0.00016 -0.00077 0.00011
F30 0.00050 0.00202 0.00005
F31 0.00005 -0.00023 -0.00086
F32 0.00118 0.00526 0.00126
F33 0.00046 0.00019 -0.00160
F34 0.00048 0.00108 0.00011
F35 -0.00065 -0.00166 -0.00105
F36 -0.00167 0.00082 -0.00005
Na1 -0.00061 -0.00126 -0.00106
Na2 -0.00141 0.00097 0.00208
Na3 0.00046 0.00240 0.00103
Na4 -0.00003 -0.00057 -0.00019
Si1 0.00073 -0.00258 0.00520
Mn1 0.00149 0.00185 0.00360
Se1 -0.00060 -0.00625 0.00134
Pt1 -0.00075 0.00047 0.00228
Pt2 -0.00046 0.18366 -0.11053
Pb1 -0.00010 0.00186 -0.00042
Pb2 0.00201 -0.00110 -0.00154
Pb3 0.00146 -0.00322 -0.00004
Pb4 -0.00092 0.00225 -0.00250

F26 moved by -0.00539 -0.01400 -0.00001; energy -118109.165368
C1 0.00004 0.00306 0.00094
F1 -0.00171 0.00505 -0.00124
F2 -0.00058 -0.00079 -0.00018
F3 0.00170 -0.00368 0.00092
F4 -0.00079 -0.00179 -0.00027
F5 -0.00034 -0.00060 -0.00073
F6 0.00053 0.00015 0.00101
F7 0.00073 -0.00070 -0.00069
F8 -0.00092 0.00082 0.00100
F9 -0.00031 -0.00002 0.00071
F10 0.00020 -0.00018 -0.00038
F11 0.00072 0.00110 0.00108
F12 0.00055 -0.00174 -0.00127
F13 0.00063 -0.00079 0.00016
F14 -0.00061 -0.00020 0.00011
F15 0.00054 -0.00044 0.00011
F16 -0.00033 0.00156 0.00092
F17 -0.00145 0.00029 0.00157
F18 0.00050 -0.00125 0.00224
F19 0.00098 0.00797 -0.00479
F20 0.00162 -0.00099 0.00080
F21 -0.00031 0.00035 -0.00002
F22 -0.00065 -0.00173 0.00231
F23 0.00747 -0.00585 0.02189
F24 -0.00188 0.00214 -0.00120
F25 0.00101 0.00060 -0.00088
F26 -0.00750 0.17959 -0.12239
F27 0.00006 -0.00293 0.00226
F28 0.00012 -0.00036 0.00044
F29 -0.00020 0.00088 -0.00005
F30 -0.00036 -0.00021 0.00045
F31 0.00021 0.00052 0.00080
F32 -0.00052 -0.00225 -0.00022
F33 0.00077 0.00088 -0.00161
F34 0.00022 -0.00180 0.00000
F35 -0.00039 0.00039 0.00026
F36 0.00143 -0.00180 -0.00092
Na1 0.00044 0.00133 0.00083
Na2 0.00122 -0.00175 -0.00395
Na3 -0.00070 -0.00238 -0.00076
Na4 -0.00014 0.00028 -0.00105
Si1 0.00100 0.00659 -0.00339
Mn1 -0.00094 -0.00082 0.00069
Se1 -0.00272 0.00475 0.00099
Pt1 0.00038 -0.00237 -0.00055
Pt2 -0.00037 -0.17782 0.10288
Pb1 0.00001 -0.00161 0.00025
Pb2 -0.00016 -0.00016 0.00032
Pb3 -0.00040 0.00316 0.00033
Pb4 0.00121 -0.00444 0.00025

F26 moved by 0.00404 0.00022 0.01444; energy -118109.165333
C1 -0.00100 -0.00276 0.00092
F1 0.00051 -0.00076 0.00043
F2 -0.00060 -0.00040 -0.00003
F3 -0.00077 0.00575 -0.00906
F4 -0.00061 -0.00152 0.00034
F5 0.00037 0.00021 -0.00012
F6 0.00097 -0.00056 0.00293
F7 0.00009 0.00054 -0.00037
F8 -0.00141 0.00089 0.00087
F9 -0.00045 0.00012 0.00096
F10 0.00143 0.00017 -0.00100
F11 0.00126 0.00051 0.00186
F12 0.00058 -0.00128 -0.00158
F13 0.00025 0.00029 -0.00058
F14 -0.00038 -0.00063 0.00028
F15 0.00053 -0.00041 0.00077
F16 -0.00046 0.00114 -0.00014
F17 -0.00149 0.00036 0.00205
F18 -0.00329 0.00369 -0.00507
F19 0.00264 -0.00153 0.00304
F20 0.00157 -0.00083 0.00096
F21 -0.00018 -0.00057 -0.00008
F22 -0.00067 -0.00156 0.00266
F23 -0.00247 -0.02392 0.00753
F24 0.00739 -0.00015 0.00131
F25 0.00088 0.00053 0.00037
F26 -0.03060 0.13823 -0.17040
F27 -0.00003 -0.00352 0.00223
F28 0.00022 0.00029 0.00083
F29 0.00062 0.00087 0.00031
F30 0.00010 0.00094 -0.00042
F31 0.00007 0.00058 0.00265
F32 0.00021 0.00124 0.00027
F33 -0.00008 0.00199 0.00159
F34 0.00029 -0.00084 -0.00052
F35 -0.00029 0.00040 0.00111
F36 -0.00009 -0.00059 -0.00206
Na1 -0.00036 -0.00206 0.00073
Na2 0.00128 -0.00179 -0.00495
Na3 -0.00319 -0.00106 0.01354
Na4 -0.00013 0.00019 -0.00134
Si1 0.00110 0.00638 -0.00434
Mn1 -0.00073 -0.00123 -0.00340
Se1 -0.00257 0.00286 0.00442
Pt1 -0.00174 -0.00128 -0.00462
Pt2 0.03291 -0.11576 0.15707
Pb1 -0.00081 -0.00110 -0.00484
Pb2 0.00090 -0.00233 0.00076
Pb3 -0.00023 0.00293 -0.00106
Pb4 -0.00152 -0.00260 0.00318

F26 moved by -0.00404 -0.00022 -0.01444; energy -118109.165303
C1 -0.00290 -0.00506 -0.00349
F1 -0.00074 0.00106 -0.00040
F2 -0.00065 0.00099 -0.00075
F3 0.00026 -0.00555 0.00884
F4 -0.00106 -0.00153 -0.00294
F5 0.00173 0.00098 0.00121
F6 -0.00045 0.00063 -0.00277
F7 0.00021 0.00075 0.00019
F8 0.00208 -0.00116 -0.00019
F9 -0.00019 -0.00032 -0.00029
F10 0.00212 0.00149 0.00008
F11 -0.00160 -0.00038 -0.00123
F12 -0.00071 0.00145 0.00166
F13 0.00000 0.00092 -0.00003
F14 0.00049 0.00066 0.00049
F15 -0.00115 0.00004 -0.00066
F16 0.00021 0.00112 0.00274
F17 -0.00061 0.00127 -0.00087
F18 0.00261 -0.00373 0.00469
F19 -0.00292 0.00239 -0.00311
F20 0.00116 0.00068 -0.00037
F21 -0.00005 0.00052 -0.00039
F22 -0.00037 0.00106 -0.00095
F23 0.00230 0.02599 -0.00716
F24 -0.00851 0.00073 -0.00169
F25 0.00099 -0.00013 -0.00197
F26 0.03188 -0.14661 0.17551
F27 0.00019 0.00317 -0.00299
F28 -0.00076 -0.00111 -0.00082
F29 -0.00065 -0.00075 -0.00025
F30 0.00004 0.00089 0.00091
F31 0.00018 -0.00028 -0.00269
F32 0.00046 0.00183 0.00079
F33 0.00130 -0.00089 -0.00475
F34 0.00041 0.00014 0.00062
F35 -0.00075 -0.00166 -0.00188
F36 -0.00017 -0.00038 0.00109
Na1 0.00019 0.00210 -0.00093
Na2 -0.00145 0.00099 0.00306
Na3 0.00248 0.00092 -0.01179
Na4 -0.00005 -0.00048 0.00010
Si1 0.00063 -0.00235 0.00615
Mn1 0.00129 0.00224 0.00763
Se1 -0.00075 -0.00437 -0.00205
Pt1 0.00131 -0.00061 0.00630
Pt2 -0.03279 0.12256 -0.16325
Pb1 0.00073 0.00138 0.00461
Pb2 0.00096 0.00103 -0.00194
Pb3 0.00130 -0.00299 0.00132
Pb4 0.00180 0.00041 -0.00542

F27 moved by 0.01500 -0.00003 0.00004; energy -118109.166008
C1 -0.00173 -0.00377 -0.00212
F1 0.00003 0.00016 0.00006
F2 -0.00862 0.01368 0.00007
F3 -0.00004 0.00013 -0.00026
F4 -0.00710 -0.00231 0.01291
F5 0.00116 0.00057 0.00081
F6 0.00457 0.00414 0.00176
F7 0.00007 0.00068 -0.00002
F8 0.00188 -0.00099 0.00003
F9 0.00013 -0.00065 0.00058
F10 0.00415 0.00151 -0.00065
F11 -0.00028 0.00029 0.00034
F12 0.00037 0.00007 -0.00062
F13 0.00158 0.00028 -0.00004
F14 -0.00075 -0.00045 0.00065
F15 0.00094 -0.00046 -0.00021
F16 -0.00059 0.00071 0.00048
F17 0.02252 0.01963 -0.03430
F18 -0.00033 0.00010 -0.00019
F19 -0.00013 0.00040 0.00015
F20 0.02788 -0.03473 0.01735
F21 0.00165 -0.00055 -0.00018
F22 -0.00399 -0.00010 0.00102
F23 -0.00014 0.00089 0.00008
F24 -0.00033 0.00043 -0.00024
F25 0.00100 0.00021 -0.00090
F26 -0.00015 0.00024 0.00017
F27 -0.08082 0.00485 -0.00496
F28 0.00043 0.00025 -0.00001
F29 -0.00023 -0.00001 0.00009
F30 -0.00007 0.00077 0.00063
F31 0.00045 0.00010 0.00010
F32 0.00032 0.00146 0.00063
F33 0.00069 0.00059 -0.00157
F34 0.00187 -0.00054 -0.00088
F35 -0.00081 -0.00100 -0.00059
F36 0.00006 -0.00063 -0.00149
Na1 -0.00050 -0.00076 -0.00049
Na2 0.00007 -0.00043 -0.00096
Na3 0.00102 -0.00136 0.00012
Na4 -0.00483 -0.00071 -0.00127
Si1 0.04739 -0.00202 0.00345
Mn1 -0.00030 0.00060 0.00194
Se1 -0.00782 -0.00196 0.00318
Pt1 -0.00441 -0.00055 0.00169
Pt2 0.00041 -0.00089 0.00008
Pb1 -0.00068 -0.00089 -0.00198
Pb2 0.00216 0.00256 0.00126
Pb3 0.00182 0.00127 0.00508
Pb4 0.00001 -0.00077 -0.00080

F27 moved by -0.01500 0.00003 -0.00004; energy -118109.166006
C1 -0.00215 -0.00400 -0.00042
F1 -0.00026 0.00007 0.00002
F2 0.00753 -0.01272 -0.00083
F3 -0.00045 0.00022 -0.00005
F4 0.00522 -0.00073 -0.01583
F5 0.00092 0.00061 0.00026
F6 -0.00399 -0.00397 -0.00157
F7 0.00024 0.00060 -0.00016
F8 -0.00121 0.00073 0.00067
F9 -0.00076 0.00044 0.00009
F10 -0.00062 0.00014 -0.00027
F11 -0.00006 -0.00016 0.00029
F12 -0.00050 0.00009 0.00069
F13 -0.00133 0.00091 -0.00056
F14 0.00086 0.00047 0.00010
F15 -0.00157 0.00010 0.00032
F16 0.00033 0.00155 0.00213
F17 -0.02502 -0.01845 0.03631
F18 -0.00038 -0.00001 -0.00024
F19 -0.00003 0.00031 -0.00010
F20 -0.02461 0.03366 -0.01630
F21 -0.00189 0.00051 -0.00029
F22 0.00295 -0.00037 0.00066
F23 -0.00011 0.00056 0.00029
F24 -0.00094 0.00017 -0.00010
F25 0.00088 0.00019 -0.00073
F26 0.00021 0.00009 0.00027
F27 0.08088 -0.00530 0.00435
F28 -0.00097 -0.00108 0.00003
F29 0.00018 0.00015 -0.00002
F30 0.00021 0.00105 -0.00014
F31 -0.00019 0.00020 -0.00014
F32 0.00034 0.00160 0.00043
F33 0.00053 0.00050 -0.00162
F34 -0.00117 -0.00020 0.00098
F35 -0.00023 -0.00027 -0.00019
F36 -0.00031 -0.00035 0.00051
Na1 0.00030 0.00080 0.00025
Na2 -0.00024 -0.00039 -0.00093
Na3 -0.00125 0.00114 0.00018
Na4 0.00465 0.00043 0.00002
Si1 -0.04577 0.00729 -0.00280
Mn1 0.00083 0.00041 0.00232
Se1 0.00450 0.00049 -0.00083
Pt1 0.00403 -0.00137 -0.00001
Pt2 0.00058 -0.00068 -0.00017
Pb1 0.00065 0.00122 0.00181
Pb2 -0.00025 -0.00389 -0.00250
Pb3 -0.00081 -0.00130 -0.00478
Pb4 0.00023 -0.00143 -0.00140

F27 moved by 0.00539 0.01400 0.00001; energy -118109.164752
C1 -0.00105 -0.00142 -0.00176
F1 -0.00016 0.00041 0.00022
F2 0.00568 0.06256 0.00133
F3 -0.00106 0.00131 0.00107
F4 -0.00358 -0.01024 0.00237
F5 0.00082 0.00024 0.00054
F6 0.00795 0.00478 0.00358
F7 0.00013 0.00035 -0.00006
F8 0.00038 0.00256 -0.00051
F9 -0.00119 0.00087 -0.00003
F10 0.00093 -0.00001 -0.00043
F11 -0.00027 0.00073 0.00041
F12 -0.00006 -0.00051 -0.00045
F13 0.00143 -0.00123 0.00156
F14 -0.00095 -0.00125 0.00028
F15 0.00098 -0.00129 -0.00036
F16 0.00024 0.00241 0.00247
F17 0.02257 0.00848 -0.02993
F18 -0.00002 0.00055 0.00001
F19 -0.00010 0.00058 -0.00004
F20 -0.01735 0.00665 -0.00781
F21 -0.00035 -0.00038 0.00009
F22 -0.00149 0.00169 -0.00429
F23 -0.00022 0.00239 -0.00129
F24 0.00001 0.00054 -0.00068
F25 0.00093 0.00063 -0.00091
F26 0.00021 0.00287 -0.00317
F27 -0.02531 -0.25490 0.13040
F28 0.00047 0.00221 -0.00029
F29 -0.00029 0.00325 -0.00029
F30 -0.00031 0.00029 0.00096
F31 0.00024 0.00039 0.00066
F32 0.00009 0.00033 0.00046
F33 0.00061 0.00229 -0.00148
F34 -0.00078 -0.00172 0.00047
F35 -0.00031 0.00248 0.00144
F36 0.00018 -0.00125 -0.00113
Na1 -0.00241 -0.00272 -0.00171
Na2 -0.00001 -0.00195 -0.00027
Na3 -0.00119 0.02859 -0.00220
Na4 -0.00117 0.00080 -0.00060
Si1 0.01421 0.15286 -0.09256
Mn1 0.00032 -0.00529 0.00163
Se1 -0.00228 0.00464 0.00021
Pt1 -0.00341 -0.00413 0.00174
Pt2 0.00059 -0.00487 0.00200
Pb1 -0.00032 0.00165 -0.00294
Pb2 0.00609 -0.00812 -0.00412
Pb3 0.00076 0.00259 0.00570
Pb4 -0.00015 -0.00190 -0.00029

F27 moved by -0.00539 -0.01400 -0.00001; energy -118109.164718
C1 -0.00283 -0.00637 -0.00079
F1 -0.00007 -0.00020 -0.00015
F2 -0.00720 -0.06458 -0.00219
F3 0.00057 -0.00095 -0.00140
F4 0.00175 0.00716 -0.00562
F5 0.00127 0.00094 0.00053
F6 -0.00724 -0.00457 -0.00334
F7 0.00017 0.00093 -0.00012
F8 0.00029 -0.00281 0.00120
F9 0.00055 -0.00106 0.00070
F10 0.00262 0.00166 -0.00048
F11 -0.00007 -0.00061 0.00022
F12 -0.00007 0.00068 0.00053
F13 -0.00118 0.00245 -0.00216
F14 0.00106 0.00125 0.00046
F15 -0.00160 0.00091 0.00047
F16 -0.00049 -0.00014 0.00015
F17 -0.02501 -0.00678 0.03165
F18 -0.00069 -0.00046 -0.00045
F19 -0.00007 0.00013 0.00009
F20 0.02002 -0.00645 0.00838
F21 0.00013 0.00028 -0.00056
F22 0.00048 -0.00214 0.00601
F23 -0.00003 -0.00093 0.00165
F24 -0.00127 0.00005 0.00033
F25 0.00094 -0.00023 -0.00072
F26 -0.00015 -0.00252 0.00358
F27 0.02510 0.26269 -0.14110
F28 -0.00101 -0.00301 0.00031
F29 0.00026 -0.00317 0.00036
F30 0.00046 0.00153 -0.00047
F31 0.00002 -0.00010 -0.00069
F32 0.00058 0.00273 0.00061
F33 0.00061 -0.00119 -0.00168
F34 0.00146 0.00102 -0.00036
F35 -0.00073 -0.00373 -0.00220
F36 -0.00042 0.00026 0.00016
Na1 0.00225 0.00276 0.00149
Na2 -0.00017 0.00114 -0.00163
Na3 0.00064 -0.02589 0.00226
Na4 0.00101 -0.00109 -0.00064
Si1 -0.01118 -0.15766 0.10461
Mn1 0.00023 0.00627 0.00260
Se1 -0.00104 -0.00611 0.00211
Pt1 0.00297 0.00230 -0.00003
Pt2 0.00041 0.00329 -0.00206
Pb1 0.00029 -0.00127 0.00275
Pb2 -0.00428 0.00676 0.00289
Pb3 0.00025 -0.00262 -0.00539
Pb4 0.00038 -0.00028 -0.00191

F27 moved by 0.00404 0.00022 0.01444; energy -118109.165083
C1 -0.00272 -0.00576 -0.00763
F1 0.00037 0.00078 0.00107
F2 -0.00149 0.01131 -0.00827
F3 -0.00013 0.00017 -0.00008
F4 0.01092 -0.00545 0.05758
F5 0.00244 0.00078 0.00261
F6 0.00254 0.00221 -0.00155
F7 -0.00041 0.00109 0.00084
F8 0.00196 -0.00108 -0.00023
F9 -0.00024 -0.00056 -0.00003
F10 0.00370 0.00133 0.00013
F11 -0.00042 0.00063 0.00003
F12 -0.00025 0.00076 0.00145
F13 0.00036 0.00154 -0.00162
F14 -0.00045 0.00173 0.00259
F15 -0.00060 0.00036 0.00048
F16 -0.00038 0.00111 0.00092
F17 -0.02086 -0.01106 0.01122
F18 -0.00038 0.00021 0.00003
F19 0.00009 0.00081 0.00102
F20 0.02032 -0.02235 0.00214
F21 0.00054 0.00011 -0.00122
F22 -0.00139 -0.00463 0.00162
F23 0.00001 -0.00066 0.00179
F24 -0.00114 -0.00025 -0.00057
F25 0.00077 0.00000 -0.00020
F26 -0.00017 -0.00242 0.00284
F27 -0.02533 0.14333 -0.20810
F28 -0.00051 -0.00154 0.00007
F29 -0.00001 -0.00010 -0.00022
F30 -0.00028 0.00067 0.00223
F31 0.00034 0.00023 -0.00119
F32 0.00062 0.00235 0.00159
F33 0.00070 0.00021 -0.00264
F34 -0.00128 0.00134 0.00027
F35 -0.00067 -0.00023 -0.00099
F36 -0.00012 -0.00041 0.00183
Na1 -0.00034 -0.00055 0.00037
Na2 -0.00010 0.00042 -0.00128
Na3 0.00009 0.00185 0.00221
Na4 -0.00093 -0.00036 0.00044
Si1 0.01584 -0.11013 0.14612
Mn1 0.00040 0.00140 0.00288
Se1 -0.00120 -0.00286 0.00000
Pt1 -0.00192 -0.00014 0.00407
Pt2 0.00001 0.00131 -0.00366
Pb1 -0.00452 -0.00640 -0.00346
Pb2 0.00159 0.00031 0.00284
Pb3 0.00415 -0.00020 -0.00695
Pb4 0.00051 -0.00119 -0.00340

F27 moved by -0.00404 -0.00022 -0.01444; energy -118109.165132
C1 -0.00118 -0.00198 0.00512
F1 -0.00059 -0.00055 -0.00098
F2 0.00034 -0.01016 0.00761
F3 -0.00036 0.00019 -0.00022
F4 -0.01213 0.00221 -0.05775
F5 -0.00035 0.00040 -0.00153
F6 -0.00205 -0.00214 0.00165
F7 0.00073 0.00018 -0.00103
F8 -0.00131 0.00081 0.00095
F9 -0.00039 0.00035 0.00070
F10 -0.00021 0.00031 -0.00104
F11 0.00006 -0.00049 0.00058
F12 0.00012 -0.00059 -0.00138
F13 -0.00010 -0.00036 0.00104
F14 0.00055 -0.00169 -0.00182
F15 -0.00002 -0.00073 -0.00039
F16 0.00013 0.00116 0.00171
F17 0.01861 0.01261 -0.01024
F18 -0.00033 -0.00012 -0.00045
F19 -0.00025 -0.00009 -0.00096
F20 -0.01745 0.02195 -0.00172
F21 -0.00077 -0.00016 0.00076
F22 0.00034 0.00412 0.00005
F23 -0.00026 0.00210 -0.00143
F24 -0.00013 0.00084 0.00024
F25 0.00110 0.00040 -0.00144
F26 0.00023 0.00277 -0.00241
F27 0.02542 -0.13366 0.19916
F28 -0.00004 0.00072 -0.00007
F29 -0.00003 0.00023 0.00028
F30 0.00043 0.00114 -0.00174
F31 -0.00008 0.00007 0.00114
F32 0.00005 0.00070 -0.00054
F33 0.00053 0.00087 -0.00055
F34 0.00200 -0.00209 -0.00017
F35 -0.00038 -0.00105 0.00019
F36 -0.00012 -0.00059 -0.00279
Na1 0.00014 0.00059 -0.00063
Na2 -0.00007 -0.00122 -0.00060
Na3 -0.00035 -0.00201 -0.00195
Na4 0.00074 0.00007 -0.00167
Si1 -0.01461 0.10438 -0.13819
Mn1 0.00015 -0.00037 0.00141
Se1 -0.00210 0.00140 0.00229
Pt1 0.00158 -0.00175 -0.00241
Pt2 0.00098 -0.00290 0.00356
Pb1 0.00440 0.00660 0.00331
Pb2 0.00033 -0.00164 -0.00412
Pb3 -0.00304 0.00019 0.00728
Pb4 -0.00027 -0.00103 0.00118

F28 moved by 0.01500 -0.00003 0.00004; energy -118109.166151
C1 -0.00243 -0.00311 -0.00050
F1 0.00008 0.00015 0.00003
F2 0.00046 0.00015 -0.00120
F3 -0.00042 0.00023 0.00015
F4 0.00019 -0.00065 -0.00143
F5 0.00117 0.00044 0.00042
F6 0.00012 0.00005 -0.00018
F7 0.00047 0.00023 -0.00064
F8 0.00064 0.00001 0.00063
F9 0.01157 0.01523 0.00528
F10 0.00178 0.00098 -0.00038
F11 -0.00169 -0.01585 0.00076
F12 -0.00012 0.00019 0.00065
F13 -0.00018 0.00046 -0.00015
F14 0.00177 0.00304 0.00069
F15 -0.00192 -0.00007 -0.00037
F16 0.00013 0.00143 0.00183
F17 0.00218 0.00434 -0.00077
F18 -0.00017 0.00000 -0.00024
F19 -0.00032 0.00038 0.00012
F20 0.00339 -0.00042 0.00037
F21 -0.00020 0.00003 -0.00020
F22 0.00258 0.00093 0.00004
F23 0.00045 -0.00032 0.00130
F24 -0.00053 0.00042 -0.00032
F25 0.00142 0.00702 -0.00552
F26 0.00005 -0.00027 0.00074
F27 0.00078 0.00037 -0.00084
F28 -0.06158 -0.04725 -0.01043
F29 0.00044 -0.00027 -0.00011
F30 0.00018 0.00091 0.00007
F31 0.00074 0.00053 -0.00006
F32 0.00034 0.00125 0.00051
F33 -0.00325 -0.00142 -0.00118
F34 0.00006 -0.00092 0.00034
F35 -0.00587 0.00449 0.00004
F36 -0.00014 -0.00008 0.00073
Na1 0.00013 0.00059 0.00083
Na2 -0.00352 0.00092 -0.00093
Na3 0.00009 -0.00044 -0.00076
Na4 0.00424 -0.00772 0.00435
Si1 -0.00523 -0.00002 0.00353
Mn1 0.05471 0.04370 0.00880
Se1 -0.00144 -0.00072 0.00011
Pt1 -0.00092 -0.00103 0.00058
Pt2 0.00032 0.00036 -0.00117
Pb1 0.00062 0.00021 0.00073
Pb2 -0.00036 -0.00010 -0.00323
Pb3 -0.00080 -0.00588 -0.00306
Pb4 0.00001 -0.00245 0.00002

F28 moved by -0.01500 0.00003 -0.00004; energy -118109.166161
C1 -0.00149 -0.00468 -0.00205
F1 -0.00031 0.00008 0.00006
F2 -0.00170 0.00045 0.00041
F3 -0.00007 0.00012 -0.00046
F4 -0.00186 -0.00238 -0.00118
F5 0.00093 0.00074 0.00067
F6 0.00037 0.00001 0.00031
F7 -0.00015 0.00105 0.00047
F8 0.00002 -0.00029 0.00008
F9 -0.01276 -0.01600 -0.00484
F10 0.00176 0.00067 -0.00053
F11 0.00139 0.01573 -0.00008
F12 -0.00001 -0.00002 -0.00057
F13 0.00043 0.00074 -0.00045
F14 -0.00164 -0.00297 0.00008
F15 0.00128 -0.00030 0.00047
F16 -0.00039 0.00084 0.00078
F17 -0.00423 -0.00262 0.00191
F18 -0.00054 0.00009 -0.00019
F19 0.00015 0.00034 -0.00006
F20 -0.00065 0.00029 0.00020
F21 -0.00003 -0.00008 -0.00027
F22 -0.00355 -0.00139 0.00165
F23 -0.00069 0.00174 -0.00089
F24 -0.00074 0.00018 -0.00003
F25 0.00051 -0.00668 0.00395
F26 0.00001 0.00058 -0.00028
F27 -0.00062 -0.00067 0.00005
F28 0.06072 0.04726 0.01056
F29 -0.00048 0.00038 0.00017
F30 -0.00003 0.00091 0.00041
F31 -0.00049 -0.00024 0.00001
F32 0.00033 0.00181 0.00056
F33 0.00448 0.00261 -0.00195
F34 0.00065 0.00021 -0.00024
F35 0.00486 -0.00578 -0.00083
F36 -0.00010 -0.00090 -0.00168
Na1 -0.00030 -0.00053 -0.00106
Na2 0.00333 -0.00169 -0.00097
Na3 -0.00035 0.00047 0.00105
Na4 -0.00427 0.00748 -0.00561
Si1 0.00693 0.00395 -0.00166
Mn1 -0.05366 -0.04283 -0.00452
Se1 -0.00189 -0.00078 0.00221
Pt1 0.00055 -0.00084 0.00111
Pt2 0.00068 -0.00189 0.00104
Pb1 -0.00068 0.00005 -0.00089
Pb2 0.00221 -0.00118 0.00201
Pb3 0.00184 0.00578 0.00329
Pb4 0.00023 0.00024 -0.00222

F28 moved by 0.00539 0.01400 0.00001; energy -118109.164609
C1 0.00030 -0.00553 -0.00426
F1 0.00010 0.00031 -0.00037
F2 0.00059 -0.00117 -0.00231
F3 -0.00013 -0.00027 0.00028
F4 0.00136 0.00203 -0.00058
F5 0.00101 0.00082 0.00109
F6 -0.00099 0.00099 0.00007
F7 -0.00128 0.00146 0.00103
F8 0.00118 -0.00055 0.00127
F9 0.01214 0.00288 0.00473
F10 0.00221 0.00171 -0.00056
F11 -0.00961 0.00860 -0.00232
F12 -0.00021 0.00034 0.00108
F13 -0.00079 0.00109 -0.00241
F14 0.00453 0.00844 0.00066
F15 -0.00364 0.00742 0.00203
F16 -0.00005 0.00060 0.00136
F17 0.00831 0.00697 -0.00249
F18 -0.00037 -0.00044 -0.00033
F19 -0.00069 0.00056 -0.00023
F20 -0.00008 -0.00038 -0.00099
F21 -0.00025 0.00299 -0.00085
F22 0.00238 -0.00089 0.00040
F23 0.00018 -0.00120 0.00092
F24 -0.00042 0.00095 -0.00045
F25 0.00622 0.00787 -0.01221
F26 0.00005 -0.00005 0.00108
F27 0.00097 0.00238 -0.00186
F28 -0.06396 -0.25771 -0.00865
F29 -0.00049 0.00045 0.00037
F30 -0.00053 0.00072 0.00137
F31 0.00104 0.00130 0.00030
F32 0.00013 0.00251 0.00078
F33 -0.00079 0.00194 0.00787
F34 -0.00010 -0.00171 0.00079
F35 -0.00015 0.01918 0.00277
F36 -0.00018 0.00109 0.00145
Na1 0.00050 0.00262 0.00027
Na2 -0.00189 0.00246 -0.00045
Na3 0.00031 -0.00242 -0.00358
Na4 -0.00353 0.01349 -0.00714
Si1 -0.00675 -0.00098 0.00486
Mn1 0.05856 0.19939 0.02084
Se1 -0.00097 -0.00322 0.00143
Pt1 -0.00001 -0.00429 -0.00095
Pt2 0.00086 0.00107 -0.00047
Pb1 0.00574 -0.01005 0.00346
Pb2 -0.00073 0.00481 -0.00293
Pb3 -0.00953 -0.01424 -0.00892
Pb4 -0.00054 -0.00430 0.00276

F28 moved by -0.00539 -0.01400 -0.00001; energy -118109.164517
C1 -0.00426 -0.00218 0.00177
F1 -0.00033 -0.00007 0.00047
F2 -0.00184 0.00176 0.00155
F3 -0.00037 0.00063 -0.00060
F4 -0.00303 -0.00513 -0.00205
F5 0.00110 0.00035 -0.00002
F6 0.00152 -0.00093 0.00005
F7 0.00163 -0.00021 -0.00123
F8 -0.00052 0.00030 -0.00059
F9 -0.01321 -0.00296 -0.00421
F10 0.00132 -0.00008 -0.00034
F11 0.00962 -0.00843 0.00302
F12 0.00008 -0.00018 -0.00098
F13 0.00106 0.00007 0.00186
F14 -0.00441 -0.00840 0.00013
F15 0.00299 -0.00776 -0.00191
F16 -0.00019 0.00170 0.00128
F17 -0.01025 -0.00521 0.00355
F18 -0.00034 0.00053 -0.00010
F19 0.00054 0.00017 0.00030
F20 0.00286 0.00021 0.00160
F21 0.00002 -0.00305 0.00037
F22 -0.00341 0.00035 0.00132
F23 -0.00044 0.00267 -0.00057
F24 -0.00085 -0.00036 0.00010
F25 -0.00452 -0.00759 0.01106
F26 0.00002 0.00038 -0.00065
F27 -0.00079 -0.00273 0.00108
F28 0.06945 0.27721 0.01206
F29 0.00044 -0.00031 -0.00031
F30 0.00069 0.00110 -0.00090
F31 -0.00080 -0.00101 -0.00036
F32 0.00055 0.00051 0.00028
F33 0.00214 -0.00062 -0.01134
F34 0.00079 0.00099 -0.00069
F35 -0.00101 -0.02170 -0.00373
F36 -0.00007 -0.00209 -0.00237
Na1 -0.00068 -0.00260 -0.00054
Na2 0.00176 -0.00333 -0.00145
Na3 -0.00059 0.00248 0.00397
Na4 0.00285 -0.01254 0.00508
Si1 0.00841 0.00514 -0.00303
Mn1 -0.06337 -0.21912 -0.01893
Se1 -0.00236 0.00180 0.00084
Pt1 -0.00037 0.00239 0.00268
Pt2 0.00013 -0.00268 0.00038
Pb1 -0.00593 0.01041 -0.00371
Pb2 0.00258 -0.00620 0.00169
Pb3 0.01057 0.01428 0.00914
Pb4 0.00078 0.00209 -0.00505

F28 moved by 0.00404 0.00022 0.01444; energy -118109.166163
C1 0.00108 -0.00580 -0.00366
F1 -0.00024 0.00022 0.00025
F2 -0.00070 -0.00005 -0.00067
F3 -0.00050 0.00055 0.00093
F4 -0.00061 -0.00156 -0.00246
F5 0.00065 0.00080 0.00071
F6 0.00013 0.00024 -0.00053
F7 -0.00167 0.00187 0.00120
F8 0.00073 0.00009 0.00055
F9 0.00698 0.00846 -0.00029
F10 0.00152 0.00072 -0.00005
F11 -0.00050 -0.00761 -0.00264
F12 -0.00019 0.00034 0.00135
F13 0.00108 -0.00140 0.00227
F14 0.00204 0.00310 0.00075
F15 -0.00142 0.00111 -0.00080
F16 0.00040 0.00189 0.00307
F17 -0.00171 -0.00006 -0.00084
F18 -0.00029 0.00010 0.00015
F19 0.00007 0.00029 0.00019
F20 0.00295 -0.00046 0.00012
F21 -0.00013 -0.00018 -0.00011
F22 0.00032 0.00022 -0.00056
F23 0.00067 -0.00058 0.00145
F24 -0.00065 0.00026 0.00046
F25 -0.00482 -0.01266 0.00060
F26 0.00004 -0.00042 0.00121
F27 0.00026 -0.00028 -0.00045
F28 -0.02741 -0.02431 -0.05432
F29 -0.00014 0.00032 -0.00001
F30 -0.00068 0.00074 0.00142
F31 0.00058 0.00048 -0.00027
F32 0.00009 0.00237 0.00083
F33 0.00264 0.01662 0.00538
F34 0.00038 -0.00077 0.00077
F35 -0.00202 0.00262 -0.00583
F36 0.00018 -0.00064 0.00177
Na1 0.00079 -0.00007 -0.00215
Na2 -0.00139 0.00032 0.00016
Na3 -0.00009 -0.00089 -0.00067
Na4 0.00516 -0.01357 0.00967
Si1 -0.00026 0.00240 0.00354
Mn1 0.02217 0.03364 0.04881
Se1 -0.00267 0.00102 -0.00340
Pt1 -0.00066 -0.00151 0.00076
Pt2 0.00033 0.00037 -0.00256
Pb1 0.00046 -0.00044 0.00171
Pb2 -0.00099 -0.00100 -0.00451
Pb3 -0.00253 -0.00591 -0.00016
Pb4 0.00058 -0.00097 -0.00315

F28 moved by -0.00404 -0.00022 -0.01444; energy -118109.166166
C1 -0.00493 -0.00201 0.00111
F1 0.00002 0.00000 -0.00018
F2 -0.00054 0.00065 -0.00010
F3 0.00001 -0.00020 -0.00125
F4 -0.00106 -0.00148 -0.00016
F5 0.00143 0.00038 0.00036
F6 0.00036 -0.00017 0.00066
F7 0.00194 -0.00056 -0.00134
F8 -0.00006 -0.00037 0.00017
F9 -0.00775 -0.00879 0.00104
F10 0.00202 0.00094 -0.00086
F11 0.00015 0.00779 0.00319
F12 0.00006 -0.00016 -0.00127
F13 -0.00085 0.00263 -0.00290
F14 -0.00189 -0.00302 0.00001
F15 0.00077 -0.00146 0.00090
F16 -0.00066 0.00037 -0.00046
F17 -0.00038 0.00169 0.00202
F18 -0.00042 -0.00002 -0.00058
F19 -0.00024 0.00043 -0.00014
F20 -0.00023 0.00032 0.00047
F21 -0.00010 0.00014 -0.00036
F22 -0.00135 -0.00073 0.00226
F23 -0.00090 0.00199 -0.00105
F24 -0.00061 0.00033 -0.00080
F25 0.00654 0.01289 -0.00217
F26 0.00002 0.00072 -0.00075
F27 -0.00010 -0.00003 -0.00033
F28 0.02699 0.02299 0.05417
F29 0.00010 -0.00021 0.00008
F30 0.00082 0.00108 -0.00092
F31 -0.00032 -0.00019 0.00022
F32 0.00058 0.00071 0.00024
F33 -0.00140 -0.01609 -0.00890
F34 0.00032 0.00005 -0.00066
F35 0.00097 -0.00384 0.00509
F36 -0.00043 -0.00034 -0.00273
Na1 -0.00097 0.00013 0.00192
Na2 0.00121 -0.00111 -0.00204
Na3 -0.00016 0.00093 0.00096
Na4 -0.00546 0.01393 -0.01103
Si1 0.00199 0.00159 -0.00172
Mn1 -0.02134 -0.03203 -0.04409
Se1 -0.00064 -0.00254 0.00574
Pt1 0.00028 -0.00038 0.00091
Pt2 0.00066 -0.00189 0.00244
Pb1 -0.00050 0.00068 -0.00186
Pb2 0.00288 -0.00027 0.00327
Pb3 0.00354 0.00579 0.00044
Pb4 -0.00035 -0.00122 0.00095

F29 moved by 0.01500 -0.00003 0.00004; energy -118109.166027
C1 -0.00140 -0.00372 -0.00118
F1 0.00019 -0.00054 -0.00112
F2 -0.00266 -0.00299 -0.00088
F3 0.00300 -0.00255 -0.00346
F4 -0.00091 -0.00128 -0.00106
F5 0.00095 0.00057 0.00047
F6 -0.00441 0.00459 0.00069
F7 -0.00003 0.00066 -0.00013
F8 0.00101 -0.00949 0.00119
F9 0.00304 -0.00075 0.00161
F10 0.00266 0.00131 -0.00097
F11 0.00223 0.00074 -0.00221
F12 0.00035 -0.00002 -0.00062
F13 0.00202 0.00159 -0.00085
F14 0.00029 0.00013 0.00019
F15 -0.00054 -0.00006 0.00024
F16 -0.00157 -0.00021 -0.00073
F17 -0.00071 0.00043 0.00034
F18 0.00013 0.00035 0.00099
F19 0.00006 0.00038 -0.00017
F20 -0.00057 0.00111 0.00151
F21 -0.01716 -0.00760 0.00008
F22 -0.00109 -0.00083 0.00080
F23 -0.00011 0.00062 -0.00006
F24 -0.00175 0.00330 -0.00116
F25 0.00156 0.00031 -0.00219
F26 0.00036 0.00022 0.00079
F27 -0.00013 -0.00037 -0.00032
F28 0.00019 -0.00108 -0.00023
F29 -0.07813 0.06409 0.00392
F30 -0.00006 0.00083 0.00036
F31 0.00006 -0.00145 -0.00039
F32 0.00023 0.00146 0.00046
F33 0.01030 -0.00084 -0.00454
F34 0.00095 0.00479 -0.00268
F35 -0.00014 -0.00013 -0.00051
F36 -0.00024 0.00012 -0.00162
Na1 0.00166 0.00041 0.00053
Na2 0.00166 -0.00033 -0.00029
Na3 -0.00174 -0.00116 -0.00016
Na4 -0.00054 0.00035 -0.00155
Si1 0.00339 0.00375 0.00134
Mn1 -0.00585 0.00165 0.00625
Se1 -0.00418 -0.00383 0.00377
Pt1 0.07201 -0.05690 0.00221
Pt2 -0.00085 0.00030 0.00108
Pb1 0.00041 -0.00133 0.00093
Pb2 0.01496 0.00424 -0.00089
Pb3 0.00036 0.00027 0.00097
Pb4 0.00075 -0.00110 -0.00076

F29 moved by -0.01500 0.00003 -0.00004; energy -118109.166028
C1 -0.00249 -0.00408 -0.00135
F1 -0.00040 0.00075 0.00118
F2 0.00143 0.00359 0.00013
F3 -0.00346 0.00286 0.00309
F4 -0.00077 -0.00177 -0.00155
F5 0.00113 0.00062 0.00060
F6 0.00495 -0.00465 -0.00053
F7 0.00034 0.00063 -0.00005
F8 -0.00009 0.00876 -0.00056
F9 -0.00363 0.00055 -0.00091
F10 0.00089 0.00035 0.00006
F11 -0.00256 -0.00063 0.00288
F12 -0.00047 0.00020 0.00070
F13 -0.00175 -0.00032 0.00024
F14 -0.00018 -0.00011 0.00057
F15 -0.00008 -0.00030 -0.00015
F16 0.00128 0.00245 0.00334
F17 -0.00141 0.00122 0.00083
F18 -0.00084 -0.00028 -0.00143
F19 -0.00023 0.00033 0.00022
F20 0.00329 -0.00123 -0.00090
F21 0.01676 0.00762 -0.00056
F22 0.00005 0.00032 0.00091
F23 -0.00014 0.00081 0.00043
F24 0.00052 -0.00271 0.00083
F25 0.00030 0.00008 0.00060
F26 -0.00030 0.00009 -0.00034
F27 0.00029 0.00007 -0.00046
F28 -0.00073 0.00027 0.00025
F29 0.07798 -0.06437 -0.00323
F30 0.00021 0.00099 0.00012
F31 0.00019 0.00170 0.00034
F32 0.00044 0.00161 0.00060
F33 -0.00938 0.00195 0.00147
F34 -0.00022 -0.00538 0.00273
F35 -0.00090 -0.00115 -0.00027
F36 -0.00001 -0.00111 0.00065
Na1 -0.00210 -0.00010 -0.00102
Na2 -0.00183 -0.00046 -0.00156
Na3 0.00150 0.00123 0.00047
Na4 0.00035 -0.00070 0.00033
Si1 -0.00164 0.00023 0.00046
Mn1 0.00641 -0.00060 -0.00210
Se1 0.00077 0.00221 -0.00147
Pt1 -0.07280 0.05517 -0.00058
Pt2 0.00184 -0.00182 -0.00114
Pb1 -0.00052 0.00163 -0.00108
Pb2 -0.01221 -0.00510 -0.00067
Pb3 0.00070 -0.00030 -0.00067
Pb4 -0.00051 -0.00108 -0.00149

F29 moved by 0.00539 0.01400 0.00001; energy -118109.164980
C1 -0.00212 -0.00565 0.00013
F1 0.00058 -0.00166 -0.00240
F2 0.00073 0.01827 0.00100
F3 0.00366 -0.00383 -0.00595
F4 -0.00072 -0.00006 -0.00104
F5 0.00090 0.00084 0.00019
F6 0.00094 0.00030 -0.00112
F7 0.00018 0.00091 -0.00031
F8 -0.00183 -0.00932 0.00194
F9 0.00252 -0.00124 0.00204
F10 0.00307 0.00195 0.00015
F11 0.00105 -0.00150 0.00003
F12 -0.00010 0.00145 0.00072
F13 0.00124 0.00590 -0.00035
F14 0.00074 0.00006 0.00005
F15 -0.00082 0.00049 -0.00172
F16 -0.00091 -0.00226 -0.00264
F17 -0.00440 0.00336 0.00076
F18 -0.00037 -0.00079 -0.00071
F19 -0.00078 -0.00053 -0.00060
F20 0.00266 0.00293 0.00152
F21 -0.01252 0.03014 -0.00097
F22 -0.00080 0.00324 0.00239
F23 -0.00016 0.00055 0.00039
F24 -0.00027 -0.00011 0.00293
F25 0.00076 -0.00035 0.00008
F26 0.00037 -0.00073 0.00118
F27 -0.00006 0.00302 -0.00055
F28 -0.00041 -0.00017 0.00025
F29 0.02869 -0.24252 0.01090
F30 0.00031 0.00142 -0.00055
F31 0.00072 -0.00363 -0.00283
F32 0.00045 0.00235 0.00031
F33 0.00282 -0.00200 -0.00006
F34 0.00354 0.00740 -0.00253
F35 -0.00055 -0.00235 -0.00083
F36 0.00033 -0.00057 0.00055
Na1 0.00094 0.00154 0.00047
Na2 -0.00028 0.00158 -0.00401
Na3 -0.00023 0.00083 -0.00042
Na4 -0.00124 -0.00549 0.00151
Si1 0.00136 -0.00954 -0.00376
Mn1 -0.00169 0.00396 -0.00014
Se1 -0.00879 -0.01083 -0.00372
Pt1 -0.02041 0.20426 -0.00352
Pt2 0.00023 0.00354 0.00302
Pb1 -0.00225 0.00081 0.00401
Pb2 -0.00015 0.00286 0.00530
Pb3 0.00183 -0.00175 0.00089
Pb4 0.00125 0.00293 -0.00200

F29 moved by -0.00539 -0.01400 -0.00001; energy -118109.164919
C1 -0.00177 -0.00213 -0.00266
F1 -0.00078 0.00187 0.00245
F2 -0.00202 -0.01696 -0.00183
F3 -0.00409 0.00412 0.00556
F4 -0.00095 -0.00297 -0.00156
F5 0.00119 0.00034 0.00088
F6 -0.00041 -0.00023 0.00123
F7 0.00013 0.00036 0.00013
F8 0.00238 0.00932 -0.00125
F9 -0.00313 0.00102 -0.00136
F10 0.00048 -0.00029 -0.00108
F11 -0.00135 0.00164 0.00057
F12 -0.00002 -0.00129 -0.00067
F13 -0.00098 -0.00468 -0.00028
F14 -0.00062 -0.00002 0.00072
F15 0.00018 -0.00085 0.00185
F16 0.00061 0.00449 0.00526
F17 0.00232 -0.00173 0.00045
F18 -0.00033 0.00087 0.00030
F19 0.00062 0.00125 0.00066
F20 0.00006 -0.00308 -0.00093
F21 0.01284 -0.03096 0.00049
F22 -0.00023 -0.00373 -0.00064
F23 -0.00009 0.00088 -0.00001
F24 -0.00102 0.00081 -0.00324
F25 0.00111 0.00075 -0.00173
F26 -0.00030 0.00104 -0.00071
F27 0.00023 -0.00330 -0.00023
F28 -0.00013 -0.00068 -0.00024
F29 -0.03408 0.25738 -0.01111
F30 -0.00016 0.00040 0.00103
F31 -0.00053 0.00416 0.00274
F32 0.00022 0.00071 0.00075
F33 -0.00151 0.00307 -0.00314
F34 -0.00287 -0.00810 0.00262
F35 -0.00049 0.00109 0.00003
F36 -0.00059 -0.00040 -0.00155
Na1 -0.00120 -0.00140 -0.00076
Na2 0.00014 -0.00233 0.00220
Na3 -0.00005 -0.00081 0.00072
Na4 0.00107 0.00525 -0.00279
Si1 0.00033 0.01351 0.00551
Mn1 0.00217 -0.00291 0.00445
Se1 0.00551 0.00931 0.00619
Pt1 0.02447 -0.22185 0.00575
Pt2 0.00074 -0.00506 -0.00310
Pb1 0.00217 -0.00060 -0.00417
Pb2 0.00253 -0.00379 -0.00666
Pb3 -0.00078 0.00172 -0.00063
Pb4 -0.00100 -0.00515 -0.00025

F29 moved by 0.00404 0.00022 0.01444; energy -118109.166280
C1 -0.00186 -0.00315 -0.00272
F1 -0.00014 0.00044 0.00101
F2 -0.00155 -0.00240 -0.00257
F3 -0.00009 0.00048 0.00048
F4 -0.00081 -0.00132 -0.00145
F5 0.00127 0.00052 0.00096
F6 0.00013 0.00006 0.00037
F7 0.00007 0.00055 0.00013
F8 0.00077 0.00101 -0.00053
F9 0.00268 0.00022 0.00022
F10 0.00171 0.00083 -0.00059
F11 -0.00310 -0.00066 0.00251
F12 0.00005 -0.00016 0.00002
F13 0.00025 -0.00061 -0.00035
F14 -0.00032 0.00040 0.00094
F15 -0.00012 -0.00051 0.00035
F16 -0.00356 0.00093 0.00496
F17 -0.00108 0.00082 0.00024
F18 0.00049 0.00065 0.00141
F19 0.00040 0.00093 0.00069
F20 0.00147 -0.00068 -0.00045
F21 -0.00443 -0.00509 -0.01791
F22 -0.00055 0.00194 0.00047
F23 -0.00015 0.00039 0.00112
F24 -0.00347 0.00638 -0.00462
F25 0.00075 0.00009 -0.00021
F26 0.00024 0.00020 0.00064
F27 0.00008 -0.00051 -0.00063
F28 -0.00029 -0.00017 -0.00007
F29 -0.01620 0.02219 -0.04204
F30 -0.00013 0.00058 0.00091
F31 0.00139 -0.00982 -0.00210
F32 0.00030 0.00122 0.00075
F33 0.00203 0.00071 -0.00458
F34 0.00009 -0.00052 0.00000
F35 -0.00050 -0.00067 -0.00053
F36 -0.00016 -0.00024 -0.00039
Na1 0.00251 -0.00103 0.00395
Na2 -0.00077 -0.00121 -0.00557
Na3 -0.00068 -0.00051 0.00081
Na4 -0.00005 0.00041 -0.00064
Si1 0.00102 0.00177 0.00417
Mn1 0.00070 0.00023 0.00384
Se1 -0.00123 0.00018 0.00184
Pt1 0.01848 -0.01115 0.05936
Pt2 -0.00077 -0.00166 -0.00277
Pb1 0.00072 0.00112 -0.00162
Pb2 0.00371 0.00051 0.00494
Pb3 0.00043 -0.00015 -0.00074
Pb4 0.00027 -0.00353 -0.00404

F29 moved by -0.00404 -0.00022 -0.01444; energy -118109.166278
C1 -0.00204 -0.00466 0.00017
F1 -0.00009 -0.00022 -0.00092
F2 0.00032 0.00304 0.00183
F3 -0.00042 -0.00011 -0.00076
F4 -0.00087 -0.00173 -0.00118
F5 0.00082 0.00066 0.00012
F6 0.00039 -0.00002 -0.00025
F7 0.00024 0.00073 -0.00031
F8 -0.00011 -0.00130 0.00123
F9 -0.00323 -0.00042 0.00048
F10 0.00182 0.00081 -0.00031
F11 0.00269 0.00077 -0.00183
F12 -0.00018 0.00034 0.00007
F13 -0.00001 0.00183 -0.00024
F14 0.00043 -0.00039 -0.00018
F15 -0.00050 0.00013 -0.00025
F16 0.00340 0.00135 -0.00246
F17 -0.00104 0.00084 0.00094
F18 -0.00122 -0.00057 -0.00187
F19 -0.00057 -0.00022 -0.00064
F20 0.00128 0.00054 0.00103
F21 0.00421 0.00513 0.01735
F22 -0.00048 -0.00241 0.00124
F23 -0.00010 0.00105 -0.00073
F24 0.00224 -0.00604 0.00423
F25 0.00112 0.00030 -0.00142
F26 -0.00018 0.00011 -0.00018
F27 0.00008 0.00021 -0.00015
F28 -0.00025 -0.00064 0.00008
F29 0.01677 -0.02334 0.04217
F30 0.00028 0.00125 -0.00043
F31 -0.00102 0.00968 0.00219
F32 0.00037 0.00185 0.00032
F33 -0.00079 0.00037 0.00139
F34 0.00062 -0.00021 0.00013
F35 -0.00055 -0.00061 -0.00026
F36 -0.00009 -0.00076 -0.00054
Na1 -0.00297 0.00134 -0.00435
Na2 0.00062 0.00039 0.00372
Na3 0.00044 0.00056 -0.00051
Na4 -0.00014 -0.00075 -0.00057
Si1 0.00070 0.00218 -0.00234
Mn1 -0.00016 0.00080 0.00044
Se1 -0.00210 -0.00168 0.00040
Pt1 -0.01931 0.01090 -0.05764
Pt2 0.00178 0.00012 0.00265
Pb1 -0.00080 -0.00080 0.00146
Pb2 -0.00200 -0.00189 -0.00617
Pb3 0.00063 0.00012 0.00102
Pb4 -0.00004 0.00139 0.00184

F30 moved by 0.01500 -0.00003 0.00004; energy -118109.165305
C1 0.13436 0.02968 -0.07841
F1 -0.00014 0.00057 0.00039
F2 -0.00147 -0.00027 -0.00195
F3 -0.00007 0.00048 0.00005
F4 -0.00078 -0.00188 -0.00166
F5 -0.01464 -0.01029 0.04348
F6 0.00037 0.00010 -0.00037
F7 0.05126 0.00095 -0.08309
F8 0.00043 -0.00010 0.00028
F9 -0.00059 -0.00007 0.00009
F10 0.00489 -0.00086 -0.00130
F11 -0.00011 0.00028 0.00020
F12 0.00645 -0.00220 -0.00051
F13 0.00122 0.00007 -0.00048
F14 0.00030 0.00056 0.00082
F15 0.00036 0.00055 -0.00101
F16 -0.00010 0.00041 0.00206
F17 -0.00065 0.00056 -0.00015
F18 0.00053 0.00423 0.00057
F19 0.00063 0.00084 0.00042
F20 0.00097 -0.00017 0.00007
F21 -0.00008 0.00000 -0.00042
F22 -0.00040 -0.00031 0.00040
F23 0.00029 0.00091 0.00040
F24 -0.00065 0.00022 -0.00026
F25 0.00089 -0.00036 -0.00108
F26 0.00008 0.00059 0.00023
F27 -0.00006 -0.00051 -0.00070
F28 -0.00017 -0.00111 -0.00078
F29 -0.00015 0.00036 -0.00014
F30 -0.17509 -0.06047 0.13928
F31 0.00020 0.00026 -0.00031
F32 -0.00597 0.04100 -0.02501
F33 0.00076 0.00063 -0.00226
F34 0.00747 0.00168 0.00205
F35 -0.00061 -0.00080 -0.00059
F36 0.00102 -0.00108 0.00086
Na1 -0.00111 -0.00108 0.00131
Na2 -0.00009 -0.00059 -0.00102
Na3 -0.00009 0.00011 0.00029
Na4 -0.00012 -0.00015 0.00019
Si1 0.00127 0.00335 0.00306
Mn1 0.00041 0.00141 0.00354
Se1 -0.00895 0.00040 0.00223
Pt1 -0.00031 -0.00117 0.00143
Pt2 -0.00142 -0.00274 -0.00109
Pb1 0.00085 -0.00079 0.00130
Pb2 0.00173 -0.00110 -0.00077
Pb3 -0.00368 -0.00092 0.00046
Pb4 0.00076 -0.00115 -0.00208

F30 moved by -0.01500 0.00003 -0.00004; energy -118109.165305
C1 -0.13857 -0.03603 0.07296
F1 -0.00009 -0.00036 -0.00031
F2 0.00027 0.00088 0.00122
F3 -0.00042 -0.00014 -0.00037
F4 -0.00088 -0.00116 -0.00093
F5 0.01710 0.01127 -0.04191
F6 0.00013 -0.00003 0.00052
F7 -0.04986 0.00017 0.08027
F8 0.00023 -0.00018 0.00043
F9 -0.00004 -0.00014 0.00058
F10 -0.00141 0.00258 0.00040
F11 -0.00023 -0.00016 0.00043
F12 -0.00690 0.00246 0.00058
F13 -0.00100 0.00116 -0.00012
F14 -0.00018 -0.00055 -0.00006
F15 -0.00099 -0.00092 0.00114
F16 -0.00014 0.00184 0.00055
F17 -0.00144 0.00108 0.00134
F18 -0.00123 -0.00421 -0.00102
F19 -0.00081 -0.00013 -0.00038
F20 0.00176 0.00004 0.00053
F21 -0.00015 -0.00005 -0.00005
F22 -0.00063 -0.00020 0.00134
F23 -0.00054 0.00053 -0.00002
F24 -0.00062 0.00038 -0.00008
F25 0.00098 0.00076 -0.00055
F26 -0.00002 -0.00029 0.00022
F27 0.00023 0.00020 -0.00007
F28 -0.00038 0.00028 0.00080
F29 0.00012 -0.00025 0.00022
F30 0.17477 0.06118 -0.13382
F31 0.00006 0.00003 0.00027
F32 0.00597 -0.03804 0.02611
F33 0.00046 0.00045 -0.00091
F34 -0.00655 -0.00236 -0.00187
F35 -0.00043 -0.00046 -0.00020
F36 -0.00130 0.00011 -0.00187
Na1 0.00099 0.00120 -0.00159
Na2 -0.00009 -0.00022 -0.00088
Na3 -0.00017 -0.00007 0.00001
Na4 -0.00005 -0.00015 -0.00146
Si1 0.00043 0.00061 -0.00132
Mn1 0.00014 -0.00039 0.00071
Se1 0.00574 -0.00197 0.00011
Pt1 -0.00006 -0.00071 0.00024
Pt2 0.00244 0.00124 0.00101
Pb1 -0.00094 0.00113 -0.00151
Pb2 0.00015 -0.00021 -0.00044
Pb3 0.00473 0.00089 -0.00017
Pb4 -0.00054 -0.00105 -0.00012

F30 moved by 0.00539 0.01400 0.00001; energy -118109.164844
C1 0.07984 0.14743 -0.11764
F1 -0.00002 0.00119 0.00076
F2 -0.00183 -0.00082 -0.00353
F3 -0.00024 0.00070 0.00025
F4 -0.00117 -0.00206 -0.00216
F5 -0.00976 -0.01930 -0.00353
F6 0.00056 0.00027 -0.00094
F7 0.00831 -0.02146 -0.01623
F8 0.00057 0.00024 0.00013
F9 -0.00061 -0.00001 -0.00008
F10 0.00046 0.00076 0.00021
F11 -0.00052 0.00097 0.00001
F12 0.00265 -0.00192 -0.00008
F13 0.00178 -0.00081 -0.00008
F14 -0.00058 0.00083 0.00074
F15 0.00095 -0.00010 -0.00160
F16 -0.00151 0.00348 0.00144
F17 -0.00073 0.00039 -0.00036
F18 0.00355 0.00954 0.00129
F19 0.00124 0.00163 0.00093
F20 0.00102 -0.00053 -0.00029
F21 -0.00013 0.00019 -0.00043
F22 -0.00063 -0.00041 -0.00026
F23 0.00012 0.00089 0.00047
F24 -0.00066 0.00044 -0.00045
F25 0.00081 0.00000 -0.00066
F26 0.00022 0.00136 0.00019
F27 -0.00010 -0.00085 -0.00069
F28 -0.00024 -0.00084 -0.00043
F29 -0.00014 0.00070 -0.00034
F30 -0.12230 -0.20781 0.21007
F31 0.00038 0.00040 -0.00055
F32 0.03870 0.09505 -0.07658
F33 0.00070 0.00077 -0.00231
F34 0.00244 -0.00117 0.00108
F35 -0.00073 -0.00034 -0.00061
F36 0.00155 -0.00127 0.00152
Na1 -0.00113 -0.00156 0.00177
Na2 -0.00011 -0.00046 -0.00099
Na3 -0.00008 -0.00017 0.00018
Na4 -0.00023 0.00014 0.00032
Si1 0.00173 0.00463 0.00475
Mn1 0.00084 0.00050 0.00301
Se1 -0.00488 0.00405 -0.00072
Pt1 -0.00057 -0.00188 0.00190
Pt2 -0.00306 -0.00453 -0.00216
Pb1 0.00143 -0.00339 0.00373
Pb2 0.00278 -0.00129 0.00125
Pb3 -0.00151 0.00051 0.00059
Pb4 0.00084 -0.00404 -0.00292

F30 moved by -0.00539 -0.01400 -0.00001; energy -118109.164846
C1 -0.08099 -0.15321 0.10572
F1 -0.00020 -0.00097 -0.00069
F2 0.00061 0.00147 0.00281
F3 -0.00025 -0.00035 -0.00057
F4 -0.00051 -0.00100 -0.00044
F5 0.01195 0.02008 0.00573
F6 -0.00006 -0.00021 0.00106
F7 -0.00875 0.02240 0.01675
F8 0.00009 -0.00052 0.00058
F9 -0.00002 -0.00020 0.00076
F10 0.00308 0.00090 -0.00113
F11 0.00017 -0.00084 0.00061
F12 -0.00279 0.00213 0.00016
F13 -0.00157 0.00205 -0.00054
F14 0.00069 -0.00085 0.00001
F15 -0.00156 -0.00030 0.00171
F16 0.00130 -0.00126 0.00117
F17 -0.00136 0.00126 0.00156
F18 -0.00441 -0.00990 -0.00177
F19 -0.00144 -0.00093 -0.00090
F20 0.00171 0.00040 0.00089
F21 -0.00010 -0.00024 -0.00004
F22 -0.00040 -0.00009 0.00200
F23 -0.00037 0.00056 -0.00011
F24 -0.00060 0.00014 0.00011
F25 0.00106 0.00041 -0.00097
F26 -0.00016 -0.00106 0.00026
F27 0.00026 0.00055 -0.00010
F28 -0.00031 0.00004 0.00046
F29 0.00011 -0.00060 0.00042
F30 0.11888 0.20494 -0.19874
F31 -0.00012 -0.00011 0.00051
F32 -0.03648 -0.08816 0.07433
F33 0.00052 0.00031 -0.00086
F34 -0.00174 0.00044 -0.00098
F35 -0.00032 -0.00092 -0.00017
F36 -0.00180 0.00028 -0.00250
Na1 0.00097 0.00166 -0.00200
Na2 -0.00007 -0.00036 -0.00091
Na3 -0.00018 0.00022 0.00012
Na4 0.00005 -0.00043 -0.00158
Si1 -0.00002 -0.00068 -0.00298
Mn1 -0.00029 0.00050 0.00124
Se1 0.00160 -0.00560 0.00309
Pt1 0.00019 0.00002 -0.00023
Pt2 0.00414 0.00300 0.00210
Pb1 -0.00149 0.00370 -0.00388
Pb2 -0.00095 -0.00003 -0.00251
Pb3 0.00257 -0.00050 -0.00033
Pb4 -0.00062 0.00189 0.00074

F30 moved by 0.00404 0.00022 0.01444; energy -118109.163759
C1 -0.03533 -0.07650 0.26967
F1 -0.00018 -0.00076 -0.00100
F2 0.00144 0.00138 0.00763
F3 -0.00019 -0.00075 -0.00106
F4 -0.00012 -0.00144 0.00126
F5 0.02058 -0.02996 0.11609
F6 -0.00017 -0.00020 0.00119
F7 -0.05227 0.00231 0.03103
F8 -0.00003 -0.00064 0.00071
F9 -0.00002 -0.00003 0.00138
F10 0.00087 0.00210 -0.00130
F11 0.00012 -0.00068 0.00076
F12 0.00065 0.00016 -0.00202
F13 -0.00186 0.00202 -0.00009
F14 0.00061 -0.00204 -0.00046
F15 -0.00093 -0.00167 0.00168
F16 0.00112 -0.00161 0.00027
F17 -0.00144 0.00131 0.00271
F18 -0.00151 -0.00169 -0.00239
F19 -0.00099 -0.00060 -0.00092
F20 0.00184 0.00041 0.00194
F21 -0.00012 -0.00010 0.00035
F22 0.00011 -0.00039 0.00397
F23 -0.00001 0.00171 -0.00093
F24 -0.00058 0.00053 0.00012
F25 0.00088 0.00091 -0.00073
F26 -0.00007 0.00013 -0.00041
F27 0.00041 0.00034 0.00140
F28 -0.00041 0.00063 0.00099
F29 0.00005 -0.00072 0.00063
F30 0.07949 0.13476 -0.41603
F31 -0.00010 -0.00007 0.00092
F32 -0.01924 -0.03543 0.00106
F33 0.00040 0.00022 -0.00007
F34 0.00655 0.00150 0.00032
F35 -0.00033 -0.00064 0.00006
F36 -0.00156 0.00020 -0.00387
Na1 0.00204 0.00344 -0.00420
Na2 -0.00042 -0.00122 -0.00156
Na3 -0.00026 -0.00024 -0.00031
Na4 0.00036 -0.00029 -0.00275
Si1 -0.00096 -0.00081 -0.00914
Mn1 0.00002 -0.00053 -0.00034
Se1 0.00037 -0.00559 0.00582
Pt1 0.00037 -0.00018 -0.00106
Pt2 0.00269 0.00104 0.00355
Pb1 -0.00015 0.00512 -0.00263
Pb2 -0.00190 0.00197 -0.00382
Pb3 0.00053 0.00172 -0.00052
Pb4 -0.00038 0.00088 0.00211

F30 moved by -0.00404 -0.00022 -0.01444; energy -118109.163635
C1 0.04239 0.08042 -0.29517
F1 -0.00004 0.00099 0.00109
F2 -0.00264 -0.00079 -0.00815
F3 -0.00029 0.00109 0.00073
F4 -0.00156 -0.00159 -0.00387
F5 -0.01950 0.03275 -0.12072
F6 0.00067 0.00027 -0.00106
F7 0.05351 -0.00102 -0.03102
F8 0.00069 0.00036 -0.00001
F9 -0.00060 -0.00018 -0.00070
F10 0.00271 -0.00046 0.00036
F11 -0.00046 0.00080 -0.00013
F12 -0.00072 -0.00002 0.00206
F13 0.00207 -0.00078 -0.00053
F14 -0.00050 0.00207 0.00123
F15 0.00030 0.00130 -0.00155
F16 -0.00137 0.00385 0.00231
F17 -0.00067 0.00033 -0.00151
F18 0.00083 0.00186 0.00196
F19 0.00084 0.00132 0.00098
F20 0.00090 -0.00055 -0.00135
F21 -0.00011 0.00005 -0.00083
F22 -0.00115 -0.00012 -0.00225
F23 -0.00023 -0.00026 0.00132
F24 -0.00069 0.00007 -0.00047
F25 0.00099 -0.00051 -0.00089
F26 0.00013 0.00018 0.00085
F27 -0.00024 -0.00064 -0.00217
F28 -0.00014 -0.00145 -0.00097
F29 -0.00009 0.00082 -0.00056
F30 -0.09048 -0.14606 0.44389
F31 0.00035 0.00036 -0.00096
F32 0.01997 0.03822 0.00091
F33 0.00082 0.00085 -0.00311
F34 -0.00570 -0.00216 -0.00022
F35 -0.00071 -0.00063 -0.00084
F36 0.00130 -0.00119 0.00288
Na1 -0.00219 -0.00336 0.00397
Na2 0.00025 0.00043 -0.00034
Na3 0.00000 0.00027 0.00063
Na4 -0.00055 0.00000 0.00149
Si1 0.00268 0.00476 0.01092
Mn1 0.00052 0.00155 0.00457
Se1 -0.00375 0.00405 -0.00335
Pt1 -0.00074 -0.00170 0.00275
Pt2 -0.00174 -0.00260 -0.00365
Pb1 0.00004 -0.00486 0.00241
Pb2 0.00371 -0.00322 0.00260
Pb3 0.00058 -0.00175 0.00077
Pb4 0.00063 -0.00309 -0.00432

F31 moved by 0.01500 -0.00003 0.00004; energy -118109.166077
C1 -0.00169 -0.00518 -0.00096
F1 -0.00131 0.00021 0.00056
F2 -0.00066 0.00040 -0.00041
F3 -0.00022 0.00032 -0.00012
F4 0.00048 -0.00002 0.00044
F5 0.00097 0.00087 0.00040
F6 0.00263 0.00117 0.01213
F7 -0.00006 0.00088 -0.00002
F8 -0.00406 -0.00129 -0.00417
F9 0.00506 0.00404 0.00023
F10 0.00186 0.00102 -0.00070
F11 0.00724 -0.00310 0.00043
F12 -0.00003 0.00013 -0.00006
F13 -0.00003 0.00092 -0.00069
F14 0.00578 0.00122 -0.00074
F15 -0.00214 -0.00067 0.00074
F16 -0.00053 0.00061 0.00052
F17 -0.00052 0.00066 0.00083
F18 -0.00039 -0.00020 -0.00033
F19 -0.00033 -0.00077 -0.00109
F20 0.00118 0.00024 0.00045
F21 -0.00099 0.00040 -0.00302
F22 -0.00054 0.00016 0.00096
F23 -0.00024 0.00072 0.00026
F24 -0.01657 0.00117 0.00908
F25 0.00122 -0.00013 0.00056
F26 0.00006 0.00006 0.00018
F27 0.00040 -0.00016 -0.00027
F28 0.00034 0.00035 0.00029
F29 -0.00009 0.00076 0.00129
F30 0.00014 0.00115 -0.00001
F31 -0.07152 -0.00930 -0.07192
F32 0.00024 0.00234 0.00025
F33 0.00102 0.00063 -0.00168
F34 0.00055 0.00015 -0.00020
F35 0.00471 0.00081 0.00046
F36 -0.00013 -0.00020 -0.00085
Na1 -0.00015 0.00005 0.00011
Na2 0.00216 -0.00462 -0.00277
Na3 -0.00146 0.00027 0.00087
Na4 0.00017 -0.00004 -0.00068
Si1 0.00004 0.00110 0.00001
Mn1 -0.00789 -0.00147 -0.00077
Se1 -0.00165 -0.00185 0.00227
Pt1 0.07497 0.00719 0.06256
Pt2 0.00137 -0.00052 -0.00006
Pb1 0.00037 0.00097 -0.00176
Pb2 0.00114 -0.00185 0.00125
Pb3 -0.00095 0.00002 -0.00144
Pb4 0.00003 0.00044 -0.00246

F31 moved by -0.01500 0.00003 -0.00004; energy -118109.166073
C1 -0.00220 -0.00259 -0.00161
F1 0.00108 0.00002 -0.00051
F2 -0.00059 0.00019 -0.00037
F3 -0.00028 0.00004 -0.00018
F4 -0.00217 -0.00305 -0.00307
F5 0.00112 0.00031 0.00069
F6 -0.00253 -0.00129 -0.01256
F7 0.00037 0.00040 -0.00016
F8 0.00469 0.00103 0.00474
F9 -0.00567 -0.00414 0.00042
F10 0.00167 0.00063 -0.00021
F11 -0.00776 0.00334 0.00024
F12 -0.00010 0.00005 0.00014
F13 0.00027 0.00030 0.00007
F14 -0.00575 -0.00120 0.00154
F15 0.00152 0.00033 -0.00066
F16 0.00027 0.00164 0.00210
F17 -0.00157 0.00097 0.00034
F18 -0.00031 0.00028 -0.00009
F19 0.00016 0.00150 0.00116
F20 0.00155 -0.00039 0.00013
F21 0.00073 -0.00045 0.00255
F22 -0.00049 -0.00067 0.00075
F23 -0.00001 0.00071 0.00013
F24 0.01543 -0.00057 -0.00945
F25 0.00064 0.00051 -0.00215
F26 0.00002 0.00025 0.00028
F27 -0.00024 -0.00016 -0.00052
F28 -0.00088 -0.00115 -0.00028
F29 0.00005 -0.00064 -0.00126
F30 0.00000 0.00067 0.00050
F31 0.07178 0.00992 0.07208
F32 0.00043 0.00072 0.00082
F33 0.00021 0.00046 -0.00153
F34 0.00016 -0.00085 0.00030
F35 -0.00559 -0.00204 -0.00124
F36 -0.00012 -0.00078 -0.00010
Na1 -0.00003 0.00001 -0.00034
Na2 -0.00226 0.00374 0.00086
Na3 0.00118 -0.00023 -0.00053
Na4 -0.00034 -0.00026 -0.00056
Si1 0.00169 0.00293 0.00183
Mn1 0.00843 0.00242 0.00504
Se1 -0.00168 0.00029 0.00004
Pt1 -0.07468 -0.00915 -0.06055
Pt2 -0.00040 -0.00103 -0.00007
Pb1 -0.00083 -0.00092 0.00182
Pb2 0.00076 0.00056 -0.00245
Pb3 0.00202 -0.00002 0.00170
Pb4 0.00024 -0.00263 0.00013

F31 moved by 0.00539 0.01400 0.00001; energy -118109.166058
C1 -0.00210 -0.00547 -0.00078
F1 -0.00101 -0.00057 0.00288
F2 -0.00072 0.00084 -0.00035
F3 -0.00026 0.00037 -0.00008
F4 -0.00008 -0.00006 0.00008
F5 0.00104 0.00093 0.00042
F6 0.00218 -0.00012 0.00793
F7 0.00008 0.00098 -0.00015
F8 -0.00295 -0.00089 -0.00250
F9 0.00760 0.00547 -0.00040
F10 0.00201 0.00107 -0.00058
F11 -0.00148 -0.00123 0.00126
F12 -0.00004 0.00026 -0.00015
F13 -0.00002 0.00135 -0.00069
F14 0.00494 0.00105 -0.00092
F15 -0.00106 0.00477 -0.00307
F16 -0.00058 0.00032 0.00027
F17 -0.00139 0.00140 0.00097
F18 -0.00032 -0.00032 -0.00026
F19 -0.00050 -0.00098 -0.00111
F20 0.00139 0.00064 0.00036
F21 0.00193 -0.00263 0.00470
F22 -0.00081 0.00175 0.00045
F23 -0.00043 0.00074 0.00119
F24 -0.00515 -0.01518 0.01077
F25 0.00094 -0.00039 0.00113
F26 0.00025 -0.00034 0.00058
F27 0.00015 0.00011 -0.00026
F28 0.00031 0.00087 0.00032
F29 -0.00156 -0.00300 -0.00860
F30 0.00020 0.00121 -0.00009
F31 -0.03450 -0.06651 -0.05856
F32 0.00036 0.00239 0.00025
F33 0.00089 0.00048 -0.00206
F34 0.00082 0.00066 -0.00031
F35 0.00183 -0.00174 -0.00001
F36 -0.00015 -0.00041 -0.00097
Na1 -0.00002 -0.00030 0.00035
Na2 -0.00130 0.01256 0.00274
Na3 -0.00074 0.00067 0.00051
Na4 -0.00016 -0.00155 -0.00102
Si1 0.00101 -0.00100 0.00057
Mn1 -0.00496 0.00062 0.00053
Se1 -0.00224 -0.00259 0.00174
Pt1 0.03448 0.06083 0.04578
Pt2 0.00152 0.00003 -0.00140
Pb1 -0.00191 0.00578 -0.00095
Pb2 0.00074 -0.00206 0.00242
Pb3 0.00141 -0.00207 0.00002
Pb4 0.00032 0.00132 -0.00299

F31 moved by -0.00539 -0.01400 -0.00001; energy -118109.166060
C1 -0.00180 -0.00231 -0.00179
F1 0.00078 0.00080 -0.00279
F2 -0.00053 -0.00024 -0.00043
F3 -0.00024 -0.00001 -0.00023
F4 -0.00160 -0.00299 -0.00270
F5 0.00105 0.00026 0.00066
F6 -0.00189 0.00021 -0.00807
F7 0.00023 0.00030 -0.00003
F8 0.00361 0.00057 0.00314
F9 -0.00797 -0.00545 0.00106
F10 0.00153 0.00059 -0.00033
F11 0.00119 0.00132 -0.00064
F12 -0.00009 -0.00008 0.00024
F13 0.00026 -0.00012 0.00007
F14 -0.00489 -0.00103 0.00172
F15 0.00046 -0.00529 0.00329
F16 0.00031 0.00193 0.00234
F17 -0.00070 0.00024 0.00020
F18 -0.00038 0.00040 -0.00016
F19 0.00033 0.00172 0.00119
F20 0.00133 -0.00078 0.00022
F21 -0.00218 0.00255 -0.00543
F22 -0.00023 -0.00223 0.00125
F23 0.00018 0.00069 -0.00079
F24 0.00390 0.01592 -0.01106
F25 0.00092 0.00077 -0.00272
F26 -0.00018 0.00064 -0.00011
F27 0.00001 -0.00042 -0.00052
F28 -0.00085 -0.00170 -0.00030
F29 0.00140 0.00316 0.00847
F30 -0.00006 0.00061 0.00058
F31 0.03499 0.06517 0.05756
F32 0.00031 0.00067 0.00082
F33 0.00035 0.00059 -0.00114
F34 -0.00011 -0.00135 0.00041
F35 -0.00286 0.00046 -0.00079
F36 -0.00010 -0.00057 0.00002
Na1 -0.00016 0.00036 -0.00057
Na2 0.00088 -0.01228 -0.00415
Na3 0.00048 -0.00063 -0.00019
Na4 -0.00002 0.00126 -0.00021
Si1 0.00072 0.00498 0.00129
Mn1 0.00541 0.00044 0.00370
Se1 -0.00109 0.00102 0.00058
Pt1 -0.03449 -0.06222 -0.04315
Pt2 -0.00054 -0.00157 0.00124
Pb1 0.00160 -0.00562 0.00092
Pb2 0.00113 0.00076 -0.00360
Pb3 -0.00037 0.00204 0.00024
Pb4 -0.00005 -0.00348 0.00066

F31 moved by 0.00404 0.00022 0.01444; energy -118109.164202
C1 -0.00199 -0.00318 -0.00382
F1 -0.00292 0.00379 0.01634
F2 -0.00074 -0.00030 -0.00122
F3 -0.00160 0.00212 0.00274
F4 -0.00195 -0.00329 -0.00367
F5 0.00141 0.00048 0.00130
F6 0.00217 0.00081 -0.00318
F7 0.00007 0.00054 0.00036
F8 -0.00278 -0.00162 -0.00249
F9 0.00152 0.00183 -0.00174
F10 0.00158 0.00202 0.00012
F11 -0.00259 0.00105 -0.00075
F12 -0.00046 0.00123 0.00165
F13 -0.00052 0.00194 -0.00102
F14 -0.00375 0.00082 0.00364
F15 0.00014 -0.00517 0.00127
F16 -0.00093 -0.00017 0.00142
F17 -0.00120 0.00073 -0.00046
F18 0.00075 -0.00038 0.00060
F19 -0.00122 0.00071 0.00102
F20 0.00182 -0.00017 -0.00076
F21 -0.00111 0.00223 -0.00387
F22 -0.00055 0.00033 -0.00030
F23 -0.00038 0.00016 0.00189
F24 0.00311 0.00620 0.03732
F25 0.00048 -0.00111 0.00301
F26 0.00150 -0.00129 0.00250
F27 0.00029 0.00050 -0.00155
F28 -0.00013 0.00015 -0.00016
F29 -0.00039 -0.00255 -0.00166
F30 -0.00019 0.00054 0.00119
F31 -0.08485 -0.03530 -0.30531
F32 0.00037 0.00118 0.00107
F33 0.00102 0.00052 -0.00298
F34 0.00169 0.00090 0.00035
F35 0.00150 0.00061 -0.00161
F36 0.00009 0.00025 0.00206
Na1 -0.00079 0.00077 -0.00018
Na2 0.00027 0.00029 0.00093
Na3 -0.00106 0.00010 0.00147
Na4 -0.00010 -0.00039 0.00127
Si1 0.00061 0.00217 0.00563
Mn1 -0.00114 -0.00272 0.00306
Se1 -0.00244 -0.00816 -0.00141
Pt1 0.07605 0.02393 0.27149
Pt2 0.00189 -0.00272 -0.00821
Pb1 0.01215 0.00460 -0.00043
Pb2 0.00302 0.00140 0.00110
Pb3 -0.00123 0.00215 -0.00243
Pb4 0.00350 0.00152 -0.01561

F31 moved by -0.00404 -0.00022 -0.01444; energy -118109.164070
C1 -0.00191 -0.00462 0.00130
F1 0.00257 -0.00346 -0.01569
F2 -0.00051 0.00090 0.00046
F3 0.00108 -0.00172 -0.00299
F4 0.00028 0.00024 0.00106
F5 0.00068 0.00071 -0.00023
F6 -0.00158 -0.00072 0.00353
F7 0.00024 0.00075 -0.00054
F8 0.00348 0.00136 0.00342
F9 -0.00222 -0.00208 0.00240
F10 0.00196 -0.00039 -0.00103
F11 0.00234 -0.00095 0.00135
F12 0.00034 -0.00107 -0.00159
F13 0.00079 -0.00076 0.00044
F14 0.00392 -0.00080 -0.00290
F15 -0.00080 0.00478 -0.00121
F16 0.00070 0.00247 0.00122
F17 -0.00089 0.00091 0.00164
F18 -0.00147 0.00048 -0.00104
F19 0.00105 -0.00002 -0.00099
F20 0.00090 0.00003 0.00135
F21 0.00095 -0.00224 0.00366
F22 -0.00048 -0.00084 0.00202
F23 0.00013 0.00130 -0.00154
F24 -0.00462 -0.00583 -0.03911
F25 0.00141 0.00153 -0.00470
F26 -0.00147 0.00162 -0.00205
F27 -0.00013 -0.00081 0.00079
F28 -0.00041 -0.00099 0.00017
F29 0.00040 0.00266 0.00196
F30 0.00034 0.00129 -0.00072
F31 0.09146 0.03868 0.33067
F32 0.00029 0.00189 -0.00002
F33 0.00021 0.00055 -0.00021
F34 -0.00101 -0.00165 -0.00024
F35 -0.00256 -0.00189 0.00080
F36 -0.00033 -0.00127 -0.00305
Na1 0.00061 -0.00072 -0.00008
Na2 -0.00046 -0.00091 -0.00275
Na3 0.00083 -0.00005 -0.00121
Na4 -0.00008 0.00008 -0.00252
Si1 0.00112 0.00182 -0.00384
Mn1 0.00167 0.00379 0.00125
Se1 -0.00088 0.00681 0.00371
Pt1 -0.08255 -0.02889 -0.29550
Pt2 -0.00083 0.00109 0.00811
Pb1 -0.01230 -0.00436 0.00044
Pb2 -0.00113 -0.00267 -0.00244
Pb3 0.00229 -0.00217 0.00276
Pb4 -0.00340 -0.00380 0.01366

F32 moved by 0.01500 -0.00003 0.00004; energy -118109.165528
C1 0.12121 0.05081 0.00700
F1 -0.00016 0.00035 0.00003
F2 -0.00083 0.00010 -0.00063
F3 -0.00016 0.00028 -0.00009
F4 -0.00064 -0.00181 -0.00106
F5 0.02640 0.06365 0.04102
F6 0.00024 0.00002 0.00021
F7 -0.00482 -0.05893 -0.01572
F8 0.00029 -0.00016 0.00038
F9 -0.00051 0.00000 0.00043
F10 0.00508 0.00084 -0.00193
F11 0.00000 -0.00007 0.00035
F12 0.00082 -0.00063 -0.00044
F13 0.00077 -0.00006 -0.00004
F14 0.00076 -0.00025 0.00068
F15 0.00153 -0.00022 -0.00363
F16 -0.00039 0.00126 0.00163
F17 -0.00067 0.00061 0.00042
F18 0.00005 0.00087 -0.00003
F19 0.00018 0.00080 0.00007
F20 0.00112 -0.00014 0.00055
F21 -0.00009 0.00011 -0.00028
F22 -0.00015 -0.00053 0.00145
F23 0.00040 0.00148 -0.00026
F24 -0.00057 0.00036 -0.00010
F25 0.00087 -0.00003 -0.00115
F26 0.00019 0.00103 0.00004
F27 0.00007 -0.00042 -0.00008
F28 -0.00027 -0.00064 -0.00024
F29 -0.00013 0.00022 0.00002
F30 -0.00557 0.04311 -0.01904
F31 0.00003 0.00022 0.00005
F32 -0.14555 -0.09845 -0.01309
F33 0.00066 0.00056 -0.00173
F34 0.00235 -0.00095 0.00154
F35 -0.00052 -0.00071 -0.00041
F36 0.00650 0.00005 0.00188
Na1 -0.00061 -0.00057 0.00072
Na2 -0.00027 -0.00100 -0.00124
Na3 -0.00013 -0.00007 -0.00002
Na4 0.00005 0.00002 -0.00044
Si1 0.00066 0.00299 0.00004
Mn1 0.00033 0.00076 0.00261
Se1 -0.00692 0.00016 -0.00064
Pt1 -0.00009 -0.00119 0.00076
Pt2 -0.00037 -0.00263 0.00034
Pb1 0.00183 0.00000 0.00143
Pb2 0.00137 -0.00042 -0.00102
Pb3 -0.00454 0.00061 0.00081
Pb4 0.00022 -0.00135 -0.00116

F32 moved by -0.01500 0.00003 -0.00004; energy -118109.165525
C1 -0.12422 -0.05852 -0.00942
F1 -0.00006 -0.00010 0.00006
F2 -0.00042 0.00050 -0.00015
F3 -0.00033 0.00008 -0.00022
F4 -0.00104 -0.00125 -0.00155
F5 -0.02436 -0.06390 -0.04100
F6 0.00027 0.00004 -0.00009
F7 0.00474 0.05998 0.01541
F8 0.00038 -0.00011 0.00032
F9 -0.00012 -0.00021 0.00025
F10 -0.00162 0.00082 0.00108
F11 -0.00035 0.00021 0.00027
F12 -0.00093 0.00078 0.00050
F13 -0.00051 0.00124 -0.00056
F14 -0.00066 0.00026 0.00008
F15 -0.00213 -0.00017 0.00367
F16 0.00014 0.00103 0.00097
F17 -0.00142 0.00102 0.00076
F18 -0.00075 -0.00076 -0.00039
F19 -0.00034 -0.00007 -0.00001
F20 0.00161 -0.00001 0.00004
F21 -0.00014 -0.00015 -0.00020
F22 -0.00088 0.00002 0.00027
F23 -0.00065 -0.00003 0.00063
F24 -0.00069 0.00024 -0.00024
F25 0.00100 0.00044 -0.00048
F26 -0.00012 -0.00066 0.00041
F27 0.00009 0.00009 -0.00069
F28 -0.00028 -0.00018 0.00027
F29 0.00009 -0.00010 0.00004
F30 0.00639 -0.04123 0.01948
F31 0.00023 0.00008 -0.00010
F32 0.14483 0.10297 0.01511
F33 0.00056 0.00052 -0.00146
F34 -0.00162 0.00019 -0.00141
F35 -0.00052 -0.00055 -0.00037
F36 -0.00645 -0.00098 -0.00276
Na1 0.00042 0.00061 -0.00093
Na2 0.00010 0.00019 -0.00065
Na3 -0.00013 0.00010 0.00032
Na4 -0.00023 -0.00030 -0.00081
Si1 0.00108 0.00104 0.00178
Mn1 0.00022 0.00024 0.00164
Se1 0.00355 -0.00158 0.00294
Pt1 -0.00029 -0.00070 0.00093
Pt2 0.00134 0.00099 -0.00044
Pb1 -0.00185 0.00026 -0.00154
Pb2 0.00051 -0.00088 -0.00019
Pb3 0.00556 -0.00059 -0.00053
Pb4 0.00001 -0.00088 -0.00105

F32 moved by 0.00539 0.01400 0.00001; energy -118109.162443
C1 0.08404 0.32064 0.02587
F1 0.00001 0.00178 0.00066
F2 -0.00125 -0.00059 -0.00160
F3 -0.00048 0.00109 0.00049
F4 -0.00151 -0.00345 -0.00141
F5 0.05522 0.05799 0.05512
F6 0.00074 0.00054 -0.00224
F7 -0.03741 0.06442 0.02440
F8 0.00071 0.00055 0.00020
F9 -0.00089 0.00049 0.00053
F10 0.00006 -0.00107 0.00029
F11 -0.00143 0.00264 -0.00031
F12 0.00135 -0.00248 -0.00126
F13 0.00155 -0.00141 0.00034
F14 -0.00195 -0.00104 -0.00005
F15 0.00342 -0.00296 -0.00363
F16 -0.00071 0.00356 0.00086
F17 -0.00075 0.00016 0.00059
F18 0.00142 0.00308 0.00049
F19 0.00073 0.00241 0.00060
F20 0.00116 -0.00073 0.00051
F21 -0.00015 0.00019 -0.00029
F22 0.00002 -0.00108 0.00179
F23 0.00042 0.00323 -0.00121
F24 -0.00049 0.00056 -0.00052
F25 0.00049 0.00163 -0.00002
F26 0.00049 0.00409 -0.00028
F27 0.00001 -0.00142 0.00055
F28 -0.00053 0.00061 0.00078
F29 -0.00012 0.00096 -0.00027
F30 0.03448 0.09167 -0.05283
F31 0.00085 0.00074 -0.00057
F32 -0.14149 -0.53375 -0.05683
F33 0.00051 0.00095 -0.00145
F34 -0.00095 -0.00310 -0.00040
F35 -0.00103 0.00079 -0.00046
F36 0.00617 -0.00200 0.00256
Na1 -0.00164 -0.00196 0.00258
Na2 -0.00078 -0.00201 -0.00158
Na3 0.00000 -0.00063 -0.00059
Na4 0.00011 0.00079 -0.00079
Si1 0.00102 0.00620 0.00018
Mn1 0.00232 -0.00287 0.00059
Se1 -0.00382 0.00851 -0.00185
Pt1 -0.00108 -0.00242 0.00167
Pt2 -0.00205 -0.00919 0.00040
Pb1 0.00360 -0.00402 0.00886
Pb2 0.00246 -0.00141 0.00091
Pb3 -0.00339 0.00568 0.00012
Pb4 0.00053 -0.00629 -0.00153

F32 moved by -0.00539 -0.01400 -0.00001; energy -118109.162123
C1 -0.09735 -0.37603 -0.03489
F1 -0.00024 -0.00154 -0.00058
F2 0.00001 0.00120 0.00084
F3 -0.00002 -0.00073 -0.00080
F4 -0.00018 0.00039 -0.00121
F5 -0.05511 -0.05858 -0.05626
F6 -0.00024 -0.00047 0.00235
F7 0.03908 -0.06453 -0.02531
F8 -0.00005 -0.00082 0.00050
F9 0.00026 -0.00069 0.00013
F10 0.00356 0.00274 -0.00124
F11 0.00108 -0.00251 0.00093
F12 -0.00148 0.00266 0.00134
F13 -0.00131 0.00264 -0.00096
F14 0.00207 0.00105 0.00083
F15 -0.00408 0.00256 0.00377
F16 0.00046 -0.00129 0.00175
F17 -0.00135 0.00148 0.00059
F18 -0.00212 -0.00300 -0.00092
F19 -0.00090 -0.00167 -0.00055
F20 0.00157 0.00060 0.00007
F21 -0.00008 -0.00025 -0.00019
F22 -0.00106 0.00058 -0.00008
F23 -0.00067 -0.00179 0.00159
F24 -0.00077 0.00003 0.00017
F25 0.00138 -0.00123 -0.00161
F26 -0.00041 -0.00373 0.00076
F27 0.00015 0.00111 -0.00134
F28 -0.00001 -0.00143 -0.00076
F29 0.00009 -0.00085 0.00034
F30 -0.03566 -0.09346 0.05573
F31 -0.00059 -0.00045 0.00052
F32 0.15337 0.59116 0.06485
F33 0.00072 0.00014 -0.00174
F34 0.00162 0.00243 0.00047
F35 -0.00002 -0.00205 -0.00033
F36 -0.00634 0.00099 -0.00349
Na1 0.00148 0.00202 -0.00283
Na2 0.00061 0.00121 -0.00030
Na3 -0.00026 0.00068 0.00090
Na4 -0.00029 -0.00108 -0.00046
Si1 0.00071 -0.00223 0.00168
Mn1 -0.00177 0.00388 0.00368
Se1 0.00049 -0.01005 0.00420
Pt1 0.00069 0.00055 0.00003
Pt2 0.00304 0.00761 -0.00052
Pb1 -0.00364 0.00433 -0.00896
Pb2 -0.00060 0.00008 -0.00213
Pb3 0.00448 -0.00573 0.00014
Pb4 -0.00030 0.00412 -0.00069

F32 moved by 0.00404 0.00022 0.01444; energy -118109.165521
C1 0.04136 0.05522 0.11586
F1 -0.00020 0.00029 -0.00050
F2 -0.00034 0.00046 0.00079
F3 -0.00024 0.00001 -0.00031
F4 -0.00047 -0.00144 -0.00033
F5 0.04781 0.07227 0.02574
F6 -0.00001 -0.00011 0.00116
F7 -0.01146 0.01900 -0.01501
F8 0.00003 -0.00033 0.00058
F9 -0.00018 -0.00007 0.00082
F10 0.00049 0.00075 -0.00026
F11 0.00026 -0.00091 0.00067
F12 0.00022 -0.00046 -0.00098
F13 0.00019 0.00024 0.00022
F14 0.00053 -0.00068 -0.00015
F15 -0.00286 -0.00089 0.00343
F16 0.00002 0.00083 0.00106
F17 -0.00117 0.00085 0.00129
F18 -0.00059 -0.00055 -0.00065
F19 -0.00031 0.00048 -0.00044
F20 0.00140 -0.00003 0.00107
F21 -0.00012 0.00011 0.00018
F22 -0.00021 -0.00050 0.00213
F23 0.00020 0.00177 -0.00072
F24 -0.00053 0.00056 0.00019
F25 0.00093 0.00052 -0.00099
F26 0.00012 0.00121 -0.00010
F27 0.00017 -0.00036 0.00075
F28 -0.00030 -0.00019 0.00026
F29 -0.00012 -0.00008 0.00026
F30 -0.02581 -0.05468 0.00210
F31 -0.00016 -0.00001 0.00061
F32 -0.05309 -0.09126 -0.13572
F33 0.00058 0.00044 -0.00102
F34 0.00259 -0.00177 0.00132
F35 -0.00032 -0.00072 -0.00015
F36 0.00271 -0.00017 -0.00086
Na1 0.00039 0.00094 -0.00113
Na2 -0.00027 -0.00099 -0.00126
Na3 -0.00022 -0.00035 -0.00043
Na4 0.00008 -0.00026 -0.00159
Si1 0.00043 0.00226 -0.00320
Mn1 -0.00016 0.00040 0.00126
Se1 -0.00332 -0.00006 0.00085
Pt1 0.00029 -0.00093 -0.00049
Pt2 0.00088 -0.00212 0.00166
Pb1 0.00099 0.00119 0.00256
Pb2 0.00064 0.00064 -0.00193
Pb3 -0.00073 0.00094 0.00125
Pb4 -0.00010 -0.00142 0.00012

F32 moved by -0.00404 -0.00022 -0.01444; energy -118109.165503
C1 -0.04482 -0.06271 -0.11742
F1 -0.00002 -0.00004 0.00058
F2 -0.00092 0.00014 -0.00157
F3 -0.00025 0.00035 0.00000
F4 -0.00121 -0.00162 -0.00227
F5 -0.04712 -0.07312 -0.02495
F6 0.00051 0.00018 -0.00105
F7 0.01157 -0.01700 0.01533
F8 0.00064 0.00006 0.00013
F9 -0.00045 -0.00013 -0.00015
F10 0.00304 0.00088 -0.00065
F11 -0.00062 0.00107 -0.00005
F12 -0.00034 0.00061 0.00104
F13 0.00007 0.00095 -0.00081
F14 -0.00043 0.00069 0.00091
F15 0.00233 0.00051 -0.00343
F16 -0.00028 0.00146 0.00155
F17 -0.00092 0.00078 -0.00011
F18 -0.00010 0.00066 0.00023
F19 0.00015 0.00026 0.00050
F20 0.00133 -0.00011 -0.00048
F21 -0.00010 -0.00016 -0.00066
F22 -0.00082 -0.00001 -0.00041
F23 -0.00045 -0.00032 0.00109
F24 -0.00073 0.00003 -0.00054
F25 0.00094 -0.00011 -0.00063
F26 -0.00005 -0.00085 0.00057
F27 -0.00001 0.00004 -0.00151
F28 -0.00025 -0.00063 -0.00023
F29 0.00008 0.00020 -0.00020
F30 0.02570 0.05649 -0.00207
F31 0.00042 0.00031 -0.00066
F32 0.05504 0.09522 0.13623
F33 0.00064 0.00065 -0.00217
F34 -0.00184 0.00100 -0.00118
F35 -0.00073 -0.00054 -0.00064
F36 -0.00289 -0.00083 -0.00010
Na1 -0.00058 -0.00090 0.00093
Na2 0.00009 0.00018 -0.00064
Na3 -0.00004 0.00038 0.00073
Na4 -0.00026 -0.00002 0.00033
Si1 0.00130 0.00177 0.00501
Mn1 0.00072 0.00059 0.00298
Se1 -0.00005 -0.00137 0.00146
Pt1 -0.00068 -0.00097 0.00218
Pt2 0.00009 0.00048 -0.00177
Pb1 -0.00109 -0.00079 -0.00286
Pb2 0.00125 -0.00194 0.00071
Pb3 0.00179 -0.00092 -0.00097
Pb4 0.00033 -0.00083 -0.00233

F33 moved by 0.01500 -0.00003 0.00004; energy -118109.166082
C1 -0.00244 -0.00353 -0.00072
F1 0.00030 0.00006 -0.00006
F2 0.00182 0.00014 -0.00081
F3 -0.00138 -0.00002 0.00012
F4 -0.00081 -0.00152 -0.00124
F5 0.00108 0.00053 0.00045
F6 0.00245 -0.00200 0.00060
F7 0.00040 0.00044 -0.00022
F8 0.00376 0.00136 0.00023
F9 0.01367 -0.00274 -0.01782
F10 0.00158 0.00087 -0.00048
F11 -0.00177 -0.00223 0.01226
F12 -0.00027 0.00015 -0.00006
F13 -0.00089 0.00173 -0.00109
F14 -0.00027 0.00057 0.00055
F15 -0.00018 -0.00028 0.00016
F16 0.00096 0.00315 0.00380
F17 -0.00084 0.00098 0.00085
F18 -0.00020 -0.00038 -0.00105
F19 -0.00071 0.00037 0.00016
F20 0.00185 -0.00078 0.00000
F21 0.00012 -0.00140 -0.00027
F22 0.00009 -0.00015 0.00107
F23 -0.00006 0.00094 0.00011
F24 -0.00021 0.00020 -0.00111
F25 -0.00262 0.00080 -0.00688
F26 -0.00018 0.00007 -0.00043
F27 0.00016 -0.00019 -0.00033
F28 -0.00415 -0.00050 0.00312
F29 0.00997 -0.00144 -0.00126
F30 0.00022 0.00095 -0.00002
F31 0.00053 0.00028 0.00028
F32 0.00039 0.00140 0.00049
F33 -0.07175 -0.00626 0.05380
F34 -0.00091 -0.00255 0.00090
F35 -0.00223 0.00404 -0.00650
F36 -0.00025 -0.00017 -0.00095
Na1 0.00453 0.00265 -0.00373
Na2 -0.00208 -0.00051 -0.00151
Na3 0.00290 0.00143 0.00002
Na4 0.00054 0.00005 -0.00095
Si1 -0.00075 0.00165 0.00067
Mn1 0.05266 0.00274 -0.03272
Se1 0.00033 -0.00071 0.00260
Pt1 -0.00573 0.00267 0.00190
Pt2 0.00103 -0.00069 0.00126
Pb1 0.00066 0.00109 -0.00128
Pb2 -0.00104 -0.00032 -0.00427
Pb3 0.00041 -0.00037 -0.00027
Pb4 -0.00069 -0.00256 0.00063

F33 moved by -0.01500 0.00003 -0.00004; energy -118109.166064
C1 -0.00147 -0.00426 -0.00180
F1 -0.00052 0.00017 0.00014
F2 -0.00308 0.00050 0.00006
F3 0.00089 0.00036 -0.00043
F4 -0.00086 -0.00152 -0.00136
F5 0.00101 0.00065 0.00063
F6 -0.00195 0.00203 -0.00046
F7 -0.00009 0.00083 0.00003
F8 -0.00315 -0.00167 0.00045
F9 -0.01496 0.00271 0.01923
F10 0.00197 0.00079 -0.00044
F11 0.00147 0.00229 -0.01145
F12 0.00014 0.00002 0.00013
F13 0.00114 -0.00053 0.00049
F14 0.00037 -0.00053 0.00022
F15 -0.00044 -0.00009 -0.00005
F16 -0.00123 -0.00095 -0.00126
F17 -0.00126 0.00066 0.00034
F18 -0.00051 0.00045 0.00061
F19 0.00053 0.00034 -0.00011
F20 0.00088 0.00065 0.00060
F21 -0.00034 0.00132 -0.00020
F22 -0.00113 -0.00035 0.00066
F23 -0.00019 0.00049 0.00027
F24 -0.00106 0.00039 0.00074
F25 0.00456 -0.00040 0.00522
F26 0.00024 0.00024 0.00088
F27 0.00000 -0.00012 -0.00045
F28 0.00358 -0.00038 -0.00322
F29 -0.00971 0.00148 0.00129
F30 -0.00007 0.00087 0.00049
F31 -0.00028 0.00001 -0.00032
F32 0.00028 0.00167 0.00057
F33 0.07289 0.00703 -0.05720
F34 0.00163 0.00188 -0.00082
F35 0.00127 -0.00531 0.00569
F36 0.00000 -0.00080 -0.00003
Na1 -0.00453 -0.00237 0.00315
Na2 0.00191 -0.00029 -0.00040
Na3 -0.00314 -0.00141 0.00027
Na4 -0.00072 -0.00032 -0.00030
Si1 0.00247 0.00230 0.00111
Mn1 -0.05175 -0.00167 0.03695
Se1 -0.00367 -0.00081 -0.00024
Pt1 0.00534 -0.00446 -0.00023
Pt2 -0.00003 -0.00085 -0.00135
Pb1 -0.00072 -0.00082 0.00109
Pb2 0.00269 -0.00091 0.00301
Pb3 0.00065 0.00035 0.00055
Pb4 0.00092 0.00037 -0.00276

F33 moved by 0.00539 0.01400 0.00001; energy -118109.166148
C1 -0.00211 -0.00450 -0.00050
F1 0.00006 -0.00021 -0.00041
F2 0.00073 0.00149 0.00010
F3 -0.00049 -0.00136 -0.00107
F4 -0.00051 -0.00062 -0.00103
F5 0.00098 0.00068 0.00035
F6 -0.00150 0.00181 -0.00093
F7 0.00018 0.00069 -0.00018
F8 0.00354 -0.00012 0.00091
F9 0.00182 -0.00445 -0.00204
F10 0.00227 0.00141 -0.00071
F11 -0.00169 -0.00213 0.00085
F12 -0.00017 0.00023 -0.00057
F13 -0.00205 0.00497 -0.00381
F14 0.00051 0.00102 -0.00006
F15 -0.00080 0.00049 0.00012
F16 -0.00039 0.00008 0.00001
F17 -0.00053 0.00160 0.00099
F18 -0.00047 -0.00049 -0.00077
F19 -0.00039 0.00015 -0.00018
F20 0.00116 0.00026 0.00037
F21 -0.00004 -0.00001 -0.00009
F22 -0.00011 0.00002 0.00134
F23 -0.00008 0.00020 0.00044
F24 -0.00062 0.00051 0.00003
F25 0.00017 -0.00447 -0.00477
F26 -0.00012 -0.00019 0.00140
F27 0.00016 0.00155 -0.00073
F28 -0.00361 0.00167 0.01772
F29 0.00221 -0.00251 0.00015
F30 0.00021 0.00112 -0.00019
F31 0.00035 0.00011 0.00005
F32 0.00038 0.00188 0.00040
F33 -0.03196 -0.05500 0.03126
F34 0.00014 -0.00067 0.00019
F35 0.00485 0.00824 -0.02188
F36 -0.00048 0.00019 -0.00191
Na1 0.00508 0.00612 -0.00505
Na2 -0.00079 0.00024 -0.00133
Na3 0.00067 0.00010 -0.00131
Na4 0.00064 -0.00270 -0.00155
Si1 -0.00051 -0.00167 -0.00008
Mn1 0.02030 0.04659 -0.01297
Se1 -0.00007 -0.00427 0.00501
Pt1 -0.00034 0.00068 0.00059
Pt2 0.00055 0.00122 0.00018
Pb1 0.00128 -0.00113 0.00145
Pb2 0.00174 0.00389 -0.00007
Pb3 -0.00002 -0.00144 -0.00008
Pb4 -0.00018 -0.00124 0.00033

F33 moved by -0.00539 -0.01400 -0.00001; energy -118109.166125
C1 -0.00180 -0.00328 -0.00203
F1 -0.00028 0.00043 0.00049
F2 -0.00195 -0.00088 -0.00087
F3 0.00000 0.00170 0.00074
F4 -0.00116 -0.00242 -0.00157
F5 0.00111 0.00051 0.00072
F6 0.00202 -0.00177 0.00108
F7 0.00014 0.00059 0.00000
F8 -0.00295 -0.00018 -0.00022
F9 -0.00235 0.00427 0.00264
F10 0.00127 0.00025 -0.00021
F11 0.00131 0.00228 -0.00031
F12 0.00004 -0.00006 0.00063
F13 0.00225 -0.00367 0.00313
F14 -0.00040 -0.00099 0.00084
F15 0.00017 -0.00086 -0.00001
F16 0.00013 0.00219 0.00259
F17 -0.00156 0.00004 0.00020
F18 -0.00024 0.00056 0.00033
F19 0.00021 0.00057 0.00023
F20 0.00156 -0.00041 0.00022
F21 -0.00019 -0.00003 -0.00038
F22 -0.00091 -0.00053 0.00038
F23 -0.00017 0.00123 -0.00007
F24 -0.00065 0.00008 -0.00040
F25 0.00173 0.00491 0.00304
F26 0.00018 0.00051 -0.00097
F27 0.00001 -0.00187 -0.00005
F28 0.00301 -0.00231 -0.01728
F29 -0.00225 0.00261 -0.00008
F30 -0.00007 0.00070 0.00067
F31 -0.00010 0.00019 -0.00009
F32 0.00029 0.00118 0.00066
F33 0.03282 0.05655 -0.03377
F34 0.00055 -0.00006 -0.00009
F35 -0.00611 -0.00998 0.02183
F36 0.00023 -0.00116 0.00092
Na1 -0.00495 -0.00589 0.00436
Na2 0.00060 -0.00104 -0.00057
Na3 -0.00102 -0.00056 0.00147
Na4 -0.00081 0.00239 0.00028
Si1 0.00221 0.00567 0.00187
Mn1 -0.01944 -0.04541 0.01632
Se1 -0.00320 0.00273 -0.00260
Pt1 -0.00001 -0.00257 0.00107
Pt2 0.00044 -0.00276 -0.00025
Pb1 -0.00136 0.00138 -0.00165
Pb2 0.00016 -0.00518 -0.00116
Pb3 0.00108 0.00141 0.00035
Pb4 0.00041 -0.00099 -0.00248

F33 moved by 0.00404 0.00022 0.01444; energy -118109.165142
C1 -0.00044 -0.00454 -0.00522
F1 -0.00174 0.00181 0.00303
F2 0.00020 -0.00258 -0.00309
F3 0.00162 0.00116 0.01329
F4 -0.00094 -0.00241 -0.00277
F5 0.00120 0.00071 0.00141
F6 0.00121 0.00061 -0.00254
F7 -0.00076 0.00131 0.00081
F8 0.00432 0.00160 -0.00067
F9 -0.00731 0.00130 -0.00480
F10 0.00094 -0.00010 0.00040
F11 0.00659 -0.00472 0.01160
F12 -0.00014 -0.00024 0.00125
F13 0.00195 -0.00389 0.00216
F14 0.00018 -0.00091 0.00062
F15 0.00043 -0.00021 0.00001
F16 0.00177 0.00562 0.00757
F17 -0.00035 0.00072 -0.00092
F18 -0.00083 0.00138 0.00194
F19 0.00218 0.00092 0.00158
F20 0.00134 -0.00114 -0.00152
F21 -0.00030 0.00092 -0.00061
F22 -0.00048 0.00056 -0.00085
F23 0.00026 -0.00037 0.00254
F24 -0.00139 0.00019 0.00238
F25 -0.00749 -0.00272 0.01967
F26 -0.00011 0.00016 0.00327
F27 0.00013 -0.00004 -0.00143
F28 -0.00096 0.00958 0.00807
F29 -0.00034 0.00234 -0.00251
F30 -0.00055 0.00043 0.00189
F31 0.00017 -0.00027 -0.00131
F32 0.00022 0.00171 0.00113
F33 0.03699 0.01085 -0.21505
F34 -0.00078 -0.00279 0.00140
F35 -0.00417 -0.01025 0.00145
F36 0.00018 -0.00216 0.00253
Na1 -0.00056 -0.00014 0.00286
Na2 0.00019 -0.00066 -0.00068
Na3 -0.00077 -0.00528 0.00305
Na4 0.00019 -0.00080 0.00195
Si1 0.00049 0.00399 0.00761
Mn1 -0.02063 -0.00401 0.16645
Se1 -0.00171 0.00438 -0.00456
Pt1 -0.00159 -0.00455 0.00487
Pt2 0.00168 -0.00420 -0.01179
Pb1 -0.00299 0.00403 -0.00001
Pb2 -0.00864 0.00266 -0.00274
Pb3 -0.00014 -0.00038 -0.00120
Pb4 0.00168 0.00050 -0.01252

F33 moved by -0.00404 -0.00022 -0.01444; energy -118109.165246
C1 -0.00344 -0.00327 0.00264
F1 0.00153 -0.00160 -0.00294
F2 -0.00149 0.00318 0.00232
F3 -0.00218 -0.00077 -0.01400
F4 -0.00074 -0.00065 0.00014
F5 0.00089 0.00048 -0.00032
F6 -0.00076 -0.00050 0.00263
F7 0.00106 -0.00001 -0.00098
F8 -0.00369 -0.00189 0.00139
F9 0.00662 -0.00146 0.00504
F10 0.00259 0.00175 -0.00131
F11 -0.00654 0.00464 -0.01052
F12 0.00001 0.00042 -0.00115
F13 -0.00168 0.00507 -0.00273
F14 -0.00007 0.00095 0.00017
F15 -0.00105 -0.00015 0.00010
F16 -0.00203 -0.00337 -0.00495
F17 -0.00175 0.00092 0.00208
F18 0.00013 -0.00130 -0.00236
F19 -0.00234 -0.00022 -0.00151
F20 0.00139 0.00100 0.00211
F21 0.00007 -0.00094 0.00013
F22 -0.00056 -0.00106 0.00254
F23 -0.00050 0.00180 -0.00214
F24 0.00011 0.00040 -0.00272
F25 0.00892 0.00292 -0.02026
F26 0.00018 0.00014 -0.00281
F27 0.00003 -0.00027 0.00065
F28 0.00043 -0.00997 -0.00793
F29 0.00016 -0.00220 0.00259
F30 0.00069 0.00139 -0.00138
F31 0.00008 0.00056 0.00124
F32 0.00045 0.00137 -0.00006
F33 -0.03193 -0.00945 0.19786
F34 0.00149 0.00209 -0.00130
F35 0.00307 0.00872 -0.00247
F36 -0.00042 0.00117 -0.00346
Na1 0.00072 0.00046 -0.00348
Na2 -0.00036 -0.00015 -0.00119
Na3 0.00046 0.00515 -0.00281
Na4 -0.00038 0.00054 -0.00315
Si1 0.00126 0.00003 -0.00573
Mn1 0.01744 0.00454 -0.14818
Se1 -0.00164 -0.00587 0.00683
Pt1 0.00130 0.00259 -0.00316
Pt2 -0.00074 0.00270 0.01166
Pb1 0.00289 -0.00367 -0.00013
Pb2 0.01050 -0.00394 0.00143
Pb3 0.00118 0.00033 0.00147
Pb4 -0.00138 -0.00254 0.01010

F34 moved by 0.01500 -0.00003 0.00004; energy -118109.165611
C1 -0.01337 0.00111 -0.01033
F1 -0.00049 0.00071 0.00062
F2 0.00263 0.00064 -0.00506
F3 -0.00183 0.00021 0.00156
F4 -0.00049 -0.00222 -0.00258
F5 0.00439 0.00019 0.00297
F6 0.00018 0.00018 0.00023
F7 0.00471 -0.00002 0.00531
F8 0.00175 0.00434 0.00006
F9 -0.00170 0.00071 -0.00239
F10 0.03186 0.01066 -0.01376
F11 -0.00089 0.00050 0.00006
F12 0.03548 0.00383 -0.02177
F13 0.00858 -0.00479 0.00811
F14 0.00027 0.00054 -0.00071
F15 -0.00152 -0.00037 0.00039
F16 0.00150 0.00705 0.00313
F17 0.00100 0.00013 -0.00086
F18 -0.00015 0.00070 0.00005
F19 0.00051 0.00102 0.00010
F20 0.00013 -0.00107 -0.00254
F21 0.00129 0.00458 0.00500
F22 0.00007 -0.00046 -0.00057
F23 -0.00017 0.00015 -0.00008
F24 -0.00049 0.00553 0.00065
F25 0.00110 0.00093 -0.00182
F26 -0.00009 0.00035 0.00020
F27 0.00161 -0.00194 -0.00248
F28 -0.00057 -0.00078 0.00013
F29 0.00059 0.00327 -0.00046
F30 0.00693 0.00045 0.00455
F31 0.00032 0.00057 0.00132
F32 0.00231 -0.00059 0.00229
F33 -0.00066 0.00080 -0.00242
F34 -0.13520 -0.05017 -0.00796
F35 -0.00058 -0.00012 -0.00051
F36 -0.00788 0.00083 -0.01311
Na1 -0.00234 0.00074 -0.00013
Na2 -0.00038 -0.00088 -0.00065
Na3 -0.00017 -0.00005 -0.00013
Na4 0.00097 0.00084 -0.00251
Si1 -0.00287 0.00537 0.00915
Mn1 0.00234 -0.00046 0.00349
Se1 0.05563 0.04710 0.02894
Pt1 -0.00115 -0.00861 -0.00221
Pt2 0.00044 -0.00195 -0.00110
Pb1 0.00003 0.00022 -0.00014
Pb2 0.00488 -0.02248 0.01287
Pb3 0.00227 0.00143 0.00517
Pb4 -0.00079 -0.00871 -0.00010

F34 moved by -0.01500 0.00003 -0.00004; energy -118109.165631
C1 0.00939 -0.00893 0.00800
F1 0.00027 -0.00048 -0.00053
F2 -0.00394 -0.00006 0.00443
F3 0.00132 0.00015 -0.00186
F4 -0.00118 -0.00083 -0.00004
F5 -0.00229 0.00099 -0.00193
F6 0.00034 -0.00011 -0.00011
F7 -0.00436 0.00127 -0.00561
F8 -0.00108 -0.00450 0.00063
F9 0.00103 -0.00090 0.00299
F10 -0.02800 -0.00888 0.01275
F11 0.00053 -0.00036 0.00056
F12 -0.03393 -0.00353 0.02071
F13 -0.00794 0.00621 -0.00851
F14 -0.00016 -0.00051 0.00147
F15 0.00089 0.00001 -0.00029
F16 -0.00172 -0.00482 -0.00047
F17 -0.00309 0.00151 0.00205
F18 -0.00057 -0.00062 -0.00048
F19 -0.00067 -0.00030 -0.00004
F20 0.00266 0.00091 0.00307
F21 -0.00151 -0.00459 -0.00545
F22 -0.00109 -0.00005 0.00229
F23 -0.00009 0.00128 0.00046
F24 -0.00077 -0.00490 -0.00097
F25 0.00078 -0.00053 0.00018
F26 0.00015 -0.00002 0.00026
F27 -0.00144 0.00164 0.00173
F28 0.00002 -0.00006 -0.00012
F29 -0.00056 -0.00311 0.00051
F30 -0.00707 0.00136 -0.00427
F31 -0.00006 -0.00027 -0.00136
F32 -0.00166 0.00369 -0.00128
F33 0.00187 0.00027 -0.00078
F34 0.12979 0.04505 0.00879
F35 -0.00047 -0.00114 -0.00029
F36 0.00752 -0.00189 0.01209
Na1 0.00218 -0.00065 -0.00011
Na2 0.00020 0.00008 -0.00124
Na3 -0.00008 0.00007 0.00043
Na4 -0.00113 -0.00112 0.00127
Si1 0.00450 -0.00138 -0.00740
Mn1 -0.00175 0.00148 0.00080
Se1 -0.05451 -0.04464 -0.02602
Pt1 0.00073 0.00663 0.00389
Pt2 0.00057 0.00039 0.00096
Pb1 -0.00011 0.00003 -0.00002
Pb2 -0.00333 0.02118 -0.01416
Pb3 -0.00119 -0.00146 -0.00488
Pb4 0.00102 0.00649 -0.00212

F34 moved by 0.00539 0.01400 0.00001; energy -118109.165668
C1 -0.01021 0.00606 -0.00526
F1 -0.00093 0.00173 0.00156
F2 0.00276 -0.00199 -0.00445
F3 -0.00359 0.00208 0.00293
F4 -0.00020 -0.00218 -0.00203
F5 0.00324 -0.00044 0.00176
F6 0.00142 0.00093 -0.00030
F7 0.00463 -0.00184 0.00337
F8 0.00290 0.01159 -0.00031
F9 -0.00456 0.00167 -0.00735
F10 0.04814 0.01586 -0.02227
F11 -0.00189 0.00132 -0.00050
F12 0.00872 -0.01045 -0.01026
F13 0.00146 -0.02190 0.01003
F14 0.00054 0.00136 -0.00138
F15 -0.00159 -0.00018 -0.00006
F16 0.00366 0.01012 0.00663
F17 0.00066 -0.00038 -0.00069
F18 -0.00033 0.00090 0.00035
F19 0.00086 0.00167 0.00024
F20 0.00074 -0.00333 -0.00076
F21 0.00146 0.00766 0.00703
F22 0.00026 -0.00148 -0.00048
F23 -0.00035 0.00038 -0.00026
F24 -0.00042 0.00740 0.00159
F25 0.00126 0.00126 -0.00323
F26 -0.00026 0.00175 -0.00021
F27 0.00048 -0.00212 0.00056
F28 -0.00090 -0.00167 -0.00018
F29 0.00493 0.00712 -0.00172
F30 0.00444 -0.00076 0.00309
F31 0.00066 0.00112 0.00156
F32 0.00053 -0.00179 0.00004
F33 -0.00188 0.00112 -0.00368
F34 -0.09524 -0.09938 0.00299
F35 -0.00078 0.00064 -0.00075
F36 0.00045 0.00924 -0.01731
Na1 -0.00194 0.00173 -0.00047
Na2 -0.00069 -0.00073 0.00007
Na3 0.00040 -0.00205 -0.00073
Na4 0.00093 0.00165 -0.00271
Si1 -0.00246 0.00957 0.00543
Mn1 0.00556 -0.00124 0.00632
Se1 0.02947 0.08810 0.02926
Pt1 -0.00387 -0.01570 -0.00269
Pt2 0.00159 -0.00530 -0.00286
Pb1 -0.00012 -0.00193 0.00108
Pb2 0.00045 -0.00608 0.00038
Pb3 0.00136 0.00310 0.00719
Pb4 -0.00173 -0.01415 -0.00057

F34 moved by -0.00539 -0.01400 -0.00001; energy -118109.165704
C1 0.00612 -0.01392 0.00264
F1 0.00070 -0.00152 -0.00149
F2 -0.00403 0.00266 0.00373
F3 0.00312 -0.00174 -0.00327
F4 -0.00148 -0.00089 -0.00061
F5 -0.00111 0.00163 -0.00066
F6 -0.00095 -0.00089 0.00044
F7 -0.00426 0.00316 -0.00355
F8 -0.00227 -0.01197 0.00102
F9 0.00397 -0.00188 0.00812
F10 -0.04380 -0.01391 0.02097
F11 0.00158 -0.00121 0.00114
F12 -0.00917 0.01028 0.01034
F13 -0.00134 0.02279 -0.01058
F14 -0.00044 -0.00137 0.00212
F15 0.00098 -0.00021 0.00018
F16 -0.00396 -0.00806 -0.00404
F17 -0.00274 0.00203 0.00187
F18 -0.00039 -0.00081 -0.00077
F19 -0.00102 -0.00096 -0.00019
F20 0.00201 0.00323 0.00124
F21 -0.00168 -0.00772 -0.00747
F22 -0.00128 0.00100 0.00218
F23 0.00010 0.00107 0.00064
F24 -0.00087 -0.00680 -0.00192
F25 0.00062 -0.00085 0.00162
F26 0.00033 -0.00146 0.00066
F27 -0.00028 0.00179 -0.00139
F28 0.00037 0.00088 0.00020
F29 -0.00501 -0.00702 0.00179
F30 -0.00434 0.00262 -0.00264
F31 -0.00041 -0.00083 -0.00159
F32 0.00018 0.00487 0.00106
F33 0.00315 -0.00005 0.00051
F34 0.08934 0.09483 -0.00359
F35 -0.00026 -0.00192 -0.00003
F36 -0.00045 -0.00985 0.01609
Na1 0.00177 -0.00171 0.00025
Na2 0.00053 -0.00009 -0.00198
Na3 -0.00068 0.00214 0.00104
Na4 -0.00110 -0.00194 0.00147
Si1 0.00408 -0.00564 -0.00349
Mn1 -0.00509 0.00226 -0.00212
Se1 -0.02666 -0.08454 -0.02627
Pt1 0.00357 0.01386 0.00433
Pt2 -0.00062 0.00376 0.00277
Pb1 0.00004 0.00227 -0.00127
Pb2 0.00141 0.00375 -0.00096
Pb3 -0.00028 -0.00308 -0.00698
Pb4 0.00200 0.01198 -0.00159

F34 moved by 0.00404 0.00022 0.01444; energy -118109.166051
C1 -0.01234 -0.00063 -0.00439
F1 -0.00006 -0.00006 0.00004
F2 -0.00141 0.00023 -0.00078
F3 0.00001 0.00062 -0.00141
F4 -0.00125 -0.00101 -0.00019
F5 0.00362 0.00025 0.00224
F6 -0.00059 -0.00020 0.00093
F7 0.00832 0.00086 0.00814
F8 -0.00018 -0.00418 0.00071
F9 0.00097 -0.00039 0.00245
F10 0.01545 0.00344 -0.00741
F11 0.00026 -0.00026 0.00081
F12 -0.01907 -0.00464 -0.00040
F13 0.00816 0.00421 0.00057
F14 -0.00064 -0.00082 0.00036
F15 0.00017 -0.00080 0.00108
F16 -0.00047 0.00334 -0.00212
F17 -0.00112 0.00094 0.00169
F18 -0.00022 0.00051 -0.00030
F19 0.00004 0.00055 0.00008
F20 -0.00086 0.00011 0.00696
F21 0.00009 0.00023 0.00095
F22 -0.00112 -0.00033 0.00178
F23 -0.00033 0.00147 0.00021
F24 -0.00081 0.00179 -0.00058
F25 0.00084 0.00047 0.00018
F26 0.00010 0.00025 -0.00038
F27 -0.00041 0.00012 -0.00048
F28 -0.00008 0.00013 0.00066
F29 -0.00240 -0.00065 0.00057
F30 0.00382 0.00109 0.00119
F31 -0.00005 -0.00001 0.00071
F32 0.00225 -0.00005 0.00184
F33 0.00107 0.00045 -0.00073
F34 -0.04401 -0.00786 -0.06557
F35 -0.00036 -0.00064 0.00001
F36 -0.01336 -0.01134 -0.00764
Na1 -0.00049 -0.00013 0.00114
Na2 0.00004 -0.00066 -0.00185
Na3 -0.00057 0.00024 0.00038
Na4 -0.00050 -0.00020 -0.00202
Si1 0.00455 0.00122 -0.00043
Mn1 -0.00109 0.00030 -0.00046
Se1 0.04648 0.03313 0.04704
Pt1 0.00170 -0.00057 -0.00075
Pt2 0.00047 -0.00189 0.00067
Pb1 -0.00016 0.00134 -0.00218
Pb2 0.00311 -0.01955 0.02069
Pb3 0.00196 0.00143 -0.00414
Pb4 0.00049 -0.00178 0.00008

F34 moved by -0.00404 -0.00022 -0.01444; energy -118109.166044
C1 0.00865 -0.00723 0.00183
F1 -0.00017 0.00029 0.00005
F2 0.00016 0.00037 0.00001
F3 -0.00050 -0.00026 0.00110
F4 -0.00043 -0.00203 -0.00242
F5 -0.00159 0.00094 -0.00118
F6 0.00109 0.00027 -0.00081
F7 -0.00838 0.00034 -0.00878
F8 0.00083 0.00386 0.00000
F9 -0.00160 0.00018 -0.00178
F10 -0.01210 -0.00185 0.00664
F11 -0.00060 0.00039 -0.00019
F12 0.01889 0.00472 0.00070
F13 -0.00751 -0.00279 -0.00114
F14 0.00075 0.00085 0.00041
F15 -0.00078 0.00044 -0.00099
F16 0.00020 -0.00111 0.00471
F17 -0.00098 0.00070 -0.00052
F18 -0.00050 -0.00044 -0.00013
F19 -0.00020 0.00017 -0.00002
F20 0.00352 -0.00024 -0.00608
F21 -0.00034 -0.00033 -0.00150
F22 0.00008 -0.00018 -0.00006
F23 0.00009 -0.00004 0.00018
F24 -0.00046 -0.00125 0.00024
F25 0.00103 -0.00007 -0.00181
F26 -0.00004 0.00006 0.00084
F27 0.00057 -0.00043 -0.00032
F28 -0.00046 -0.00096 -0.00065
F29 0.00235 0.00073 -0.00050
F30 -0.00379 0.00072 -0.00070
F31 0.00031 0.00030 -0.00077
F32 -0.00164 0.00317 -0.00082
F33 0.00016 0.00064 -0.00247
F34 0.04463 0.00752 0.06620
F35 -0.00069 -0.00063 -0.00080
F36 0.01323 0.01069 0.00652
Na1 0.00032 0.00018 -0.00138
Na2 -0.00021 -0.00014 -0.00004
Na3 0.00031 -0.00018 -0.00007
Na4 0.00032 -0.00010 0.00080
Si1 -0.00277 0.00275 0.00230
Mn1 0.00164 0.00073 0.00474
Se1 -0.04935 -0.03450 -0.04541
Pt1 -0.00207 -0.00123 0.00246
Pt2 0.00052 0.00035 -0.00079
Pb1 0.00008 -0.00107 0.00202
Pb2 -0.00136 0.01757 -0.02174
Pb3 -0.00095 -0.00148 0.00444
Pb4 -0.00025 -0.00037 -0.00232

F35 moved by 0.01500 -0.00003 0.00004; energy -118109.166085
C1 -0.00187 -0.00303 -0.00164
F1 0.00086 0.00080 0.00036
F2 -0.00052 0.00035 -0.00043
F3 -0.00044 0.00022 0.00000
F4 -0.00158 -0.00216 -0.00186
F5 0.00104 0.00045 0.00063
F6 0.00936 -0.00097 -0.00432
F7 0.00022 0.00049 -0.00007
F8 0.00409 0.00004 0.00241
F9 -0.00077 -0.01426 0.00047
F10 0.00179 0.00092 -0.00039
F11 0.01655 0.02064 0.00699
F12 -0.00012 0.00018 0.00019
F13 0.00003 0.00070 -0.00037
F14 -0.00170 0.00055 0.00001
F15 0.00256 -0.00148 -0.00028
F16 -0.00005 0.00105 0.00151
F17 -0.00107 0.00113 0.00039
F18 -0.00013 0.00005 -0.00019
F19 -0.00039 0.00073 0.00059
F20 0.00138 -0.00030 0.00015
F21 0.00035 0.00006 -0.00022
F22 -0.00031 -0.00030 0.00066
F23 0.00011 0.00069 0.00065
F24 -0.00028 0.00046 0.00061
F25 -0.00237 -0.00350 -0.00305
F26 0.00002 0.00002 0.00047
F27 -0.00021 0.00017 -0.00047
F28 -0.00566 0.00205 -0.00010
F29 0.00035 -0.00011 -0.00005
F30 -0.00002 0.00072 0.00047
F31 0.00519 0.00068 0.00062
F32 0.00033 0.00098 0.00076
F33 -0.00119 0.00699 -0.00494
F34 0.00029 -0.00062 0.00024
F35 -0.07018 -0.05404 -0.00264
F36 -0.00007 -0.00046 -0.00032
Na1 -0.00024 -0.00004 0.00008
Na2 -0.00229 0.00016 -0.00060
Na3 0.00274 -0.00031 -0.00233
Na4 -0.00008 -0.00033 -0.00018
Si1 0.00129 0.00174 0.00170
Mn1 0.05426 0.04219 0.00818
Se1 -0.00164 -0.00097 0.00090
Pt1 -0.00741 -0.00321 -0.00059
Pt2 0.00009 -0.00078 -0.00090
Pb1 -0.00354 0.00378 -0.00177
Pb2 0.00087 0.00058 -0.00193
Pb3 -0.00027 -0.00151 0.00053
Pb4 0.00057 -0.00115 0.00002

F35 moved by -0.01500 0.00003 -0.00004; energy -118109.166102
C1 -0.00203 -0.00473 -0.00091
F1 -0.00108 -0.00056 -0.00025
F2 -0.00073 0.00025 -0.00034
F3 -0.00005 0.00013 -0.00030
F4 -0.00011 -0.00090 -0.00077
F5 0.00105 0.00073 0.00045
F6 -0.00861 0.00096 0.00429
F7 0.00010 0.00078 -0.00011
F8 -0.00343 -0.00029 -0.00176
F9 0.00008 0.01433 0.00016
F10 0.00174 0.00072 -0.00052
F11 -0.01616 -0.01974 -0.00603
F12 0.00000 -0.00001 -0.00011
F13 0.00022 0.00050 -0.00023
F14 0.00179 -0.00050 0.00073
F15 -0.00313 0.00107 0.00038
F16 -0.00021 0.00122 0.00110
F17 -0.00104 0.00049 0.00079
F18 -0.00058 0.00004 -0.00024
F19 0.00022 0.00000 -0.00053
F20 0.00135 0.00015 0.00044
F21 -0.00058 -0.00011 -0.00027
F22 -0.00072 -0.00020 0.00105
F23 -0.00036 0.00074 -0.00026
F24 -0.00099 0.00013 -0.00099
F25 0.00428 0.00381 0.00135
F26 0.00004 0.00029 -0.00002
F27 0.00037 -0.00049 -0.00031
F28 0.00507 -0.00292 0.00011
F29 -0.00040 0.00024 0.00011
F30 0.00016 0.00109 0.00002
F31 -0.00510 -0.00039 -0.00069
F32 0.00034 0.00207 0.00031
F33 0.00232 -0.00594 0.00174
F34 0.00040 -0.00009 -0.00014
F35 0.06894 0.05247 0.00170
F36 -0.00017 -0.00053 -0.00065
Na1 0.00007 0.00010 -0.00032
Na2 0.00212 -0.00099 -0.00129
Na3 -0.00305 0.00033 0.00265
Na4 -0.00010 0.00008 -0.00108
Si1 0.00044 0.00228 0.00012
Mn1 -0.05433 -0.04159 -0.00386
Se1 -0.00168 -0.00051 0.00143
Pt1 0.00705 0.00129 0.00235
Pt2 0.00090 -0.00079 0.00076
Pb1 0.00363 -0.00356 0.00168
Pb2 0.00098 -0.00190 0.00069
Pb3 0.00132 0.00153 -0.00025
Pb4 -0.00035 -0.00107 -0.00221

F35 moved by 0.00539 0.01400 0.00001; energy -118109.164513
C1 -0.00047 -0.00663 -0.00207
F1 -0.00055 -0.00152 -0.00116
F2 -0.00039 0.00180 -0.00016
F3 -0.00008 -0.00042 -0.00126
F4 -0.00196 0.00462 -0.00119
F5 0.00071 0.00107 0.00051
F6 -0.00259 -0.00147 0.00072
F7 -0.00070 0.00152 0.00034
F8 0.00115 -0.00268 0.00267
F9 -0.00796 0.00304 -0.00183
F10 0.00239 0.00120 -0.00059
F11 0.01720 0.00517 0.00663
F12 -0.00012 0.00044 -0.00010
F13 -0.00044 0.00214 -0.00157
F14 0.00076 0.00527 -0.00703
F15 -0.00132 0.00294 0.00025
F16 -0.00062 -0.00009 0.00064
F17 0.00083 0.00360 0.00019
F18 -0.00045 -0.00028 -0.00028
F19 0.00014 -0.00069 -0.00029
F20 -0.00026 0.00179 0.00036
F21 0.00058 -0.00005 0.00018
F22 -0.00034 0.00267 0.00026
F23 0.00031 0.00014 0.00152
F24 -0.00040 0.00037 0.00232
F25 -0.00205 0.00130 0.00898
F26 -0.00008 -0.00089 0.00137
F27 -0.00036 0.00322 0.00002
F28 0.00280 0.01974 0.00154
F29 0.00059 -0.00192 -0.00013
F30 -0.00012 0.00120 0.00036
F31 0.00331 -0.00127 0.00109
F32 0.00026 0.00280 0.00052
F33 0.00446 0.01036 -0.01365
F34 0.00081 0.00065 -0.00003
F35 -0.07799 -0.27323 -0.02348
F36 -0.00018 -0.00046 -0.00096
Na1 -0.00111 -0.00039 0.00138
Na2 -0.00076 0.00085 -0.00131
Na3 0.00207 0.00299 -0.00534
Na4 0.00072 -0.00493 0.00139
Si1 0.00038 -0.00896 0.00000
Mn1 0.05479 0.22549 0.02301
Se1 -0.00212 -0.00343 0.00209
Pt1 -0.00267 0.00264 -0.00309
Pt2 0.00007 0.00228 -0.00046
Pb1 0.01199 0.00295 0.00608
Pb2 0.00302 0.00054 0.00232
Pb3 -0.00382 -0.00917 0.00087
Pb4 0.00056 0.00373 -0.00165

F35 moved by -0.00539 -0.01400 -0.00001; energy -118109.164647
C1 -0.00340 -0.00122 -0.00050
F1 0.00032 0.00171 0.00123
F2 -0.00084 -0.00120 -0.00062
F3 -0.00041 0.00076 0.00092
F4 0.00035 -0.00773 -0.00141
F5 0.00138 0.00012 0.00057
F6 0.00292 0.00156 -0.00054
F7 0.00099 -0.00022 -0.00051
F8 -0.00046 0.00238 -0.00191
F9 0.00697 -0.00334 0.00239
F10 0.00115 0.00046 -0.00033
F11 -0.01691 -0.00511 -0.00578
F12 -0.00001 -0.00026 0.00018
F13 0.00067 -0.00091 0.00093
F14 -0.00059 -0.00518 0.00786
F15 0.00063 -0.00322 -0.00013
F16 0.00036 0.00233 0.00196
F17 -0.00289 -0.00193 0.00098
F18 -0.00026 0.00035 -0.00015
F19 -0.00031 0.00139 0.00033
F20 0.00298 -0.00192 0.00022
F21 -0.00081 0.00003 -0.00066
F22 -0.00068 -0.00315 0.00145
F23 -0.00055 0.00127 -0.00110
F24 -0.00086 0.00022 -0.00263
F25 0.00375 -0.00115 -0.01026
F26 0.00014 0.00118 -0.00089
F27 0.00053 -0.00350 -0.00082
F28 -0.00301 -0.01922 -0.00138
F29 -0.00063 0.00200 0.00019
F30 0.00026 0.00063 0.00013
F31 -0.00304 0.00156 -0.00112
F32 0.00040 0.00030 0.00054
F33 -0.00311 -0.00916 0.00987
F34 -0.00010 -0.00135 0.00014
F35 0.07254 0.25016 0.01996
F36 -0.00007 -0.00051 0.00000
Na1 0.00092 0.00044 -0.00158
Na2 0.00056 -0.00161 -0.00059
Na3 -0.00232 -0.00303 0.00544
Na4 -0.00087 0.00454 -0.00258
Si1 0.00130 0.01288 0.00187
Mn1 -0.05057 -0.20351 -0.01616
Se1 -0.00119 0.00188 0.00027
Pt1 0.00232 -0.00448 0.00472
Pt2 0.00092 -0.00375 0.00034
Pb1 -0.01180 -0.00285 -0.00610
Pb2 -0.00112 -0.00176 -0.00350
Pb3 0.00481 0.00902 -0.00068
Pb4 -0.00032 -0.00585 -0.00056

F35 moved by 0.00404 0.00022 0.01444; energy -118109.166109
C1 -0.00150 -0.00373 -0.00262
F1 0.00005 0.00084 0.00086
F2 -0.00048 0.00050 -0.00062
F3 -0.00055 0.00043 0.00080
F4 -0.00148 -0.00144 -0.00292
F5 0.00111 0.00053 0.00083
F6 -0.00229 0.00091 -0.00114
F7 -0.00009 0.00079 0.00019
F8 0.00438 -0.00136 0.00381
F9 -0.00105 -0.00704 -0.00260
F10 0.00175 0.00085 -0.00002
F11 0.01148 0.01178 -0.00017
F12 -0.00019 0.00028 0.00062
F13 0.00027 0.00024 0.00008
F14 -0.00040 -0.00511 0.00490
F15 0.00190 -0.00139 -0.00040
F16 0.00038 0.00183 0.00285
F17 -0.00050 0.00138 -0.00041
F18 -0.00034 0.00031 0.00024
F19 0.00037 0.00061 0.00061
F20 0.00109 0.00012 -0.00017
F21 0.00020 0.00046 -0.00020
F22 -0.00032 0.00010 0.00017
F23 0.00009 0.00023 0.00099
F24 -0.00062 0.00029 0.00127
F25 0.00032 0.01556 0.00702
F26 -0.00012 -0.00051 0.00184
F27 -0.00019 0.00192 -0.00097
F28 -0.00121 0.00370 -0.00564
F29 -0.00003 -0.00042 -0.00008
F30 -0.00014 0.00071 0.00081
F31 0.00236 0.00035 -0.00126
F32 0.00031 0.00134 0.00084
F33 -0.00561 -0.01770 0.00121
F34 0.00024 -0.00074 0.00054
F35 -0.02218 -0.04052 -0.06235
F36 -0.00003 -0.00087 0.00065
Na1 0.00011 0.00040 -0.00076
Na2 -0.00077 -0.00026 -0.00022
Na3 0.00049 -0.00016 0.00345
Na4 0.00005 -0.00069 0.00043
Si1 0.00090 -0.00050 0.00379
Mn1 0.02076 0.03373 0.05164
Se1 -0.00177 -0.00063 -0.00102
Pt1 -0.00381 -0.00104 0.00064
Pt2 0.00018 -0.00059 -0.00308
Pb1 -0.00492 0.00349 0.00372
Pb2 0.00021 0.00178 -0.00252
Pb3 0.00041 0.00046 0.00104
Pb4 0.00120 -0.00120 -0.00668

F35 moved by -0.00404 -0.00022 -0.01444; energy -118109.166120
C1 -0.00240 -0.00404 0.00008
F1 -0.00027 -0.00061 -0.00078
F2 -0.00077 0.00009 -0.00015
F3 0.00006 -0.00007 -0.00112
F4 -0.00020 -0.00161 0.00031
F5 0.00098 0.00065 0.00025
F6 0.00276 -0.00084 0.00131
F7 0.00040 0.00049 -0.00037
F8 -0.00385 0.00111 -0.00323
F9 0.00042 0.00680 0.00334
F10 0.00178 0.00080 -0.00089
F11 -0.01160 -0.01144 0.00067
F12 0.00006 -0.00011 -0.00055
F13 -0.00002 0.00097 -0.00068
F14 0.00048 0.00497 -0.00402
F15 -0.00249 0.00099 0.00051
F16 -0.00064 0.00045 -0.00023
F17 -0.00161 0.00024 0.00159
F18 -0.00037 -0.00023 -0.00067
F19 -0.00053 0.00012 -0.00056
F20 0.00164 -0.00027 0.00077
F21 -0.00043 -0.00051 -0.00028
F22 -0.00071 -0.00062 0.00155
F23 -0.00034 0.00121 -0.00062
F24 -0.00065 0.00030 -0.00162
F25 0.00145 -0.01465 -0.00835
F26 0.00018 0.00083 -0.00141
F27 0.00035 -0.00226 0.00020
F28 0.00064 -0.00461 0.00562
F29 -0.00002 0.00054 0.00015
F30 0.00029 0.00111 -0.00032
F31 -0.00210 -0.00005 0.00123
F32 0.00036 0.00171 0.00022
F33 0.00703 0.01908 -0.00450
F34 0.00047 0.00003 -0.00044
F35 0.02091 0.03936 0.06261
F36 -0.00022 -0.00012 -0.00162
Na1 -0.00028 -0.00034 0.00053
Na2 0.00059 -0.00054 -0.00167
Na3 -0.00061 -0.00001 -0.00392
Na4 -0.00024 0.00044 -0.00170
Si1 0.00083 0.00455 -0.00199
Mn1 -0.02043 -0.03334 -0.04785
Se1 -0.00154 -0.00086 0.00336
Pt1 0.00351 -0.00084 0.00102
Pt2 0.00081 -0.00098 0.00298
Pb1 0.00492 -0.00326 -0.00382
Pb2 0.00165 -0.00312 0.00127
Pb3 0.00066 -0.00044 -0.00075
Pb4 -0.00095 -0.00100 0.00447

F36 moved by 0.01500 -0.00003 0.00004; energy -118109.166000
C1 -0.00764 -0.01072 -0.00020
F1 0.00044 -0.00120 -0.00009
F2 -0.00027 0.00038 -0.00017
F3 -0.00006 -0.00100 -0.00097
F4 -0.00085 -0.00136 -0.00065
F5 0.00264 0.00159 0.00141
F6 0.00002 0.00002 0.00042
F7 0.00129 0.00155 -0.00026
F8 0.00033 0.00009 0.00041
F9 -0.00032 -0.00014 0.00041
F10 0.01215 -0.00296 0.01461
F11 0.00004 -0.00023 0.00053
F12 0.00799 -0.02131 0.00710
F13 0.00388 -0.00701 0.00439
F14 0.00393 0.00203 -0.00590
F15 -0.00042 0.00055 0.00237
F16 -0.00013 0.00099 0.00100
F17 -0.00058 0.00093 0.00099
F18 -0.00076 -0.00001 -0.00026
F19 -0.00012 0.00024 0.00000
F20 0.00069 -0.00014 0.00071
F21 0.00027 0.00172 0.00147
F22 -0.00063 -0.00029 0.00153
F23 -0.00004 -0.00022 0.00049
F24 -0.00120 0.00111 -0.00058
F25 0.00104 0.00041 -0.00104
F26 0.00121 -0.00194 -0.00003
F27 0.00026 0.00009 -0.00043
F28 -0.00029 -0.00046 0.00033
F29 -0.00014 0.00060 0.00002
F30 0.00123 0.00225 -0.00158
F31 0.00013 0.00012 0.00020
F32 0.00666 0.00568 0.00153
F33 0.00048 0.00021 -0.00124
F34 -0.00732 0.00296 -0.01160
F35 -0.00047 -0.00070 -0.00030
F36 -0.08167 0.03079 -0.03481
Na1 -0.00092 0.00125 0.00002
Na2 -0.00009 -0.00033 -0.00128
Na3 -0.00053 0.00000 0.00057
Na4 0.00009 -0.00039 -0.00236
Si1 0.00076 0.00159 -0.00050
Mn1 0.00019 0.00077 0.00142
Se1 0.04649 -0.00498 0.03349
Pt1 0.00049 -0.00287 0.00063
Pt2 -0.00037 0.00298 0.00030
Pb1 -0.00230 0.00093 -0.00152
Pb2 0.00173 -0.00028 0.00006
Pb3 0.00862 -0.00624 -0.00974
Pb4 0.00409 0.00299 -0.00094

F36 moved by -0.01500 0.00003 -0.00004; energy -118109.166006
C1 0.00381 0.00310 -0.00234
F1 -0.00068 0.00146 0.00018
F2 -0.00098 0.00022 -0.00059
F3 -0.00044 0.00137 0.00068
F4 -0.00084 -0.00171 -0.00197
F5 -0.00058 -0.00044 -0.00036
F6 0.00048 0.00005 -0.00030
F7 -0.00099 -0.00030 0.00007
F8 0.00033 -0.00035 0.00030
F9 -0.00031 -0.00007 0.00025
F10 -0.00791 0.00443 -0.01469
F11 -0.00039 0.00037 0.00008
F12 -0.00803 0.02087 -0.00687
F13 -0.00377 0.00846 -0.00508
F14 -0.00374 -0.00193 0.00648
F15 -0.00020 -0.00093 -0.00232
F16 -0.00012 0.00127 0.00162
F17 -0.00153 0.00071 0.00022
F18 0.00005 0.00009 -0.00016
F19 -0.00005 0.00048 0.00006
F20 0.00205 0.00000 -0.00013
F21 -0.00052 -0.00181 -0.00198
F22 -0.00041 -0.00021 0.00018
F23 -0.00021 0.00167 -0.00013
F24 -0.00007 -0.00053 0.00023
F25 0.00083 -0.00001 -0.00059
F26 -0.00117 0.00230 0.00049
F27 -0.00010 -0.00042 -0.00033
F28 -0.00025 -0.00036 -0.00033
F29 0.00010 -0.00049 0.00005
F30 -0.00110 -0.00046 0.00210
F31 0.00013 0.00017 -0.00025
F32 -0.00631 -0.00276 -0.00052
F33 0.00074 0.00088 -0.00196
F34 0.00807 -0.00380 0.01180
F35 -0.00057 -0.00055 -0.00049
F36 0.08090 -0.03060 0.03237
Na1 0.00076 -0.00122 -0.00027
Na2 -0.00008 -0.00048 -0.00060
Na3 0.00027 0.00004 -0.00027
Na4 -0.00027 0.00011 0.00116
Si1 0.00098 0.00243 0.00231
Mn1 0.00036 0.00023 0.00287
Se1 -0.04950 0.00293 -0.03039
Pt1 -0.00087 0.00102 0.00106
Pt2 0.00138 -0.00459 -0.00042
Pb1 0.00225 -0.00067 0.00139
Pb2 0.00012 -0.00106 -0.00130
Pb3 -0.00774 0.00625 0.01001
Pb4 -0.00389 -0.00512 -0.00129

F36 moved by 0.00539 0.01400 0.00001; energy -118109.166096
C1 -0.00354 -0.00353 -0.00213
F1 -0.00117 0.00093 0.00024
F2 -0.00084 0.00072 -0.00038
F3 -0.00065 0.00173 0.00098
F4 -0.00202 -0.00276 -0.00160
F5 0.00130 0.00048 0.00094
F6 0.00019 -0.00015 -0.00018
F7 0.00102 0.00088 0.00013
F8 0.00044 0.00056 0.00049
F9 -0.00098 0.00030 -0.00030
F10 0.00325 -0.00772 0.01186
F11 0.00003 0.00010 0.00017
F12 -0.01905 0.01912 -0.00973
F13 -0.00280 0.00599 -0.00439
F14 0.00533 -0.00115 -0.00639
F15 0.00108 -0.00156 -0.00035
F16 0.00230 0.00695 0.00762
F17 -0.00172 0.00098 0.00278
F18 -0.00131 0.00167 0.00085
F19 0.00285 0.00050 -0.00026
F20 0.00165 0.00025 -0.00008
F21 -0.00083 -0.00208 -0.00192
F22 -0.00096 0.00038 0.00101
F23 -0.00026 0.00222 -0.00025
F24 0.00061 0.00117 0.00553
F25 0.00224 0.00207 -0.00585
F26 -0.00091 0.00124 0.00039
F27 0.00001 -0.00077 -0.00028
F28 0.00011 0.00103 -0.00016
F29 0.00052 -0.00007 0.00013
F30 -0.00007 0.00084 0.00043
F31 0.00040 0.00011 0.00072
F32 0.00311 0.00138 0.00111
F33 0.00087 0.00099 -0.00320
F34 -0.00110 0.00968 -0.01499
F35 -0.00047 -0.00065 -0.00074
F36 -0.00140 -0.07287 0.02396
Na1 0.00053 -0.00166 -0.00020
Na2 0.00009 -0.00117 -0.00056
Na3 0.00005 0.00048 -0.00014
Na4 -0.00035 -0.00015 0.00035
Si1 0.00203 0.00244 0.00116
Mn1 -0.00050 -0.00080 0.00559
Se1 0.01616 0.03709 -0.01167
Pt1 -0.00131 0.00148 -0.00169
Pt2 0.00130 -0.00501 -0.00106
Pb1 -0.00108 0.00195 0.00170
Pb2 -0.00055 -0.00688 -0.00082
Pb3 -0.00085 0.00973 0.00440
Pb4 -0.00273 -0.00639 -0.00325

F36 moved by -0.00539 -0.01400 -0.00001; energy -118109.166110
C1 -0.00033 -0.00429 -0.00045
F1 0.00092 -0.00069 -0.00016
F2 -0.00042 -0.00011 -0.00039
F3 0.00016 -0.00135 -0.00127
F4 0.00033 -0.00031 -0.00104
F5 0.00079 0.00071 0.00014
F6 0.00031 0.00021 0.00030
F7 -0.00075 0.00038 -0.00031
F8 0.00022 -0.00084 0.00022
F9 0.00034 -0.00050 0.00096
F10 0.00033 0.00920 -0.01265
F11 -0.00036 0.00003 0.00045
F12 0.01955 -0.01934 0.01000
F13 0.00281 -0.00434 0.00358
F14 -0.00512 0.00113 0.00705
F15 -0.00169 0.00117 0.00045
F16 -0.00249 -0.00454 -0.00482
F17 -0.00039 0.00065 -0.00161
F18 0.00058 -0.00155 -0.00125
F19 -0.00294 0.00021 0.00031
F20 0.00110 -0.00037 0.00066
F21 0.00058 0.00194 0.00137
F22 -0.00008 -0.00087 0.00070
F23 0.00000 -0.00077 0.00063
F24 -0.00185 -0.00051 -0.00569
F25 -0.00033 -0.00163 0.00408
F26 0.00096 -0.00092 0.00008
F27 0.00015 0.00045 -0.00051
F28 -0.00065 -0.00181 0.00016
F29 -0.00055 0.00016 -0.00006
F30 0.00021 0.00098 0.00008
F31 -0.00014 0.00018 -0.00076
F32 -0.00250 0.00171 -0.00006
F33 0.00037 0.00011 -0.00004
F34 0.00179 -0.01087 0.01582
F35 -0.00057 -0.00062 -0.00006
F36 0.00022 0.07251 -0.02572
Na1 -0.00067 0.00166 -0.00005
Na2 -0.00025 0.00035 -0.00132
Na3 -0.00031 -0.00042 0.00045
Na4 0.00017 -0.00014 -0.00154
Si1 -0.00029 0.00156 0.00070
Mn1 0.00101 0.00180 -0.00121
Se1 -0.01912 -0.03896 0.01416
Pt1 0.00090 -0.00325 0.00333
Pt2 -0.00029 0.00341 0.00091
Pb1 0.00099 -0.00162 -0.00184
Pb2 0.00237 0.00550 -0.00047
Pb3 0.00195 -0.00965 -0.00424
Pb4 0.00298 0.00431 0.00093

F36 moved by 0.00404 0.00022 0.01444; energy -118109.165573
C1 -0.00736 -0.01027 0.00659
F1 0.00114 -0.00279 -0.00143
F2 -0.00025 0.00150 0.00250
F3 0.00056 -0.00278 -0.00326
F4 -0.00333 -0.00121 0.00326
F5 0.00130 0.00144 -0.00060
F6 -0.00081 -0.00019 0.00240
F7 0.00184 0.00129 -0.00163
F8 0.00022 -0.00077 0.00067
F9 0.00062 -0.00043 0.00181
F10 0.01793 0.00821 -0.00760
F11 0.00040 -0.00089 0.00123
F12 0.00235 -0.00779 -0.01318
F13 0.02375 -0.04206 0.02310
F14 -0.01022 -0.00524 0.00435
F15 0.00382 -0.00060 0.00450
F16 -0.00208 -0.00333 -0.00417
F17 -0.00218 0.00159 0.01171
F18 -0.00027 -0.00116 -0.00141
F19 -0.00163 -0.00030 -0.00065
F20 -0.00245 -0.00016 0.00368
F21 0.00205 0.00644 0.00641
F22 -0.00317 0.00080 0.00592
F23 -0.00023 0.00126 -0.00120
F24 0.00021 0.00465 0.00168
F25 0.00064 -0.00009 0.00084
F26 0.00059 -0.00006 -0.00148
F27 -0.00083 -0.00038 0.00216
F28 0.00087 0.00109 0.00199
F29 -0.00113 0.00171 0.00038
F30 0.00170 0.00283 -0.00400
F31 -0.00024 -0.00023 0.00269
F32 0.00432 0.00491 -0.00021
F33 0.00013 -0.00083 0.00162
F34 -0.01391 -0.01180 -0.00686
F35 -0.00035 -0.00121 0.00072
F36 -0.05575 0.04681 -0.13029
Na1 -0.00293 0.00417 0.00071
Na2 0.00017 -0.00105 -0.00199
Na3 -0.00044 -0.00033 -0.00029
Na4 -0.00098 -0.00111 -0.00858
Si1 0.00748 -0.00012 -0.01286
Mn1 -0.00049 0.00088 -0.00304
Se1 0.02165 -0.00659 0.12495
Pt1 0.00183 -0.00661 -0.00354
Pt2 -0.00084 0.00364 0.00609
Pb1 0.00106 0.00403 -0.00481
Pb2 0.00506 0.00767 -0.00119
Pb3 0.00516 -0.00430 -0.01459
Pb4 0.00501 0.00981 0.00690

F36 moved by -0.00404 -0.00022 -0.01444; energy -118109.165630
C1 0.00343 0.00242 -0.00921
F1 -0.00136 0.00305 0.00153
F2 -0.00098 -0.00091 -0.00330
F3 -0.00105 0.00313 0.00293
F4 0.00170 -0.00181 -0.00590
F5 0.00081 -0.00024 0.00171
F6 0.00132 0.00026 -0.00229
F7 -0.00154 -0.00001 0.00147
F8 0.00045 0.00050 0.00003
F9 -0.00125 0.00022 -0.00115
F10 -0.01413 -0.00650 0.00669
F11 -0.00075 0.00103 -0.00060
F12 -0.00267 0.00819 0.01286
F13 -0.02306 0.04248 -0.02322
F14 0.01048 0.00536 -0.00353
F15 -0.00451 0.00023 -0.00448
F16 0.00180 0.00552 0.00669
F17 0.00011 0.00006 -0.01066
F18 -0.00043 0.00122 0.00097
F19 0.00143 0.00102 0.00072
F20 0.00517 0.00000 -0.00311
F21 -0.00227 -0.00644 -0.00689
F22 0.00218 -0.00134 -0.00426
F23 -0.00002 0.00013 0.00163
F24 -0.00148 -0.00399 -0.00201
F25 0.00120 0.00045 -0.00236
F26 -0.00049 0.00031 0.00195
F27 0.00101 0.00009 -0.00298
F28 -0.00144 -0.00197 -0.00197
F29 0.00109 -0.00159 -0.00032
F30 -0.00156 -0.00101 0.00450
F31 0.00049 0.00053 -0.00278
F32 -0.00367 -0.00182 0.00131
F33 0.00109 0.00190 -0.00480
F34 0.01448 0.01115 0.00678
F35 -0.00069 -0.00006 -0.00151
F36 0.05108 -0.04301 0.12174
Na1 0.00274 -0.00408 -0.00091
Na2 -0.00035 0.00027 0.00009
Na3 0.00017 0.00037 0.00063
Na4 0.00082 0.00082 0.00732
Si1 -0.00582 0.00410 0.01481
Mn1 0.00107 0.00018 0.00725
Se1 -0.02118 0.00076 -0.11432
Pt1 -0.00219 0.00471 0.00534
Pt2 0.00182 -0.00511 -0.00627
Pb1 -0.00112 -0.00382 0.00460
Pb2 -0.00316 -0.00893 0.00006
Pb3 -0.00410 0.00403 0.01442
Pb4 -0.00467 -0.01178 -0.00924

Na1 moved by 0.01500 -0.00003 0.00004; energy -118109.166258
C1 0.00016 -0.00122 -0.00692
F1 0.00113 -0.00130 -0.00211
F2 0.00832 0.00840 0.00364
F3 0.00428 0.00016 0.00053
F4 -0.00109 -0.00224 -0.00204
F5 0.00161 0.00033 0.00201
F6 0.00076 -0.00004 -0.00021
F7 -0.00079 0.00066 0.00076
F8 -0.00066 -0.00023 0.00046
F9 -0.00174 0.00016 0.00007
F10 0.00261 0.00170 -0.00057
F11 0.00086 -0.00031 0.00043
F12 -0.00095 0.00151 -0.00083
F13 0.00295 -0.00054 -0.00444
F14 0.00014 0.00009 0.00039
F15 -0.00037 -0.00021 -0.00001
F16 -0.00378 0.00284 0.00261
F17 0.00058 -0.00014 -0.00111
F18 0.00215 -0.00043 -0.00155
F19 0.00023 0.00050 0.00006
F20 -0.00131 -0.00045 -0.00010
F21 -0.00057 0.00366 0.00005
F22 -0.00087 -0.00041 -0.00157
F23 0.00003 0.00094 -0.00045
F24 -0.00064 0.00133 0.00048
F25 0.00009 -0.00007 0.00167
F26 0.00022 -0.00048 -0.00010
F27 -0.00032 -0.00249 -0.00049
F28 -0.00006 0.00013 0.00085
F29 0.00200 0.00034 0.00249
F30 -0.00097 0.00021 0.00271
F31 0.00007 0.00025 -0.00074
F32 -0.00018 0.00008 0.00119
F33 0.00503 0.00403 -0.00338
F34 -0.00193 -0.00149 0.00029
F35 -0.00068 -0.00166 -0.00014
F36 -0.00096 0.00048 -0.00322
Na1 -0.04735 -0.00798 -0.00670
Na2 0.00010 -0.00077 0.00036
Na3 0.00012 0.00204 -0.00029
Na4 0.00026 -0.00166 -0.00170
Si1 0.00426 0.00981 0.00866
Mn1 0.00232 0.00140 -0.00528
Se1 0.00403 -0.00909 0.00735
Pt1 0.00163 -0.00864 0.00167
Pt2 -0.00379 0.00397 0.00821
Pb1 -0.00019 0.00121 0.00071
Pb2 0.02280 -0.00111 -0.00152
Pb3 0.00024 0.00011 0.00191
Pb4 0.00021 -0.00330 -0.00415

Na1 moved by -0.01500 0.00003 -0.00004; energy -118109.166260
C1 -0.00407 -0.00658 0.00440
F1 -0.00137 0.00154 0.00221
F2 -0.00892 -0.00708 -0.00389
F3 -0.00540 -0.00004 -0.00118
F4 -0.00058 -0.00081 -0.00057
F5 0.00048 0.00085 -0.00094
F6 -0.00025 0.00010 0.00034
F7 0.00111 0.00062 -0.00095
F8 0.00133 -0.00002 0.00023
F9 0.00109 -0.00036 0.00058
F10 0.00091 -0.00005 -0.00033
F11 -0.00120 0.00044 0.00019
F12 0.00082 -0.00135 0.00091
F13 -0.00304 0.00223 0.00387
F14 -0.00003 -0.00007 0.00037
F15 -0.00025 -0.00015 0.00012
F16 0.00350 -0.00052 0.00006
F17 -0.00267 0.00178 0.00229
F18 -0.00290 0.00050 0.00113
F19 -0.00041 0.00021 -0.00001
F20 0.00405 0.00030 0.00068
F21 0.00034 -0.00370 -0.00053
F22 -0.00015 -0.00009 0.00328
F23 -0.00029 0.00050 0.00083
F24 -0.00063 -0.00074 -0.00082
F25 0.00178 0.00047 -0.00329
F26 -0.00017 0.00080 0.00055
F27 0.00049 0.00218 -0.00029
F28 -0.00049 -0.00096 -0.00083
F29 -0.00175 -0.00049 -0.00217
F30 0.00112 0.00163 -0.00225
F31 0.00019 0.00004 0.00069
F32 0.00085 0.00300 -0.00014
F33 -0.00403 -0.00319 0.00059
F34 0.00261 0.00074 -0.00018
F35 -0.00037 0.00039 -0.00065
F36 0.00071 -0.00146 0.00225
Na1 0.04738 0.00755 0.00553
Na2 -0.00027 -0.00003 -0.00225
Na3 -0.00037 -0.00200 0.00061
Na4 -0.00042 0.00138 0.00046
Si1 -0.00256 -0.00580 -0.00684
Mn1 -0.00174 -0.00038 0.00953
Se1 -0.00731 0.00764 -0.00501
Pt1 -0.00202 0.00674 0.00004
Pt2 0.00488 -0.00552 -0.00834
Pb1 0.00011 -0.00093 -0.00089
Pb2 -0.02089 -0.00020 0.00034
Pb3 0.00082 -0.00014 -0.00164
Pb4 0.00000 0.00108 0.00191

Na1 moved by 0.00539 0.01400 0.00001; energy -118109.166291
C1 0.00201 0.00012 -0.01191
F1 0.00044 -0.00121 -0.00163
F2 0.00874 0.01132 0.00463
F3 0.00204 0.00268 0.00071
F4 -0.00186 -0.00308 -0.00271
F5 0.00183 0.00019 0.00310
F6 0.00055 -0.00094 0.00077
F7 -0.00194 0.00104 0.00188
F8 0.00011 0.00032 0.00029
F9 -0.00164 0.00062 0.00018
F10 0.00201 -0.00063 0.00004
F11 0.00033 -0.00045 0.00093
F12 0.00078 -0.00047 0.00122
F13 0.00014 0.00319 0.00300
F14 -0.00042 -0.00162 0.00018
F15 0.00049 -0.00107 0.00019
F16 -0.00018 0.00283 0.00174
F17 -0.00056 -0.00085 -0.00221
F18 -0.00091 0.00203 0.00158
F19 -0.00135 -0.00066 -0.00073
F20 -0.00095 -0.00020 -0.00057
F21 0.00029 -0.00271 -0.00047
F22 -0.00114 0.00070 -0.00235
F23 -0.00017 0.00241 -0.00096
F24 0.00041 -0.00150 0.00003
F25 0.00015 0.00024 0.00155
F26 -0.00072 -0.00105 -0.00164
F27 -0.00081 -0.00345 -0.00074
F28 0.00033 0.00219 0.00003
F29 0.00092 0.00157 -0.00035
F30 -0.00137 -0.00054 0.00474
F31 0.00012 -0.00015 0.00044
F32 -0.00041 -0.00077 0.00185
F33 0.00442 0.00683 -0.00309
F34 0.00019 0.00072 -0.00022
F35 -0.00065 -0.00140 0.00008
F36 0.00071 -0.00225 0.00224
Na1 -0.02456 -0.03683 -0.00947
Na2 -0.00013 -0.00162 -0.00058
Na3 0.00162 0.00422 -0.00086
Na4 -0.00111 0.00029 0.00099
Si1 0.00735 0.01091 0.01183
Mn1 0.00260 -0.00142 -0.00621
Se1 -0.00699 0.00767 -0.00552
Pt1 -0.00321 0.00469 -0.00121
Pt2 0.00353 0.00267 0.01099
Pb1 0.00038 0.00372 -0.00038
Pb2 0.00969 -0.01054 -0.00166
Pb3 0.00027 0.00089 0.00047
Pb4 -0.00140 0.00141 -0.00024

Na1 moved by -0.00539 -0.01400 -0.00001; energy -118109.166295
C1 -0.00588 -0.00789 0.00930
F1 -0.00066 0.00143 0.00171
F2 -0.00894 -0.00992 -0.00468
F3 -0.00283 -0.00242 -0.00120
F4 0.00018 0.00003 0.00009
F5 0.00027 0.00099 -0.00200
F6 -0.00006 0.00101 -0.00065
F7 0.00223 0.00025 -0.00205
F8 0.00056 -0.00060 0.00041
F9 0.00101 -0.00082 0.00049
F10 0.00155 0.00229 -0.00095
F11 -0.00067 0.00057 -0.00030
F12 -0.00091 0.00066 -0.00114
F13 -0.00014 -0.00175 -0.00361
F14 0.00053 0.00164 0.00058
F15 -0.00111 0.00071 -0.00008
F16 -0.00006 -0.00057 0.00086
F17 -0.00154 0.00248 0.00337
F18 0.00022 -0.00199 -0.00215
F19 0.00117 0.00137 0.00078
F20 0.00368 0.00007 0.00116
F21 -0.00051 0.00263 -0.00001
F22 0.00010 -0.00119 0.00406
F23 -0.00008 -0.00099 0.00135
F24 -0.00170 0.00210 -0.00038
F25 0.00172 0.00016 -0.00318
F26 0.00079 0.00137 0.00214
F27 0.00096 0.00314 -0.00005
F28 -0.00088 -0.00301 -0.00001
F29 -0.00092 -0.00149 0.00045
F30 0.00153 0.00237 -0.00428
F31 0.00013 0.00044 -0.00049
F32 0.00108 0.00383 -0.00078
F33 -0.00356 -0.00598 0.00041
F34 0.00051 -0.00142 0.00033
F35 -0.00040 0.00012 -0.00087
F36 -0.00097 0.00127 -0.00322
Na1 0.02412 0.03621 0.00835
Na2 -0.00005 0.00081 -0.00132
Na3 -0.00191 -0.00422 0.00119
Na4 0.00093 -0.00059 -0.00224
Si1 -0.00555 -0.00693 -0.00995
Mn1 -0.00206 0.00245 0.01047
Se1 0.00365 -0.00921 0.00790
Pt1 0.00287 -0.00651 0.00292
Pt2 -0.00254 -0.00414 -0.01120
Pb1 -0.00046 -0.00343 0.00021
Pb2 -0.00784 0.00922 0.00043
Pb3 0.00078 -0.00091 -0.00019
Pb4 0.00164 -0.00358 -0.00197

Na1 moved by 0.00404 0.00022 0.01444; energy -118109.166316
C1 -0.00529 -0.00772 0.00687
F1 0.00041 -0.00153 -0.00261
F2 0.00628 0.00753 0.00511
F3 0.00192 0.00060 0.00330
F4 -0.00157 -0.00269 -0.00264
F5 0.00059 0.00104 -0.00122
F6 0.00013 0.00051 -0.00060
F7 0.00175 0.00045 -0.00155
F8 -0.00034 -0.00025 0.00113
F9 0.00040 -0.00020 0.00018
F10 0.00133 0.00138 0.00020
F11 -0.00063 0.00132 -0.00145
F12 -0.00193 0.00287 0.00137
F13 0.00096 -0.00048 0.00326
F14 0.00010 -0.00071 -0.00071
F15 -0.00047 -0.00023 -0.00083
F16 0.00102 0.00126 0.00357
F17 -0.00102 -0.00100 -0.00179
F18 -0.00290 0.00027 0.00610
F19 -0.00325 -0.00162 -0.00189
F20 -0.00045 -0.00037 0.00023
F21 -0.00043 0.00332 0.00022
F22 -0.00140 -0.00101 -0.00151
F23 -0.00057 0.00102 -0.00161
F24 -0.00024 0.00027 0.00171
F25 0.00206 0.00071 -0.00467
F26 -0.00010 -0.00094 0.00099
F27 -0.00040 -0.00233 0.00021
F28 0.00072 -0.00015 -0.00207
F29 0.00138 0.00040 0.00469
F30 0.00119 0.00211 -0.00354
F31 0.00033 0.00056 -0.00031
F32 0.00099 0.00359 -0.00057
F33 -0.00159 -0.00207 0.00215
F34 -0.00026 -0.00100 0.00137
F35 -0.00036 0.00054 -0.00104
F36 -0.00019 -0.00040 -0.00040
Na1 -0.01898 -0.00921 -0.03563
Na2 0.00057 -0.00090 0.00211
Na3 -0.00025 -0.00024 -0.00179
Na4 -0.00139 0.00126 0.00000
Si1 0.00635 0.01045 0.00645
Mn1 -0.00373 -0.00263 0.01235
Se1 0.00126 -0.00484 -0.00426
Pt1 0.00156 -0.00859 -0.00092
Pt2 0.00796 0.00957 0.01135
Pb1 0.00067 -0.00013 0.00400
Pb2 0.00899 -0.00188 -0.01076
Pb3 0.00094 0.00052 0.00460
Pb4 -0.00211 0.00161 0.00084

Na1 moved by -0.00404 -0.00022 -0.01444; energy -118109.166318
C1 0.00142 -0.00005 -0.00941
F1 -0.00063 0.00176 0.00269
F2 -0.00697 -0.00641 -0.00564
F3 -0.00280 -0.00041 -0.00381
F4 -0.00011 -0.00036 0.00004
F5 0.00149 0.00014 0.00229
F6 0.00037 -0.00045 0.00073
F7 -0.00145 0.00083 0.00137
F8 0.00100 -0.00003 -0.00042
F9 -0.00104 0.00000 0.00050
F10 0.00221 0.00027 -0.00113
F11 0.00030 -0.00118 0.00207
F12 0.00183 -0.00274 -0.00133
F13 -0.00071 0.00169 -0.00391
F14 0.00000 0.00073 0.00147
F15 -0.00015 -0.00014 0.00094
F16 -0.00126 0.00099 -0.00098
F17 -0.00108 0.00262 0.00298
F18 0.00235 -0.00061 -0.00730
F19 0.00310 0.00235 0.00195
F20 0.00318 0.00023 0.00037
F21 0.00020 -0.00336 -0.00070
F22 0.00035 0.00048 0.00323
F23 0.00032 0.00043 0.00199
F24 -0.00102 0.00032 -0.00206
F25 -0.00019 -0.00031 0.00306
F26 0.00016 0.00126 -0.00056
F27 0.00056 0.00203 -0.00098
F28 -0.00124 -0.00066 0.00207
F29 -0.00111 -0.00057 -0.00440
F30 -0.00103 -0.00027 0.00400
F31 -0.00008 -0.00027 0.00028
F32 -0.00032 -0.00053 0.00163
F33 0.00254 0.00295 -0.00506
F34 0.00097 0.00029 -0.00128
F35 -0.00068 -0.00180 0.00026
F36 -0.00006 -0.00059 -0.00060
Na1 0.01839 0.00997 0.03585
Na2 -0.00073 0.00009 -0.00400
Na3 0.00000 0.00029 0.00209
Na4 0.00120 -0.00154 -0.00126
Si1 -0.00458 -0.00643 -0.00472
Mn1 0.00422 0.00359 -0.00813
Se1 -0.00455 0.00332 0.00676
Pt1 -0.00193 0.00670 0.00260
Pt2 -0.00705 -0.01126 -0.01154
Pb1 -0.00075 0.00040 -0.00419
Pb2 -0.00712 0.00060 0.00951
Pb3 0.00011 -0.00053 -0.00432
Pb4 0.00236 -0.00380 -0.00304

Na2 moved by 0.01500 -0.00003 0.00004; energy -118109.166290
C1 -0.00118 -0.00249 0.00031
F1 0.00243 0.00014 -0.00019
F2 -0.00009 0.00046 -0.00077
F3 -0.00048 0.00022 0.00015
F4 -0.00086 -0.00155 -0.00157
F5 0.00063 0.00009 -0.00012
F6 0.00080 -0.00019 -0.00044
F7 0.00009 0.00032 -0.00031
F8 0.00081 0.00020 0.00054
F9 0.00740 0.00312 -0.00785
F10 0.00175 0.00092 -0.00044
F11 0.00503 0.00545 -0.00040
F12 -0.00015 0.00025 0.00030
F13 -0.00003 0.00060 -0.00028
F14 -0.00016 0.00074 0.00068
F15 -0.00020 -0.00039 -0.00010
F16 0.00007 0.00141 0.00165
F17 -0.00089 0.00098 0.00054
F18 0.00050 0.00033 -0.00058
F19 -0.00052 0.00026 0.00053
F20 0.00232 -0.00044 0.00025
F21 0.00002 -0.00048 -0.00021
F22 0.00071 -0.00227 0.00143
F23 0.00494 -0.00311 -0.00467
F24 -0.00032 0.00038 0.00029
F25 -0.00373 0.00104 -0.00038
F26 0.00020 -0.00132 0.00162
F27 0.00024 -0.00012 -0.00045
F28 -0.00369 -0.00106 -0.00036
F29 0.00172 -0.00086 -0.00119
F30 0.00008 0.00089 -0.00010
F31 0.00231 -0.00185 -0.00022
F32 0.00015 0.00086 0.00041
F33 -0.00138 0.00056 -0.00073
F34 0.00006 -0.00090 0.00027
F35 -0.00273 -0.00048 -0.00048
F36 -0.00013 -0.00030 -0.00021
Na1 0.00010 -0.00009 0.00051
Na2 -0.04318 -0.00265 0.01646
Na3 0.00027 -0.00010 -0.00013
Na4 0.00059 0.00020 -0.00072
Si1 -0.00110 0.00118 0.00186
Mn1 0.03123 -0.00304 0.00332
Se1 -0.00129 -0.00081 0.00088
Pt1 -0.00311 0.00039 -0.00016
Pt2 -0.00210 0.00278 -0.00448
Pb1 0.00039 0.00587 -0.00068
Pb2 0.00027 -0.00019 -0.00433
Pb3 0.00080 -0.00221 -0.00055
Pb4 0.00139 -0.00271 0.00111

Na2 moved by -0.01500 0.00003 -0.00004; energy -118109.166292
C1 -0.00274 -0.00528 -0.00284
F1 -0.00267 0.00008 0.00030
F2 -0.00116 0.00014 -0.00002
F3 -0.00002 0.00015 -0.00044
F4 -0.00081 -0.00147 -0.00103
F5 0.00146 0.00109 0.00120
F6 -0.00031 0.00026 0.00058
F7 0.00023 0.00095 0.00012
F8 -0.00014 -0.00047 0.00016
F9 -0.00659 -0.00320 0.00775
F10 0.00179 0.00073 -0.00048
F11 -0.00691 -0.00587 0.00090
F12 0.00002 -0.00008 -0.00022
F13 0.00028 0.00061 -0.00032
F14 0.00026 -0.00071 0.00008
F15 -0.00043 0.00002 0.00021
F16 -0.00033 0.00086 0.00096
F17 -0.00122 0.00067 0.00064
F18 -0.00121 -0.00025 0.00015
F19 0.00034 0.00046 -0.00049
F20 0.00043 0.00030 0.00033
F21 -0.00025 0.00042 -0.00027
F22 -0.00169 0.00161 0.00033
F23 -0.00522 0.00459 0.00529
F24 -0.00095 0.00021 -0.00067
F25 0.00555 -0.00062 -0.00127
F26 -0.00014 0.00162 -0.00115
F27 -0.00008 -0.00019 -0.00033
F28 0.00317 0.00022 0.00039
F29 -0.00178 0.00096 0.00123
F30 0.00007 0.00093 0.00059
F31 -0.00211 0.00222 0.00018
F32 0.00052 0.00220 0.00065
F33 0.00262 0.00052 -0.00242
F34 0.00064 0.00018 -0.00017
F35 0.00168 -0.00076 -0.00030
F36 -0.00011 -0.00068 -0.00075
Na1 -0.00027 0.00014 -0.00075
Na2 0.04311 0.00239 -0.01767
Na3 -0.00053 0.00014 0.00043
Na4 -0.00077 -0.00047 -0.00053
Si1 0.00282 0.00273 0.00002
Mn1 -0.03066 0.00399 0.00080
Se1 -0.00203 -0.00069 0.00145
Pt1 0.00275 -0.00223 0.00191
Pt2 0.00314 -0.00430 0.00430
Pb1 -0.00042 -0.00565 0.00051
Pb2 0.00156 -0.00111 0.00308
Pb3 0.00029 0.00219 0.00083
Pb4 -0.00118 0.00049 -0.00327

Na2 moved by 0.00539 0.01400 0.00001; energy -118109.166128
C1 0.00121 -0.00151 0.00258
F1 -0.00073 0.00230 0.00334
F2 -0.00016 0.00097 0.00313
F3 -0.00131 0.00187 0.00206
F4 -0.00253 -0.00633 -0.00287
F5 -0.00062 -0.00023 -0.00131
F6 -0.00021 -0.00057 -0.00023
F7 -0.00036 0.00038 -0.00048
F8 0.00133 0.00076 -0.00011
F9 0.00128 0.00364 -0.00359
F10 0.00154 0.00030 -0.00047
F11 0.00352 0.00596 -0.00035
F12 0.00009 -0.00034 -0.00047
F13 0.00031 0.00029 0.00000
F14 -0.00192 -0.00194 0.00044
F15 0.00181 -0.00245 0.00073
F16 0.00034 0.00239 0.00207
F17 0.00151 -0.00164 0.00109
F18 0.00018 0.00081 -0.00028
F19 0.00007 0.00062 0.00056
F20 -0.00072 -0.00128 0.00260
F21 -0.00005 -0.00153 -0.00052
F22 -0.00156 0.02211 -0.00567
F23 -0.00035 0.00483 0.00079
F24 -0.00156 -0.00041 -0.00440
F25 -0.00037 0.00172 -0.00083
F26 -0.00030 0.00113 -0.00052
F27 0.00012 -0.00169 0.00042
F28 -0.00029 0.00179 0.00019
F29 0.00068 0.00165 -0.00124
F30 -0.00010 0.00092 -0.00064
F31 -0.00284 0.01277 0.00111
F32 -0.00029 -0.00011 0.00009
F33 -0.00020 0.00123 -0.00152
F34 -0.00020 -0.00069 0.00001
F35 -0.00078 0.00043 -0.00046
F36 -0.00006 -0.00121 -0.00103
Na1 -0.00037 -0.00110 -0.00025
Na2 -0.01774 -0.06223 0.00766
Na3 0.00002 0.00054 0.00031
Na4 0.00042 0.00096 -0.00109
Si1 0.00001 0.01599 -0.00926
Mn1 0.01441 -0.00786 0.00415
Se1 -0.00104 0.00159 0.00159
Pt1 0.00052 0.00300 0.01254
Pt2 0.00201 -0.00768 -0.00577
Pb1 0.00711 0.01121 -0.00170
Pb2 0.00165 -0.00447 -0.00417
Pb3 -0.00264 0.00536 0.00253
Pb4 -0.00087 -0.00226 -0.00073

Na2 moved by -0.00539 -0.01400 -0.00001; energy -118109.166141
C1 -0.00506 -0.00628 -0.00507
F1 0.00049 -0.00228 -0.00309
F2 -0.00107 -0.00036 -0.00388
F3 0.00083 -0.00152 -0.00238
F4 0.00086 0.00330 0.00028
F5 0.00269 0.00141 0.00236
F6 0.00070 0.00063 0.00037
F7 0.00065 0.00090 0.00030
F8 -0.00068 -0.00104 0.00082
F9 -0.00173 -0.00390 0.00416
F10 0.00200 0.00135 -0.00045
F11 -0.00455 -0.00599 0.00092
F12 -0.00021 0.00052 0.00054
F13 -0.00007 0.00093 -0.00061
F14 0.00205 0.00196 0.00031
F15 -0.00243 0.00208 -0.00062
F16 -0.00059 -0.00012 0.00054
F17 -0.00361 0.00328 0.00009
F18 -0.00090 -0.00073 -0.00014
F19 -0.00023 0.00009 -0.00051
F20 0.00344 0.00113 -0.00200
F21 -0.00017 0.00147 0.00005
F22 0.00025 -0.02057 0.00650
F23 0.00012 -0.00347 -0.00046
F24 0.00029 0.00101 0.00407
F25 0.00225 -0.00132 -0.00079
F26 0.00036 -0.00084 0.00100
F27 0.00005 0.00137 -0.00119
F28 -0.00027 -0.00260 -0.00017
F29 -0.00072 -0.00157 0.00128
F30 0.00024 0.00090 0.00111
F31 0.00333 -0.01360 -0.00165
F32 0.00096 0.00317 0.00096
F33 0.00143 -0.00015 -0.00167
F34 0.00090 -0.00001 0.00010
F35 -0.00027 -0.00172 -0.00033
F36 -0.00019 0.00022 0.00006
Na1 0.00019 0.00115 0.00003
Na2 0.01824 0.06096 -0.00798
Na3 -0.00028 -0.00049 -0.00001
Na4 -0.00059 -0.00125 -0.00017
Si1 0.00167 -0.01195 0.01104
Mn1 -0.01391 0.00887 0.00011
Se1 -0.00228 -0.00310 0.00075
Pt1 -0.00087 -0.00488 -0.01092
Pt2 -0.00101 0.00623 0.00561
Pb1 -0.00729 -0.01103 0.00155
Pb2 0.00022 0.00313 0.00295
Pb3 0.00367 -0.00538 -0.00224
Pb4 0.00110 0.00009 -0.00150

Na2 moved by 0.00404 0.00022 0.01444; energy -118109.166361
C1 -0.00004 -0.00239 0.00123
F1 0.00235 0.00032 -0.00112
F2 -0.00026 0.00133 -0.00141
F3 0.00169 -0.00208 -0.00437
F4 -0.00024 0.00019 -0.00010
F5 0.00013 -0.00011 -0.00045
F6 -0.00023 -0.00060 0.00079
F7 -0.00023 0.00045 -0.00032
F8 0.00108 -0.00007 -0.00036
F9 -0.00258 -0.00060 0.00386
F10 0.00209 0.00084 -0.00102
F11 0.00420 0.00085 0.00277
F12 0.00041 -0.00068 -0.00093
F13 -0.00006 0.00112 -0.00143
F14 -0.00028 0.00040 0.00098
F15 0.00010 -0.00038 0.00091
F16 -0.00076 -0.00005 -0.00140
F17 -0.00166 0.00173 0.00132
F18 -0.00075 0.00053 -0.00180
F19 0.00110 0.00130 0.00076
F20 0.00211 0.00040 -0.00012
F21 0.00026 -0.00297 -0.00048
F22 0.00027 -0.00865 0.00555
F23 -0.00495 0.00739 0.01103
F24 -0.00102 -0.00009 -0.00310
F25 -0.00246 0.00067 0.00250
F26 -0.00025 0.00302 -0.00338
F27 0.00011 0.00053 -0.00074
F28 -0.00115 -0.00003 0.00099
F29 0.00105 -0.00357 -0.00509
F30 0.00000 0.00089 -0.00045
F31 -0.00107 0.00399 0.00220
F32 -0.00001 0.00077 0.00027
F33 -0.00045 0.00037 -0.00098
F34 0.00055 0.00044 -0.00089
F35 -0.00078 -0.00108 0.00022
F36 -0.00045 0.00006 -0.00137
Na1 0.00120 -0.00012 0.00275
Na2 0.00509 -0.00047 -0.03568
Na3 -0.00025 0.00012 0.00146
Na4 0.00007 -0.00013 -0.00111
Si1 0.00034 -0.00465 0.00227
Mn1 0.00534 0.00115 -0.00461
Se1 -0.00190 -0.00065 0.00490
Pt1 -0.00093 0.01037 0.00769
Pt2 -0.00457 -0.00597 0.01724
Pb1 -0.00106 0.00051 -0.00602
Pb2 -0.00372 -0.00171 0.00749
Pb3 0.00017 0.00037 -0.00280
Pb4 0.00242 -0.00307 0.00233

Na2 moved by -0.00404 -0.00022 -0.01444; energy -118109.166394
C1 -0.00384 -0.00538 -0.00378
F1 -0.00256 -0.00027 0.00140
F2 -0.00100 -0.00076 0.00062
F3 -0.00218 0.00243 0.00405
F4 -0.00143 -0.00322 -0.00251
F5 0.00196 0.00128 0.00153
F6 0.00074 0.00067 -0.00067
F7 0.00053 0.00083 0.00015
F8 -0.00042 -0.00020 0.00105
F9 0.00195 0.00038 -0.00314
F10 0.00145 0.00081 0.00010
F11 -0.00465 -0.00076 -0.00209
F12 -0.00054 0.00086 0.00101
F13 0.00031 0.00008 0.00082
F14 0.00039 -0.00036 -0.00020
F15 -0.00072 0.00001 -0.00080
F16 0.00050 0.00231 0.00402
F17 -0.00045 -0.00008 -0.00016
F18 0.00005 -0.00044 0.00136
F19 -0.00125 -0.00057 -0.00069
F20 0.00063 -0.00054 0.00068
F21 -0.00049 0.00296 0.00000
F22 -0.00129 0.00835 -0.00381
F23 0.00417 -0.00564 -0.00977
F24 -0.00026 0.00068 0.00272
F25 0.00430 -0.00027 -0.00409
F26 0.00032 -0.00271 0.00383
F27 0.00005 -0.00085 -0.00005
F28 0.00061 -0.00079 -0.00098
F29 -0.00113 0.00373 0.00511
F30 0.00014 0.00093 0.00094
F31 0.00135 -0.00381 -0.00225
F32 0.00068 0.00228 0.00079
F33 0.00170 0.00071 -0.00224
F34 0.00015 -0.00116 0.00100
F35 -0.00026 -0.00020 -0.00101
F36 0.00020 -0.00105 0.00042
Na1 -0.00139 0.00018 -0.00298
Na2 -0.00463 -0.00050 0.03253
Na3 -0.00001 -0.00008 -0.00114
Na4 -0.00025 -0.00017 -0.00013
Si1 0.00140 0.00863 -0.00032
Mn1 -0.00484 -0.00013 0.00888
Se1 -0.00142 -0.00085 -0.00257
Pt1 0.00060 -0.01242 -0.00596
Pt2 0.00545 0.00438 -0.01723
Pb1 0.00100 -0.00018 0.00582
Pb2 0.00565 0.00044 -0.00873
Pb3 0.00090 -0.00042 0.00305
Pb4 -0.00215 0.00084 -0.00456

Na3 moved by 0.01500 -0.00003 0.00004; energy -118109.166226
C1 -0.00195 -0.00407 -0.00096
F1 -0.00027 -0.00006 -0.00005
F2 -0.00073 0.00046 -0.00028
F3 0.00072 0.00018 -0.00076
F4 -0.00003 -0.00097 -0.00130
F5 0.00101 0.00062 0.00046
F6 0.00861 -0.00399 0.00964
F7 0.00013 0.00067 -0.00012
F8 0.01419 -0.00804 0.00487
F9 0.00033 0.00031 0.00082
F10 -0.00031 -0.00019 -0.00049
F11 0.00071 -0.00037 -0.00003
F12 -0.00023 -0.00015 -0.00012
F13 -0.00008 0.00080 -0.00056
F14 0.00058 0.00012 0.00039
F15 -0.00079 -0.00004 0.00023
F16 -0.00078 0.00115 0.00056
F17 -0.00028 0.00025 0.00084
F18 -0.00043 0.00002 0.00020
F19 0.00039 0.00038 -0.00036
F20 0.00152 0.00053 0.00059
F21 -0.00244 0.00054 -0.00006
F22 -0.00032 -0.00031 0.00103
F23 -0.00013 -0.00039 0.00111
F24 -0.00371 0.00010 -0.00031
F25 0.00110 0.00027 -0.00091
F26 0.00264 -0.00022 -0.00343
F27 0.00120 -0.00153 -0.00045
F28 -0.00005 -0.00001 -0.00002
F29 -0.00165 0.00057 -0.00010
F30 0.00011 0.00095 0.00010
F31 -0.00119 0.00000 -0.00065
F32 0.00033 0.00167 0.00043
F33 0.00363 0.00029 -0.00304
F34 0.00031 0.00025 -0.00040
F35 0.00238 0.00060 -0.00064
F36 -0.00052 -0.00015 -0.00069
Na1 0.00015 0.00182 -0.00035
Na2 0.00031 -0.00039 -0.00117
Na3 -0.05136 0.01315 -0.00717
Na4 0.00044 -0.00009 -0.00075
Si1 -0.00172 0.00151 0.00066
Mn1 -0.00402 -0.00140 0.00323
Se1 0.00160 -0.00084 0.00139
Pt1 0.02748 0.00165 -0.00198
Pt2 -0.00086 0.00131 -0.00136
Pb1 -0.00015 -0.00029 0.00348
Pb2 0.00201 -0.00586 0.00025
Pb3 0.00040 0.00017 -0.00058
Pb4 0.00169 -0.00091 -0.00121

Na3 moved by -0.01500 0.00003 -0.00004; energy -118109.166226
C1 -0.00194 -0.00371 -0.00159
F1 0.00005 0.00028 0.00012
F2 -0.00052 0.00011 -0.00049
F3 -0.00122 0.00018 0.00044
F4 -0.00163 -0.00208 -0.00129
F5 0.00108 0.00056 0.00062
F6 -0.00677 0.00384 -0.00868
F7 0.00018 0.00061 -0.00006
F8 -0.01563 0.00859 -0.00435
F9 -0.00098 -0.00052 -0.00016
F10 0.00385 0.00186 -0.00041
F11 -0.00104 0.00049 0.00064
F12 0.00010 0.00034 0.00021
F13 0.00032 0.00042 -0.00006
F14 -0.00047 -0.00009 0.00038
F15 0.00017 -0.00033 -0.00013
F16 0.00052 0.00111 0.00207
F17 -0.00183 0.00138 0.00035
F18 -0.00028 0.00006 -0.00063
F19 -0.00056 0.00034 0.00042
F20 0.00123 -0.00069 0.00000
F21 0.00224 -0.00058 -0.00042
F22 -0.00071 -0.00020 0.00069
F23 -0.00013 0.00185 -0.00075
F24 0.00240 0.00049 -0.00001
F25 0.00076 0.00013 -0.00069
F26 -0.00264 0.00057 0.00384
F27 -0.00106 0.00142 -0.00032
F28 -0.00049 -0.00080 0.00004
F29 0.00159 -0.00048 0.00017
F30 0.00003 0.00087 0.00039
F31 0.00145 0.00029 0.00057
F32 0.00034 0.00139 0.00063
F33 -0.00241 0.00081 -0.00012
F34 0.00040 -0.00095 0.00051
F35 -0.00341 -0.00184 -0.00016
F36 0.00027 -0.00084 -0.00026
Na1 -0.00034 -0.00176 0.00012
Na2 -0.00049 -0.00041 -0.00071
Na3 0.05195 -0.01407 0.00685
Na4 -0.00062 -0.00022 -0.00048
Si1 0.00345 0.00260 0.00110
Mn1 0.00457 0.00235 0.00096
Se1 -0.00494 -0.00071 0.00091
Pt1 -0.02785 -0.00344 0.00374
Pt2 0.00185 -0.00290 0.00131
Pb1 0.00003 0.00057 -0.00363
Pb2 -0.00011 0.00461 -0.00149
Pb3 0.00066 -0.00020 0.00085
Pb4 -0.00144 -0.00127 -0.00106

Na3 moved by 0.00539 0.01400 0.00001; energy -118109.166275
C1 -0.00232 -0.00229 0.00002
F1 -0.00031 0.00090 0.00091
F2 -0.00070 -0.00458 -0.00151
F3 0.00043 -0.00107 0.00212
F4 0.00085 -0.00140 0.00333
F5 0.00096 0.00038 0.00030
F6 0.00348 0.00093 0.00139
F7 0.00054 0.00021 -0.00036
F8 0.00037 0.00099 0.00033
F9 0.00120 -0.00080 0.00010
F10 -0.00028 0.00014 -0.00081
F11 -0.00125 0.00090 -0.00088
F12 0.00000 -0.00068 -0.00033
F13 0.00019 -0.00090 0.00013
F14 0.00025 0.00120 0.00076
F15 -0.00101 0.00023 0.00030
F16 0.00002 0.00130 0.00158
F17 -0.00337 -0.00146 0.00373
F18 -0.00052 0.00008 0.00046
F19 0.00022 0.00092 0.00020
F20 0.00440 -0.00346 0.00095
F21 -0.00211 0.00211 -0.00010
F22 -0.00035 -0.00231 0.00202
F23 -0.00025 0.00011 0.00046
F24 -0.00164 0.00127 -0.00042
F25 0.00193 0.00054 -0.00397
F26 0.00122 0.00230 -0.00214
F27 -0.00047 0.02566 0.00148
F28 -0.00062 -0.00255 -0.00073
F29 -0.00173 0.00150 -0.00024
F30 0.00017 0.00069 -0.00007
F31 -0.00011 0.00066 -0.00024
F32 0.00025 0.00095 0.00018
F33 0.00309 0.00051 -0.00749
F34 0.00028 -0.00221 0.00014
F35 0.00023 0.00296 -0.00053
F36 -0.00028 0.00009 -0.00090
Na1 0.00191 0.00418 -0.00105
Na2 -0.00005 0.00016 -0.00091
Na3 -0.00637 -0.04551 0.00153
Na4 0.00013 0.00110 -0.00113
Si1 -0.00115 0.02077 -0.01037
Mn1 -0.00270 0.00394 0.01699
Se1 -0.00023 0.00149 0.00211
Pt1 0.00712 -0.00676 0.00175
Pt2 0.00104 -0.00139 -0.00505
Pb1 -0.00078 -0.00420 -0.00014
Pb2 -0.00364 0.00509 -0.00119
Pb3 0.00137 0.00033 -0.00208
Pb4 0.00059 -0.00326 -0.00060

Na3 moved by -0.00539 -0.01400 -0.00001; energy -118109.166266
C1 -0.00157 -0.00549 -0.00259
F1 0.00009 -0.00067 -0.00082
F2 -0.00056 0.00517 0.00074
F3 -0.00091 0.00142 -0.00239
F4 -0.00255 -0.00166 -0.00597
F5 0.00113 0.00081 0.00078
F6 -0.00305 -0.00092 -0.00126
F7 -0.00024 0.00107 0.00018
F8 0.00044 -0.00130 0.00039
F9 -0.00182 0.00060 0.00057
F10 0.00384 0.00151 -0.00010
F11 0.00090 -0.00076 0.00149
F12 -0.00013 0.00085 0.00041
F13 0.00007 0.00210 -0.00073
F14 -0.00015 -0.00118 0.00001
F15 0.00040 -0.00060 -0.00019
F16 -0.00028 0.00098 0.00104
F17 0.00128 0.00311 -0.00257
F18 -0.00019 0.00001 -0.00087
F19 -0.00038 -0.00019 -0.00015
F20 -0.00167 0.00332 -0.00036
F21 0.00191 -0.00217 -0.00038
F22 -0.00068 0.00182 -0.00032
F23 0.00000 0.00135 -0.00010
F24 0.00037 -0.00067 0.00007
F25 -0.00006 -0.00013 0.00232
F26 -0.00118 -0.00200 0.00261
F27 0.00095 -0.02874 -0.00196
F28 0.00008 0.00174 0.00074
F29 0.00166 -0.00138 0.00030
F30 -0.00003 0.00113 0.00057
F31 0.00036 -0.00036 0.00020
F32 0.00041 0.00211 0.00089
F33 -0.00176 0.00107 0.00441
F34 0.00042 0.00150 -0.00004
F35 -0.00126 -0.00418 -0.00027
F36 0.00004 -0.00108 -0.00006
Na1 -0.00206 -0.00409 0.00080
Na2 -0.00012 -0.00097 -0.00098
Na3 0.00558 0.04794 -0.00173
Na4 -0.00032 -0.00138 -0.00011
Si1 0.00294 -0.01689 0.01222
Mn1 0.00318 -0.00299 -0.01258
Se1 -0.00312 -0.00298 0.00021
Pt1 -0.00746 0.00488 -0.00007
Pt2 -0.00005 -0.00026 0.00494
Pb1 0.00070 0.00450 -0.00008
Pb2 0.00548 -0.00643 -0.00004
Pb3 -0.00031 -0.00035 0.00238
Pb4 -0.00035 0.00106 -0.00161

Na3 moved by 0.00404 0.00022 0.01444; energy -118109.166280
C1 -0.00198 -0.00234 0.00088
F1 -0.00002 -0.00095 -0.00206
F2 -0.00075 0.00077 0.00043
F3 -0.00057 0.00192 -0.00035
F4 -0.00090 0.00039 -0.00163
F5 0.00060 0.00043 -0.00021
F6 0.00803 -0.00305 0.00881
F7 0.00059 0.00021 -0.00054
F8 0.00326 -0.00419 0.00419
F9 0.00148 -0.00114 0.00105
F10 -0.00036 -0.00029 -0.00027
F11 -0.00173 -0.00027 -0.00113
F12 -0.00027 -0.00014 -0.00030
F13 0.00039 0.00002 0.00072
F14 0.00056 -0.00003 -0.00125
F15 -0.00107 0.00020 -0.00048
F16 -0.00032 0.00159 0.00181
F17 -0.00103 0.00134 0.00084
F18 0.00046 0.00020 -0.00047
F19 -0.00108 -0.00029 -0.00185
F20 0.00130 0.00061 0.00124
F21 -0.00055 0.00034 0.00067
F22 -0.00045 0.00028 0.00085
F23 -0.00057 0.00463 -0.00413
F24 0.00032 0.00057 0.00145
F25 0.00178 0.00021 -0.00430
F26 -0.00289 0.00258 0.01219
F27 0.00032 -0.00229 0.00175
F28 -0.00110 -0.00391 -0.00052
F29 -0.00078 -0.00025 0.00074
F30 0.00022 0.00090 -0.00031
F31 0.00045 0.00022 0.00097
F32 0.00017 0.00086 -0.00002
F33 0.00132 -0.00089 0.00094
F34 0.00007 -0.00103 0.00024
F35 -0.00223 -0.00478 0.00437
F36 0.00017 -0.00085 -0.00111
Na1 -0.00042 -0.00033 -0.00199
Na2 -0.00025 -0.00012 0.00036
Na3 -0.02101 0.00674 -0.04067
Na4 -0.00011 0.00007 -0.00126
Si1 0.00056 -0.00247 -0.00283
Mn1 0.00057 0.01567 0.01000
Se1 -0.00014 0.00133 -0.00032
Pt1 0.01107 0.00166 -0.00762
Pt2 0.00025 -0.00875 0.01237
Pb1 0.00410 -0.00061 0.00794
Pb2 0.00231 -0.00289 -0.00519
Pb3 0.00032 -0.00075 0.00323
Pb4 -0.00014 -0.00109 0.00274

Na3 moved by -0.00404 -0.00022 -0.01444; energy -118109.166277
C1 -0.00192 -0.00547 -0.00342
F1 -0.00021 0.00117 0.00215
F2 -0.00050 -0.00019 -0.00121
F3 0.00007 -0.00159 0.00003
F4 -0.00077 -0.00340 -0.00096
F5 0.00149 0.00076 0.00129
F6 -0.00668 0.00299 -0.00833
F7 -0.00028 0.00107 0.00036
F8 -0.00274 0.00397 -0.00339
F9 -0.00210 0.00093 -0.00037
F10 0.00392 0.00196 -0.00065
F11 0.00139 0.00039 0.00175
F12 0.00014 0.00031 0.00037
F13 -0.00014 0.00120 -0.00133
F14 -0.00045 0.00005 0.00201
F15 0.00044 -0.00056 0.00059
F16 0.00007 0.00067 0.00079
F17 -0.00108 0.00029 0.00037
F18 -0.00118 -0.00012 0.00003
F19 0.00092 0.00100 0.00192
F20 0.00144 -0.00077 -0.00064
F21 0.00031 -0.00040 -0.00115
F22 -0.00059 -0.00079 0.00087
F23 0.00031 -0.00320 0.00452
F24 -0.00158 0.00002 -0.00181
F25 0.00009 0.00019 0.00269
F26 0.00338 -0.00207 -0.01320
F27 -0.00017 0.00216 -0.00253
F28 0.00055 0.00307 0.00054
F29 0.00074 0.00037 -0.00068
F30 -0.00007 0.00093 0.00079
F31 -0.00019 0.00008 -0.00100
F32 0.00050 0.00221 0.00109
F33 -0.00009 0.00202 -0.00406
F34 0.00064 0.00033 -0.00015
F35 0.00106 0.00371 -0.00435
F36 -0.00042 -0.00013 0.00014
Na1 0.00024 0.00037 0.00177
Na2 0.00008 -0.00068 -0.00227
Na3 0.01963 -0.00738 0.04119
Na4 -0.00007 -0.00035 0.00001
Si1 0.00115 0.00654 0.00452
Mn1 -0.00004 -0.01450 -0.00574
Se1 -0.00321 -0.00284 0.00270
Pt1 -0.01139 -0.00354 0.00928
Pt2 0.00080 0.00722 -0.01258
Pb1 -0.00412 0.00088 -0.00809
Pb2 -0.00045 0.00157 0.00401
Pb3 0.00072 0.00071 -0.00296
Pb4 0.00036 -0.00110 -0.00494

Na4 moved by 0.01500 -0.00003 0.00004; energy -118109.166127
C1 -0.00262 -0.00404 -0.00294
F1 0.00011 0.00012 0.00001
F2 -0.00574 0.00059 -0.00004
F3 0.00021 0.00009 -0.00044
F4 -0.00705 -0.00099 -0.00069
F5 0.00133 0.00068 0.00129
F6 0.00057 0.00125 -0.00017
F7 0.00036 0.00066 0.00007
F8 0.00058 -0.00083 0.00043
F9 0.00111 -0.00198 0.00081
F10 0.00263 0.00100 -0.00059
F11 -0.00019 0.00056 0.00015
F12 0.00013 -0.00001 -0.00041
F13 0.00369 -0.00102 -0.00077
F14 -0.00140 -0.00137 0.00037
F15 0.00467 0.00004 0.00085
F16 -0.00089 0.00026 -0.00017
F17 0.01429 0.00404 -0.00049
F18 -0.00033 0.00003 -0.00017
F19 -0.00022 0.00046 0.00018
F20 0.02029 0.00198 0.00752
F21 0.00087 0.00426 -0.00327
F22 -0.00596 0.00042 0.00135
F23 -0.00027 0.00095 0.00005
F24 -0.00054 0.00025 -0.00013
F25 0.00129 0.00022 -0.00121
F26 0.00004 0.00021 0.00017
F27 -0.00466 0.00049 0.00007
F28 0.00394 -0.00555 0.00447
F29 -0.00047 -0.00097 0.00022
F30 0.00004 0.00077 0.00072
F31 0.00038 -0.00002 -0.00009
F32 0.00048 0.00169 0.00066
F33 0.00124 0.00107 -0.00148
F34 0.00139 0.00031 -0.00068
F35 -0.00051 0.00022 -0.00026
F36 0.00005 -0.00084 -0.00150
Na1 0.00024 -0.00120 -0.00154
Na2 0.00059 -0.00014 -0.00097
Na3 0.00040 0.00006 -0.00002
Na4 -0.06476 -0.00313 -0.01758
Si1 0.03673 -0.00071 -0.00151
Mn1 -0.00357 -0.00180 0.00173
Se1 -0.00591 -0.00075 0.00256
Pt1 -0.00169 -0.00008 0.00125
Pt2 0.00041 -0.00084 0.00018
Pb1 0.00066 -0.00358 -0.00286
Pb2 0.00226 0.00430 0.00380
Pb3 0.00554 0.00313 0.01162
Pb4 0.00024 -0.00027 -0.00057

Na4 moved by -0.01500 0.00003 -0.00004; energy -118109.166128
C1 -0.00124 -0.00375 0.00040
F1 -0.00034 0.00011 0.00008
F2 0.00445 0.00003 -0.00070
F3 -0.00071 0.00026 0.00013
F4 0.00541 -0.00209 -0.00195
F5 0.00075 0.00051 -0.00022
F6 -0.00008 -0.00120 0.00030
F7 -0.00006 0.00062 -0.00024
F8 0.00008 0.00056 0.00027
F9 -0.00176 0.00178 -0.00014
F10 0.00092 0.00065 -0.00032
F11 -0.00015 -0.00044 0.00047
F12 -0.00026 0.00018 0.00046
F13 -0.00349 0.00227 0.00017
F14 0.00150 0.00137 0.00039
F15 -0.00528 -0.00046 -0.00080
F16 0.00064 0.00201 0.00279
F17 -0.01416 -0.00210 0.00167
F18 -0.00038 0.00006 -0.00026
F19 0.00006 0.00026 -0.00013
F20 -0.02001 -0.00244 -0.00779
F21 -0.00120 -0.00446 0.00289
F22 0.00493 -0.00090 0.00035
F23 0.00002 0.00049 0.00033
F24 -0.00073 0.00034 -0.00022
F25 0.00057 0.00017 -0.00041
F26 0.00002 0.00010 0.00028
F27 0.00482 -0.00082 -0.00083
F28 -0.00459 0.00465 -0.00444
F29 0.00043 0.00112 -0.00016
F30 0.00010 0.00105 -0.00023
F31 -0.00013 0.00032 0.00005
F32 0.00019 0.00137 0.00040
F33 -0.00001 0.00000 -0.00172
F34 -0.00070 -0.00103 0.00079
F35 -0.00054 -0.00151 -0.00053
F36 -0.00030 -0.00015 0.00050
Na1 -0.00044 0.00124 0.00130
Na2 -0.00076 -0.00069 -0.00092
Na3 -0.00066 0.00000 0.00032
Na4 0.06497 0.00307 0.01704
Si1 -0.03499 0.00470 0.00324
Mn1 0.00414 0.00291 0.00253
Se1 0.00265 -0.00078 -0.00013
Pt1 0.00135 -0.00187 0.00045
Pt2 0.00057 -0.00071 -0.00029
Pb1 -0.00068 0.00390 0.00270
Pb2 -0.00036 -0.00564 -0.00506
Pb3 -0.00454 -0.00311 -0.01120
Pb4 -0.00001 -0.00192 -0.00164

Na4 moved by 0.00539 0.01400 0.00001; energy -118109.166084
C1 -0.00197 -0.00598 -0.00185
F1 -0.00010 -0.00066 -0.00064
F2 -0.00238 0.00129 0.00009
F3 0.00018 -0.00036 -0.00109
F4 -0.00256 -0.00034 -0.00073
F5 0.00106 0.00097 0.00079
F6 0.00099 -0.00101 -0.00002
F7 -0.00006 0.00127 0.00004
F8 -0.00108 -0.00203 0.00088
F9 -0.00090 -0.00317 0.00043
F10 0.00256 0.00147 -0.00027
F11 0.00229 -0.00247 0.00119
F12 -0.00025 0.00062 -0.00089
F13 -0.00080 0.00580 -0.00126
F14 0.00045 -0.00057 -0.00005
F15 0.00069 0.00741 0.00565
F16 -0.00113 -0.00043 -0.00060
F17 0.00607 0.00425 0.00071
F18 -0.00043 -0.00020 -0.00026
F19 -0.00008 -0.00022 -0.00035
F20 0.01048 0.00274 0.00394
F21 0.00524 0.02336 -0.01539
F22 -0.00324 0.00167 0.00088
F23 -0.00006 0.00059 0.00057
F24 -0.00043 0.00019 0.00165
F25 0.00038 -0.00104 0.00148
F26 0.00011 -0.00027 0.00052
F27 -0.00215 0.00124 -0.00032
F28 -0.00555 0.01298 -0.00966
F29 0.00029 -0.00587 0.00062
F30 0.00006 0.00114 0.00027
F31 0.00033 -0.00137 -0.00028
F32 0.00054 0.00246 0.00041
F33 0.00100 -0.00186 -0.00221
F34 0.00165 0.00132 -0.00054
F35 -0.00072 -0.00499 -0.00077
F36 -0.00029 -0.00053 -0.00172
Na1 -0.00139 0.00059 0.00112
Na2 0.00047 0.00068 -0.00104
Na3 0.00012 0.00125 0.00026
Na4 -0.02680 -0.06543 0.00761
Si1 0.01638 -0.00492 -0.00097
Mn1 -0.00165 0.01712 -0.00131
Se1 -0.00322 -0.00771 0.00253
Pt1 -0.00117 0.01311 -0.00256
Pt2 0.00028 0.00080 0.00043
Pb1 -0.00515 0.00458 0.00269
Pb2 0.00528 0.00465 0.00541
Pb3 0.00602 -0.00335 0.00700
Pb4 0.00066 0.00127 -0.00243

Na4 moved by -0.00539 -0.01400 -0.00001; energy -118109.166096
C1 -0.00192 -0.00180 -0.00070
F1 -0.00012 0.00089 0.00073
F2 0.00113 -0.00071 -0.00088
F3 -0.00068 0.00071 0.00078
F4 0.00087 -0.00269 -0.00187
F5 0.00103 0.00021 0.00029
F6 -0.00048 0.00107 0.00015
F7 0.00037 0.00000 -0.00022
F8 0.00175 0.00176 -0.00018
F9 0.00026 0.00303 0.00023
F10 0.00099 0.00019 -0.00065
F11 -0.00265 0.00260 -0.00058
F12 0.00012 -0.00045 0.00095
F13 0.00104 -0.00455 0.00062
F14 -0.00034 0.00061 0.00082
F15 -0.00131 -0.00755 -0.00508
F16 0.00089 0.00271 0.00324
F17 -0.00776 -0.00266 0.00047
F18 -0.00028 0.00028 -0.00017
F19 -0.00008 0.00094 0.00040
F20 -0.00821 -0.00278 -0.00350
F21 -0.00524 -0.02153 0.01362
F22 0.00221 -0.00220 0.00084
F23 -0.00018 0.00084 -0.00019
F24 -0.00083 0.00041 -0.00198
F25 0.00148 0.00143 -0.00312
F26 -0.00004 0.00059 -0.00007
F27 0.00231 -0.00153 -0.00047
F28 0.00547 -0.01484 0.01038
F29 -0.00034 0.00600 -0.00054
F30 0.00008 0.00068 0.00022
F31 -0.00006 0.00165 0.00024
F32 0.00013 0.00060 0.00066
F33 0.00022 0.00297 -0.00098
F34 -0.00095 -0.00205 0.00065
F35 -0.00033 0.00372 -0.00003
F36 0.00004 -0.00045 0.00074
Na1 0.00121 -0.00051 -0.00135
Na2 -0.00065 -0.00148 -0.00085
Na3 -0.00038 -0.00121 0.00005
Na4 0.02590 0.06401 -0.00855
Si1 -0.01461 0.00893 0.00279
Mn1 0.00232 -0.01616 0.00569
Se1 -0.00008 0.00613 -0.00010
Pt1 0.00082 -0.01494 0.00412
Pt2 0.00071 -0.00234 -0.00054
Pb1 0.00505 -0.00434 -0.00284
Pb2 -0.00345 -0.00594 -0.00672
Pb3 -0.00500 0.00328 -0.00673
Pb4 -0.00043 -0.00348 0.00021

Na4 moved by 0.00404 0.00022 0.01444; energy -118109.166087
C1 -0.00381 -0.00369 0.00505
F1 -0.00003 -0.00068 -0.00106
F2 -0.00189 0.00071 0.00079
F3 0.00035 -0.00094 -0.00153
F4 -0.00195 -0.00047 0.00156
F5 0.00077 0.00054 -0.00102
F6 -0.00051 0.00032 0.00164
F7 0.00125 0.00023 -0.00158
F8 0.00054 -0.00064 0.00061
F9 0.00123 -0.00035 0.00198
F10 0.00346 0.00200 -0.00203
F11 -0.00053 -0.00010 0.00072
F12 0.00019 -0.00069 -0.00455
F13 -0.00359 0.00722 0.00146
F14 -0.00077 -0.00240 -0.00100
F15 -0.00010 0.00621 0.01291
F16 -0.00096 -0.00007 -0.00102
F17 0.00204 0.00230 0.00302
F18 -0.00049 -0.00022 -0.00069
F19 -0.00028 -0.00008 -0.00076
F20 0.01258 0.00143 0.00706
F21 -0.00279 -0.01169 0.00811
F22 -0.00257 -0.00055 0.00354
F23 -0.00026 0.00140 -0.00078
F24 -0.00045 0.00105 -0.00036
F25 0.00130 0.00094 -0.00172
F26 -0.00002 0.00063 -0.00050
F27 -0.00182 0.00030 0.00094
F28 0.00558 -0.01001 0.01025
F29 -0.00103 0.00226 0.00027
F30 0.00087 0.00155 -0.00199
F31 0.00013 -0.00032 0.00187
F32 0.00055 0.00135 -0.00044
F33 0.00046 -0.00018 0.00107
F34 -0.00116 -0.00159 -0.00103
F35 -0.00009 0.00139 0.00055
F36 -0.00175 0.00103 -0.00825
Na1 -0.00105 0.00177 0.00043
Na2 0.00001 -0.00075 -0.00142
Na3 -0.00012 -0.00043 -0.00048
Na4 -0.03405 0.01247 -0.06304
Si1 0.01399 -0.00040 -0.00820
Mn1 -0.00231 -0.00719 -0.00187
Se1 0.00356 -0.00946 0.02380
Pt1 0.00085 -0.00632 -0.00148
Pt2 0.00048 -0.00025 0.00308
Pb1 -0.00338 0.00474 -0.00112
Pb2 0.00342 0.00560 0.00179
Pb3 0.01449 0.00292 0.01300
Pb4 -0.00034 -0.00084 0.00244

Na4 moved by -0.00404 -0.00022 -0.01444; energy -118109.166107
C1 -0.00011 -0.00409 -0.00757
F1 -0.00019 0.00091 0.00115
F2 0.00065 -0.00013 -0.00158
F3 -0.00083 0.00130 0.00121
F4 0.00027 -0.00257 -0.00415
F5 0.00133 0.00065 0.00210
F6 0.00101 -0.00025 -0.00151
F7 -0.00093 0.00104 0.00139
F8 0.00012 0.00038 0.00009
F9 -0.00186 0.00013 -0.00131
F10 0.00005 -0.00036 0.00113
F11 0.00020 0.00022 -0.00009
F12 -0.00032 0.00087 0.00462
F13 0.00399 -0.00627 -0.00297
F14 0.00085 0.00239 0.00177
F15 -0.00045 -0.00572 -0.01159
F16 0.00070 0.00234 0.00364
F17 -0.00407 -0.00066 -0.00189
F18 -0.00022 0.00031 0.00026
F19 0.00012 0.00080 0.00082
F20 -0.01061 -0.00166 -0.00652
F21 0.00268 0.01211 -0.00863
F22 0.00154 0.00003 -0.00181
F23 0.00001 0.00004 0.00117
F24 -0.00082 -0.00047 0.00000
F25 0.00057 -0.00054 0.00011
F26 0.00008 -0.00032 0.00094
F27 0.00199 -0.00060 -0.00175
F28 -0.00598 0.00849 -0.01005
F29 0.00099 -0.00212 -0.00021
F30 -0.00072 0.00027 0.00247
F31 0.00012 0.00061 -0.00192
F32 0.00012 0.00171 0.00151
F33 0.00076 0.00126 -0.00427
F34 0.00188 0.00090 0.00113
F35 -0.00096 -0.00267 -0.00134
F36 0.00151 -0.00203 0.00732
Na1 0.00088 -0.00173 -0.00064
Na2 -0.00018 -0.00005 -0.00049
Na3 -0.00015 0.00047 0.00080
Na4 0.03391 -0.01310 0.06151
Si1 -0.01229 0.00440 0.01005
Mn1 0.00287 0.00828 0.00612
Se1 -0.00688 0.00802 -0.02167
Pt1 -0.00120 0.00438 0.00317
Pt2 0.00051 -0.00130 -0.00319
Pb1 0.00330 -0.00446 0.00090
Pb2 -0.00159 -0.00696 -0.00298
Pb3 -0.01323 -0.00287 -0.01261
Pb4 0.00058 -0.00134 -0.00466

Si1 moved by 0.01500 -0.00003 0.00004; energy -118109.162549
C1 -0.00072 -0.00474 0.00299
F1 -0.00100 0.00007 0.00020
F2 0.06224 0.02129 0.02491
F3 -0.00219 0.00064 0.00116
F4 0.05181 0.01405 0.01325
F5 -0.00001 0.00062 -0.00135
F6 -0.00163 -0.00298 0.00058
F7 -0.00029 0.00066 -0.00025
F8 -0.00064 0.00342 -0.00018
F9 -0.00408 0.00369 -0.00132
F10 -0.00225 -0.00001 0.00048
F11 -0.00067 -0.00101 0.00057
F12 -0.00107 0.00063 0.00426
F13 -0.00813 0.00146 -0.00057
F14 0.00532 0.00336 -0.00158
F15 -0.01042 0.00141 0.00117
F16 0.00381 0.00430 0.00802
F17 0.13921 -0.01692 0.00095
F18 -0.00052 -0.00027 -0.00053
F19 0.00015 0.00011 -0.00038
F20 0.18201 -0.01508 -0.01988
F21 -0.00636 0.00143 -0.00147
F22 0.04758 -0.00063 -0.00117
F23 0.00017 -0.00030 0.00080
F24 -0.00089 0.00024 -0.00034
F25 0.00041 0.00014 -0.00049
F26 0.00003 0.00004 0.00045
F27 0.04673 -0.00620 0.00410
F28 -0.00634 -0.00611 0.00062
F29 0.00250 -0.00038 -0.00049
F30 0.00050 0.00169 -0.00180
F31 -0.00069 0.00062 -0.00006
F32 0.00012 0.00177 0.00013
F33 -0.00100 -0.00028 -0.00151
F34 -0.00332 -0.00243 0.00492
F35 -0.00010 -0.00125 -0.00046
F36 -0.00024 0.00079 0.00644
Na1 0.00334 0.00561 0.00450
Na2 -0.00205 -0.00058 -0.00093
Na3 -0.00271 -0.00126 0.00060
Na4 0.03579 0.00265 0.00296
Si1 -0.54355 0.01516 0.01598
Mn1 0.00777 0.00317 0.00341
Se1 0.01272 0.00412 -0.00978
Pt1 0.00373 -0.00209 0.00085
Pt2 0.00119 -0.00048 -0.00124
Pb1 0.00616 0.00971 0.00843
Pb2 -0.00719 -0.02556 -0.02089
Pb3 -0.00475 -0.01060 -0.04338
Pb4 -0.00053 -0.00367 -0.00268

Si1 moved by -0.01500 0.00003 -0.00004; energy -118109.162539
C1 -0.00321 -0.00305 -0.00552
F1 0.00079 0.00016 -0.00012
F2 -0.06296 -0.02065 -0.02561
F3 0.00169 -0.00028 -0.00147
F4 -0.05373 -0.01714 -0.01590
F5 0.00210 0.00056 0.00243
F6 0.00215 0.00302 -0.00046
F7 0.00061 0.00062 0.00006
F8 0.00130 -0.00370 0.00089
F9 0.00345 -0.00387 0.00199
F10 0.00578 0.00165 -0.00137
F11 0.00030 0.00115 0.00005
F12 0.00094 -0.00046 -0.00415
F13 0.00847 -0.00027 0.00005
F14 -0.00523 -0.00333 0.00239
F15 0.00972 -0.00179 -0.00111
F16 -0.00405 -0.00203 -0.00539
F17 -0.16026 0.02233 0.00552
F18 -0.00019 0.00035 0.00010
F19 -0.00033 0.00061 0.00044
F20 -0.15771 0.01071 0.01624
F21 0.00618 -0.00162 0.00103
F22 -0.04861 0.00177 0.00138
F23 -0.00042 0.00173 -0.00040
F24 -0.00038 0.00034 0.00000
F25 0.00146 0.00027 -0.00115
F26 0.00004 0.00028 0.00000
F27 -0.04643 0.00367 -0.00286
F28 0.00583 0.00541 -0.00065
F29 -0.00252 0.00042 0.00055
F30 -0.00035 0.00013 0.00228
F31 0.00096 -0.00034 0.00000
F32 0.00055 0.00129 0.00093
F33 0.00223 0.00138 -0.00167
F34 0.00405 0.00175 -0.00480
F35 -0.00095 0.00002 -0.00033
F36 0.00001 -0.00179 -0.00735
Na1 -0.00348 -0.00560 -0.00477
Na2 0.00186 -0.00019 -0.00097
Na3 0.00246 0.00126 -0.00028
Na4 -0.03593 -0.00294 -0.00414
Si1 0.54217 -0.01008 -0.01593
Mn1 -0.00723 -0.00228 0.00087
Se1 -0.01610 -0.00556 0.01195
Pt1 -0.00413 0.00037 0.00083
Pt2 -0.00020 -0.00107 0.00111
Pb1 -0.00636 -0.00948 -0.00860
Pb2 0.00892 0.02422 0.01963
Pb3 0.00598 0.01059 0.04379
Pb4 0.00076 0.00147 0.00045

Si1 moved by 0.00539 0.01400 0.00001; energy -118109.162257
C1 -0.00438 -0.01187 0.00304
F1 -0.00192 -0.00381 -0.00302
F2 0.04955 0.09786 0.06183
F3 0.00234 -0.00303 -0.00497
F4 0.03210 0.07890 0.03706
F5 0.00092 0.00213 -0.00104
F6 -0.00857 -0.00633 0.00098
F7 0.00053 0.00162 -0.00065
F8 -0.00202 -0.00538 0.00215
F9 0.00596 -0.00319 0.00111
F10 0.00358 0.00224 -0.00040
F11 0.00087 -0.00682 0.00257
F12 -0.00042 0.00163 0.00036
F13 -0.00496 0.00670 -0.00402
F14 0.00627 -0.00100 -0.00600
F15 -0.00651 0.00186 -0.00101
F16 -0.00077 -0.00259 -0.00180
F17 0.03578 0.04113 -0.00014
F18 -0.00110 -0.00184 -0.00151
F19 -0.00049 -0.00239 -0.00239
F20 0.04121 0.04426 -0.00299
F21 0.00020 -0.00447 0.00020
F22 0.01284 0.10783 -0.05219
F23 -0.00063 -0.00300 0.00474
F24 -0.00131 -0.00055 0.00070
F25 0.00089 -0.00134 0.00071
F26 -0.00009 -0.00444 0.00466
F27 0.01250 0.15932 -0.10949
F28 -0.00430 -0.00485 0.00117
F29 0.00248 -0.01218 -0.00060
F30 0.00152 0.00335 -0.00358
F31 -0.00103 -0.00234 0.00041
F32 0.00118 0.00549 0.00031
F33 -0.00027 -0.00331 0.00049
F34 0.00220 0.00528 0.00007
F35 -0.00064 -0.01173 -0.00264
F36 -0.00055 0.00057 0.00008
Na1 0.00839 0.00814 0.00755
Na2 -0.00145 0.01374 -0.00736
Na3 -0.00154 0.01868 -0.00428
Na4 0.01027 -0.00510 -0.00086
Si1 -0.18315 -0.55435 0.05790
Mn1 -0.00056 0.01751 -0.00124
Se1 0.00111 -0.01121 0.00189
Pt1 0.00592 0.01583 -0.00306
Pt2 0.00136 0.01019 -0.00037
Pb1 0.01788 0.02598 0.01754
Pb2 -0.02389 0.01320 0.01236
Pb3 -0.00683 -0.02130 -0.00477
Pb4 -0.00046 0.00505 0.00048

Si1 moved by -0.00539 -0.01400 -0.00001; energy -118109.162191
C1 0.00048 0.00408 -0.00560
F1 0.00171 0.00404 0.00310
F2 -0.05356 -0.10426 -0.07110
F3 -0.00283 0.00339 0.00467
F4 -0.03149 -0.07671 -0.03297
F5 0.00118 -0.00094 0.00212
F6 0.00894 0.00630 -0.00086
F7 -0.00022 -0.00034 0.00047
F8 0.00266 0.00509 -0.00143
F9 -0.00662 0.00298 -0.00043
F10 -0.00004 -0.00058 -0.00051
F11 -0.00120 0.00697 -0.00197
F12 0.00029 -0.00146 -0.00027
F13 0.00524 -0.00551 0.00342
F14 -0.00615 0.00109 0.00678
F15 0.00582 -0.00220 0.00112
F16 0.00052 0.00484 0.00441
F17 -0.03663 -0.03948 0.00110
F18 0.00039 0.00192 0.00109
F19 0.00032 0.00311 0.00245
F20 -0.03978 -0.04449 0.00379
F21 -0.00045 0.00447 -0.00068
F22 -0.01353 -0.11478 0.06112
F23 0.00038 0.00442 -0.00437
F24 0.00004 0.00115 -0.00102
F25 0.00099 0.00173 -0.00236
F26 0.00015 0.00474 -0.00418
F27 -0.01344 -0.15099 0.09901
F28 0.00380 0.00400 -0.00118
F29 -0.00257 0.01242 0.00071
F30 -0.00138 -0.00153 0.00407
F31 0.00129 0.00264 -0.00047
F32 -0.00051 -0.00241 0.00075
F33 0.00152 0.00439 -0.00369
F34 -0.00148 -0.00599 0.00003
F35 -0.00041 0.01038 0.00182
F36 0.00031 -0.00154 -0.00100
Na1 -0.00863 -0.00812 -0.00789
Na2 0.00131 -0.01463 0.00557
Na3 0.00124 -0.01849 0.00448
Na4 -0.01045 0.00481 -0.00037
Si1 0.18615 0.55798 -0.05157
Mn1 0.00107 -0.01643 0.00556
Se1 -0.00447 0.00968 0.00042
Pt1 -0.00617 -0.01779 0.00471
Pt2 -0.00037 -0.01173 0.00023
Pb1 -0.01794 -0.02575 -0.01756
Pb2 0.02583 -0.01435 -0.01365
Pb3 0.00797 0.02119 0.00483
Pb4 0.00070 -0.00727 -0.00271

Si1 moved by 0.00404 0.00022 0.01444; energy -118109.162232
C1 0.00231 -0.00517 0.02629
F1 -0.00182 -0.00354 -0.00542
F2 0.04660 0.05421 0.10923
F3 0.00260 -0.00328 -0.00619
F4 0.02955 0.04382 0.09299
F5 -0.00532 0.00044 -0.00898
F6 -0.00112 -0.00118 0.00706
F7 0.00119 0.00031 -0.00395
F8 -0.00284 -0.00106 0.00164
F9 -0.00285 0.00184 0.00437
F10 0.00092 0.00159 -0.00342
F11 0.00225 -0.00200 0.00241
F12 0.00116 -0.00130 -0.00608
F13 -0.00531 0.00402 -0.00276
F14 0.00169 -0.00662 -0.00806
F15 0.00101 -0.00205 0.00263
F16 -0.00086 -0.00257 -0.00282
F17 0.01163 0.00131 0.05121
F18 -0.00120 -0.00166 -0.00256
F19 -0.00058 -0.00211 -0.00383
F20 0.02842 -0.00105 0.04591
F21 -0.00138 -0.00112 0.00182
F22 0.01367 -0.06834 0.10857
F23 0.00019 0.00518 -0.00588
F24 0.00026 0.00154 0.00007
F25 0.00100 0.00092 -0.00158
F26 0.00014 0.00443 -0.00498
F27 0.01515 -0.09699 0.13872
F28 0.00055 0.00110 0.00208
F29 0.00108 -0.00518 0.00310
F30 0.00234 0.00432 -0.01100
F31 -0.00100 0.00020 0.00496
F32 -0.00054 0.00120 -0.00344
F33 -0.00006 -0.00066 0.00520
F34 0.00734 0.00073 -0.00229
F35 0.00034 -0.00224 0.00225
F36 -0.00149 0.00061 -0.01213
Na1 0.00839 0.00994 0.00459
Na2 0.00023 -0.01105 0.00017
Na3 -0.00106 -0.01154 -0.00322
Na4 0.00728 -0.00055 -0.00817
Si1 -0.12821 0.04566 -0.57276
Mn1 0.00042 -0.00063 -0.00546
Se1 -0.00433 -0.00824 0.01743
Pt1 0.00287 0.00049 -0.00713
Pt2 0.00204 -0.00141 0.01438
Pb1 0.01932 0.02847 0.01116
Pb2 -0.02135 0.01888 -0.00079
Pb3 -0.02958 0.00747 0.02584
Pb4 -0.00106 0.00291 0.00880

Si1 moved by -0.00404 -0.00022 -0.01444; energy -118109.162195
C1 -0.00608 -0.00259 -0.02887
F1 0.00161 0.00376 0.00550
F2 -0.05109 -0.06268 -0.11830
F3 -0.00309 0.00364 0.00587
F4 -0.02798 -0.03889 -0.08717
F5 0.00736 0.00073 0.01002
F6 0.00161 0.00123 -0.00692
F7 -0.00091 0.00097 0.00378
F8 0.00352 0.00080 -0.00095
F9 0.00219 -0.00204 -0.00370
F10 0.00266 0.00006 0.00251
F11 -0.00259 0.00211 -0.00178
F12 -0.00128 0.00146 0.00615
F13 0.00562 -0.00280 0.00212
F14 -0.00160 0.00662 0.00884
F15 -0.00161 0.00165 -0.00247
F16 0.00058 0.00482 0.00539
F17 -0.01183 -0.00002 -0.05048
F18 0.00050 0.00176 0.00214
F19 0.00041 0.00283 0.00389
F20 -0.02761 0.00123 -0.04512
F21 0.00117 0.00105 -0.00232
F22 -0.01508 0.06097 -0.10140
F23 -0.00043 -0.00372 0.00625
F24 -0.00153 -0.00096 -0.00044
F25 0.00086 -0.00052 -0.00002
F26 -0.00008 -0.00413 0.00544
F27 -0.01465 0.10573 -0.14560
F28 -0.00110 -0.00193 -0.00205
F29 -0.00113 0.00532 -0.00303
F30 -0.00222 -0.00250 0.01155
F31 0.00125 0.00009 -0.00500
F32 0.00120 0.00185 0.00451
F33 0.00129 0.00175 -0.00840
F34 -0.00672 -0.00142 0.00239
F35 -0.00138 0.00096 -0.00303
F36 0.00123 -0.00161 0.01115
Na1 -0.00862 -0.01000 -0.00483
Na2 -0.00041 0.01018 -0.00207
Na3 0.00080 0.01164 0.00355
Na4 -0.00743 0.00026 0.00690
Si1 0.13032 -0.04277 0.57511
Mn1 0.00014 0.00166 0.00970
Se1 0.00101 0.00678 -0.01503
Pt1 -0.00325 -0.00236 0.00885
Pt2 -0.00106 -0.00015 -0.01450
Pb1 -0.01938 -0.02809 -0.01136
Pb2 0.02321 -0.02017 -0.00025
Pb3 0.03033 -0.00744 -0.02553
Pb4 0.00130 -0.00508 -0.01101

Mn1 moved by 0.01500 -0.00003 0.00004; energy -118109.162270
C1 -0.00196 -0.00823 -0.00170
F1 -0.00375 -0.00059 -0.00161
F2 -0.00332 0.00030 0.00016
F3 0.00238 -0.00123 -0.00077
F4 0.00129 0.00081 0.00184
F5 0.00113 0.00158 0.00073
F6 -0.00371 0.00291 0.00418
F7 -0.00017 0.00172 0.00014
F8 -0.00392 -0.00315 -0.00127
F9 0.18011 -0.03754 0.02712
F10 0.00241 0.00061 -0.00073
F11 0.17085 -0.02213 0.03321
F12 0.00046 -0.00033 -0.00083
F13 0.00169 -0.00013 0.00064
F14 0.00334 -0.00312 -0.00036
F15 -0.00530 0.00144 -0.00015
F16 -0.00284 -0.00262 -0.00315
F17 -0.00293 0.00070 0.00106
F18 -0.00238 -0.00010 0.00005
F19 0.00155 -0.00025 -0.00366
F20 -0.00116 0.00311 -0.00004
F21 -0.00058 0.00042 0.00018
F22 -0.00650 0.00164 0.00143
F23 -0.00367 0.00054 -0.00461
F24 -0.00145 0.00001 0.00150
F25 0.05323 -0.00325 -0.03963
F26 -0.00015 0.00154 -0.00082
F27 -0.00048 0.00011 -0.00011
F28 0.05364 0.04366 0.00684
F29 -0.00617 0.00035 0.00223
F30 0.00021 0.00147 -0.00007
F31 -0.00800 -0.00222 0.00088
F32 0.00040 0.00370 0.00002
F33 0.05256 0.00161 -0.03552
F34 0.00242 0.00456 -0.00202
F35 0.05409 0.03466 0.00535
F36 -0.00022 -0.00126 -0.00127
Na1 0.00191 0.00172 -0.00480
Na2 0.03085 0.00287 -0.00436
Na3 -0.00442 -0.00141 0.00171
Na4 -0.00392 -0.00085 -0.00221
Si1 0.00834 -0.00174 -0.00102
Mn1 -0.57921 0.00535 -0.00699
Se1 -0.00533 -0.00144 0.00151
Pt1 0.01457 -0.00028 -0.00235
Pt2 0.00504 -0.00204 0.00719
Pb1 0.00068 -0.03215 0.00505
Pb2 0.00389 -0.00338 0.02537
Pb3 0.00402 0.00422 0.00264
Pb4 0.00047 0.00786 -0.01103

Mn1 moved by -0.01500 0.00003 -0.00004; energy -118109.162250
C1 -0.00189 0.00044 -0.00084
F1 0.00355 0.00082 0.00166
F2 0.00207 0.00029 -0.00091
F3 -0.00289 0.00157 0.00042
F4 -0.00296 -0.00390 -0.00447
F5 0.00095 -0.00040 0.00034
F6 0.00422 -0.00281 -0.00405
F7 0.00047 -0.00043 -0.00032
F8 0.00457 0.00289 0.00200
F9 -0.19933 0.04310 -0.03173
F10 0.00112 0.00103 -0.00018
F11 -0.15470 0.01697 -0.02765
F12 -0.00059 0.00050 0.00090
F13 -0.00145 0.00136 -0.00126
F14 -0.00323 0.00312 0.00113
F15 0.00468 -0.00178 0.00026
F16 0.00260 0.00491 0.00581
F17 0.00087 0.00092 0.00011
F18 0.00166 0.00019 -0.00048
F19 -0.00170 0.00098 0.00370
F20 0.00389 -0.00327 0.00064
F21 0.00035 -0.00043 -0.00066
F22 0.00547 -0.00224 0.00032
F23 0.00341 0.00091 0.00491
F24 0.00018 0.00059 -0.00175
F25 -0.05115 0.00358 0.03885
F26 0.00021 -0.00121 0.00124
F27 0.00065 -0.00044 -0.00067
F28 -0.05473 -0.04421 -0.00676
F29 0.00608 -0.00020 -0.00210
F30 -0.00007 0.00036 0.00056
F31 0.00835 0.00260 -0.00087
F32 0.00027 -0.00064 0.00104
F33 -0.05184 -0.00049 0.03228
F34 -0.00172 -0.00529 0.00214
F35 -0.05448 -0.03541 -0.00606
F36 -0.00004 0.00026 0.00031
Na1 -0.00214 -0.00167 0.00457
Na2 -0.03110 -0.00367 0.00255
Na3 0.00417 0.00152 -0.00134
Na4 0.00377 0.00053 0.00098
Si1 -0.00665 0.00588 0.00280
Mn1 0.58207 -0.00561 0.01064
Se1 0.00203 -0.00006 0.00081
Pt1 -0.01497 -0.00174 0.00388
Pt2 -0.00406 0.00046 -0.00720
Pb1 -0.00084 0.03231 -0.00516
Pb2 -0.00193 0.00211 -0.02674
Pb3 -0.00300 -0.00424 -0.00237
Pb4 -0.00019 -0.01001 0.00868

Mn1 moved by 0.00539 0.01400 0.00001; energy -118109.161894
C1 -0.00620 0.00136 0.00298
F1 -0.00085 0.00188 0.00242
F2 -0.00242 -0.00036 0.00123
F3 -0.00038 0.00140 0.00158
F4 -0.00202 -0.00864 -0.00235
F5 0.00161 -0.00029 -0.00007
F6 0.00535 -0.00022 -0.00088
F7 0.00283 -0.00121 -0.00169
F8 -0.00189 0.00267 -0.00363
F9 0.03001 0.03638 0.00274
F10 0.00058 -0.00062 -0.00010
F11 0.02878 0.03997 0.00216
F12 0.00021 -0.00069 -0.00024
F13 0.00229 -0.00289 0.00437
F14 -0.00393 -0.01132 0.00450
F15 0.00323 -0.00903 -0.00126
F16 0.00050 0.00349 0.00310
F17 -0.00714 -0.00470 0.00166
F18 -0.00035 0.00115 0.00040
F19 0.00132 0.00144 0.00102
F20 0.00462 -0.00172 0.00180
F21 -0.00065 -0.00243 -0.00031
F22 -0.00388 -0.00291 0.00197
F23 -0.00182 0.00408 -0.00277
F24 -0.00128 -0.00054 -0.00324
F25 0.02062 0.03764 -0.01945
F26 0.00014 0.00191 -0.00189
F27 -0.00005 -0.00586 0.00064
F28 0.06296 0.22033 0.02125
F29 -0.00116 0.00317 0.00019
F30 0.00097 0.00079 -0.00112
F31 -0.00457 0.00006 -0.00236
F32 0.00059 -0.00116 0.00024
F33 0.02144 0.04600 -0.01893
F34 0.00019 0.00004 -0.00063
F35 0.05660 0.20020 0.01868
F36 0.00009 -0.00218 -0.00048
Na1 0.00147 -0.00165 -0.00503
Na2 0.00776 -0.00634 -0.00053
Na3 -0.00343 0.00364 0.01568
Na4 -0.00364 0.01719 -0.00841
Si1 0.00617 0.01659 -0.00188
Mn1 -0.20589 -0.59622 -0.00036
Se1 -0.00244 0.00609 -0.00194
Pt1 0.00313 -0.00275 0.00806
Pt2 0.00070 -0.00797 0.00030
Pb1 -0.02300 0.01213 -0.01137
Pb2 -0.00120 -0.00961 -0.00162
Pb3 0.01214 0.02175 0.00710
Pb4 0.00187 -0.00001 -0.01155

Mn1 moved by -0.00539 -0.01400 -0.00001; energy -118109.161881
C1 0.00228 -0.00915 -0.00549
F1 0.00064 -0.00168 -0.00234
F2 0.00115 0.00099 -0.00197
F3 -0.00011 -0.00106 -0.00194
F4 0.00032 0.00558 -0.00027
F5 0.00048 0.00148 0.00115
F6 -0.00491 0.00027 0.00102
F7 -0.00250 0.00248 0.00150
F8 0.00260 -0.00297 0.00437
F9 -0.02958 -0.03669 -0.00184
F10 0.00296 0.00227 -0.00081
F11 -0.03012 -0.03982 -0.00177
F12 -0.00034 0.00086 0.00031
F13 -0.00203 0.00409 -0.00494
F14 0.00401 0.01137 -0.00380
F15 -0.00386 0.00865 0.00135
F16 -0.00078 -0.00127 -0.00051
F17 0.00500 0.00633 -0.00049
F18 -0.00036 -0.00107 -0.00083
F19 -0.00148 -0.00075 -0.00094
F20 -0.00188 0.00161 -0.00119
F21 0.00044 0.00234 -0.00016
F22 0.00280 0.00244 -0.00026
F23 0.00156 -0.00261 0.00315
F24 0.00002 0.00113 0.00294
F25 -0.01847 -0.03708 0.01715
F26 -0.00008 -0.00161 0.00235
F27 0.00021 0.00556 -0.00141
F28 -0.05772 -0.19868 -0.01856
F29 0.00113 -0.00309 -0.00013
F30 -0.00082 0.00104 0.00159
F31 0.00492 0.00021 0.00234
F32 0.00008 0.00422 0.00082
F33 -0.02048 -0.04517 0.01651
F34 0.00053 -0.00070 0.00072
F35 -0.06155 -0.22390 -0.02225
F36 -0.00034 0.00117 -0.00050
Na1 -0.00167 0.00164 0.00479
Na2 -0.00790 0.00551 -0.00136
Na3 0.00322 -0.00360 -0.01555
Na4 0.00342 -0.01728 0.00708
Si1 -0.00439 -0.01265 0.00366
Mn1 0.20427 0.59704 0.00483
Se1 -0.00092 -0.00759 0.00425
Pt1 -0.00358 0.00096 -0.00643
Pt2 0.00026 0.00644 -0.00040
Pb1 0.02305 -0.01169 0.01124
Pb2 0.00316 0.00824 0.00054
Pb3 -0.01108 -0.02180 -0.00677
Pb4 -0.00158 -0.00197 0.00925

Mn1 moved by 0.00404 0.00022 0.01444; energy -118109.162245
C1 -0.00761 -0.00002 0.00569
F1 0.00238 -0.00097 -0.00339
F2 -0.00140 0.00349 0.00176
F3 0.00115 -0.00298 -0.01012
F4 0.00063 0.00052 0.00297
F5 0.00176 0.00006 -0.00028
F6 0.00106 -0.00207 0.00580
F7 0.00302 -0.00171 -0.00206
F8 -0.00604 -0.00288 -0.00168
F9 0.08349 -0.01987 0.05837
F10 0.00350 0.00258 -0.00250
F11 0.07789 -0.01239 0.05467
F12 0.00049 -0.00019 -0.00264
F13 -0.00226 0.00718 -0.00560
F14 0.00080 0.00230 0.00260
F15 -0.00279 0.00036 0.00115
F16 -0.00485 -0.00786 -0.01392
F17 -0.00279 0.00110 0.00366
F18 -0.00048 -0.00208 -0.00416
F19 -0.00566 0.00139 -0.00431
F20 -0.00008 0.00233 0.00160
F21 -0.00001 -0.00245 -0.00014
F22 -0.00325 0.00079 0.00412
F23 -0.00295 0.00245 -0.00440
F24 0.00024 0.00072 -0.00876
F25 -0.02826 0.00738 0.16582
F26 0.00016 0.00199 -0.00566
F27 -0.00025 -0.00060 0.00048
F28 0.02122 0.03232 0.04625
F29 0.00235 -0.00372 0.00123
F30 0.00149 0.00144 -0.00270
F31 -0.00490 -0.00105 0.00186
F32 0.00083 0.00028 -0.00057
F33 -0.01725 -0.00025 0.14832
F34 0.00219 0.00477 -0.00352
F35 0.02061 0.03040 0.04952
F36 -0.00082 0.00304 -0.00569
Na1 -0.00667 -0.00538 0.01087
Na2 0.00945 0.00196 -0.00897
Na3 -0.00020 0.01443 0.00813
Na4 -0.00154 -0.00350 -0.00497
Si1 0.00414 -0.00272 -0.00744
Mn1 -0.16198 -0.00759 -0.56165
Se1 -0.00228 -0.00895 0.01398
Pt1 0.00591 0.00791 0.00013
Pt2 0.00356 0.00118 0.01926
Pb1 0.00337 -0.01949 -0.00828
Pb2 0.01844 -0.00808 0.03070
Pb3 0.00252 0.00206 -0.00196
Pb4 -0.00833 -0.01759 0.03646

Mn1 moved by -0.00404 -0.00022 -0.01444; energy -118109.162175
C1 0.00366 -0.00771 -0.00826
F1 -0.00260 0.00121 0.00351
F2 0.00017 -0.00292 -0.00257
F3 -0.00166 0.00334 0.00983
F4 -0.00231 -0.00359 -0.00560
F5 0.00035 0.00112 0.00138
F6 -0.00053 0.00215 -0.00571
F7 -0.00269 0.00296 0.00188
F8 0.00680 0.00265 0.00239
F9 -0.08820 0.02090 -0.05783
F10 0.00003 -0.00094 0.00159
F11 -0.07420 0.01124 -0.05374
F12 -0.00062 0.00035 0.00273
F13 0.00252 -0.00601 0.00502
F14 -0.00070 -0.00226 -0.00183
F15 0.00218 -0.00072 -0.00103
F16 0.00464 0.01020 0.01660
F17 0.00072 0.00055 -0.00250
F18 -0.00025 0.00218 0.00374
F19 0.00547 -0.00062 0.00432
F20 0.00281 -0.00249 -0.00105
F21 -0.00022 0.00241 -0.00035
F22 0.00221 -0.00128 -0.00242
F23 0.00264 -0.00102 0.00477
F24 -0.00151 -0.00012 0.00842
F25 0.02456 -0.00757 -0.15301
F26 -0.00011 -0.00166 0.00612
F27 0.00042 0.00029 -0.00129
F28 -0.02201 -0.03376 -0.04672
F29 -0.00240 0.00386 -0.00119
F30 -0.00135 0.00037 0.00320
F31 0.00516 0.00133 -0.00192
F32 -0.00015 0.00276 0.00163
F33 0.02258 0.00189 -0.16671
F34 -0.00152 -0.00554 0.00364
F35 -0.02138 -0.03094 -0.04984
F36 0.00057 -0.00404 0.00475
Na1 0.00655 0.00547 -0.01116
Na2 -0.00961 -0.00278 0.00705
Na3 -0.00004 -0.01456 -0.00786
Na4 0.00137 0.00320 0.00378
Si1 -0.00244 0.00675 0.00937
Mn1 0.16416 0.00866 0.56674
Se1 -0.00101 0.00753 -0.01168
Pt1 -0.00636 -0.00985 0.00164
Pt2 -0.00249 -0.00276 -0.01939
Pb1 -0.00347 0.01979 0.00799
Pb2 -0.01671 0.00686 -0.03203
Pb3 -0.00148 -0.00208 0.00216
Pb4 0.00844 0.01527 -0.03861

Se1 moved by 0.01500 -0.00003 0.00004; energy -118109.163334
C1 0.02900 -0.00612 -0.00450
F1 -0.00016 0.00091 -0.00023
F2 -0.00690 -0.00003 0.00105
F3 0.00295 0.00116 -0.00083
F4 -0.00144 -0.00019 -0.00013
F5 -0.00457 0.00070 -0.00088
F6 0.00150 0.00067 0.00026
F7 -0.00924 0.00312 0.00034
F8 0.00015 -0.00889 -0.00056
F9 0.00227 -0.00135 0.00439
F10 0.19793 0.05356 -0.04411
F11 0.00067 -0.00030 0.00052
F12 0.08223 -0.05228 -0.04984
F13 0.06750 -0.02847 0.01523
F14 0.00543 0.00008 0.00331
F15 0.00033 -0.00056 -0.00254
F16 -0.00224 -0.00431 -0.00006
F17 -0.00497 0.00119 -0.00200
F18 -0.00030 0.00021 -0.00024
F19 -0.00010 -0.00125 0.00070
F20 0.00004 0.00005 0.00609
F21 0.00618 -0.00754 -0.00378
F22 -0.00179 -0.00045 0.00138
F23 0.00005 0.00249 0.00035
F24 0.00488 -0.00203 0.00016
F25 0.00082 -0.00054 -0.00032
F26 -0.00222 0.00214 -0.00011
F27 -0.00608 0.00155 0.00171
F28 -0.00005 0.00025 -0.00113
F29 -0.00251 -0.00663 0.00128
F30 -0.00732 0.00026 0.00454
F31 0.00015 -0.00047 -0.00081
F32 -0.00490 0.00124 0.00034
F33 0.00262 0.00146 -0.00223
F34 0.05275 0.00622 0.03409
F35 -0.00050 -0.00114 -0.00052
F36 0.04765 0.00007 0.00789
Na1 0.00558 -0.00794 0.00145
Na2 0.00028 0.00011 -0.00130
Na3 0.00315 0.00033 0.00084
Na4 -0.00439 -0.00015 0.00606
Si1 0.01525 -0.00057 -0.00568
Mn1 -0.00340 0.00109 0.00254
Se1 -0.43725 -0.01238 0.04667
Pt1 -0.00619 0.01424 0.00327
Pt2 0.00172 -0.00317 0.00087
Pb1 0.00152 -0.00032 -0.00113
Pb2 -0.00344 0.04082 -0.02646
Pb3 -0.01255 0.00644 0.01029
Pb4 -0.01012 0.00678 -0.00628

Se1 moved by -0.01500 0.00003 -0.00004; energy -118109.163423
C1 -0.03286 -0.00179 0.00162
F1 -0.00007 -0.00069 0.00030
F2 0.00561 0.00068 -0.00186
F3 -0.00344 -0.00084 0.00051
F4 -0.00023 -0.00286 -0.00253
F5 0.00670 0.00051 0.00204
F6 -0.00101 -0.00061 -0.00012
F7 0.00951 -0.00180 -0.00044
F8 0.00054 0.00859 0.00124
F9 -0.00291 0.00115 -0.00372
F10 -0.18126 -0.04456 0.03967
F11 -0.00101 0.00042 0.00011
F12 -0.08254 0.05125 0.04860
F13 -0.06651 0.02820 -0.01457
F14 -0.00525 -0.00005 -0.00252
F15 -0.00101 0.00019 0.00264
F16 0.00198 0.00658 0.00267
F17 0.00291 0.00045 0.00308
F18 -0.00041 -0.00011 -0.00018
F19 -0.00004 0.00196 -0.00064
F20 0.00262 -0.00016 -0.00553
F21 -0.00633 0.00749 0.00327
F22 0.00076 -0.00004 0.00030
F23 -0.00029 -0.00110 0.00004
F24 -0.00611 0.00263 -0.00049
F25 0.00105 0.00094 -0.00131
F26 0.00227 -0.00189 0.00059
F27 0.00623 -0.00183 -0.00262
F28 -0.00050 -0.00108 0.00115
F29 0.00245 0.00677 -0.00122
F30 0.00739 0.00158 -0.00392
F31 0.00011 0.00076 0.00079
F32 0.00559 0.00187 0.00080
F33 -0.00139 -0.00039 -0.00096
F34 -0.05720 -0.01126 -0.03452
F35 -0.00054 -0.00014 -0.00027
F36 -0.04847 -0.00044 -0.01022
Na1 -0.00579 0.00792 -0.00164
Na2 -0.00046 -0.00092 -0.00060
Na3 -0.00339 -0.00024 -0.00050
Na4 0.00420 -0.00013 -0.00734
Si1 -0.01352 0.00448 0.00773
Mn1 0.00395 -0.00006 0.00172
Se1 0.42595 0.01008 -0.03898
Pt1 0.00576 -0.01614 -0.00163
Pt2 -0.00075 0.00169 -0.00102
Pb1 -0.00158 0.00064 0.00091
Pb2 0.00540 -0.04213 0.02520
Pb3 0.01358 -0.00643 -0.00972
Pb4 0.01028 -0.00910 0.00409

Se1 moved by 0.00539 0.01400 0.00001; energy -118109.163172
C1 0.00915 -0.02472 0.00441
F1 0.00331 -0.00378 -0.00360
F2 -0.00275 0.00232 0.00436
F3 0.00301 -0.00935 -0.00589
F4 -0.00089 0.00218 0.00176
F5 -0.00004 0.00325 -0.00125
F6 0.00156 -0.00006 -0.00130
F7 -0.00472 0.00445 -0.00129
F8 -0.00190 -0.01183 -0.00008
F9 0.00259 -0.00256 0.00516
F10 0.11444 0.07310 -0.03048
F11 0.00151 -0.00187 0.00091
F12 -0.02010 0.12975 0.07182
F13 -0.00836 0.06997 -0.01572
F14 0.00092 0.00194 0.00814
F15 -0.00248 0.00294 0.00029
F16 -0.00633 -0.01285 -0.00876
F17 -0.00171 0.00332 0.00255
F18 0.00108 -0.00490 -0.00248
F19 -0.00413 -0.00301 0.00020
F20 -0.00412 0.00301 0.00684
F21 0.00466 -0.00360 -0.00612
F22 -0.00225 -0.00013 0.00422
F23 0.00078 -0.00404 0.00110
F24 0.00070 -0.00761 -0.00860
F25 -0.00111 -0.00331 0.00617
F26 0.00095 -0.00528 0.00323
F27 -0.00325 0.00626 -0.00146
F28 -0.00018 -0.00271 0.00136
F29 -0.00374 -0.01132 0.00231
F30 -0.00143 0.00506 -0.00329
F31 -0.00085 -0.00150 -0.00732
F32 -0.00071 0.01036 0.00071
F33 0.00136 -0.00265 0.00318
F34 0.05964 0.06994 0.03173
F35 -0.00074 -0.00339 -0.00023
F36 0.01338 0.03920 -0.00076
Na1 -0.00583 0.00865 -0.00151
Na2 -0.00001 0.00216 -0.00099
Na3 0.00099 0.00236 0.00240
Na4 -0.00160 -0.00708 -0.00661
Si1 0.01051 -0.01107 -0.00981
Mn1 -0.00163 0.00782 -0.00565
Se1 -0.17113 -0.42384 -0.02278
Pt1 0.00055 0.02315 0.02270
Pt2 -0.00235 0.01899 0.00557
Pb1 0.00035 -0.00050 -0.00190
Pb2 0.01686 0.05660 -0.02557
Pb3 0.00336 -0.01933 -0.00335
Pb4 0.00267 0.03551 -0.01434

Se1 moved by -0.00539 -0.01400 -0.00001; energy -118109.163194
C1 -0.01324 0.01708 -0.00698
F1 -0.00353 0.00404 0.00371
F2 0.00155 -0.00177 -0.00516
F3 -0.00355 0.00980 0.00562
F4 -0.00076 -0.00522 -0.00440
F5 0.00218 -0.00208 0.00233
F6 -0.00103 0.00015 0.00138
F7 0.00511 -0.00322 0.00112
F8 0.00256 0.01160 0.00076
F9 -0.00327 0.00236 -0.00455
F10 -0.10134 -0.06739 0.02723
F11 -0.00185 0.00201 -0.00030
F12 0.02248 -0.13291 -0.07634
F13 0.00971 -0.07054 0.01677
F14 -0.00075 -0.00183 -0.00739
F15 0.00178 -0.00328 -0.00023
F16 0.00610 0.01515 0.01142
F17 -0.00036 -0.00169 -0.00144
F18 -0.00177 0.00497 0.00207
F19 0.00397 0.00375 -0.00014
F20 0.00685 -0.00320 -0.00630
F21 -0.00481 0.00363 0.00564
F22 0.00124 -0.00040 -0.00254
F23 -0.00104 0.00544 -0.00071
F24 -0.00195 0.00831 0.00815
F25 0.00296 0.00369 -0.00776
F26 -0.00087 0.00561 -0.00276
F27 0.00343 -0.00658 0.00066
F28 -0.00038 0.00185 -0.00135
F29 0.00374 0.01146 -0.00227
F30 0.00161 -0.00326 0.00379
F31 0.00111 0.00179 0.00717
F32 0.00139 -0.00734 0.00035
F33 -0.00014 0.00372 -0.00640
F34 -0.06577 -0.07599 -0.03234
F35 -0.00031 0.00212 -0.00057
F36 -0.01395 -0.03992 -0.00094
Na1 0.00565 -0.00855 0.00129
Na2 -0.00017 -0.00294 -0.00088
Na3 -0.00125 -0.00235 -0.00209
Na4 0.00144 0.00679 0.00534
Si1 -0.00888 0.01513 0.01174
Mn1 0.00223 -0.00677 0.00993
Se1 0.16175 0.42842 0.03139
Pt1 -0.00092 -0.02500 -0.02068
Pt2 0.00336 -0.02060 -0.00580
Pb1 -0.00046 0.00069 0.00180
Pb2 -0.01516 -0.05827 0.02464
Pb3 -0.00231 0.01939 0.00407
Pb4 -0.00240 -0.03780 0.01189

Se1 moved by 0.00404 0.00022 0.01444; energy -118109.163400
C1 0.00549 0.00224 -0.00845
F1 -0.00195 0.00271 0.00069
F2 -0.00368 -0.00043 -0.00205
F3 -0.00138 0.00282 0.00747
F4 0.00078 -0.00424 -0.00918
F5 0.00118 -0.00021 0.00043
F6 0.00208 -0.00020 -0.00401
F7 -0.00295 0.00036 0.00163
F8 -0.00104 -0.00173 0.00086
F9 -0.00119 0.00047 -0.00079
F10 0.00119 -0.01000 0.05131
F11 -0.00115 0.00154 -0.00189
F12 -0.03092 0.08854 0.13905
F13 0.02890 -0.01047 0.03171
F14 0.00846 0.00634 -0.00412
F15 -0.00801 0.00143 -0.00814
F16 0.00304 0.00701 0.01316
F17 -0.00310 -0.00078 -0.01382
F18 -0.00058 0.00087 0.00203
F19 0.00181 0.00046 0.00009
F20 0.01204 0.00112 -0.00402
F21 0.00479 -0.01628 -0.00149
F22 0.00181 0.00050 -0.00642
F23 0.00053 -0.00296 -0.00038
F24 0.00118 -0.00181 0.00704
F25 0.00242 0.00116 -0.00713
F26 -0.00144 0.00112 0.00366
F27 0.00032 -0.00133 -0.00146
F28 -0.00120 0.00044 -0.00456
F29 0.00177 -0.00806 0.00054
F30 -0.00087 -0.00154 0.00559
F31 0.00120 0.00013 -0.00319
F32 -0.00276 -0.00084 0.00068
F33 0.00255 0.00411 -0.00780
F34 0.04184 0.02128 0.04826
F35 -0.00077 0.00021 -0.00256
F36 0.04118 -0.02255 0.10880
Na1 0.00724 -0.01111 -0.00677
Na2 -0.00027 0.00031 0.00277
Na3 0.00099 0.00102 -0.00124
Na4 0.00000 0.00053 0.02348
Si1 -0.00564 0.00588 0.01795
Mn1 -0.00044 -0.00252 0.01487
Se1 -0.07614 -0.05189 -0.42187
Pt1 -0.00645 0.02401 0.00184
Pt2 0.00227 -0.00103 -0.00769
Pb1 -0.00223 -0.00402 0.01200
Pb2 -0.00970 -0.00782 -0.01785
Pb3 -0.00167 0.00804 0.05998
Pb4 -0.00953 -0.02281 -0.00903

Se1 moved by -0.00404 -0.00022 -0.01444; energy -118109.163329
C1 -0.00957 -0.01009 0.00612
F1 0.00174 -0.00252 -0.00065
F2 0.00242 0.00107 0.00136
F3 0.00090 -0.00251 -0.00781
F4 -0.00249 0.00118 0.00659
F5 0.00093 0.00141 0.00062
F6 -0.00157 0.00025 0.00415
F7 0.00333 0.00091 -0.00186
F8 0.00167 0.00140 -0.00013
F9 0.00056 -0.00068 0.00149
F10 0.00169 0.01156 -0.05204
F11 0.00083 -0.00143 0.00252
F12 0.03425 -0.09452 -0.14404
F13 -0.02654 0.00820 -0.02918
F14 -0.00841 -0.00639 0.00487
F15 0.00744 -0.00182 0.00822
F16 -0.00332 -0.00481 -0.01059
F17 0.00091 0.00245 0.01509
F18 -0.00013 -0.00080 -0.00246
F19 -0.00199 0.00025 -0.00006
F20 -0.00923 -0.00123 0.00466
F21 -0.00475 0.01596 0.00124
F22 -0.00287 -0.00097 0.00816
F23 -0.00079 0.00439 0.00074
F24 -0.00246 0.00242 -0.00733
F25 -0.00055 -0.00077 0.00552
F26 0.00152 -0.00082 -0.00321
F27 -0.00018 0.00101 0.00075
F28 0.00067 -0.00121 0.00459
F29 -0.00181 0.00800 -0.00043
F30 0.00105 0.00338 -0.00520
F31 -0.00094 0.00014 0.00319
F32 0.00349 0.00394 0.00036
F33 -0.00132 -0.00305 0.00464
F34 -0.04195 -0.02261 -0.04792
F35 -0.00028 -0.00150 0.00177
F36 -0.04550 0.02630 -0.11883
Na1 -0.00745 0.01120 0.00652
Na2 0.00010 -0.00112 -0.00465
Na3 -0.00125 -0.00098 0.00151
Na4 -0.00017 -0.00096 -0.02457
Si1 0.00743 -0.00194 -0.01632
Mn1 0.00096 0.00356 -0.01066
Se1 0.07243 0.05599 0.43485
Pt1 0.00600 -0.02545 -0.00034
Pt2 -0.00131 -0.00045 0.00766
Pb1 0.00214 0.00437 -0.01214
Pb2 0.01173 0.00683 0.01641
Pb3 0.00279 -0.00814 -0.06015
Pb4 0.00983 0.02065 0.00694

Pt1 moved by 0.01500 -0.00003 0.00004; energy -118109.160759
C1 -0.00230 -0.00245 -0.00253
F1 0.00102 0.00121 -0.00058
F2 0.00064 0.00074 -0.00121
F3 -0.00209 -0.00052 0.00114
F4 -0.00370 -0.00486 -0.00073
F5 0.00128 0.00035 0.00096
F6 0.23896 0.05476 -0.05324
F7 0.00040 0.00038 0.00002
F8 0.24734 0.04133 -0.07007
F9 -0.00581 -0.00196 -0.00288
F10 0.00490 0.00261 0.00066
F11 -0.00457 0.00337 0.00299
F12 0.00003 0.00059 0.00096
F13 0.00034 0.00036 0.00163
F14 -0.00234 -0.00122 0.00052
F15 0.00245 -0.00040 -0.00150
F16 0.00332 0.00107 0.00583
F17 -0.00314 0.00133 0.00051
F18 -0.00070 0.00047 -0.00092
F19 -0.00019 0.00189 0.00274
F20 0.00278 -0.00357 -0.00161
F21 0.07342 -0.06971 0.00009
F22 -0.00066 -0.00056 0.00067
F23 0.00000 0.00102 0.00030
F24 0.07352 0.01120 0.06112
F25 0.00078 0.00141 -0.00291
F26 -0.00237 0.00048 -0.00068
F27 -0.00415 -0.00193 -0.00101
F28 -0.00101 0.00006 -0.00028
F29 0.07266 -0.05181 0.00035
F30 -0.00005 0.00056 0.00085
F31 0.07447 0.00826 0.06225
F32 0.00043 0.00055 0.00102
F33 -0.00489 0.00247 -0.00157
F34 -0.00058 -0.00394 0.00232
F35 -0.00780 -0.00053 -0.00218
F36 0.00055 -0.00197 0.00144
Na1 0.00175 -0.00394 0.00125
Na2 -0.00302 0.00149 -0.00097
Na3 0.02750 -0.00279 0.00410
Na4 -0.00161 -0.00068 0.00089
Si1 0.00482 0.00691 0.00290
Mn1 0.01503 -0.00155 0.00441
Se1 -0.00766 0.00235 -0.00373
Pt1 -0.78039 -0.01494 0.01867
Pt2 0.00265 -0.00221 -0.00251
Pb1 -0.00424 0.00151 -0.02651
Pb2 -0.00425 0.02822 -0.00388
Pb3 0.00229 -0.00009 0.00070
Pb4 -0.00584 -0.00526 0.00019

Pt1 moved by -0.01500 0.00003 -0.00004; energy -118109.160757
C1 -0.00159 -0.00532 -0.00002
F1 -0.00123 -0.00096 0.00069
F2 -0.00189 -0.00008 0.00045
F3 0.00160 0.00090 -0.00145
F4 0.00199 0.00177 -0.00188
F5 0.00082 0.00083 0.00012
F6 -0.25885 -0.06189 0.06212
F7 -0.00009 0.00090 -0.00020
F8 -0.22681 -0.03505 0.06235
F9 0.00516 0.00173 0.00354
F10 -0.00135 -0.00094 -0.00156
F11 0.00422 -0.00323 -0.00240
F12 -0.00015 -0.00040 -0.00087
F13 -0.00010 0.00083 -0.00225
F14 0.00243 0.00124 0.00025
F15 -0.00305 0.00002 0.00161
F16 -0.00358 0.00120 -0.00324
F17 0.00103 0.00033 0.00066
F18 0.00000 -0.00039 0.00050
F19 0.00002 -0.00116 -0.00267
F20 -0.00005 0.00344 0.00219
F21 -0.07450 0.06865 -0.00059
F22 -0.00037 0.00005 0.00104
F23 -0.00025 0.00041 0.00009
F24 -0.07450 -0.01087 -0.06350
F25 0.00109 -0.00102 0.00128
F26 0.00247 -0.00018 0.00117
F27 0.00429 0.00163 0.00020
F28 0.00046 -0.00090 0.00029
F29 -0.07215 0.05293 -0.00035
F30 0.00020 0.00126 -0.00036
F31 -0.07515 -0.00789 -0.06147
F32 0.00024 0.00251 0.00005
F33 0.00619 -0.00142 -0.00164
F34 0.00130 0.00325 -0.00222
F35 0.00665 -0.00072 0.00138
F36 -0.00080 0.00096 -0.00241
Na1 -0.00192 0.00402 -0.00150
Na2 0.00284 -0.00230 -0.00094
Na3 -0.02778 0.00285 -0.00378
Na4 0.00144 0.00037 -0.00212
Si1 -0.00306 -0.00291 -0.00105
Mn1 -0.01447 0.00258 -0.00010
Se1 0.00431 -0.00385 0.00606
Pt1 0.78154 0.01396 -0.01590
Pt2 -0.00167 0.00067 0.00239
Pb1 0.00410 -0.00128 0.02619
Pb2 0.00616 -0.02962 0.00261
Pb3 -0.00123 0.00007 -0.00041
Pb4 0.00605 0.00307 -0.00237

Pt1 moved by 0.00539 0.01400 0.00001; energy -118109.160142
C1 -0.00202 -0.00001 -0.00264
F1 0.00039 0.00232 0.00123
F2 -0.00123 -0.00969 -0.00385
F3 -0.00310 0.00148 0.00420
F4 -0.00111 -0.00314 0.00016
F5 0.00131 0.00003 0.00095
F6 0.13602 0.08799 -0.03556
F7 0.00037 -0.00019 0.00004
F8 0.13368 0.07898 -0.04213
F9 -0.00746 -0.00162 -0.00365
F10 0.00149 -0.00002 -0.00325
F11 0.00050 0.00460 -0.00180
F12 0.00042 -0.00281 -0.00235
F13 -0.00022 -0.00735 0.00006
F14 -0.00121 0.00069 0.00066
F15 0.00141 -0.00025 0.00489
F16 0.00052 0.00259 0.01028
F17 0.00426 -0.00370 0.00184
F18 0.00020 0.00150 0.00153
F19 0.00115 0.00296 0.00250
F20 -0.00173 -0.00743 -0.00125
F21 -0.03639 0.26348 -0.00706
F22 -0.00004 -0.00650 0.00074
F23 0.00007 0.00026 -0.00041
F24 0.03543 0.06131 0.04317
F25 0.00182 0.00186 -0.00543
F26 -0.00174 0.00204 -0.00020
F27 -0.00104 -0.00416 0.00011
F28 -0.00063 -0.00355 -0.00056
F29 -0.02852 0.22295 -0.00003
F30 -0.00019 -0.00009 0.00127
F31 0.03459 0.06129 0.04468
F32 0.00014 -0.00022 0.00082
F33 0.00196 0.00159 -0.00597
F34 -0.00714 -0.01372 0.00340
F35 -0.00522 0.00379 -0.00060
F36 -0.00168 0.00203 -0.00482
Na1 -0.00656 0.00696 -0.00514
Na2 0.00005 0.00377 0.00973
Na3 0.01214 -0.00771 0.00355
Na4 0.00028 0.01335 -0.00574
Si1 0.00110 0.02100 0.00304
Mn1 0.00628 -0.00236 0.01139
Se1 0.01044 0.01896 0.01919
Pt1 -0.29609 -0.80926 0.00644
Pt2 0.00047 -0.00546 -0.00438
Pb1 0.00018 -0.00850 -0.01972
Pb2 0.02310 0.03995 -0.01698
Pb3 -0.00156 0.00247 -0.00162
Pb4 -0.00487 -0.01242 -0.00072

Pt1 moved by -0.00539 -0.01400 -0.00001; energy -118109.160157
C1 -0.00189 -0.00777 0.00010
F1 -0.00061 -0.00209 -0.00112
F2 0.00002 0.01039 0.00309
F3 0.00260 -0.00110 -0.00451
F4 -0.00055 0.00007 -0.00277
F5 0.00078 0.00115 0.00013
F6 -0.14410 -0.08896 0.03907
F7 -0.00006 0.00147 -0.00022
F8 -0.12520 -0.07850 0.03970
F9 0.00674 0.00139 0.00430
F10 0.00199 0.00165 0.00233
F11 -0.00085 -0.00446 0.00243
F12 -0.00055 0.00298 0.00243
F13 0.00041 0.00854 -0.00075
F14 0.00132 -0.00065 0.00011
F15 -0.00204 -0.00010 -0.00482
F16 -0.00077 -0.00032 -0.00765
F17 -0.00633 0.00534 -0.00064
F18 -0.00091 -0.00142 -0.00196
F19 -0.00132 -0.00224 -0.00245
F20 0.00452 0.00730 0.00182
F21 0.04304 -0.28333 0.00693
F22 -0.00098 0.00599 0.00099
F23 -0.00032 0.00118 0.00078
F24 -0.03674 -0.06016 -0.04435
F25 0.00004 -0.00147 0.00382
F26 0.00181 -0.00174 0.00065
F27 0.00125 0.00385 -0.00091
F28 0.00008 0.00273 0.00058
F29 0.02325 -0.20580 -0.00059
F30 0.00034 0.00191 -0.00079
F31 -0.03455 -0.06168 -0.04451
F32 0.00053 0.00328 0.00025
F33 -0.00074 -0.00050 0.00282
F34 0.00784 0.01295 -0.00325
F35 0.00416 -0.00503 -0.00017
F36 0.00143 -0.00303 0.00386
Na1 0.00642 -0.00691 0.00495
Na2 -0.00025 -0.00453 -0.01158
Na3 -0.01245 0.00778 -0.00323
Na4 -0.00039 -0.01368 0.00447
Si1 0.00049 -0.01704 -0.00124
Mn1 -0.00565 0.00336 -0.00716
Se1 -0.01361 -0.02050 -0.01676
Pt1 0.29507 0.81037 -0.00406
Pt2 0.00052 0.00390 0.00429
Pb1 -0.00032 0.00884 0.01949
Pb2 -0.02119 -0.04108 0.01566
Pb3 0.00263 -0.00250 0.00187
Pb4 0.00510 0.01020 -0.00147

Pt1 moved by 0.00404 0.00022 0.01444; energy -118109.160381
C1 -0.00196 -0.00512 0.00403
F1 -0.00003 -0.00252 -0.00860
F2 -0.00072 0.00154 0.00109
F3 0.00036 -0.00117 -0.00199
F4 0.00036 0.00055 0.00095
F5 0.00026 0.00078 -0.00110
F6 0.00775 -0.00335 0.06287
F7 0.00040 0.00082 -0.00107
F8 0.00274 -0.00307 0.05863
F9 -0.00466 -0.00398 0.00219
F10 0.00151 -0.00381 -0.00118
F11 0.00626 -0.00284 -0.00028
F12 0.00036 -0.00223 -0.00272
F13 0.00287 -0.00231 0.00442
F14 0.00594 -0.00226 -0.00553
F15 -0.00269 0.00569 -0.00457
F16 0.00351 0.00654 0.00070
F17 -0.00123 0.00160 0.00176
F18 -0.00290 0.00124 -0.00255
F19 0.00136 -0.00124 -0.00313
F20 0.00096 0.00093 0.00246
F21 0.01922 -0.01979 0.05611
F22 -0.00048 -0.00085 0.00233
F23 0.00000 0.00278 -0.00397
F24 0.08410 0.03286 0.25112
F25 0.00282 0.00303 -0.00991
F26 -0.00415 0.00308 -0.00453
F27 -0.00024 -0.00008 0.00246
F28 -0.00073 -0.00210 -0.00005
F29 0.01986 -0.01561 0.05842
F30 0.00061 0.00168 -0.00165
F31 0.08207 0.02825 0.29729
F32 0.00028 0.00213 -0.00066
F33 0.00019 0.00043 0.00205
F34 -0.00295 -0.00400 -0.00004
F35 -0.00395 -0.00402 -0.00062
F36 -0.00016 -0.00338 -0.00438
Na1 0.00106 -0.00333 -0.00178
Na2 -0.00184 0.01265 0.00618
Na3 0.00463 0.00114 -0.00647
Na4 -0.00011 -0.00368 -0.00268
Si1 0.00194 -0.00041 -0.00646
Mn1 0.00128 0.00855 0.00287
Se1 -0.00067 0.02186 0.00020
Pt1 -0.19126 -0.01974 -0.81026
Pt2 0.00269 -0.00195 0.01314
Pb1 -0.02619 -0.00980 0.02007
Pb2 -0.00338 -0.00532 -0.01118
Pb3 0.00443 -0.00297 0.00809
Pb4 -0.00952 -0.00721 0.03791

Pt1 moved by -0.00404 -0.00022 -0.01444; energy -118109.160358
C1 -0.00194 -0.00268 -0.00658
F1 -0.00024 0.00276 0.00873
F2 -0.00053 -0.00089 -0.00185
F3 -0.00087 0.00156 0.00171
F4 -0.00205 -0.00363 -0.00357
F5 0.00183 0.00041 0.00218
F6 -0.00669 0.00365 -0.06316
F7 -0.00010 0.00046 0.00089
F8 -0.00247 0.00263 -0.05762
F9 0.00397 0.00376 -0.00155
F10 0.00204 0.00547 0.00029
F11 -0.00656 0.00295 0.00089
F12 -0.00048 0.00240 0.00279
F13 -0.00262 0.00350 -0.00503
F14 -0.00581 0.00224 0.00628
F15 0.00206 -0.00605 0.00462
F16 -0.00376 -0.00427 0.00201
F17 -0.00088 0.00005 -0.00058
F18 0.00220 -0.00114 0.00216
F19 -0.00148 0.00195 0.00318
F20 0.00177 -0.00107 -0.00187
F21 -0.01973 0.02084 -0.05703
F22 -0.00056 0.00034 -0.00062
F23 -0.00025 -0.00133 0.00434
F24 -0.09364 -0.03641 -0.27826
F25 -0.00092 -0.00260 0.00820
F26 0.00420 -0.00278 0.00501
F27 0.00041 -0.00022 -0.00325
F28 0.00018 0.00130 0.00006
F29 -0.01981 0.01538 -0.05817
F30 -0.00047 0.00014 0.00215
F31 -0.07592 -0.02449 -0.26987
F32 0.00039 0.00094 0.00172
F33 0.00104 0.00065 -0.00530
F34 0.00367 0.00332 0.00015
F35 0.00286 0.00273 -0.00020
F36 -0.00007 0.00233 0.00344
Na1 -0.00126 0.00341 0.00155
Na2 0.00168 -0.01344 -0.00797
Na3 -0.00489 -0.00110 0.00678
Na4 -0.00008 0.00333 0.00145
Si1 -0.00019 0.00440 0.00829
Mn1 -0.00073 -0.00750 0.00149
Se1 -0.00273 -0.02330 0.00201
Pt1 0.19350 0.01777 0.81137
Pt2 -0.00167 0.00033 -0.01331
Pb1 0.02611 0.01013 -0.02011
Pb2 0.00526 0.00399 0.00999
Pb3 -0.00335 0.00295 -0.00778
Pb4 0.00957 0.00486 -0.04007

Pt2 moved by 0.01500 -0.00003 0.00004; energy -118109.160989
C1 0.00255 0.00244 -0.00644
F1 0.09620 -0.04607 -0.07141
F2 -0.00153 -0.00007 -0.00116
F3 0.08011 -0.04355 -0.06307
F4 -0.00151 -0.00209 -0.00172
F5 0.00094 -0.00034 0.00140
F6 -0.00020 0.00035 -0.00178
F7 -0.00124 0.00027 0.00076
F8 -0.00160 -0.00078 0.00188
F9 -0.00172 0.00006 0.00061
F10 0.00097 0.00073 -0.00033
F11 -0.00086 0.00067 -0.00279
F12 -0.00003 0.00108 0.00003
F13 0.00035 0.00254 -0.00043
F14 -0.00297 0.00004 0.00079
F15 0.00155 -0.00053 0.00083
F16 -0.01349 0.00169 0.00223
F17 -0.00099 0.00076 0.00032
F18 0.25118 0.10096 0.06329
F19 0.17494 0.06754 0.04256
F20 0.00099 0.00011 0.00030
F21 -0.00022 0.00061 -0.00029
F22 -0.00043 -0.00035 0.00048
F23 0.05781 -0.02105 0.01760
F24 -0.00153 0.00207 -0.00139
F25 -0.00354 0.00051 -0.00034
F26 0.05608 -0.02207 0.01940
F27 0.00000 -0.00001 -0.00088
F28 -0.00046 0.00004 -0.00013
F29 -0.00137 0.00029 -0.00092
F30 -0.00187 -0.00219 0.00314
F31 0.00101 0.00091 0.00110
F32 -0.00052 -0.00085 0.00122
F33 0.00115 0.00039 -0.00051
F34 0.00029 0.00086 0.00003
F35 -0.00093 -0.00093 -0.00061
F36 -0.00100 0.00070 -0.00163
Na1 -0.00441 0.00498 0.00883
Na2 -0.00271 0.00222 -0.00541
Na3 -0.00149 0.00111 0.00030
Na4 -0.00017 -0.00034 -0.00061
Si1 0.00155 0.00263 0.00235
Mn1 0.00483 -0.00100 0.00405
Se1 -0.00043 -0.00432 0.00272
Pt1 0.00195 -0.00179 0.00258
Pt2 -0.75167 -0.03654 -0.00835
Pb1 -0.01138 0.00730 0.01149
Pb2 0.01058 -0.00520 -0.00863
Pb3 0.00145 -0.00060 0.00000
Pb4 0.06379 -0.01316 -0.01150

Pt2 moved by -0.01500 0.00003 -0.00004; energy -118109.161008
C1 -0.00644 -0.01024 0.00394
F1 -0.09554 0.04379 0.06777
F2 0.00028 0.00069 0.00040
F3 -0.08008 0.04535 0.06478
F4 -0.00017 -0.00096 -0.00089
F5 0.00114 0.00151 -0.00033
F6 0.00070 -0.00028 0.00189
F7 0.00155 0.00100 -0.00095
F8 0.00229 0.00050 -0.00119
F9 0.00109 -0.00027 0.00007
F10 0.00258 0.00093 -0.00058
F11 0.00052 -0.00052 0.00344
F12 -0.00010 -0.00091 0.00005
F13 -0.00010 -0.00133 -0.00018
F14 0.00306 -0.00004 -0.00003
F15 -0.00218 0.00015 -0.00073
F16 0.01351 0.00053 0.00037
F17 -0.00110 0.00087 0.00086
F18 -0.23227 -0.09081 -0.05687
F19 -0.18987 -0.07593 -0.04835
F20 0.00174 -0.00025 0.00029
F21 -0.00001 -0.00066 -0.00019
F22 -0.00060 -0.00015 0.00124
F23 -0.05758 0.02215 -0.01681
F24 0.00022 -0.00147 0.00102
F25 0.00541 -0.00009 -0.00128
F26 -0.05653 0.02277 -0.01937
F27 0.00016 -0.00030 0.00011
F28 -0.00009 -0.00087 0.00015
F29 0.00132 -0.00020 0.00099
F30 0.00202 0.00403 -0.00267
F31 -0.00075 -0.00061 -0.00117
F32 0.00119 0.00391 -0.00017
F33 0.00008 0.00069 -0.00268
F34 0.00042 -0.00157 0.00007
F35 -0.00011 -0.00032 -0.00018
F36 0.00075 -0.00169 0.00067
Na1 0.00427 -0.00491 -0.00905
Na2 0.00253 -0.00304 0.00350
Na3 0.00123 -0.00107 0.00004
Na4 -0.00001 0.00006 -0.00063
Si1 0.00017 0.00136 -0.00054
Mn1 -0.00430 0.00201 0.00018
Se1 -0.00289 0.00281 -0.00038
Pt1 -0.00235 -0.00008 -0.00085
Pt2 0.74595 0.03507 0.00895
Pb1 0.01128 -0.00702 -0.01162
Pb2 -0.00868 0.00395 0.00745
Pb3 -0.00039 0.00060 0.00027
Pb4 -0.06330 0.01093 0.00919

Pt2 moved by 0.00539 0.01400 0.00001; energy -118109.160397
C1 0.00575 0.01490 -0.00265
F1 -0.01050 0.09367 0.05316
F2 -0.00005 -0.00299 -0.00192
F3 -0.00247 0.09321 0.06012
F4 -0.00350 -0.00607 -0.00320
F5 -0.00142 -0.00276 -0.00039
F6 0.00109 0.00077 -0.00164
F7 -0.00006 -0.00206 -0.00022
F8 -0.00052 0.00254 0.00119
F9 -0.00229 0.00138 -0.00066
F10 -0.00235 -0.00335 0.00016
F11 -0.00034 0.00483 -0.00082
F12 0.00285 -0.00739 -0.00434
F13 0.00218 -0.00335 0.00002
F14 -0.00523 -0.00360 0.00052
F15 0.00467 -0.00382 0.00058
F16 -0.00534 0.00869 0.00454
F17 -0.00126 -0.00070 0.00101
F18 0.16837 0.13045 0.05051
F19 0.11572 0.10398 0.03521
F20 0.00153 -0.00286 -0.00033
F21 -0.00045 0.00006 -0.00056
F22 -0.00065 -0.00368 0.00294
F23 0.00490 0.17458 -0.10329
F24 0.00152 0.00115 0.00093
F25 -0.00056 0.00357 -0.00361
F26 0.00248 0.17643 -0.10164
F27 -0.00006 -0.00416 0.00157
F28 0.00071 0.00122 0.00074
F29 0.00049 0.00406 -0.00151
F30 -0.00251 -0.00326 0.00362
F31 0.00068 0.00113 -0.00154
F32 -0.00168 -0.00704 0.00012
F33 0.00089 0.00245 -0.00460
F34 -0.00076 -0.00402 -0.00068
F35 -0.00065 0.00227 -0.00034
F36 0.00307 -0.00564 0.00245
Na1 0.00279 0.00349 0.01198
Na2 0.00227 -0.00769 -0.00839
Na3 0.00137 -0.00091 -0.00808
Na4 -0.00018 0.00138 -0.00012
Si1 0.00141 0.01307 0.00056
Mn1 0.00071 -0.00679 0.00517
Se1 -0.00347 0.01869 0.00180
Pt1 -0.00077 -0.00540 0.00078
Pt2 -0.30413 -0.77042 -0.00169
Pb1 0.00446 0.01306 0.02051
Pb2 -0.00728 -0.00103 0.00727
Pb3 -0.00199 0.01146 -0.00188
Pb4 0.03054 -0.02345 -0.01338

Pt2 moved by -0.00539 -0.01400 -0.00001; energy -118109.160412
C1 -0.00959 -0.02274 0.00008
F1 0.01175 -0.09364 -0.05501
F2 -0.00120 0.00360 0.00115
F3 0.00046 -0.09174 -0.05736
F4 0.00185 0.00304 0.00060
F5 0.00349 0.00394 0.00147
F6 -0.00059 -0.00072 0.00181
F7 0.00034 0.00337 0.00006
F8 0.00120 -0.00281 -0.00050
F9 0.00165 -0.00159 0.00132
F10 0.00591 0.00499 -0.00108
F11 0.00001 -0.00471 0.00144
F12 -0.00293 0.00745 0.00435
F13 -0.00192 0.00456 -0.00065
F14 0.00534 0.00354 0.00020
F15 -0.00532 0.00345 -0.00047
F16 0.00519 -0.00640 -0.00187
F17 -0.00083 0.00234 0.00017
F18 -0.15698 -0.12721 -0.04693
F19 -0.12735 -0.10811 -0.03932
F20 0.00120 0.00272 0.00092
F21 0.00023 -0.00013 0.00008
F22 -0.00038 0.00319 -0.00124
F23 -0.00709 -0.16515 0.09494
F24 -0.00279 -0.00058 -0.00124
F25 0.00243 -0.00315 0.00196
F26 -0.00015 -0.18398 0.11101
F27 0.00022 0.00383 -0.00235
F28 -0.00126 -0.00204 -0.00073
F29 -0.00054 -0.00395 0.00158
F30 0.00263 0.00508 -0.00313
F31 -0.00043 -0.00084 0.00149
F32 0.00235 0.01016 0.00095
F33 0.00033 -0.00136 0.00140
F34 0.00148 0.00332 0.00077
F35 -0.00038 -0.00354 -0.00045
F36 -0.00333 0.00464 -0.00340
Na1 -0.00291 -0.00346 -0.01212
Na2 -0.00245 0.00688 0.00647
Na3 -0.00162 0.00095 0.00840
Na4 0.00000 -0.00167 -0.00112
Si1 0.00031 -0.00909 0.00127
Mn1 -0.00018 0.00780 -0.00089
Se1 0.00009 -0.02009 0.00063
Pt1 0.00039 0.00354 0.00089
Pt2 0.30407 0.76956 0.00047
Pb1 -0.00463 -0.01276 -0.02078
Pb2 0.00918 -0.00031 -0.00852
Pb3 0.00306 -0.01150 0.00213
Pb4 -0.03030 0.02135 0.01115

Pt2 moved by 0.00404 0.00022 0.01444; energy -118109.160209
C1 -0.00208 -0.00181 -0.01339
F1 -0.04015 0.06439 0.15106
F2 0.00052 -0.00290 -0.00450
F3 -0.02519 0.07665 0.15712
F4 -0.00312 -0.00491 -0.00651
F5 0.00349 0.00100 0.00406
F6 0.00195 0.00166 -0.00634
F7 -0.00075 0.00080 0.00179
F8 0.00520 0.00148 -0.00246
F9 -0.00267 0.00134 -0.00467
F10 0.00113 0.00053 0.00085
F11 -0.00854 0.00105 -0.00733
F12 -0.00054 -0.00027 0.00350
F13 0.00140 -0.00407 0.00028
F14 -0.00241 0.00113 0.00301
F15 0.00041 -0.00260 -0.00112
F16 0.00011 0.00649 0.00721
F17 -0.00063 0.00056 -0.00287
F18 0.11863 0.05880 0.09520
F19 0.08426 0.04258 0.08081
F20 0.00214 -0.00203 -0.00313
F21 -0.00024 0.00116 -0.00132
F22 -0.00006 0.00215 -0.00420
F23 0.02611 -0.10451 0.14875
F24 -0.00506 0.00099 -0.00281
F25 0.00037 -0.00009 -0.00348
F26 0.03121 -0.12390 0.16411
F27 0.00019 0.00186 -0.00416
F28 -0.00136 -0.00031 -0.00222
F29 0.00069 0.00292 -0.00330
F30 -0.00151 -0.00178 0.00498
F31 0.00038 -0.00100 -0.00789
F32 0.00045 0.00110 0.00231
F33 0.00206 0.00025 -0.01347
F34 -0.00068 -0.00261 0.00108
F35 -0.00142 -0.00077 -0.00326
F36 0.00003 -0.00141 0.00537
Na1 0.00681 0.00983 0.01156
Na2 -0.00498 -0.00402 0.01618
Na3 -0.00180 -0.00440 0.01300
Na4 0.00011 0.00024 0.00245
Si1 -0.00011 0.00247 0.01603
Mn1 0.00829 -0.00228 0.02013
Se1 -0.00043 0.00413 -0.00644
Pt1 -0.00201 -0.00480 0.01525
Pt2 -0.20860 -0.02177 -0.82856
Pb1 0.00963 0.01789 0.01987
Pb2 -0.01628 0.00695 0.01546
Pb3 0.00125 -0.00347 -0.00035
Pb4 0.02382 -0.01466 -0.02766

Pt2 moved by -0.00404 -0.00022 -0.01444; energy -118109.160220
C1 -0.00182 -0.00598 0.01085
F1 0.04517 -0.06978 -0.15717
F2 -0.00180 0.00352 0.00373
F3 0.02003 -0.06921 -0.14882
F4 0.00147 0.00189 0.00391
F5 -0.00140 0.00018 -0.00299
F6 -0.00146 -0.00159 0.00648
F7 0.00107 0.00048 -0.00198
F8 -0.00451 -0.00177 0.00315
F9 0.00207 -0.00156 0.00535
F10 0.00241 0.00112 -0.00176
F11 0.00832 -0.00091 0.00807
F12 0.00042 0.00044 -0.00343
F13 -0.00114 0.00528 -0.00087
F14 0.00252 -0.00115 -0.00228
F15 -0.00109 0.00224 0.00121
F16 -0.00031 -0.00422 -0.00459
F17 -0.00146 0.00107 0.00404
F18 -0.11322 -0.05572 -0.09535
F19 -0.09004 -0.04512 -0.08157
F20 0.00058 0.00191 0.00373
F21 0.00002 -0.00120 0.00084
F22 -0.00097 -0.00266 0.00591
F23 -0.02676 0.11518 -0.15430
F24 0.00373 -0.00037 0.00245
F25 0.00153 0.00051 0.00183
F26 -0.03048 0.11449 -0.15730
F27 -0.00003 -0.00217 0.00339
F28 0.00082 -0.00054 0.00224
F29 -0.00078 -0.00282 0.00336
F30 0.00165 0.00360 -0.00449
F31 -0.00014 0.00130 0.00783
F32 0.00022 0.00197 -0.00125
F33 -0.00080 0.00080 0.01020
F34 0.00139 0.00191 -0.00098
F35 0.00039 -0.00049 0.00246
F36 -0.00027 0.00042 -0.00632
Na1 -0.00692 -0.00963 -0.01170
Na2 0.00489 0.00328 -0.01820
Na3 0.00152 0.00434 -0.01262
Na4 -0.00029 -0.00052 -0.00370
Si1 0.00184 0.00150 -0.01423
Mn1 -0.00788 0.00334 -0.01584
Se1 -0.00291 -0.00564 0.00876
Pt1 0.00167 0.00290 -0.01353
Pt2 0.20800 0.01949 0.82621
Pb1 -0.00971 -0.01777 -0.02007
Pb2 0.01826 -0.00822 -0.01675
Pb3 -0.00018 0.00343 0.00066
Pb4 -0.02360 0.01245 0.02538

Pb1 moved by 0.01500 -0.00003 0.00004; energy -118109.166172
C1 -0.00861 -0.01050 -0.00226
F1 0.00441 -0.00506 -0.00762
F2 -0.00077 -0.00135 -0.00168
F3 0.00243 -0.00349 -0.00597
F4 0.00520 -0.00072 -0.00242
F5 0.00383 0.00089 0.00231
F6 0.00705 -0.00009 0.00322
F7 0.00091 0.00172 -0.00041
F8 -0.00115 -0.00075 0.00068
F9 -0.00421 0.00056 -0.00057
F10 0.00047 0.00013 0.00115
F11 0.00776 -0.00113 0.00072
F12 -0.00031 0.00009 0.00030
F13 -0.00004 0.00083 -0.00030
F14 0.00175 -0.00507 -0.00065
F15 -0.00746 0.00602 -0.00489
F16 0.00071 0.00270 0.00312
F17 -0.00707 0.00018 -0.00015
F18 -0.00058 0.00143 0.00027
F19 0.00592 0.00163 0.00084
F20 0.00537 -0.00264 -0.00253
F21 -0.00056 0.00020 0.00248
F22 -0.00160 -0.00530 0.00121
F23 0.00069 -0.00080 0.00080
F24 0.00120 0.00129 0.00984
F25 -0.00115 0.00206 0.00105
F26 0.00045 -0.00006 -0.00070
F27 -0.00059 -0.00024 -0.00483
F28 0.00038 0.00563 0.00023
F29 0.00046 -0.00248 0.00072
F30 0.00098 0.00213 -0.00014
F31 0.00090 -0.00191 0.01254
F32 0.00219 0.00470 0.00105
F33 0.00129 0.00170 -0.00487
F34 0.00043 -0.00045 -0.00011
F35 -0.00417 0.01340 -0.00472
F36 -0.00241 -0.00071 0.00124
Na1 -0.00024 0.00052 0.00067
Na2 0.00029 0.00715 -0.00227
Na3 -0.00020 -0.00073 0.00447
Na4 0.00056 -0.00589 -0.00423
Si1 0.00715 0.01876 0.01895
Mn1 0.00131 -0.02441 0.00590
Se1 -0.00011 -0.00094 -0.00145
Pt1 -0.00455 0.00089 -0.02519
Pt2 -0.01096 0.00847 0.01304
Pb1 -0.05870 -0.00885 0.00106
Pb2 0.00099 0.00164 0.00082
Pb3 0.03875 0.00956 0.00492
Pb4 0.01162 -0.01063 -0.01566

Pb1 moved by -0.01500 0.00003 -0.00004; energy -118109.166169
C1 0.00467 0.00282 -0.00029
F1 -0.00421 0.00545 0.00782
F2 -0.00048 0.00195 0.00091
F3 -0.00290 0.00383 0.00562
F4 -0.00732 -0.00295 -0.00058
F5 -0.00174 0.00028 -0.00122
F6 -0.00641 0.00021 -0.00333
F7 -0.00057 -0.00045 0.00021
F8 0.00192 0.00051 0.00000
F9 0.00348 -0.00077 0.00123
F10 0.00306 0.00153 -0.00207
F11 -0.00839 0.00161 -0.00026
F12 0.00018 0.00009 -0.00024
F13 0.00028 0.00040 -0.00032
F14 -0.00338 0.00474 0.00214
F15 0.00785 -0.00708 0.00495
F16 -0.00099 -0.00047 -0.00054
F17 0.00491 0.00147 0.00135
F18 -0.00007 -0.00134 -0.00069
F19 -0.00614 -0.00079 -0.00059
F20 -0.00265 0.00250 0.00312
F21 0.00036 -0.00027 -0.00293
F22 0.00055 0.00480 0.00051
F23 -0.00093 0.00225 -0.00041
F24 -0.00244 -0.00068 -0.01014
F25 0.00298 -0.00170 -0.00265
F26 -0.00037 0.00038 0.00115
F27 0.00073 -0.00008 0.00406
F28 -0.00095 -0.00643 -0.00022
F29 -0.00048 0.00259 -0.00067
F30 -0.00083 -0.00033 0.00064
F31 -0.00022 0.00232 -0.01258
F32 -0.00152 -0.00170 0.00002
F33 -0.00010 -0.00061 0.00168
F34 0.00029 -0.00024 0.00020
F35 0.00293 -0.01487 0.00393
F36 0.00216 -0.00025 -0.00227
Na1 0.00006 -0.00048 -0.00089
Na2 -0.00053 -0.00791 0.00036
Na3 -0.00001 0.00077 -0.00418
Na4 -0.00078 0.00557 0.00294
Si1 -0.00536 -0.01477 -0.01715
Mn1 -0.00024 0.02564 -0.00158
Se1 -0.00321 -0.00061 0.00387
Pt1 0.00378 -0.00282 0.02670
Pt2 0.01170 -0.01005 -0.01312
Pb1 0.05948 0.01021 -0.00149
Pb2 0.00087 -0.00296 -0.00203
Pb3 -0.03771 -0.00989 -0.00463
Pb4 -0.01133 0.00862 0.01363

Pb1 moved by 0.00539 0.01400 0.00001; energy -118109.165926
C1 -0.00940 0.00788 -0.01551
F1 0.00363 0.00023 -0.00605
F2 -0.00094 -0.00406 -0.00346
F3 0.00247 -0.00423 -0.00592
F4 0.00396 0.00206 -0.00383
F5 0.00493 -0.00180 0.00620
F6 0.00271 0.00543 -0.00305
F7 0.00274 -0.00172 0.00062
F8 -0.00009 -0.00077 0.00108
F9 0.00533 -0.00344 0.00271
F10 0.00083 0.00148 0.00075
F11 0.01541 0.01365 0.00060
F12 -0.00043 0.00023 0.00238
F13 0.00039 -0.00113 0.00030
F14 0.00031 0.00988 0.00251
F15 0.00210 0.00939 0.00044
F16 0.00060 0.00056 0.00136
F17 -0.00714 -0.00254 -0.00285
F18 -0.00403 -0.00138 -0.00123
F19 0.00016 0.00351 -0.00015
F20 0.00440 -0.00667 -0.00595
F21 -0.00018 0.00478 -0.00100
F22 -0.00202 -0.01127 0.00080
F23 -0.00064 -0.00334 -0.00063
F24 0.00072 0.00209 0.00576
F25 0.00344 -0.00069 -0.00288
F26 0.00004 0.00188 -0.00130
F27 -0.00111 0.00164 -0.00801
F28 0.00003 -0.00850 -0.00031
F29 -0.00124 0.00040 0.00159
F30 -0.00053 -0.00186 0.00524
F31 0.00134 0.00485 0.00848
F32 0.00085 -0.00152 0.00179
F33 0.00175 -0.00064 0.00075
F34 0.00045 -0.00254 0.00118
F35 0.00161 0.00609 0.00033
F36 -0.00020 0.00091 0.00374
Na1 0.00087 0.00339 -0.00042
Na2 0.00552 0.01143 -0.00275
Na3 -0.00056 -0.00444 0.00117
Na4 -0.00332 0.00363 0.00345
Si1 0.01196 0.03034 0.03180
Mn1 -0.02965 0.01500 -0.00759
Se1 -0.00154 -0.00121 -0.00375
Pt1 -0.00046 -0.00954 -0.01841
Pt2 0.00306 0.01289 0.02003
Pb1 -0.02984 -0.08697 -0.00021
Pb2 -0.00126 0.00860 -0.00029
Pb3 0.01236 0.01039 -0.00568
Pb4 0.00060 -0.01234 -0.00385

Pb1 moved by -0.00539 -0.01400 -0.00001; energy -118109.165924
C1 0.00571 -0.01552 0.01314
F1 -0.00343 0.00030 0.00631
F2 -0.00030 0.00467 0.00272
F3 -0.00296 0.00456 0.00558
F4 -0.00665 -0.00618 0.00037
F5 -0.00294 0.00295 -0.00522
F6 -0.00216 -0.00532 0.00309
F7 -0.00246 0.00298 -0.00081
F8 0.00082 0.00054 -0.00040
F9 -0.00597 0.00325 -0.00203
F10 0.00270 0.00016 -0.00166
F11 -0.01580 -0.01200 -0.00039
F12 0.00031 -0.00007 -0.00230
F13 -0.00013 0.00232 -0.00089
F14 -0.00081 -0.00996 -0.00150
F15 -0.00215 -0.01012 -0.00031
F16 -0.00085 0.00173 0.00127
F17 0.00513 0.00417 0.00402
F18 0.00333 0.00148 0.00081
F19 -0.00037 -0.00261 0.00041
F20 -0.00171 0.00657 0.00660
F21 -0.00004 -0.00482 0.00051
F22 0.00102 0.01078 0.00092
F23 0.00038 0.00478 0.00095
F24 -0.00198 -0.00150 -0.00609
F25 -0.00155 0.00110 0.00124
F26 0.00002 -0.00154 0.00174
F27 0.00129 -0.00198 0.00730
F28 -0.00056 0.00768 0.00033
F29 0.00119 -0.00024 -0.00151
F30 0.00065 0.00365 -0.00477
F31 -0.00082 -0.00435 -0.00859
F32 -0.00021 0.00445 -0.00070
F33 -0.00051 0.00173 -0.00393
F34 0.00024 0.00181 -0.00107
F35 -0.00268 -0.00724 -0.00113
F36 -0.00004 -0.00192 -0.00468
Na1 -0.00105 -0.00334 0.00019
Na2 -0.00557 -0.01209 0.00082
Na3 0.00032 0.00449 -0.00084
Na4 0.00318 -0.00387 -0.00467
Si1 -0.01043 -0.02656 -0.03032
Mn1 0.02984 -0.01400 0.01173
Se1 -0.00178 -0.00023 0.00605
Pt1 -0.00010 0.00747 0.02005
Pt2 -0.00212 -0.01444 -0.01990
Pb1 0.03081 0.08654 0.00092
Pb2 0.00313 -0.00994 -0.00098
Pb3 -0.01166 -0.01036 0.00600
Pb4 -0.00030 0.01006 0.00160

Pb1 moved by 0.00404 0.00022 0.01444; energy -118109.166036
C1 -0.00446 -0.02552 -0.00042
F1 0.00268 -0.00411 -0.00199
F2 -0.00127 -0.00177 -0.00256
F3 0.00302 -0.00422 -0.00815
F4 0.00419 0.00317 0.00581
F5 0.00269 0.00341 0.00179
F6 0.01408 0.00223 0.01531
F7 -0.00198 0.00423 0.00094
F8 0.00975 0.00426 -0.00453
F9 -0.00201 0.00141 -0.00004
F10 0.00430 0.00171 -0.00288
F11 0.00133 -0.00640 0.00741
F12 0.00075 -0.00063 -0.00170
F13 -0.00048 0.00173 -0.00320
F14 0.00337 0.00214 0.00850
F15 -0.00193 0.00213 0.00761
F16 -0.00116 -0.00139 -0.00415
F17 -0.00606 -0.00086 0.00218
F18 -0.00509 -0.00209 -0.00277
F19 -0.00141 -0.00256 0.00066
F20 0.00266 -0.00480 -0.00291
F21 0.00099 -0.00129 -0.00239
F22 -0.00198 -0.00537 0.00290
F23 0.00023 -0.00112 0.00203
F24 -0.00063 0.00027 -0.00693
F25 -0.00051 -0.00022 0.00594
F26 -0.00077 0.00011 -0.00450
F27 -0.00192 -0.00235 -0.00454
F28 0.00068 0.00442 0.00156
F29 0.00106 0.00323 -0.00164
F30 0.00167 0.00460 -0.00272
F31 -0.00138 -0.00061 0.00342
F32 0.00231 0.01097 0.00295
F33 -0.00032 0.00285 -0.00210
F34 0.00032 0.00081 -0.00207
F35 -0.00312 0.01009 0.00252
F36 -0.00212 0.00183 -0.00427
Na1 0.00064 -0.00037 0.00398
Na2 -0.00046 0.00030 -0.00706
Na3 0.00320 -0.00158 0.00836
Na4 -0.00262 0.00229 -0.00178
Si1 0.01085 0.02176 0.01498
Mn1 0.00498 -0.01933 -0.00625
Se1 -0.00226 -0.00234 0.01272
Pt1 -0.02652 -0.01094 0.02100
Pt2 0.00872 0.01904 0.02035
Pb1 -0.01454 -0.00506 -0.07547
Pb2 -0.00151 -0.00193 0.00994
Pb3 0.00780 -0.00408 -0.01087
Pb4 -0.00576 0.00197 0.00501

Pb1 moved by -0.00404 -0.00022 -0.01444; energy -118109.166029
C1 0.00048 0.01750 -0.00231
F1 -0.00259 0.00455 0.00226
F2 0.00003 0.00238 0.00177
F3 -0.00351 0.00455 0.00782
F4 -0.00645 -0.00696 -0.00887
F5 -0.00055 -0.00222 -0.00063
F6 -0.01380 -0.00192 -0.01720
F7 0.00227 -0.00291 -0.00109
F8 -0.00916 -0.00457 0.00527
F9 0.00133 -0.00161 0.00068
F10 -0.00074 -0.00004 0.00197
F11 -0.00179 0.00669 -0.00683
F12 -0.00088 0.00081 0.00182
F13 0.00072 -0.00052 0.00259
F14 -0.00345 -0.00212 -0.00770
F15 0.00154 -0.00260 -0.00746
F16 0.00092 0.00367 0.00678
F17 0.00399 0.00250 -0.00106
F18 0.00435 0.00216 0.00234
F19 0.00115 0.00354 -0.00022
F20 0.00007 0.00468 0.00347
F21 -0.00124 0.00126 0.00190
F22 0.00097 0.00486 -0.00122
F23 -0.00047 0.00250 -0.00160
F24 -0.00066 0.00032 0.00655
F25 0.00236 0.00062 -0.00755
F26 0.00082 0.00016 0.00497
F27 0.00211 0.00210 0.00373
F28 -0.00125 -0.00528 -0.00156
F29 -0.00110 -0.00313 0.00169
F30 -0.00152 -0.00275 0.00323
F31 0.00173 0.00095 -0.00358
F32 -0.00157 -0.00787 -0.00171
F33 0.00156 -0.00180 -0.00115
F34 0.00038 -0.00152 0.00218
F35 0.00199 -0.01141 -0.00346
F36 0.00185 -0.00281 0.00337
Na1 -0.00082 0.00044 -0.00420
Na2 0.00026 -0.00114 0.00516
Na3 -0.00354 0.00165 -0.00811
Na4 0.00246 -0.00257 0.00062
Si1 -0.00922 -0.01788 -0.01302
Mn1 -0.00425 0.02047 0.01068
Se1 -0.00106 0.00081 -0.01045
Pt1 0.02657 0.00921 -0.01939
Pt2 -0.00763 -0.02029 -0.02036
Pb1 0.01479 0.00503 0.07723
Pb2 0.00338 0.00066 -0.01115
Pb3 -0.00678 0.00419 0.01111
Pb4 0.00599 -0.00426 -0.00736

Pb2 moved by 0.01500 -0.00003 0.00004; energy -118109.165942
C1 -0.00308 -0.00763 0.00441
F1 -0.00370 0.00477 0.00678
F2 0.00944 0.00518 0.00790
F3 0.01693 0.00015 -0.00680
F4 0.00023 0.00011 0.00013
F5 0.00040 0.00086 -0.00088
F6 -0.00026 -0.00005 0.00068
F7 0.00070 0.00105 -0.00083
F8 0.00613 0.00150 -0.00009
F9 0.00130 0.00022 -0.00009
F10 0.00039 -0.00090 -0.00020
F11 -0.00337 0.00108 0.00003
F12 0.00089 -0.00235 0.00112
F13 0.00172 -0.00960 0.00445
F14 0.00045 -0.00072 -0.00017
F15 -0.00052 -0.00015 0.00035
F16 0.01867 0.00827 0.02678
F17 -0.00438 0.00338 0.00475
F18 -0.00422 -0.00040 -0.00095
F19 0.00139 0.00033 -0.00009
F20 0.00982 -0.00169 0.00000
F21 0.00121 -0.00882 -0.00065
F22 0.00011 0.00109 0.00640
F23 -0.00042 -0.00014 0.00183
F24 -0.00125 -0.00177 -0.00144
F25 0.00238 0.00102 -0.00613
F26 -0.00089 0.00168 0.00045
F27 0.00127 0.00493 -0.00015
F28 -0.00156 -0.00170 -0.00164
F29 0.01301 -0.00680 -0.00050
F30 0.00086 0.00260 -0.00291
F31 0.00032 -0.00013 0.00208
F32 0.00076 0.00300 0.00006
F33 -0.00112 0.00208 -0.01113
F34 0.00465 -0.00240 0.00136
F35 -0.00057 0.00162 -0.00117
F36 0.00068 -0.00235 0.00359
Na1 0.02174 0.00104 0.00207
Na2 -0.00071 0.00062 -0.00562
Na3 0.00091 -0.00532 0.00137
Na4 0.00120 0.00404 0.00155
Si1 -0.00700 -0.02144 -0.01958
Mn1 0.00308 -0.00295 0.01986
Se1 -0.00643 0.01795 -0.00909
Pt1 -0.00529 0.02455 -0.00262
Pt2 0.01018 -0.01334 -0.02057
Pb1 0.00002 -0.00227 -0.00258
Pb2 -0.09046 -0.00851 -0.00848
Pb3 0.00142 -0.00003 -0.00350
Pb4 0.00298 0.00838 0.00981

Pb2 moved by -0.01500 0.00003 -0.00004; energy -118109.165914
C1 -0.00074 -0.00014 -0.00702
F1 0.00345 -0.00454 -0.00670
F2 -0.01160 -0.00416 -0.00858
F3 -0.01620 -0.00031 0.00534
F4 -0.00193 -0.00314 -0.00272
F5 0.00169 0.00032 0.00197
F6 0.00071 0.00012 -0.00054
F7 -0.00042 0.00024 0.00066
F8 -0.00550 -0.00173 0.00083
F9 -0.00180 -0.00045 0.00076
F10 0.00322 0.00257 -0.00075
F11 0.00306 -0.00094 0.00058
F12 -0.00096 0.00249 -0.00105
F13 -0.00124 0.01070 -0.00496
F14 -0.00033 0.00073 0.00092
F15 -0.00010 -0.00022 -0.00025
F16 -0.01894 -0.00656 -0.02520
F17 0.00229 -0.00176 -0.00360
F18 0.00352 0.00051 0.00057
F19 -0.00153 0.00039 0.00014
F20 -0.00719 0.00160 0.00062
F21 -0.00144 0.00883 0.00018
F22 -0.00120 -0.00161 -0.00471
F23 0.00017 0.00157 -0.00144
F24 -0.00004 0.00237 0.00110
F25 -0.00048 -0.00062 0.00444
F26 0.00096 -0.00135 0.00002
F27 -0.00115 -0.00527 -0.00064
F28 0.00103 0.00088 0.00163
F29 -0.01413 0.00651 0.00095
F30 -0.00074 -0.00080 0.00345
F31 -0.00007 0.00042 -0.00213
F32 -0.00011 0.00005 0.00100
F33 0.00258 -0.00103 0.00779
F34 -0.00371 0.00182 -0.00120
F35 -0.00046 -0.00287 0.00037
F36 -0.00090 0.00136 -0.00452
Na1 -0.02194 -0.00096 -0.00236
Na2 0.00057 -0.00141 0.00373
Na3 -0.00121 0.00530 -0.00105
Na4 -0.00143 -0.00430 -0.00277
Si1 0.00910 0.02561 0.02155
Mn1 -0.00277 0.00396 -0.01531
Se1 0.00258 -0.01944 0.01128
Pt1 0.00513 -0.02665 0.00428
Pt2 -0.00912 0.01168 0.02026
Pb1 -0.00011 0.00252 0.00240
Pb2 0.09244 0.00823 0.00882
Pb3 -0.00036 0.00002 0.00381
Pb4 -0.00268 -0.01049 -0.01195

Pb2 moved by 0.00539 0.01400 0.00001; energy -118109.165724
C1 -0.00313 -0.00452 -0.00606
F1 -0.00147 0.00014 0.00085
F2 0.00448 0.00422 -0.00156
F3 0.00167 0.00487 0.00157
F4 -0.00016 -0.00711 -0.00663
F5 0.00149 0.00058 0.00160
F6 -0.00930 -0.00453 0.00524
F7 0.00035 0.00128 0.00099
F8 -0.00912 0.00970 0.00491
F9 0.00007 0.00515 -0.00336
F10 -0.00989 -0.00679 0.00422
F11 -0.00110 0.00006 0.00120
F12 -0.00428 -0.00091 0.00558
F13 -0.00134 -0.00707 0.00449
F14 -0.00093 -0.00500 -0.00078
F15 0.00136 -0.00272 0.00048
F16 0.01526 0.01809 0.02956
F17 0.00066 -0.00081 -0.00123
F18 -0.00205 0.00059 -0.00106
F19 0.00086 -0.00102 -0.00176
F20 0.01028 0.00435 -0.00116
F21 -0.00041 -0.01340 -0.00169
F22 0.00255 0.00326 -0.00425
F23 -0.00028 0.00311 -0.00053
F24 -0.00215 -0.00499 -0.00281
F25 0.00140 0.00131 -0.00273
F26 0.00055 -0.00012 -0.00154
F27 0.00353 -0.00691 -0.00007
F28 -0.00021 0.00446 -0.00116
F29 0.00882 -0.00090 -0.00016
F30 -0.00006 0.00106 0.00174
F31 -0.00093 -0.00094 0.00302
F32 0.00070 0.00125 0.00157
F33 0.00028 0.00551 -0.00189
F34 -0.01859 0.00246 -0.01238
F35 0.00061 0.00084 0.00136
F36 0.00050 -0.00751 0.00909
Na1 0.00732 -0.00935 -0.00025
Na2 0.00012 -0.00399 -0.00373
Na3 -0.00459 0.00578 -0.00032
Na4 0.00505 0.00486 0.00494
Si1 -0.02548 0.01617 0.01865
Mn1 -0.00137 -0.00861 0.00195
Se1 0.03574 0.04878 -0.02135
Pt1 0.02482 0.03819 -0.01281
Pt2 -0.00035 -0.00387 0.00123
Pb1 0.00215 0.00776 -0.00294
Pb2 -0.03922 -0.11155 -0.02109
Pb3 0.00026 0.00260 -0.00301
Pb4 0.00554 0.01625 0.01407

Pb2 moved by -0.00539 -0.01400 -0.00001; energy -118109.165729
C1 -0.00077 -0.00333 0.00350
F1 0.00128 0.00000 -0.00088
F2 -0.00570 -0.00348 0.00089
F3 -0.00218 -0.00462 -0.00199
F4 -0.00150 0.00404 0.00396
F5 0.00060 0.00061 -0.00052
F6 0.00989 0.00461 -0.00517
F7 -0.00004 0.00002 -0.00116
F8 0.00996 -0.01152 -0.00411
F9 -0.00054 -0.00538 0.00425
F10 0.01337 0.00841 -0.00508
F11 0.00085 0.00002 -0.00056
F12 0.00413 0.00109 -0.00543
F13 0.00169 0.00833 -0.00503
F14 0.00105 0.00499 0.00153
F15 -0.00198 0.00235 -0.00039
F16 -0.01620 -0.01632 -0.02875
F17 -0.00278 0.00248 0.00242
F18 0.00136 -0.00052 0.00063
F19 -0.00104 0.00170 0.00181
F20 -0.00745 -0.00392 0.00204
F21 0.00019 0.01332 0.00119
F22 -0.00356 -0.00369 0.00595
F23 0.00004 -0.00166 0.00091
F24 0.00089 0.00557 0.00250
F25 0.00046 -0.00094 0.00117
F26 -0.00049 0.00039 0.00203
F27 -0.00332 0.00661 -0.00072
F28 -0.00032 -0.00523 0.00117
F29 -0.00966 0.00060 0.00053
F30 0.00021 0.00078 -0.00126
F31 0.00119 0.00121 -0.00311
F32 -0.00003 0.00184 -0.00050
F33 0.00105 -0.00446 -0.00120
F34 0.01912 -0.00189 0.01145
F35 -0.00166 -0.00218 -0.00217
F36 -0.00073 0.00648 -0.00993
Na1 -0.00750 0.00937 0.00000
Na2 -0.00026 0.00321 0.00184
Na3 0.00439 -0.00569 0.00064
Na4 -0.00516 -0.00516 -0.00608
Si1 0.02681 -0.01236 -0.01675
Mn1 0.00168 0.00974 0.00214
Se1 -0.03879 -0.04972 0.02325
Pt1 -0.02565 -0.04045 0.01480
Pt2 0.00129 0.00256 -0.00114
Pb1 -0.00224 -0.00740 0.00285
Pb2 0.04256 0.11054 0.02162
Pb3 0.00080 -0.00265 0.00325
Pb4 -0.00530 -0.01827 -0.01638

Pb2 moved by 0.00404 0.00022 0.01444; energy -118109.165599
C1 0.00253 -0.01029 0.00906
F1 -0.00061 -0.00169 -0.00504
F2 0.00732 -0.00071 0.00607
F3 -0.00644 0.00235 0.00918
F4 0.00030 -0.00580 -0.00575
F5 -0.00154 0.00095 -0.00299
F6 0.00034 0.00074 -0.00094
F7 -0.00111 0.00221 -0.00146
F8 0.00249 0.00262 0.00560
F9 -0.01294 0.00280 0.00275
F10 0.00643 0.00243 -0.00133
F11 -0.00737 0.00400 -0.00377
F12 0.00194 0.00192 0.00022
F13 0.00183 -0.00689 0.01013
F14 0.00213 -0.00372 -0.00426
F15 -0.00152 -0.00046 -0.00210
F16 0.02470 0.01300 0.05952
F17 0.00022 -0.00066 -0.00082
F18 -0.00293 -0.00151 -0.00155
F19 0.00003 -0.00286 -0.00434
F20 0.00928 -0.00290 0.00235
F21 -0.00034 0.00205 0.00166
F22 0.00399 -0.00355 -0.00233
F23 0.00053 0.00136 -0.00328
F24 -0.00081 -0.00086 0.00573
F25 0.00282 0.00266 -0.01459
F26 0.00021 -0.00056 0.00150
F27 0.00226 -0.00321 0.00273
F28 -0.00316 -0.00209 -0.00361
F29 0.00361 0.00446 0.00536
F30 0.00014 0.00335 -0.00377
F31 0.00195 0.00249 0.00184
F32 0.00006 0.00361 -0.00081
F33 -0.00338 0.00294 -0.00517
F34 0.01415 -0.00473 0.01760
F35 -0.00178 0.00350 -0.00216
F36 0.00075 -0.00151 -0.00010
Na1 0.00492 -0.00059 -0.00938
Na2 -0.00389 -0.00250 0.00695
Na3 0.00091 -0.00221 -0.00437
Na4 0.00463 0.00569 0.00114
Si1 -0.02122 0.01690 0.00044
Mn1 0.02631 -0.01142 0.03140
Se1 -0.02714 -0.01139 -0.01168
Pt1 -0.00421 -0.00907 -0.00981
Pt2 -0.00470 0.00701 0.01277
Pb1 0.00137 -0.00055 0.00936
Pb2 -0.03088 -0.02248 -0.13032
Pb3 0.00041 0.00207 0.01018
Pb4 0.00741 0.02311 0.02219

Pb2 moved by -0.00404 -0.00022 -0.01444; energy -118109.165583
C1 -0.00649 0.00262 -0.01158
F1 0.00042 0.00187 0.00502
F2 -0.00860 0.00145 -0.00663
F3 0.00626 -0.00219 -0.00970
F4 -0.00197 0.00275 0.00318
F5 0.00364 0.00022 0.00406
F6 0.00009 -0.00069 0.00112
F7 0.00145 -0.00097 0.00126
F8 -0.00187 -0.00291 -0.00483
F9 0.01217 -0.00311 -0.00132
F10 -0.00285 -0.00076 0.00039
F11 0.00694 -0.00383 0.00438
F12 -0.00205 -0.00178 -0.00020
F13 -0.00155 0.00818 -0.01075
F14 -0.00203 0.00376 0.00502
F15 0.00089 0.00008 0.00222
F16 -0.02766 -0.01364 -0.06237
F17 -0.00234 0.00231 0.00207
F18 0.00227 0.00161 0.00112
F19 -0.00023 0.00359 0.00440
F20 -0.00651 0.00298 -0.00156
F21 0.00012 -0.00215 -0.00213
F22 -0.00496 0.00297 0.00412
F23 -0.00079 0.00010 0.00362
F24 -0.00045 0.00148 -0.00612
F25 -0.00098 -0.00225 0.01295
F26 -0.00015 0.00089 -0.00107
F27 -0.00208 0.00294 -0.00349
F28 0.00255 0.00125 0.00361
F29 -0.00364 -0.00442 -0.00522
F30 0.00002 -0.00155 0.00425
F31 -0.00168 -0.00216 -0.00184
F32 0.00060 -0.00059 0.00187
F33 0.00460 -0.00187 0.00208
F34 -0.01334 0.00492 -0.01796
F35 0.00071 -0.00470 0.00139
F36 -0.00100 0.00057 -0.00095
Na1 -0.00510 0.00068 0.00919
Na2 0.00363 0.00167 -0.00879
Na3 -0.00120 0.00224 0.00464
Na4 -0.00477 -0.00589 -0.00243
Si1 0.02281 -0.01299 0.00099
Mn1 -0.02516 0.01220 -0.02690
Se1 0.02372 0.00972 0.01424
Pt1 0.00396 0.00736 0.01138
Pt2 0.00574 -0.00853 -0.01268
Pb1 -0.00142 0.00080 -0.00956
Pb2 0.03484 0.02342 0.13387
Pb3 0.00065 -0.00207 -0.00989
Pb4 -0.00727 -0.02553 -0.02449

Pb3 moved by 0.01500 -0.00003 0.00004; energy -118109.165867
C1 0.03217 -0.00374 0.00174
F1 -0.00110 0.00165 0.00089
F2 0.00025 0.00084 0.00200
F3 -0.00035 0.00053 0.00014
F4 -0.00331 -0.00111 0.00584
F5 -0.00893 -0.00061 -0.00682
F6 -0.00051 -0.00046 0.00041
F7 -0.01130 0.00488 0.00252
F8 0.00046 0.00004 0.00012
F9 -0.00191 0.00009 0.00001
F10 0.00456 0.00128 -0.00297
F11 0.00047 0.00091 0.00006
F12 0.00359 -0.00407 -0.00356
F13 0.00113 -0.00102 -0.00113
F14 0.01489 0.01319 0.00514
F15 0.03647 -0.01145 0.01338
F16 -0.00107 -0.00078 0.00028
F17 0.01097 -0.00004 0.00000
F18 0.00025 -0.00064 -0.00069
F19 -0.00090 -0.00006 0.00039
F20 -0.00401 0.00161 0.00341
F21 -0.00028 0.00177 -0.00268
F22 0.00082 0.00124 0.00648
F23 0.00083 0.00336 -0.00139
F24 -0.00076 0.00042 -0.00203
F25 0.00032 -0.00123 0.00035
F26 -0.00026 0.00126 -0.00050
F27 0.00142 -0.00037 0.00297
F28 -0.00163 -0.01063 -0.00260
F29 -0.00018 0.00152 -0.00005
F30 -0.00412 0.00037 0.00134
F31 -0.00136 0.00167 -0.00146
F32 -0.00471 -0.00076 0.00065
F33 0.00049 0.00000 -0.00224
F34 0.00206 -0.00015 0.00107
F35 -0.00132 -0.00493 -0.00023
F36 0.00805 -0.00512 0.00219
Na1 -0.00038 -0.00013 0.00041
Na2 0.00015 -0.00388 -0.00135
Na3 -0.00026 0.00096 -0.00003
Na4 0.00496 0.00381 0.01223
Si1 -0.00473 -0.00389 -0.02865
Mn1 0.00380 0.01153 0.00303
Se1 -0.01472 0.00734 0.00235
Pt1 0.00157 -0.00386 0.00444
Pt2 0.00140 -0.00383 0.00047
Pb1 0.03814 -0.00162 -0.00321
Pb2 0.00182 -0.00129 -0.00097
Pb3 -0.09951 -0.00144 -0.01683
Pb4 -0.00343 0.00689 0.00507

Pb3 moved by -0.01500 0.00003 -0.00004; energy -118109.165834
C1 -0.03608 -0.00406 -0.00388
F1 0.00087 -0.00146 -0.00083
F2 -0.00147 -0.00026 -0.00280
F3 -0.00014 -0.00019 -0.00046
F4 0.00197 -0.00179 -0.00851
F5 0.01103 0.00176 0.00779
F6 0.00100 0.00051 -0.00026
F7 0.01158 -0.00364 -0.00274
F8 0.00019 -0.00031 0.00059
F9 0.00127 -0.00029 0.00067
F10 -0.00097 0.00041 0.00205
F11 -0.00080 -0.00082 0.00057
F12 -0.00373 0.00429 0.00381
F13 -0.00086 0.00218 0.00059
F14 -0.01391 -0.01165 -0.00405
F15 -0.04159 0.01295 -0.01491
F16 0.00082 0.00306 0.00234
F17 -0.01295 0.00168 0.00122
F18 -0.00096 0.00074 0.00027
F19 0.00075 0.00077 -0.00034
F20 0.00675 -0.00171 -0.00278
F21 0.00005 -0.00182 0.00224
F22 -0.00168 -0.00178 -0.00486
F23 -0.00104 -0.00201 0.00182
F24 -0.00050 0.00019 0.00171
F25 0.00155 0.00165 -0.00198
F26 0.00032 -0.00098 0.00098
F27 -0.00121 0.00007 -0.00373
F28 0.00103 0.00986 0.00262
F29 0.00014 -0.00141 0.00012
F30 0.00430 0.00149 -0.00098
F31 0.00161 -0.00139 0.00144
F32 0.00540 0.00381 0.00036
F33 0.00073 0.00108 -0.00095
F34 -0.00141 -0.00059 -0.00095
F35 0.00028 0.00366 -0.00055
F36 -0.00826 0.00418 -0.00296
Na1 0.00019 0.00019 -0.00064
Na2 -0.00035 0.00309 -0.00054
Na3 -0.00001 -0.00092 0.00033
Na4 -0.00511 -0.00415 -0.01367
Si1 0.00605 0.00773 0.03027
Mn1 -0.00326 -0.01055 0.00122
Se1 0.01136 -0.00886 -0.00034
Pt1 -0.00193 0.00199 -0.00281
Pt2 -0.00043 0.00236 -0.00061
Pb1 -0.03831 0.00218 0.00303
Pb2 0.00006 0.00000 -0.00028
Pb3 0.10398 -0.00203 0.01867
Pb4 0.00366 -0.00917 -0.00731

Pb3 moved by 0.00539 0.01400 0.00001; energy -118109.165941
C1 0.01333 -0.01583 -0.00650
F1 0.00104 -0.00288 -0.00198
F2 0.00011 -0.00006 -0.00270
F3 0.00022 -0.00091 -0.00112
F4 0.00212 0.00803 0.00366
F5 -0.00249 0.00250 -0.00056
F6 0.00008 -0.00070 0.00202
F7 -0.00703 0.00593 0.00255
F8 -0.00038 -0.00098 0.00057
F9 -0.00057 -0.00164 -0.00023
F10 0.00387 0.00350 -0.00275
F11 0.00076 -0.00381 0.00068
F12 -0.00180 0.00562 0.00222
F13 -0.00181 0.00408 -0.00221
F14 0.02562 0.04972 0.00990
F15 -0.01245 0.01847 -0.00279
F16 -0.00247 -0.00421 -0.00217
F17 0.00539 0.00503 -0.00682
F18 0.00078 -0.00237 -0.00105
F19 -0.00316 -0.00218 -0.00091
F20 0.00132 0.00257 0.00030
F21 -0.00002 0.00058 -0.00053
F22 0.00369 0.00461 -0.00479
F23 0.00200 -0.00680 0.00538
F24 -0.00028 0.00070 -0.00106
F25 -0.00053 -0.00327 0.00188
F26 0.00044 -0.00282 0.00273
F27 0.00178 0.00192 0.00024
F28 -0.00618 -0.01621 -0.00485
F29 0.00018 -0.00124 -0.00017
F30 -0.00228 0.00153 0.00257
F31 -0.00040 -0.00135 0.00159
F32 -0.00092 0.00618 0.00124
F33 0.00023 -0.00095 -0.00204
F34 0.00232 0.00228 0.00141
F35 -0.00227 -0.01074 0.00065
F36 -0.00297 0.00978 -0.00204
Na1 -0.00007 0.00084 0.00054
Na2 -0.00203 0.00450 -0.00025
Na3 0.00000 0.00062 -0.00068
Na4 0.00464 -0.00309 0.00611
Si1 -0.01119 -0.01748 0.00066
Mn1 0.00552 0.02466 0.00300
Se1 -0.00045 -0.01950 0.00807
Pt1 0.00038 0.00048 -0.00074
Pt2 0.00030 0.00977 -0.00320
Pb1 0.02304 0.00625 -0.00792
Pb2 0.00122 0.00179 0.00125
Pb3 -0.03768 -0.08278 -0.01066
Pb4 -0.00092 0.01990 0.01150

Pb3 moved by -0.00539 -0.01400 -0.00001; energy -118109.165963
C1 -0.01731 0.00818 0.00395
F1 -0.00124 0.00311 0.00207
F2 -0.00132 0.00060 0.00188
F3 -0.00070 0.00125 0.00079
F4 -0.00357 -0.01095 -0.00634
F5 0.00459 -0.00131 0.00165
F6 0.00042 0.00078 -0.00189
F7 0.00737 -0.00474 -0.00273
F8 0.00105 0.00071 0.00013
F9 -0.00003 0.00143 0.00092
F10 -0.00030 -0.00181 0.00181
F11 -0.00112 0.00400 -0.00006
F12 0.00167 -0.00542 -0.00216
F13 0.00207 -0.00291 0.00163
F14 -0.02238 -0.04536 -0.00791
F15 0.01160 -0.01882 0.00290
F16 0.00220 0.00643 0.00473
F17 -0.00732 -0.00351 0.00795
F18 -0.00148 0.00244 0.00061
F19 0.00298 0.00291 0.00099
F20 0.00141 -0.00273 0.00029
F21 -0.00022 -0.00058 0.00003
F22 -0.00469 -0.00521 0.00653
F23 -0.00228 0.00828 -0.00505
F24 -0.00099 -0.00009 0.00068
F25 0.00240 0.00368 -0.00350
F26 -0.00038 0.00316 -0.00230
F27 -0.00158 -0.00220 -0.00106
F28 0.00569 0.01548 0.00494
F29 -0.00023 0.00138 0.00024
F30 0.00245 0.00027 -0.00209
F31 0.00065 0.00167 -0.00163
F32 0.00158 -0.00316 -0.00018
F33 0.00099 0.00203 -0.00112
F34 -0.00164 -0.00302 -0.00130
F35 0.00119 0.00944 -0.00141
F36 0.00275 -0.01074 0.00129
Na1 -0.00010 -0.00075 -0.00076
Na2 0.00188 -0.00531 -0.00167
Na3 -0.00026 -0.00060 0.00098
Na4 -0.00476 0.00292 -0.00732
Si1 0.01256 0.02157 0.00132
Mn1 -0.00501 -0.02378 0.00119
Se1 -0.00295 0.01801 -0.00587
Pt1 -0.00075 -0.00244 0.00245
Pt2 0.00069 -0.01139 0.00317
Pb1 -0.02267 -0.00614 0.00764
Pb2 0.00063 -0.00303 -0.00245
Pb3 0.03530 0.07824 0.00953
Pb4 0.00114 -0.02195 -0.01353

Pb3 moved by 0.00404 0.00022 0.01444; energy -118109.165839
C1 0.00432 -0.00388 -0.00078
F1 0.00077 0.00089 0.00214
F2 0.00280 -0.00605 -0.00877
F3 0.00028 0.00112 -0.00141
F4 0.00681 0.00269 0.00572
F5 -0.00113 0.00017 -0.00035
F6 0.00159 0.00065 -0.00007
F7 -0.00200 0.00096 0.00092
F8 0.00088 0.00102 -0.00101
F9 -0.00100 -0.00056 -0.00079
F10 -0.00083 -0.00245 -0.00471
F11 0.00044 0.00002 0.00089
F12 0.00474 -0.00732 -0.00484
F13 -0.00570 0.00979 -0.01346
F14 0.00229 0.00456 0.01273
F15 0.02005 -0.00557 0.02039
F16 -0.00162 -0.00103 -0.00275
F17 0.01543 -0.00454 0.01304
F18 0.00037 -0.00007 -0.00071
F19 -0.00128 0.00073 0.00182
F20 0.00482 -0.00189 -0.00395
F21 -0.00240 0.00150 -0.00565
F22 0.00530 -0.00550 0.00350
F23 -0.00042 0.00348 0.00164
F24 -0.00134 -0.00167 -0.00515
F25 -0.00054 -0.00137 0.00455
F26 0.00037 0.00004 -0.00121
F27 0.00520 0.00369 -0.00800
F28 -0.00379 -0.01146 -0.00010
F29 0.00074 0.00089 -0.00111
F30 -0.00079 0.00112 -0.00011
F31 -0.00176 0.00099 -0.00259
F32 -0.00038 0.00076 0.00153
F33 0.00018 0.00032 -0.00302
F34 0.00574 0.00521 -0.00541
F35 -0.00039 -0.00127 0.00043
F36 -0.00759 0.00677 -0.01146
Na1 0.00154 -0.00034 0.00402
Na2 -0.00071 0.00149 -0.00381
Na3 -0.00085 -0.00174 0.00342
Na4 0.01215 0.00369 0.01254
Si1 -0.04241 0.01132 0.03042
Mn1 0.00373 0.00999 -0.00042
Se1 0.00435 -0.00636 0.05950
Pt1 0.00077 -0.00365 0.00962
Pt2 0.00060 -0.00343 -0.00046
Pb1 0.01498 -0.00813 -0.01315
Pb2 -0.00238 -0.00269 0.01039
Pb3 -0.04320 -0.00568 -0.09517
Pb4 0.00131 0.01284 0.00121

Pb3 moved by -0.00404 -0.00022 -0.01444; energy -118109.165823
C1 -0.00804 -0.00395 -0.00193
F1 -0.00099 -0.00063 -0.00202
F2 -0.00411 0.00669 0.00801
F3 -0.00078 -0.00073 0.00112
F4 -0.00844 -0.00576 -0.00864
F5 0.00320 0.00102 0.00145
F6 -0.00108 -0.00057 0.00015
F7 0.00222 0.00035 -0.00105
F8 -0.00020 -0.00129 0.00171
F9 0.00036 0.00036 0.00144
F10 0.00435 0.00405 0.00376
F11 -0.00079 0.00015 -0.00029
F12 -0.00467 0.00723 0.00532
F13 0.00595 -0.00855 0.01282
F14 -0.00180 -0.00403 -0.01190
F15 -0.02229 0.00578 -0.02058
F16 0.00138 0.00332 0.00540
F17 -0.01769 0.00613 -0.01401
F18 -0.00108 0.00017 0.00030
F19 0.00113 0.00001 -0.00173
F20 -0.00207 0.00174 0.00448
F21 0.00221 -0.00162 0.00517
F22 -0.00633 0.00501 -0.00204
F23 0.00019 -0.00209 -0.00119
F24 0.00006 0.00222 0.00480
F25 0.00241 0.00176 -0.00617
F26 -0.00030 0.00024 0.00170
F27 -0.00510 -0.00403 0.00722
F28 0.00325 0.01072 0.00006
F29 -0.00077 -0.00080 0.00116
F30 0.00089 0.00068 0.00067
F31 0.00204 -0.00070 0.00249
F32 0.00104 0.00232 -0.00043
F33 0.00105 0.00078 -0.00022
F34 -0.00497 -0.00586 0.00548
F35 -0.00067 0.00002 -0.00124
F36 0.00712 -0.00734 0.01119
Na1 -0.00171 0.00035 -0.00426
Na2 0.00053 -0.00227 0.00194
Na3 0.00060 0.00180 -0.00310
Na4 -0.01259 -0.00402 -0.01388
Si1 0.04484 -0.00741 -0.02854
Mn1 -0.00317 -0.00907 0.00474
Se1 -0.00776 0.00499 -0.05643
Pt1 -0.00119 0.00184 -0.00786
Pt2 0.00038 0.00188 0.00023
Pb1 -0.01513 0.00826 0.01305
Pb2 0.00424 0.00131 -0.01160
Pb3 0.04530 0.00458 0.09681
Pb4 -0.00103 -0.01504 -0.00358

Pb4 moved by 0.01500 -0.00003 0.00004; energy -118109.165998
C1 -0.00355 -0.00497 0.00012
F1 -0.00785 0.00200 0.00284
F2 -0.00025 0.00033 -0.00031
F3 -0.00427 0.00231 0.00370
F4 -0.00033 -0.00067 -0.00043
F5 0.00124 0.00093 0.00037
F6 0.00036 -0.00018 0.00189
F7 0.00083 0.00045 -0.00041
F8 0.00200 0.00040 -0.00214
F9 0.00089 -0.00003 0.00042
F10 0.00750 0.00368 -0.00206
F11 -0.00094 -0.00031 0.00186
F12 0.00116 -0.00071 0.00013
F13 0.00110 -0.00135 0.00105
F14 0.00797 -0.00355 -0.00355
F15 -0.00182 -0.00045 -0.00048
F16 0.01306 0.02139 0.01130
F17 -0.00086 0.00076 0.00062
F18 -0.01070 -0.01176 -0.00640
F19 0.01135 -0.00542 -0.00703
F20 0.00147 -0.00056 0.00032
F21 0.00021 -0.00040 0.00010
F22 -0.00044 0.00005 0.00072
F23 -0.00258 0.00209 -0.00109
F24 0.00344 0.00220 0.00219
F25 0.00344 0.00274 -0.00092
F26 -0.00577 0.00123 0.00011
F27 -0.00003 -0.00039 0.00004
F28 -0.00038 -0.00105 0.00052
F29 0.00061 0.00101 0.00001
F30 0.00072 0.00145 -0.00047
F31 0.00001 0.00038 0.00359
F32 0.00044 0.00197 0.00028
F33 -0.00018 0.00054 0.00015
F34 -0.00054 -0.00198 0.00071
F35 -0.00005 -0.00036 0.00057
F36 0.00382 -0.00510 0.00350
Na1 0.00003 -0.00163 -0.00241
Na2 0.00121 -0.00194 0.00107
Na3 0.00143 -0.00007 -0.00050
Na4 0.00004 0.00038 -0.00114
Si1 0.00022 0.00161 -0.00011
Mn1 0.00050 0.00222 -0.00648
Se1 -0.01183 0.00585 -0.00612
Pt1 -0.00612 -0.00398 -0.00735
Pt2 0.06402 0.00756 0.00668
Pb1 0.01140 -0.00387 -0.00946
Pb2 0.00370 0.00405 0.00611
Pb3 -0.00299 0.00028 0.00234
Pb4 -0.08268 -0.01709 0.00557

Pb4 moved by -0.01500 0.00003 -0.00004; energy -118109.166005
C1 -0.00031 -0.00290 -0.00268
F1 0.00742 -0.00180 -0.00290
F2 -0.00099 0.00027 -0.00045
F3 0.00384 -0.00204 -0.00412
F4 -0.00132 -0.00236 -0.00217
F5 0.00085 0.00026 0.00072
F6 0.00013 0.00023 -0.00172
F7 -0.00054 0.00085 0.00023
F8 -0.00131 -0.00068 0.00284
F9 -0.00153 -0.00018 0.00026
F10 -0.00395 -0.00211 0.00119
F11 0.00067 0.00041 -0.00118
F12 -0.00128 0.00086 -0.00008
F13 -0.00084 0.00254 -0.00165
F14 -0.00782 0.00331 0.00408
F15 0.00115 0.00012 0.00059
F16 -0.01343 -0.01861 -0.00830
F17 -0.00122 0.00087 0.00056
F18 0.00950 0.01247 0.00624
F19 -0.00858 0.00633 0.00665
F20 0.00125 0.00043 0.00028
F21 -0.00044 0.00035 -0.00057
F22 -0.00059 -0.00056 0.00100
F23 0.00234 -0.00073 0.00152
F24 -0.00468 -0.00162 -0.00241
F25 -0.00157 -0.00244 -0.00068
F26 0.00585 -0.00094 0.00030
F27 0.00019 0.00008 -0.00083
F28 -0.00016 0.00024 -0.00051
F29 -0.00066 -0.00089 0.00007
F30 -0.00058 0.00038 0.00095
F31 0.00025 -0.00008 -0.00355
F32 0.00023 0.00113 0.00079
F33 0.00143 0.00054 -0.00342
F34 0.00124 0.00127 -0.00061
F35 -0.00098 -0.00092 -0.00137
F36 -0.00411 0.00406 -0.00447
Na1 -0.00018 0.00171 0.00224
Na2 -0.00136 0.00115 -0.00303
Na3 -0.00170 0.00011 0.00087
Na4 -0.00021 -0.00068 -0.00011
Si1 0.00151 0.00238 0.00193
Mn1 -0.00012 -0.00119 0.01089
Se1 0.00857 -0.00720 0.00844
Pt1 0.00571 0.00208 0.00885
Pt2 -0.06307 -0.00870 -0.00667
Pb1 -0.01155 0.00397 0.00902
Pb2 -0.00196 -0.00538 -0.00741
Pb3 0.00411 -0.00021 -0.00202
Pb4 0.08081 0.01385 -0.00758

Pb4 moved by 0.00539 0.01400 0.00001; energy -118109.165765
C1 -0.00620 0.00977 -0.00294
F1 -0.00675 0.00666 0.00354
F2 0.00028 -0.00247 -0.00232
F3 -0.00412 0.00173 0.00257
F4 0.00051 -0.00331 -0.00426
F5 0.00277 -0.00135 0.00157
F6 0.00068 0.00095 -0.00043
F7 0.00226 -0.00308 -0.00056
F8 0.00251 0.00334 -0.00228
F9 -0.00035 0.00075 0.00001
F10 -0.00230 -0.00582 0.00458
F11 -0.00338 0.00299 0.00080
F12 0.00113 -0.00537 -0.00016
F13 0.00290 -0.00868 0.00542
F14 0.00276 -0.00244 -0.00429
F15 -0.00324 -0.00094 -0.00129
F16 0.01524 0.04525 0.01693
F17 0.00008 -0.00049 -0.00182
F18 -0.00195 0.01076 0.00357
F19 0.01399 0.00830 0.00237
F20 0.00241 -0.00391 -0.00119
F21 -0.00030 0.00239 0.00081
F22 0.00053 -0.00243 -0.00004
F23 -0.00085 0.00096 -0.00019
F24 0.00372 0.00662 -0.00035
F25 0.00240 0.01727 -0.00495
F26 -0.00326 0.00434 -0.00099
F27 0.00034 -0.00118 -0.00038
F28 -0.00157 -0.00330 0.00072
F29 0.00022 0.00444 -0.00243
F30 0.00026 -0.00185 0.00197
F31 0.00152 0.00208 0.00343
F32 0.00015 -0.00344 0.00030
F33 -0.00103 0.00095 0.00082
F34 -0.00708 -0.01124 0.00173
F35 -0.00038 0.00425 -0.00021
F36 0.00493 -0.00900 0.01038
Na1 -0.00211 0.00268 0.00220
Na2 -0.00111 -0.00157 -0.00167
Na3 0.00060 -0.00223 -0.00010
Na4 0.00073 0.00212 -0.00081
Si1 -0.00175 0.00894 0.00498
Mn1 0.00876 -0.00112 -0.01923
Se1 0.00231 0.03518 -0.02489
Pt1 -0.00623 -0.01185 -0.00674
Pt2 0.01219 -0.01599 -0.00741
Pb1 -0.00493 -0.00893 0.00225
Pb2 0.01078 0.01491 0.02283
Pb3 0.00676 0.01804 0.01194
Pb4 -0.04483 -0.10366 -0.01383

Pb4 moved by -0.00539 -0.01400 -0.00001; energy -118109.165813
C1 0.00221 -0.01751 0.00038
F1 0.00646 -0.00650 -0.00345
F2 -0.00153 0.00308 0.00154
F3 0.00357 -0.00134 -0.00285
F4 -0.00221 0.00024 0.00165
F5 -0.00065 0.00253 -0.00047
F6 -0.00018 -0.00090 0.00056
F7 -0.00191 0.00432 0.00037
F8 -0.00184 -0.00359 0.00298
F9 -0.00035 -0.00094 0.00063
F10 0.00582 0.00748 -0.00555
F11 0.00309 -0.00289 -0.00015
F12 -0.00129 0.00560 0.00023
F13 -0.00271 0.01000 -0.00611
F14 -0.00257 0.00203 0.00483
F15 0.00266 0.00056 0.00143
F16 -0.01417 -0.03955 -0.01148
F17 -0.00219 0.00213 0.00303
F18 0.00102 -0.01040 -0.00381
F19 -0.01368 -0.00762 -0.00236
F20 0.00031 0.00377 0.00177
F21 0.00008 -0.00248 -0.00131
F22 -0.00157 0.00195 0.00176
F23 0.00057 0.00052 0.00055
F24 -0.00501 -0.00606 0.00023
F25 -0.00032 -0.01631 0.00230
F26 0.00334 -0.00407 0.00145
F27 -0.00018 0.00085 -0.00040
F28 0.00104 0.00258 -0.00069
F29 -0.00025 -0.00433 0.00249
F30 -0.00010 0.00367 -0.00149
F31 -0.00126 -0.00179 -0.00345
F32 0.00053 0.00649 0.00077
F33 0.00229 0.00014 -0.00417
F34 0.00781 0.01060 -0.00168
F35 -0.00066 -0.00557 -0.00058
F36 -0.00542 0.00790 -0.01153
Na1 0.00192 -0.00269 -0.00243
Na2 0.00095 0.00074 -0.00021
Na3 -0.00086 0.00230 0.00041
Na4 -0.00091 -0.00242 -0.00043
Si1 0.00350 -0.00495 -0.00314
Mn1 -0.00824 0.00213 0.02354
Se1 -0.00546 -0.03710 0.02777
Pt1 0.00582 0.00997 0.00835
Pt2 -0.01099 0.01430 0.00719
Pb1 0.00484 0.00937 -0.00242
Pb2 -0.00883 -0.01623 -0.02384
Pb3 -0.00570 -0.01822 -0.01190
Pb4 0.04321 0.09825 0.00967

Pb4 moved by 0.00404 0.00022 0.01444; energy -118109.165866
C1 -0.00180 -0.00264 -0.00971
F1 -0.00595 0.00353 0.00718
F2 -0.00018 -0.00157 -0.00290
F3 -0.00467 0.00283 0.00442
F4 -0.00056 -0.00386 -0.00556
F5 0.00239 0.00046 0.00283
F6 0.00426 0.00124 -0.00523
F7 -0.00054 0.00080 0.00152
F8 0.00055 0.00004 -0.00514
F9 -0.00479 0.00196 -0.00673
F10 0.00529 0.00555 0.00023
F11 0.00320 -0.00052 -0.00117
F12 -0.00005 0.00168 0.00370
F13 -0.00050 0.00087 -0.00086
F14 0.00113 -0.00639 0.00089
F15 -0.00080 -0.00091 -0.00127
F16 0.01010 0.02912 0.02029
F17 -0.00042 0.00071 -0.00220
F18 0.00383 0.00107 0.00466
F19 0.00952 0.00480 0.00594
F20 0.00260 -0.00199 -0.00261
F21 -0.00025 0.00222 -0.00185
F22 -0.00014 0.00001 -0.00165
F23 -0.00040 -0.00091 0.00363
F24 -0.00875 -0.00416 0.01129
F25 0.00296 -0.00971 -0.00122
F26 0.00061 -0.00175 0.00393
F27 0.00035 0.00049 -0.00265
F28 0.00076 0.00296 -0.00225
F29 0.00050 -0.00067 -0.00304
F30 -0.00071 -0.00051 0.00359
F31 -0.00107 -0.00116 -0.01328
F32 0.00030 0.00115 0.00170
F33 0.00204 0.00135 -0.01287
F34 0.00096 -0.00083 0.00120
F35 0.00066 -0.00148 -0.00597
F36 0.00115 -0.00413 0.00884
Na1 -0.00302 0.00165 0.00201
Na2 0.00231 -0.00122 0.00245
Na3 0.00022 0.00051 0.00381
Na4 0.00046 -0.00153 0.00267
Si1 -0.00088 0.00425 0.01100
Mn1 -0.00903 -0.00602 0.03969
Se1 -0.00931 -0.00998 -0.00771
Pt1 -0.00078 -0.00204 0.03738
Pt2 0.00751 -0.00774 -0.02201
Pb1 -0.01121 0.00158 0.00768
Pb2 0.01232 0.01259 0.02176
Pb3 0.00568 0.01094 0.00152
Pb4 -0.01587 -0.02260 -0.09795

Pb4 moved by -0.00404 -0.00022 -0.01444; energy -118109.165905
C1 -0.00210 -0.00514 0.00720
F1 0.00564 -0.00333 -0.00725
F2 -0.00107 0.00217 0.00214
F3 0.00414 -0.00247 -0.00471
F4 -0.00112 0.00080 0.00293
F5 -0.00031 0.00072 -0.00176
F6 -0.00373 -0.00116 0.00532
F7 0.00085 0.00048 -0.00171
F8 0.00012 -0.00033 0.00576
F9 0.00413 -0.00218 0.00742
F10 -0.00174 -0.00395 -0.00107
F11 -0.00356 0.00065 0.00178
F12 -0.00007 -0.00152 -0.00361
F13 0.00076 0.00031 0.00029
F14 -0.00094 0.00617 -0.00038
F15 0.00018 0.00056 0.00136
F16 -0.00971 -0.02468 -0.01652
F17 -0.00168 0.00093 0.00337
F18 -0.00445 -0.00101 -0.00502
F19 -0.00959 -0.00403 -0.00595
F20 0.00013 0.00184 0.00320
F21 0.00002 -0.00224 0.00137
F22 -0.00089 -0.00052 0.00336
F23 0.00016 0.00237 -0.00328
F24 0.00691 0.00432 -0.01004
F25 -0.00073 0.01103 -0.00152
F26 -0.00056 0.00206 -0.00342
F27 -0.00019 -0.00080 0.00188
F28 -0.00132 -0.00382 0.00227
F29 -0.00055 0.00077 0.00310
F30 0.00086 0.00234 -0.00311
F31 0.00138 0.00147 0.01326
F32 0.00037 0.00191 -0.00065
F33 -0.00081 -0.00029 0.00966
F34 -0.00027 0.00008 -0.00106
F35 -0.00175 0.00017 0.00523
F36 -0.00139 0.00299 -0.00973
Na1 0.00282 -0.00158 -0.00228
Na2 -0.00253 0.00045 -0.00433
Na3 -0.00047 -0.00048 -0.00352
Na4 -0.00064 0.00124 -0.00392
Si1 0.00261 -0.00025 -0.00918
Mn1 0.00972 0.00723 -0.03562
Se1 0.00594 0.00857 0.00980
Pt1 0.00028 0.00005 -0.03538
Pt2 -0.00654 0.00612 0.02189
Pb1 0.01112 -0.00130 -0.00771
Pb2 -0.01039 -0.01374 -0.02301
Pb3 -0.00461 -0.01100 -0.00114
Pb4 0.01557 0.01804 0.09430
```

The force constants are Φ(iα, jβ) = −ΔF(jβ)/Δu(iα), with the forces at rest taken off. In the first cell the force on C1 changes by -0.78116 eV/Å along its shift, so its spring that way is 0.78116/0.015 = 52.077 eV/Å² from this one sense. The two senses are averaged, and symmetry supplies the other atoms.

An exact Φ is symmetric, and each row sums to zero over the atoms, since moving the whole crystal costs nothing. The raw one is asymmetric by 0.00097 eV/Å² in root mean square and 0.033 at most, and its sums miss zero by up to 0.017. Both faults were taken out. That repair, weighted by the masses and applied to a mode's eigenvector, measures the mode's noise, which is taken as no less than the root-mean-square asymmetry divided by the mode's mean mass, weighted by the squared displacements. For the lowest mode its size is 7.25e-05 eV/Å²/amu, which is worth 521.47 × √7.25e-05 = 4.4 cm⁻¹. A mode whose frequency is under its own noise can't be told from zero.

Each site's own block of Φ gives the springs that hold it when all other atoms stand still, and the frequencies at which it would rattle alone:

| Site | Atoms | Principal springs (eV/Å²) | Lone frequencies (cm⁻¹) |
| --- | --- | --- | --- |
| C1 | 1 | 49.98 53.54 54.72 | 1064 1101 1113 |
| F1 | 1 | 2.88 3.33 20.80 | 203 218 546 |
| F2 | 1 | 5.83 6.30 21.05 | 289 300 549 |
| F3 | 1 | 2.58 4.33 21.95 | 192 249 561 |
| F4 | 1 | 5.23 6.11 19.42 | 274 296 527 |
| F5 | 1 | 7.77 8.18 37.37 | 334 342 731 |
| F6 | 1 | 3.01 5.11 22.47 | 208 270 567 |
| F7 | 1 | 8.16 8.61 40.25 | 342 351 759 |
| F8 | 1 | 2.72 4.87 21.17 | 197 264 550 |
| F9 | 1 | 3.07 4.99 18.27 | 210 267 511 |
| F10 | 1 | 2.46 4.38 17.64 | 188 250 503 |
| F11 | 1 | 3.26 5.33 16.48 | 216 276 486 |
| F12 | 1 | 6.24 6.51 23.16 | 299 305 576 |
| F13 | 1 | 2.53 5.16 10.18 | 190 272 382 |
| F14 | 1 | 1.21 4.16 5.18 | 132 244 272 |
| F15 | 1 | 1.69 2.95 5.17 | 155 206 272 |
| F16 | 1 | 1.64 2.08 10.25 | 153 172 383 |
| F17 | 1 | 5.43 7.38 20.65 | 279 325 544 |
| F18 | 1 | 2.90 4.83 23.25 | 204 263 577 |
| F19 | 1 | 2.58 3.94 19.59 | 192 238 530 |
| F20 | 1 | 5.60 6.86 21.36 | 283 313 553 |
| F21 | 1 | 2.71 3.91 26.51 | 197 237 616 |
| F22 | 1 | 5.80 6.04 22.06 | 288 294 562 |
| F23 | 1 | 2.53 4.24 20.67 | 190 246 544 |
| F24 | 1 | 2.93 3.54 22.21 | 205 225 564 |
| F25 | 1 | 2.80 3.73 17.02 | 200 231 494 |
| F26 | 1 | 2.67 3.19 22.64 | 195 214 569 |
| F27 | 1 | 5.38 6.34 26.44 | 278 301 615 |
| F28 | 1 | 2.88 4.03 18.61 | 203 240 516 |
| F29 | 1 | 2.83 4.18 20.67 | 201 245 544 |
| F30 | 1 | 8.10 8.25 41.02 | 341 344 766 |
| F31 | 1 | 3.45 4.13 22.29 | 222 243 565 |
| F32 | 1 | 8.12 8.55 39.68 | 341 350 754 |
| F33 | 1 | 3.52 3.85 16.63 | 224 235 488 |
| F34 | 1 | 3.31 4.82 10.83 | 218 263 394 |
| F35 | 1 | 3.58 4.23 18.41 | 226 246 513 |
| F36 | 1 | 3.64 4.50 11.39 | 228 254 404 |
| Na1 | 1 | 1.89 2.34 3.68 | 150 166 209 |
| Na2 | 1 | 1.63 3.84 4.42 | 139 213 229 |
| Na3 | 1 | 2.46 2.76 4.61 | 170 181 234 |
| Na4 | 1 | 2.57 4.66 5.64 | 174 235 258 |
| Si1 | 1 | 35.02 37.76 43.56 | 582 605 649 |
| Mn1 | 1 | 38.32 39.30 42.75 | 436 441 460 |
| Se1 | 1 | 25.18 30.24 33.92 | 294 323 342 |
| Pt1 | 1 | 51.54 56.80 57.67 | 268 281 284 |
| Pt2 | 1 | 48.73 55.22 57.19 | 261 277 282 |
| Pb1 | 1 | 3.74 5.32 6.14 | 70 84 90 |
| Pb2 | 1 | 5.91 6.92 9.95 | 88 95 114 |
| Pb3 | 1 | 5.26 5.83 7.75 | 83 88 101 |
| Pb4 | 1 | 4.52 6.62 7.89 | 77 93 102 |

#### The modes

Dividing Φ by the square roots of the two masses gives the dynamical matrix, whose eigenvalues are the squared frequencies. Three are the crystal's rigid translations, which leaves 147 optical modes. The matrix was first split by the point group's representations, so that each mode has a label however close two frequencies lie. By symmetry the optical modes are 147A, allowed in both Raman and infrared spectra.

For the highest mode the eigenvalue is 5.6461 eV/Å²/amu, and 521.47 × √5.6461 = 1239.1 cm⁻¹. These are transverse frequencies, without the field of a long polar wave. The number of atoms that take part is the inverse of the sum of the squares of their shares of the kinetic energy.

| Mode | cm⁻¹ | THz | Symmetry | Allowed in | Atoms taking part | Kinetic energy and motion |
| --- | --- | --- | --- | --- | --- | --- |
| 1 | 28.6 | 0.86 | A | Raman and infrared | 9.7 | F 42%, Pt 30%, Pb 17% |
| 2 | 32.3 | 0.97 | A | Raman and infrared | 10.3 | Pb 40%, F 36%, Pt 16% |
| 3 | 39.6 | 1.19 | A | Raman and infrared | 17.8 | F 47%, Pb 39% |
| 4 | 40.8 | 1.22 | A | Raman and infrared | 17.3 | F 46%, Pb 27% |
| 5 | 43.1 | 1.29 | A | Raman and infrared | 5.4 | Pb 51%, F 36% |
| 6 | 45.9 | 1.38 | A | Raman and infrared | 11.6 | F 56%, Pb 24% |
| 7 | 48.5 | 1.46 | A | Raman and infrared | 12.8 | F 48%, Pb 38% |
| 8 | 49.9 | 1.50 | A | Raman and infrared | 16.4 | F 50%, Pb 31% |
| 9 | 52.1 | 1.56 | A | Raman and infrared | 22.8 | F 51%, Pb 26% |
| 10 | 55.1 | 1.65 | A | Raman and infrared | 6.0 | Pb 64%, F 25% |
| 11 | 57.2 | 1.71 | A | Raman and infrared | 24.8 | F 66%, Pb 17% |
| 12 | 59.3 | 1.78 | A | Raman and infrared | 16.4 | F 42%, Pb 33%, Pt 18% |
| 13 | 62.1 | 1.86 | A | Raman and infrared | 16.1 | F 50%, Pb 32% |
| 14 | 64.6 | 1.94 | A | Raman and infrared | 13.0 | F 55%, Pb 30% |
| 15 | 66.0 | 1.98 | A | Raman and infrared | 12.4 | F 71%, Pb 17% |
| 16 | 67.4 | 2.02 | A | Raman and infrared | 24.1 | F 59%, Pb 28% |
| 17 | 71.1 | 2.13 | A | Raman and infrared | 21.7 | F 54%, Pb 19% |
| 18 | 71.5 | 2.14 | A | Raman and infrared | 18.9 | F 63%, Pb 21% |
| 19 | 73.4 | 2.20 | A | Raman and infrared | 19.4 | F 54%, Pb 32% |
| 20 | 76.5 | 2.29 | A | Raman and infrared | 13.7 | F 47%, Pb 31% |
| 21 | 77.0 | 2.31 | A | Raman and infrared | 16.0 | F 55%, Pb 36% |
| 22 | 79.7 | 2.39 | A | Raman and infrared | 23.1 | F 69% |
| 23 | 83.3 | 2.50 | A | Raman and infrared | 16.8 | F 43%, Pb 36% |
| 24 | 85.5 | 2.56 | A | Raman and infrared | 23.6 | F 73% |
| 25 | 87.2 | 2.61 | A | Raman and infrared | 18.1 | F 52%, Pb 22%, Pt 16% |
| 26 | 87.8 | 2.63 | A | Raman and infrared | 23.5 | F 52%, Pb 25% |
| 27 | 88.9 | 2.67 | A | Raman and infrared | 19.6 | F 48%, Pb 34% |
| 28 | 93.5 | 2.80 | A | Raman and infrared | 17.7 | F 64%, Pb 20% |
| 29 | 95.2 | 2.85 | A | Raman and infrared | 21.5 | F 80% |
| 30 | 96.5 | 2.89 | A | Raman and infrared | 11.2 | F 40%, Pb 34%, Pt 15% |
| 31 | 99.4 | 2.98 | A | Raman and infrared | 19.3 | F 68% |
| 32 | 100.2 | 3.00 | A | Raman and infrared | 9.3 | F 78% |
| 33 | 102.4 | 3.07 | A | Raman and infrared | 21.6 | F 57%, Pb 17%, Pt 16% |
| 34 | 105.2 | 3.15 | A | Raman and infrared | 15.8 | F 48%, Pb 29% |
| 35 | 111.2 | 3.33 | A | Raman and infrared | 21.4 | F 73% |
| 36 | 113.1 | 3.39 | A | Raman and infrared | 14.4 | F 77% |
| 37 | 114.8 | 3.44 | A | Raman and infrared | 16.3 | F 78% |
| 38 | 116.0 | 3.48 | A | Raman and infrared | 28.1 | F 64% |
| 39 | 121.0 | 3.63 | A | Raman and infrared | 13.7 | F 75% |
| 40 | 124.9 | 3.74 | A | Raman and infrared | 13.4 | F 82% |
| 41 | 126.3 | 3.79 | A | Raman and infrared | 19.8 | F 73% |
| 42 | 132.9 | 3.98 | A | Raman and infrared | 16.6 | F 71%, Na 18% |
| 43 | 133.7 | 4.01 | A | Raman and infrared | 21.5 | F 61%, Na 28% |
| 44 | 136.9 | 4.10 | A | Raman and infrared | 25.0 | F 71% |
| 45 | 141.1 | 4.23 | A | Raman and infrared | 10.1 | F 77% |
| 46 | 142.2 | 4.26 | A | Raman and infrared | 20.3 | F 77%, Na 15% |
| 47 | 146.5 | 4.39 | A | Raman and infrared | 13.1 | F 78% |
| 48 | 151.7 | 4.55 | A | Raman and infrared | 4.6 | F 67%, Na 27% |
| 49 | 153.6 | 4.60 | A | Raman and infrared | 15.9 | F 53%, Na 36% |
| 50 | 157.5 | 4.72 | A | Raman and infrared | 5.8 | F 63%, Na 32% |
| 51 | 160.4 | 4.81 | A | Raman and infrared | 8.5 | F 50%, Na 44% |
| 52 | 166.2 | 4.98 | A | Raman and infrared | 5.6 | Na 49%, F 45% |
| 53 | 174.1 | 5.22 | A | Raman and infrared | 7.0 | F 61%, Na 30% |
| 54 | 178.3 | 5.35 | A | Raman and infrared | 7.4 | F 54%, Na 38% |
| 55 | 182.2 | 5.46 | A | Raman and infrared | 8.1 | F 70%, Na 25% |
| 56 | 185.5 | 5.56 | A | Raman and infrared | 14.2 | F 66%, Na 23% |
| 57 | 188.5 | 5.65 | A | Raman and infrared | 9.8 | F 66%, Na 30% |
| 58 | 193.4 | 5.80 | A | Raman and infrared | 10.0 | F 68%, Na 29% |
| 59 | 201.1 | 6.03 | A | Raman and infrared | 3.7 | Na 61%, F 36% |
| 60 | 203.6 | 6.10 | A | Raman and infrared | 16.0 | F 80%, Na 16% |
| 61 | 207.1 | 6.21 | A | Raman and infrared | 11.5 | F 67%, Na 29% |
| 62 | 208.9 | 6.26 | A | Raman and infrared | 10.8 | F 73%, Na 25% |
| 63 | 214.5 | 6.43 | A | Raman and infrared | 14.5 | F 59%, Na 37% |
| 64 | 215.1 | 6.45 | A | Raman and infrared | 11.6 | F 77%, Na 19% |
| 65 | 217.8 | 6.53 | A | Raman and infrared | 14.5 | F 76%, Na 21% |
| 66 | 223.5 | 6.70 | A | Raman and infrared | 20.8 | F 81%, Na 16% |
| 67 | 225.6 | 6.76 | A | Raman and infrared | 16.5 | F 72%, Na 26% |
| 68 | 228.9 | 6.86 | A | Raman and infrared | 19.5 | F 82%, Na 15% |
| 69 | 230.5 | 6.91 | A | Raman and infrared | 17.9 | F 86% |
| 70 | 233.4 | 7.00 | A | Raman and infrared | 14.9 | F 86% |
| 71 | 234.2 | 7.02 | A | Raman and infrared | 14.1 | F 73%, Na 25% |
| 72 | 235.9 | 7.07 | A | Raman and infrared | 20.7 | F 88% |
| 73 | 238.4 | 7.15 | A | Raman and infrared | 12.0 | F 86% |
| 74 | 239.3 | 7.17 | A | Raman and infrared | 19.8 | F 74%, Na 23% |
| 75 | 245.0 | 7.35 | A | Raman and infrared | 19.2 | F 76%, Na 20% |
| 76 | 247.3 | 7.41 | A | Raman and infrared | 12.7 | F 87% |
| 77 | 252.5 | 7.57 | A | Raman and infrared | 19.5 | F 87% |
| 78 | 255.9 | 7.67 | A | Raman and infrared | 12.3 | F 87% |
| 79 | 257.9 | 7.73 | A | Raman and infrared | 8.3 | F 92% |
| 80 | 260.2 | 7.80 | A | Raman and infrared | 13.0 | F 76%, Na 21% |
| 81 | 264.7 | 7.94 | A | Raman and infrared | 10.4 | F 85% |
| 82 | 269.5 | 8.08 | A | Raman and infrared | 11.0 | F 86% |
| 83 | 270.5 | 8.11 | A | Raman and infrared | 8.4 | F 88% |
| 84 | 273.9 | 8.21 | A | Raman and infrared | 10.8 | F 93% |
| 85 | 276.6 | 8.29 | A | Raman and infrared | 13.7 | F 92% |
| 86 | 283.5 | 8.50 | A | Raman and infrared | 20.2 | F 94% |
| 87 | 284.0 | 8.51 | A | Raman and infrared | 16.0 | F 88% |
| 88 | 285.4 | 8.56 | A | Raman and infrared | 8.9 | F 90% |
| 89 | 288.0 | 8.63 | A | Raman and infrared | 22.1 | F 84% |
| 90 | 290.4 | 8.71 | A | Raman and infrared | 14.4 | F 90% |
| 91 | 292.8 | 8.78 | A | Raman and infrared | 16.0 | F 91% |
| 92 | 296.9 | 8.90 | A | Raman and infrared | 13.1 | F 92% |
| 93 | 303.5 | 9.10 | A | Raman and infrared | 15.6 | F 83% |
| 94 | 309.7 | 9.28 | A | Raman and infrared | 18.4 | F 87% |
| 95 | 316.1 | 9.48 | A | Raman and infrared | 11.9 | F 86% |
| 96 | 323.0 | 9.68 | A | Raman and infrared | 14.5 | F 79% |
| 97 | 327.1 | 9.81 | A | Raman and infrared | 17.8 | F 77% |
| 98 | 334.8 | 10.04 | A | Raman and infrared | 15.4 | F 80% |
| 99 | 343.9 | 10.31 | A | Raman and infrared | 9.0 | F 82% |
| 100 | 349.5 | 10.48 | A | Raman and infrared | 9.2 | F 83% |
| 101 | 373.0 | 11.18 | A | Raman and infrared | 4.6 | F 87% |
| 102 | 385.8 | 11.57 | A | Raman and infrared | 3.3 | F 96% |
| 103 | 387.7 | 11.62 | A | Raman and infrared | 9.0 | F 90% |
| 104 | 391.1 | 11.72 | A | Raman and infrared | 5.6 | F 99% |
| 105 | 393.7 | 11.80 | A | Raman and infrared | 6.8 | F 98% |
| 106 | 397.4 | 11.91 | A | Raman and infrared | 9.0 | F 90% |
| 107 | 410.9 | 12.32 | A | Raman and infrared | 10.7 | F 93% |
| 108 | 424.4 | 12.72 | A | Raman and infrared | 10.5 | F 86% |
| 109 | 429.1 | 12.86 | A | Raman and infrared | 9.6 | F 87% |
| 110 | 436.8 | 13.09 | A | Raman and infrared | 4.2 | F 100%; bends CF₄ groups |
| 111 | 456.6 | 13.69 | A | Raman and infrared | 4.9 | F 89%; stretches Se–F |
| 112 | 465.4 | 13.95 | A | Raman and infrared | 7.0 | F 78%, Si 20% |
| 113 | 475.1 | 14.24 | A | Raman and infrared | 6.9 | F 81%, Si 17% |
| 114 | 487.0 | 14.60 | A | Raman and infrared | 3.7 | F 96% |
| 115 | 493.5 | 14.80 | A | Raman and infrared | 4.3 | F 99% |
| 116 | 500.0 | 14.99 | A | Raman and infrared | 11.5 | F 84% |
| 117 | 507.1 | 15.20 | A | Raman and infrared | 10.3 | F 92% |
| 118 | 514.4 | 15.42 | A | Raman and infrared | 6.4 | F 98% |
| 119 | 544.2 | 16.32 | A | Raman and infrared | 3.6 | F 86%; stretches Se–F |
| 120 | 547.5 | 16.41 | A | Raman and infrared | 3.3 | F 87% |
| 121 | 559.3 | 16.77 | A | Raman and infrared | 5.9 | F 80% |
| 122 | 565.8 | 16.96 | A | Raman and infrared | 6.4 | F 97% |
| 123 | 566.7 | 16.99 | A | Raman and infrared | 2.2 | F 87% |
| 124 | 570.0 | 17.09 | A | Raman and infrared | 1.9 | F 91% |
| 125 | 571.2 | 17.12 | A | Raman and infrared | 2.3 | F 85% |
| 126 | 582.1 | 17.45 | A | Raman and infrared | 3.4 | F 90% |
| 127 | 585.3 | 17.55 | A | Raman and infrared | 5.8 | F 86% |
| 128 | 593.8 | 17.80 | A | Raman and infrared | 5.3 | F 95% |
| 129 | 597.9 | 17.92 | A | Raman and infrared | 2.7 | F 87% |
| 130 | 601.3 | 18.03 | A | Raman and infrared | 4.7 | F 94% |
| 131 | 606.0 | 18.17 | A | Raman and infrared | 5.2 | F 76%, Mn 21% |
| 132 | 608.2 | 18.23 | A | Raman and infrared | 5.3 | F 83% |
| 133 | 611.2 | 18.32 | A | Raman and infrared | 4.9 | F 92%; bends CF₄ groups |
| 134 | 614.4 | 18.42 | A | Raman and infrared | 7.2 | F 67%, Mn 29% |
| 135 | 618.8 | 18.55 | A | Raman and infrared | 4.5 | F 92%; bends CF₄ groups |
| 136 | 624.8 | 18.73 | A | Raman and infrared | 4.5 | F 93%; bends CF₄ groups |
| 137 | 638.2 | 19.13 | A | Raman and infrared | 4.9 | F 66%, Mn 30% |
| 138 | 644.1 | 19.31 | A | Raman and infrared | 3.4 | F 80% |
| 139 | 655.6 | 19.65 | A | Raman and infrared | 3.2 | F 83%, Se 15%; stretches Se–F |
| 140 | 673.8 | 20.20 | A | Raman and infrared | 5.7 | F 97%; stretches Si–F |
| 141 | 702.3 | 21.05 | A | Raman and infrared | 2.6 | Si 56%, F 42%; stretches Si–F |
| 142 | 722.3 | 21.65 | A | Raman and infrared | 2.5 | Si 58%, F 41%; stretches Si–F |
| 143 | 804.4 | 24.12 | A | Raman and infrared | 2.3 | Si 56%, F 44%; stretches Si–F |
| 144 | 898.5 | 26.94 | A | Raman and infrared | 4.0 | F 100%; stretches C–F symmetrically |
| 145 | 1180.7 | 35.40 | A | Raman and infrared | 1.6 | C 79%, F 21%; stretches C–F out of phase |
| 146 | 1225.7 | 36.75 | A | Raman and infrared | 1.6 | C 79%, F 21%; stretches C–F out of phase |
| 147 | 1239.1 | 37.15 | A | Raman and infrared | 1.6 | C 79%, F 21%; stretches C–F out of phase |

The eigenvectors of the lowest and highest modes follow, weighted by mass and of unit length, with one partner of any degenerate set:

| Atom | 29 cm⁻¹ (A) | 32 cm⁻¹ (A) | 40 cm⁻¹ (A) | 1226 cm⁻¹ (A) | 1239 cm⁻¹ (A) |
| --- | --- | --- | --- | --- | --- |
| C1 | -0.063 -0.020 -0.059 | 0.088 -0.029 -0.048 | 0.095 -0.008 -0.096 | -0.250 0.850 0.047 | 0.498 0.188 -0.709 |
| F1 | 0.081 -0.117 0.084 | -0.011 -0.017 0.037 | -0.046 -0.014 0.000 | 0.000 0.004 0.002 | 0.000 0.003 0.003 |
| F2 | -0.022 0.037 -0.034 | -0.007 0.021 -0.033 | 0.069 0.015 -0.138 | -0.001 -0.003 -0.003 | -0.005 -0.005 -0.013 |
| F3 | 0.052 -0.109 0.070 | -0.032 0.042 -0.011 | 0.004 0.019 -0.001 | -0.001 0.002 0.002 | 0.000 0.002 0.002 |
| F4 | -0.027 0.029 -0.032 | 0.003 0.025 -0.035 | -0.086 0.018 -0.075 | -0.002 -0.003 -0.001 | -0.001 -0.002 -0.006 |
| F5 | -0.049 -0.014 -0.107 | 0.138 -0.021 -0.095 | 0.151 0.006 -0.156 | 0.030 -0.065 0.008 | -0.014 -0.011 0.076 |
| F6 | -0.034 0.069 0.005 | -0.112 0.056 0.027 | -0.011 0.025 0.041 | 0.001 0.001 -0.004 | 0.001 0.001 -0.003 |
| F7 | -0.057 0.003 -0.057 | 0.132 -0.003 -0.052 | 0.143 0.013 -0.103 | 0.207 -0.186 -0.072 | -0.189 0.078 0.109 |
| F8 | -0.024 0.020 0.001 | -0.113 -0.012 -0.020 | 0.004 -0.002 0.057 | 0.001 0.002 0.000 | 0.001 0.001 -0.001 |
| F9 | 0.017 0.082 0.040 | -0.070 0.033 -0.004 | 0.020 0.050 0.067 | -0.001 0.001 0.000 | -0.002 0.000 -0.003 |
| F10 | -0.098 0.006 -0.046 | 0.031 0.053 0.085 | 0.042 0.109 -0.007 | -0.011 -0.004 0.004 | 0.007 -0.002 -0.001 |
| F11 | 0.010 0.063 0.051 | -0.096 -0.046 0.040 | 0.006 0.009 0.054 | -0.004 0.005 -0.001 | 0.000 0.002 -0.001 |
| F12 | -0.109 -0.001 -0.029 | 0.122 0.031 0.022 | 0.189 0.056 -0.063 | 0.000 -0.004 -0.001 | 0.006 -0.004 0.001 |
| F13 | -0.092 0.005 -0.031 | 0.023 0.026 0.031 | 0.123 0.014 -0.048 | 0.002 -0.004 0.002 | 0.005 -0.003 -0.001 |
| F14 | -0.006 -0.019 -0.020 | 0.112 -0.009 0.033 | -0.033 0.009 -0.038 | -0.006 -0.001 -0.002 | 0.000 0.004 0.003 |
| F15 | -0.038 0.025 -0.044 | 0.118 0.019 0.025 | -0.004 -0.007 -0.066 | 0.005 -0.006 -0.003 | 0.005 0.006 -0.006 |
| F16 | 0.108 0.011 -0.059 | -0.003 -0.017 -0.030 | -0.051 -0.040 0.124 | -0.001 0.007 -0.003 | -0.003 0.004 0.003 |
| F17 | -0.028 0.047 -0.047 | 0.002 0.044 -0.047 | -0.025 -0.093 -0.111 | 0.000 -0.001 0.001 | 0.003 -0.001 -0.006 |
| F18 | 0.066 -0.169 0.173 | -0.016 -0.051 0.081 | -0.009 -0.007 -0.035 | 0.005 0.006 0.001 | 0.005 0.010 0.004 |
| F19 | 0.070 -0.046 -0.020 | -0.021 0.063 -0.058 | -0.036 0.013 0.023 | 0.002 0.004 0.001 | 0.004 0.003 0.003 |
| F20 | -0.026 0.012 -0.014 | -0.003 0.002 -0.020 | 0.012 0.111 -0.103 | 0.001 -0.002 0.000 | -0.002 -0.001 -0.003 |
| F21 | -0.064 0.033 -0.001 | -0.151 0.013 0.032 | -0.023 0.003 0.011 | 0.000 0.001 0.000 | 0.000 0.000 -0.002 |
| F22 | -0.053 0.030 -0.027 | -0.025 0.029 -0.028 | 0.060 -0.015 -0.138 | 0.000 -0.002 0.000 | 0.000 0.001 -0.006 |
| F23 | 0.186 -0.086 0.104 | 0.068 0.021 0.008 | -0.019 0.007 -0.010 | 0.000 0.004 -0.002 | 0.001 -0.001 0.003 |
| F24 | -0.027 0.035 0.002 | -0.116 0.007 0.002 | -0.052 0.018 0.062 | 0.000 0.001 -0.001 | 0.000 -0.001 -0.001 |
| F25 | 0.003 0.046 0.051 | -0.114 0.015 0.009 | 0.002 -0.025 0.056 | -0.001 0.004 0.004 | 0.000 -0.003 -0.001 |
| F26 | -0.064 -0.154 0.061 | -0.133 0.002 0.019 | -0.016 0.012 -0.004 | 0.001 0.007 -0.002 | 0.000 0.001 0.001 |
| F27 | -0.002 0.032 -0.031 | 0.021 0.014 -0.049 | -0.063 0.036 -0.077 | 0.000 -0.004 0.003 | -0.001 0.000 -0.005 |
| F28 | 0.014 0.071 0.075 | -0.027 -0.027 0.002 | 0.010 0.031 0.107 | -0.001 0.004 0.003 | 0.000 -0.004 -0.003 |
| F29 | 0.002 0.048 -0.017 | -0.083 0.027 -0.017 | 0.025 0.017 0.093 | 0.000 0.002 -0.001 | 0.000 0.002 -0.001 |
| F30 | -0.110 -0.065 -0.103 | 0.084 -0.083 -0.092 | 0.095 -0.046 -0.150 | -0.006 -0.095 0.065 | -0.137 -0.133 0.323 |
| F31 | -0.023 0.051 0.000 | -0.101 0.033 -0.003 | 0.030 0.000 0.039 | 0.001 0.001 -0.001 | 0.000 0.001 -0.003 |
| F32 | -0.104 -0.026 -0.031 | 0.080 -0.036 -0.008 | 0.098 -0.010 -0.076 | -0.040 -0.327 -0.045 | -0.052 -0.075 0.045 |
| F33 | 0.014 0.082 0.059 | -0.073 -0.029 0.013 | 0.020 0.078 0.061 | -0.001 0.001 0.002 | 0.001 0.001 -0.005 |
| F34 | -0.103 0.020 -0.028 | 0.072 -0.045 -0.046 | 0.162 -0.111 -0.096 | -0.007 -0.009 -0.004 | -0.002 0.000 0.003 |
| F35 | -0.002 0.073 0.039 | -0.151 0.007 0.012 | 0.017 0.034 0.013 | -0.001 0.005 0.000 | -0.001 -0.001 -0.001 |
| F36 | -0.087 0.009 -0.031 | 0.071 -0.015 -0.023 | 0.046 -0.028 -0.035 | 0.005 -0.003 0.003 | 0.005 -0.002 0.009 |
| Na1 | -0.034 0.047 0.029 | -0.062 0.003 0.039 | 0.067 -0.045 -0.026 | -0.001 -0.001 0.002 | -0.005 -0.008 0.009 |
| Na2 | 0.036 0.043 0.041 | -0.093 0.031 -0.032 | -0.005 0.012 -0.004 | -0.001 -0.001 -0.001 | 0.000 0.001 0.000 |
| Na3 | -0.041 0.041 0.065 | -0.123 0.009 0.034 | 0.020 0.044 0.004 | 0.000 -0.002 -0.001 | 0.000 0.001 0.001 |
| Na4 | -0.029 0.006 -0.041 | 0.003 -0.009 0.045 | -0.012 -0.034 -0.043 | 0.000 0.002 -0.001 | -0.001 0.000 0.006 |
| Si1 | -0.028 0.037 -0.039 | -0.001 0.033 -0.046 | -0.010 0.017 -0.127 | 0.001 0.009 0.000 | 0.003 0.006 0.023 |
| Mn1 | 0.019 0.118 0.091 | -0.149 -0.028 0.024 | 0.020 0.054 0.109 | 0.003 -0.007 -0.004 | 0.001 0.003 0.006 |
| Se1 | -0.213 0.028 -0.081 | 0.085 0.004 0.022 | 0.186 -0.036 -0.095 | 0.006 0.011 -0.003 | -0.009 0.005 -0.003 |
| Pt1 | -0.095 0.133 -0.004 | -0.376 0.066 -0.012 | -0.004 0.026 0.168 | -0.001 -0.001 0.001 | 0.000 -0.001 0.002 |
| Pt2 | 0.236 -0.384 0.259 | -0.071 0.037 0.050 | -0.074 0.020 -0.029 | -0.002 -0.006 0.000 | -0.003 -0.003 -0.003 |
| Pb1 | 0.031 0.071 -0.041 | 0.377 -0.061 0.109 | -0.328 0.008 0.026 | 0.001 -0.004 0.005 | 0.001 -0.003 0.002 |
| Pb2 | 0.019 0.059 -0.077 | -0.169 -0.019 -0.053 | 0.162 -0.012 0.181 | 0.001 0.000 0.002 | 0.002 -0.002 0.001 |
| Pb3 | -0.120 0.063 -0.189 | 0.455 0.002 -0.040 | -0.103 -0.015 -0.322 | 0.003 0.004 0.000 | -0.004 -0.001 0.000 |
| Pb4 | 0.292 -0.120 0.058 | -0.018 -0.079 -0.022 | -0.082 -0.121 0.293 | 0.000 -0.004 0.000 | 0.001 -0.001 -0.002 |

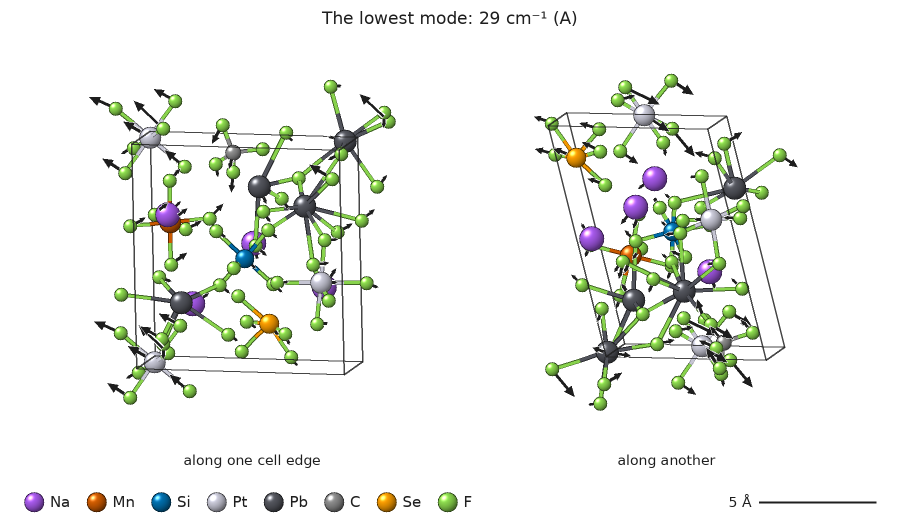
The lowest mode of ordering F3-5 (P1), at 29 cm⁻¹ (A). Its kinetic energy and motion: F 42%, Pt 30%, Pb 17%. The arrows give the atoms' displacements, much enlarged and seen along two edges of the cell. Those under 15% of the largest are left out.

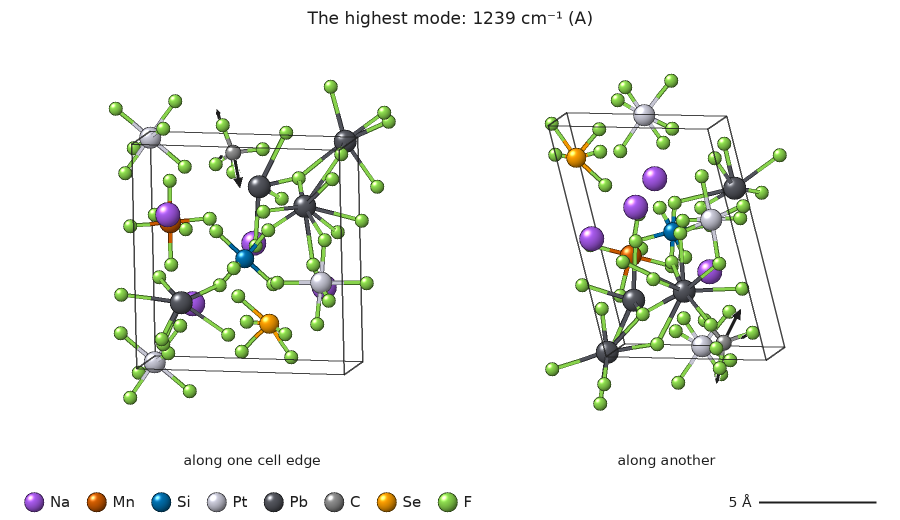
The highest mode of ordering F3-5 (P1), at 1239 cm⁻¹ (A). Its kinetic energy and motion: C 79%, F 21%; stretches C–F out of phase. The arrows give the atoms' displacements, much enlarged and seen along two edges of the cell. Those under 15% of the largest are left out.

#### Convergence and error bars

To test the settings, a mode was frozen in, by 0.03 Å for the atom that moves most, in both senses. The table has its normal coordinate Q in Å √amu, and the returned forces projected on it, in eV/(Å √amu). The frequency is 521.47 times the root of (F₋ − F₊)/2Q.

| Mode | k-mesh | Cutoff (eV) | Q | F₊ | F₋ | cm⁻¹ |
| --- | --- | --- | --- | --- | --- | --- |
| 41 cm⁻¹ (A) | 4×3×3 | 500 | 0.57394 | -0.003669 | 0.003398 | 40.92 |
| 41 cm⁻¹ (A) | 5×4×4 | 500 | 0.57394 | -0.003669 | 0.003398 | 40.92 |
| 41 cm⁻¹ (A) | 4×3×3 | 650 | 0.57394 | -0.003673 | 0.003430 | 41.02 |
| 1239 cm⁻¹ (A) | 4×3×3 | 500 | 0.11723 | -0.617844 | 0.714431 | 1243.04 |
| 1239 cm⁻¹ (A) | 5×4×4 | 500 | 0.11723 | -0.617840 | 0.714433 | 1243.04 |
| 1239 cm⁻¹ (A) | 4×3×3 | 650 | 0.11723 | -0.618805 | 0.715043 | 1243.77 |

So the mode at 41 cm⁻¹ (A) moves by 0.00 for the finer mesh, 0.10 for the higher cutoff, 0.08 for freezing the mode in place of single atoms and 0.33 for the noise in the force constants, which add in quadrature to ±0.4 cm⁻¹.

So the mode at 1239 cm⁻¹ (A) moves by 0.00 for the finer mesh, 0.73 for the higher cutoff, 3.95 for freezing the mode in place of single atoms and 0.10 for the noise in the force constants, which add in quadrature to ±4.1 cm⁻¹.

A frozen mode moves its atoms further than the force constants' step does, so in a stiff bond the change from freezing it is largely that longer step's anharmonicity, and overstates the error.

The error bars are numerical, and rounded up. They leave out the functional's own error, which is usually the larger, and all effects of temperature.

#### Against the learned potential

The search for structures calculated the same modes in its learned interatomic potential, which is neither PET-MAD nor PET-OMat, and returned the frequencies in the last column.

| Place | DFT (cm⁻¹) | Potential (cm⁻¹) |
| --- | --- | --- |
| 1 | 29 | 24 |
| 2 | 32 | 31 |
| 3 | 40 | 34 |
| 4 | 41 | 38 |
| 5 | 43 | 42 |
| 6 | 46 | 44 |
| 7 | 49 | 46 |
| 8 | 50 | 46 |
| 9 | 52 | 48 |
| 10 | 55 | 53 |
| 11 | 57 | 55 |
| 12 | 59 | 56 |
| 13 | 62 | 57 |
| 14 | 65 | 61 |
| 15 | 66 | 62 |
| 16 | 67 | 64 |
| 17 | 71 | 68 |
| 18 | 71 | 70 |
| 19 | 73 | 72 |
| 20 | 77 | 73 |
| 21 | 77 | 74 |
| 22 | 80 | 75 |
| 23 | 83 | 79 |
| 24 | 86 | 82 |
| 25 | 87 | 84 |
| 26 | 88 | 85 |
| 27 | 89 | 86 |
| 28 | 94 | 88 |
| 29 | 95 | 92 |
| 30 | 97 | 93 |
| 31 | 99 | 95 |
| 32 | 100 | 96 |
| 33 | 102 | 101 |
| 34 | 105 | 103 |
| 35 | 111 | 106 |
| 36 | 113 | 108 |
| 37 | 115 | 111 |
| 38 | 116 | 111 |
| 39 | 121 | 117 |
| 40 | 125 | 122 |
| 41 | 126 | 123 |
| 42 | 133 | 129 |
| 43 | 134 | 130 |
| 44 | 137 | 135 |
| 45 | 141 | 138 |
| 46 | 142 | 140 |
| 47 | 147 | 148 |
| 48 | 152 | 150 |
| 49 | 154 | 152 |
| 50 | 157 | 156 |
| 51 | 160 | 157 |
| 52 | 166 | 165 |
| 53 | 174 | 174 |
| 54 | 178 | 176 |
| 55 | 182 | 183 |
| 56 | 186 | 186 |
| 57 | 189 | 190 |
| 58 | 193 | 196 |
| 59 | 201 | 198 |
| 60 | 204 | 201 |
| 61 | 207 | 209 |
| 62 | 209 | 209 |
| 63 | 214 | 214 |
| 64 | 215 | 217 |
| 65 | 218 | 220 |
| 66 | 223 | 225 |
| 67 | 226 | 228 |
| 68 | 229 | 231 |
| 69 | 231 | 234 |
| 70 | 233 | 234 |
| 71 | 234 | 237 |
| 72 | 236 | 239 |
| 73 | 238 | 240 |
| 74 | 239 | 245 |
| 75 | 245 | 249 |
| 76 | 247 | 251 |
| 77 | 253 | 254 |
| 78 | 256 | 257 |
| 79 | 258 | 259 |
| 80 | 260 | 262 |
| 81 | 265 | 269 |
| 82 | 269 | 271 |
| 83 | 270 | 273 |
| 84 | 274 | 277 |
| 85 | 277 | 278 |
| 86 | 283 | 284 |
| 87 | 284 | 285 |
| 88 | 285 | 289 |
| 89 | 288 | 290 |
| 90 | 290 | 294 |
| 91 | 293 | 300 |
| 92 | 297 | 304 |
| 93 | 304 | 309 |
| 94 | 310 | 318 |
| 95 | 316 | 321 |
| 96 | 323 | 326 |
| 97 | 327 | 336 |
| 98 | 335 | 349 |
| 99 | 344 | 353 |
| 100 | 349 | 360 |
| 101 | 373 | 379 |
| 102 | 386 | 395 |
| 103 | 388 | 398 |
| 104 | 391 | 402 |
| 105 | 394 | 407 |
| 106 | 397 | 413 |
| 107 | 411 | 423 |
| 108 | 424 | 437 |
| 109 | 429 | 440 |
| 110 | 437 | 445 |
| 111 | 457 | 474 |
| 112 | 465 | 481 |
| 113 | 475 | 483 |
| 114 | 487 | 490 |
| 115 | 494 | 505 |
| 116 | 500 | 510 |
| 117 | 507 | 516 |
| 118 | 514 | 522 |
| 119 | 544 | 558 |
| 120 | 547 | 573 |
| 121 | 559 | 581 |
| 122 | 566 | 583 |
| 123 | 567 | 586 |
| 124 | 570 | 592 |
| 125 | 571 | 594 |
| 126 | 582 | 596 |
| 127 | 585 | 600 |
| 128 | 594 | 609 |
| 129 | 598 | 613 |
| 130 | 601 | 615 |
| 131 | 606 | 619 |
| 132 | 608 | 624 |
| 133 | 611 | 628 |
| 134 | 614 | 630 |
| 135 | 619 | 635 |
| 136 | 625 | 639 |
| 137 | 638 | 643 |
| 138 | 644 | 658 |
| 139 | 656 | 686 |
| 140 | 674 | 700 |
| 141 | 702 | 717 |
| 142 | 722 | 735 |
| 143 | 804 | 826 |
| 144 | 898 | 920 |
| 145 | 1181 | 1250 |
| 146 | 1226 | 1290 |
| 147 | 1239 | 1298 |

Paired in order of frequency, the learned potential's 147 optical modes differ from DFT's by 13 cm⁻¹ in root mean square, and by 69 at most. Above 100 cm⁻¹ the potential is 1.5% higher at the median. Its lowest is 24 cm⁻¹ and its highest 1298. Each method is on its own relaxed cell.

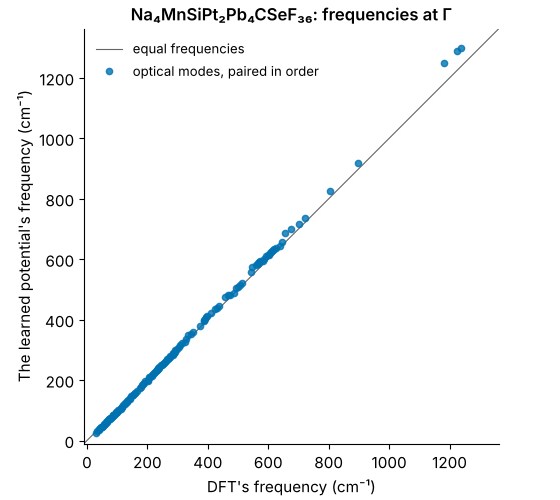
The optical frequencies at Γ of ordering F3-5 (P1), in the learned potential against DFT, paired in order of frequency and not by symmetry. An imaginary frequency is drawn as negative.

```
Our DFT code, r²SCAN+rVV10+U with spin, the search for a lower electronic state: 50 atoms (P1 at rest), 3×2×2 k-points, 500 eV, 8 s on one NVIDIA GB200 GPU
Our DFT code, r²SCAN+rVV10+U with spin, a relaxation of the cell and the atoms: 50 atoms (P1 at rest), 4×3×3 k-points, 500 eV, 100 s on one NVIDIA GB200 GPU
Our DFT code, r²SCAN+rVV10+U with spin, the forces and stress at rest: 50 atoms (P1 at rest), 4×3×3 k-points, 500 eV, 14 s on one NVIDIA GB200 GPU
Our DFT code, r²SCAN+rVV10+U with spin, the forces of a displaced cell: 50 atoms (P1 at rest), 4×3×3 k-points, 500 eV, 13 s (median of 300 runs) on one NVIDIA GB200 GPU
Our DFT code, r²SCAN+rVV10+U with spin, the forces of a frozen mode: 50 atoms (P1 at rest), 4×3×3 k-points, 500 eV, 13 s (median of 4 runs) on one NVIDIA GB200 GPU
Our DFT code, r²SCAN+rVV10+U with spin, the forces of a frozen mode: 50 atoms (P1 at rest), 5×4×4 k-points, 500 eV, 23 s (median of 4 runs) on one NVIDIA GB200 GPU
Our DFT code, r²SCAN+rVV10+U with spin, the forces of a frozen mode: 50 atoms (P1 at rest), 4×3×3 k-points, 650 eV, 17 s (median of 4 runs) on one NVIDIA GB200 GPU
Our DFT code, r²SCAN+rVV10+U with spin, the search for a lower electronic state: 50 atoms (P1 at rest), 3×2×2 k-points, 500 eV, 8 s on one NVIDIA GB200 GPU
Our DFT code, r²SCAN+rVV10+U with spin, a relaxation of the cell and the atoms: 50 atoms (P1 at rest), 4×3×3 k-points, 500 eV, 104 s on one NVIDIA GB200 GPU
Our DFT code, r²SCAN+rVV10+U with spin, the forces and stress at rest: 50 atoms (P1 at rest), 4×3×3 k-points, 500 eV, 14 s on one NVIDIA GB200 GPU
Our DFT code, r²SCAN+rVV10+U with spin, the forces of a displaced cell: 50 atoms (P1 at rest), 4×3×3 k-points, 500 eV, 13 s (median of 300 runs) on one NVIDIA GB200 GPU
Our DFT code, r²SCAN+rVV10+U with spin, the forces of a frozen mode: 50 atoms (P1 at rest), 4×3×3 k-points, 500 eV, 13 s (median of 4 runs) on one NVIDIA GB200 GPU
Our DFT code, r²SCAN+rVV10+U with spin, the forces of a frozen mode: 50 atoms (P1 at rest), 5×4×4 k-points, 500 eV, 26 s (median of 4 runs) on one NVIDIA GB200 GPU
Our DFT code, r²SCAN+rVV10+U with spin, the forces of a frozen mode: 50 atoms (P1 at rest), 4×3×3 k-points, 650 eV, 17 s (median of 4 runs) on one NVIDIA GB200 GPU
```

### Limits

Only Γ was calculated, so these modes say nothing of distortions that enlarge the cell. They are harmonic, at 0 K.

## Permittivity and Born charges: polymorph F3 of Na4MnSiPt2Pb4CSeF36

Polymorph F3 of Na4MnSiPt2Pb4CSeF36 has several orderings, and each that is calculated stands for those nearest to it. At 300 K, ordering F3-1 (P1) stands for 84% and ordering F3-5 (P1) stands for 16% of the polymorph.

### Ordering F3-1 (P1)

#### The electrons' response

A steady field polarises the electrons while the nuclei stay where they are. Density-functional perturbation theory gives that response, local fields included, here in HSE06 in our DFT code, starting from a mesh of 3×3×2 k-points. The cell is the one that was relaxed for the vibrations, in r²SCAN+rVV10 with a Hubbard U of 5.5 eV on Mn and 3.33 eV on Pt, and the axes are its Cartesian ones. The gap in this run is 3.57 eV.

It printed the following, with the sites numbered from 0 in the order C1, F1, F2, F3, F4, F5, F6, F7, F8, F9, F10, F11, F12, F13, F14, F15, F16, F17, F18, F19, F20, F21, F22, F23, F24, F25, F26, F27, F28, F29, F30, F31, F32, F33, F34, F35, F36, Na1, Na2, Na3, Na4, Si1, Mn1, Se1, Pt1, Pt2, Pb1, Pb2, Pb3, Pb4.

```
  ε∞ (high-frequency dielectric tensor):
        2.397585     0.036057    -0.017489
        0.036057     2.421773    -0.007164
       -0.017488    -0.007168     2.494728
  Born effective charges Z* (e; rows j = field, columns β = displacement):
    site 0:
         2.82580   -0.06984   -0.01054
         0.00108    2.58586   -0.21472
        -0.07018   -0.17179    2.42212
    site 1:
        -1.03069    0.14386    0.14700
         0.04400   -0.76431   -0.56948
         0.04307   -0.62972   -1.37770
    site 2:
        -1.01218    0.14703    0.06188
         0.08385   -1.26734   -0.46762
         0.00855   -0.46728   -1.05924
    site 3:
        -0.84455    0.38596    0.69629
         0.29768   -0.74748   -0.63959
         0.56903   -0.66449   -1.51611
    site 4:
        -1.05059   -0.45724   -0.10050
        -0.47510   -1.35998   -0.64246
        -0.11639   -0.53090   -1.29616
    site 5:
        -0.89910   -0.06210   -0.44051
        -0.03013   -0.43850    0.00868
        -0.34586   -0.01727   -0.71514
    site 6:
        -1.41758   -0.25276    0.45769
        -0.25463   -0.53799    0.20479
         0.60365    0.28394   -1.27684
    site 7:
        -1.08467    0.30170    0.24184
         0.23966   -0.52691   -0.06669
         0.21011   -0.06468   -0.42772
    site 8:
        -1.50084   -0.39222    0.30457
        -0.47827   -1.06996    0.20895
         0.36573    0.25193   -0.64931
    site 9:
        -1.45909    0.26502   -0.38628
         0.38739   -0.45356    0.17070
        -0.51118    0.19215   -1.01098
    site 10:
        -1.29156   -0.44707    0.33187
        -0.81165   -1.05908    0.32020
         0.24150    0.12016   -0.57010
    site 11:
        -1.45069    0.57237   -0.32813
         0.47897   -1.05138    0.26031
        -0.38205    0.24832   -0.54534
    site 12:
        -0.49831    0.12620    0.11676
         0.14239   -0.78474   -0.20782
         0.16894   -0.26656   -1.11747
    site 13:
        -0.84256    0.29294   -0.26337
         0.38353   -1.45439    0.57409
        -0.46731    0.73792   -1.22635
    site 14:
        -1.64748   -0.67082    0.31757
        -0.62524   -1.72129   -0.39721
         0.47288   -0.48902   -1.04921
    site 15:
        -2.23979    0.85274   -0.33515
         0.90038   -1.10771    0.13419
        -0.34296    0.11259   -0.77115
    site 16:
        -0.99321   -0.54350   -0.66198
        -0.47978   -1.38373   -0.89323
        -0.56353   -0.92427   -1.75200
    site 17:
        -1.32073    0.12073    0.20366
         0.10600   -0.74871   -0.10935
         0.24435   -0.12367   -1.34710
    site 18:
        -1.74182   -0.04280   -0.18375
        -0.10121   -0.70231   -0.22734
        -0.18993   -0.18278   -0.48615
    site 19:
        -2.04161   -0.61382   -0.17965
        -0.41950   -0.64223   -0.32930
        -0.12210   -0.37602   -0.75190
    site 20:
        -1.19358    0.09726    0.11248
         0.22758   -1.15334   -0.30040
         0.31315   -0.32642   -0.91308
    site 21:
        -0.46745    0.14673   -0.05031
         0.15804   -1.78707   -0.04550
        -0.03824   -0.05921   -0.67487
    site 22:
        -0.80085    0.06933    0.24266
         0.12257   -1.24471    0.08356
         0.18603    0.13959   -1.14485
    site 23:
        -0.43866    0.13227   -0.11753
         0.10061   -1.19495    0.58373
        -0.05852    0.54092   -0.99027
    site 24:
        -0.47714   -0.05742   -0.06797
        -0.05413   -0.64665   -0.07558
        -0.24179   -0.09812   -2.43772
    site 25:
        -0.48991   -0.05997    0.35270
        -0.09456   -0.52446    0.44464
         0.50753    0.52932   -2.15041
    site 26:
        -0.55811    0.17990   -0.12186
         0.08605   -0.97272    0.56815
        -0.07393    0.49831   -1.00928
    site 27:
        -0.72160    0.01914    0.02088
         0.02666   -1.17661    0.22410
         0.08213    0.25265   -0.98248
    site 28:
        -0.53665   -0.34980   -0.10861
        -0.37410   -1.87675   -0.19168
        -0.12016   -0.19739   -0.50902
    site 29:
        -0.89317   -0.17394    0.12514
        -0.03170   -1.67148    0.20538
         0.20362    0.22339   -0.60911
    site 30:
        -0.51762   -0.10635    0.24284
        -0.13155   -0.53975    0.37650
         0.24572    0.30833   -0.96423
    site 31:
        -0.72385   -0.16597    0.10229
        -0.14875   -0.54662   -0.02520
        -0.03529   -0.10428   -1.96178
    site 32:
        -0.43873   -0.09542   -0.01467
        -0.09333   -1.16040    0.05035
        -0.02048    0.09407   -0.42436
    site 33:
        -0.71150    0.07764    0.12981
         0.02919   -0.44763    0.18152
         0.16499    0.13676   -1.85560
    site 34:
        -1.25334   -0.93294    0.04594
        -0.98333   -1.93406    0.37627
         0.19343    0.48368   -0.68489
    site 35:
        -0.64089   -0.07149   -0.12377
        -0.01525   -1.43750   -0.08497
        -0.10459   -0.11707   -0.53361
    site 36:
        -0.60334    0.05033   -0.31032
         0.18310   -1.11117    0.62977
        -0.33746    0.29439   -1.98044
    site 37:
         1.25528    0.00551    0.09256
        -0.06333    1.19179    0.00611
         0.04345   -0.08855    1.20801
    site 38:
         1.21199    0.13786   -0.14955
         0.01871    1.04008   -0.00714
        -0.08382    0.07266    1.22608
    site 39:
         1.25953   -0.11435    0.13501
        -0.01986    1.03946    0.02434
        -0.01400    0.03724    1.19421
    site 40:
         1.06267    0.03148    0.14378
         0.03039    1.28926   -0.12931
         0.09708    0.03033    1.19101
    site 41:
         3.41457   -0.06328   -0.30204
        -0.14860    3.90917    0.55017
        -0.54152    0.41341    3.86270
    site 42:
         3.13362    0.37774   -0.37624
         0.30811    3.51773   -0.08881
        -0.24590   -0.01395    4.13044
    site 43:
         3.58027    0.69341    0.18589
         1.05890    4.44951   -0.95094
         0.25525   -0.83154    3.87740
    site 44:
         3.11273    0.16665    0.16830
         0.09363    2.84068    0.11670
         0.11368    0.26124    3.27942
    site 45:
         2.96677   -0.23379    0.18102
        -0.30389    2.96900   -0.21418
         0.24869    0.03829    3.34900
    site 46:
         3.32443   -0.16461   -0.27825
         0.06011    3.05532   -0.06876
        -0.15830   -0.06047    3.02797
    site 47:
         2.55910    0.45138    0.01050
         0.19664    3.50717    0.08100
        -0.15785    0.01960    3.47320
    site 48:
         3.16367    0.29377    0.20523
         0.24932    2.74458    0.30058
         0.17827    0.34270    3.08222
    site 49:
         2.96300    0.00255   -0.46518
         0.12337    3.10786    0.26249
        -0.41750    0.14156    3.44818
  Z* charge neutrality: 5.516e-4 e pre-enforcement
```

The principal values of the electronic permittivity ε∞ are 2.371, 2.443 and 2.500, with a mean of 2.438. Their square roots, 1.540, 1.563 and 1.581, are the refractive indices well below the gap and above the vibrations.

The log of the vibrations tells of the spins and the U.

With spin, this code has no perturbation theory for an electric field in r²SCAN, so that is in the hybrid HSE06, without a U, on the same structure and in the same spin order.

#### Born charges

A Born charge Z*(αβ) is the dipole along α that appears for each Å that the atom moves along β, which is also the force along β in a field along α. The charges have to sum to zero over the cell. Our DFT code's raw ones missed that by 0.00055 e, which it took off itself. The printed tensors come to the following in e, for one atom of each site:

| Site | Atoms | Mean | Principal values of the symmetric part |
| --- | --- | --- | --- |
| C1 | 1 | 2.611 | 2.29 2.71 2.83 |
| F1 | 1 | -1.058 | -1.77 -1.01 -0.40 |
| F2 | 1 | -1.113 | -1.66 -1.00 -0.68 |
| F3 | 1 | -1.036 | -2.26 -0.48 -0.37 |
| F4 | 1 | -1.236 | -2.09 -1.05 -0.57 |
| F5 | 1 | -0.684 | -1.21 -0.45 -0.39 |
| F6 | 1 | -1.077 | -1.97 -0.81 -0.45 |
| F7 | 1 | -0.680 | -1.26 -0.43 -0.35 |
| F8 | 1 | -1.073 | -1.90 -0.80 -0.52 |
| F9 | 1 | -0.975 | -1.84 -0.73 -0.35 |
| F10 | 1 | -0.974 | -1.91 -0.54 -0.47 |
| F11 | 1 | -1.016 | -1.95 -0.69 -0.41 |
| F12 | 1 | -0.800 | -1.29 -0.67 -0.44 |
| F13 | 1 | -1.174 | -2.19 -0.73 -0.61 |
| F14 | 1 | -1.473 | -2.34 -1.63 -0.45 |
| F15 | 1 | -1.373 | -2.78 -0.73 -0.60 |
| F16 | 1 | -1.376 | -2.84 -0.65 -0.64 |
| F17 | 1 | -1.139 | -1.59 -1.11 -0.72 |
| F18 | 1 | -0.977 | -1.78 -0.80 -0.35 |
| F19 | 1 | -1.145 | -2.26 -0.90 -0.28 |
| F20 | 1 | -1.087 | -1.55 -1.03 -0.68 |
| F21 | 1 | -0.976 | -1.81 -0.68 -0.44 |
| F22 | 1 | -1.063 | -1.32 -1.20 -0.67 |
| F23 | 1 | -0.875 | -1.68 -0.52 -0.42 |
| F24 | 1 | -1.187 | -2.45 -0.65 -0.45 |
| F25 | 1 | -1.055 | -2.39 -0.43 -0.35 |
| F26 | 1 | -0.847 | -1.55 -0.54 -0.45 |
| F27 | 1 | -0.960 | -1.34 -0.85 -0.70 |
| F28 | 1 | -0.974 | -2.00 -0.53 -0.40 |
| F29 | 1 | -1.058 | -1.73 -0.93 -0.51 |
| F30 | 1 | -0.674 | -1.25 -0.42 -0.35 |
| F31 | 1 | -1.077 | -1.97 -0.82 -0.45 |
| F32 | 1 | -0.674 | -1.18 -0.45 -0.40 |
| F33 | 1 | -1.005 | -1.89 -0.71 -0.41 |
| F34 | 1 | -1.291 | -2.70 -0.73 -0.44 |
| F35 | 1 | -0.871 | -1.45 -0.70 -0.46 |
| F36 | 1 | -1.232 | -2.25 -0.91 -0.53 |
| Na1 | 1 | 1.218 | 1.15 1.18 1.32 |
| Na2 | 1 | 1.159 | 0.98 1.15 1.34 |
| Na3 | 1 | 1.164 | 1.01 1.18 1.30 |
| Na4 | 1 | 1.181 | 0.98 1.25 1.31 |
| Si1 | 1 | 3.729 | 3.12 3.57 4.50 |
| Mn1 | 1 | 3.594 | 2.88 3.65 4.25 |
| Se1 | 1 | 3.969 | 2.63 3.95 5.32 |
| Pt1 | 1 | 3.078 | 2.75 3.03 3.45 |
| Pt2 | 1 | 3.095 | 2.69 3.08 3.52 |
| Pb1 | 1 | 3.136 | 2.88 3.09 3.44 |
| Pb2 | 1 | 3.180 | 2.45 3.48 3.61 |
| Pb3 | 1 | 2.997 | 2.52 2.94 3.54 |
| Pb4 | 1 | 3.173 | 2.65 3.13 3.74 |

The mean Born charges are +2.61 on C (nominally +4), -1.04 on F (nominally -1), +1.18 on Na (nominally +1), +3.73 on Si (nominally +4), +3.59 on Mn (nominally +4), +3.97 on Se (nominally +4), +3.09 on Pt (nominally +4) and +3.12 on Pb (nominally +2). A Born charge differs from the ion's own charge because electrons shift along the bonds as their lengths change. The nominal charges are only those assumed for the formula, and needn't be the ions' own.

#### The lattice's part

In a slow field the ions move too, along the modes that were calculated for the vibrations at Γ. A mode with the mass-weighted eigenvector e has the dipole p(α) = Σ Z*(αβ) e(β)/√m, summed over the atoms, and adds 4π(e²/4πε₀) p(α) p(β)/(V ω²) to the permittivity, where e²/4πε₀ = 14.400 eV Å.

For the mode that adds most, at 74 cm⁻¹ (A), |p|² is 0.12574 e²/amu, ω² is 0.02000 eV/Å²/amu and V is 696.27 Å³. So it adds 4π × 14.400 × 0.12574/(696.27 × 0.02000) = 1.634 to the trace, or 0.545 to the mean. All the real modes that carry a dipole follow.

| cm⁻¹ | Symmetry | Dipole p (e/√amu) | Δε xx | yy | zz | yz | xz | xy | Mean |
| --- | --- | --- | --- | --- | --- | --- | --- | --- | --- |
| 28.8 | A | -0.0097 0.0198 -0.0581 | 0.008 | 0.033 | 0.288 | -0.098 | 0.048 | -0.016 | 0.110 |
| 32.7 | A | 0.0910 -0.0033 0.0048 | 0.548 | 0.001 | 0.002 | -0.001 | 0.029 | -0.020 | 0.184 |
| 40.5 | A | 0.1054 0.0719 -0.0320 | 0.479 | 0.223 | 0.044 | -0.099 | -0.145 | 0.327 | 0.249 |
| 41.7 | A | 0.1195 -0.1244 0.0154 | 0.582 | 0.631 | 0.010 | -0.078 | 0.075 | -0.606 | 0.407 |
| 43.7 | A | 0.0649 0.1119 0.0287 | 0.156 | 0.463 | 0.030 | 0.119 | 0.069 | 0.268 | 0.216 |
| 45.3 | A | -0.0534 -0.0250 0.0513 | 0.098 | 0.022 | 0.091 | -0.044 | -0.095 | 0.046 | 0.070 |
| 46.1 | A | 0.0938 0.0881 0.0187 | 0.293 | 0.258 | 0.012 | 0.055 | 0.058 | 0.275 | 0.188 |
| 49.7 | A | -0.0544 0.0988 0.0048 | 0.085 | 0.279 | 0.001 | 0.014 | -0.007 | -0.154 | 0.121 |
| 53.8 | A | 0.0849 0.0390 -0.0559 | 0.176 | 0.037 | 0.076 | -0.053 | -0.116 | 0.081 | 0.096 |
| 56.3 | A | 0.0456 -0.0907 -0.0869 | 0.046 | 0.184 | 0.169 | 0.176 | -0.088 | -0.092 | 0.133 |
| 57.9 | A | -0.0221 -0.0816 -0.0440 | 0.010 | 0.140 | 0.041 | 0.076 | 0.021 | 0.038 | 0.064 |
| 59.7 | A | 0.0400 0.0414 -0.0085 | 0.032 | 0.034 | 0.001 | -0.007 | -0.007 | 0.033 | 0.022 |
| 62.3 | A | -0.1108 0.0831 0.0261 | 0.224 | 0.126 | 0.012 | 0.040 | -0.053 | -0.168 | 0.121 |
| 63.6 | A | -0.1124 0.0727 0.0191 | 0.220 | 0.092 | 0.006 | 0.024 | -0.037 | -0.143 | 0.106 |
| 66.1 | A | 0.1060 -0.0539 -0.0971 | 0.181 | 0.047 | 0.152 | 0.084 | -0.166 | -0.092 | 0.127 |
| 68.2 | A | 0.0189 0.0122 0.1264 | 0.005 | 0.002 | 0.243 | 0.023 | 0.036 | 0.004 | 0.084 |
| 69.6 | A | 0.0174 -0.0907 0.0606 | 0.004 | 0.120 | 0.054 | -0.080 | 0.015 | -0.023 | 0.059 |
| 71.6 | A | -0.0268 -0.0552 -0.0920 | 0.010 | 0.042 | 0.117 | 0.070 | 0.034 | 0.020 | 0.056 |
| 73.7 | A | 0.1624 -0.0006 -0.3152 | 0.343 | 0.000 | 1.292 | 0.002 | -0.665 | -0.001 | 0.545 |
| 74.2 | A | -0.0048 -0.0477 0.0777 | 0.000 | 0.029 | 0.078 | -0.048 | -0.005 | 0.003 | 0.036 |
| 77.4 | A | -0.0919 -0.0573 -0.0067 | 0.100 | 0.039 | 0.001 | 0.005 | 0.007 | 0.062 | 0.046 |
| 79.4 | A | 0.0382 0.0804 -0.0494 | 0.016 | 0.072 | 0.027 | -0.044 | -0.021 | 0.034 | 0.039 |
| 82.9 | A | -0.0625 -0.0344 0.0428 | 0.040 | 0.012 | 0.019 | -0.015 | -0.028 | 0.022 | 0.024 |
| 84.9 | A | 0.0547 0.0083 0.1837 | 0.029 | 0.001 | 0.331 | 0.015 | 0.098 | 0.004 | 0.120 |
| 87.4 | A | 0.1043 0.0012 -0.0177 | 0.101 | 0.000 | 0.003 | 0.000 | -0.017 | 0.001 | 0.035 |
| 89.1 | A | -0.0870 -0.0100 0.0718 | 0.067 | 0.001 | 0.046 | -0.006 | -0.056 | 0.008 | 0.038 |
| 91.1 | A | 0.0905 -0.0806 0.0569 | 0.070 | 0.055 | 0.028 | -0.039 | 0.044 | -0.062 | 0.051 |
| 92.9 | A | 0.1942 0.0919 0.0283 | 0.309 | 0.069 | 0.007 | 0.021 | 0.045 | 0.146 | 0.128 |
| 96.0 | A | -0.0790 -0.0203 0.0595 | 0.048 | 0.003 | 0.027 | -0.009 | -0.036 | 0.012 | 0.026 |
| 96.8 | A | -0.0664 0.1579 -0.1179 | 0.033 | 0.188 | 0.105 | -0.140 | 0.059 | -0.079 | 0.109 |
| 98.3 | A | -0.0848 0.0168 0.1017 | 0.053 | 0.002 | 0.076 | 0.013 | -0.063 | -0.010 | 0.043 |
| 100.7 | A | -0.0699 -0.0737 -0.0573 | 0.034 | 0.038 | 0.023 | 0.029 | 0.028 | 0.036 | 0.032 |
| 103.4 | A | 0.1412 -0.0912 -0.1657 | 0.132 | 0.055 | 0.182 | 0.100 | -0.155 | -0.085 | 0.123 |
| 108.3 | A | -0.0299 0.1139 -0.1707 | 0.005 | 0.078 | 0.175 | -0.117 | 0.031 | -0.021 | 0.086 |
| 110.4 | A | -0.0420 -0.0112 0.0141 | 0.010 | 0.001 | 0.001 | -0.001 | -0.003 | 0.003 | 0.004 |
| 111.1 | A | -0.0125 -0.0719 0.1071 | 0.001 | 0.030 | 0.066 | -0.044 | -0.008 | 0.005 | 0.032 |
| 112.8 | A | 0.0276 -0.1632 -0.2692 | 0.004 | 0.148 | 0.403 | 0.244 | -0.041 | -0.025 | 0.185 |
| 116.6 | A | 0.1044 -0.1706 -0.0855 | 0.057 | 0.151 | 0.038 | 0.076 | -0.046 | -0.093 | 0.082 |
| 121.2 | A | -0.1474 0.0502 0.3005 | 0.105 | 0.012 | 0.434 | 0.073 | -0.213 | -0.036 | 0.184 |
| 123.0 | A | -0.0752 0.1415 -0.0603 | 0.026 | 0.094 | 0.017 | -0.040 | 0.021 | -0.050 | 0.046 |
| 123.3 | A | 0.0127 0.1440 -0.0821 | 0.001 | 0.096 | 0.031 | -0.055 | -0.005 | 0.008 | 0.043 |
| 127.4 | A | 0.0927 0.2085 -0.1353 | 0.037 | 0.189 | 0.080 | -0.123 | -0.055 | 0.084 | 0.102 |
| 133.7 | A | 0.1786 0.0813 -0.0016 | 0.126 | 0.026 | 0.000 | 0.000 | -0.001 | 0.057 | 0.051 |
| 135.0 | A | 0.0502 0.1042 0.0175 | 0.010 | 0.042 | 0.001 | 0.007 | 0.003 | 0.020 | 0.018 |
| 138.6 | A | 0.0107 0.0403 -0.2369 | 0.000 | 0.006 | 0.206 | -0.035 | -0.009 | 0.002 | 0.071 |
| 141.6 | A | 0.0205 0.1435 -0.1286 | 0.001 | 0.073 | 0.058 | -0.065 | -0.009 | 0.010 | 0.044 |
| 146.5 | A | 0.0526 -0.2161 0.2685 | 0.009 | 0.154 | 0.238 | -0.191 | 0.046 | -0.037 | 0.133 |
| 150.8 | A | 0.0443 0.0604 0.1561 | 0.006 | 0.011 | 0.076 | 0.029 | 0.021 | 0.008 | 0.031 |
| 152.5 | A | 0.0789 0.0870 -0.0234 | 0.019 | 0.023 | 0.002 | -0.006 | -0.006 | 0.021 | 0.015 |
| 155.9 | A | -0.1446 -0.0638 -0.0784 | 0.061 | 0.012 | 0.018 | 0.015 | 0.033 | 0.027 | 0.030 |
| 159.1 | A | -0.0986 -0.0803 0.1643 | 0.027 | 0.018 | 0.075 | -0.037 | -0.045 | 0.022 | 0.040 |
| 162.9 | A | -0.0076 0.0175 0.0367 | 0.000 | 0.001 | 0.004 | 0.002 | -0.001 | 0.000 | 0.002 |
| 168.5 | A | 0.1559 0.1018 -0.0141 | 0.061 | 0.026 | 0.000 | -0.004 | -0.005 | 0.040 | 0.029 |
| 176.1 | A | -0.1198 -0.2157 -0.1398 | 0.033 | 0.106 | 0.045 | 0.069 | 0.038 | 0.059 | 0.061 |
| 180.7 | A | -0.0385 0.0710 0.0062 | 0.003 | 0.011 | 0.000 | 0.001 | -0.001 | -0.006 | 0.005 |
| 182.8 | A | -0.1303 -0.0021 -0.0695 | 0.036 | 0.000 | 0.010 | 0.000 | 0.019 | 0.001 | 0.015 |
| 190.6 | A | -0.1069 0.1234 0.0012 | 0.022 | 0.030 | 0.000 | 0.000 | 0.000 | -0.026 | 0.017 |
| 194.4 | A | -0.0466 0.0950 0.1816 | 0.004 | 0.017 | 0.062 | 0.032 | -0.016 | -0.008 | 0.028 |
| 199.2 | A | -0.1395 -0.0410 0.1726 | 0.035 | 0.003 | 0.053 | -0.013 | -0.043 | 0.010 | 0.030 |
| 201.1 | A | 0.2881 -0.1035 -0.2114 | 0.145 | 0.019 | 0.078 | 0.038 | -0.106 | -0.052 | 0.081 |
| 201.8 | A | 0.0700 -0.2267 -0.2154 | 0.008 | 0.089 | 0.081 | 0.085 | -0.026 | -0.028 | 0.059 |
| 209.1 | A | -0.0138 0.0002 0.0240 | 0.000 | 0.000 | 0.001 | 0.000 | -0.001 | 0.000 | 0.000 |
| 211.9 | A | 0.0466 0.0875 -0.0895 | 0.003 | 0.012 | 0.013 | -0.012 | -0.007 | 0.006 | 0.009 |
| 214.7 | A | 0.1810 -0.2745 0.0914 | 0.050 | 0.115 | 0.013 | -0.038 | 0.025 | -0.076 | 0.059 |
| 218.8 | A | 0.5595 0.2170 0.0091 | 0.462 | 0.070 | 0.000 | 0.003 | 0.008 | 0.179 | 0.177 |
| 222.2 | A | 0.1679 -0.0235 0.1182 | 0.040 | 0.001 | 0.020 | -0.004 | 0.028 | -0.006 | 0.020 |
| 223.6 | A | -0.0367 0.2059 -0.0861 | 0.002 | 0.060 | 0.010 | -0.025 | 0.004 | -0.011 | 0.024 |
| 228.1 | A | 0.1893 0.2309 0.0657 | 0.049 | 0.072 | 0.006 | 0.021 | 0.017 | 0.059 | 0.042 |
| 229.8 | A | 0.1478 -0.1429 0.0644 | 0.029 | 0.027 | 0.006 | -0.012 | 0.013 | -0.028 | 0.021 |
| 233.4 | A | -0.1119 -0.0414 -0.0599 | 0.016 | 0.002 | 0.005 | 0.003 | 0.009 | 0.006 | 0.008 |
| 233.8 | A | 0.0242 0.0663 0.0440 | 0.001 | 0.006 | 0.003 | 0.004 | 0.001 | 0.002 | 0.003 |
| 236.3 | A | -0.1836 -0.1736 -0.0877 | 0.043 | 0.038 | 0.010 | 0.019 | 0.020 | 0.040 | 0.030 |
| 236.6 | A | -0.0538 -0.0535 -0.1689 | 0.004 | 0.004 | 0.036 | 0.011 | 0.011 | 0.004 | 0.014 |
| 240.9 | A | 0.0619 -0.0312 -0.0742 | 0.005 | 0.001 | 0.007 | 0.003 | -0.006 | -0.002 | 0.004 |
| 243.2 | A | -0.0897 0.0360 -0.0626 | 0.010 | 0.002 | 0.005 | -0.003 | 0.007 | -0.004 | 0.005 |
| 247.5 | A | 0.1415 0.0122 0.1519 | 0.023 | 0.000 | 0.027 | 0.002 | 0.025 | 0.002 | 0.017 |
| 250.0 | A | 0.0089 -0.0695 0.0571 | 0.000 | 0.005 | 0.004 | -0.004 | 0.001 | -0.001 | 0.003 |
| 254.0 | A | 0.0552 -0.0128 0.0402 | 0.003 | 0.000 | 0.002 | -0.001 | 0.002 | -0.001 | 0.002 |
| 256.0 | A | -0.1899 -0.1300 0.1197 | 0.039 | 0.018 | 0.015 | -0.017 | -0.025 | 0.027 | 0.024 |
| 256.4 | A | -0.1072 -0.1629 -0.1657 | 0.012 | 0.029 | 0.030 | 0.029 | 0.019 | 0.019 | 0.023 |
| 259.9 | A | 0.1176 0.0531 0.1086 | 0.014 | 0.003 | 0.012 | 0.006 | 0.013 | 0.007 | 0.010 |
| 266.4 | A | 0.0297 -0.0887 0.0700 | 0.001 | 0.008 | 0.005 | -0.006 | 0.002 | -0.003 | 0.005 |
| 269.5 | A | -0.0010 -0.0940 -0.0526 | 0.000 | 0.009 | 0.003 | 0.005 | 0.000 | 0.000 | 0.004 |
| 272.8 | A | -0.3305 -0.0208 -0.2480 | 0.104 | 0.000 | 0.058 | 0.005 | 0.078 | 0.007 | 0.054 |
| 274.5 | A | -0.0453 -0.0520 -0.1792 | 0.002 | 0.003 | 0.030 | 0.009 | 0.008 | 0.002 | 0.012 |
| 280.5 | A | 0.0845 -0.1200 -0.0998 | 0.006 | 0.013 | 0.009 | 0.011 | -0.008 | -0.009 | 0.009 |
| 285.1 | A | 0.0772 0.0800 0.0019 | 0.005 | 0.006 | 0.000 | 0.000 | 0.000 | 0.005 | 0.004 |
| 287.2 | A | 0.1102 -0.2847 -0.1084 | 0.010 | 0.069 | 0.010 | 0.026 | -0.010 | -0.027 | 0.030 |
| 289.6 | A | -0.0042 0.0388 -0.1293 | 0.000 | 0.001 | 0.014 | -0.004 | 0.000 | 0.000 | 0.005 |
| 291.6 | A | -0.0252 0.2233 -0.1350 | 0.001 | 0.041 | 0.015 | -0.025 | 0.003 | -0.005 | 0.019 |
| 299.2 | A | 0.0073 0.0886 -0.0444 | 0.000 | 0.006 | 0.002 | -0.003 | 0.000 | 0.001 | 0.003 |
| 303.1 | A | 0.0393 0.3223 -0.0727 | 0.001 | 0.080 | 0.004 | -0.018 | -0.002 | 0.010 | 0.028 |
| 308.8 | A | 0.1023 -0.1568 0.2171 | 0.008 | 0.018 | 0.035 | -0.025 | 0.016 | -0.012 | 0.020 |
| 310.8 | A | 0.0895 -0.2939 0.0985 | 0.006 | 0.063 | 0.007 | -0.021 | 0.006 | -0.019 | 0.025 |
| 316.8 | A | -0.0055 0.0160 -0.2813 | 0.000 | 0.000 | 0.056 | -0.003 | 0.001 | 0.000 | 0.019 |
| 326.6 | A | -0.0558 0.0081 0.1270 | 0.002 | 0.000 | 0.011 | 0.001 | -0.005 | 0.000 | 0.004 |
| 327.1 | A | 0.1778 -0.0981 -0.1904 | 0.021 | 0.006 | 0.024 | 0.012 | -0.022 | -0.012 | 0.017 |
| 336.4 | A | 0.1689 -0.2812 -0.0628 | 0.018 | 0.049 | 0.002 | 0.011 | -0.007 | -0.030 | 0.023 |
| 344.5 | A | -0.0815 -0.2422 -0.0399 | 0.004 | 0.035 | 0.001 | 0.006 | 0.002 | 0.012 | 0.013 |
| 352.7 | A | -0.0563 0.0540 0.1535 | 0.002 | 0.002 | 0.013 | 0.005 | -0.005 | -0.002 | 0.006 |
| 376.0 | A | -0.2081 -0.5266 -0.0378 | 0.022 | 0.139 | 0.001 | 0.010 | 0.004 | 0.055 | 0.054 |
| 388.1 | A | 0.1152 0.0532 0.0335 | 0.006 | 0.001 | 0.001 | 0.001 | 0.002 | 0.003 | 0.003 |
| 388.5 | A | -0.1588 -0.0690 0.1416 | 0.012 | 0.002 | 0.009 | -0.005 | -0.011 | 0.005 | 0.008 |
| 389.5 | A | 0.0640 -0.0324 -0.0034 | 0.002 | 0.000 | 0.000 | 0.000 | 0.000 | -0.001 | 0.001 |
| 395.1 | A | -0.2483 -0.2325 -0.0987 | 0.028 | 0.024 | 0.004 | 0.010 | 0.011 | 0.026 | 0.019 |
| 399.4 | A | -0.2255 0.1015 -0.2237 | 0.023 | 0.005 | 0.022 | -0.010 | 0.022 | -0.010 | 0.016 |
| 412.8 | A | -0.2771 0.0083 -0.1364 | 0.032 | 0.000 | 0.008 | 0.000 | 0.016 | -0.001 | 0.013 |
| 425.3 | A | 0.0918 -0.1182 0.2585 | 0.003 | 0.005 | 0.026 | -0.012 | 0.009 | -0.004 | 0.012 |
| 433.0 | A | 0.0846 -0.3270 0.5351 | 0.003 | 0.040 | 0.108 | -0.066 | 0.017 | -0.010 | 0.050 |
| 437.3 | A | 0.0128 -0.0691 0.1838 | 0.000 | 0.002 | 0.012 | -0.005 | 0.001 | 0.000 | 0.005 |
| 460.1 | A | 0.3894 0.2111 0.1257 | 0.051 | 0.015 | 0.005 | 0.009 | 0.016 | 0.027 | 0.024 |
| 466.5 | A | 0.1781 0.4290 -0.0624 | 0.010 | 0.060 | 0.001 | -0.009 | -0.004 | 0.025 | 0.024 |
| 473.8 | A | 0.1666 -0.0042 0.0103 | 0.009 | 0.000 | 0.000 | 0.000 | 0.001 | 0.000 | 0.003 |
| 490.1 | A | -0.0634 0.1187 0.0331 | 0.001 | 0.004 | 0.000 | 0.001 | -0.001 | -0.002 | 0.002 |
| 501.1 | A | -0.0629 0.0643 0.2216 | 0.001 | 0.001 | 0.014 | 0.004 | -0.004 | -0.001 | 0.005 |
| 503.5 | A | 0.1567 -0.1301 -0.1458 | 0.007 | 0.005 | 0.006 | 0.005 | -0.006 | -0.006 | 0.006 |
| 507.6 | A | -0.0417 0.0555 -0.1700 | 0.000 | 0.001 | 0.008 | -0.003 | 0.002 | -0.001 | 0.003 |
| 513.3 | A | -0.0009 -0.0605 -0.1129 | 0.000 | 0.001 | 0.003 | 0.002 | 0.000 | 0.000 | 0.001 |
| 534.6 | A | -0.3574 -0.4418 -0.0149 | 0.032 | 0.048 | 0.000 | 0.002 | 0.001 | 0.039 | 0.027 |
| 547.1 | A | -0.4762 -0.0197 -0.2616 | 0.054 | 0.000 | 0.016 | 0.001 | 0.029 | 0.002 | 0.023 |
| 554.4 | A | -0.3157 0.0718 0.9766 | 0.023 | 0.001 | 0.219 | 0.016 | -0.071 | -0.005 | 0.081 |
| 568.5 | A | -0.1745 0.2250 -0.1619 | 0.007 | 0.011 | 0.006 | -0.008 | 0.006 | -0.009 | 0.008 |
| 569.6 | A | 0.3150 0.2135 -0.0803 | 0.022 | 0.010 | 0.001 | -0.004 | -0.006 | 0.015 | 0.011 |
| 573.1 | A | -0.4224 0.1515 -0.0374 | 0.038 | 0.005 | 0.000 | -0.001 | 0.003 | -0.014 | 0.015 |
| 577.9 | A | 0.1167 0.0639 -0.3382 | 0.003 | 0.001 | 0.024 | -0.005 | -0.008 | 0.002 | 0.009 |
| 578.2 | A | -0.0723 -0.4934 -0.1753 | 0.001 | 0.051 | 0.006 | 0.018 | 0.003 | 0.008 | 0.020 |
| 583.7 | A | -0.2333 -0.1165 -0.2163 | 0.011 | 0.003 | 0.010 | 0.005 | 0.010 | 0.006 | 0.008 |
| 587.9 | A | 0.1900 -0.3268 -0.0118 | 0.007 | 0.022 | 0.000 | 0.001 | 0.000 | -0.013 | 0.010 |
| 591.7 | A | 0.3970 -0.3285 0.0631 | 0.032 | 0.022 | 0.001 | -0.004 | 0.005 | -0.026 | 0.018 |
| 596.2 | A | -0.2425 -0.2627 0.2178 | 0.012 | 0.014 | 0.009 | -0.011 | -0.011 | 0.013 | 0.012 |
| 606.1 | A | -0.5134 -0.2838 -0.0647 | 0.051 | 0.015 | 0.001 | 0.004 | 0.006 | 0.028 | 0.022 |
| 606.2 | A | -0.1540 -0.0861 0.2092 | 0.005 | 0.001 | 0.008 | -0.003 | -0.006 | 0.003 | 0.005 |
| 611.0 | A | -0.0541 0.0008 0.0554 | 0.001 | 0.000 | 0.001 | 0.000 | -0.001 | 0.000 | 0.000 |
| 612.3 | A | -0.0766 -0.2366 0.0291 | 0.001 | 0.011 | 0.000 | -0.001 | 0.000 | 0.003 | 0.004 |
| 619.0 | A | -0.0364 0.0597 -0.0309 | 0.000 | 0.001 | 0.000 | 0.000 | 0.000 | 0.000 | 0.000 |
| 625.0 | A | -0.0257 0.0156 0.1045 | 0.000 | 0.000 | 0.002 | 0.000 | 0.000 | 0.000 | 0.001 |
| 635.3 | A | -0.0131 -0.0232 0.6814 | 0.000 | 0.000 | 0.081 | -0.003 | -0.002 | 0.000 | 0.027 |
| 651.4 | A | -0.2266 0.6329 0.2213 | 0.009 | 0.067 | 0.008 | 0.023 | -0.008 | -0.024 | 0.028 |
| 668.1 | A | 0.0620 0.4699 -0.1165 | 0.001 | 0.035 | 0.002 | -0.009 | -0.001 | 0.005 | 0.013 |
| 672.8 | A | 0.0700 0.1245 0.1409 | 0.001 | 0.002 | 0.003 | 0.003 | 0.002 | 0.001 | 0.002 |
| 706.7 | A | 0.5048 0.2838 0.4402 | 0.036 | 0.011 | 0.027 | 0.018 | 0.031 | 0.020 | 0.025 |
| 724.2 | A | 0.5016 -0.3894 -0.5222 | 0.034 | 0.020 | 0.037 | 0.027 | -0.035 | -0.026 | 0.030 |
| 797.8 | A | 0.0411 0.4769 -0.5226 | 0.000 | 0.025 | 0.030 | -0.028 | -0.002 | 0.002 | 0.019 |
| 899.0 | A | 0.0344 -0.0119 0.0260 | 0.000 | 0.000 | 0.000 | 0.000 | 0.000 | 0.000 | 0.000 |
| 1186.4 | A | -0.6470 -0.1834 -0.4050 | 0.021 | 0.002 | 0.008 | 0.004 | 0.013 | 0.006 | 0.010 |
| 1224.0 | A | 0.2068 -0.8131 0.1867 | 0.002 | 0.031 | 0.002 | -0.007 | 0.002 | -0.008 | 0.012 |
| 1235.4 | A | 0.5521 0.0589 -0.5852 | 0.014 | 0.000 | 0.016 | -0.002 | -0.015 | 0.002 | 0.010 |

With ε∞, the static permittivity is:

```
 9.405   0.176  -1.290
 0.176   8.777  -0.028
-1.290  -0.028   9.607
```

Its principal values are 8.19, 8.79 and 10.81, with a mean of 9.26, of which the lattice gives 74%. It is the value at fixed cell shape, harmonic and at 0 K.

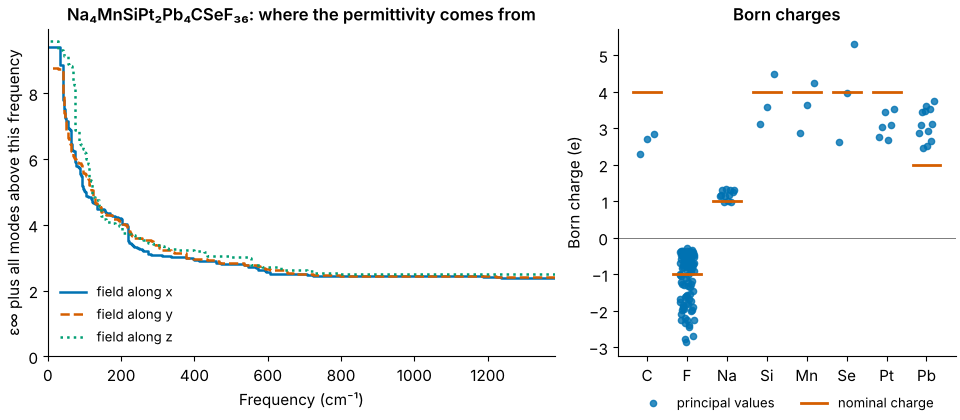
Left: the diagonal entries of the permittivity of ordering F3-1 (P1), as ε∞ plus what each real polar mode adds, summed from the highest mode down, so that they reach the static values at zero frequency. Right: the three principal values of the Born charge of each site, by element.

#### Longitudinal modes

A long longitudinal wave of polarisation carries its own field, which stiffens it. For a wave along the unit vector q, the dynamical matrix gains 4π(e²/4πε₀) (q·p)(q·p)′/(V q·ε∞·q) between any two polar modes. The table has the polar modes' frequencies in cm⁻¹, in order, without that field and for waves along each axis. A row needn't be one mode throughout, since the field mixes them.

| No field | q along x | q along y | q along z |
| --- | --- | --- | --- |
| 28.8 | 28.8 | 28.8 | 29.2 |
| 32.7 | 33.4 | 32.7 | 32.7 |
| 40.5 | 40.9 | 40.7 | 40.6 |
| 41.7 | 42.8 | 42.4 | 41.7 |
| 43.7 | 44.2 | 44.7 | 43.8 |
| 45.3 | 45.4 | 45.3 | 45.4 |
| 46.1 | 47.5 | 47.2 | 46.1 |
| 49.7 | 50.1 | 50.9 | 49.7 |
| 53.8 | 54.5 | 54.0 | 54.0 |
| 56.3 | 56.5 | 56.8 | 56.6 |
| 57.9 | 57.9 | 58.6 | 58.0 |
| 59.7 | 59.8 | 59.9 | 59.7 |
| 62.3 | 62.7 | 62.8 | 62.3 |
| 63.6 | 64.6 | 64.3 | 63.7 |
| 66.1 | 67.3 | 66.5 | 66.4 |
| 68.2 | 68.2 | 68.2 | 68.6 |
| 69.6 | 69.6 | 70.3 | 69.7 |
| 71.6 | 71.7 | 72.0 | 71.8 |
| 73.7 | 74.2 | 73.7 | 74.2 |
| 74.2 | 75.4 | 74.4 | 77.4 |
| 77.4 | 78.3 | 77.6 | 78.5 |
| 79.4 | 79.6 | 80.0 | 79.9 |
| 82.9 | 83.2 | 83.0 | 83.0 |
| 84.9 | 85.1 | 84.9 | 87.0 |
| 87.4 | 87.9 | 87.4 | 87.5 |
| 89.1 | 89.4 | 89.1 | 89.5 |
| 91.1 | 91.4 | 91.4 | 91.4 |
| 92.9 | 95.0 | 93.3 | 92.9 |
| 96.0 | 96.4 | 96.1 | 96.1 |
| 96.8 | 97.4 | 98.1 | 97.3 |
| 98.3 | 99.3 | 98.4 | 98.9 |
| 100.7 | 101.2 | 101.0 | 100.8 |
| 103.4 | 105.9 | 103.8 | 104.4 |
| 108.3 | 108.5 | 108.8 | 109.1 |
| 110.4 | 110.6 | 110.4 | 110.4 |
| 111.1 | 111.1 | 111.2 | 111.3 |
| 112.8 | 112.8 | 113.8 | 115.5 |
| 116.6 | 117.3 | 118.1 | 117.1 |
| 121.2 | 122.2 | 121.3 | 122.9 |
| 123.0 | 123.3 | 123.1 | 123.2 |
| 123.3 | 123.8 | 124.7 | 126.0 |
| 127.4 | 128.0 | 130.6 | 130.5 |
| 133.7 | 134.8 | 134.0 | 133.7 |
| 135.0 | 136.4 | 136.0 | 135.0 |
| 138.6 | 138.7 | 138.7 | 140.5 |
| 141.6 | 141.7 | 142.6 | 142.8 |
| 146.5 | 146.6 | 149.4 | 149.6 |
| 150.8 | 150.9 | 151.2 | 152.5 |
| 152.5 | 152.8 | 153.5 | 154.6 |
| 155.9 | 156.8 | 156.3 | 156.8 |
| 159.1 | 159.7 | 159.6 | 162.6 |
| 162.9 | 162.9 | 162.9 | 164.8 |
| 168.5 | 169.5 | 168.9 | 168.5 |
| 176.1 | 176.6 | 178.2 | 177.6 |
| 180.7 | 180.8 | 181.1 | 180.7 |
| 182.8 | 183.4 | 182.8 | 183.1 |
| 190.6 | 190.9 | 191.1 | 190.6 |
| 194.4 | 194.5 | 194.8 | 195.4 |
| 199.2 | 199.4 | 199.2 | 199.7 |
| 201.1 | 201.7 | 201.2 | 201.4 |
| 201.8 | 203.6 | 203.8 | 207.8 |
| 209.1 | 209.1 | 209.1 | 209.2 |
| 211.9 | 212.0 | 212.1 | 212.6 |
| 214.7 | 215.0 | 216.4 | 215.6 |
| 218.8 | 221.8 | 220.5 | 218.8 |
| 222.2 | 223.6 | 222.2 | 222.7 |
| 223.6 | 226.5 | 225.1 | 224.3 |
| 228.1 | 229.3 | 229.3 | 228.4 |
| 229.8 | 232.5 | 232.3 | 230.0 |
| 233.4 | 233.7 | 233.5 | 233.5 |
| 233.8 | 234.7 | 234.2 | 233.9 |
| 236.3 | 236.6 | 236.6 | 236.3 |
| 236.6 | 240.3 | 239.6 | 238.3 |
| 240.9 | 242.0 | 241.1 | 241.2 |
| 243.2 | 244.6 | 243.4 | 243.4 |
| 247.5 | 249.6 | 247.5 | 248.5 |
| 250.0 | 250.0 | 250.2 | 250.2 |
| 254.0 | 254.1 | 254.0 | 254.0 |
| 256.0 | 256.3 | 256.2 | 256.1 |
| 256.4 | 258.6 | 258.2 | 257.9 |
| 259.9 | 262.0 | 260.1 | 260.7 |
| 266.4 | 266.5 | 266.7 | 266.6 |
| 269.5 | 269.5 | 269.9 | 269.6 |
| 272.8 | 274.4 | 272.8 | 273.8 |
| 274.5 | 279.3 | 274.6 | 277.4 |
| 280.5 | 282.5 | 280.8 | 281.3 |
| 285.1 | 285.7 | 285.1 | 285.1 |
| 287.2 | 289.5 | 288.9 | 287.6 |
| 289.6 | 289.7 | 289.7 | 290.2 |
| 291.6 | 291.8 | 293.7 | 292.9 |
| 299.2 | 299.2 | 299.4 | 299.3 |
| 303.1 | 303.2 | 305.7 | 303.2 |
| 308.8 | 309.3 | 309.2 | 309.9 |
| 310.8 | 311.5 | 316.6 | 311.4 |
| 316.8 | 316.8 | 317.1 | 320.2 |
| 326.6 | 326.6 | 326.6 | 326.8 |
| 327.1 | 328.6 | 327.5 | 330.3 |
| 336.4 | 337.9 | 339.0 | 336.7 |
| 344.5 | 344.8 | 347.4 | 344.5 |
| 352.7 | 352.8 | 352.9 | 353.7 |
| 376.0 | 377.2 | 384.7 | 376.0 |
| 388.1 | 388.2 | 388.2 | 388.1 |
| 388.5 | 389.1 | 388.9 | 389.0 |
| 389.5 | 389.8 | 389.6 | 389.5 |
| 395.1 | 396.5 | 397.7 | 395.3 |
| 399.4 | 401.7 | 400.7 | 400.7 |
| 412.8 | 415.8 | 412.8 | 413.2 |
| 425.3 | 425.6 | 425.6 | 426.2 |
| 433.0 | 433.3 | 436.2 | 436.7 |
| 437.3 | 437.3 | 437.9 | 443.3 |
| 460.1 | 463.3 | 460.8 | 460.6 |
| 466.5 | 468.0 | 473.0 | 466.6 |
| 473.8 | 475.0 | 473.8 | 473.8 |
| 490.1 | 490.2 | 490.6 | 490.1 |
| 501.1 | 501.2 | 501.2 | 501.9 |
| 503.5 | 504.0 | 503.9 | 504.0 |
| 507.6 | 507.7 | 507.7 | 508.3 |
| 513.3 | 513.3 | 513.3 | 513.5 |
| 534.6 | 536.4 | 538.8 | 534.6 |
| 547.1 | 550.2 | 547.1 | 547.5 |
| 554.4 | 557.0 | 554.5 | 567.1 |
| 568.5 | 568.6 | 568.8 | 569.4 |
| 569.6 | 570.6 | 570.3 | 571.5 |
| 573.1 | 576.7 | 573.3 | 573.1 |
| 577.9 | 578.1 | 577.9 | 578.1 |
| 578.2 | 579.0 | 581.8 | 581.9 |
| 583.7 | 584.8 | 584.0 | 587.8 |
| 587.9 | 588.4 | 589.4 | 588.4 |
| 591.7 | 594.4 | 594.2 | 591.9 |
| 596.2 | 598.6 | 599.7 | 598.4 |
| 606.1 | 606.2 | 606.2 | 606.1 |
| 606.2 | 610.9 | 608.9 | 608.0 |
| 611.0 | 612.2 | 611.0 | 611.1 |
| 612.3 | 618.8 | 615.5 | 612.4 |
| 619.0 | 622.5 | 619.2 | 619.0 |
| 625.0 | 625.1 | 625.0 | 625.1 |
| 635.3 | 635.3 | 635.3 | 647.0 |
| 651.4 | 653.4 | 659.0 | 656.0 |
| 668.1 | 668.2 | 672.4 | 668.6 |
| 672.8 | 672.9 | 679.8 | 673.7 |
| 706.7 | 711.8 | 709.2 | 710.8 |
| 724.2 | 734.4 | 730.0 | 734.2 |
| 797.8 | 797.9 | 804.0 | 805.5 |
| 899.0 | 899.1 | 899.0 | 899.1 |
| 1186.4 | 1191.6 | 1186.8 | 1188.4 |
| 1224.0 | 1224.5 | 1232.7 | 1224.3 |
| 1235.4 | 1240.1 | 1235.6 | 1240.2 |

The Lyddane–Sachs–Teller relation checks the bookkeeping: the product of the squared frequencies with the field, over that without it, has to equal ε(0)/ε∞ along q. Along x the product is 3.923, and 9.405/2.398 = 3.923. Along y the product is 3.624, and 8.777/2.422 = 3.624. Along z the product is 3.851, and 9.607/2.495 = 3.851.

Over all directions the highest polar vibration reaches 1244 cm⁻¹, against 1235 without the field.

#### Error bars

The response was calculated again on the same structure on a mesh of 2×2×2, to see how much rests on the k-points. That run printed:

```
  ε∞ (high-frequency dielectric tensor):
        2.390355     0.035914    -0.017677
        0.035914     2.419956    -0.007477
       -0.017677    -0.007481     2.493803
  Born effective charges Z* (e; rows j = field, columns β = displacement):
    site 0:
         2.82564   -0.07012   -0.01077
         0.00097    2.58594   -0.21437
        -0.07015   -0.17190    2.42215
    site 1:
        -1.02961    0.14216    0.14586
         0.04396   -0.76420   -0.56915
         0.04294   -0.62953   -1.37730
    site 2:
        -1.01214    0.14656    0.06166
         0.08373   -1.26698   -0.46737
         0.00845   -0.46704   -1.05911
    site 3:
        -0.84700    0.38702    0.69874
         0.29839   -0.74776   -0.64030
         0.56969   -0.66491   -1.51695
    site 4:
        -1.05070   -0.45688   -0.10075
        -0.47541   -1.35992   -0.64228
        -0.11643   -0.53076   -1.29601
    site 5:
        -0.89914   -0.06195   -0.44035
        -0.03019   -0.43856    0.00859
        -0.34587   -0.01724   -0.71516
    site 6:
        -1.41810   -0.25270    0.45806
        -0.25463   -0.53801    0.20472
         0.60369    0.28387   -1.27689
    site 7:
        -1.08435    0.30162    0.24195
         0.23973   -0.52695   -0.06681
         0.21009   -0.06468   -0.42771
    site 8:
        -1.50095   -0.39242    0.30467
        -0.47842   -1.07019    0.20900
         0.36574    0.25186   -0.64931
    site 9:
        -1.45893    0.26548   -0.38610
         0.38750   -0.45378    0.17082
        -0.51120    0.19213   -1.01085
    site 10:
        -1.29167   -0.44698    0.33188
        -0.81167   -1.05907    0.32014
         0.24156    0.12021   -0.57013
    site 11:
        -1.45162    0.57237   -0.32832
         0.47915   -1.05135    0.26021
        -0.38215    0.24827   -0.54543
    site 12:
        -0.49854    0.12653    0.11717
         0.14241   -0.78476   -0.20804
         0.16894   -0.26652   -1.11742
    site 13:
        -0.84257    0.29326   -0.26328
         0.38349   -1.45420    0.57396
        -0.46734    0.73794   -1.22638
    site 14:
        -1.64698   -0.66945    0.31774
        -0.62552   -1.72193   -0.39720
         0.47297   -0.48874   -1.04927
    site 15:
        -2.24226    0.85445   -0.33542
         0.90152   -1.10858    0.13433
        -0.34322    0.11272   -0.77127
    site 16:
        -0.99200   -0.54503   -0.66221
        -0.47954   -1.38447   -0.89378
        -0.56323   -0.92481   -1.75249
    site 17:
        -1.32046    0.12043    0.20337
         0.10589   -0.74858   -0.10897
         0.24438   -0.12360   -1.34700
    site 18:
        -1.74194   -0.04270   -0.18354
        -0.10156   -0.70209   -0.22729
        -0.19084   -0.18277   -0.48633
    site 19:
        -2.04728   -0.61548   -0.17993
        -0.42068   -0.64270   -0.32949
        -0.12202   -0.37615   -0.75204
    site 20:
        -1.19387    0.09748    0.11259
         0.22754   -1.15320   -0.30027
         0.31312   -0.32628   -0.91298
    site 21:
        -0.46752    0.14678   -0.05030
         0.15805   -1.78705   -0.04549
        -0.03825   -0.05924   -0.67485
    site 22:
        -0.80080    0.06909    0.24198
         0.12244   -1.24448    0.08391
         0.18605    0.13960   -1.14480
    site 23:
        -0.43883    0.13291   -0.11812
         0.10070   -1.19514    0.58375
        -0.05854    0.54087   -0.99021
    site 24:
        -0.47737   -0.05748   -0.06854
        -0.05419   -0.64670   -0.07578
        -0.24174   -0.09808   -2.43777
    site 25:
        -0.48980   -0.06011    0.35260
        -0.09457   -0.52453    0.44475
         0.50754    0.52930   -2.15045
    site 26:
        -0.55759    0.17913   -0.12140
         0.08610   -0.97264    0.56795
        -0.07398    0.49836   -1.00938
    site 27:
        -0.72167    0.01900    0.02099
         0.02667   -1.17647    0.22417
         0.08213    0.25274   -0.98246
    site 28:
        -0.53749   -0.35070   -0.10940
        -0.37449   -1.87713   -0.19211
        -0.12040   -0.19761   -0.50925
    site 29:
        -0.89355   -0.17350    0.12539
        -0.03187   -1.67182    0.20549
         0.20361    0.22321   -0.60905
    site 30:
        -0.51755   -0.10631    0.24286
        -0.13149   -0.53969    0.37635
         0.24573    0.30836   -0.96424
    site 31:
        -0.72405   -0.16614    0.10173
        -0.14877   -0.54659   -0.02538
        -0.03520   -0.10425   -1.96154
    site 32:
        -0.43868   -0.09523   -0.01467
        -0.09333   -1.16043    0.05031
        -0.02047    0.09414   -0.42436
    site 33:
        -0.71134    0.07754    0.13033
         0.02929   -0.44767    0.18161
         0.16502    0.13674   -1.85553
    site 34:
        -1.25358   -0.93295    0.04589
        -0.98334   -1.93395    0.37611
         0.19347    0.48375   -0.68494
    site 35:
        -0.64036   -0.07106   -0.12352
        -0.01533   -1.43699   -0.08512
        -0.10459   -0.11687   -0.53353
    site 36:
        -0.60352    0.05116   -0.31080
         0.18298   -1.11090    0.62945
        -0.33748    0.29448   -1.98048
    site 37:
         1.25509    0.00528    0.09202
        -0.06327    1.19179    0.00607
         0.04352   -0.08849    1.20805
    site 38:
         1.21201    0.13788   -0.14912
         0.01873    1.04005   -0.00721
        -0.08380    0.07272    1.22601
    site 39:
         1.25954   -0.11428    0.13455
        -0.01988    1.03948    0.02434
        -0.01401    0.03723    1.19422
    site 40:
         1.06261    0.03151    0.14370
         0.03031    1.28924   -0.12941
         0.09707    0.03030    1.19096
    site 41:
         3.41547   -0.06296   -0.30161
        -0.14854    3.90867    0.54935
        -0.54157    0.41302    3.86224
    site 42:
         3.13507    0.37765   -0.37593
         0.30835    3.51810   -0.08865
        -0.24610   -0.01381    4.13027
    site 43:
         3.58107    0.69261    0.18616
         1.05904    4.44929   -0.95033
         0.25523   -0.83170    3.87748
    site 44:
         3.11645    0.16744    0.16755
         0.09417    2.84123    0.11717
         0.11393    0.26153    3.28002
    site 45:
         2.96764   -0.23412    0.18158
        -0.30374    2.96905   -0.21398
         0.24885    0.03823    3.34918
    site 46:
         3.32545   -0.16515   -0.27772
         0.05993    3.05564   -0.06856
        -0.15829   -0.06053    3.02792
    site 47:
         2.55940    0.45112    0.00879
         0.19660    3.50707    0.08128
        -0.15799    0.01974    3.47352
    site 48:
         3.16480    0.29222    0.20611
         0.24913    2.74552    0.30065
         0.17853    0.34250    3.08243
    site 49:
         2.96359    0.00503   -0.46415
         0.12369    3.10839    0.26288
        -0.41740    0.14171    3.44845
  Z* charge neutrality: 5.610e-4 e pre-enforcement
```

Its mean ε∞ is 2.4347, and its Born charges differ from the first run's by at most 0.006 e. Our DFT code warns that this run's mesh is coarse for a field.

The mean of ε∞ is 2.44 ± 0.01. Worked out again, it changes by 0.003 with the field's response from the other k-mesh.

The mean static permittivity is 9.26 ± 0.07. Worked out again, it changes by 0.068 with every frequency raised by 0.17%, as the tests moved the first frozen mode, with its noise added in quadrature; by 0.003 with the field's response from the other k-mesh. In quadrature those give 0.068.

The error bars are numerical, and rounded up. They leave out the functional's own error, which is usually the larger, and all effects of temperature.

### Ordering F3-5 (P1)

#### The electrons' response

A steady field polarises the electrons while the nuclei stay where they are. Density-functional perturbation theory gives that response, local fields included, here in HSE06 in our DFT code, starting from a mesh of 3×3×2 k-points. The cell is the one that was relaxed for the vibrations, in r²SCAN+rVV10 with a Hubbard U of 5.5 eV on Mn and 3.33 eV on Pt, and the axes are its Cartesian ones. The gap in this run is 3.54 eV.

It printed the following, with the sites numbered from 0 in the order C1, F1, F2, F3, F4, F5, F6, F7, F8, F9, F10, F11, F12, F13, F14, F15, F16, F17, F18, F19, F20, F21, F22, F23, F24, F25, F26, F27, F28, F29, F30, F31, F32, F33, F34, F35, F36, Na1, Na2, Na3, Na4, Si1, Mn1, Se1, Pt1, Pt2, Pb1, Pb2, Pb3, Pb4.

```
  ε∞ (high-frequency dielectric tensor):
        2.397828     0.037173    -0.022748
        0.037174     2.409874    -0.007853
       -0.022749    -0.007854     2.500018
  Born effective charges Z* (e; rows j = field, columns β = displacement):
    site 0:
         2.82627   -0.06647    0.01355
        -0.00274    2.57345   -0.24438
        -0.04897   -0.18369    2.42132
    site 1:
        -1.10171    0.16020    0.14097
         0.06233   -0.77336   -0.57860
         0.05144   -0.64694   -1.34390
    site 2:
        -1.01932    0.16065    0.07258
         0.08955   -1.28206   -0.47615
         0.01617   -0.47452   -1.06431
    site 3:
        -0.85687    0.40746    0.70695
         0.31363   -0.77812   -0.64872
         0.57691   -0.67236   -1.47542
    site 4:
        -1.05748   -0.44954   -0.08052
        -0.45846   -1.34923   -0.63750
        -0.08907   -0.51580   -1.30418
    site 5:
        -0.92533   -0.03684   -0.45496
         0.00371   -0.43352    0.04586
        -0.36008    0.00854   -0.72124
    site 6:
        -1.27447   -0.25305    0.47856
        -0.28168   -0.44929    0.21452
         0.47734    0.24466   -1.20600
    site 7:
        -1.04679    0.31296    0.23973
         0.24909   -0.54812   -0.07328
         0.19900   -0.06910   -0.43138
    site 8:
        -1.36537   -0.40229    0.28027
        -0.38112   -0.99362    0.17420
         0.38424    0.27400   -0.55065
    site 9:
        -1.60954    0.29187   -0.38213
         0.38151   -0.54660    0.18185
        -0.64440    0.25108   -1.08600
    site 10:
        -1.34909   -0.41912    0.33965
        -0.78203   -0.91360    0.25759
         0.22783    0.06261   -0.54349
    site 11:
        -1.59141    0.55165   -0.34591
         0.54254   -1.09703    0.29210
        -0.35903    0.24331   -0.65902
    site 12:
        -0.48727    0.11911    0.10909
         0.14569   -0.80824   -0.21166
         0.16810   -0.28412   -1.14880
    site 13:
        -0.81381    0.24567   -0.22794
         0.33526   -1.51892    0.60203
        -0.42666    0.75742   -1.23809
    site 14:
        -1.64896   -0.65674    0.31441
        -0.61301   -1.74205   -0.39496
         0.47523   -0.45908   -0.98960
    site 15:
        -2.21605    0.82939   -0.33422
         0.85555   -1.08356    0.12294
        -0.35252    0.12016   -0.78671
    site 16:
        -0.99014   -0.54457   -0.66876
        -0.47084   -1.36475   -0.91000
        -0.56513   -0.94505   -1.78063
    site 17:
        -1.32034    0.10549    0.21115
         0.10958   -0.74408   -0.14066
         0.26272   -0.13992   -1.38524
    site 18:
        -1.73693   -0.04467   -0.16406
        -0.09622   -0.68289   -0.23996
        -0.18761   -0.20544   -0.49986
    site 19:
        -2.05914   -0.59541   -0.20981
        -0.39754   -0.64361   -0.35193
        -0.15797   -0.40436   -0.76158
    site 20:
        -1.20210    0.08933    0.12382
         0.21337   -1.13901   -0.30009
         0.31949   -0.32948   -0.91203
    site 21:
        -0.37935    0.11847   -0.07420
         0.10554   -1.58036   -0.10221
        -0.07524   -0.06999   -0.62855
    site 22:
        -0.78345    0.06508    0.20992
         0.11983   -1.25228    0.09722
         0.16430    0.14678   -1.12412
    site 23:
        -0.42982    0.10125   -0.09211
         0.07535   -1.17620    0.58709
        -0.03373    0.53675   -1.01142
    site 24:
        -0.36698   -0.04422   -0.03302
        -0.03188   -0.62128   -0.00958
        -0.19554   -0.09284   -2.25825
    site 25:
        -0.59496   -0.05853    0.41701
        -0.10032   -0.58093    0.45930
         0.57035    0.50526   -2.40149
    site 26:
        -0.53195    0.14896   -0.10048
         0.06259   -0.96077    0.58204
        -0.05495    0.50752   -1.04054
    site 27:
        -0.72176    0.03375    0.00100
         0.03353   -1.18806    0.21958
         0.06608    0.24978   -0.96978
    site 28:
        -0.61523   -0.35972   -0.09533
        -0.34834   -1.98385   -0.12996
        -0.10394   -0.12328   -0.58941
    site 29:
        -0.84517   -0.07985    0.11838
        -0.03558   -1.57441    0.19432
         0.21859    0.14701   -0.51365
    site 30:
        -0.52388   -0.10661    0.23715
        -0.13784   -0.53954    0.38263
         0.24491    0.30678   -0.94390
    site 31:
        -0.68371   -0.15751    0.06364
        -0.14821   -0.46069   -0.05891
        -0.00176   -0.09074   -1.80319
    site 32:
        -0.45123   -0.12770   -0.02117
        -0.11898   -1.13811    0.03720
        -0.02498    0.07965   -0.42179
    site 33:
        -0.76788    0.07704    0.09033
         0.03650   -0.54077    0.18414
         0.18505    0.14744   -1.94530
    site 34:
        -1.31691   -0.92784    0.04207
        -0.99598   -1.88057    0.38654
         0.17897    0.46830   -0.69494
    site 35:
        -0.69210    0.01136   -0.12051
        -0.02390   -1.49702   -0.06544
        -0.10731   -0.07443   -0.61351
    site 36:
        -0.57476    0.06557   -0.26404
         0.18052   -1.09088    0.63531
        -0.30421    0.29365   -2.06172
    site 37:
         1.25417    0.00233    0.09636
        -0.07231    1.18823   -0.00707
         0.04670   -0.08185    1.20114
    site 38:
         1.21835    0.12308   -0.14866
         0.01866    1.04958    0.00770
        -0.08377    0.07994    1.22691
    site 39:
         1.24893   -0.12407    0.13810
        -0.01604    1.03367    0.01757
        -0.01213    0.04107    1.18764
    site 40:
         1.06068    0.04410    0.13805
         0.04414    1.30279   -0.11701
         0.09426    0.03227    1.19059
    site 41:
         3.41805   -0.08111   -0.29651
        -0.16799    3.92686    0.57012
        -0.54499    0.42416    3.86088
    site 42:
         3.52563   -0.25951    0.20611
        -0.30147    3.49981   -0.29456
         0.32373   -0.09514    4.00114
    site 43:
         3.61652    0.69946    0.15955
         1.07208    4.41013   -0.90574
         0.27186   -0.77289    3.95690
    site 44:
         2.61189    0.32665   -0.34337
         0.26811    2.97058   -0.04457
        -0.22102    0.04653    3.43699
    site 45:
         3.11318    0.17855    0.13126
         0.10071    2.84212    0.11609
         0.09222    0.28358    3.28446
    site 46:
         3.33396   -0.18030   -0.29383
         0.05511    3.00685   -0.04791
        -0.18035   -0.03418    3.05129
    site 47:
         2.56762    0.43911   -0.01682
         0.17890    3.55426    0.07316
        -0.17155    0.01285    3.42682
    site 48:
         3.11959    0.26535    0.17701
         0.18897    2.63174    0.25220
         0.13848    0.30275    3.14902
    site 49:
         3.03642    0.00174   -0.48832
         0.14012    2.96732    0.29755
        -0.44711    0.19133    3.51457
  Z* charge neutrality: 6.321e-4 e pre-enforcement
```

The principal values of the electronic permittivity ε∞ are 2.365, 2.435 and 2.508, with a mean of 2.436. Their square roots, 1.538, 1.560 and 1.584, are the refractive indices well below the gap and above the vibrations.

The log of the vibrations tells of the spins and the U.

With spin, this code has no perturbation theory for an electric field in r²SCAN, so that is in the hybrid HSE06, without a U, on the same structure and in the same spin order.

#### Born charges

A Born charge Z*(αβ) is the dipole along α that appears for each Å that the atom moves along β, which is also the force along β in a field along α. The charges have to sum to zero over the cell. Our DFT code's raw ones missed that by 0.00063 e, which it took off itself. The printed tensors come to the following in e, for one atom of each site:

| Site | Atoms | Mean | Principal values of the symmetric part |
| --- | --- | --- | --- |
| C1 | 1 | 2.607 | 2.27 2.72 2.83 |
| F1 | 1 | -1.073 | -1.76 -1.07 -0.38 |
| F2 | 1 | -1.122 | -1.68 -1.00 -0.68 |
| F3 | 1 | -1.037 | -2.26 -0.48 -0.38 |
| F4 | 1 | -1.237 | -2.06 -1.08 -0.58 |
| F5 | 1 | -0.693 | -1.24 -0.45 -0.38 |
| F6 | 1 | -0.977 | -1.81 -0.76 -0.36 |
| F7 | 1 | -0.675 | -1.24 -0.43 -0.36 |
| F8 | 1 | -0.970 | -1.75 -0.75 -0.42 |
| F9 | 1 | -1.081 | -2.03 -0.77 -0.44 |
| F10 | 1 | -0.935 | -1.85 -0.51 -0.44 |
| F11 | 1 | -1.116 | -2.08 -0.75 -0.52 |
| F12 | 1 | -0.815 | -1.32 -0.69 -0.44 |
| F13 | 1 | -1.190 | -2.21 -0.75 -0.61 |
| F14 | 1 | -1.460 | -2.33 -1.60 -0.44 |
| F15 | 1 | -1.362 | -2.73 -0.75 -0.61 |
| F16 | 1 | -1.379 | -2.86 -0.65 -0.62 |
| F17 | 1 | -1.150 | -1.63 -1.11 -0.71 |
| F18 | 1 | -0.973 | -1.77 -0.81 -0.34 |
| F19 | 1 | -1.155 | -2.27 -0.91 -0.28 |
| F20 | 1 | -1.084 | -1.55 -1.03 -0.67 |
| F21 | 1 | -0.863 | -1.60 -0.65 -0.34 |
| F22 | 1 | -1.053 | -1.33 -1.16 -0.67 |
| F23 | 1 | -0.872 | -1.67 -0.53 -0.42 |
| F24 | 1 | -1.082 | -2.27 -0.62 -0.36 |
| F25 | 1 | -1.192 | -2.64 -0.51 -0.43 |
| F26 | 1 | -0.844 | -1.56 -0.52 -0.45 |
| F27 | 1 | -0.960 | -1.34 -0.84 -0.70 |
| F28 | 1 | -1.063 | -2.08 -0.62 -0.48 |
| F29 | 1 | -0.978 | -1.61 -0.90 -0.43 |
| F30 | 1 | -0.669 | -1.24 -0.42 -0.34 |
| F31 | 1 | -0.983 | -1.81 -0.76 -0.38 |
| F32 | 1 | -0.670 | -1.16 -0.46 -0.39 |
| F33 | 1 | -1.085 | -1.98 -0.77 -0.50 |
| F34 | 1 | -1.297 | -2.69 -0.77 -0.44 |
| F35 | 1 | -0.934 | -1.50 -0.77 -0.53 |
| F36 | 1 | -1.242 | -2.30 -0.90 -0.52 |
| Na1 | 1 | 1.215 | 1.14 1.18 1.33 |
| Na2 | 1 | 1.165 | 0.99 1.16 1.34 |
| Na3 | 1 | 1.157 | 1.00 1.17 1.30 |
| Na4 | 1 | 1.185 | 0.98 1.26 1.32 |
| Si1 | 1 | 3.735 | 3.12 3.56 4.53 |
| Mn1 | 1 | 3.676 | 3.23 3.56 4.24 |
| Se1 | 1 | 3.995 | 2.68 4.02 5.28 |
| Pt1 | 1 | 3.006 | 2.38 3.09 3.54 |
| Pt2 | 1 | 3.080 | 2.74 3.06 3.44 |
| Pb1 | 1 | 3.131 | 2.88 3.04 3.47 |
| Pb2 | 1 | 3.183 | 2.47 3.44 3.64 |
| Pb3 | 1 | 2.967 | 2.47 2.98 3.45 |
| Pb4 | 1 | 3.173 | 2.64 3.05 3.84 |

The mean Born charges are +2.61 on C (nominally +4), -1.04 on F (nominally -1), +1.18 on Na (nominally +1), +3.74 on Si (nominally +4), +3.68 on Mn (nominally +4), +3.99 on Se (nominally +4), +3.04 on Pt (nominally +4) and +3.11 on Pb (nominally +2). A Born charge differs from the ion's own charge because electrons shift along the bonds as their lengths change. The nominal charges are only those assumed for the formula, and needn't be the ions' own.

#### The lattice's part

In a slow field the ions move too, along the modes that were calculated for the vibrations at Γ. A mode with the mass-weighted eigenvector e has the dipole p(α) = Σ Z*(αβ) e(β)/√m, summed over the atoms, and adds 4π(e²/4πε₀) p(α) p(β)/(V ω²) to the permittivity, where e²/4πε₀ = 14.400 eV Å.

For the mode that adds most, at 41 cm⁻¹ (A), |p|² is 0.03754 e²/amu, ω² is 0.00613 eV/Å²/amu and V is 697.78 Å³. So it adds 4π × 14.400 × 0.03754/(697.78 × 0.00613) = 1.588 to the trace, or 0.529 to the mean. All the real modes that carry a dipole follow.

| cm⁻¹ | Symmetry | Dipole p (e/√amu) | Δε xx | yy | zz | yz | xz | xy | Mean |
| --- | --- | --- | --- | --- | --- | --- | --- | --- | --- |
| 28.6 | A | 0.0164 0.0112 -0.0586 | 0.023 | 0.011 | 0.297 | -0.057 | -0.083 | 0.016 | 0.110 |
| 32.3 | A | 0.0915 -0.0211 0.0203 | 0.565 | 0.030 | 0.028 | -0.029 | 0.125 | -0.130 | 0.208 |
| 39.6 | A | -0.0976 -0.0570 0.0324 | 0.429 | 0.146 | 0.047 | -0.083 | -0.142 | 0.250 | 0.207 |
| 40.8 | A | -0.1380 0.1354 -0.0138 | 0.805 | 0.775 | 0.008 | -0.079 | 0.080 | -0.790 | 0.529 |
| 43.1 | A | 0.1181 0.1079 0.0231 | 0.530 | 0.442 | 0.020 | 0.095 | 0.104 | 0.484 | 0.331 |
| 45.9 | A | -0.0461 -0.0447 0.0120 | 0.071 | 0.067 | 0.005 | -0.018 | -0.018 | 0.069 | 0.047 |
| 48.5 | A | 0.0132 0.0645 0.0890 | 0.005 | 0.125 | 0.237 | 0.172 | 0.035 | 0.026 | 0.122 |
| 49.9 | A | 0.0036 -0.0582 -0.0141 | 0.000 | 0.096 | 0.006 | 0.023 | -0.001 | -0.006 | 0.034 |
| 52.1 | A | 0.0238 -0.0714 -0.0602 | 0.015 | 0.132 | 0.094 | 0.112 | -0.037 | -0.044 | 0.080 |
| 55.1 | A | -0.0073 -0.0842 -0.0122 | 0.001 | 0.165 | 0.003 | 0.024 | 0.002 | 0.014 | 0.056 |
| 57.2 | A | -0.1288 0.0589 0.1094 | 0.358 | 0.075 | 0.258 | 0.139 | -0.304 | -0.164 | 0.230 |
| 59.3 | A | 0.0369 0.0874 -0.0063 | 0.027 | 0.153 | 0.001 | -0.011 | -0.005 | 0.065 | 0.060 |
| 62.1 | A | -0.0319 0.0524 -0.1006 | 0.019 | 0.050 | 0.185 | -0.096 | 0.059 | -0.031 | 0.085 |
| 64.6 | A | 0.0791 -0.0671 0.0311 | 0.106 | 0.076 | 0.016 | -0.035 | 0.042 | -0.090 | 0.066 |
| 66.0 | A | 0.1316 -0.1140 -0.0650 | 0.280 | 0.210 | 0.068 | 0.120 | -0.138 | -0.243 | 0.186 |
| 67.4 | A | -0.0208 -0.0020 -0.0013 | 0.007 | 0.000 | 0.000 | 0.000 | 0.000 | 0.001 | 0.002 |
| 71.1 | A | -0.0692 -0.0191 -0.1223 | 0.067 | 0.005 | 0.209 | 0.033 | 0.118 | 0.018 | 0.094 |
| 71.5 | A | -0.0157 -0.0139 -0.0609 | 0.003 | 0.003 | 0.051 | 0.012 | 0.013 | 0.003 | 0.019 |
| 73.4 | A | -0.0749 0.0164 0.1757 | 0.073 | 0.004 | 0.404 | 0.038 | -0.172 | -0.016 | 0.160 |
| 76.5 | A | -0.0831 0.0166 0.2109 | 0.083 | 0.003 | 0.535 | 0.042 | -0.211 | -0.017 | 0.207 |
| 77.0 | A | 0.0284 0.1024 0.0492 | 0.010 | 0.125 | 0.029 | 0.060 | 0.017 | 0.035 | 0.054 |
| 79.7 | A | -0.0799 -0.0749 0.0595 | 0.071 | 0.062 | 0.039 | -0.049 | -0.053 | 0.066 | 0.057 |
| 83.3 | A | 0.1545 0.0314 -0.0048 | 0.243 | 0.010 | 0.000 | -0.002 | -0.008 | 0.049 | 0.084 |
| 85.5 | A | -0.0050 0.0012 0.0446 | 0.000 | 0.000 | 0.019 | 0.001 | -0.002 | 0.000 | 0.006 |
| 87.2 | A | -0.0382 -0.1531 0.1626 | 0.014 | 0.217 | 0.245 | -0.231 | -0.058 | 0.054 | 0.159 |
| 87.8 | A | 0.0716 0.0654 -0.0348 | 0.047 | 0.039 | 0.011 | -0.021 | -0.023 | 0.043 | 0.032 |
| 88.9 | A | -0.1778 -0.0213 0.0414 | 0.282 | 0.004 | 0.015 | -0.008 | -0.066 | 0.034 | 0.100 |
| 93.5 | A | 0.1594 0.1186 -0.0082 | 0.205 | 0.113 | 0.001 | -0.008 | -0.011 | 0.152 | 0.106 |
| 95.2 | A | -0.0177 0.0053 -0.0222 | 0.002 | 0.000 | 0.004 | -0.001 | 0.003 | -0.001 | 0.002 |
| 96.5 | A | -0.1230 0.0459 -0.0064 | 0.114 | 0.016 | 0.000 | -0.002 | 0.006 | -0.043 | 0.044 |
| 99.4 | A | -0.0006 -0.0551 0.1064 | 0.000 | 0.022 | 0.081 | -0.042 | 0.000 | 0.000 | 0.034 |
| 100.2 | A | -0.0191 -0.0895 0.0052 | 0.003 | 0.056 | 0.000 | -0.003 | -0.001 | 0.012 | 0.020 |
| 102.4 | A | -0.1508 0.0438 0.1272 | 0.153 | 0.013 | 0.109 | 0.037 | -0.129 | -0.044 | 0.092 |
| 105.2 | A | -0.0972 0.1395 -0.1192 | 0.060 | 0.124 | 0.090 | -0.106 | 0.074 | -0.086 | 0.092 |
| 111.2 | A | 0.0584 -0.0323 -0.3545 | 0.019 | 0.006 | 0.717 | 0.065 | -0.118 | -0.011 | 0.248 |
| 113.1 | A | -0.0749 0.0619 0.1943 | 0.031 | 0.021 | 0.208 | 0.066 | -0.080 | -0.026 | 0.087 |
| 114.8 | A | 0.0521 -0.1646 -0.1711 | 0.015 | 0.145 | 0.157 | 0.151 | -0.048 | -0.046 | 0.105 |
| 116.0 | A | 0.1185 0.0160 -0.1938 | 0.074 | 0.001 | 0.197 | -0.016 | -0.120 | 0.010 | 0.091 |
| 121.0 | A | -0.0988 -0.0235 0.0996 | 0.047 | 0.003 | 0.048 | -0.011 | -0.047 | 0.011 | 0.032 |
| 124.9 | A | 0.0249 0.1889 -0.0722 | 0.003 | 0.161 | 0.024 | -0.062 | -0.008 | 0.021 | 0.063 |
| 126.3 | A | -0.0689 0.0025 -0.1801 | 0.021 | 0.000 | 0.143 | -0.002 | 0.055 | -0.001 | 0.055 |
| 132.9 | A | -0.1549 0.1763 -0.0394 | 0.096 | 0.124 | 0.006 | -0.028 | 0.024 | -0.109 | 0.075 |
| 133.7 | A | -0.0636 -0.0084 -0.2423 | 0.016 | 0.000 | 0.231 | 0.008 | 0.061 | 0.002 | 0.083 |
| 136.9 | A | 0.1183 0.0021 0.0455 | 0.053 | 0.000 | 0.008 | 0.000 | 0.020 | 0.001 | 0.020 |
| 141.1 | A | -0.0399 0.0759 -0.2796 | 0.006 | 0.020 | 0.277 | -0.075 | 0.040 | -0.011 | 0.101 |
| 142.2 | A | 0.0330 0.0040 0.0532 | 0.004 | 0.000 | 0.010 | 0.001 | 0.006 | 0.000 | 0.005 |
| 146.5 | A | -0.1514 0.1220 -0.0507 | 0.075 | 0.049 | 0.008 | -0.020 | 0.025 | -0.061 | 0.044 |
| 151.7 | A | -0.0858 -0.1122 -0.0106 | 0.023 | 0.039 | 0.000 | 0.004 | 0.003 | 0.030 | 0.021 |
| 153.6 | A | -0.0786 0.0486 -0.0889 | 0.018 | 0.007 | 0.024 | -0.013 | 0.021 | -0.011 | 0.016 |
| 157.5 | A | 0.0003 0.0441 0.0165 | 0.000 | 0.006 | 0.001 | 0.002 | 0.000 | 0.000 | 0.002 |
| 160.4 | A | 0.0100 0.0647 -0.0629 | 0.000 | 0.011 | 0.011 | -0.011 | -0.002 | 0.002 | 0.008 |
| 166.2 | A | -0.1200 -0.1642 0.2762 | 0.037 | 0.069 | 0.195 | -0.116 | -0.085 | 0.050 | 0.100 |
| 174.1 | A | -0.0979 -0.3231 0.0404 | 0.022 | 0.243 | 0.004 | -0.030 | -0.009 | 0.074 | 0.090 |
| 178.3 | A | -0.0399 -0.1585 -0.1138 | 0.004 | 0.056 | 0.029 | 0.040 | 0.010 | 0.014 | 0.029 |
| 182.2 | A | -0.1203 -0.0126 0.0280 | 0.031 | 0.000 | 0.002 | -0.001 | -0.007 | 0.003 | 0.011 |
| 185.5 | A | -0.0011 -0.1864 -0.1727 | 0.000 | 0.071 | 0.061 | 0.066 | 0.000 | 0.000 | 0.044 |
| 188.5 | A | 0.1915 -0.0836 -0.0445 | 0.073 | 0.014 | 0.004 | 0.007 | -0.017 | -0.032 | 0.030 |
| 193.4 | A | -0.0772 0.1653 0.1747 | 0.011 | 0.052 | 0.058 | 0.054 | -0.025 | -0.024 | 0.040 |
| 201.1 | A | 0.1357 -0.1182 -0.2685 | 0.032 | 0.024 | 0.126 | 0.055 | -0.064 | -0.028 | 0.061 |
| 203.6 | A | 0.1382 0.2659 -0.1187 | 0.032 | 0.120 | 0.024 | -0.054 | -0.028 | 0.062 | 0.059 |
| 207.1 | A | 0.2147 0.0964 -0.0305 | 0.076 | 0.015 | 0.002 | -0.005 | -0.011 | 0.034 | 0.031 |
| 208.9 | A | 0.0623 -0.0451 -0.1311 | 0.006 | 0.003 | 0.028 | 0.010 | -0.013 | -0.005 | 0.012 |
| 214.5 | A | 0.3942 0.1267 -0.1053 | 0.238 | 0.025 | 0.017 | -0.020 | -0.064 | 0.077 | 0.093 |
| 215.1 | A | -0.2363 0.1278 -0.0005 | 0.085 | 0.025 | 0.000 | 0.000 | 0.000 | -0.046 | 0.037 |
| 217.8 | A | 0.3593 0.0150 0.0450 | 0.192 | 0.000 | 0.003 | 0.001 | 0.024 | 0.008 | 0.065 |
| 223.5 | A | 0.1574 0.1660 0.0146 | 0.035 | 0.039 | 0.000 | 0.003 | 0.003 | 0.037 | 0.025 |
| 225.6 | A | -0.0032 -0.0910 0.0482 | 0.000 | 0.011 | 0.003 | -0.006 | 0.000 | 0.000 | 0.005 |
| 228.9 | A | 0.0400 -0.1094 0.0851 | 0.002 | 0.016 | 0.010 | -0.013 | 0.005 | -0.006 | 0.009 |
| 230.5 | A | -0.1549 0.0054 -0.0243 | 0.032 | 0.000 | 0.001 | 0.000 | 0.005 | -0.001 | 0.011 |
| 233.4 | A | 0.2654 0.1620 0.2240 | 0.091 | 0.034 | 0.065 | 0.047 | 0.077 | 0.056 | 0.063 |
| 234.2 | A | -0.0170 0.0450 -0.2115 | 0.000 | 0.003 | 0.058 | -0.012 | 0.005 | -0.001 | 0.020 |
| 235.9 | A | -0.0161 -0.0704 0.0356 | 0.000 | 0.006 | 0.002 | -0.003 | -0.001 | 0.001 | 0.003 |
| 238.4 | A | -0.2462 -0.0723 -0.1269 | 0.075 | 0.006 | 0.020 | 0.011 | 0.039 | 0.022 | 0.034 |
| 239.3 | A | -0.0644 0.2603 0.0956 | 0.005 | 0.083 | 0.011 | 0.031 | -0.008 | -0.021 | 0.033 |
| 245.0 | A | 0.0447 0.0195 -0.0625 | 0.002 | 0.000 | 0.005 | -0.001 | -0.003 | 0.001 | 0.002 |
| 247.3 | A | 0.0470 0.0800 -0.1084 | 0.003 | 0.007 | 0.014 | -0.010 | -0.006 | 0.004 | 0.008 |
| 252.5 | A | -0.1406 0.1536 -0.0818 | 0.022 | 0.026 | 0.007 | -0.014 | 0.013 | -0.024 | 0.018 |
| 255.9 | A | 0.0865 0.1173 -0.0135 | 0.008 | 0.015 | 0.000 | -0.002 | -0.001 | 0.011 | 0.008 |
| 257.9 | A | -0.1304 -0.0242 -0.1968 | 0.018 | 0.001 | 0.041 | 0.005 | 0.027 | 0.003 | 0.020 |
| 260.2 | A | 0.1675 -0.0760 0.0140 | 0.029 | 0.006 | 0.000 | -0.001 | 0.002 | -0.013 | 0.012 |
| 264.7 | A | -0.0029 0.0372 -0.0226 | 0.000 | 0.001 | 0.001 | -0.001 | 0.000 | 0.000 | 0.001 |
| 269.5 | A | -0.0107 0.0673 0.0883 | 0.000 | 0.004 | 0.008 | 0.006 | -0.001 | -0.001 | 0.004 |
| 270.5 | A | -0.3257 0.0440 -0.1953 | 0.102 | 0.002 | 0.037 | -0.008 | 0.061 | -0.014 | 0.047 |
| 273.9 | A | 0.0739 0.0264 -0.0629 | 0.005 | 0.001 | 0.004 | -0.002 | -0.004 | 0.002 | 0.003 |
| 276.6 | A | -0.1208 -0.0618 -0.0837 | 0.013 | 0.004 | 0.006 | 0.005 | 0.009 | 0.007 | 0.008 |
| 283.5 | A | 0.0695 0.0742 -0.2237 | 0.004 | 0.005 | 0.044 | -0.015 | -0.014 | 0.005 | 0.018 |
| 284.0 | A | -0.1696 -0.3107 -0.0751 | 0.025 | 0.084 | 0.005 | 0.020 | 0.011 | 0.046 | 0.038 |
| 285.4 | A | -0.0088 -0.0658 -0.1509 | 0.000 | 0.004 | 0.020 | 0.009 | 0.001 | 0.001 | 0.008 |
| 288.0 | A | 0.0994 0.0068 -0.0177 | 0.008 | 0.000 | 0.000 | 0.000 | -0.001 | 0.001 | 0.003 |
| 290.4 | A | -0.0226 -0.1901 -0.0544 | 0.000 | 0.030 | 0.002 | 0.009 | 0.001 | 0.004 | 0.011 |
| 292.8 | A | 0.0266 -0.0227 -0.0224 | 0.001 | 0.000 | 0.000 | 0.000 | 0.000 | 0.000 | 0.000 |
| 296.9 | A | -0.0790 0.3798 -0.1647 | 0.005 | 0.115 | 0.022 | -0.050 | 0.010 | -0.024 | 0.047 |
| 303.5 | A | -0.0242 -0.0529 0.2411 | 0.000 | 0.002 | 0.044 | -0.010 | -0.004 | 0.001 | 0.016 |
| 309.7 | A | 0.0457 -0.3900 0.0507 | 0.002 | 0.112 | 0.002 | -0.015 | 0.002 | -0.013 | 0.038 |
| 316.1 | A | -0.0775 0.0175 0.2425 | 0.004 | 0.000 | 0.041 | 0.003 | -0.013 | -0.001 | 0.015 |
| 323.0 | A | 0.0748 -0.0559 0.0430 | 0.004 | 0.002 | 0.001 | -0.002 | 0.002 | -0.003 | 0.002 |
| 327.1 | A | -0.0057 -0.0429 -0.1789 | 0.000 | 0.001 | 0.021 | 0.005 | 0.001 | 0.000 | 0.007 |
| 334.8 | A | 0.1577 -0.3510 -0.1277 | 0.016 | 0.077 | 0.010 | 0.028 | -0.013 | -0.035 | 0.034 |
| 343.9 | A | 0.0659 0.0593 0.1438 | 0.003 | 0.002 | 0.012 | 0.005 | 0.006 | 0.002 | 0.006 |
| 349.5 | A | -0.0877 0.0278 -0.0027 | 0.004 | 0.000 | 0.000 | 0.000 | 0.000 | -0.001 | 0.002 |
| 373.0 | A | 0.2453 0.5251 0.0560 | 0.030 | 0.140 | 0.002 | 0.015 | 0.007 | 0.065 | 0.057 |
| 385.8 | A | 0.0305 0.0037 -0.1086 | 0.000 | 0.000 | 0.006 | 0.000 | -0.002 | 0.000 | 0.002 |
| 387.7 | A | -0.2852 -0.0957 0.0646 | 0.038 | 0.004 | 0.002 | -0.003 | -0.009 | 0.013 | 0.015 |
| 391.1 | A | 0.0255 0.0242 0.0013 | 0.000 | 0.000 | 0.000 | 0.000 | 0.000 | 0.000 | 0.000 |
| 393.7 | A | 0.1895 0.1488 0.1370 | 0.016 | 0.010 | 0.009 | 0.009 | 0.012 | 0.013 | 0.012 |
| 397.4 | A | 0.2387 -0.1069 0.2248 | 0.025 | 0.005 | 0.023 | -0.011 | 0.024 | -0.011 | 0.018 |
| 410.9 | A | -0.2133 -0.0409 -0.0073 | 0.019 | 0.001 | 0.000 | 0.000 | 0.001 | 0.004 | 0.007 |
| 424.4 | A | -0.1619 0.2382 -0.4983 | 0.010 | 0.022 | 0.097 | -0.046 | 0.032 | -0.015 | 0.043 |
| 429.1 | A | 0.0849 -0.2472 0.4496 | 0.003 | 0.023 | 0.077 | -0.043 | 0.015 | -0.008 | 0.035 |
| 436.8 | A | 0.0063 -0.0124 -0.0562 | 0.000 | 0.000 | 0.001 | 0.000 | 0.000 | 0.000 | 0.000 |
| 456.6 | A | 0.3348 0.2249 0.1114 | 0.038 | 0.017 | 0.004 | 0.008 | 0.013 | 0.025 | 0.020 |
| 465.4 | A | 0.1326 0.4035 -0.0687 | 0.006 | 0.053 | 0.002 | -0.009 | -0.003 | 0.017 | 0.020 |
| 475.1 | A | 0.1914 -0.0279 0.0258 | 0.011 | 0.000 | 0.000 | 0.000 | 0.002 | -0.002 | 0.004 |
| 487.0 | A | -0.0733 0.0874 0.0116 | 0.002 | 0.002 | 0.000 | 0.000 | 0.000 | -0.002 | 0.001 |
| 493.5 | A | 0.0707 0.0070 -0.0603 | 0.001 | 0.000 | 0.001 | 0.000 | -0.001 | 0.000 | 0.001 |
| 500.0 | A | -0.1091 0.0317 0.2371 | 0.003 | 0.000 | 0.016 | 0.002 | -0.007 | -0.001 | 0.006 |
| 507.1 | A | 0.1202 -0.1377 -0.1262 | 0.004 | 0.005 | 0.004 | 0.005 | -0.004 | -0.005 | 0.005 |
| 514.4 | A | 0.0627 -0.1654 -0.0124 | 0.001 | 0.007 | 0.000 | 0.001 | 0.000 | -0.003 | 0.003 |
| 544.2 | A | 0.5437 0.4244 0.1528 | 0.070 | 0.043 | 0.006 | 0.015 | 0.020 | 0.055 | 0.040 |
| 547.5 | A | -0.3430 0.1860 0.0547 | 0.028 | 0.008 | 0.001 | 0.002 | -0.004 | -0.015 | 0.012 |
| 559.3 | A | -0.2190 -0.0007 1.0143 | 0.011 | 0.000 | 0.232 | 0.000 | -0.050 | 0.000 | 0.081 |
| 565.8 | A | -0.2845 -0.0012 -0.0613 | 0.018 | 0.000 | 0.001 | 0.000 | 0.004 | 0.000 | 0.006 |
| 566.7 | A | 0.0340 -0.2739 -0.5555 | 0.000 | 0.016 | 0.068 | 0.033 | -0.004 | -0.002 | 0.028 |
| 570.0 | A | -0.0750 0.3594 -0.2393 | 0.001 | 0.028 | 0.012 | -0.019 | 0.004 | -0.006 | 0.014 |
| 571.2 | A | -0.4854 -0.0845 -0.2052 | 0.051 | 0.002 | 0.009 | 0.004 | 0.022 | 0.009 | 0.021 |
| 582.1 | A | 0.2455 -0.2000 -0.0391 | 0.013 | 0.008 | 0.000 | 0.002 | -0.002 | -0.010 | 0.007 |
| 585.3 | A | 0.3412 0.1772 -0.4647 | 0.024 | 0.006 | 0.044 | -0.017 | -0.033 | 0.012 | 0.025 |
| 593.8 | A | 0.1446 -0.1644 0.1887 | 0.004 | 0.005 | 0.007 | -0.006 | 0.005 | -0.005 | 0.006 |
| 597.9 | A | -0.0238 0.2791 -0.0383 | 0.000 | 0.015 | 0.000 | -0.002 | 0.000 | -0.001 | 0.005 |
| 601.3 | A | -0.1366 0.1704 0.0342 | 0.004 | 0.006 | 0.000 | 0.001 | -0.001 | -0.005 | 0.003 |
| 606.0 | A | -0.5763 -0.0065 -0.0780 | 0.064 | 0.000 | 0.001 | 0.000 | 0.009 | 0.001 | 0.022 |
| 608.2 | A | -0.1223 0.0156 0.1419 | 0.003 | 0.000 | 0.004 | 0.000 | -0.003 | 0.000 | 0.002 |
| 611.2 | A | 0.0761 -0.0318 -0.0331 | 0.001 | 0.000 | 0.000 | 0.000 | 0.000 | 0.000 | 0.000 |
| 614.4 | A | 0.3114 -0.2802 0.1850 | 0.018 | 0.015 | 0.006 | -0.010 | 0.011 | -0.016 | 0.013 |
| 618.8 | A | -0.0333 -0.0728 0.0121 | 0.000 | 0.001 | 0.000 | 0.000 | 0.000 | 0.000 | 0.000 |
| 624.8 | A | 0.0568 -0.0233 -0.0488 | 0.001 | 0.000 | 0.000 | 0.000 | -0.001 | 0.000 | 0.000 |
| 638.2 | A | -0.0090 -0.9309 -0.1257 | 0.000 | 0.150 | 0.003 | 0.020 | 0.000 | 0.001 | 0.051 |
| 644.1 | A | -0.1871 -0.0913 0.0949 | 0.006 | 0.001 | 0.002 | -0.001 | -0.003 | 0.003 | 0.003 |
| 655.6 | A | -0.1756 -0.0105 0.2943 | 0.005 | 0.000 | 0.014 | -0.001 | -0.008 | 0.000 | 0.006 |
| 673.8 | A | -0.0678 0.0022 -0.1647 | 0.001 | 0.000 | 0.004 | 0.000 | 0.002 | 0.000 | 0.002 |
| 702.3 | A | -0.4393 -0.3555 -0.4845 | 0.028 | 0.018 | 0.034 | 0.025 | 0.030 | 0.022 | 0.026 |
| 722.3 | A | 0.5443 -0.3692 -0.4674 | 0.040 | 0.018 | 0.030 | 0.023 | -0.034 | -0.027 | 0.029 |
| 804.4 | A | -0.0215 -0.4915 0.5052 | 0.000 | 0.026 | 0.028 | -0.027 | -0.001 | 0.001 | 0.018 |
| 898.5 | A | -0.0361 0.0132 -0.0336 | 0.000 | 0.000 | 0.000 | 0.000 | 0.000 | 0.000 | 0.000 |
| 1180.7 | A | -0.6804 -0.1076 -0.4095 | 0.023 | 0.001 | 0.008 | 0.002 | 0.014 | 0.004 | 0.011 |
| 1225.7 | A | -0.2629 0.7866 -0.0220 | 0.003 | 0.029 | 0.000 | -0.001 | 0.000 | -0.010 | 0.011 |
| 1239.1 | A | 0.4826 0.2459 -0.6102 | 0.011 | 0.003 | 0.017 | -0.007 | -0.014 | 0.005 | 0.010 |

With ε∞, the static permittivity is:

```
 9.565  -0.130  -1.014
-0.130   8.486   0.075
-1.014   0.075   9.531
```

Its principal values are 8.46, 8.55 and 10.57, with a mean of 9.19, of which the lattice gives 74%. It is the value at fixed cell shape, harmonic and at 0 K.

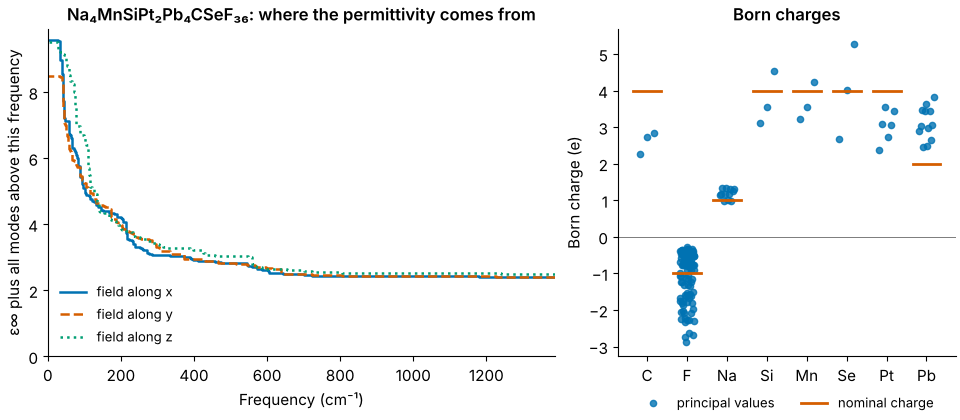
Left: the diagonal entries of the permittivity of ordering F3-5 (P1), as ε∞ plus what each real polar mode adds, summed from the highest mode down, so that they reach the static values at zero frequency. Right: the three principal values of the Born charge of each site, by element.

#### Longitudinal modes

A long longitudinal wave of polarisation carries its own field, which stiffens it. For a wave along the unit vector q, the dynamical matrix gains 4π(e²/4πε₀) (q·p)(q·p)′/(V q·ε∞·q) between any two polar modes. The table has the polar modes' frequencies in cm⁻¹, in order, without that field and for waves along each axis. A row needn't be one mode throughout, since the field mixes them.

| No field | q along x | q along y | q along z |
| --- | --- | --- | --- |
| 28.6 | 28.6 | 28.6 | 29.0 |
| 32.3 | 33.0 | 32.4 | 32.4 |
| 39.6 | 39.9 | 39.7 | 39.7 |
| 40.8 | 41.9 | 41.8 | 40.9 |
| 43.1 | 45.2 | 44.6 | 43.1 |
| 45.9 | 46.8 | 46.3 | 46.0 |
| 48.5 | 48.6 | 48.9 | 49.0 |
| 49.9 | 49.9 | 50.3 | 49.9 |
| 52.1 | 52.2 | 52.6 | 52.3 |
| 55.1 | 55.1 | 55.8 | 55.1 |
| 57.2 | 58.3 | 57.5 | 57.8 |
| 59.3 | 59.5 | 60.1 | 59.3 |
| 62.1 | 62.2 | 62.3 | 62.6 |
| 64.6 | 64.9 | 64.9 | 64.7 |
| 66.0 | 67.2 | 67.4 | 66.2 |
| 67.4 | 67.7 | 67.6 | 67.4 |
| 71.1 | 71.4 | 71.1 | 71.3 |
| 71.5 | 71.6 | 71.5 | 71.7 |
| 73.4 | 73.9 | 73.5 | 74.4 |
| 76.5 | 76.9 | 76.6 | 77.0 |
| 77.0 | 77.2 | 77.7 | 79.1 |
| 79.7 | 80.0 | 80.2 | 80.5 |
| 83.3 | 84.5 | 83.4 | 83.3 |
| 85.5 | 85.5 | 85.5 | 85.6 |
| 87.2 | 87.3 | 87.7 | 87.8 |
| 87.8 | 88.0 | 88.8 | 88.6 |
| 88.9 | 90.7 | 89.2 | 89.4 |
| 93.5 | 95.0 | 94.5 | 93.5 |
| 95.2 | 95.2 | 95.2 | 95.2 |
| 96.5 | 98.3 | 96.7 | 96.5 |
| 99.4 | 99.4 | 99.6 | 99.8 |
| 100.2 | 100.3 | 100.8 | 100.2 |
| 102.4 | 104.0 | 102.5 | 102.8 |
| 105.2 | 106.9 | 106.5 | 105.6 |
| 111.2 | 111.4 | 111.2 | 112.5 |
| 113.1 | 113.5 | 113.2 | 114.1 |
| 114.8 | 114.9 | 115.9 | 115.5 |
| 116.0 | 117.3 | 116.5 | 120.1 |
| 121.0 | 121.9 | 121.0 | 122.6 |
| 124.9 | 124.9 | 126.3 | 125.1 |
| 126.3 | 126.6 | 126.8 | 128.7 |
| 132.9 | 133.5 | 133.7 | 132.9 |
| 133.7 | 134.5 | 135.0 | 136.4 |
| 136.9 | 138.1 | 136.9 | 137.2 |
| 141.1 | 141.2 | 141.4 | 142.1 |
| 142.2 | 142.3 | 142.2 | 146.3 |
| 146.5 | 147.9 | 147.3 | 149.7 |
| 151.7 | 152.1 | 152.3 | 151.7 |
| 153.6 | 154.1 | 153.8 | 154.6 |
| 157.5 | 157.5 | 157.6 | 157.5 |
| 160.4 | 160.4 | 160.5 | 160.6 |
| 166.2 | 166.8 | 167.0 | 171.3 |
| 174.1 | 174.4 | 176.7 | 174.2 |
| 178.3 | 178.3 | 180.3 | 179.2 |
| 182.2 | 182.7 | 182.2 | 182.3 |
| 185.5 | 185.5 | 187.1 | 187.0 |
| 188.5 | 189.6 | 189.1 | 188.7 |
| 193.4 | 193.6 | 194.7 | 194.8 |
| 201.1 | 201.4 | 201.4 | 203.0 |
| 203.6 | 204.0 | 206.1 | 206.0 |
| 207.1 | 207.8 | 208.2 | 207.2 |
| 208.9 | 209.0 | 209.3 | 210.7 |
| 214.5 | 214.9 | 214.7 | 215.1 |
| 215.1 | 216.5 | 216.6 | 215.4 |
| 217.8 | 222.6 | 217.8 | 218.0 |
| 223.5 | 225.6 | 224.4 | 223.5 |
| 225.6 | 226.9 | 226.1 | 225.7 |
| 228.9 | 228.9 | 229.4 | 229.1 |
| 230.5 | 231.2 | 230.5 | 230.5 |
| 233.4 | 234.2 | 234.0 | 233.8 |
| 234.2 | 235.9 | 234.5 | 235.9 |
| 235.9 | 236.2 | 236.1 | 236.9 |
| 238.4 | 239.2 | 238.5 | 239.0 |
| 239.3 | 244.6 | 243.0 | 241.5 |
| 245.0 | 246.2 | 245.1 | 245.3 |
| 247.3 | 247.8 | 247.7 | 248.1 |
| 252.5 | 253.7 | 253.5 | 252.8 |
| 255.9 | 256.3 | 256.7 | 255.9 |
| 257.9 | 258.6 | 258.0 | 259.9 |
| 260.2 | 262.4 | 260.5 | 260.2 |
| 264.7 | 264.7 | 264.8 | 264.7 |
| 269.5 | 269.5 | 269.6 | 269.6 |
| 270.5 | 273.7 | 270.5 | 272.1 |
| 273.9 | 275.5 | 274.0 | 274.2 |
| 276.6 | 279.7 | 276.7 | 276.9 |
| 283.5 | 283.5 | 283.5 | 283.9 |
| 284.0 | 285.4 | 285.2 | 284.6 |
| 285.4 | 286.8 | 286.4 | 287.6 |
| 288.0 | 290.2 | 288.0 | 288.1 |
| 290.4 | 291.4 | 291.3 | 290.6 |
| 292.8 | 293.0 | 292.8 | 292.8 |
| 296.9 | 297.8 | 301.2 | 297.9 |
| 303.5 | 303.6 | 303.6 | 306.2 |
| 309.7 | 309.8 | 316.1 | 309.8 |
| 316.1 | 316.5 | 317.3 | 318.9 |
| 323.0 | 323.3 | 323.2 | 323.1 |
| 327.1 | 327.1 | 327.2 | 328.8 |
| 334.8 | 336.0 | 340.5 | 335.7 |
| 343.9 | 344.1 | 344.2 | 344.9 |
| 349.5 | 349.8 | 349.5 | 349.5 |
| 373.0 | 374.7 | 382.9 | 373.1 |
| 385.8 | 385.8 | 385.8 | 386.1 |
| 387.7 | 389.7 | 388.4 | 387.8 |
| 391.1 | 391.1 | 391.1 | 391.1 |
| 393.7 | 394.7 | 394.9 | 394.0 |
| 397.4 | 400.3 | 398.3 | 398.7 |
| 410.9 | 412.8 | 411.0 | 410.9 |
| 424.4 | 425.3 | 425.7 | 426.6 |
| 429.1 | 429.4 | 431.9 | 436.5 |
| 436.8 | 436.8 | 436.8 | 439.6 |
| 456.6 | 459.6 | 457.7 | 457.1 |
| 465.4 | 466.1 | 471.2 | 465.6 |
| 475.1 | 476.2 | 475.1 | 475.1 |
| 487.0 | 487.2 | 487.3 | 487.0 |
| 493.5 | 493.7 | 493.5 | 493.6 |
| 500.0 | 500.3 | 500.0 | 501.1 |
| 507.1 | 507.4 | 507.5 | 507.4 |
| 514.4 | 514.4 | 515.1 | 514.4 |
| 544.2 | 546.2 | 546.4 | 544.4 |
| 547.5 | 551.7 | 549.5 | 547.5 |
| 559.3 | 560.1 | 559.3 | 564.4 |
| 565.8 | 566.6 | 565.8 | 565.8 |
| 566.7 | 566.8 | 567.5 | 569.6 |
| 570.0 | 570.0 | 571.1 | 571.0 |
| 571.2 | 576.2 | 573.6 | 580.2 |
| 582.1 | 583.0 | 582.9 | 582.1 |
| 585.3 | 589.2 | 586.2 | 592.8 |
| 593.8 | 594.5 | 594.3 | 597.9 |
| 597.9 | 597.9 | 599.3 | 601.1 |
| 601.3 | 601.5 | 602.2 | 603.9 |
| 606.0 | 608.1 | 606.0 | 606.6 |
| 608.2 | 611.0 | 608.2 | 610.5 |
| 611.2 | 612.3 | 611.3 | 611.4 |
| 614.4 | 618.8 | 615.8 | 618.7 |
| 618.8 | 624.2 | 619.0 | 619.1 |
| 624.8 | 627.2 | 624.8 | 625.0 |
| 638.2 | 638.2 | 644.1 | 638.8 |
| 644.1 | 645.8 | 655.6 | 644.5 |
| 655.6 | 657.0 | 663.7 | 658.7 |
| 673.8 | 673.9 | 673.8 | 674.6 |
| 702.3 | 706.4 | 706.2 | 707.7 |
| 722.3 | 733.4 | 727.7 | 730.7 |
| 804.4 | 804.4 | 810.8 | 811.2 |
| 898.5 | 898.5 | 898.5 | 898.5 |
| 1180.7 | 1186.6 | 1180.9 | 1182.8 |
| 1225.7 | 1226.6 | 1233.0 | 1225.7 |
| 1239.1 | 1242.7 | 1240.8 | 1244.0 |

The Lyddane–Sachs–Teller relation checks the bookkeeping: the product of the squared frequencies with the field, over that without it, has to equal ε(0)/ε∞ along q. Along x the product is 3.989, and 9.565/2.398 = 3.989. Along y the product is 3.521, and 8.486/2.410 = 3.521. Along z the product is 3.812, and 9.531/2.500 = 3.812.

Over all directions the highest polar vibration reaches 1248 cm⁻¹, against 1239 without the field.

#### Error bars

The response was calculated again on the same structure on a mesh of 2×2×2, to see how much rests on the k-points. That run printed:

```
  ε∞ (high-frequency dielectric tensor):
        2.390507     0.037122    -0.022958
        0.037123     2.408207    -0.008170
       -0.022959    -0.008171     2.499086
  Born effective charges Z* (e; rows j = field, columns β = displacement):
    site 0:
         2.82619   -0.06672    0.01330
        -0.00282    2.57350   -0.24400
        -0.04894   -0.18381    2.42136
    site 1:
        -1.10031    0.15848    0.13988
         0.06228   -0.77324   -0.57822
         0.05127   -0.64672   -1.34355
    site 2:
        -1.01925    0.16011    0.07227
         0.08942   -1.28166   -0.47587
         0.01607   -0.47428   -1.06418
    site 3:
        -0.85950    0.40863    0.70948
         0.31447   -0.77846   -0.64958
         0.57759   -0.67284   -1.47632
    site 4:
        -1.05752   -0.44907   -0.08074
        -0.45874   -1.34912   -0.63724
        -0.08910   -0.51567   -1.30400
    site 5:
        -0.92544   -0.03668   -0.45481
         0.00364   -0.43357    0.04575
        -0.36011    0.00858   -0.72126
    site 6:
        -1.27530   -0.25328    0.47902
        -0.28177   -0.44945    0.21446
         0.47746    0.24466   -1.20607
    site 7:
        -1.04648    0.31287    0.23984
         0.24914   -0.54815   -0.07340
         0.19899   -0.06910   -0.43137
    site 8:
        -1.36570   -0.40241    0.28058
        -0.38129   -0.99385    0.17426
         0.38428    0.27390   -0.55070
    site 9:
        -1.60899    0.29182   -0.38217
         0.38165   -0.54671    0.18200
        -0.64430    0.25100   -1.08588
    site 10:
        -1.34919   -0.41903    0.33968
        -0.78204   -0.91359    0.25753
         0.22789    0.06266   -0.54353
    site 11:
        -1.59143    0.55168   -0.34590
         0.54247   -1.09709    0.29203
        -0.35904    0.24326   -0.65900
    site 12:
        -0.48748    0.11943    0.10947
         0.14571   -0.80826   -0.21190
         0.16810   -0.28410   -1.14877
    site 13:
        -0.81378    0.24597   -0.22784
         0.33521   -1.51872    0.60188
        -0.42668    0.75745   -1.23814
    site 14:
        -1.64856   -0.65544    0.31466
        -0.61330   -1.74276   -0.39495
         0.47532   -0.45888   -0.98965
    site 15:
        -2.21831    0.83089   -0.33467
         0.85661   -1.08430    0.12317
        -0.35274    0.12026   -0.78682
    site 16:
        -0.98894   -0.54604   -0.66903
        -0.47063   -1.36553   -0.91062
        -0.56482   -0.94566   -1.78122
    site 17:
        -1.32005    0.10524    0.21080
         0.10948   -0.74394   -0.14023
         0.26275   -0.13984   -1.38513
    site 18:
        -1.73697   -0.04456   -0.16386
        -0.09666   -0.68271   -0.23990
        -0.18852   -0.20540   -0.50000
    site 19:
        -2.06513   -0.59692   -0.21002
        -0.39861   -0.64404   -0.35213
        -0.15804   -0.40451   -0.76170
    site 20:
        -1.20240    0.08953    0.12391
         0.21331   -1.13886   -0.29995
         0.31946   -0.32932   -0.91193
    site 21:
        -0.37947    0.11862   -0.07419
         0.10556   -1.58035   -0.10219
        -0.07525   -0.07002   -0.62855
    site 22:
        -0.78342    0.06504    0.20929
         0.11972   -1.25211    0.09758
         0.16430    0.14679   -1.12404
    site 23:
        -0.42993    0.10189   -0.09275
         0.07542   -1.17637    0.58711
        -0.03375    0.53670   -1.01136
    site 24:
        -0.36723   -0.04435   -0.03360
        -0.03195   -0.62132   -0.00974
        -0.19549   -0.09279   -2.25835
    site 25:
        -0.59483   -0.05870    0.41679
        -0.10038   -0.58102    0.45955
         0.57036    0.50527   -2.40146
    site 26:
        -0.53157    0.14818   -0.09998
         0.06263   -0.96069    0.58182
        -0.05500    0.50757   -1.04064
    site 27:
        -0.72182    0.03360    0.00112
         0.03356   -1.18788    0.21969
         0.06609    0.24987   -0.96976
    site 28:
        -0.61557   -0.36030   -0.09570
        -0.34849   -1.98378   -0.13011
        -0.10405   -0.12340   -0.58949
    site 29:
        -0.84532   -0.07958    0.11861
        -0.03570   -1.57485    0.19442
         0.21854    0.14684   -0.51359
    site 30:
        -0.52381   -0.10657    0.23719
        -0.13778   -0.53948    0.38247
         0.24493    0.30681   -0.94392
    site 31:
        -0.68377   -0.15757    0.06332
        -0.14819   -0.46065   -0.05904
        -0.00171   -0.09074   -1.80304
    site 32:
        -0.45119   -0.12752   -0.02117
        -0.11898   -1.13813    0.03715
        -0.02498    0.07972   -0.42179
    site 33:
        -0.76792    0.07698    0.09105
         0.03658   -0.54080    0.18419
         0.18503    0.14742   -1.94520
    site 34:
        -1.31714   -0.92787    0.04209
        -0.99595   -1.88042    0.38638
         0.17900    0.46837   -0.69501
    site 35:
        -0.69198    0.01105   -0.12047
        -0.02387   -1.49673   -0.06547
        -0.10733   -0.07434   -0.61345
    site 36:
        -0.57489    0.06632   -0.26447
         0.18041   -1.09065    0.63496
        -0.30423    0.29375   -2.06178
    site 37:
         1.25395    0.00210    0.09581
        -0.07224    1.18824   -0.00707
         0.04677   -0.08180    1.20118
    site 38:
         1.21831    0.12311   -0.14826
         0.01870    1.04955    0.00760
        -0.08377    0.08001    1.22682
    site 39:
         1.24896   -0.12399    0.13765
        -0.01605    1.03370    0.01759
        -0.01214    0.04106    1.18767
    site 40:
         1.06064    0.04412    0.13803
         0.04407    1.30272   -0.11712
         0.09425    0.03225    1.19054
    site 41:
         3.41893   -0.08084   -0.29589
        -0.16796    3.92629    0.56910
        -0.54502    0.42374    3.86041
    site 42:
         3.52586   -0.25898    0.20625
        -0.30144    3.49963   -0.29470
         0.32376   -0.09510    4.00106
    site 43:
         3.61721    0.69872    0.15970
         1.07218    4.40988   -0.90511
         0.27184   -0.77307    3.95704
    site 44:
         2.61322    0.32688   -0.34347
         0.26834    2.97106   -0.04452
        -0.22119    0.04661    3.43704
    site 45:
         3.11705    0.17920    0.13055
         0.10122    2.84269    0.11666
         0.09260    0.28390    3.28510
    site 46:
         3.33481   -0.18085   -0.29316
         0.05502    3.00721   -0.04789
        -0.18039   -0.03421    3.05117
    site 47:
         2.56797    0.43873   -0.01859
         0.17886    3.55413    0.07357
        -0.17173    0.01300    3.42722
    site 48:
         3.12048    0.26381    0.17771
         0.18873    2.63267    0.25212
         0.13866    0.30258    3.14915
    site 49:
         3.03701    0.00427   -0.48732
         0.14044    2.96795    0.29793
        -0.44699    0.19155    3.51488
  Z* charge neutrality: 6.958e-4 e pre-enforcement
```

Its mean ε∞ is 2.4326, and its Born charges differ from the first run's by at most 0.006 e. Our DFT code warns that this run's mesh is coarse for a field.

The mean of ε∞ is 2.44 ± 0.01. Worked out again, it changes by 0.003 with the field's response from the other k-mesh.

The mean static permittivity is 9.19 ± 0.10. Worked out again, it changes by 0.092 with every frequency raised by 0.32%, as the tests moved the first frozen mode, with its noise added in quadrature; by 0.003 with the field's response from the other k-mesh. In quadrature those give 0.092.

The error bars are numerical, and rounded up. They leave out the functional's own error, which is usually the larger, and all effects of temperature.

Weighted over these orderings, which stand for 100% of the polymorph, the mean of ε∞ is 2.44 ± 0.01, with a spread among them of 0.00, and that of the static permittivity is 9.3 ± 0.1, with a spread among them of 0.0.

```
Our DFT code, HSE06 with spin, ε∞ and the Born charges: 50 atoms (P1 at rest), 2×2×2 k-points, 500 eV, 148 s on one NVIDIA GB200 GPU
Our DFT code, HSE06 with spin, ε∞ and the Born charges on the finer mesh: 50 atoms (P1 at rest), 3×3×2 k-points, 500 eV, 3.6 min on one NVIDIA GB200 GPU
Our DFT code, HSE06 with spin, ε∞ and the Born charges: 50 atoms (P1 at rest), 2×2×2 k-points, 500 eV, 136 s on one NVIDIA GB200 GPU
Our DFT code, HSE06 with spin, ε∞ and the Born charges on the finer mesh: 50 atoms (P1 at rest), 3×3×2 k-points, 500 eV, 3.8 min on one NVIDIA GB200 GPU
```

### Limits

The static value is harmonic, at 0 K and fixed cell shape, and leaves out any conduction by ions or electrons.

## Piezoelectricity, polarisation and second harmonics: polymorph F3 of Na4MnSiPt2Pb4CSeF36

Polymorph F3 of Na4MnSiPt2Pb4CSeF36 has several orderings, and each that is calculated stands for those nearest to it. At 300 K, ordering F3-1 (P1) stands for 84% and ordering F3-5 (P1) stands for 16% of the polymorph.

### Ordering F3-1 (P1)

#### Strained cells

The point group 1 has no inversion centre, so a strain can polarise the crystal. The relaxed cell was strained in each of the six ways, in both senses, with the atoms held at their fractional places. Each cell gave its polarisation as a Berry phase, its stress and its forces, in r²SCAN+rVV10 with a Hubbard U of 5.5 eV on Mn and 3.33 eV on Pt in our DFT code, on a mesh of 4×3×3 k-points. Shears are engineering strains, and a positive stress is a tension. The phases are along the cell's three vectors, in cycles, and only their changes mean anything. For each cell our DFT code printed the axis, the mesh, and the electronic, ionic and total phases, and returned the stress in GPa, as xx, yy, zz, yz, xz and xy, and the forces in eV/Å:

```
strain xx +1%
b1 4×3×3 0.51889182 209.07751243 209.59640425
b2 4×3×3 -0.43786287 204.18371557 203.74585270
b3 4×3×3 -0.40526098 199.95668070 199.55141972
stress 1.8655 0.5217 0.5079 0.0547 0.0620 0.0301
C1 0.07251 -0.09918 -0.10828
F1 -0.06422 0.02554 0.04098
F2 0.07115 0.03480 0.04242
F3 -0.00959 -0.01174 -0.01255
F4 -0.06309 -0.03980 -0.04888
F5 0.29043 0.01803 0.15038
F6 0.23174 0.03393 -0.03942
F7 -0.41776 0.14614 0.08156
F8 -0.22746 -0.03361 0.06057
F9 0.32262 -0.09866 0.08768
F10 -0.23759 -0.07545 0.03864
F11 -0.28893 0.07187 -0.07420
F12 -0.08759 0.04531 0.04125
F13 -0.07197 0.04494 -0.03354
F14 -0.00276 -0.01733 -0.00624
F15 0.05149 -0.01038 0.02406
F16 -0.00814 -0.01094 0.00958
F17 0.24316 -0.03090 -0.00115
F18 -0.26563 -0.13729 -0.06791
F19 0.21116 0.10638 0.06688
F20 -0.25616 0.02462 0.02130
F21 -0.03838 0.02644 -0.00950
F22 0.00032 0.04286 -0.03540
F23 0.00862 -0.00362 -0.00424
F24 0.02911 -0.00523 0.00972
F25 0.02552 -0.00809 -0.02194
F26 0.00239 0.00807 -0.00010
F27 -0.00213 -0.04135 0.04340
F28 -0.00825 -0.01918 -0.00512
F29 0.04753 -0.03027 -0.00456
F30 0.08480 0.01996 -0.09775
F31 -0.05664 -0.00479 -0.03690
F32 -0.02617 -0.07563 -0.02396
F33 -0.00747 0.00186 0.01872
F34 0.16241 0.07690 0.00686
F35 0.02019 0.02186 -0.00609
F36 0.06196 -0.02360 0.04611
Na1 -0.00222 0.00247 0.01604
Na2 0.00130 -0.01169 -0.01383
Na3 -0.00697 0.01351 0.00952
Na4 0.00377 -0.00255 0.00939
Si1 0.03244 0.00183 0.01417
Mn1 0.00113 0.02271 0.00978
Se1 0.17449 -0.07071 -0.09821
Pt1 0.06695 -0.01675 -0.00126
Pt2 -0.03656 0.00748 0.00610
Pb1 -0.00907 -0.00983 -0.00124
Pb2 -0.01113 -0.02200 -0.03341
Pb3 -0.06795 0.07724 -0.06100
Pb4 0.05661 0.03569 -0.00843

strain xx -1%
b1 4×3×3 0.52009738 209.07751243 209.59760981
b2 4×3×3 -0.43962409 204.18371557 203.74409148
b3 4×3×3 -0.40677115 199.95668070 199.54990956
stress -2.0158 -0.5605 -0.5378 -0.0568 -0.0672 -0.0388
C1 -0.08411 0.10333 0.12628
F1 0.06614 -0.02591 -0.04238
F2 -0.07481 -0.03271 -0.04131
F3 0.01220 0.00928 0.00955
F4 0.06579 0.04015 0.05174
F5 -0.30283 -0.01556 -0.16169
F6 -0.25459 -0.04153 0.04800
F7 0.44119 -0.15883 -0.08713
F8 0.25099 0.04229 -0.07013
F9 -0.35441 0.11142 -0.10144
F10 0.25563 0.08679 -0.04287
F11 0.31556 -0.08328 0.08316
F12 0.08980 -0.04609 -0.04568
F13 0.07253 -0.04281 0.03319
F14 -0.00087 0.02120 0.01025
F15 -0.06069 0.01742 -0.02780
F16 0.00936 0.01091 -0.00690
F17 -0.26213 0.03526 0.00627
F18 0.28759 0.15129 0.07527
F19 -0.22394 -0.11970 -0.07516
F20 0.27611 -0.02991 -0.02579
F21 0.03797 -0.02788 0.00870
F22 -0.00308 -0.04600 0.03938
F23 -0.00802 0.00404 0.00557
F24 -0.03054 0.00561 -0.01321
F25 -0.02416 0.00874 0.02085
F26 -0.00242 -0.00780 -0.00102
F27 0.00090 0.04211 -0.04325
F28 0.00706 0.01626 0.00504
F29 -0.05143 0.03293 0.00300
F30 -0.08331 -0.01625 0.09581
F31 0.06065 0.00553 0.03831
F32 0.02522 0.07696 0.02436
F33 0.00684 -0.00205 -0.02142
F34 -0.16805 -0.08119 -0.00568
F35 -0.02209 -0.02423 0.00852
F36 -0.06153 0.02309 -0.04693
Na1 0.00184 -0.00358 -0.01516
Na2 0.00014 0.01377 0.01646
Na3 0.00900 -0.01491 -0.01022
Na4 -0.00289 0.00167 -0.00827
Si1 -0.03015 0.00141 -0.02246
Mn1 0.00136 -0.02679 -0.00465
Se1 -0.18950 0.06445 0.10772
Pt1 -0.07569 0.02178 0.00165
Pt2 0.04200 -0.00716 -0.00378
Pb1 0.00637 0.01066 -0.00153
Pb2 0.01146 0.02373 0.03841
Pb3 0.07695 -0.08975 0.06026
Pb4 -0.05940 -0.03827 0.00810

strain yy +1%
b1 4×3×3 0.52079607 209.07751243 209.59830849
b2 4×3×3 -0.44080458 204.18371557 203.74291100
b3 4×3×3 -0.40650247 199.95668070 199.55017823
stress 0.5273 1.8909 0.5994 -0.0280 0.0276 0.0613
C1 0.04905 0.15637 0.03285
F1 -0.03925 0.07013 0.07515
F2 0.03023 0.14012 0.06758
F3 0.03078 -0.06245 -0.07077
F4 -0.01160 -0.12851 -0.03234
F5 0.05943 0.06882 0.05246
F6 0.01410 0.02040 0.00165
F7 -0.09895 0.17587 0.03987
F8 -0.03810 0.01610 0.00754
F9 0.00958 -0.01649 -0.00806
F10 -0.10590 -0.10017 0.00920
F11 -0.03395 -0.02900 -0.00308
F12 -0.03579 0.18607 0.06572
F13 -0.03020 0.07762 -0.02836
F14 -0.01582 -0.01976 -0.00316
F15 0.00742 -0.00586 0.00169
F16 -0.00921 -0.05978 -0.00324
F17 0.05153 -0.05168 0.00410
F18 -0.04931 -0.06208 -0.02185
F19 0.03582 0.03073 0.01230
F20 -0.06681 0.01825 0.00577
F21 -0.07490 0.28851 0.00327
F22 0.00008 0.18441 -0.05800
F23 0.03563 -0.21273 0.14809
F24 0.01559 0.00792 -0.00412
F25 -0.00333 -0.02285 0.02432
F26 -0.02748 0.20807 -0.14690
F27 -0.00295 -0.18758 0.11110
F28 -0.07766 -0.33857 -0.05666
F29 0.06484 -0.23302 0.00001
F30 0.04730 0.13311 -0.09818
F31 -0.01146 0.00074 -0.01533
F32 -0.06351 -0.53736 -0.04118
F33 -0.00577 -0.00318 -0.00084
F34 0.06979 0.05854 0.03277
F35 0.08308 0.38583 0.05285
F36 0.05144 -0.06774 0.06412
Na1 -0.00090 0.00839 0.01034
Na2 -0.02187 0.01467 -0.01996
Na3 -0.00087 -0.04372 0.01097
Na4 0.00448 0.01440 -0.00690
Si1 0.03037 0.00584 -0.07121
Mn1 0.05843 -0.04861 -0.00283
Se1 0.05457 -0.19667 -0.10671
Pt1 0.00450 0.01934 0.00451
Pt2 0.04231 -0.02336 0.00198
Pb1 -0.03162 0.01981 -0.01818
Pb2 -0.04117 0.00763 -0.04315
Pb3 0.01817 0.07469 0.00501
Pb4 0.02990 0.05876 0.01583

strain yy -1%
b1 4×3×3 0.51811470 209.07751243 209.59562713
b2 4×3×3 -0.43670972 204.18371557 203.74700585
b3 4×3×3 -0.40547940 199.95668070 199.55120131
stress -0.5546 -2.0415 -0.6405 0.0316 -0.0316 -0.0739
C1 -0.05797 -0.19718 -0.03142
F1 0.04237 -0.07226 -0.07703
F2 -0.03298 -0.14576 -0.07082
F3 -0.03195 0.06244 0.07255
F4 0.01165 0.13396 0.03676
F5 -0.05923 -0.06840 -0.05476
F6 -0.01544 -0.02316 -0.00159
F7 0.10201 -0.18150 -0.04319
F8 0.04178 -0.02078 -0.00840
F9 -0.00895 0.01658 0.00752
F10 0.11372 0.10633 -0.00950
F11 0.03168 0.03687 0.00036
F12 0.03821 -0.19381 -0.07365
F13 0.03060 -0.07695 0.02941
F14 0.02073 0.02628 0.00436
F15 -0.00948 0.01084 -0.00169
F16 0.01175 0.06510 0.00975
F17 -0.05148 0.05250 -0.00441
F18 0.04819 0.06089 0.02167
F19 -0.03798 -0.03209 -0.01167
F20 0.06373 -0.01511 -0.00402
F21 0.08311 -0.32150 -0.00453
F22 -0.00440 -0.19399 0.06451
F23 -0.03773 0.22415 -0.15890
F24 -0.01730 -0.00593 -0.00014
F25 0.00534 0.02367 -0.02746
F26 0.03176 -0.21960 0.15785
F27 0.00339 0.19315 -0.11690
F28 0.08793 0.37468 0.06367
F29 -0.07387 0.26509 -0.00388
F30 -0.04722 -0.13217 0.09819
F31 0.01271 -0.00288 0.01595
F32 0.06993 0.58397 0.04590
F33 0.00532 0.00507 -0.00255
F34 -0.07025 -0.05467 -0.03544
F35 -0.09455 -0.43269 -0.05726
F36 -0.05328 0.06717 -0.06539
Na1 0.00025 -0.01017 -0.00912
Na2 0.02352 -0.01520 0.02304
Na3 0.00070 0.04948 -0.01132
Na4 -0.00415 -0.01779 0.00752
Si1 -0.02405 -0.00310 0.06805
Mn1 -0.05955 0.05049 0.00960
Se1 -0.06356 0.19663 0.11447
Pt1 -0.00650 -0.01489 -0.00365
Pt2 -0.04147 0.02773 0.00138
Pb1 0.02894 -0.02890 0.01976
Pb2 0.04243 -0.00772 0.04709
Pb3 -0.02006 -0.08457 -0.01024
Pb4 -0.02837 -0.06036 -0.02037

strain zz +1%
b1 4×3×3 0.51822770 209.07751243 209.59574013
b2 4×3×3 -0.43925738 204.18371557 203.74445819
b3 4×3×3 -0.40361096 199.95668070 199.55306974
stress 0.5091 0.5977 1.9156 0.0132 -0.0816 -0.0154
C1 -0.11127 -0.08393 0.09981
F1 -0.09007 0.10059 0.17998
F2 0.04288 0.05951 0.17105
F3 0.06607 -0.10843 -0.16851
F4 -0.01353 -0.03820 -0.14133
F5 0.13754 0.01958 0.28036
F6 0.04897 0.01390 -0.01430
F7 -0.08575 0.02653 0.09159
F8 -0.01748 0.01054 0.03214
F9 0.02391 -0.00068 -0.02385
F10 -0.02726 -0.01405 0.02466
F11 -0.01341 -0.00662 -0.00365
F12 -0.05173 0.08701 0.18956
F13 -0.05624 0.05899 -0.09797
F14 -0.00150 -0.00498 -0.01387
F15 0.00717 -0.00814 -0.00452
F16 0.02987 -0.00258 0.07983
F17 0.07689 -0.01774 -0.01735
F18 -0.02280 -0.01747 -0.01105
F19 0.01386 0.00356 -0.00050
F20 -0.06031 -0.00181 0.02082
F21 -0.00486 -0.00367 -0.01156
F22 0.00172 0.07250 -0.17592
F23 0.02539 -0.12365 0.09076
F24 0.08286 0.02855 0.23085
F25 0.08902 -0.02411 -0.33723
F26 -0.02760 0.12667 -0.11583
F27 -0.00010 -0.10689 0.20535
F28 -0.00525 0.01382 -0.00626
F29 0.01720 -0.01154 -0.01108
F30 0.09742 0.12070 -0.44494
F31 -0.07272 -0.02813 -0.25429
F32 -0.03312 -0.07633 -0.02333
F33 -0.08910 -0.00097 0.32734
F34 0.03102 0.00101 0.02973
F35 0.01139 0.00682 0.00027
F36 0.06013 -0.04376 0.11361
Na1 -0.00721 -0.01491 -0.00886
Na2 0.00576 -0.00057 0.02294
Na3 0.01629 0.01106 -0.00326
Na4 0.01606 0.00579 0.00128
Si1 -0.05604 0.02897 0.01777
Mn1 -0.06298 -0.00881 0.01295
Se1 0.04625 -0.09489 -0.28014
Pt1 0.00481 0.00913 0.02781
Pt2 -0.04258 -0.01356 0.00448
Pb1 -0.00313 0.02030 -0.04042
Pb2 -0.02516 -0.05029 -0.08641
Pb3 0.00778 0.02441 -0.01000
Pb4 0.02094 0.05667 0.05150

strain zz -1%
b1 4×3×3 0.52070676 209.07751243 209.59821919
b2 4×3×3 -0.43825982 204.18371557 203.74545575
b3 4×3×3 -0.40844560 199.95668070 199.54823511
stress -0.5366 -0.6422 -2.0667 -0.0156 0.0895 0.0118
C1 0.12366 0.08837 -0.10931
F1 0.09897 -0.11093 -0.19016
F2 -0.04560 -0.06278 -0.17943
F3 -0.07199 0.11832 0.17929
F4 0.01573 0.04143 0.15268
F5 -0.14532 -0.01754 -0.29623
F6 -0.05178 -0.01484 0.01007
F7 0.08533 -0.02657 -0.09436
F8 0.02122 -0.00897 -0.03520
F9 -0.02312 -0.00027 0.02849
F10 0.03105 0.01683 -0.02629
F11 0.01132 0.00792 0.00184
F12 0.05489 -0.09326 -0.20010
F13 0.05827 -0.06083 0.10152
F14 0.00172 0.00764 0.01533
F15 -0.00990 0.01523 0.00635
F16 -0.03402 -0.00031 -0.08498
F17 -0.07638 0.01780 0.01097
F18 0.02277 0.01549 0.00860
F19 -0.01527 -0.00396 0.00348
F20 0.05728 0.00269 -0.01911
F21 0.00367 0.00391 0.01278
F22 -0.00397 -0.08012 0.18901
F23 -0.02701 0.13158 -0.09011
F24 -0.09650 -0.03314 -0.25692
F25 -0.09997 0.02625 0.37311
F26 0.03155 -0.13316 0.11559
F27 -0.00191 0.11300 -0.21397
F28 0.00472 -0.01746 0.00584
F29 -0.01933 0.01546 0.00814
F30 -0.10258 -0.12836 0.47084
F31 0.08249 0.03126 0.28516
F32 0.03307 0.07728 0.02505
F33 0.09963 0.00229 -0.37115
F34 -0.02710 0.00252 -0.03045
F35 -0.01272 -0.00837 0.00444
F36 -0.06450 0.05012 -0.11809
Na1 0.00649 0.01590 0.01211
Na2 -0.00416 0.00154 -0.02595
Na3 -0.01671 -0.01252 0.00519
Na4 -0.01582 -0.00738 -0.00048
Si1 0.06430 -0.02722 -0.02634
Mn1 0.06902 0.00481 -0.00881
Se1 -0.05408 0.09212 0.29635
Pt1 -0.00829 -0.00570 -0.02944
Pt2 0.04854 0.01505 0.00030
Pb1 -0.00076 -0.02606 0.04425
Pb2 0.02759 0.05523 0.09217
Pb3 -0.00718 -0.03194 0.00691
Pb4 -0.01731 -0.05851 -0.05897

strain yz +2%
b1 4×3×3 0.51906918 209.07751243 209.59658161
b2 4×3×3 -0.43681582 204.18371557 203.74689975
b3 4×3×3 -0.40724615 199.95668070 199.54943456
stress 0.0995 -0.1050 -0.0095 1.2561 -0.0268 0.0616
C1 0.08194 0.03548 -0.20471
F1 -0.09710 0.16561 0.22383
F2 0.02376 0.15236 0.15274
F3 0.09725 -0.18306 -0.22532
F4 -0.01383 -0.10300 -0.09950
F5 0.07586 0.14237 0.05101
F6 -0.03717 -0.01640 0.03349
F7 -0.08151 0.10779 0.08831
F8 0.02446 0.00749 -0.00434
F9 -0.04557 0.01399 -0.01589
F10 0.02767 0.00259 -0.04296
F11 0.05869 -0.00340 0.00145
F12 -0.03973 0.20021 0.18563
F13 0.06163 -0.09559 0.08519
F14 -0.02183 -0.01682 0.00671
F15 -0.00443 -0.01067 -0.02266
F16 0.00990 -0.03789 0.01794
F17 -0.00353 -0.00694 -0.02852
F18 -0.06384 -0.04741 -0.03971
F19 0.05932 0.03633 0.03910
F20 -0.00526 0.01449 0.01302
F21 0.00666 0.02209 0.04775
F22 0.00016 -0.16948 0.17541
F23 -0.05352 0.33248 -0.31300
F24 0.00628 0.06559 0.07748
F25 -0.00440 0.01963 -0.01968
F26 0.05574 -0.35549 0.30469
F27 -0.00010 0.26661 -0.26570
F28 -0.01523 -0.14647 -0.01548
F29 -0.01933 0.00987 -0.07435
F30 -0.07151 -0.23415 0.27920
F31 -0.02005 -0.06414 -0.05684
F32 0.00389 -0.06741 -0.20188
F33 -0.00400 0.03209 0.00506
F34 -0.03814 0.00385 -0.00585
F35 0.02530 0.10831 0.03675
F36 -0.03415 0.09128 -0.11642
Na1 0.02325 0.00895 -0.03257
Na2 -0.00818 -0.04007 0.01520
Na3 -0.00334 0.02439 0.01360
Na4 -0.02815 0.00186 0.02188
Si1 0.02975 -0.15116 0.05460
Mn1 0.02162 -0.02415 -0.02121
Se1 0.00586 -0.12624 -0.13022
Pt1 -0.02232 0.03398 0.02518
Pt2 0.00150 -0.00348 -0.03617
Pb1 -0.03778 -0.06719 0.03095
Pb2 -0.04634 -0.03764 -0.09939
Pb3 0.05599 0.04383 0.00781
Pb4 0.06381 0.06455 0.07840

strain yz -2%
b1 4×3×3 0.51998133 209.07751243 209.59749376
b2 4×3×3 -0.44062536 204.18371557 203.74309021
b3 4×3×3 -0.40478138 199.95668070 199.55189932
stress -0.1238 0.0148 -0.0670 -1.2513 0.0282 -0.0645
C1 -0.07916 -0.03800 0.19472
F1 0.11161 -0.17924 -0.24516
F2 -0.02815 -0.16938 -0.17006
F3 -0.10868 0.19523 0.25094
F4 0.01402 0.11405 0.11627
F5 -0.07876 -0.14582 -0.05321
F6 0.03582 0.01466 -0.03722
F7 0.08169 -0.10940 -0.08658
F8 -0.02110 -0.00858 0.00431
F9 0.04446 -0.01385 0.01678
F10 -0.02215 0.00242 0.04146
F11 -0.06054 0.00752 -0.00295
F12 0.05007 -0.22165 -0.20663
F13 -0.05667 0.08829 -0.08140
F14 0.02604 0.01838 -0.00606
F15 -0.00002 0.01864 0.02512
F16 -0.00930 0.04823 -0.01719
F17 0.00286 0.00894 0.03076
F18 0.06408 0.04726 0.03738
F19 -0.06313 -0.03756 -0.03648
F20 0.00529 -0.01318 -0.01396
F21 -0.00732 -0.01926 -0.05024
F22 -0.00361 0.14944 -0.15345
F23 0.04747 -0.29559 0.28708
F24 -0.00982 -0.06531 -0.08170
F25 0.00735 -0.01359 0.01066
F26 -0.04714 0.31871 -0.27579
F27 -0.00071 -0.24100 0.24293
F28 0.01629 0.13958 0.01567
F29 0.01658 -0.00382 0.07199
F30 0.06515 0.22690 -0.26675
F31 0.02372 0.06334 0.06135
F32 0.00263 0.08061 0.20084
F33 0.00260 -0.03100 -0.00479
F34 0.04090 0.00090 0.00320
F35 -0.02731 -0.11093 -0.03272
F36 0.03130 -0.08638 0.10682
Na1 -0.02535 -0.00921 0.03560
Na2 0.00938 0.04173 -0.01573
Na3 0.00381 -0.02523 -0.01336
Na4 0.02792 -0.00451 -0.02486
Si1 -0.02574 0.15541 -0.05614
Mn1 -0.01802 0.02000 0.02296
Se1 -0.02625 0.14439 0.15778
Pt1 0.02189 -0.02986 -0.02952
Pt2 0.00145 0.00352 0.03759
Pb1 0.03686 0.06587 -0.03414
Pb2 0.05132 0.02840 0.11414
Pb3 -0.05454 -0.05407 -0.01249
Pb4 -0.06909 -0.07606 -0.07776

strain xz +2%
b1 4×3×3 0.52544624 209.07751243 209.60295867
b2 4×3×3 -0.43923775 204.18371557 203.74447782
b3 4×3×3 -0.40606731 199.95668070 199.55061339
stress 0.1029 0.0439 -0.1959 -0.0325 1.0251 0.0894
C1 -0.19500 0.11721 -0.22485
F1 0.09682 -0.11041 -0.19217
F2 0.09268 0.02441 0.07641
F3 -0.06395 0.10960 0.16516
F4 -0.12389 -0.01700 -0.05278
F5 0.33385 0.06569 0.31356
F6 -0.13072 -0.02293 0.10011
F7 0.18993 -0.08983 -0.23012
F8 0.14894 0.01797 -0.09893
F9 0.21509 -0.03986 0.06109
F10 0.03645 -0.00182 -0.07665
F11 -0.17805 0.05043 -0.05762
F12 0.14945 -0.04063 -0.10840
F13 -0.06376 0.05414 -0.08210
F14 0.00177 0.00072 0.00915
F15 0.03525 -0.01800 0.01756
F16 0.02097 0.01196 0.06312
F17 -0.04430 -0.00001 0.15246
F18 -0.16108 -0.06931 -0.09159
F19 0.15854 0.05697 0.06380
F20 0.06468 -0.00002 -0.15064
F21 -0.00703 0.00107 -0.02293
F22 -0.11600 -0.00555 0.01599
F23 0.01376 -0.04603 0.06445
F24 0.08639 0.00233 0.15097
F25 -0.07248 0.00835 0.20464
F26 -0.01600 0.05534 -0.06305
F27 0.12446 0.01143 -0.01220
F28 -0.01667 -0.01971 -0.01985
F29 -0.01305 -0.02166 0.03228
F30 -0.26048 -0.07461 0.22508
F31 -0.10388 -0.01967 -0.14616
F32 -0.06163 -0.00879 -0.07229
F33 0.06740 -0.00512 -0.17967
F34 -0.03240 -0.01661 0.05557
F35 -0.01631 0.02525 0.01855
F36 0.09329 -0.03085 0.13704
Na1 0.04239 0.01534 -0.00580
Na2 -0.03681 -0.01280 0.00136
Na3 0.01788 -0.00206 0.02660
Na4 0.00174 -0.02137 0.02574
Si1 0.02365 0.00551 -0.06617
Mn1 -0.01061 0.01246 -0.03820
Se1 -0.18122 0.00780 0.07573
Pt1 0.03181 -0.01602 0.00764
Pt2 0.01876 0.00670 -0.07615
Pb1 0.02629 -0.01942 0.00234
Pb2 -0.08885 -0.00501 -0.04060
Pb3 -0.07426 0.03085 -0.01048
Pb4 -0.02384 0.04347 0.05303

strain xz -2%
b1 4×3×3 0.51352429 209.07751243 209.59103672
b2 4×3×3 -0.43832858 204.18371557 203.74538699
b3 4×3×3 -0.40608022 199.95668070 199.55060049
stress -0.1549 -0.0742 0.1460 0.0222 -1.0160 -0.0989
C1 0.21420 -0.10859 0.24579
F1 -0.08790 0.10069 0.17911
F2 -0.09402 -0.02618 -0.07694
F3 0.06629 -0.10596 -0.16220
F4 0.12302 0.01922 0.05817
F5 -0.35898 -0.07192 -0.34122
F6 0.11991 0.01776 -0.09681
F7 -0.17401 0.08346 0.21661
F8 -0.13380 -0.01254 0.09449
F9 -0.22052 0.04369 -0.06215
F10 -0.02861 0.00691 0.07589
F11 0.18396 -0.05255 0.05510
F12 -0.14226 0.03408 0.09982
F13 0.06656 -0.05682 0.08303
F14 -0.00360 0.00227 -0.00673
F15 -0.04255 0.02563 -0.01809
F16 -0.02229 -0.01254 -0.06710
F17 0.03590 -0.00040 -0.14731
F18 0.17045 0.07232 0.09101
F19 -0.16650 -0.06240 -0.06354
F20 -0.06217 0.00107 0.14799
F21 0.00537 -0.00178 0.02493
F22 0.11072 0.00028 -0.01066
F23 -0.01404 0.04752 -0.06041
F24 -0.08978 -0.00270 -0.16752
F25 0.07279 -0.00788 -0.19274
F26 0.01707 -0.05549 0.06197
F27 -0.12196 -0.00895 0.01114
F28 0.01532 0.01583 0.01895
F29 0.00956 0.02281 -0.03502
F30 0.25010 0.07366 -0.20808
F31 0.10911 0.02125 0.15628
F32 0.06243 0.01311 0.07405
F33 -0.06925 0.00424 0.17056
F34 0.03187 0.01945 -0.05237
F35 0.01449 -0.02831 -0.01506
F36 -0.09921 0.03480 -0.14443
Na1 -0.04191 -0.01491 0.00539
Na2 0.03376 0.01199 -0.00228
Na3 -0.01991 0.00222 -0.02653
Na4 0.00065 0.02092 -0.02702
Si1 -0.01679 -0.00441 0.05289
Mn1 0.01391 -0.01462 0.04523
Se1 0.17041 -0.01031 -0.06078
Pt1 -0.03801 0.02252 -0.00368
Pt2 -0.01444 -0.00505 0.07377
Pb1 -0.02561 0.01627 -0.00246
Pb2 0.08460 0.01272 0.05465
Pb3 0.07875 -0.03740 0.00989
Pb4 0.02692 -0.04509 -0.05555

strain xy +2%
b1 4×3×3 0.52245503 209.07751243 209.59996746
b2 4×3×3 -0.44112443 204.18371557 203.74259115
b3 4×3×3 -0.40721162 199.95668070 199.54946909
stress 0.0367 0.1107 -0.0406 0.0579 0.0914 1.0463
C1 -0.18969 0.10732 0.11598
F1 0.07210 -0.10560 -0.12013
F2 0.07836 0.06369 0.02414
F3 -0.04068 0.08985 0.10144
F4 -0.09422 -0.06532 -0.02334
F5 0.03214 0.14934 0.06073
F6 0.09383 0.07212 -0.01763
F7 0.32731 -0.25828 -0.08808
F8 -0.09020 -0.10295 0.02947
F9 -0.22752 0.07058 -0.04093
F10 -0.21183 -0.17997 0.04304
F11 0.21226 -0.05808 0.05569
F12 0.14592 -0.12007 -0.03756
F13 0.06805 -0.04634 0.02793
F14 -0.03706 -0.04298 0.00297
F15 -0.04647 0.01056 -0.02533
F16 -0.01096 -0.01578 0.02229
F17 -0.09175 0.14281 -0.00277
F18 -0.26780 -0.11359 -0.06751
F19 0.25272 0.12267 0.05941
F20 0.09499 -0.16804 -0.00471
F21 0.10321 -0.18000 0.00951
F22 0.11399 -0.00398 0.01194
F23 -0.04237 0.08215 -0.05452
F24 -0.00145 0.04615 0.00842
F25 -0.00706 0.00914 -0.00987
F26 0.03201 -0.06648 0.04775
F27 -0.11819 -0.00605 -0.00214
F28 -0.05363 -0.16665 -0.01375
F29 -0.09415 0.11613 -0.00463
F30 0.05701 0.10999 -0.07811
F31 -0.00828 -0.03937 -0.01824
F32 -0.21257 -0.12379 -0.00556
F33 -0.00188 0.00307 -0.00864
F34 0.14576 0.12656 0.03047
F35 0.07230 0.17458 0.02913
F36 -0.06526 0.08687 -0.05007
Na1 0.02698 -0.01549 0.01401
Na2 -0.01390 -0.03850 -0.01270
Na3 0.02103 0.00246 -0.00171
Na4 -0.01077 0.01141 -0.02239
Si1 0.01302 0.07799 0.02742
Mn1 0.00210 0.09429 -0.00364
Se1 -0.08594 0.12903 -0.01071
Pt1 -0.03314 -0.01082 -0.00399
Pt2 0.00648 0.02155 0.00691
Pb1 -0.09063 -0.00758 -0.00677
Pb2 -0.06938 -0.03236 -0.05716
Pb3 0.16081 0.04305 0.02655
Pb4 0.08433 0.00468 0.03747

strain xy -2%
b1 4×3×3 0.51643111 209.07751243 209.59394354
b2 4×3×3 -0.43649058 204.18371557 203.74722499
b3 4×3×3 -0.40478953 199.95668070 199.55189118
stress -0.1015 -0.1593 0.0137 -0.0682 -0.0971 -1.0580
C1 0.16687 -0.10490 -0.10665
F1 -0.06749 0.10197 0.11424
F2 -0.07977 -0.06218 -0.02516
F3 0.04234 -0.08964 -0.10042
F4 0.09085 0.06371 0.02688
F5 -0.03351 -0.15456 -0.06612
F6 -0.10227 -0.07304 0.02069
F7 -0.30741 0.24342 0.07877
F8 0.09855 0.10444 -0.03303
F9 0.21589 -0.07084 0.03565
F10 0.23716 0.19433 -0.05005
F11 -0.20363 0.05920 -0.05326
F12 -0.14258 0.10670 0.03130
F13 -0.06789 0.04633 -0.02475
F14 0.04197 0.05462 0.00087
F15 0.04266 -0.00764 0.02304
F16 0.01067 0.01976 -0.01934
F17 0.08397 -0.13774 0.00291
F18 0.28754 0.12419 0.07588
F19 -0.27540 -0.13287 -0.06706
F20 -0.08876 0.16298 0.00368
F21 -0.10406 0.16981 -0.00916
F22 -0.11440 -0.00225 -0.00598
F23 0.04394 -0.08136 0.05640
F24 -0.00117 -0.04341 -0.01134
F25 0.00873 -0.00826 0.00798
F26 -0.03219 0.06606 -0.04788
F27 0.11307 0.00763 0.00108
F28 0.05162 0.16937 0.01511
F29 0.08837 -0.10615 0.00233
F30 -0.05357 -0.10926 0.07716
F31 0.01131 0.03689 0.01935
F32 0.21346 0.14099 0.01119
F33 0.00146 -0.00196 0.00591
F34 -0.15912 -0.13830 -0.03179
F35 -0.07352 -0.18139 -0.02801
F36 0.06256 -0.08236 0.04738
Na1 -0.02750 0.01046 -0.01560
Na2 0.01700 0.04038 0.01229
Na3 -0.01887 -0.00347 0.00315
Na4 0.01204 -0.01175 0.02197
Si1 -0.00661 -0.07181 -0.03379
Mn1 0.00146 -0.09889 0.00859
Se1 0.07119 -0.11978 0.02491
Pt1 0.02888 0.01780 0.00806
Pt2 -0.00478 -0.02257 -0.00536
Pb1 0.08379 0.01123 0.00956
Pb2 0.07366 0.03256 0.06122
Pb3 -0.15931 -0.05874 -0.02982
Pb4 -0.07722 -0.00977 -0.04295
```

A change of one cycle is a polarisation of one electron's charge times that vector over the volume. For the strain zz the phases change by -0.00248, -0.00100, 0.00483 over 2%. Multiplying by the unstrained vectors, dividing by 696.27 Å³ and by the strain, and taking 1 e/Å² as 16.022 C/m² gives -0.009, -0.010, 0.055 C/m² along x, y and z. Here and below a 3×6 matrix has the polarisation along x, y and z as rows and the strains xx, yy, zz, yz, xz and xy as columns. With the atoms held, and averaged over the symmetry, the piezoelectric tensor e in C/m² is:

```
 0.002   0.004  -0.009   0.000   0.050   0.013
 0.019  -0.044  -0.010   0.020  -0.005  -0.025
 0.017  -0.012   0.055  -0.014   0.000  -0.014
```

Real atoms don't stay put. The strain's forces on them, Λ, shift them by Φ⁻¹Λ, where Φ is the force constants, and the Born charges turn those shifts into a polarisation. The shifts, in Å for a strain of 1, are the following for one atom of each site, along x, y and z:

| Site | xx | yy | zz | yz | xz | xy |
| --- | --- | --- | --- | --- | --- | --- |
| C1 | 0.06 1.02 -0.64 | 0.50 -0.78 -0.75 | -0.30 0.24 0.08 | -0.12 -0.85 0.46 | 0.41 0.51 0.85 | 0.75 -1.02 0.01 |
| F1 | -1.07 -2.95 1.73 | -0.76 0.12 1.09 | -0.71 0.29 0.78 | 0.00 0.40 0.49 | -0.49 0.15 -1.61 | -0.27 -0.29 -0.52 |
| F2 | 2.29 -0.38 -1.05 | 0.01 -0.08 1.89 | -0.86 0.49 2.31 | -0.71 0.63 1.16 | 0.67 0.00 0.37 | -0.10 0.63 0.45 |
| F3 | 0.03 -0.79 0.51 | -0.36 1.08 -0.49 | 0.64 -2.04 0.45 | 0.27 -1.05 -0.22 | 0.05 0.72 -0.49 | -0.76 0.67 -0.51 |
| F4 | -2.25 0.63 -0.23 | 2.68 -0.97 0.35 | 1.63 -2.57 2.29 | 1.11 -0.48 -0.39 | -0.32 0.39 -0.44 | 0.00 0.05 0.21 |
| F5 | 1.10 2.87 -1.13 | 0.44 -0.56 -0.59 | -0.78 -1.74 1.97 | -0.35 0.36 0.68 | 1.17 0.55 1.08 | 0.98 -1.65 0.12 |
| F6 | 0.02 0.93 -0.74 | -0.66 1.10 -1.12 | 0.49 0.48 -1.69 | -0.04 0.22 0.64 | -0.21 -0.48 1.52 | 0.89 0.22 0.12 |
| F7 | -1.29 0.92 -0.99 | 0.97 0.98 -1.47 | -0.01 0.42 0.69 | -0.63 -1.36 0.65 | 0.62 0.14 0.85 | 1.65 -0.60 0.16 |
| F8 | -2.01 -0.58 0.89 | -0.12 0.81 0.65 | 0.96 0.69 0.69 | -0.11 0.35 -0.30 | 0.12 -0.94 -1.06 | 0.25 -0.40 -0.07 |
| F9 | 1.43 -0.63 1.60 | -1.71 -2.39 -1.54 | -1.20 -3.06 -2.42 | 0.04 -0.31 -1.11 | 0.51 0.91 0.81 | -0.86 -0.67 -0.25 |
| F10 | -1.48 -0.25 -0.19 | 0.59 -1.96 1.57 | 0.57 -0.48 -1.37 | -0.58 1.21 -0.10 | -0.52 0.63 -0.83 | -0.71 -0.58 -0.25 |
| F11 | -0.84 0.56 -0.24 | -1.16 0.72 -0.72 | -0.15 2.19 -0.68 | 0.09 -0.40 -0.16 | -0.82 -1.25 -0.20 | 0.34 0.25 -0.15 |
| F12 | -0.22 -0.06 -1.09 | 0.83 0.75 0.11 | -0.88 -0.80 1.06 | -0.25 1.43 0.70 | 0.75 0.54 -1.03 | 0.53 -0.22 0.00 |
| F13 | -0.77 -0.22 -0.72 | 0.99 0.92 0.42 | -0.25 0.87 -0.98 | -0.97 -0.08 0.52 | 0.64 -0.43 -1.14 | 0.59 0.11 -0.04 |
| F14 | 0.75 1.53 -0.29 | -0.13 1.12 -0.74 | -1.90 2.48 -2.25 | 0.25 -0.42 -0.32 | -0.78 0.32 0.20 | -0.23 -0.41 0.56 |
| F15 | 0.80 1.36 -0.93 | 0.57 2.19 -0.04 | -0.44 1.42 -1.24 | -0.23 -0.93 -0.15 | -0.69 -0.82 -0.06 | -0.76 -0.12 0.02 |
| F16 | -0.19 1.15 0.48 | 0.34 -1.32 -0.72 | 0.86 0.50 0.49 | 0.65 0.40 -1.00 | -2.21 0.49 2.21 | -1.82 0.50 0.80 |
| F17 | 0.79 -1.49 -1.91 | 1.55 0.56 1.16 | 0.44 -0.43 3.20 | 0.47 0.90 0.46 | 0.23 0.95 0.04 | -0.13 1.11 0.86 |
| F18 | -0.54 -4.03 2.74 | -0.27 -1.53 1.47 | 0.19 -0.58 0.55 | 0.21 -0.69 -0.01 | -0.41 1.54 -3.40 | -1.17 0.33 -1.18 |
| F19 | 0.90 0.69 0.37 | -0.59 1.59 -0.46 | 0.17 -0.07 0.22 | 0.29 0.00 0.24 | -0.10 -0.27 1.62 | -0.01 0.33 0.19 |
| F20 | -0.70 0.96 0.75 | 0.98 -1.95 0.69 | -0.08 -1.70 1.37 | -0.06 -0.75 -0.05 | 0.49 -0.18 -0.42 | 0.01 -0.62 -0.03 |
| F21 | -2.21 -0.08 0.02 | 0.06 2.38 1.72 | 1.02 0.47 -0.33 | -0.14 0.31 0.48 | -0.58 -0.81 -0.59 | 1.18 -0.16 -1.14 |
| F22 | 0.36 -0.11 -0.63 | 0.70 1.40 1.87 | -0.17 -2.07 0.03 | -0.11 -0.12 1.21 | -0.78 0.56 0.15 | 0.63 0.35 0.41 |
| F23 | 3.50 -2.17 0.65 | 0.83 -1.43 0.51 | -0.07 -0.89 1.75 | 0.31 0.52 -0.43 | -1.76 -0.07 -1.16 | -1.86 0.19 -0.77 |
| F24 | 0.29 0.47 -0.44 | 1.53 -0.87 -0.81 | 1.98 -0.17 0.37 | -0.49 0.91 0.37 | -0.65 0.22 1.00 | -0.02 1.62 0.22 |
| F25 | 1.85 0.16 0.81 | -1.12 0.17 -0.81 | -2.16 -4.16 -3.42 | -0.32 -0.36 -0.76 | -0.15 0.22 0.47 | -0.13 -0.03 -0.19 |
| F26 | -2.76 -1.77 2.30 | -1.82 1.65 1.15 | 0.66 -0.88 -0.75 | -0.20 -1.23 0.56 | 1.58 1.21 -0.79 | 0.72 0.42 -0.37 |
| F27 | 0.16 -0.03 -0.35 | 1.97 -2.19 0.67 | 0.20 0.20 5.08 | 0.60 0.48 -0.43 | 1.67 -0.03 -0.58 | -0.79 0.36 0.44 |
| F28 | -0.18 0.29 0.32 | -2.52 -1.70 -3.47 | -4.69 0.25 0.76 | 0.36 -0.70 -0.78 | 1.21 -0.44 -0.35 | -1.50 -0.16 -0.64 |
| F29 | 0.51 0.41 -0.01 | -0.66 -0.99 -2.07 | 0.27 0.16 -2.41 | -0.04 0.33 -1.00 | 0.31 -0.46 1.86 | -0.08 0.50 1.44 |
| F30 | -0.31 -0.33 -1.43 | 1.18 -1.77 -1.06 | 0.83 1.56 -0.05 | -0.44 -1.24 0.77 | -0.56 0.87 1.10 | 1.47 -0.87 0.16 |
| F31 | -2.15 -0.02 0.18 | -1.87 1.87 -0.03 | -0.99 0.96 -1.85 | 0.14 -0.34 -0.11 | 0.06 -1.21 -0.16 | 0.88 -1.21 0.09 |
| F32 | 0.60 0.73 1.08 | -0.38 -2.07 0.29 | -0.92 0.56 -2.19 | 0.70 -1.10 0.08 | 0.64 0.47 0.61 | -1.04 -0.86 -0.31 |
| F33 | -0.42 0.48 0.47 | -1.46 -1.36 -1.05 | 0.31 2.85 0.86 | 0.25 0.23 -0.60 | 0.58 -0.57 -0.42 | -0.33 -0.14 -0.30 |
| F34 | 1.70 -1.07 -0.99 | 1.23 -0.85 0.34 | -0.59 1.20 1.21 | -0.97 1.43 -0.54 | 0.56 -1.26 0.25 | 0.73 0.49 0.28 |
| F35 | 0.75 0.25 0.25 | 0.17 0.70 0.67 | 3.03 -0.97 -3.30 | -0.06 -0.12 -0.14 | -1.64 0.24 0.07 | 1.52 -0.10 0.33 |
| F36 | 0.97 0.06 -0.96 | 0.99 -0.74 0.60 | 0.65 -0.01 0.09 | -0.17 1.47 -0.35 | -0.31 0.02 1.33 | -0.65 0.42 -0.14 |
| Na1 | 0.19 0.07 1.04 | -0.62 0.34 1.16 | 0.21 0.41 -0.15 | 0.04 1.09 -0.89 | 1.76 -0.38 -1.24 | 0.56 -0.44 0.07 |
| Na2 | -0.39 -0.44 -1.09 | -1.76 1.34 -0.64 | 1.60 -0.43 3.26 | 0.38 -0.92 0.20 | -1.54 -0.32 -1.70 | -0.51 -0.69 -0.46 |
| Na3 | -1.50 0.12 1.64 | -1.60 -3.29 0.76 | 1.08 0.06 -1.78 | 0.01 0.57 0.56 | 0.91 0.13 0.25 | 1.20 0.58 -0.30 |
| Na4 | 0.20 -0.37 -0.48 | 0.97 1.84 0.30 | 0.44 0.63 -0.84 | -0.24 -0.15 0.18 | 0.48 -1.00 -0.26 | -0.04 0.60 -0.33 |
| Si1 | 0.26 -0.12 -0.47 | 1.46 -0.72 1.13 | 0.23 -1.25 2.46 | 0.28 -0.03 0.24 | 0.38 0.32 -0.20 | -0.08 0.36 0.43 |
| Mn1 | -1.05 0.18 -0.19 | -0.28 0.73 -0.45 | 0.62 0.41 -0.73 | -0.12 0.27 0.09 | -0.04 -0.65 0.32 | 0.62 0.13 0.19 |
| Se1 | 0.06 -0.53 -0.95 | 0.68 -0.86 0.56 | 0.19 0.26 -0.82 | -0.73 0.98 -0.09 | -0.03 -0.43 0.02 | -0.17 0.07 -0.03 |
| Pt1 | 0.37 -1.94 1.43 | -0.52 0.15 0.62 | 0.21 -0.71 0.59 | 0.19 -0.33 0.14 | -0.18 0.52 -1.02 | -0.57 0.28 -0.58 |
| Pt2 | 0.37 0.27 0.54 | -1.32 -0.43 -1.08 | -0.81 -0.34 -1.34 | 0.09 -0.30 -0.65 | -0.05 -0.19 -0.02 | -0.19 0.00 -0.19 |
| Pb1 | -0.17 0.33 -0.58 | -0.01 2.06 -1.22 | -1.49 1.99 -2.77 | -0.06 -0.77 0.45 | 0.00 -0.79 0.67 | -0.76 -0.04 0.03 |
| Pb2 | 0.33 -0.11 0.06 | -0.51 -0.42 -0.65 | 0.30 0.22 -0.32 | -0.02 0.14 -1.02 | 0.26 -0.48 0.70 | -0.55 -0.03 0.18 |
| Pb3 | -0.18 3.29 -1.61 | 0.54 3.42 0.76 | -1.26 2.19 -0.11 | 0.47 0.02 -0.28 | -0.73 0.32 -0.09 | 0.40 0.43 0.51 |
| Pb4 | 2.02 0.71 0.44 | -0.54 1.25 -0.52 | 0.92 0.90 1.19 | 0.92 0.35 0.56 | -0.52 0.54 0.91 | 0.17 0.30 0.49 |

They add this to e, in C/m²:

```
 0.049   0.034  -0.027   0.050   0.021   0.062
 0.206   0.408   0.232  -0.037  -0.063   0.024
-0.148  -0.005  -0.158  -0.023  -0.049   0.086
```

So the whole tensor is:

```
 0.050   0.038  -0.037   0.049   0.071   0.075
 0.225   0.365   0.222  -0.017  -0.068  -0.001
-0.131  -0.016  -0.103  -0.037  -0.049   0.072
```

Its largest entry has a size of 0.36 ± 0.01 C/m². Worked out again, it changes by 0.006 with every frequency raised by 0.17%, as the tests moved the first frozen mode, with its noise added in quadrature.

The same shifts lower the elastic constants by ΛᵀΦ⁻¹Λ/V, from a mean of 196.6 GPa for C₁₁, C₂₂ and C₃₃ with the atoms held to 57.7. At zero field, in GPa, they are:

```
62.2  20.0  22.6   3.4   0.2   1.1
20.0  52.1  23.5   0.5   1.8   2.5
22.6  23.5  58.9   1.3  -1.7  -0.1
 3.4   0.5   1.3  17.5   0.9  -1.6
 0.2   1.8  -1.7   0.9   9.5   1.7
 1.1   2.5  -0.1  -1.6   1.7  10.5
```

The response to a stress is d = e C⁻¹, in pC/N:

```
 0.75   0.31  -0.92   3.00   5.80   6.48
 1.46   6.59   0.36  -1.10  -8.18  -0.56
-1.94   1.02  -1.58  -0.60  -7.02   7.91
```

Over all directions, the largest longitudinal coefficient, the charge on two faces for a force across them, is 6.6 ± 0.2 pC/N, along (-0.08, 1.00, -0.01). Worked out again, it changes by 0.18 with every frequency raised by 0.17%, as the tests moved the first frozen mode, with its noise added in quadrature. The strained cells' mesh, cutoff and step weren't tested, and aren't in these error bars. In Kelvin's form, which doubles the shear constants, the lowest eigenvalue of the elastic constants is 15.6 GPa.

The log of the vibrations tells of the spins and the U.

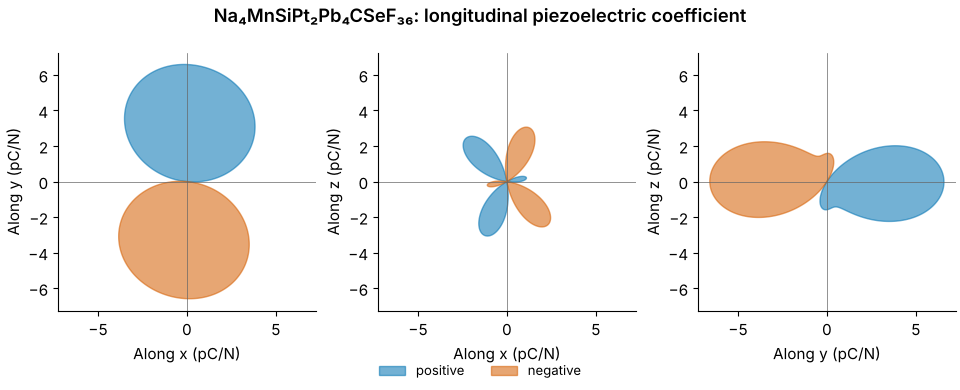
The longitudinal piezoelectric coefficient of ordering F3-1 (P1) in the three Cartesian planes. The distance from the centre is its size along that direction, and the colour its sign. A plane that looks empty has almost none.

#### Polarisation

The point group 1 is polar. A polarisation has a meaning only against a non-polar reference, and no centrosymmetric arrangement was found in this cell, so none is given.

#### Second harmonics

The second-harmonic coefficients weren't calculated, since third-order perturbation theory was used only without spin.

### Ordering F3-5 (P1)

#### Strained cells

The point group 1 has no inversion centre, so a strain can polarise the crystal. The relaxed cell was strained in each of the six ways, in both senses, with the atoms held at their fractional places. Each cell gave its polarisation as a Berry phase, its stress and its forces, in r²SCAN+rVV10 with a Hubbard U of 5.5 eV on Mn and 3.33 eV on Pt in our DFT code, on a mesh of 4×3×3 k-points. Shears are engineering strains, and a positive stress is a tension. The phases are along the cell's three vectors, in cycles, and only their changes mean anything. For each cell our DFT code printed the axis, the mesh, and the electronic, ionic and total phases, and returned the stress in GPa, as xx, yy, zz, yz, xz and xy, and the forces in eV/Å:

```
strain xx +1%
b1 4×3×3 -0.26684355 203.83945950 203.57261594
b2 4×3×3 -0.08999378 206.88925590 206.79926212
b3 4×3×3 -0.76959099 199.33429302 198.56470203
stress 1.8469 0.5150 0.5101 0.0534 -0.0044 0.1029
C1 0.05687 -0.09249 -0.10910
F1 -0.06362 0.02900 0.04670
F2 0.06986 0.03514 0.04368
F3 -0.00870 -0.01361 -0.01299
F4 -0.06183 -0.04085 -0.05250
F5 0.29278 0.00952 0.15177
F6 0.29162 0.07957 -0.08982
F7 -0.39713 0.14806 0.08271
F8 -0.28697 -0.07921 0.10657
F9 0.24564 -0.05113 0.04493
F10 -0.25793 -0.07795 0.04031
F11 -0.21221 0.01972 -0.03884
F12 -0.08104 0.04441 0.03855
F13 -0.06408 0.03942 -0.03263
F14 -0.00193 -0.01788 -0.00582
F15 0.05576 -0.01419 0.02400
F16 -0.00970 -0.01121 0.00634
F17 0.24183 -0.02395 -0.00285
F18 -0.26400 -0.13478 -0.07326
F19 0.20548 0.10527 0.06850
F20 -0.25266 0.01834 0.02645
F21 -0.02349 0.01267 -0.00926
F22 -0.00726 0.04720 -0.03857
F23 0.00602 -0.00093 -0.00429
F24 0.01238 -0.00351 0.00475
F25 0.03662 -0.00557 -0.02695
F26 0.00478 0.00512 0.00338
F27 0.00570 -0.03978 0.04148
F28 -0.02679 -0.03293 -0.00528
F29 0.02965 -0.01965 -0.00468
F30 0.08833 0.02273 -0.09784
F31 -0.03648 -0.00050 -0.03230
F32 -0.03718 -0.07890 -0.02549
F33 -0.02311 0.00198 0.02755
F34 0.16294 0.06945 0.00829
F35 0.03804 0.03446 -0.00321
F36 0.05383 -0.02340 0.04093
Na1 -0.00038 0.00395 0.01398
Na2 -0.00096 -0.01367 -0.00995
Na3 -0.01230 0.01541 0.00784
Na4 -0.00141 0.00294 0.00478
Si1 0.03230 -0.00406 0.01794
Mn1 -0.03301 0.00637 0.00291
Se1 0.19089 -0.05999 -0.09207
Pt1 -0.00020 0.01293 0.00851
Pt2 0.07212 -0.01923 -0.00703
Pb1 -0.00770 -0.00118 0.00344
Pb2 -0.01235 -0.01438 -0.03091
Pb3 -0.06183 0.07981 -0.05695
Pb4 0.05280 0.03149 -0.00371

strain xx -1%
b1 4×3×3 -0.26539313 203.83945950 203.57406637
b2 4×3×3 -0.09169203 206.88925590 206.79756387
b3 4×3×3 -0.77205986 199.33429302 198.56223317
stress -1.9994 -0.5548 -0.5450 -0.0548 0.0101 -0.1223
C1 -0.06832 0.09417 0.11958
F1 0.06365 -0.02824 -0.04800
F2 -0.07473 -0.03354 -0.04429
F3 0.01028 0.01259 0.01049
F4 0.06345 0.03882 0.05037
F5 -0.30435 -0.00677 -0.16106
F6 -0.31775 -0.09010 0.10342
F7 0.41992 -0.15945 -0.08745
F8 0.31280 0.09027 -0.11879
F9 -0.27144 0.05873 -0.05283
F10 0.27862 0.08842 -0.04467
F11 0.23383 -0.02711 0.04607
F12 0.08320 -0.04433 -0.04060
F13 0.06597 -0.03801 0.03298
F14 -0.00246 0.01826 0.00897
F15 -0.06293 0.01541 -0.02766
F16 0.01053 0.01322 -0.00357
F17 -0.26429 0.02944 0.00922
F18 0.28524 0.14955 0.08121
F19 -0.21680 -0.11616 -0.07731
F20 0.27885 -0.02342 -0.03126
F21 0.02349 -0.01235 0.00865
F22 0.00667 -0.04890 0.04117
F23 -0.00624 0.00228 0.00465
F24 -0.01255 0.00387 -0.00404
F25 -0.03653 0.00624 0.02694
F26 -0.00630 -0.00461 -0.00342
F27 -0.00589 0.04041 -0.04340
F28 0.02706 0.03348 0.00567
F29 -0.03070 0.01814 0.00600
F30 -0.08877 -0.02074 0.09993
F31 0.03841 0.00170 0.03124
F32 0.03711 0.08204 0.02671
F33 0.02546 -0.00167 -0.03165
F34 -0.17183 -0.07664 -0.00766
F35 -0.04127 -0.03701 0.00184
F36 -0.05458 0.02253 -0.04270
Na1 0.00051 -0.00422 -0.01504
Na2 0.00137 0.01397 0.01028
Na3 0.01391 -0.01676 -0.00872
Na4 0.00103 -0.00335 -0.00441
Si1 -0.03403 0.00841 -0.01776
Mn1 0.03659 -0.00581 0.00159
Se1 -0.20450 0.05716 0.09992
Pt1 0.00007 -0.01458 -0.00651
Pt2 -0.07722 0.01800 0.00679
Pb1 0.00856 0.00432 -0.00568
Pb2 0.01526 0.01432 0.03113
Pb3 0.07010 -0.08574 0.06073
Pb4 -0.05845 -0.03614 0.00288

strain yy +1%
b1 4×3×3 -0.26492374 203.83945950 203.57453576
b2 4×3×3 -0.09286501 206.88925590 206.79639089
b3 4×3×3 -0.77174165 199.33429302 198.56255137
stress 0.5194 1.8813 0.6026 -0.0424 0.0129 0.0016
C1 0.05986 0.14910 0.02925
F1 -0.04263 0.07824 0.08062
F2 0.02914 0.13306 0.06654
F3 0.03329 -0.06427 -0.07181
F4 -0.01338 -0.13426 -0.03665
F5 0.06048 0.05659 0.05238
F6 0.01295 0.01648 0.00506
F7 -0.10135 0.18693 0.04722
F8 -0.03455 0.02986 0.00828
F9 0.00785 -0.02652 -0.00571
F10 -0.10105 -0.09488 0.00673
F11 -0.04209 -0.00618 -0.00709
F12 -0.03355 0.19240 0.07030
F13 -0.02508 0.07765 -0.02683
F14 -0.01618 -0.02144 -0.00259
F15 0.01100 -0.00526 0.00059
F16 -0.00766 -0.04914 -0.00148
F17 0.04723 -0.04258 0.00052
F18 -0.04681 -0.05833 -0.02355
F19 0.03691 0.03212 0.01135
F20 -0.06262 0.01376 0.00509
F21 -0.10483 0.39173 0.00029
F22 -0.00323 0.18009 -0.06109
F23 0.02793 -0.20448 0.14708
F24 0.01383 -0.00149 -0.02002
F25 -0.00148 -0.01739 0.00397
F26 -0.02236 0.20360 -0.14727
F27 0.00403 -0.19379 0.11050
F28 -0.06444 -0.25607 -0.04106
F29 0.09451 -0.32592 0.00219
F30 0.04984 0.13287 -0.09495
F31 -0.01058 0.01486 0.00071
F32 -0.07582 -0.52853 -0.04679
F33 -0.00995 -0.00704 0.01877
F34 0.06447 0.04624 0.03255
F35 0.05631 0.28872 0.02717
F36 0.04860 -0.07682 0.06747
Na1 -0.00333 0.01195 0.00809
Na2 -0.01762 0.01524 -0.02464
Na3 -0.00582 -0.04601 0.01391
Na4 0.00777 0.00400 -0.00298
Si1 0.02765 0.01541 -0.06399
Mn1 0.06253 -0.00761 0.00614
Se1 0.05029 -0.19697 -0.10934
Pt1 0.04843 -0.06333 -0.00389
Pt2 0.00583 0.00898 0.00560
Pb1 -0.03182 0.01112 -0.01835
Pb2 -0.03135 0.00351 -0.05069
Pb3 0.02099 0.08731 0.01157
Pb4 0.02786 0.04652 0.02085

strain yy -1%
b1 4×3×3 -0.26739788 203.83945950 203.57206161
b2 4×3×3 -0.08881259 206.88925590 206.80044331
b3 4×3×3 -0.76983602 199.33429302 198.56445700
stress -0.5501 -2.0346 -0.6473 0.0482 -0.0120 -0.0087
C1 -0.07247 -0.18960 -0.03534
F1 0.04452 -0.07951 -0.08242
F2 -0.03288 -0.13852 -0.07146
F3 -0.03564 0.06559 0.07429
F4 0.01232 0.13779 0.03630
F5 -0.05940 -0.05621 -0.05232
F6 -0.01194 -0.01670 -0.00523
F7 0.10639 -0.19223 -0.05045
F8 0.03537 -0.03778 -0.00690
F9 -0.00946 0.02780 0.00619
F10 0.10818 0.09944 -0.00680
F11 0.04321 0.01037 0.00688
F12 0.03603 -0.19983 -0.07649
F13 0.02662 -0.07853 0.02869
F14 0.02080 0.02433 0.00269
F15 -0.01041 0.00379 -0.00037
F16 0.00947 0.05547 0.00759
F17 -0.05011 0.04503 0.00031
F18 0.04539 0.05801 0.02348
F19 -0.03847 -0.03129 -0.01117
F20 0.06555 -0.01128 -0.00293
F21 0.11848 -0.43567 -0.00124
F22 0.00106 -0.18738 0.06628
F23 -0.03028 0.21585 -0.15824
F24 -0.01553 0.00451 0.02034
F25 0.00324 0.01783 -0.00569
F26 0.02465 -0.21439 0.15916
F27 -0.00306 0.19976 -0.11837
F28 0.07322 0.28487 0.04602
F29 -0.10603 0.36533 -0.00296
F30 -0.05168 -0.13356 0.09880
F31 0.01108 -0.01730 -0.00274
F32 0.08436 0.57529 0.05294
F33 0.01175 0.00985 -0.02311
F34 -0.06703 -0.04464 -0.03580
F35 -0.06455 -0.32486 -0.03184
F36 -0.05174 0.07667 -0.07025
Na1 0.00367 -0.01294 -0.00870
Na2 0.01806 -0.01755 0.02611
Na3 0.00518 0.05219 -0.01508
Na4 -0.00945 -0.00498 0.00157
Si1 -0.02540 -0.01306 0.06889
Mn1 -0.06561 0.01121 -0.00130
Se1 -0.05558 0.20092 0.11571
Pt1 -0.05169 0.06697 0.00678
Pt2 -0.00419 -0.01030 -0.00581
Pb1 0.03263 -0.01570 0.02096
Pb2 0.03405 -0.00435 0.05085
Pb3 -0.02356 -0.09119 -0.01234
Pb4 -0.02913 -0.04951 -0.02544

strain zz +1%
b1 4×3×3 -0.26710814 203.83945950 203.57235135
b2 4×3×3 -0.09143335 206.88925590 206.79782255
b3 4×3×3 -0.76846687 199.33429302 198.56582615
stress 0.5122 0.6010 1.9121 0.0234 -0.0192 -0.0069
C1 -0.11025 -0.08579 0.09746
F1 -0.08546 0.09657 0.16443
F2 0.04272 0.06085 0.17236
F3 0.06593 -0.10832 -0.16122
F4 -0.01459 -0.03757 -0.14144
F5 0.13663 0.01064 0.27739
F6 0.04657 0.01450 0.01002
F7 -0.08762 0.03352 0.09783
F8 -0.02710 0.00943 0.02468
F9 0.03561 -0.00262 -0.00189
F10 -0.02890 -0.01519 0.02749
F11 -0.01397 -0.00411 -0.01182
F12 -0.04844 0.08986 0.18177
F13 -0.05280 0.05980 -0.10215
F14 -0.00066 -0.00715 -0.01446
F15 0.00868 -0.01123 -0.00262
F16 0.02677 -0.00361 0.07080
F17 0.07551 -0.01234 -0.01256
F18 -0.02689 -0.02077 -0.01688
F19 0.01514 0.00301 -0.00118
F20 -0.05828 -0.00446 0.02575
F21 -0.00504 -0.02397 -0.01341
F22 0.00102 0.07453 -0.17559
F23 0.02042 -0.12539 0.10332
F24 0.11087 0.04896 0.32345
F25 0.04931 -0.03230 -0.23483
F26 -0.02603 0.13084 -0.12086
F27 0.00492 -0.10755 0.20200
F28 -0.00731 -0.00317 -0.01118
F29 0.01341 0.00395 -0.01416
F30 0.09962 0.12423 -0.44007
F31 -0.10294 -0.04152 -0.34950
F32 -0.03478 -0.07537 -0.02856
F33 -0.05408 0.00463 0.22994
F34 0.03126 -0.00011 0.03038
F35 0.01191 0.02222 0.00284
F36 0.05823 -0.04694 0.10817
Na1 -0.00641 -0.01704 -0.00710
Na2 0.00222 -0.00049 0.02009
Na3 0.01881 0.01360 -0.00787
Na4 0.01425 0.01327 -0.00356
Si1 -0.05944 0.02571 0.01761
Mn1 -0.04948 -0.01790 0.00947
Se1 0.04719 -0.09656 -0.27262
Pt1 -0.05011 -0.01072 0.01490
Pt2 0.00681 0.01041 0.03462
Pb1 -0.00328 0.02231 -0.05263
Pb2 -0.02113 -0.05312 -0.09360
Pb3 0.00739 0.02980 -0.00220
Pb4 0.02379 0.06272 0.04718

strain zz -1%
b1 4×3×3 -0.26520344 203.83945950 203.57425606
b2 4×3×3 -0.09029219 206.88925590 206.79896371
b3 4×3×3 -0.77314813 199.33429302 198.56114489
stress -0.5428 -0.6490 -2.0660 -0.0262 0.0219 0.0001
C1 0.12031 0.08854 -0.11356
F1 0.09218 -0.10482 -0.17197
F2 -0.04683 -0.06483 -0.18258
F3 -0.07256 0.11910 0.17147
F4 0.01587 0.03836 0.14784
F5 -0.14366 -0.00823 -0.29075
F6 -0.04651 -0.01365 -0.01693
F7 0.08924 -0.03271 -0.10016
F8 0.02773 -0.00998 -0.02435
F9 -0.03728 0.00189 0.00563
F10 0.03275 0.01662 -0.02902
F11 0.01470 0.00378 0.01312
F12 0.05117 -0.09534 -0.18929
F13 0.05610 -0.06283 0.10703
F14 0.00040 0.00655 0.01531
F15 -0.00893 0.01244 0.00437
F16 -0.03101 0.00291 -0.07551
F17 -0.07816 0.01392 0.00643
F18 0.02673 0.02006 0.01466
F19 -0.01605 -0.00106 0.00367
F20 0.06145 0.00485 -0.02389
F21 0.00545 0.02586 0.01507
F22 -0.00133 -0.08026 0.18683
F23 -0.02269 0.13499 -0.10462
F24 -0.12791 -0.05645 -0.35626
F25 -0.05526 0.03557 0.25961
F26 0.02845 -0.13772 0.12210
F27 -0.00592 0.11344 -0.21236
F28 0.00718 0.00332 0.01137
F29 -0.01357 -0.00408 0.01416
F30 -0.10673 -0.13389 0.46902
F31 0.11566 0.04723 0.38924
F32 0.03559 0.07794 0.03095
F33 0.06221 -0.00332 -0.26282
F34 -0.02989 0.00081 -0.03160
F35 -0.01344 -0.02410 -0.00197
F36 -0.06388 0.05343 -0.11375
Na1 0.00644 0.01915 0.00824
Na2 -0.00133 -0.00044 -0.02461
Na3 -0.02039 -0.01520 0.01010
Na4 -0.01549 -0.01467 0.00345
Si1 0.06369 -0.02305 -0.01747
Mn1 0.05354 0.01961 -0.00415
Se1 -0.05179 0.09769 0.28608
Pt1 0.05245 0.00895 -0.01552
Pt2 -0.00626 -0.01377 -0.03730
Pb1 0.00307 -0.02482 0.05886
Pb2 0.02551 0.05721 0.09584
Pb3 -0.00711 -0.03079 0.00332
Pb4 -0.02386 -0.06817 -0.05338

strain yz +2%
b1 4×3×3 -0.26677205 203.83945950 203.57268744
b2 4×3×3 -0.08940397 206.88925590 206.79985193
b3 4×3×3 -0.77159820 199.33429302 198.56269482
stress 0.0943 -0.1356 0.0069 1.2658 -0.0011 0.0203
C1 0.10095 0.04246 -0.20170
F1 -0.10094 0.17462 0.21696
F2 0.02493 0.15494 0.15338
F3 0.10121 -0.18718 -0.22202
F4 -0.01798 -0.10502 -0.09877
F5 0.06361 0.13716 0.02923
F6 -0.07157 -0.01240 0.03652
F7 -0.08341 0.12222 0.10059
F8 0.05993 0.00397 -0.00317
F9 -0.02171 0.01908 -0.01940
F10 0.02433 -0.00132 -0.04350
F11 0.02823 -0.01227 0.00986
F12 -0.03424 0.20172 0.18692
F13 0.06155 -0.10294 0.09072
F14 -0.01763 -0.01504 0.00390
F15 -0.00516 -0.01256 -0.02689
F16 0.00433 -0.03684 0.01365
F17 -0.00079 -0.01531 -0.01617
F18 -0.06635 -0.05112 -0.04511
F19 0.06352 0.03655 0.03863
F20 0.00003 0.01349 0.00847
F21 0.00657 0.02423 -0.00379
F22 0.00581 -0.17142 0.18224
F23 -0.04194 0.33465 -0.32163
F24 0.01723 0.02000 0.12475
F25 -0.00011 -0.02873 -0.02490
F26 0.04332 -0.35553 0.31632
F27 -0.00410 0.26726 -0.26701
F28 -0.01131 -0.10922 -0.05985
F29 -0.01141 0.00332 -0.02214
F30 -0.07429 -0.23570 0.28843
F31 -0.02519 -0.01998 -0.08546
F32 0.00051 -0.08177 -0.20368
F33 -0.00285 0.08123 0.00553
F34 -0.03795 0.00386 -0.01076
F35 0.01845 0.06332 0.08103
F36 -0.03235 0.09330 -0.11659
Na1 0.01820 0.01324 -0.03544
Na2 -0.00574 -0.04978 0.01281
Na3 -0.00442 0.02617 0.01542
Na4 -0.02779 0.00383 0.03172
Si1 0.02282 -0.14632 0.04968
Mn1 0.00438 -0.00021 -0.04790
Se1 0.00783 -0.10624 -0.13403
Pt1 0.01357 -0.02168 -0.03701
Pt2 -0.02061 0.03454 0.02511
Pb1 -0.03896 -0.06034 0.03879
Pb2 -0.04901 -0.04292 -0.10125
Pb3 0.05264 0.04843 0.00835
Pb4 0.06384 0.05836 0.07913

strain yz -2%
b1 4×3×3 -0.26543728 203.83945950 203.57402221
b2 4×3×3 -0.09225147 206.88925590 206.79700443
b3 4×3×3 -0.76996587 199.33429302 198.56432715
stress -0.1224 0.0461 -0.0920 -1.2611 0.0082 -0.0260
C1 -0.10112 -0.04661 0.18337
F1 0.11451 -0.18774 -0.23805
F2 -0.03063 -0.17230 -0.17287
F3 -0.11441 0.20154 0.24787
F4 0.01729 0.11349 0.11045
F5 -0.06547 -0.14069 -0.02927
F6 0.07066 0.01226 -0.03891
F7 0.08609 -0.12343 -0.09847
F8 -0.05763 -0.00686 0.00437
F9 0.02046 -0.01926 0.02224
F10 -0.01939 0.00539 0.04234
F11 -0.02879 0.01608 -0.00952
F12 0.04380 -0.22313 -0.20561
F13 -0.05517 0.09340 -0.08518
F14 0.02125 0.01246 -0.00384
F15 0.00334 0.01495 0.02961
F16 -0.00427 0.04875 -0.01222
F17 -0.00298 0.01843 0.01959
F18 0.06638 0.05251 0.04332
F19 -0.06692 -0.03547 -0.03628
F20 0.00617 -0.01251 -0.00934
F21 -0.00607 -0.01542 0.00201
F22 -0.00681 0.15268 -0.16126
F23 0.03642 -0.29664 0.29239
F24 -0.01990 -0.01652 -0.12260
F25 0.00211 0.03484 0.02068
F26 -0.03765 0.31836 -0.28441
F27 0.00380 -0.24132 0.24223
F28 0.01327 0.10776 0.06187
F29 0.01102 -0.00590 0.02155
F30 0.06573 0.22693 -0.27106
F31 0.02717 0.01788 0.08543
F32 0.00676 0.09699 0.20384
F33 0.00412 -0.08012 -0.01006
F34 0.03859 -0.00138 0.00764
F35 -0.02089 -0.06741 -0.08257
F36 0.02795 -0.08860 0.10532
Na1 -0.01952 -0.01256 0.03620
Na2 0.00597 0.04886 -0.01563
Na3 0.00394 -0.02728 -0.01611
Na4 0.02582 -0.00645 -0.03454
Si1 -0.02264 0.15131 -0.04259
Mn1 -0.00361 0.00079 0.05160
Se1 -0.02430 0.13019 0.15952
Pt1 -0.01244 0.01926 0.03762
Pt2 0.02390 -0.03668 -0.03000
Pb1 0.04181 0.06084 -0.04203
Pb2 0.05574 0.03231 0.11138
Pb3 -0.05161 -0.05260 -0.00908
Pb4 -0.07185 -0.07138 -0.08094

strain xz +2%
b1 4×3×3 -0.26034555 203.83945950 203.57911395
b2 4×3×3 -0.09180941 206.88925590 206.79744649
b3 4×3×3 -0.77094194 199.33429302 198.56335108
stress -0.0437 0.0085 -0.0676 -0.0094 1.0409 0.0822
C1 -0.18944 0.13567 -0.22747
F1 0.10319 -0.11478 -0.18542
F2 0.09476 0.02334 0.07327
F3 -0.06673 0.11573 0.16220
F4 -0.12597 -0.02224 -0.05389
F5 0.33331 0.05444 0.31436
F6 -0.23548 -0.06202 0.09387
F7 0.19308 -0.09269 -0.23363
F8 0.24767 0.05478 -0.10151
F9 0.12248 -0.01557 0.09749
F10 0.03886 -0.00016 -0.08086
F11 -0.10704 0.01661 -0.07136
F12 0.14221 -0.03227 -0.09597
F13 -0.05968 0.05182 -0.07857
F14 0.00275 0.00181 0.00931
F15 0.03624 -0.01963 0.01766
F16 0.01710 0.00855 0.05860
F17 -0.05514 0.00212 0.15194
F18 -0.16882 -0.07103 -0.09702
F19 0.16101 0.06336 0.06795
F20 0.07820 0.00277 -0.15195
F21 -0.00193 0.00157 -0.01486
F22 -0.11872 0.00049 0.00871
F23 0.01173 -0.03483 0.05465
F24 0.06308 0.01433 0.23536
F25 -0.09196 0.01527 0.12237
F26 -0.01161 0.04559 -0.06048
F27 0.12126 0.00495 -0.00217
F28 -0.01722 -0.01289 -0.02950
F29 -0.01460 -0.01602 0.01684
F30 -0.26504 -0.07752 0.23532
F31 -0.07841 -0.02693 -0.21168
F32 -0.06573 -0.01156 -0.07761
F33 0.09775 -0.00436 -0.12233
F34 -0.03042 -0.01179 0.05386
F35 -0.00717 0.02580 0.02784
F36 0.08518 -0.02900 0.13465
Na1 0.04225 0.01119 -0.00414
Na2 -0.02064 -0.00758 -0.00628
Na3 0.01752 -0.00312 0.03422
Na4 -0.00547 -0.02031 0.02388
Si1 0.02320 0.00802 -0.06369
Mn1 0.01386 -0.00122 -0.06783
Se1 -0.17768 0.00060 0.07441
Pt1 -0.00962 0.00954 -0.04346
Pt2 0.02838 -0.02147 0.00687
Pb1 0.02375 -0.01376 -0.00302
Pb2 -0.08504 -0.01438 -0.03193
Pb3 -0.06904 0.02812 -0.00936
Pb4 -0.02022 0.04067 0.05035

strain xz -2%
b1 4×3×3 -0.27195465 203.83945950 203.56750485
b2 4×3×3 -0.08992807 206.88925590 206.79932783
b3 4×3×3 -0.77074071 199.33429302 198.56355231
stress -0.0148 -0.0412 0.0149 -0.0003 -1.0283 -0.0956
C1 0.20752 -0.12920 0.24112
F1 -0.09583 0.10557 0.17282
F2 -0.09727 -0.02568 -0.07609
F3 0.06777 -0.11041 -0.15895
F4 0.12395 0.02184 0.05439
F5 -0.35857 -0.05967 -0.34031
F6 0.22249 0.05615 -0.09087
F7 -0.17561 0.08663 0.22027
F8 -0.23067 -0.04942 0.09997
F9 -0.12942 0.01818 -0.09793
F10 -0.03095 0.00393 0.08064
F11 0.11493 -0.01946 0.07261
F12 -0.13594 0.02688 0.09081
F13 0.06346 -0.05512 0.08012
F14 -0.00452 -0.00220 -0.00805
F15 -0.04102 0.02125 -0.01815
F16 -0.01882 -0.00729 -0.06217
F17 0.04333 -0.00107 -0.14519
F18 0.17911 0.07586 0.09706
F19 -0.16935 -0.06738 -0.06849
F20 -0.06949 -0.00207 0.14914
F21 0.00131 -0.00089 0.01615
F22 0.11500 -0.00378 -0.00466
F23 -0.01291 0.03659 -0.05149
F24 -0.06478 -0.01609 -0.24828
F25 0.09042 -0.01472 -0.11182
F26 0.01166 -0.04495 0.06035
F27 -0.11760 -0.00262 -0.00082
F28 0.01656 0.01181 0.02820
F29 0.01340 0.01365 -0.01601
F30 0.25247 0.07435 -0.21345
F31 0.08149 0.03006 0.21966
F32 0.06779 0.01831 0.08023
F33 -0.09625 0.00476 0.11226
F34 0.02717 0.01189 -0.05116
F35 0.00444 -0.02797 -0.02739
F36 -0.09179 0.03246 -0.14202
Na1 -0.04122 -0.00930 0.00200
Na2 0.01814 0.00561 0.00290
Na3 -0.02089 0.00364 -0.03502
Na4 0.00683 0.02050 -0.02585
Si1 -0.02018 -0.00609 0.05897
Mn1 -0.01193 0.00279 0.06952
Se1 0.17062 0.00008 -0.06409
Pt1 0.00986 -0.00962 0.04871
Pt2 -0.03127 0.02166 -0.00393
Pb1 -0.02022 0.01338 0.00341
Pb2 0.08285 0.02085 0.04068
Pb3 0.07277 -0.02852 0.01316
Pb4 0.02113 -0.04512 -0.05298

strain xy +2%
b1 4×3×3 -0.26386408 203.83945950 203.57559541
b2 4×3×3 -0.09382248 206.88925590 206.79543342
b3 4×3×3 -0.77186637 199.33429302 198.56242665
stress 0.1922 -0.0147 -0.0228 0.0181 0.0889 1.0353
C1 -0.17691 0.12834 0.13256
F1 0.07765 -0.11227 -0.12523
F2 0.07701 0.06143 0.02312
F3 -0.04703 0.09631 0.10541
F4 -0.09370 -0.06495 -0.02905
F5 0.01219 0.14985 0.04969
F6 0.18803 0.06454 -0.05728
F7 0.33437 -0.26153 -0.09070
F8 -0.18409 -0.08533 0.06504
F9 -0.12846 0.07924 -0.01508
F10 -0.21879 -0.17707 0.03939
F11 0.10673 -0.07868 0.02375
F12 0.14554 -0.11310 -0.03250
F13 0.06226 -0.03684 0.02556
F14 -0.03510 -0.04289 0.00446
F15 -0.04503 0.00592 -0.02233
F16 -0.00951 -0.01294 0.01931
F17 -0.07775 0.14024 0.00070
F18 -0.26415 -0.11097 -0.07010
F19 0.24998 0.12235 0.06356
F20 0.08263 -0.16774 -0.00171
F21 0.06779 -0.24818 0.00740
F22 0.12164 -0.01647 0.01576
F23 -0.03790 0.06697 -0.04525
F24 0.00195 0.03439 0.02018
F25 -0.00177 0.01776 -0.00613
F26 0.02616 -0.05007 0.03697
F27 -0.11773 0.00958 -0.00818
F28 -0.09154 -0.12282 -0.00873
F29 -0.05900 0.17684 0.00261
F30 0.06433 0.11791 -0.07794
F31 0.00252 -0.02497 -0.02327
F32 -0.22012 -0.15019 -0.00972
F33 -0.00013 -0.01332 -0.00812
F34 0.13182 0.11328 0.03014
F35 0.10786 0.12186 0.01961
F36 -0.06470 0.08428 -0.04698
Na1 0.02888 -0.01679 0.00879
Na2 -0.01389 -0.02847 -0.00909
Na3 0.02895 -0.00792 -0.00184
Na4 -0.00584 0.01988 -0.02446
Si1 0.00406 0.07577 0.03235
Mn1 0.00139 0.03698 0.01072
Se1 -0.06517 0.12730 -0.00365
Pt1 -0.02270 0.07504 -0.01278
Pt2 -0.02737 -0.01319 -0.00233
Pb1 -0.08499 -0.01276 -0.00046
Pb2 -0.06574 -0.01767 -0.06117
Pb3 0.15699 0.05395 0.02149
Pb4 0.07841 0.00720 0.03549

strain xy -2%
b1 4×3×3 -0.26849048 203.83945950 203.57096901
b2 4×3×3 -0.08792087 206.88925590 206.80133503
b3 4×3×3 -0.76973241 199.33429302 198.56456061
stress -0.2579 -0.0354 -0.0087 -0.0283 -0.0891 -1.0490
C1 0.15059 -0.12784 -0.13078
F1 -0.07413 0.10914 0.11908
F2 -0.07986 -0.05999 -0.02591
F3 0.04774 -0.09435 -0.10348
F4 0.08960 0.06044 0.02787
F5 -0.01393 -0.15515 -0.05287
F6 -0.19736 -0.06272 0.06195
F7 -0.31159 0.24752 0.08173
F8 0.19146 0.08361 -0.06807
F9 0.11872 -0.07775 0.01220
F10 0.24346 0.18869 -0.04518
F11 -0.09841 0.07738 -0.02014
F12 -0.14397 0.10081 0.02871
F13 -0.06185 0.03682 -0.02183
F14 0.03940 0.05111 -0.00161
F15 0.04450 -0.00945 0.02043
F16 0.00890 0.01842 -0.01658
F17 0.06760 -0.13421 0.00045
F18 0.28323 0.12180 0.07892
F19 -0.27164 -0.12992 -0.07175
F20 -0.07044 0.16289 0.00104
F21 -0.06867 0.23934 -0.00822
F22 -0.11972 0.01211 -0.01109
F23 0.03848 -0.06568 0.04666
F24 -0.00468 -0.03239 -0.01983
F25 0.00352 -0.01753 0.00417
F26 -0.02753 0.05039 -0.03662
F27 0.11381 -0.00816 0.00482
F28 0.09186 0.13084 0.00986
F29 0.05657 -0.17007 -0.00084
F30 -0.06292 -0.11963 0.08170
F31 -0.00123 0.02356 0.02298
F32 0.22338 0.17042 0.01584
F33 0.00195 0.01535 0.00536
F34 -0.14673 -0.12625 -0.03159
F35 -0.11040 -0.12990 -0.02109
F36 0.06157 -0.08018 0.04337
Na1 -0.02877 0.01221 -0.01245
Na2 0.01565 0.02869 0.00649
Na3 -0.02725 0.00638 0.00291
Na4 0.00518 -0.01952 0.02315
Si1 -0.00217 -0.06899 -0.02967
Mn1 -0.00262 -0.03791 -0.00765
Se1 0.05499 -0.11405 0.01442
Pt1 0.02493 -0.07666 0.01393
Pt2 0.02655 0.01396 0.00583
Pb1 0.08205 0.01862 0.00400
Pb2 0.07159 0.01557 0.06117
Pb3 -0.15715 -0.06334 -0.02098
Pb4 -0.07427 -0.01453 -0.04078
```

A change of one cycle is a polarisation of one electron's charge times that vector over the volume. For the strain zz the phases change by -0.00190, -0.00114, 0.00468 over 2%. Multiplying by the unstrained vectors, dividing by 697.78 Å³ and by the strain, and taking 1 e/Å² as 16.022 C/m² gives -0.006, -0.011, 0.053 C/m² along x, y and z. Here and below a 3×6 matrix has the polarisation along x, y and z as rows and the strains xx, yy, zz, yz, xz and xy as columns. With the atoms held, and averaged over the symmetry, the piezoelectric tensor e in C/m² is:

```
 0.002  -0.001  -0.006  -0.003   0.046   0.005
 0.019  -0.044  -0.011   0.015  -0.010  -0.032
 0.028  -0.022   0.053  -0.009  -0.001  -0.012
```

Real atoms don't stay put. The strain's forces on them, Λ, shift them by Φ⁻¹Λ, where Φ is the force constants, and the Born charges turn those shifts into a polarisation. The shifts, in Å for a strain of 1, are the following for one atom of each site, along x, y and z:

| Site | xx | yy | zz | yz | xz | xy |
| --- | --- | --- | --- | --- | --- | --- |
| C1 | -0.02 1.11 -0.60 | 1.09 -0.10 -0.14 | 0.05 0.71 0.56 | -0.28 -0.80 0.89 | 0.22 0.50 0.93 | 0.69 -0.86 0.12 |
| F1 | -0.80 -3.29 2.06 | -0.74 0.09 1.24 | -0.74 1.04 0.06 | -0.21 1.03 0.02 | -0.38 0.13 -1.58 | -0.21 0.00 -0.71 |
| F2 | 2.08 -0.32 -0.90 | 0.15 -0.70 2.39 | -0.83 0.39 2.46 | -0.62 0.46 1.45 | 0.68 -0.04 0.53 | -0.10 0.55 0.62 |
| F3 | 0.02 -1.06 0.54 | -0.42 1.95 -1.13 | 0.36 -1.69 0.07 | 0.16 -0.59 -0.54 | -0.03 0.68 -0.52 | -0.79 0.89 -0.68 |
| F4 | -1.98 0.76 -0.42 | 2.42 -1.09 0.71 | 1.69 -2.45 2.26 | 1.16 -0.73 -0.01 | -0.33 0.26 -0.20 | -0.03 0.03 0.38 |
| F5 | 0.90 3.22 -0.90 | 0.88 0.50 0.06 | -0.58 -0.83 2.42 | -0.58 -0.12 1.32 | 0.95 0.66 1.18 | 0.84 -1.59 0.22 |
| F6 | -0.03 1.26 -0.99 | -0.94 0.75 -1.19 | 0.59 0.02 -1.58 | 0.11 0.05 0.66 | -0.19 -0.39 1.09 | 1.08 -0.15 -0.11 |
| F7 | -1.55 0.84 -1.22 | 1.41 1.57 -1.13 | 0.17 0.72 0.97 | -0.81 -1.36 1.25 | 0.37 0.05 0.89 | 1.63 -0.52 0.34 |
| F8 | -1.89 -0.72 1.05 | -0.65 0.69 0.12 | 0.78 0.53 0.28 | 0.06 0.21 -0.32 | 0.50 -0.83 -0.82 | 0.25 -0.28 0.17 |
| F9 | 1.52 -0.43 1.43 | -2.46 -3.42 -2.10 | -1.50 -3.06 -2.20 | 0.03 -0.53 -1.46 | 0.49 0.75 0.94 | -0.86 -1.06 -0.39 |
| F10 | -1.48 -0.71 -0.21 | 1.52 -2.69 2.20 | 1.19 -1.01 -0.58 | -0.47 1.51 -0.29 | -0.63 0.68 -1.11 | -0.71 -0.75 -0.23 |
| F11 | -0.74 0.40 -0.15 | -1.65 0.30 -1.48 | -0.60 1.47 -1.09 | 0.01 -0.76 -0.40 | -0.50 -1.12 -0.50 | 0.26 0.06 -0.44 |
| F12 | -0.48 -0.35 -1.10 | 0.96 0.47 0.61 | -0.60 -0.79 1.20 | -0.13 1.63 0.73 | 0.54 0.48 -1.03 | 0.25 -0.21 0.07 |
| F13 | -0.85 -0.45 -0.68 | 1.13 0.82 0.99 | -0.01 0.38 -0.81 | -0.67 0.17 0.50 | 0.60 -0.38 -1.15 | 0.44 0.09 0.04 |
| F14 | 0.81 1.62 -0.27 | 0.39 2.23 -0.48 | -1.85 2.76 -2.19 | 0.26 -0.21 -0.26 | -0.70 0.28 0.22 | 0.06 -0.16 0.86 |
| F15 | 0.98 1.37 -0.92 | 1.23 2.86 0.32 | -0.15 1.21 -0.78 | -0.19 -0.98 -0.07 | -0.77 -0.65 -0.01 | -0.61 -0.09 0.20 |
| F16 | -0.18 1.12 0.29 | 0.25 -0.53 -0.98 | 0.36 0.87 0.63 | 0.20 0.27 -0.76 | -2.00 0.11 2.38 | -1.71 0.38 0.99 |
| F17 | 0.89 -0.81 -2.11 | 1.46 0.67 0.97 | 0.48 -0.57 3.38 | 0.52 0.81 0.71 | 0.16 1.10 0.09 | -0.08 0.95 1.06 |
| F18 | -0.62 -3.89 2.71 | -0.31 -0.83 1.17 | -0.05 0.23 -0.36 | 0.05 -0.02 -0.79 | -0.43 1.42 -3.31 | -1.15 0.73 -1.45 |
| F19 | 1.03 0.17 0.67 | -0.50 1.99 -0.57 | -0.03 0.19 0.14 | 0.11 0.20 0.26 | -0.14 -0.18 1.33 | 0.03 0.48 0.14 |
| F20 | -0.77 0.53 0.98 | 1.02 -2.68 1.67 | -0.03 -1.51 1.32 | 0.02 -1.10 0.36 | 0.51 -0.43 -0.05 | -0.01 -0.63 0.13 |
| F21 | -2.24 -0.08 -0.14 | -0.41 2.28 1.78 | 1.16 0.13 -0.30 | 0.06 0.16 0.13 | -0.39 -0.67 -0.75 | 1.02 -0.32 -1.14 |
| F22 | -0.17 0.20 -0.40 | 0.10 1.24 2.49 | 0.16 -2.08 0.04 | -0.23 -0.34 1.53 | -1.09 0.49 0.36 | 0.75 0.23 0.55 |
| F23 | 3.09 -2.56 0.82 | 0.73 -1.41 -0.15 | -0.94 -0.42 1.21 | -0.39 0.96 -0.78 | -1.67 0.00 -1.15 | -2.03 0.34 -1.01 |
| F24 | 0.54 0.17 -0.59 | 1.96 -1.24 -1.23 | 2.53 0.06 0.37 | -0.52 0.77 0.49 | -0.73 0.04 0.88 | 0.07 1.47 0.12 |
| F25 | 2.23 0.39 0.78 | -1.45 0.33 -1.59 | -2.46 -4.43 -3.46 | -0.34 -0.86 -1.13 | -0.21 0.26 0.39 | -0.03 0.02 -0.33 |
| F26 | -2.14 -1.82 2.42 | -1.61 2.61 1.44 | 1.19 -0.23 -1.28 | 0.13 -0.68 0.18 | 1.28 1.02 -0.84 | 0.87 0.73 -0.51 |
| F27 | 0.69 -0.11 -0.62 | 2.59 -2.82 0.70 | -0.01 0.17 5.09 | 0.87 0.28 -0.11 | 1.88 -0.09 -0.38 | -0.84 0.34 0.65 |
| F28 | -0.20 0.34 -0.13 | -3.09 -2.41 -4.83 | -4.51 -0.27 0.67 | 0.22 -0.96 -1.62 | 1.01 -0.43 -0.61 | -1.91 -0.37 -1.14 |
| F29 | 0.52 0.42 -0.21 | -0.82 -1.28 -2.59 | 0.12 -0.11 -2.27 | 0.08 0.19 -0.53 | 0.32 -0.42 1.45 | 0.14 0.44 1.47 |
| F30 | -0.30 -0.23 -1.40 | 1.70 -1.28 -0.59 | 1.18 1.75 0.36 | -0.35 -0.63 1.55 | -0.76 0.83 1.18 | 1.41 -0.60 0.32 |
| F31 | -2.14 0.42 -0.03 | -2.87 1.93 -0.19 | -1.46 0.35 -1.90 | 0.46 -0.57 -0.10 | 0.32 -0.95 -0.41 | 1.01 -1.34 0.05 |
| F32 | 0.73 0.67 1.16 | 0.50 -1.46 1.14 | -0.26 0.98 -1.41 | 0.45 -0.98 -0.16 | 0.53 0.41 0.74 | -1.07 -0.67 -0.32 |
| F33 | -0.49 0.23 0.35 | -2.08 -2.88 -1.96 | -0.01 1.96 0.47 | 0.18 0.05 -0.97 | 0.87 -0.63 -0.40 | -0.43 -0.80 -0.56 |
| F34 | 1.44 -1.11 -0.95 | 1.39 -0.53 1.02 | -0.22 1.14 1.33 | -0.69 1.60 -0.32 | 0.34 -1.16 0.41 | 0.49 0.70 0.48 |
| F35 | 0.95 0.16 0.57 | -0.84 -0.10 -0.05 | 2.11 -1.38 -3.67 | 0.11 -0.53 -0.13 | -1.15 0.17 0.13 | 1.75 -0.51 0.33 |
| F36 | 0.99 0.00 -0.93 | 1.81 -0.70 0.90 | 1.35 0.20 0.60 | -0.16 1.67 -0.26 | -0.53 0.03 1.23 | -0.78 0.56 0.01 |
| Na1 | 0.06 0.16 1.09 | -0.82 0.05 1.33 | 0.22 0.09 -0.27 | 0.14 1.14 -1.14 | 1.69 -0.27 -1.23 | 0.48 -0.41 0.00 |
| Na2 | -0.31 0.01 -0.70 | -2.37 1.20 -1.35 | 0.90 -0.77 2.71 | 0.27 -1.20 0.09 | -1.17 -0.31 -1.35 | -0.71 -0.73 -0.73 |
| Na3 | -1.76 0.21 1.88 | -2.39 -3.96 0.52 | 1.13 -0.09 -2.28 | 0.20 0.39 0.32 | 0.96 0.10 0.12 | 1.25 0.34 -0.50 |
| Na4 | 0.04 -0.10 -0.47 | 1.25 1.79 0.92 | 0.54 0.68 -0.42 | -0.15 -0.02 0.30 | 0.41 -0.79 -0.23 | 0.03 0.82 -0.16 |
| Si1 | 0.23 -0.01 -0.52 | 1.41 -1.07 1.50 | 0.24 -1.22 2.50 | 0.35 -0.25 0.57 | 0.36 0.24 0.00 | -0.08 0.29 0.60 |
| Mn1 | 0.44 0.31 0.43 | -1.91 -1.19 -1.95 | -1.26 -0.77 -1.56 | 0.07 -0.61 -1.04 | 0.08 -0.23 -0.07 | -0.26 -0.27 -0.38 |
| Se1 | 0.00 -0.69 -0.97 | 1.20 -1.00 1.08 | 0.70 0.03 -0.42 | -0.51 1.21 -0.02 | -0.18 -0.38 -0.03 | -0.29 0.11 0.10 |
| Pt1 | -1.02 0.20 -0.26 | -0.72 0.53 -0.69 | 0.66 0.11 -0.75 | 0.05 0.14 0.12 | 0.08 -0.54 0.14 | 0.64 0.02 0.12 |
| Pt2 | 0.44 -2.21 1.55 | -0.47 0.62 0.42 | 0.00 -0.17 0.04 | -0.01 0.16 -0.24 | -0.23 0.47 -1.04 | -0.55 0.53 -0.76 |
| Pb1 | -0.43 0.56 -0.53 | 0.51 2.05 -1.12 | -1.57 1.87 -2.86 | -0.15 -0.77 0.56 | -0.01 -0.65 0.55 | -0.59 -0.03 -0.02 |
| Pb2 | 0.37 -0.08 -0.10 | -0.41 -0.56 -0.66 | 0.22 0.24 -0.30 | -0.02 0.10 -0.98 | 0.32 -0.52 0.82 | -0.39 0.02 0.30 |
| Pb3 | -0.16 3.32 -1.72 | 1.37 4.42 1.21 | -1.02 2.25 0.40 | 0.48 0.12 -0.06 | -0.78 0.38 -0.05 | 0.62 0.71 0.76 |
| Pb4 | 1.78 0.87 0.35 | -0.53 2.00 -0.74 | 0.59 1.33 1.15 | 0.64 0.32 0.50 | -0.46 0.52 0.83 | 0.13 0.54 0.39 |

They add this to e, in C/m²:

```
-0.021   0.091  -0.046   0.044   0.014   0.063
 0.263   0.422   0.253  -0.025  -0.046   0.055
-0.138   0.057  -0.160  -0.005  -0.035   0.091
```

So the whole tensor is:

```
-0.019   0.090  -0.053   0.042   0.061   0.068
 0.282   0.379   0.242  -0.009  -0.056   0.023
-0.110   0.036  -0.107  -0.014  -0.036   0.079
```

Its largest entry has a size of 0.38 ± 0.01 C/m². Worked out again, it changes by 0.010 with every frequency raised by 0.32%, as the tests moved the first frozen mode, with its noise added in quadrature.

The same shifts lower the elastic constants by ΛᵀΦ⁻¹Λ/V, from a mean of 195.7 GPa for C₁₁, C₂₂ and C₃₃ with the atoms held to 56.0. At zero field, in GPa, they are:

```
63.1  17.6  22.3   3.3   0.7   0.9
17.6  45.7  22.3   0.4   1.5   1.1
22.3  22.3  59.2   1.3  -2.5  -0.9
 3.3   0.4   1.3  16.5   0.1  -2.3
 0.7   1.5  -2.5   0.1   9.9   1.3
 0.9   1.1  -0.9  -2.3   1.3  10.1
```

The response to a stress is d = e C⁻¹, in pC/N:

```
-0.90   2.62  -1.32   3.63   4.54   6.63
 2.43   7.48   0.09  -0.92  -7.18   2.05
-1.75   2.52  -2.23   0.80  -5.51   8.41
```

Over all directions, the largest longitudinal coefficient, the charge on two faces for a force across them, is 8.8 ± 0.6 pC/N, along (0.41, 0.90, 0.11). Worked out again, it changes by 0.53 with every frequency raised by 0.32%, as the tests moved the first frozen mode, with its noise added in quadrature. The strained cells' mesh, cutoff and step weren't tested, and aren't in these error bars. In Kelvin's form, which doubles the shear constants, the lowest eigenvalue of the elastic constants is 16.5 GPa.

The log of the vibrations tells of the spins and the U.

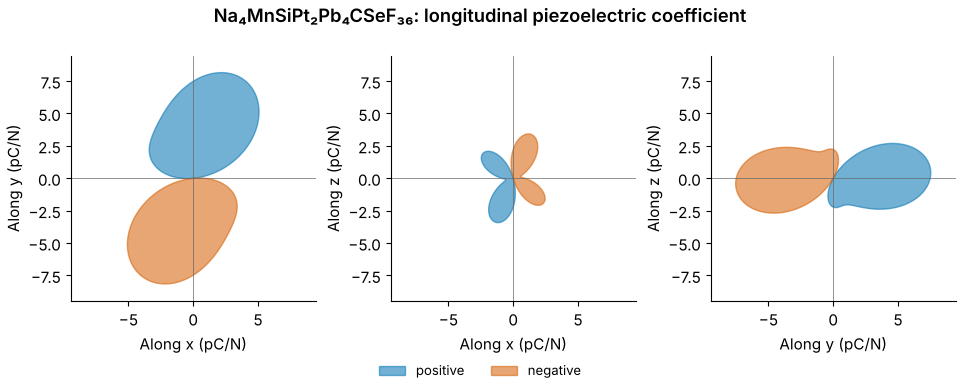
The longitudinal piezoelectric coefficient of ordering F3-5 (P1) in the three Cartesian planes. The distance from the centre is its size along that direction, and the colour its sign. A plane that looks empty has almost none.

#### Polarisation

The point group 1 is polar. A polarisation has a meaning only against a non-polar reference, and no centrosymmetric arrangement was found in this cell, so none is given.

#### Second harmonics

The second-harmonic coefficients weren't calculated, since third-order perturbation theory was used only without spin.

These values belong to single orderings and aren't averaged. A disordered crystal that holds each ordering and its inverse equally has no net piezoelectricity, polarisation or second harmonic.

The error bars are numerical, and rounded up. They leave out the functional's own error, which is usually the larger, and all effects of temperature.

```
Our DFT code, r²SCAN+rVV10+U with spin, the stress and forces of a strained cell: 50 atoms (P1 at rest), 4×3×3 k-points, 500 eV, 35 s (median of 12 runs) on one NVIDIA GB200 GPU
Our DFT code, r²SCAN+rVV10+U with spin, the stress and forces of a strained cell: 50 atoms (P1 at rest), 4×3×3 k-points, 500 eV, 36 s (median of 12 runs) on one NVIDIA GB200 GPU
```

### Limits

All values are at 0 K, for a single domain.

## Infrared spectrum and reflectivity: polymorph F3 of Na4MnSiPt2Pb4CSeF36

Polymorph F3 of Na4MnSiPt2Pb4CSeF36 has several orderings, and each that is calculated stands for those nearest to it. At 300 K, ordering F3-1 (P1) stands for 84% and ordering F3-5 (P1) stands for 16% of the polymorph.

### Ordering F3-1 (P1)

#### The lines

A vibration absorbs infrared light if it moves charge. Its dipole p is the sum over the atoms of the Born charge times the mass-weighted eigenvector over the root of the mass. The modes are from r²SCAN+rVV10 with a Hubbard U of 5.5 eV on Mn and 3.33 eV on Pt and the Born charges from HSE06, both in our DFT code. A line's strength, averaged over directions, is 974.88 |p|² in km/mol of cells, with p in e/√amu. For the strongest, at 554 cm⁻¹ (A), that is 974.88 × 1.05863 = 1032.0 km/mol, and the cell holds one formula unit.

The log of the vibrations tells of the spins and the U.

| cm⁻¹ | µm | Symmetry | Strength (km/mol per formula unit) | Share of all (%) | Share along x, y, z (%) | Kinetic energy and motion |
| --- | --- | --- | --- | --- | --- | --- |
| 28.8 | 347.6 | A | 3.76 | 0.0 | 2 10 87 | F 39%, Pt 34%, Pb 20% |
| 32.7 | 306.2 | A | 8.10 | 0.1 | 100 0 0 | F 40%, Pb 36% |
| 40.5 | 247.0 | A | 16.9 | 0.1 | 64 30 6 | F 47%, Pb 31% |
| 41.7 | 240.1 | A | 29.2 | 0.2 | 48 52 1 | F 45%, Pb 29% |
| 43.7 | 228.6 | A | 17.1 | 0.1 | 24 71 5 | Pb 46%, F 30%, Pt 19% |
| 45.3 | 220.9 | A | 5.96 | 0.0 | 47 10 43 | F 57%, Pb 25% |
| 46.1 | 217.0 | A | 16.5 | 0.1 | 52 46 2 | F 51%, Pb 35% |
| 49.7 | 201.1 | A | 12.4 | 0.1 | 23 77 0 | Pb 41%, F 41% |
| 53.8 | 185.8 | A | 11.6 | 0.1 | 61 13 26 | F 60%, Pb 21% |
| 56.3 | 177.7 | A | 17.4 | 0.1 | 12 46 42 | F 45%, Pb 34% |
| 57.9 | 172.8 | A | 8.85 | 0.1 | 5 73 21 | Pb 54%, F 33% |
| 59.7 | 167.5 | A | 3.30 | 0.0 | 47 51 2 | F 46%, Pb 33% |
| 62.3 | 160.6 | A | 19.4 | 0.1 | 62 35 3 | Pb 45%, F 42% |
| 63.6 | 157.1 | A | 17.8 | 0.1 | 69 29 2 | F 57%, Pb 26% |
| 66.1 | 151.2 | A | 23.0 | 0.2 | 48 12 40 | F 51%, Pb 28% |
| 68.2 | 146.7 | A | 16.1 | 0.1 | 2 1 97 | F 59%, Pb 25% |
| 69.6 | 143.7 | A | 11.9 | 0.1 | 2 67 30 | F 61%, Pb 28% |
| 71.6 | 139.6 | A | 11.9 | 0.1 | 6 25 69 | F 54%, Pb 26% |
| 73.7 | 135.6 | A | 123 | 0.8 | 21 0 79 | F 55%, Pb 33% |
| 74.2 | 134.8 | A | 8.13 | 0.1 | 0 27 72 | F 59%, Pb 18% |
| 77.4 | 129.2 | A | 11.5 | 0.1 | 72 28 0 | F 54%, Pb 33% |
| 79.4 | 125.9 | A | 10.1 | 0.1 | 14 62 24 | F 70% |
| 82.9 | 120.6 | A | 6.76 | 0.0 | 56 17 26 | F 63%, Pb 16% |
| 84.9 | 117.8 | A | 35.9 | 0.2 | 8 0 92 | F 51%, Pb 27% |
| 87.4 | 114.4 | A | 10.9 | 0.1 | 97 0 3 | F 53%, Pb 31% |
| 89.1 | 112.3 | A | 12.5 | 0.1 | 59 1 40 | F 67%, Pb 16% |
| 91.1 | 109.8 | A | 17.5 | 0.1 | 46 36 18 | F 68% |
| 92.9 | 107.7 | A | 45.8 | 0.3 | 80 18 2 | F 66%, Pb 16% |
| 96.0 | 104.1 | A | 9.93 | 0.1 | 61 4 35 | F 74% |
| 96.8 | 103.3 | A | 42.2 | 0.3 | 10 58 32 | F 54%, Pb 21% |
| 98.3 | 101.7 | A | 17.4 | 0.1 | 40 2 58 | F 49%, Pb 32% |
| 100.7 | 99.3 | A | 13.3 | 0.1 | 36 40 24 | F 69%, Pb 20% |
| 103.4 | 96.7 | A | 54.3 | 0.4 | 36 15 49 | F 70% |
| 108.3 | 92.3 | A | 41.9 | 0.3 | 2 30 68 | F 59%, Pb 15% |
| 110.4 | 90.6 | A | 2.04 | 0.0 | 84 6 10 | F 70%, Pb 21% |
| 111.1 | 90.0 | A | 16.4 | 0.1 | 1 31 68 | F 57% |
| 112.8 | 88.7 | A | 97.3 | 0.7 | 1 27 73 | F 69% |
| 116.6 | 85.8 | A | 46.1 | 0.3 | 23 62 15 | F 69% |
| 121.2 | 82.5 | A | 112 | 0.8 | 19 2 79 | F 73% |
| 123.0 | 81.3 | A | 28.6 | 0.2 | 19 68 12 | F 70%, Na 17% |
| 123.3 | 81.1 | A | 26.9 | 0.2 | 1 75 24 | F 77% |
| 127.4 | 78.5 | A | 68.6 | 0.5 | 12 62 26 | F 71% |
| 133.7 | 74.8 | A | 37.5 | 0.3 | 83 17 0 | F 75% |
| 135.0 | 74.1 | A | 13.3 | 0.1 | 18 79 2 | F 79% |
| 138.6 | 72.1 | A | 56.4 | 0.4 | 0 3 97 | F 81% |
| 141.6 | 70.6 | A | 36.6 | 0.3 | 1 55 44 | F 77%, Na 17% |
| 146.5 | 68.3 | A | 119 | 0.8 | 2 38 59 | F 79% |
| 150.8 | 66.3 | A | 29.2 | 0.2 | 7 12 81 | F 71%, Na 23% |
| 152.5 | 65.6 | A | 14.0 | 0.1 | 43 53 4 | F 55%, Na 27% |
| 155.9 | 64.1 | A | 30.3 | 0.2 | 67 13 20 | F 50%, Na 43% |
| 159.1 | 62.9 | A | 42.1 | 0.3 | 23 15 63 | Na 56%, F 40% |
| 162.9 | 61.4 | A | 1.67 | 0.0 | 3 18 79 | F 55%, Na 40% |
| 168.5 | 59.4 | A | 34.0 | 0.2 | 70 30 1 | Na 54%, F 41% |
| 176.1 | 56.8 | A | 78.4 | 0.5 | 18 58 24 | Na 51%, F 43% |
| 180.7 | 55.3 | A | 6.40 | 0.0 | 23 77 1 | F 88% |
| 182.8 | 54.7 | A | 21.3 | 0.1 | 78 0 22 | F 88% |
| 190.6 | 52.5 | A | 26.0 | 0.2 | 43 57 0 | F 66%, Na 24% |
| 194.4 | 51.4 | A | 43.1 | 0.3 | 5 20 75 | F 52%, Na 39% |
| 199.2 | 50.2 | A | 49.7 | 0.3 | 38 3 59 | F 76%, Na 22% |
| 201.1 | 49.7 | A | 135 | 0.9 | 60 8 32 | F 75%, Na 22% |
| 201.8 | 49.6 | A | 100 | 0.7 | 5 50 45 | Na 52%, F 45% |
| 209.1 | 47.8 | A | 0.748 | 0.0 | 25 0 75 | F 89% |
| 211.9 | 47.2 | A | 17.4 | 0.1 | 12 43 45 | Na 48%, F 48% |
| 214.7 | 46.6 | A | 114 | 0.8 | 28 65 7 | F 65%, Na 32% |
| 218.8 | 45.7 | A | 351 | 2.4 | 87 13 0 | F 78%, Na 17% |
| 222.2 | 45.0 | A | 41.7 | 0.3 | 66 1 33 | F 65%, Na 32% |
| 223.6 | 44.7 | A | 49.9 | 0.3 | 3 83 15 | F 75%, Na 24% |
| 228.1 | 43.8 | A | 91.1 | 0.6 | 38 57 5 | F 80%, Na 18% |
| 229.8 | 43.5 | A | 45.2 | 0.3 | 47 44 9 | F 91% |
| 233.4 | 42.8 | A | 17.4 | 0.1 | 70 10 20 | F 93% |
| 233.8 | 42.8 | A | 6.75 | 0.0 | 8 64 28 | F 82% |
| 236.3 | 42.3 | A | 69.8 | 0.5 | 47 42 11 | F 76%, Na 22% |
| 236.6 | 42.3 | A | 33.4 | 0.2 | 8 8 83 | F 90% |
| 240.9 | 41.5 | A | 10.1 | 0.1 | 37 9 53 | F 85% |
| 243.2 | 41.1 | A | 12.9 | 0.1 | 61 10 30 | F 84% |
| 247.5 | 40.4 | A | 42.2 | 0.3 | 46 0 53 | F 87% |
| 250.0 | 40.0 | A | 7.97 | 0.1 | 1 59 40 | F 90% |
| 254.0 | 39.4 | A | 4.71 | 0.0 | 63 3 33 | F 88% |
| 256.0 | 39.1 | A | 65.6 | 0.5 | 54 25 21 | F 80% |
| 256.4 | 39.0 | A | 63.8 | 0.4 | 18 41 42 | F 92% |
| 259.9 | 38.5 | A | 27.7 | 0.2 | 49 10 41 | F 81%, Na 15% |
| 266.4 | 37.5 | A | 13.3 | 0.1 | 6 58 36 | F 86% |
| 269.5 | 37.1 | A | 11.3 | 0.1 | 0 76 24 | F 85% |
| 272.8 | 36.7 | A | 167 | 1.1 | 64 0 36 | F 87% |
| 274.5 | 36.4 | A | 36.0 | 0.2 | 6 7 87 | F 96% |
| 280.5 | 35.7 | A | 30.7 | 0.2 | 23 46 32 | F 86% |
| 285.1 | 35.1 | A | 12.1 | 0.1 | 48 52 0 | F 93% |
| 287.2 | 34.8 | A | 102 | 0.7 | 12 77 11 | F 85% |
| 289.6 | 34.5 | A | 17.8 | 0.1 | 0 8 92 | F 88% |
| 291.6 | 34.3 | A | 67.0 | 0.5 | 1 73 27 | F 92% |
| 299.2 | 33.4 | A | 9.62 | 0.1 | 1 79 20 | F 94% |
| 303.1 | 33.0 | A | 108 | 0.7 | 1 94 5 | F 85% |
| 308.8 | 32.4 | A | 80.1 | 0.6 | 13 30 57 | F 81% |
| 310.8 | 32.2 | A | 102 | 0.7 | 8 83 9 | F 89% |
| 316.8 | 31.6 | A | 77.4 | 0.5 | 0 0 100 | F 86% |
| 326.6 | 30.6 | A | 18.8 | 0.1 | 16 0 84 | F 75% |
| 327.1 | 30.6 | A | 75.6 | 0.5 | 41 12 47 | F 78% |
| 336.4 | 29.7 | A | 109 | 0.7 | 26 71 4 | F 79% |
| 344.5 | 29.0 | A | 65.2 | 0.4 | 10 88 2 | F 77%, Mn 17% |
| 352.7 | 28.4 | A | 28.9 | 0.2 | 11 10 79 | F 85% |
| 376.0 | 26.6 | A | 314 | 2.2 | 13 86 0 | F 87% |
| 388.1 | 25.8 | A | 16.8 | 0.1 | 77 16 7 | F 95% |
| 388.5 | 25.7 | A | 48.8 | 0.3 | 50 10 40 | F 93% |
| 389.5 | 25.7 | A | 5.03 | 0.0 | 79 20 0 | F 97% |
| 395.1 | 25.3 | A | 122 | 0.8 | 49 43 8 | F 99% |
| 399.4 | 25.0 | A | 108 | 0.7 | 46 9 45 | F 93% |
| 412.8 | 24.2 | A | 93.1 | 0.6 | 80 0 19 | F 89%; stretches Se–F |
| 425.3 | 23.5 | A | 87.0 | 0.6 | 9 16 75 | F 96%; bends CF₄ groups |
| 433.0 | 23.1 | A | 390 | 2.7 | 2 27 72 | F 82%; stretches Se–F |
| 437.3 | 22.9 | A | 37.8 | 0.3 | 0 12 87 | F 98%; bends CF₄ groups |
| 460.1 | 21.7 | A | 207 | 1.4 | 72 21 7 | F 84%; stretches Se–F |
| 466.5 | 21.4 | A | 214 | 1.5 | 14 84 2 | F 78%, Si 19% |
| 473.8 | 21.1 | A | 27.2 | 0.2 | 100 0 0 | F 80%, Si 17% |
| 490.1 | 20.4 | A | 18.7 | 0.1 | 21 73 6 | F 97% |
| 501.1 | 20.0 | A | 55.8 | 0.4 | 7 7 86 | F 92% |
| 503.5 | 19.9 | A | 61.1 | 0.4 | 39 27 34 | F 84% |
| 507.6 | 19.7 | A | 32.9 | 0.2 | 5 9 86 | F 98% |
| 513.3 | 19.5 | A | 16.0 | 0.1 | 0 22 78 | F 96% |
| 534.6 | 18.7 | A | 315 | 2.2 | 40 60 0 | F 86%; stretches Se–F |
| 547.1 | 18.3 | A | 288 | 2.0 | 77 0 23 | F 88% |
| 554.4 | 18.0 | A | 1032 | 7.1 | 9 0 90 | F 81%, Pt 18% |
| 568.5 | 17.6 | A | 105 | 0.7 | 28 47 24 | F 91% |
| 569.6 | 17.6 | A | 147 | 1.0 | 66 30 4 | F 93% |
| 573.1 | 17.5 | A | 198 | 1.4 | 88 11 1 | F 86% |
| 577.9 | 17.3 | A | 129 | 0.9 | 10 3 87 | F 91% |
| 578.2 | 17.3 | A | 272 | 1.9 | 2 87 11 | F 88% |
| 583.7 | 17.1 | A | 112 | 0.8 | 47 12 41 | F 91% |
| 587.9 | 17.0 | A | 139 | 1.0 | 25 75 0 | F 93% |
| 591.7 | 16.9 | A | 263 | 1.8 | 58 40 1 | F 90% |
| 596.2 | 16.8 | A | 171 | 1.2 | 34 39 27 | F 91% |
| 606.1 | 16.5 | A | 340 | 2.3 | 76 23 1 | F 79%, Mn 18% |
| 606.2 | 16.5 | A | 73.0 | 0.5 | 32 10 58 | F 86% |
| 611.0 | 16.4 | A | 5.84 | 0.0 | 49 0 51 | F 93%; bends CF₄ groups |
| 612.3 | 16.3 | A | 61.1 | 0.4 | 9 89 1 | F 88% |
| 619.0 | 16.2 | A | 5.70 | 0.0 | 23 61 16 | F 92%; bends CF₄ groups |
| 625.0 | 16.0 | A | 11.5 | 0.1 | 6 2 92 | F 93%; bends CF₄ groups |
| 635.3 | 15.7 | A | 453 | 3.1 | 0 0 100 | F 59%, Mn 39% |
| 651.4 | 15.4 | A | 488 | 3.4 | 10 80 10 | F 73%, Mn 15%; stretches Se–F |
| 668.1 | 15.0 | A | 232 | 1.6 | 2 93 6 | F 73%, Mn 19% |
| 672.8 | 14.9 | A | 39.2 | 0.3 | 12 39 49 | F 95%; stretches Si–F |
| 706.7 | 14.1 | A | 516 | 3.5 | 48 15 37 | Si 57%, F 42%; stretches Si–F |
| 724.2 | 13.8 | A | 659 | 4.5 | 37 22 40 | Si 57%, F 41%; stretches Si–F |
| 797.8 | 12.5 | A | 490 | 3.4 | 0 45 54 | Si 56%, F 44%; stretches Si–F |
| 899.0 | 11.1 | A | 1.95 | 0.0 | 59 7 34 | F 100%; stretches C–F symmetrically |
| 1186.4 | 8.4 | A | 601 | 4.1 | 68 5 27 | C 79%, F 21%; stretches C–F out of phase |
| 1224.0 | 8.2 | A | 720 | 5.0 | 6 89 5 | C 79%, F 21%; stretches C–F out of phase |
| 1235.4 | 8.1 | A | 634 | 4.4 | 47 1 53 | C 79%, F 21%; stretches C–F out of phase |

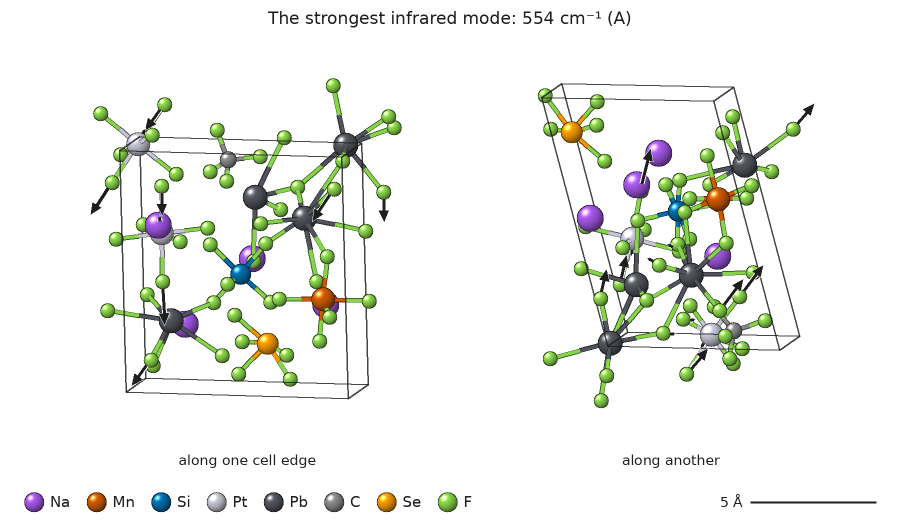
The strongest infrared mode of ordering F3-1 (P1), at 554 cm⁻¹ (A). Its kinetic energy and motion: F 81%, Pt 18%. The arrows give the atoms' displacements, much enlarged and seen along two edges of the cell. Those under 15% of the largest are left out.

#### The spectrum

A line's oscillator tensor is S(αβ) = 4π(e²/4πε₀) p(α) p(β)/V, with e²/4πε₀ = 14.400 eV Å and V = 696.27 Å³, times 521.47² to put it in cm⁻². With ε∞, from the permittivity's run, in the last row:

| cm⁻¹ | S xx | yy | zz | yz | xz | xy |
| --- | --- | --- | --- | --- | --- | --- |
| 28.8 | 7 | 28 | 238 | -81 | 40 | -14 |
| 32.7 | 585 | 1 | 2 | -1 | 31 | -22 |
| 40.5 | 786 | 365 | 72 | -163 | -239 | 536 |
| 41.7 | 1009 | 1094 | 17 | -136 | 130 | -1051 |
| 43.7 | 298 | 885 | 58 | 227 | 132 | 514 |
| 45.3 | 201 | 44 | 186 | -91 | -194 | 94 |
| 46.1 | 622 | 548 | 25 | 116 | 124 | 584 |
| 49.7 | 209 | 690 | 2 | 33 | -18 | -380 |
| 53.8 | 509 | 108 | 221 | -154 | -335 | 234 |
| 56.3 | 147 | 582 | 534 | 557 | -280 | -292 |
| 57.9 | 35 | 470 | 137 | 254 | 69 | 128 |
| 59.7 | 113 | 121 | 5 | -25 | -24 | 117 |
| 62.3 | 867 | 487 | 48 | 153 | -204 | -650 |
| 63.6 | 892 | 374 | 26 | 98 | -151 | -577 |
| 66.1 | 794 | 205 | 666 | 370 | -727 | -404 |
| 68.2 | 25 | 10 | 1129 | 109 | 169 | 16 |
| 69.6 | 21 | 581 | 260 | -389 | 74 | -111 |
| 71.6 | 51 | 216 | 598 | 359 | 175 | 105 |
| 73.7 | 1863 | 0 | 7023 | 13 | -3617 | -7 |
| 74.2 | 2 | 161 | 427 | -262 | -26 | 16 |
| 77.4 | 596 | 232 | 3 | 27 | 43 | 372 |
| 79.4 | 103 | 456 | 173 | -281 | -134 | 217 |
| 82.9 | 276 | 84 | 130 | -104 | -189 | 152 |
| 84.9 | 211 | 5 | 2384 | 108 | 710 | 32 |
| 87.4 | 769 | 0 | 22 | -2 | -130 | 9 |
| 89.1 | 535 | 7 | 364 | -51 | -441 | 61 |
| 91.1 | 579 | 459 | 229 | -324 | 364 | -515 |
| 92.9 | 2664 | 597 | 57 | 184 | 388 | 1262 |
| 96.0 | 441 | 29 | 250 | -85 | -332 | 113 |
| 96.8 | 311 | 1763 | 982 | -1316 | 553 | -741 |
| 98.3 | 508 | 20 | 731 | 121 | -610 | -101 |
| 100.7 | 346 | 384 | 232 | 298 | 283 | 364 |
| 103.4 | 1410 | 587 | 1942 | 1068 | -1654 | -910 |
| 108.3 | 63 | 918 | 2060 | -1375 | 361 | -241 |
| 110.4 | 125 | 9 | 14 | -11 | -42 | 33 |
| 111.1 | 11 | 365 | 811 | -544 | -94 | 63 |
| 112.8 | 54 | 1883 | 5120 | 3105 | -525 | -318 |
| 116.6 | 770 | 2057 | 516 | 1030 | -631 | -1259 |
| 121.2 | 1535 | 178 | 6380 | 1066 | -3130 | -523 |
| 123.0 | 400 | 1416 | 257 | -603 | 320 | -752 |
| 123.3 | 11 | 1466 | 476 | -835 | -73 | 129 |
| 127.4 | 607 | 3073 | 1293 | -1993 | -886 | 1366 |
| 133.7 | 2254 | 467 | 0 | -9 | -20 | 1026 |
| 135.0 | 178 | 768 | 22 | 129 | 62 | 370 |
| 138.6 | 8 | 115 | 3965 | -674 | -179 | 30 |
| 141.6 | 30 | 1455 | 1168 | -1304 | -186 | 208 |
| 146.5 | 195 | 3300 | 5095 | -4101 | 997 | -803 |
| 150.8 | 139 | 258 | 1722 | 666 | 489 | 189 |
| 152.5 | 440 | 535 | 39 | -144 | -130 | 485 |
| 155.9 | 1478 | 288 | 434 | 353 | 801 | 652 |
| 159.1 | 687 | 456 | 1907 | -932 | -1145 | 560 |
| 162.9 | 4 | 22 | 95 | 45 | -20 | -9 |
| 168.5 | 1718 | 732 | 14 | -101 | -155 | 1121 |
| 176.1 | 1014 | 3288 | 1381 | 2131 | 1183 | 1825 |
| 180.7 | 105 | 356 | 3 | 31 | -17 | -193 |
| 182.8 | 1200 | 0 | 342 | 11 | 640 | 20 |
| 190.6 | 808 | 1076 | 0 | 10 | -9 | -932 |
| 194.4 | 153 | 638 | 2330 | 1219 | -597 | -313 |
| 199.2 | 1374 | 119 | 2106 | -500 | -1701 | 404 |
| 201.1 | 5867 | 757 | 3158 | 1546 | -4304 | -2107 |
| 201.8 | 346 | 3632 | 3279 | 3451 | -1065 | -1121 |
| 209.1 | 14 | 0 | 41 | 0 | -23 | 0 |
| 211.9 | 153 | 541 | 566 | -554 | -294 | 288 |
| 214.7 | 2315 | 5323 | 590 | -1772 | 1169 | -3511 |
| 218.8 | 22124 | 3329 | 6 | 140 | 362 | 8582 |
| 222.2 | 1993 | 39 | 987 | -196 | 1403 | -279 |
| 223.6 | 95 | 2997 | 524 | -1254 | 223 | -534 |
| 228.1 | 2532 | 3767 | 305 | 1072 | 879 | 3088 |
| 229.8 | 1544 | 1443 | 293 | -650 | 673 | -1493 |
| 233.4 | 886 | 121 | 253 | 175 | 474 | 327 |
| 233.8 | 41 | 311 | 137 | 206 | 75 | 113 |
| 236.3 | 2382 | 2131 | 544 | 1077 | 1138 | 2253 |
| 236.6 | 205 | 202 | 2017 | 639 | 642 | 203 |
| 240.9 | 271 | 69 | 390 | 164 | -325 | -136 |
| 243.2 | 569 | 91 | 277 | -159 | 397 | -228 |
| 247.5 | 1415 | 11 | 1630 | 131 | 1519 | 122 |
| 250.0 | 6 | 342 | 230 | -280 | 36 | -44 |
| 254.0 | 216 | 12 | 114 | -36 | 157 | -50 |
| 256.0 | 2547 | 1194 | 1013 | -1100 | -1606 | 1744 |
| 256.4 | 812 | 1876 | 1940 | 1908 | 1255 | 1234 |
| 259.9 | 977 | 199 | 834 | 408 | 903 | 441 |
| 266.4 | 62 | 556 | 346 | -439 | 147 | -186 |
| 269.5 | 0 | 625 | 196 | 350 | 4 | 6 |
| 272.8 | 7721 | 30 | 4348 | 364 | 5794 | 485 |
| 274.5 | 145 | 191 | 2270 | 659 | 574 | 167 |
| 280.5 | 505 | 1018 | 703 | 846 | -596 | -717 |
| 285.1 | 421 | 453 | 0 | 11 | 10 | 437 |
| 287.2 | 858 | 5728 | 830 | 2181 | -844 | -2217 |
| 289.6 | 1 | 106 | 1182 | -354 | 38 | -11 |
| 291.6 | 45 | 3522 | 1289 | -2131 | 241 | -398 |
| 299.2 | 4 | 554 | 139 | -278 | -23 | 46 |
| 303.1 | 109 | 7341 | 373 | -1655 | -202 | 896 |
| 308.8 | 740 | 1738 | 3330 | -2406 | 1570 | -1134 |
| 310.8 | 566 | 6106 | 686 | -2046 | 623 | -1860 |
| 316.8 | 2 | 18 | 5591 | -319 | 110 | -6 |
| 326.6 | 220 | 5 | 1140 | 73 | -501 | -32 |
| 327.1 | 2234 | 680 | 2563 | 1320 | -2393 | -1233 |
| 336.4 | 2015 | 5587 | 279 | 1249 | -750 | -3355 |
| 344.5 | 470 | 4146 | 113 | 683 | 230 | 1396 |
| 352.7 | 224 | 206 | 1666 | 586 | -611 | -215 |
| 376.0 | 3061 | 19601 | 101 | 1408 | 556 | 7746 |
| 388.1 | 938 | 200 | 79 | 126 | 273 | 434 |
| 388.5 | 1781 | 337 | 1416 | -691 | -1588 | 774 |
| 389.5 | 290 | 74 | 1 | 8 | -15 | -147 |
| 395.1 | 4359 | 3819 | 689 | 1622 | 1733 | 4080 |
| 399.4 | 3592 | 729 | 3536 | -1605 | 3564 | -1618 |
| 412.8 | 5428 | 5 | 1314 | -80 | 2671 | -163 |
| 425.3 | 596 | 988 | 4723 | -2160 | 1677 | -767 |
| 433.0 | 506 | 7557 | 20234 | -12365 | 3201 | -1956 |
| 437.3 | 12 | 338 | 2388 | -898 | 167 | -63 |
| 460.1 | 10714 | 3150 | 1117 | 1876 | 3459 | 5809 |
| 466.5 | 2241 | 13008 | 275 | -1891 | -785 | 5399 |
| 473.8 | 1962 | 1 | 8 | -3 | 122 | -49 |
| 490.1 | 284 | 996 | 78 | 278 | -148 | -532 |
| 501.1 | 280 | 292 | 3472 | 1007 | -985 | -286 |
| 503.5 | 1735 | 1196 | 1501 | 1340 | -1614 | -1440 |
| 507.6 | 123 | 218 | 2042 | -667 | 501 | -164 |
| 513.3 | 0 | 259 | 901 | 483 | 7 | 4 |
| 534.6 | 9028 | 13795 | 16 | 464 | 376 | 11160 |
| 547.1 | 16025 | 28 | 4836 | 365 | 8803 | 665 |
| 554.4 | 7044 | 365 | 67407 | 4959 | -21790 | -1603 |
| 568.5 | 2152 | 3579 | 1851 | -2574 | 1996 | -2775 |
| 569.6 | 7013 | 3221 | 456 | -1211 | -1787 | 4753 |
| 573.1 | 12608 | 1621 | 99 | -400 | 1115 | -4521 |
| 577.9 | 962 | 289 | 8083 | -1528 | -2788 | 527 |
| 578.2 | 369 | 17203 | 2172 | 6113 | 896 | 2521 |
| 583.7 | 3846 | 960 | 3306 | 1781 | 3566 | 1921 |
| 587.9 | 2550 | 7548 | 10 | 273 | -159 | -4387 |
| 591.7 | 11138 | 7625 | 281 | -1464 | 1770 | -9216 |
| 596.2 | 4157 | 4879 | 3352 | -4044 | -3733 | 4504 |
| 606.1 | 18626 | 5691 | 296 | 1298 | 2348 | 10296 |
| 606.2 | 1675 | 524 | 3092 | -1273 | -2276 | 937 |
| 611.0 | 207 | 0 | 217 | 3 | -212 | -3 |
| 612.3 | 414 | 3956 | 60 | -486 | -157 | 1280 |
| 619.0 | 94 | 252 | 68 | -131 | 80 | -154 |
| 625.0 | 47 | 17 | 771 | 115 | -190 | -28 |
| 635.3 | 12 | 38 | 32816 | -1116 | -633 | 22 |
| 651.4 | 3627 | 28307 | 3462 | 9900 | -3544 | -10133 |
| 668.1 | 272 | 15607 | 959 | -3868 | -511 | 2060 |
| 672.8 | 346 | 1095 | 1403 | 1239 | 696 | 615 |
| 706.7 | 18011 | 5694 | 13697 | 8831 | 15706 | 10126 |
| 724.2 | 17779 | 10718 | 19271 | 14371 | -18510 | -13804 |
| 797.8 | 119 | 16076 | 19300 | -17614 | -1517 | 1385 |
| 899.0 | 84 | 10 | 48 | -22 | 63 | -29 |
| 1186.4 | 29587 | 2376 | 11590 | 5248 | 18518 | 8385 |
| 1224.0 | 3021 | 46721 | 2463 | -10727 | 2728 | -11881 |
| 1235.4 | 21540 | 245 | 24199 | -2436 | -22831 | 2298 |
| ε∞ | 2.398 | 2.422 | 2.495 | -0.007 | -0.017 | 0.036 |

Each line is a damped oscillator, which adds S/(ω₀² − ω² − iγω) to ε∞. A harmonic calculation gives no γ, so for drawing and tabulating the curves it is set to 3 cm⁻¹ plus 2% of ω₀, which is a setting and not a result. The peaks' heights rest on that, and their areas don't. With the complex index N = √ε, the reflectivity at normal incidence is |(N − 1)/(N + 1)|² and the absorption coefficient is 4πω Im N, with ω in cm⁻¹. Where a line is strong enough for its longitudinal frequency to lie well above it compared with the damping, the real part of the permittivity along its polarisation is negative over much of the range between the two, so light of that polarisation is strongly reflected there (a reststrahlen band), with a peak reflectivity that depends on the assumed damping. The permittivity has off-diagonal entries, which mix the polarisations, so these curves from its diagonal are approximate.

| cm⁻¹ | ε xx (real, imaginary) | ε yy (real, imaginary) | ε zz (real, imaginary) | Reflectivity along x, y, z (%) | Mean absorption (cm⁻¹) |
| --- | --- | --- | --- | --- | --- |
| 15 | 9.90, 0.15 | 9.13, 0.11 | 9.90, 0.10 | 26.8 25.3 26.8 | 3.64 |
| 30 | 13.44, 2.20 | 10.73, 0.69 | 9.23, 1.72 | 33.1 28.4 26.0 | 86.1 |
| 45 | 5.39, 7.94 | 5.09, 9.06 | 11.17, 1.94 | 31.9 34.4 29.5 | 635 |
| 60 | 9.08, 4.19 | 4.96, 3.95 | 12.91, 2.45 | 28.1 21.4 32.4 | 465 |
| 75 | 3.64, 6.07 | 5.02, 1.99 | -2.30, 19.02 | 27.1 16.7 55.3 | 1578 |
| 90 | 6.59, 6.50 | 7.97, 2.41 | 4.46, 3.83 | 29.1 24.1 20.4 | 911 |
| 105 | 1.13, 3.06 | 6.33, 2.91 | 7.37, 6.36 | 18.0 21.4 29.5 | 1181 |
| 120 | 4.34, 3.30 | 5.29, 4.72 | 4.60, 11.03 | 18.6 23.8 38.5 | 1816 |
| 135 | 2.16, 3.18 | 2.60, 3.12 | 4.17, 3.64 | 16.6 16.2 19.4 | 1469 |
| 150 | 4.77, 1.29 | 1.34, 2.85 | -1.33, 5.29 | 14.8 16.2 38.4 | 1940 |
| 165 | 4.79, 1.45 | 3.74, 1.09 | 0.43, 1.18 | 15.1 11.2 10.3 | 864 |
| 180 | 5.15, 1.65 | 2.84, 1.93 | 2.36, 1.20 | 16.5 11.2 7.1 | 966 |
| 195 | 7.41, 2.49 | 4.92, 1.96 | 4.62, 3.64 | 23.0 16.4 20.1 | 1371 |
| 210 | 7.85, 3.80 | 5.52, 2.81 | 1.05, 1.61 | 25.6 19.6 9.0 | 1673 |
| 225 | -2.60, 6.23 | 2.29, 4.53 | 2.26, 1.40 | 45.8 22.6 7.7 | 3571 |
| 240 | -0.59, 2.34 | 0.97, 1.59 | 2.33, 1.70 | 28.2 9.2 9.2 | 2431 |
| 255 | 1.35, 2.55 | 2.97, 1.91 | 2.99, 2.16 | 14.3 11.4 12.4 | 2133 |
| 270 | 2.25, 2.86 | 3.27, 1.12 | 3.50, 2.41 | 15.0 9.7 14.3 | 1980 |
| 285 | 0.47, 1.12 | 4.74, 3.14 | 2.24, 1.38 | 9.4 18.8 7.5 | 2078 |
| 300 | 1.47, 0.41 | 3.63, 3.24 | 2.75, 1.00 | 1.6 17.5 7.6 | 1571 |
| 315 | 1.88, 0.49 | 0.46, 2.11 | 2.48, 2.54 | 3.1 16.0 13.4 | 2417 |
| 330 | 2.02, 0.95 | 2.73, 1.31 | 1.21, 1.28 | 5.2 8.6 6.3 | 1714 |
| 345 | 2.01, 0.50 | 1.72, 1.96 | 2.23, 0.45 | 3.6 10.2 4.3 | 1431 |
| 360 | 2.64, 0.29 | 3.00, 0.83 | 2.43, 0.34 | 5.8 8.1 5.0 | 661 |
| 375 | 3.19, 1.07 | 3.12, 5.06 | 3.11, 0.29 | 9.3 24.0 7.8 | 2464 |
| 390 | 3.15, 1.66 | 1.24, 1.40 | 3.59, 0.83 | 10.9 7.0 10.2 | 2008 |
| 405 | 2.07, 1.23 | 1.44, 0.64 | 3.36, 0.89 | 6.5 2.4 9.5 | 1545 |
| 420 | 1.81, 0.76 | 2.58, 0.61 | 4.56, 1.50 | 3.8 6.0 14.6 | 1429 |
| 435 | 2.47, 0.43 | 1.96, 1.69 | 1.33, 4.37 | 5.3 8.6 23.7 | 3588 |
| 450 | 3.36, 0.73 | 2.70, 0.72 | 1.55, 0.73 | 9.2 6.7 3.0 | 1315 |
| 465 | 1.93, 1.75 | 2.43, 2.65 | 2.34, 0.47 | 9.0 13.9 4.8 | 2921 |
| 480 | 2.10, 0.56 | 1.59, 0.63 | 3.02, 0.32 | 4.1 2.7 7.4 | 1066 |
| 495 | 2.80, 0.42 | 2.27, 0.47 | 3.77, 0.69 | 6.6 4.6 10.7 | 953 |
| 510 | 3.10, 0.49 | 2.66, 0.48 | 3.41, 1.01 | 7.9 6.1 9.9 | 1188 |
| 525 | 4.06, 0.85 | 3.47, 0.85 | 4.38, 0.76 | 11.9 9.9 12.9 | 1359 |
| 540 | 3.94, 2.24 | 2.16, 1.44 | 6.36, 2.17 | 14.7 7.7 20.3 | 3248 |
| 555 | 2.38, 2.58 | 3.20, 0.82 | 2.04, 9.15 | 13.6 8.8 36.9 | 6726 |
| 570 | 2.73, 3.29 | 3.89, 2.37 | 0.08, 2.58 | 17.0 15.0 21.7 | 6152 |
| 585 | 1.88, 2.65 | 2.05, 3.04 | 0.33, 1.81 | 14.0 16.0 15.4 | 6361 |
| 600 | 1.07, 2.74 | 1.04, 2.00 | 1.17, 1.17 | 16.4 11.8 5.5 | 5620 |
| 615 | -0.31, 1.39 | 1.07, 1.21 | 1.89, 0.95 | 23.8 6.0 4.8 | 4607 |
| 630 | 0.69, 0.46 | 2.05, 0.72 | 2.79, 2.60 | 2.4 4.4 14.0 | 3247 |
| 645 | 1.32, 0.45 | 3.07, 2.00 | 0.10, 1.68 | 1.4 11.9 17.3 | 4404 |
| 660 | 1.38, 0.37 | 0.96, 2.14 | 0.78, 0.69 | 1.2 13.1 3.3 | 3731 |
| 675 | 1.76, 0.30 | 0.24, 1.33 | 1.30, 0.52 | 2.3 13.7 1.6 | 3061 |
| 690 | 2.27, 0.48 | 1.01, 0.51 | 1.90, 0.50 | 4.6 1.5 3.2 | 1691 |
| 705 | 2.28, 1.73 | 1.46, 0.78 | 2.12, 1.46 | 9.3 3.1 7.7 | 3927 |
| 720 | 1.44, 1.63 | 1.43, 0.95 | 1.60, 1.67 | 8.3 4.0 8.4 | 4773 |
| 735 | 0.56, 0.71 | 0.97, 0.47 | 0.63, 0.77 | 5.3 1.3 5.1 | 3310 |
| 750 | 1.02, 0.23 | 1.34, 0.20 | 1.16, 0.29 | 0.3 0.7 0.6 | 1043 |
| 765 | 1.29, 0.12 | 1.62, 0.17 | 1.55, 0.22 | 0.5 1.6 1.4 | 672 |
| 780 | 1.45, 0.08 | 1.92, 0.30 | 1.92, 0.36 | 0.9 2.9 3.0 | 883 |
| 795 | 1.57, 0.06 | 1.87, 1.03 | 1.86, 1.24 | 1.3 5.1 6.1 | 2730 |
| 810 | 1.65, 0.04 | 1.15, 0.44 | 1.00, 0.52 | 1.6 1.1 1.6 | 1602 |
| 825 | 1.73, 0.03 | 1.40, 0.15 | 1.30, 0.18 | 1.8 0.8 0.6 | 524 |
| 840 | 1.79, 0.03 | 1.56, 0.08 | 1.49, 0.09 | 2.1 1.2 1.0 | 280 |
| 855 | 1.84, 0.02 | 1.66, 0.05 | 1.61, 0.06 | 2.3 1.6 1.4 | 190 |
| 870 | 1.88, 0.02 | 1.74, 0.04 | 1.70, 0.05 | 2.5 1.9 1.8 | 146 |
| 885 | 1.92, 0.02 | 1.80, 0.03 | 1.77, 0.04 | 2.6 2.1 2.0 | 122 |
| 900 | 1.96, 0.02 | 1.85, 0.03 | 1.83, 0.03 | 2.8 2.3 2.3 | 111 |
| 915 | 1.99, 0.02 | 1.90, 0.02 | 1.88, 0.03 | 2.9 2.5 2.5 | 92.4 |
| 930 | 2.02, 0.02 | 1.94, 0.02 | 1.93, 0.02 | 3.0 2.7 2.6 | 82.0 |
| 945 | 2.05, 0.02 | 1.97, 0.02 | 1.97, 0.02 | 3.1 2.8 2.8 | 75.4 |
| 960 | 2.07, 0.01 | 2.01, 0.02 | 2.00, 0.02 | 3.3 3.0 3.0 | 71.1 |
| 975 | 2.10, 0.01 | 2.04, 0.02 | 2.03, 0.02 | 3.4 3.1 3.1 | 68.3 |
| 990 | 2.12, 0.01 | 2.06, 0.02 | 2.07, 0.02 | 3.5 3.2 3.2 | 66.9 |
| 1005 | 2.15, 0.01 | 2.09, 0.02 | 2.09, 0.02 | 3.6 3.3 3.3 | 66.9 |
| 1020 | 2.17, 0.02 | 2.12, 0.02 | 2.12, 0.02 | 3.7 3.4 3.5 | 68.4 |
| 1035 | 2.20, 0.02 | 2.14, 0.02 | 2.15, 0.02 | 3.8 3.5 3.6 | 71.5 |
| 1050 | 2.22, 0.02 | 2.17, 0.02 | 2.17, 0.02 | 3.9 3.7 3.7 | 76.8 |
| 1065 | 2.25, 0.02 | 2.19, 0.02 | 2.20, 0.02 | 4.0 3.8 3.8 | 84.9 |
| 1080 | 2.28, 0.03 | 2.22, 0.02 | 2.23, 0.02 | 4.1 3.9 3.9 | 97.2 |
| 1095 | 2.32, 0.03 | 2.25, 0.02 | 2.26, 0.02 | 4.3 4.0 4.0 | 116 |
| 1110 | 2.36, 0.04 | 2.28, 0.03 | 2.29, 0.03 | 4.5 4.1 4.2 | 146 |
| 1125 | 2.42, 0.06 | 2.32, 0.03 | 2.33, 0.03 | 4.7 4.3 4.3 | 195 |
| 1140 | 2.50, 0.09 | 2.37, 0.05 | 2.38, 0.05 | 5.1 4.5 4.5 | 288 |
| 1155 | 2.61, 0.17 | 2.43, 0.07 | 2.44, 0.08 | 5.6 4.8 4.8 | 491 |
| 1170 | 2.77, 0.41 | 2.52, 0.12 | 2.53, 0.19 | 6.5 5.2 5.3 | 1074 |
| 1185 | 2.45, 0.98 | 2.60, 0.23 | 2.44, 0.42 | 6.6 5.6 5.2 | 2557 |
| 1200 | 1.96, 0.56 | 2.73, 0.39 | 2.30, 0.29 | 3.6 6.3 4.4 | 2076 |
| 1215 | 2.16, 0.43 | 2.78, 1.00 | 2.44, 0.34 | 4.0 7.7 5.0 | 2798 |
| 1230 | 2.11, 0.70 | 1.65, 1.18 | 2.34, 0.71 | 4.5 5.5 5.4 | 4658 |
| 1245 | 1.66, 0.50 | 1.53, 0.43 | 1.79, 0.52 | 2.4 1.8 2.9 | 2893 |
| 1260 | 1.74, 0.19 | 1.72, 0.18 | 1.85, 0.19 | 2.0 1.9 2.4 | 1134 |
| 1275 | 1.85, 0.10 | 1.84, 0.10 | 1.96, 0.09 | 2.4 2.3 2.8 | 565 |
| 1290 | 1.93, 0.06 | 1.92, 0.06 | 2.03, 0.05 | 2.7 2.6 3.1 | 340 |
| 1305 | 1.98, 0.04 | 1.98, 0.04 | 2.08, 0.04 | 2.9 2.9 3.3 | 230 |
| 1320 | 2.02, 0.03 | 2.02, 0.03 | 2.11, 0.03 | 3.0 3.0 3.4 | 168 |
| 1335 | 2.05, 0.02 | 2.05, 0.02 | 2.14, 0.02 | 3.1 3.2 3.5 | 130 |
| 1350 | 2.07, 0.02 | 2.08, 0.02 | 2.16, 0.02 | 3.2 3.3 3.6 | 104 |
| 1365 | 2.09, 0.01 | 2.10, 0.02 | 2.18, 0.01 | 3.3 3.4 3.7 | 86.0 |
| 1380 | 2.11, 0.01 | 2.11, 0.01 | 2.20, 0.01 | 3.4 3.4 3.8 | 72.7 |
| 1395 | 2.12, 0.01 | 2.13, 0.01 | 2.21, 0.01 | 3.5 3.5 3.8 | 62.7 |
| 1410 | 2.14, 0.01 | 2.14, 0.01 | 2.22, 0.01 | 3.5 3.6 3.9 | 54.8 |
| 1425 | 2.15, 0.01 | 2.16, 0.01 | 2.23, 0.01 | 3.6 3.6 3.9 | 48.6 |
| 1440 | 2.16, 0.01 | 2.17, 0.01 | 2.24, 0.01 | 3.6 3.6 4.0 | 43.6 |

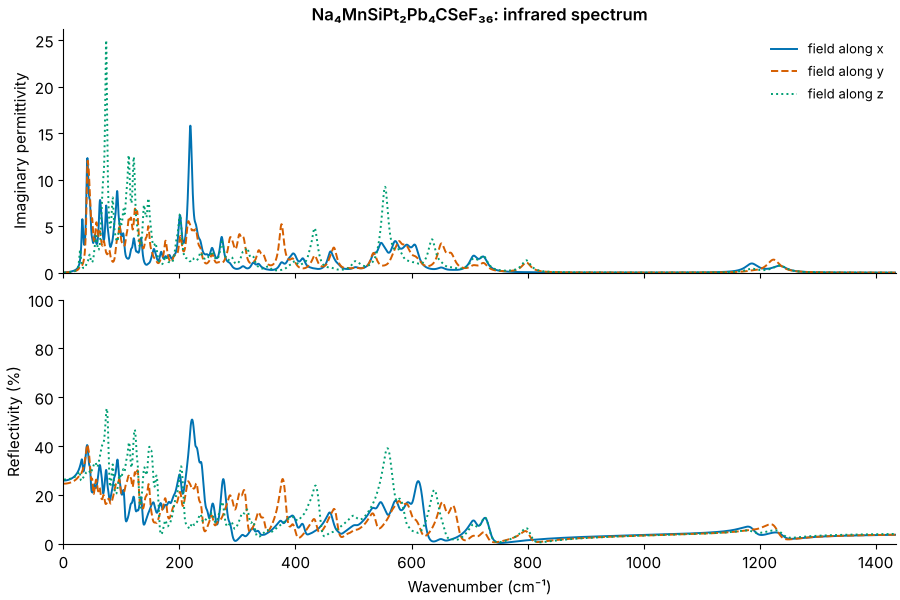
The imaginary permittivity (top) and the reflectivity at normal incidence (bottom) of ordering F3-1 (P1), for light polarised along each Cartesian axis. Each line has an assumed width of 3 cm⁻¹ plus 2% of its frequency.

Without damping, the widest bands of negative permittivity are 724–734 cm⁻¹ along x; 376–384 cm⁻¹ along y; 555–567 cm⁻¹ along z.

#### Error bars

The whole strength is 14545 ± 4 km/mol per formula unit. Worked out again, it changes by 3.6 with the field's response from the other k-mesh.

The error bars are numerical, and rounded up. They leave out the functional's own error, which is usually the larger, and all effects of temperature.

### Ordering F3-5 (P1)

#### The lines

A vibration absorbs infrared light if it moves charge. Its dipole p is the sum over the atoms of the Born charge times the mass-weighted eigenvector over the root of the mass. The modes are from r²SCAN+rVV10 with a Hubbard U of 5.5 eV on Mn and 3.33 eV on Pt and the Born charges from HSE06, both in our DFT code. A line's strength, averaged over directions, is 974.88 |p|² in km/mol of cells, with p in e/√amu. For the strongest, at 559 cm⁻¹ (A), that is 974.88 × 1.07669 = 1049.6 km/mol, and the cell holds one formula unit.

The log of the vibrations tells of the spins and the U.

| cm⁻¹ | µm | Symmetry | Strength (km/mol per formula unit) | Share of all (%) | Share along x, y, z (%) | Kinetic energy and motion |
| --- | --- | --- | --- | --- | --- | --- |
| 28.6 | 350.0 | A | 3.73 | 0.0 | 7 3 90 | F 42%, Pt 30%, Pb 17% |
| 32.3 | 309.3 | A | 9.00 | 0.1 | 91 5 4 | Pb 40%, F 36%, Pt 16% |
| 39.6 | 252.4 | A | 13.5 | 0.1 | 69 24 8 | F 47%, Pb 39% |
| 40.8 | 244.9 | A | 36.6 | 0.3 | 51 49 1 | F 46%, Pb 27% |
| 43.1 | 232.1 | A | 25.5 | 0.2 | 53 45 2 | Pb 51%, F 36% |
| 45.9 | 217.6 | A | 4.15 | 0.0 | 50 47 3 | F 56%, Pb 24% |
| 48.5 | 206.0 | A | 12.0 | 0.1 | 1 34 65 | F 48%, Pb 38% |
| 49.9 | 200.4 | A | 3.51 | 0.0 | 0 94 6 | F 50%, Pb 31% |
| 52.1 | 191.9 | A | 9.05 | 0.1 | 6 55 39 | F 51%, Pb 26% |
| 55.1 | 181.3 | A | 7.11 | 0.0 | 1 97 2 | Pb 64%, F 25% |
| 57.2 | 175.0 | A | 31.2 | 0.2 | 52 11 37 | F 66%, Pb 17% |
| 59.3 | 168.6 | A | 8.81 | 0.1 | 15 84 0 | F 42%, Pb 33%, Pt 18% |
| 62.1 | 161.1 | A | 13.5 | 0.1 | 7 20 73 | F 50%, Pb 32% |
| 64.6 | 154.7 | A | 11.4 | 0.1 | 53 38 8 | F 55%, Pb 30% |
| 66.0 | 151.5 | A | 33.7 | 0.2 | 50 38 12 | F 71%, Pb 17% |
| 67.4 | 148.4 | A | 0.429 | 0.0 | 99 1 0 | F 59%, Pb 28% |
| 71.1 | 140.7 | A | 19.6 | 0.1 | 24 2 74 | F 54%, Pb 19% |
| 71.5 | 139.9 | A | 4.05 | 0.0 | 6 5 89 | F 63%, Pb 21% |
| 73.4 | 136.2 | A | 35.8 | 0.2 | 15 1 84 | F 54%, Pb 32% |
| 76.5 | 130.6 | A | 50.4 | 0.3 | 13 1 86 | F 47%, Pb 31% |
| 77.0 | 129.9 | A | 13.4 | 0.1 | 6 76 18 | F 55%, Pb 36% |
| 79.7 | 125.5 | A | 15.1 | 0.1 | 41 36 23 | F 69% |
| 83.3 | 120.1 | A | 24.3 | 0.2 | 96 4 0 | F 43%, Pb 36% |
| 85.5 | 116.9 | A | 1.96 | 0.0 | 1 0 99 | F 73% |
| 87.2 | 114.7 | A | 50.0 | 0.3 | 3 46 51 | F 52%, Pb 22%, Pt 16% |
| 87.8 | 113.9 | A | 10.4 | 0.1 | 48 40 11 | F 52%, Pb 25% |
| 88.9 | 112.4 | A | 32.9 | 0.2 | 94 1 5 | F 48%, Pb 34% |
| 93.5 | 106.9 | A | 38.5 | 0.3 | 64 36 0 | F 64%, Pb 20% |
| 95.2 | 105.1 | A | 0.813 | 0.0 | 38 3 59 | F 80% |
| 96.5 | 103.6 | A | 16.8 | 0.1 | 88 12 0 | F 40%, Pb 34%, Pt 15% |
| 99.4 | 100.6 | A | 14.0 | 0.1 | 0 21 79 | F 68% |
| 100.2 | 99.8 | A | 8.19 | 0.1 | 4 95 0 | F 78% |
| 102.4 | 97.7 | A | 39.8 | 0.3 | 56 5 40 | F 57%, Pb 17%, Pt 16% |
| 105.2 | 95.0 | A | 42.0 | 0.3 | 22 45 33 | F 48%, Pb 29% |
| 111.2 | 90.0 | A | 127 | 0.9 | 3 1 97 | F 73% |
| 113.1 | 88.4 | A | 46.0 | 0.3 | 12 8 80 | F 77% |
| 114.8 | 87.1 | A | 57.6 | 0.4 | 5 46 50 | F 78% |
| 116.0 | 86.2 | A | 50.5 | 0.3 | 27 0 72 | F 64% |
| 121.0 | 82.6 | A | 19.7 | 0.1 | 48 3 49 | F 75% |
| 124.9 | 80.1 | A | 40.5 | 0.3 | 1 86 13 | F 82% |
| 126.3 | 79.2 | A | 36.3 | 0.2 | 13 0 87 | F 73% |
| 132.9 | 75.2 | A | 55.2 | 0.4 | 42 55 3 | F 71%, Na 18% |
| 133.7 | 74.8 | A | 61.2 | 0.4 | 6 0 93 | F 61%, Na 28% |
| 136.9 | 73.1 | A | 15.7 | 0.1 | 87 0 13 | F 71% |
| 141.1 | 70.9 | A | 83.4 | 0.6 | 2 7 91 | F 77% |
| 142.2 | 70.3 | A | 3.84 | 0.0 | 28 0 72 | F 77%, Na 15% |
| 146.5 | 68.2 | A | 39.4 | 0.3 | 57 37 6 | F 78% |
| 151.7 | 65.9 | A | 19.6 | 0.1 | 37 63 1 | F 67%, Na 27% |
| 153.6 | 65.1 | A | 16.0 | 0.1 | 38 14 48 | F 53%, Na 36% |
| 157.5 | 63.5 | A | 2.17 | 0.0 | 0 88 12 | F 63%, Na 32% |
| 160.4 | 62.3 | A | 8.04 | 0.1 | 1 51 48 | F 50%, Na 44% |
| 166.2 | 60.2 | A | 115 | 0.8 | 12 23 65 | Na 49%, F 45% |
| 174.1 | 57.5 | A | 113 | 0.8 | 8 90 1 | F 61%, Na 30% |
| 178.3 | 56.1 | A | 38.7 | 0.3 | 4 63 33 | F 54%, Na 38% |
| 182.2 | 54.9 | A | 15.0 | 0.1 | 94 1 5 | F 70%, Na 25% |
| 185.5 | 53.9 | A | 63.0 | 0.4 | 0 54 46 | F 66%, Na 23% |
| 188.5 | 53.0 | A | 44.5 | 0.3 | 80 15 4 | F 66%, Na 30% |
| 193.4 | 51.7 | A | 62.2 | 0.4 | 9 43 48 | F 68%, Na 29% |
| 201.1 | 49.7 | A | 102 | 0.7 | 18 13 69 | Na 61%, F 36% |
| 203.6 | 49.1 | A | 101 | 0.7 | 18 68 14 | F 80%, Na 16% |
| 207.1 | 48.3 | A | 54.9 | 0.4 | 82 17 2 | F 67%, Na 29% |
| 208.9 | 47.9 | A | 22.5 | 0.2 | 17 9 74 | F 73%, Na 25% |
| 214.5 | 46.6 | A | 178 | 1.2 | 85 9 6 | F 59%, Na 37% |
| 215.1 | 46.5 | A | 70.4 | 0.5 | 77 23 0 | F 77%, Na 19% |
| 217.8 | 45.9 | A | 128 | 0.9 | 98 0 2 | F 76%, Na 21% |
| 223.5 | 44.7 | A | 51.2 | 0.4 | 47 52 0 | F 81%, Na 16% |
| 225.6 | 44.3 | A | 10.3 | 0.1 | 0 78 22 | F 72%, Na 26% |
| 228.9 | 43.7 | A | 20.3 | 0.1 | 8 57 35 | F 82%, Na 15% |
| 230.5 | 43.4 | A | 24.0 | 0.2 | 97 0 2 | F 86% |
| 233.4 | 42.8 | A | 143 | 1.0 | 48 18 34 | F 86% |
| 234.2 | 42.7 | A | 45.9 | 0.3 | 1 4 95 | F 73%, Na 25% |
| 235.9 | 42.4 | A | 6.32 | 0.0 | 4 76 20 | F 88% |
| 238.4 | 41.9 | A | 79.9 | 0.5 | 74 6 20 | F 86% |
| 239.3 | 41.8 | A | 79.0 | 0.5 | 5 84 11 | F 74%, Na 23% |
| 245.0 | 40.8 | A | 6.12 | 0.0 | 32 6 62 | F 76%, Na 20% |
| 247.3 | 40.4 | A | 19.9 | 0.1 | 11 31 58 | F 87% |
| 252.5 | 39.6 | A | 48.8 | 0.3 | 39 47 13 | F 87% |
| 255.9 | 39.1 | A | 20.9 | 0.1 | 35 64 1 | F 87% |
| 257.9 | 38.8 | A | 54.9 | 0.4 | 30 1 69 | F 92% |
| 260.2 | 38.4 | A | 33.2 | 0.2 | 82 17 1 | F 76%, Na 21% |
| 264.7 | 37.8 | A | 1.86 | 0.0 | 0 73 27 | F 85% |
| 269.5 | 37.1 | A | 12.1 | 0.1 | 1 36 63 | F 86% |
| 270.5 | 37.0 | A | 143 | 1.0 | 73 1 26 | F 88% |
| 273.9 | 36.5 | A | 9.86 | 0.1 | 54 7 39 | F 93% |
| 276.6 | 36.2 | A | 24.8 | 0.2 | 57 15 28 | F 92% |
| 283.5 | 35.3 | A | 58.9 | 0.4 | 8 9 83 | F 94% |
| 284.0 | 35.2 | A | 128 | 0.9 | 22 74 4 | F 88% |
| 285.4 | 35.0 | A | 26.5 | 0.2 | 0 16 84 | F 90% |
| 288.0 | 34.7 | A | 9.98 | 0.1 | 96 0 3 | F 84% |
| 290.4 | 34.4 | A | 38.6 | 0.3 | 1 91 7 | F 90% |
| 292.8 | 34.2 | A | 1.68 | 0.0 | 41 30 29 | F 91% |
| 296.9 | 33.7 | A | 173 | 1.2 | 4 81 15 | F 92% |
| 303.5 | 32.9 | A | 60.0 | 0.4 | 1 5 94 | F 83% |
| 309.7 | 32.3 | A | 153 | 1.0 | 1 97 2 | F 87% |
| 316.1 | 31.6 | A | 63.5 | 0.4 | 9 0 90 | F 86% |
| 323.0 | 31.0 | A | 10.3 | 0.1 | 53 30 17 | F 79% |
| 327.1 | 30.6 | A | 33.0 | 0.2 | 0 5 94 | F 77% |
| 334.8 | 29.9 | A | 160 | 1.1 | 15 75 10 | F 80% |
| 343.9 | 29.1 | A | 27.8 | 0.2 | 15 12 72 | F 82% |
| 349.5 | 28.6 | A | 8.26 | 0.1 | 91 9 0 | F 83% |
| 373.0 | 26.8 | A | 331 | 2.3 | 18 81 1 | F 87% |
| 385.8 | 25.9 | A | 12.4 | 0.1 | 7 0 93 | F 96% |
| 387.7 | 25.8 | A | 92.3 | 0.6 | 86 10 4 | F 90% |
| 391.1 | 25.6 | A | 1.21 | 0.0 | 52 48 0 | F 99% |
| 393.7 | 25.4 | A | 74.9 | 0.5 | 47 29 24 | F 98% |
| 397.4 | 25.2 | A | 116 | 0.8 | 48 10 42 | F 90% |
| 410.9 | 24.3 | A | 46.0 | 0.3 | 96 4 0 | F 93% |
| 424.4 | 23.6 | A | 323 | 2.2 | 8 17 75 | F 86% |
| 429.1 | 23.3 | A | 264 | 1.8 | 3 23 75 | F 87% |
| 436.8 | 22.9 | A | 3.27 | 0.0 | 1 5 94 | F 100%; bends CF₄ groups |
| 456.6 | 21.9 | A | 171 | 1.2 | 64 29 7 | F 89%; stretches Se–F |
| 465.4 | 21.5 | A | 180 | 1.2 | 9 88 3 | F 78%, Si 20% |
| 475.1 | 21.1 | A | 37.1 | 0.3 | 96 2 2 | F 81%, Si 17% |
| 487.0 | 20.5 | A | 12.8 | 0.1 | 41 58 1 | F 96% |
| 493.5 | 20.3 | A | 8.47 | 0.1 | 58 1 42 | F 99% |
| 500.0 | 20.0 | A | 67.4 | 0.5 | 17 1 81 | F 84% |
| 507.1 | 19.7 | A | 48.1 | 0.3 | 29 38 32 | F 92% |
| 514.4 | 19.4 | A | 30.6 | 0.2 | 13 87 0 | F 98% |
| 544.2 | 18.4 | A | 487 | 3.3 | 59 36 5 | F 86%; stretches Se–F |
| 547.5 | 18.3 | A | 151 | 1.0 | 76 22 2 | F 87% |
| 559.3 | 17.9 | A | 1050 | 7.2 | 4 0 96 | F 80% |
| 565.8 | 17.7 | A | 82.6 | 0.6 | 96 0 4 | F 97% |
| 566.7 | 17.6 | A | 375 | 2.6 | 0 20 80 | F 87% |
| 570.0 | 17.5 | A | 187 | 1.3 | 3 67 30 | F 91% |
| 571.2 | 17.5 | A | 278 | 1.9 | 83 3 15 | F 85% |
| 582.1 | 17.2 | A | 99.2 | 0.7 | 59 39 2 | F 90% |
| 585.3 | 17.1 | A | 355 | 2.4 | 32 9 59 | F 86% |
| 593.8 | 16.8 | A | 81.5 | 0.6 | 25 32 43 | F 95% |
| 597.9 | 16.7 | A | 77.9 | 0.5 | 1 97 2 | F 87% |
| 601.3 | 16.6 | A | 47.6 | 0.3 | 38 59 2 | F 94% |
| 606.0 | 16.5 | A | 330 | 2.3 | 98 0 2 | F 76%, Mn 21% |
| 608.2 | 16.4 | A | 34.5 | 0.2 | 42 1 57 | F 83% |
| 611.2 | 16.4 | A | 7.70 | 0.1 | 73 13 14 | F 92%; bends CF₄ groups |
| 614.4 | 16.3 | A | 204 | 1.4 | 46 37 16 | F 67%, Mn 29% |
| 618.8 | 16.2 | A | 6.39 | 0.0 | 17 81 2 | F 92%; bends CF₄ groups |
| 624.8 | 16.0 | A | 6.00 | 0.0 | 53 9 39 | F 93%; bends CF₄ groups |
| 638.2 | 15.7 | A | 860 | 5.9 | 0 98 2 | F 66%, Mn 30% |
| 644.1 | 15.5 | A | 51.0 | 0.4 | 67 16 17 | F 80% |
| 655.6 | 15.3 | A | 115 | 0.8 | 26 0 74 | F 83%, Se 15%; stretches Se–F |
| 673.8 | 14.8 | A | 30.9 | 0.2 | 14 0 85 | F 97%; stretches Si–F |
| 702.3 | 14.2 | A | 540 | 3.7 | 35 23 42 | Si 56%, F 42%; stretches Si–F |
| 722.3 | 13.8 | A | 635 | 4.4 | 46 21 34 | Si 58%, F 41%; stretches Si–F |
| 804.4 | 12.4 | A | 485 | 3.3 | 0 49 51 | Si 56%, F 44%; stretches Si–F |
| 898.5 | 11.1 | A | 2.54 | 0.0 | 50 7 43 | F 100%; stretches C–F symmetrically |
| 1180.7 | 8.5 | A | 626 | 4.3 | 72 2 26 | C 79%, F 21%; stretches C–F out of phase |
| 1225.7 | 8.2 | A | 671 | 4.6 | 10 90 0 | C 79%, F 21%; stretches C–F out of phase |
| 1239.1 | 8.1 | A | 649 | 4.5 | 35 9 56 | C 79%, F 21%; stretches C–F out of phase |

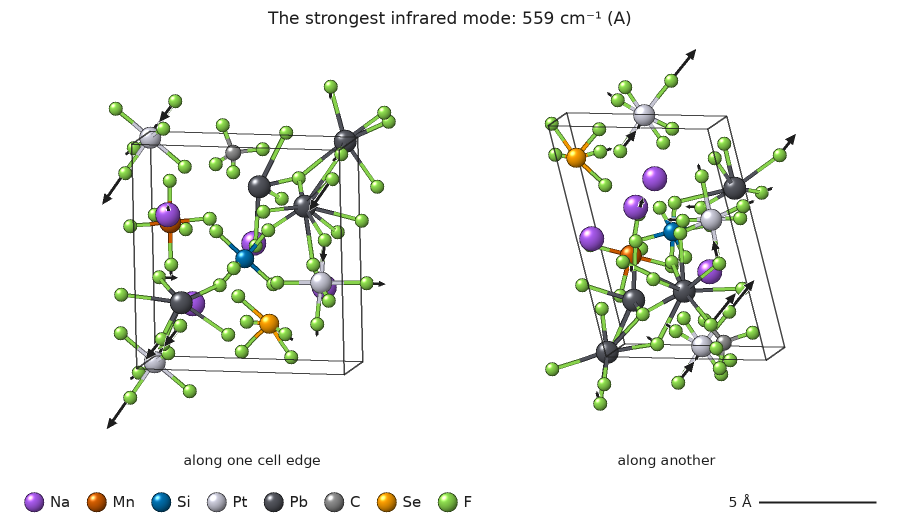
The strongest infrared mode of ordering F3-5 (P1), at 559 cm⁻¹ (A). Its kinetic energy and motion: F 80%. The arrows give the atoms' displacements, much enlarged and seen along two edges of the cell. Those under 15% of the largest are left out.

#### The spectrum

A line's oscillator tensor is S(αβ) = 4π(e²/4πε₀) p(α) p(β)/V, with e²/4πε₀ = 14.400 eV Å and V = 697.78 Å³, times 521.47² to put it in cm⁻². With ε∞, from the permittivity's run, in the last row:

| cm⁻¹ | S xx | yy | zz | yz | xz | xy |
| --- | --- | --- | --- | --- | --- | --- |
| 28.6 | 19 | 9 | 242 | -46 | -68 | 13 |
| 32.3 | 591 | 31 | 29 | -30 | 131 | -136 |
| 39.6 | 672 | 229 | 74 | -131 | -223 | 393 |
| 40.8 | 1342 | 1292 | 13 | -132 | 134 | -1317 |
| 43.1 | 984 | 821 | 38 | 176 | 192 | 899 |
| 45.9 | 150 | 141 | 10 | -38 | -39 | 145 |
| 48.5 | 12 | 293 | 559 | 405 | 83 | 60 |
| 49.9 | 1 | 239 | 14 | 58 | -4 | -15 |
| 52.1 | 40 | 359 | 255 | 303 | -101 | -120 |
| 55.1 | 4 | 500 | 11 | 73 | 6 | 44 |
| 57.2 | 1170 | 244 | 844 | 454 | -994 | -535 |
| 59.3 | 96 | 538 | 3 | -39 | -16 | 227 |
| 62.1 | 72 | 193 | 714 | -372 | 226 | -118 |
| 64.6 | 442 | 318 | 68 | -147 | 174 | -375 |
| 66.0 | 1222 | 917 | 298 | 522 | -603 | -1058 |
| 67.4 | 31 | 0 | 0 | 0 | 2 | 3 |
| 71.1 | 337 | 26 | 1055 | 165 | 597 | 93 |
| 71.5 | 17 | 14 | 262 | 60 | 68 | 15 |
| 73.4 | 396 | 19 | 2178 | 203 | -929 | -87 |
| 76.5 | 487 | 20 | 3137 | 247 | -1235 | -97 |
| 77.0 | 57 | 739 | 171 | 355 | 99 | 205 |
| 79.7 | 450 | 396 | 249 | -314 | -335 | 422 |
| 83.3 | 1683 | 70 | 2 | -11 | -53 | 342 |
| 85.5 | 2 | 0 | 140 | 4 | -16 | 0 |
| 87.2 | 103 | 1653 | 1864 | -1755 | -438 | 412 |
| 87.8 | 361 | 302 | 86 | -161 | -176 | 330 |
| 88.9 | 2229 | 32 | 121 | -62 | -519 | 267 |
| 93.5 | 1791 | 992 | 5 | -69 | -92 | 1333 |
| 95.2 | 22 | 2 | 35 | -8 | 28 | -7 |
| 96.5 | 1066 | 149 | 3 | -21 | 56 | -398 |
| 99.4 | 0 | 214 | 798 | -414 | -4 | 2 |
| 100.2 | 26 | 565 | 2 | -33 | -7 | 121 |
| 102.4 | 1603 | 135 | 1141 | 393 | -1352 | -465 |
| 105.2 | 667 | 1372 | 1002 | -1172 | 817 | -957 |
| 111.2 | 240 | 73 | 8863 | 807 | -1460 | -133 |
| 113.1 | 396 | 270 | 2662 | 848 | -1027 | -327 |
| 114.8 | 191 | 1910 | 2064 | 1986 | -628 | -605 |
| 116.0 | 990 | 18 | 2648 | -219 | -1619 | 134 |
| 121.0 | 689 | 39 | 700 | -165 | -694 | 163 |
| 124.9 | 44 | 2516 | 368 | -962 | -127 | 332 |
| 126.3 | 334 | 0 | 2288 | -31 | 875 | -12 |
| 132.9 | 1693 | 2191 | 109 | -490 | 430 | -1926 |
| 133.7 | 285 | 5 | 4139 | 143 | 1086 | 38 |
| 136.9 | 986 | 0 | 146 | 7 | 379 | 18 |
| 141.1 | 113 | 406 | 5511 | -1496 | 787 | -214 |
| 142.2 | 77 | 1 | 200 | 15 | 124 | 9 |
| 146.5 | 1617 | 1049 | 181 | -436 | 541 | -1302 |
| 151.7 | 519 | 888 | 8 | 84 | 64 | 679 |
| 153.6 | 435 | 166 | 557 | -304 | 492 | -269 |
| 157.5 | 0 | 137 | 19 | 51 | 0 | 1 |
| 160.4 | 7 | 295 | 279 | -287 | -44 | 46 |
| 166.2 | 1015 | 1901 | 5380 | -3198 | -2337 | 1389 |
| 174.1 | 676 | 7360 | 115 | -921 | -279 | 2230 |
| 178.3 | 112 | 1772 | 914 | 1272 | 320 | 446 |
| 182.2 | 1020 | 11 | 55 | -25 | -238 | 107 |
| 185.5 | 0 | 2451 | 2104 | 2271 | 13 | 15 |
| 188.5 | 2585 | 493 | 140 | 263 | -601 | -1129 |
| 193.4 | 420 | 1927 | 2153 | 2037 | -951 | -900 |
| 201.1 | 1298 | 985 | 5084 | 2238 | -2569 | -1131 |
| 203.6 | 1346 | 4985 | 994 | -2225 | -1157 | 2591 |
| 207.1 | 3250 | 655 | 65 | -207 | -461 | 1459 |
| 208.9 | 274 | 143 | 1213 | 417 | -576 | -198 |
| 214.5 | 10957 | 1132 | 783 | -941 | -2928 | 3522 |
| 215.1 | 3938 | 1152 | 0 | -5 | 9 | -2130 |
| 217.8 | 9102 | 16 | 143 | 48 | 1141 | 381 |
| 223.5 | 1746 | 1943 | 15 | 171 | 162 | 1842 |
| 225.6 | 1 | 583 | 164 | -309 | -11 | 21 |
| 228.9 | 113 | 844 | 511 | -657 | 240 | -309 |
| 230.5 | 1692 | 2 | 42 | -9 | 265 | -59 |
| 233.4 | 4967 | 1850 | 3540 | 2559 | 4193 | 3031 |
| 234.2 | 20 | 143 | 3156 | -672 | 253 | -54 |
| 235.9 | 18 | 350 | 90 | -177 | -40 | 80 |
| 238.4 | 4274 | 369 | 1135 | 647 | 2203 | 1255 |
| 239.3 | 293 | 4778 | 644 | 1754 | -434 | -1183 |
| 245.0 | 141 | 27 | 275 | -86 | -197 | 61 |
| 247.3 | 156 | 452 | 829 | -612 | -359 | 265 |
| 252.5 | 1393 | 1663 | 472 | -886 | 811 | -1522 |
| 255.9 | 528 | 971 | 13 | -112 | -83 | 716 |
| 257.9 | 1199 | 41 | 2732 | 336 | 1810 | 223 |
| 260.2 | 1979 | 407 | 14 | -75 | 165 | -898 |
| 264.7 | 1 | 98 | 36 | -59 | 5 | -8 |
| 269.5 | 8 | 319 | 550 | 419 | -67 | -51 |
| 270.5 | 7482 | 137 | 2691 | -606 | 4487 | -1011 |
| 273.9 | 385 | 49 | 279 | -117 | -328 | 138 |
| 276.6 | 1029 | 269 | 494 | 365 | 713 | 527 |
| 283.5 | 341 | 388 | 3530 | -1170 | -1097 | 364 |
| 284.0 | 2028 | 6806 | 398 | 1646 | 899 | 3715 |
| 285.4 | 6 | 305 | 1605 | 700 | 94 | 41 |
| 288.0 | 696 | 3 | 22 | -8 | -124 | 48 |
| 290.4 | 36 | 2548 | 209 | 729 | 87 | 303 |
| 292.8 | 50 | 36 | 35 | 36 | -42 | -43 |
| 296.9 | 441 | 10175 | 1914 | -4412 | 918 | -2117 |
| 303.5 | 41 | 198 | 4098 | -900 | -412 | 90 |
| 309.7 | 147 | 10725 | 181 | -1395 | 163 | -1256 |
| 316.1 | 423 | 22 | 4146 | 299 | -1325 | -95 |
| 323.0 | 395 | 221 | 130 | -169 | 227 | -295 |
| 327.1 | 2 | 130 | 2256 | 541 | 72 | 17 |
| 334.8 | 1753 | 8686 | 1149 | 3160 | -1420 | -3902 |
| 343.9 | 306 | 248 | 1459 | 601 | 668 | 276 |
| 349.5 | 543 | 54 | 1 | -5 | 17 | -172 |
| 373.0 | 4243 | 19444 | 221 | 2074 | 969 | 9083 |
| 385.8 | 66 | 1 | 832 | -29 | -234 | 8 |
| 387.7 | 5735 | 646 | 294 | -436 | -1298 | 1924 |
| 391.1 | 46 | 41 | 0 | 2 | 2 | 44 |
| 393.7 | 2533 | 1560 | 1323 | 1437 | 1831 | 1988 |
| 397.4 | 4019 | 806 | 3565 | -1696 | 3785 | -1800 |
| 410.9 | 3208 | 118 | 4 | 21 | 109 | 616 |
| 424.4 | 1849 | 4001 | 17508 | -8370 | 5689 | -2720 |
| 429.1 | 508 | 4308 | 14252 | -7836 | 2690 | -1479 |
| 436.8 | 3 | 11 | 223 | 49 | -25 | -5 |
| 456.6 | 7904 | 3567 | 875 | 1767 | 2629 | 5310 |
| 465.4 | 1239 | 11480 | 333 | -1956 | -642 | 3771 |
| 475.1 | 2582 | 55 | 47 | -51 | 348 | -376 |
| 487.0 | 379 | 538 | 10 | 72 | -60 | -452 |
| 493.5 | 353 | 3 | 256 | -30 | -301 | 35 |
| 500.0 | 839 | 71 | 3963 | 530 | -1824 | -244 |
| 507.1 | 1020 | 1337 | 1123 | 1226 | -1070 | -1167 |
| 514.4 | 277 | 1929 | 11 | 145 | -55 | -731 |
| 544.2 | 20849 | 12702 | 1646 | 4572 | 5858 | 16274 |
| 547.5 | 8297 | 2440 | 211 | 717 | -1323 | -4499 |
| 559.3 | 3381 | 0 | 72545 | -52 | -15660 | 11 |
| 565.8 | 5706 | 0 | 265 | 5 | 1230 | 24 |
| 566.7 | 81 | 5292 | 21762 | 10731 | -1331 | -656 |
| 570.0 | 397 | 9108 | 4038 | -6065 | 1266 | -1902 |
| 571.2 | 16613 | 503 | 2969 | 1222 | 7023 | 2892 |
| 582.1 | 4249 | 2822 | 108 | 551 | -676 | -3463 |
| 585.3 | 8210 | 2215 | 15225 | -5808 | -11181 | 4265 |
| 593.8 | 1475 | 1906 | 2512 | -2188 | 1925 | -1677 |
| 597.9 | 40 | 5494 | 104 | -754 | 64 | -468 |
| 601.3 | 1315 | 2047 | 83 | 411 | -330 | -1641 |
| 606.0 | 23417 | 3 | 430 | 36 | 3171 | 266 |
| 608.2 | 1054 | 17 | 1421 | 157 | -1224 | -135 |
| 611.2 | 408 | 71 | 77 | 74 | -178 | -171 |
| 614.4 | 6838 | 5537 | 2414 | -3656 | 4063 | -6153 |
| 618.8 | 78 | 373 | 10 | -62 | -28 | 171 |
| 624.8 | 228 | 38 | 168 | 80 | -196 | -93 |
| 638.2 | 6 | 61112 | 1113 | 8249 | 80 | 594 |
| 644.1 | 2467 | 588 | 635 | -611 | -1252 | 1205 |
| 655.6 | 2174 | 8 | 6107 | -218 | -3644 | 130 |
| 673.8 | 324 | 0 | 1913 | -25 | 788 | -10 |
| 702.3 | 13612 | 8912 | 16552 | 12145 | 15010 | 11014 |
| 722.3 | 20889 | 9610 | 15409 | 12169 | -17941 | -14168 |
| 804.4 | 33 | 17037 | 18001 | -17512 | -768 | 747 |
| 898.5 | 92 | 12 | 80 | -31 | 85 | -34 |
| 1180.7 | 32644 | 816 | 11824 | 3107 | 19647 | 5162 |
| 1225.7 | 4873 | 43627 | 34 | -1222 | 409 | -14581 |
| 1239.1 | 16422 | 4266 | 26261 | -10584 | -20767 | 8370 |
| ε∞ | 2.398 | 2.410 | 2.500 | -0.008 | -0.023 | 0.037 |

Each line is a damped oscillator, which adds S/(ω₀² − ω² − iγω) to ε∞. A harmonic calculation gives no γ, so for drawing and tabulating the curves it is set to 3 cm⁻¹ plus 2% of ω₀, which is a setting and not a result. The peaks' heights rest on that, and their areas don't. With the complex index N = √ε, the reflectivity at normal incidence is |(N − 1)/(N + 1)|² and the absorption coefficient is 4πω Im N, with ω in cm⁻¹. Where a line is strong enough for its longitudinal frequency to lie well above it compared with the damping, the real part of the permittivity along its polarisation is negative over much of the range between the two, so light of that polarisation is strongly reflected there (a reststrahlen band), with a peak reflectivity that depends on the assumed damping. The permittivity has off-diagonal entries, which mix the polarisations, so these curves from its diagonal are approximate.

| cm⁻¹ | ε xx (real, imaginary) | ε yy (real, imaginary) | ε zz (real, imaginary) | Reflectivity along x, y, z (%) | Mean absorption (cm⁻¹) |
| --- | --- | --- | --- | --- | --- |
| 15 | 10.11, 0.17 | 8.83, 0.11 | 9.84, 0.10 | 27.2 24.6 26.7 | 3.80 |
| 30 | 13.99, 2.71 | 10.66, 0.69 | 9.17, 1.69 | 34.0 28.3 25.9 | 93.5 |
| 45 | 1.40, 6.00 | 4.20, 5.62 | 11.97, 1.42 | 29.6 25.7 30.6 | 553 |
| 60 | 5.92, 3.48 | 4.89, 4.09 | 11.12, 3.65 | 21.7 21.7 30.6 | 525 |
| 75 | 6.53, 3.52 | 6.48, 2.23 | 8.36, 12.76 | 22.9 20.7 40.6 | 928 |
| 90 | 3.49, 7.45 | 4.04, 3.39 | 4.89, 3.54 | 31.2 18.5 20.2 | 1162 |
| 105 | 1.44, 3.70 | 4.60, 3.69 | 11.98, 6.89 | 20.3 20.2 34.7 | 1270 |
| 120 | 3.05, 2.18 | 4.73, 2.09 | -1.68, 6.01 | 12.6 16.2 41.1 | 1533 |
| 135 | 3.18, 3.15 | 2.65, 2.59 | 0.76, 6.99 | 16.7 13.8 34.1 | 1869 |
| 150 | 3.21, 1.82 | 4.57, 1.89 | 0.28, 1.73 | 11.6 15.4 15.5 | 1119 |
| 165 | 4.79, 1.35 | 6.73, 2.88 | 3.54, 5.14 | 15.0 22.2 24.2 | 1390 |
| 180 | 5.91, 1.52 | 1.94, 3.70 | 2.60, 1.83 | 18.3 19.4 10.3 | 1436 |
| 195 | 6.33, 1.94 | 3.20, 2.62 | 3.05, 2.87 | 19.9 14.6 15.4 | 1488 |
| 210 | 8.93, 6.92 | 2.14, 2.26 | 1.19, 2.00 | 31.8 11.9 11.3 | 2235 |
| 225 | -0.87, 4.41 | 3.07, 2.47 | 3.54, 1.33 | 34.2 13.8 11.1 | 2494 |
| 240 | -1.27, 3.72 | 1.81, 3.55 | 0.95, 2.39 | 36.3 18.9 14.7 | 3576 |
| 255 | 1.48, 2.23 | 2.42, 1.68 | 2.65, 1.61 | 12.1 9.3 9.5 | 1880 |
| 270 | 1.31, 4.04 | 3.86, 1.00 | 2.79, 2.10 | 22.3 11.5 11.8 | 2327 |
| 285 | 0.20, 1.68 | 4.07, 4.08 | 2.04, 2.62 | 16.1 20.8 13.8 | 3087 |
| 300 | 0.97, 0.47 | 1.40, 3.85 | 2.52, 1.88 | 1.3 21.2 10.4 | 2452 |
| 315 | 1.78, 0.40 | 0.12, 2.20 | 2.21, 1.88 | 2.5 19.5 9.9 | 2322 |
| 330 | 2.29, 0.49 | 2.76, 1.84 | 1.79, 1.08 | 4.7 10.6 5.2 | 1487 |
| 345 | 2.32, 0.44 | 1.45, 0.92 | 2.07, 0.69 | 4.7 3.8 4.4 | 1081 |
| 360 | 2.89, 0.37 | 3.29, 0.94 | 2.70, 0.24 | 6.9 9.4 6.0 | 661 |
| 375 | 2.87, 1.36 | 0.52, 4.56 | 3.32, 0.34 | 9.1 27.2 8.6 | 3003 |
| 390 | 2.58, 2.14 | 1.20, 1.03 | 3.89, 0.93 | 11.7 4.5 11.5 | 2114 |
| 405 | 1.87, 1.02 | 1.77, 0.50 | 3.75, 0.88 | 5.1 2.8 10.9 | 1310 |
| 420 | 2.11, 0.69 | 2.77, 0.99 | 5.65, 3.26 | 4.5 7.7 20.8 | 2088 |
| 435 | 2.37, 0.41 | 1.75, 0.85 | 0.00, 2.37 | 4.8 4.0 21.5 | 2790 |
| 450 | 3.21, 0.85 | 2.85, 0.77 | 1.71, 0.57 | 8.9 7.4 2.8 | 1275 |
| 465 | 2.18, 0.95 | 2.06, 2.36 | 2.39, 0.39 | 5.6 12.4 4.9 | 2286 |
| 480 | 2.34, 0.57 | 1.69, 0.52 | 3.02, 0.31 | 5.0 2.6 7.4 | 950 |
| 495 | 2.87, 0.44 | 2.33, 0.34 | 3.66, 0.70 | 6.9 4.6 10.3 | 879 |
| 510 | 3.20, 0.50 | 2.71, 0.60 | 3.55, 0.65 | 8.3 6.5 9.8 | 1050 |
| 525 | 4.03, 0.64 | 3.04, 0.48 | 4.58, 0.64 | 11.5 7.7 13.4 | 983 |
| 540 | 5.14, 2.87 | 3.80, 1.64 | 6.32, 1.61 | 18.9 12.6 19.5 | 3034 |
| 555 | 2.42, 2.39 | 2.62, 1.21 | 8.11, 7.87 | 12.7 7.9 32.8 | 5415 |
| 570 | 2.29, 3.46 | 2.48, 2.19 | -2.15, 6.28 | 17.9 11.8 43.6 | 8843 |
| 585 | 1.42, 2.54 | 2.38, 1.39 | -0.97, 3.17 | 14.1 7.9 33.2 | 6767 |
| 600 | 2.14, 2.57 | 2.46, 1.56 | -0.51, 1.20 | 13.5 8.8 29.4 | 5541 |
| 615 | -0.28, 2.19 | 2.99, 1.56 | 0.26, 0.82 | 24.1 10.1 10.9 | 5411 |
| 630 | 0.48, 0.65 | 4.33, 3.23 | 0.91, 0.45 | 5.9 18.4 1.3 | 3605 |
| 645 | 1.07, 0.59 | -1.41, 3.65 | 1.39, 0.56 | 1.9 37.4 1.9 | 5787 |
| 660 | 1.27, 0.42 | -0.12, 0.83 | 1.28, 0.71 | 1.2 21.0 2.5 | 3257 |
| 675 | 1.70, 0.32 | 0.81, 0.41 | 1.63, 0.51 | 2.1 1.4 2.3 | 1536 |
| 690 | 2.23, 0.57 | 1.45, 0.48 | 2.18, 0.68 | 4.6 1.8 4.7 | 1771 |
| 705 | 1.76, 1.43 | 1.28, 0.95 | 1.51, 1.59 | 7.0 3.9 8.0 | 4379 |
| 720 | 1.50, 1.81 | 1.29, 0.95 | 1.34, 1.48 | 9.4 3.9 7.4 | 4884 |
| 735 | 0.58, 0.64 | 1.03, 0.37 | 0.81, 0.54 | 4.6 0.8 2.2 | 2599 |
| 750 | 1.03, 0.22 | 1.37, 0.17 | 1.26, 0.22 | 0.3 0.7 0.6 | 875 |
| 765 | 1.29, 0.11 | 1.62, 0.14 | 1.56, 0.17 | 0.5 1.5 1.3 | 559 |
| 780 | 1.45, 0.07 | 1.87, 0.21 | 1.85, 0.23 | 0.9 2.5 2.5 | 616 |
| 795 | 1.56, 0.05 | 2.14, 0.61 | 2.15, 0.65 | 1.3 4.4 4.5 | 1486 |
| 810 | 1.65, 0.04 | 1.18, 0.86 | 1.14, 0.91 | 1.6 3.4 3.8 | 2682 |
| 825 | 1.72, 0.03 | 1.31, 0.23 | 1.28, 0.24 | 1.8 0.7 0.6 | 751 |
| 840 | 1.78, 0.03 | 1.51, 0.10 | 1.49, 0.11 | 2.1 1.1 1.0 | 335 |
| 855 | 1.83, 0.02 | 1.63, 0.06 | 1.63, 0.07 | 2.3 1.5 1.5 | 209 |
| 870 | 1.88, 0.02 | 1.72, 0.04 | 1.72, 0.05 | 2.4 1.8 1.8 | 154 |
| 885 | 1.92, 0.02 | 1.79, 0.03 | 1.79, 0.04 | 2.6 2.1 2.1 | 127 |
| 900 | 1.95, 0.02 | 1.84, 0.03 | 1.85, 0.03 | 2.7 2.3 2.3 | 116 |
| 915 | 1.98, 0.02 | 1.89, 0.02 | 1.90, 0.03 | 2.9 2.5 2.5 | 93.8 |
| 930 | 2.02, 0.02 | 1.93, 0.02 | 1.94, 0.02 | 3.0 2.6 2.7 | 82.5 |
| 945 | 2.04, 0.02 | 1.96, 0.02 | 1.98, 0.02 | 3.1 2.8 2.9 | 75.6 |
| 960 | 2.07, 0.01 | 1.99, 0.02 | 2.02, 0.02 | 3.2 2.9 3.0 | 71.1 |
| 975 | 2.10, 0.01 | 2.02, 0.02 | 2.05, 0.02 | 3.4 3.0 3.1 | 68.2 |
| 990 | 2.12, 0.01 | 2.05, 0.02 | 2.08, 0.02 | 3.5 3.2 3.3 | 66.9 |
| 1005 | 2.15, 0.02 | 2.08, 0.02 | 2.11, 0.02 | 3.6 3.3 3.4 | 67.0 |
| 1020 | 2.17, 0.02 | 2.10, 0.02 | 2.13, 0.02 | 3.7 3.4 3.5 | 68.6 |
| 1035 | 2.20, 0.02 | 2.13, 0.02 | 2.16, 0.02 | 3.8 3.5 3.6 | 72.0 |
| 1050 | 2.23, 0.02 | 2.15, 0.02 | 2.18, 0.02 | 3.9 3.6 3.7 | 77.6 |
| 1065 | 2.26, 0.02 | 2.18, 0.02 | 2.21, 0.02 | 4.0 3.7 3.8 | 86.3 |
| 1080 | 2.29, 0.03 | 2.21, 0.02 | 2.24, 0.02 | 4.2 3.8 3.9 | 99.7 |
| 1095 | 2.33, 0.04 | 2.24, 0.02 | 2.27, 0.02 | 4.3 3.9 4.1 | 120 |
| 1110 | 2.38, 0.05 | 2.27, 0.03 | 2.30, 0.03 | 4.6 4.1 4.2 | 154 |
| 1125 | 2.44, 0.07 | 2.30, 0.03 | 2.34, 0.04 | 4.8 4.2 4.4 | 212 |
| 1140 | 2.54, 0.12 | 2.35, 0.04 | 2.39, 0.06 | 5.2 4.4 4.6 | 329 |
| 1155 | 2.68, 0.24 | 2.40, 0.06 | 2.46, 0.10 | 5.9 4.7 4.9 | 613 |
| 1170 | 2.79, 0.66 | 2.48, 0.10 | 2.53, 0.26 | 7.0 5.0 5.3 | 1525 |
| 1185 | 2.02, 0.99 | 2.56, 0.17 | 2.28, 0.39 | 5.3 5.4 4.5 | 2580 |
| 1200 | 1.90, 0.42 | 2.72, 0.31 | 2.28, 0.21 | 3.0 6.2 4.2 | 1597 |
| 1215 | 2.11, 0.35 | 2.84, 0.85 | 2.43, 0.24 | 3.7 7.5 4.9 | 2273 |
| 1230 | 2.10, 0.54 | 1.85, 1.27 | 2.49, 0.57 | 4.1 6.3 5.6 | 4156 |
| 1245 | 1.75, 0.50 | 1.52, 0.54 | 1.89, 0.66 | 2.7 2.2 3.7 | 3341 |
| 1260 | 1.76, 0.20 | 1.68, 0.22 | 1.84, 0.25 | 2.1 1.8 2.5 | 1316 |
| 1275 | 1.86, 0.09 | 1.81, 0.11 | 1.95, 0.11 | 2.4 2.2 2.8 | 619 |
| 1290 | 1.94, 0.06 | 1.90, 0.07 | 2.03, 0.06 | 2.7 2.5 3.1 | 360 |
| 1305 | 1.99, 0.04 | 1.96, 0.05 | 2.08, 0.04 | 2.9 2.8 3.3 | 239 |
| 1320 | 2.02, 0.03 | 2.00, 0.03 | 2.11, 0.03 | 3.0 3.0 3.4 | 173 |
| 1335 | 2.05, 0.02 | 2.04, 0.03 | 2.14, 0.02 | 3.2 3.1 3.5 | 132 |
| 1350 | 2.07, 0.02 | 2.06, 0.02 | 2.17, 0.02 | 3.3 3.2 3.6 | 105 |
| 1365 | 2.09, 0.01 | 2.09, 0.02 | 2.18, 0.01 | 3.3 3.3 3.7 | 86.6 |
| 1380 | 2.11, 0.01 | 2.10, 0.01 | 2.20, 0.01 | 3.4 3.4 3.8 | 73.0 |
| 1395 | 2.13, 0.01 | 2.12, 0.01 | 2.21, 0.01 | 3.5 3.4 3.9 | 62.8 |
| 1410 | 2.14, 0.01 | 2.13, 0.01 | 2.23, 0.01 | 3.5 3.5 3.9 | 54.9 |
| 1425 | 2.15, 0.01 | 2.15, 0.01 | 2.24, 0.01 | 3.6 3.6 3.9 | 48.6 |
| 1440 | 2.16, 0.01 | 2.16, 0.01 | 2.25, 0.01 | 3.6 3.6 4.0 | 43.5 |

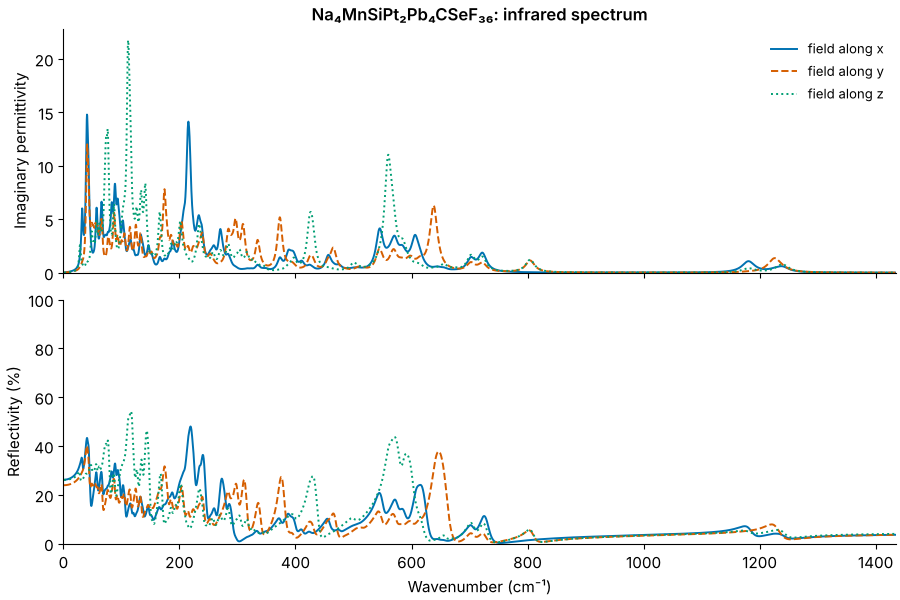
The imaginary permittivity (top) and the reflectivity at normal incidence (bottom) of ordering F3-5 (P1), for light polarised along each Cartesian axis. Each line has an assumed width of 3 cm⁻¹ plus 2% of its frequency.

Without damping, the widest bands of negative permittivity are 723–733 cm⁻¹ along x; 638–663 cm⁻¹ along y; 570–580 cm⁻¹ along z.

#### Error bars

The whole strength is 14562 ± 4 km/mol per formula unit. Worked out again, it changes by 3.1 with the field's response from the other k-mesh.

The error bars are numerical, and rounded up. They leave out the functional's own error, which is usually the larger, and all effects of temperature.

### The polymorph's average

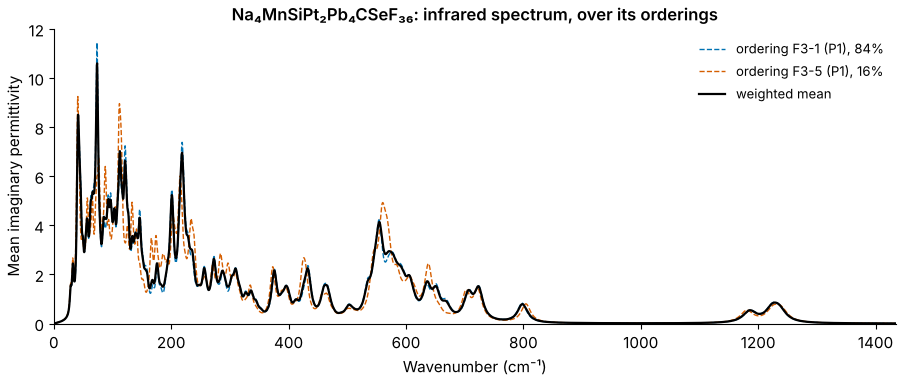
The infrared spectrum of each ordering that was calculated, with the share of the polymorph that it stands for at 300 K, and their mean, weighted by those shares alone. Real disorder would also widen the lines.

### Limits

Widths are assumed. Overtones, combinations, free carriers and the shifts that a powder's grains cause are left out.

## Phonon polaritons: polymorph F3 of Na4MnSiPt2Pb4CSeF36

### Ordering F3-1 (P1)

It stands for 84% of the polymorph at 300 K. Its modes are its own, so what follows isn't averaged with other orderings.

The modes are from r²SCAN+rVV10 with a Hubbard U of 5.5 eV on Mn and 3.33 eV on Pt, and the response to a field from HSE06, in our DFT code. The log of the vibrations tells of the spins and the U.

Light and a polar vibration of the same frequency mix into a phonon polariton. Its wave vector is k = 2πν√ε(ν), where ε(ν) is ε∞ plus each mode's S/(ν₀² − ν²). The strengths S follow from the Born charges and the modes, and are printed in the log of the infrared spectrum.

With ε∞ of 2.398, 2.422 and 2.495 along x, y and z, and without damping, these give the following. A dash marks a negative permittivity, at which no wave travels. Only the diagonal is used, which is approximate in a crystal of this low symmetry.

| cm⁻¹ | ε xx | ε yy | ε zz | k/2π along x, y, z's fields (cm⁻¹) |
| --- | --- | --- | --- | --- |
| 20.4 | 10.49 | 9.52 | 10.27 | 66 63 65 |
| 40.4 | 126.05 | 72.80 | 21.14 | 454 345 186 |
| 60.4 | 10.76 | 4.37 | 13.15 | 198 126 219 |
| 80.4 | 3.87 | 2.30 | 2.33 | 158 122 123 |
| 100.4 | 7.37 | 11.14 | 10.97 | 273 335 333 |
| 120.4 | 11.73 | 7.83 | 34.81 | 412 337 710 |
| 140.4 | 2.82 | 7.48 | -0.52 | 236 384 – |
| 160.4 | 2.14 | 1.77 | -4.53 | 235 214 – |
| 180.4 | 6.77 | 5.06 | 2.42 | 469 406 281 |
| 200.4 | 24.40 | 13.31 | 14.18 | 990 731 755 |
| 220.4 | -25.25 | -0.33 | 3.49 | – – 412 |
| 240.4 | 0.17 | 0.68 | 3.47 | 98 198 448 |
| 260.4 | -3.39 | 1.03 | -1.22 | – 264 – |
| 280.4 | 9.81 | 25.56 | 15.42 | 878 1418 1101 |
| 300.4 | 1.56 | 6.27 | 2.89 | 375 752 511 |
| 320.4 | 2.43 | 1.24 | 0.15 | 499 357 126 |
| 340.4 | 1.48 | 1.66 | 1.85 | 414 438 463 |
| 360.4 | 2.67 | 3.16 | 2.35 | 589 641 553 |
| 380.4 | 2.68 | -3.26 | 3.45 | 623 – 706 |
| 400.4 | -2.99 | -0.30 | -1.12 | – – – |
| 420.4 | 1.60 | 2.85 | 5.51 | 531 710 987 |
| 440.4 | 2.74 | 1.36 | -1.47 | 729 514 – |
| 460.4 | -31.96 | -5.95 | -1.46 | – – – |
| 480.4 | 1.91 | 1.48 | 3.05 | 665 584 839 |
| 500.4 | 3.81 | 3.16 | 8.95 | 977 890 1497 |
| 520.4 | 3.87 | 3.32 | 3.93 | 1023 949 1032 |
| 540.4 | 4.37 | 0.90 | 7.65 | 1130 512 1494 |
| 560.4 | 2.40 | 4.07 | -7.05 | 868 1130 – |
| 580.4 | 1.62 | -3.20 | -2.43 | 739 – – |
| 600.4 | 1.73 | 0.45 | 0.92 | 789 401 577 |
| 620.4 | -0.29 | 0.94 | 2.72 | – 602 1022 |
| 640.4 | 1.22 | 3.55 | -3.38 | 706 1206 – |
| 660.4 | 1.27 | 0.73 | 0.66 | 745 563 535 |
| 680.4 | 1.94 | 0.09 | 1.41 | 949 206 808 |
| 700.4 | 3.95 | 1.85 | 3.34 | 1392 952 1280 |
| 720.4 | 3.90 | 2.98 | 4.35 | 1423 1244 1503 |
| 740.4 | 0.55 | 1.00 | 0.64 | 549 741 590 |
| 760.4 | 1.19 | 1.54 | 1.43 | 831 944 909 |
| 780.4 | 1.45 | 2.05 | 2.07 | 940 1118 1124 |
| 800.4 | 1.57 | -2.29 | -3.14 | 1003 – – |
| 820.4 | 1.70 | 1.26 | 1.13 | 1070 921 873 |
| 840.4 | 1.79 | 1.55 | 1.48 | 1123 1046 1021 |
| 860.4 | 1.85 | 1.69 | 1.64 | 1172 1118 1102 |
| 880.4 | 1.91 | 1.78 | 1.75 | 1217 1176 1165 |
| 900.4 | 1.92 | 1.85 | 1.81 | 1249 1225 1212 |
| 920.4 | 2.00 | 1.91 | 1.90 | 1301 1273 1268 |
| 940.4 | 2.04 | 1.96 | 1.95 | 1343 1317 1314 |
| 960.4 | 2.07 | 2.01 | 2.00 | 1383 1360 1359 |
| 980.4 | 2.11 | 2.05 | 2.05 | 1424 1402 1402 |
| 1000.4 | 2.14 | 2.08 | 2.09 | 1464 1444 1445 |
| 1020.4 | 2.17 | 2.12 | 2.12 | 1505 1485 1486 |
| 1040.4 | 2.21 | 2.15 | 2.16 | 1546 1526 1528 |
| 1060.4 | 2.24 | 2.19 | 2.19 | 1589 1568 1570 |
| 1080.4 | 2.29 | 2.22 | 2.23 | 1634 1611 1613 |
| 1100.4 | 2.34 | 2.26 | 2.27 | 1683 1656 1658 |
| 1120.4 | 2.41 | 2.31 | 2.32 | 1739 1704 1706 |
| 1140.4 | 2.52 | 2.38 | 2.39 | 1811 1759 1763 |
| 1160.4 | 2.77 | 2.48 | 2.52 | 1932 1828 1841 |
| 1180.4 | 4.43 | 2.76 | 3.21 | 2485 1961 2116 |
| 1200.4 | 1.59 | 2.91 | 2.18 | 1512 2046 1774 |
| 1220.4 | 2.74 | 7.44 | 3.01 | 2020 3329 2116 |
| 1240.4 | 0.13 | 0.98 | 0.10 | 442 1230 398 |
| 1260.4 | 1.65 | 1.65 | 1.76 | 1619 1621 1671 |
| 1280.4 | 1.86 | 1.85 | 1.97 | 1747 1743 1795 |
| 1300.4 | 1.96 | 1.95 | 2.06 | 1819 1818 1864 |
| 1320.4 | 2.01 | 2.01 | 2.11 | 1874 1874 1918 |
| 1340.4 | 2.05 | 2.06 | 2.15 | 1921 1923 1963 |
| 1360.4 | 2.09 | 2.09 | 2.17 | 1964 1966 2006 |
| 1380.4 | 2.11 | 2.11 | 2.20 | 2005 2007 2045 |
| 1400.4 | 2.13 | 2.13 | 2.21 | 2043 2046 2083 |
| 1420.4 | 2.14 | 2.15 | 2.23 | 2080 2084 2121 |
| 1440.4 | 2.16 | 2.17 | 2.24 | 2117 2120 2157 |
| 1460.4 | 2.17 | 2.18 | 2.25 | 2152 2156 2193 |
| 1480.4 | 2.18 | 2.19 | 2.26 | 2187 2192 2228 |
| 1500.4 | 2.19 | 2.20 | 2.27 | 2222 2227 2263 |
| 1520.4 | 2.20 | 2.21 | 2.28 | 2256 2261 2297 |
| 1540.4 | 2.21 | 2.22 | 2.29 | 2290 2295 2332 |

Where some of the whole tensor's principal values are negative and others positive the crystal is hyperbolic, and guides light on cones. These are the ranges over which the number of negative values stays the same, leaving out those narrower than 3 cm⁻¹:

| From (cm⁻¹) | To (cm⁻¹) | Signs |
| --- | --- | --- |
| 127 | 131 | two negative |
| 139 | 143 | one principal value negative |
| 147 | 151 | one principal value negative |
| 153 | 158 | one principal value negative |
| 159 | 166 | one principal value negative |
| 203 | 211 | one principal value negative |
| 215 | 218 | one principal value negative |
| 219 | 222 | one principal value negative |
| 258 | 263 | one principal value negative |
| 275 | 280 | one principal value negative |
| 303 | 306 | one principal value negative |
| 311 | 322 | one principal value negative |
| 327 | 331 | one principal value negative |
| 336 | 342 | one principal value negative |
| 376 | 385 | one principal value negative |
| 395 | 399 | one principal value negative |
| 413 | 416 | one principal value negative |
| 433 | 437 | one principal value negative |
| 438 | 447 | one principal value negative |
| 460 | 464 | one principal value negative |
| 467 | 474 | one principal value negative |
| 535 | 540 | one principal value negative |
| 547 | 553 | one principal value negative |
| 555 | 568 | one principal value negative |
| 573 | 577 | one principal value negative |
| 578 | 582 | two negative |
| 582 | 588 | one principal value negative |
| 592 | 596 | one principal value negative |
| 596 | 599 | two negative |
| 613 | 619 | one principal value negative |
| 619 | 626 | one principal value negative |
| 635 | 650 | one principal value negative |
| 652 | 662 | one principal value negative |
| 668 | 673 | one principal value negative |
| 674 | 680 | one principal value negative |
| 707 | 724 | one principal value negative |
| 724 | 746 | one principal value negative |
| 798 | 810 | one principal value negative |
| 1186 | 1194 | one principal value negative |
| 1224 | 1234 | one principal value negative |
| 1236 | 1244 | one principal value negative |

A flat face binds a surface polariton near where ε rises through −1, and a small sphere resonates where it rises through −2. Taking each axis as if it were isotropic, and leaving out crossings that lie within 1 cm⁻¹ of a mode with strength along that axis:

| Axis | ε = −1 (cm⁻¹) | ε = −2 (cm⁻¹) |
| --- | --- | --- |
| x | 43, 47, 75, 95, 105, 203, 226, 232, 240, 249, 258, 261, 278, 288, 328, 396, 401, 415, 463, 536, 550, 556, 576, 594, 598, 616, 653, 710, 730, 1190, 1238 | 43, 47, 95, 105, 203, 226, 232, 239, 258, 277, 401, 414, 462, 536, 549, 556, 576, 594, 597, 613, 710, 728, 1189, 1238 |
| y | 51, 118, 125, 130, 149, 178, 203, 216, 220, 225, 232, 239, 258, 293, 305, 315, 338, 347, 383, 397, 435, 471, 538, 581, 589, 594, 599, 608, 614, 657, 675, 708, 727, 802, 1230 | 118, 124, 130, 149, 178, 203, 216, 220, 225, 231, 238, 258, 288, 293, 305, 314, 338, 346, 382, 396, 435, 470, 537, 581, 589, 593, 598, 608, 614, 656, 672, 674, 708, 726, 801, 1229 |
| z | 115, 126, 130, 140, 143, 149, 154, 177, 207, 238, 258, 277, 319, 329, 400, 441, 566, 581, 586, 598, 607, 644, 653, 710, 730, 803, 1188, 1239 | 115, 126, 129, 140, 149, 154, 161, 206, 238, 276, 319, 329, 436, 440, 565, 581, 585, 642, 653, 709, 728, 801, 1187, 1238 |

With a break of under 0.5 cm⁻¹ taken as none, the widest band in which ε is under −1 is 606.1–616.1 cm⁻¹ along x, 376.0–382.8 cm⁻¹ along y and 554.5–566.1 cm⁻¹ along z. Such a band can end within 1 cm⁻¹ of a mode, and so at a crossing that the table leaves out.

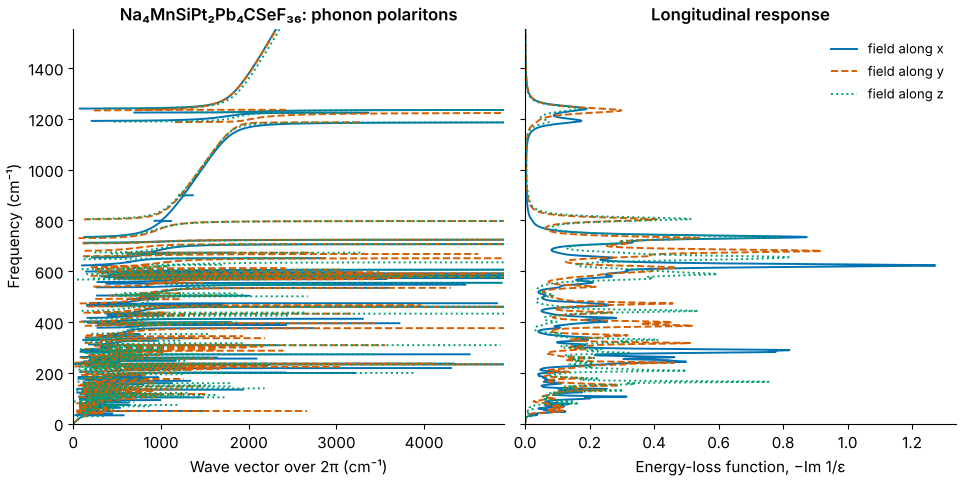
Left: the dispersion of light in ordering F3-1 (P1), without damping, for a field along each Cartesian axis. No wave travels where a curve is missing. Right: the energy-loss function with the assumed widths, which peaks at the longitudinal frequencies.

The widest ranges over which it is hyperbolic without a break, on a grid with steps of 0.26 cm⁻¹, are 724–746, 606–626 and 707–724 cm⁻¹.

### Ordering F3-5 (P1)

It stands for 16% of the polymorph at 300 K. Its modes are its own, so what follows isn't averaged with other orderings.

The modes are from r²SCAN+rVV10 with a Hubbard U of 5.5 eV on Mn and 3.33 eV on Pt, and the response to a field from HSE06, in our DFT code. The log of the vibrations tells of the spins and the U.

Light and a polar vibration of the same frequency mix into a phonon polariton. Its wave vector is k = 2πν√ε(ν), where ε(ν) is ε∞ plus each mode's S/(ν₀² − ν²). The strengths S follow from the Born charges and the modes, and are printed in the log of the infrared spectrum.

With ε∞ of 2.398, 2.410 and 2.500 along x, y and z, and without damping, these give the following. A dash marks a negative permittivity, at which no wave travels. Only the diagonal is used, which is approximate in a crystal of this low symmetry.

| cm⁻¹ | ε xx | ε yy | ε zz | k/2π along x, y, z's fields (cm⁻¹) |
| --- | --- | --- | --- | --- |
| 20.4 | 10.77 | 9.21 | 10.23 | 67 62 65 |
| 40.4 | 39.20 | 45.35 | 10.28 | 253 272 130 |
| 60.4 | 5.27 | 2.13 | 12.88 | 139 88 217 |
| 80.4 | 5.02 | 1.81 | -0.65 | 180 108 – |
| 100.4 | 4.23 | -12.34 | 9.49 | 206 – 309 |
| 120.4 | 7.24 | 5.50 | 2.12 | 324 282 175 |
| 140.4 | 3.47 | 5.92 | 26.99 | 262 342 729 |
| 160.4 | 0.67 | -144.45 | -138.20 | 131 – – |
| 180.4 | 7.10 | 0.15 | 2.19 | 481 69 267 |
| 200.4 | 13.66 | 9.98 | 21.48 | 741 633 929 |
| 220.4 | -8.96 | 3.83 | 2.50 | – 431 348 |
| 240.4 | -5.78 | -7.06 | -1.54 | – – – |
| 260.4 | -15.06 | -0.82 | 0.50 | – – 185 |
| 280.4 | 0.50 | 7.75 | 4.57 | 199 780 600 |
| 300.4 | 0.84 | -1.25 | 3.43 | 275 – 556 |
| 320.4 | 2.03 | 1.14 | 1.04 | 457 342 327 |
| 340.4 | 2.06 | -0.04 | 2.33 | 488 – 520 |
| 360.4 | 2.98 | 3.62 | 2.71 | 622 686 593 |
| 380.4 | 3.27 | -1.08 | 3.75 | 688 – 737 |
| 400.4 | 0.08 | 1.05 | 2.22 | 114 411 597 |
| 420.4 | 2.39 | 3.75 | 9.70 | 650 814 1310 |
| 440.4 | 2.70 | 2.06 | 0.21 | 723 632 202 |
| 460.4 | 0.71 | 3.53 | 2.03 | 388 866 656 |
| 480.4 | 2.07 | 1.63 | 3.05 | 691 613 839 |
| 500.4 | 0.92 | 2.48 | -6.47 | 481 788 – |
| 520.4 | 3.75 | 2.67 | 4.25 | 1007 850 1073 |
| 540.4 | 9.52 | 6.29 | 7.18 | 1667 1355 1448 |
| 560.4 | 0.97 | 3.68 | -52.31 | 552 1075 – |
| 580.4 | 4.07 | 3.71 | 0.17 | 1170 1118 238 |
| 600.4 | 5.49 | 2.68 | -0.71 | 1407 983 – |
| 620.4 | -1.12 | 3.03 | 0.20 | – 1080 278 |
| 640.4 | 1.40 | -20.00 | 1.06 | 757 – 658 |
| 660.4 | 1.00 | -0.33 | 0.59 | 660 – 505 |
| 680.4 | 1.90 | 1.06 | 1.70 | 938 701 886 |
| 700.4 | 7.21 | 4.80 | 8.14 | 1881 1534 1998 |
| 720.4 | 8.60 | 4.55 | 6.54 | 2113 1536 1842 |
| 740.4 | 0.60 | 1.09 | 0.87 | 573 771 689 |
| 760.4 | 1.20 | 1.54 | 1.47 | 832 944 921 |
| 780.4 | 1.44 | 1.93 | 1.91 | 938 1084 1079 |
| 800.4 | 1.60 | 4.24 | 4.37 | 1012 1648 1672 |
| 820.4 | 1.70 | 1.05 | 1.00 | 1069 840 821 |
| 840.4 | 1.78 | 1.49 | 1.48 | 1122 1027 1021 |
| 860.4 | 1.85 | 1.66 | 1.66 | 1170 1109 1108 |
| 880.4 | 1.91 | 1.76 | 1.77 | 1216 1169 1172 |
| 900.4 | 1.93 | 1.84 | 1.83 | 1250 1220 1217 |
| 920.4 | 1.99 | 1.90 | 1.91 | 1300 1268 1273 |
| 940.4 | 2.04 | 1.95 | 1.97 | 1342 1313 1319 |
| 960.4 | 2.07 | 1.99 | 2.02 | 1382 1356 1364 |
| 980.4 | 2.11 | 2.03 | 2.06 | 1423 1398 1406 |
| 1000.4 | 2.14 | 2.07 | 2.10 | 1464 1440 1449 |
| 1020.4 | 2.17 | 2.11 | 2.13 | 1505 1481 1490 |
| 1040.4 | 2.21 | 2.14 | 2.17 | 1547 1522 1532 |
| 1060.4 | 2.25 | 2.17 | 2.20 | 1590 1563 1574 |
| 1080.4 | 2.29 | 2.21 | 2.24 | 1636 1606 1617 |
| 1100.4 | 2.35 | 2.25 | 2.28 | 1687 1650 1662 |
| 1120.4 | 2.43 | 2.29 | 2.33 | 1747 1697 1711 |
| 1140.4 | 2.57 | 2.35 | 2.41 | 1830 1750 1769 |
| 1160.4 | 2.95 | 2.44 | 2.57 | 1992 1814 1861 |
| 1180.4 | 42.03 | 3.56 | 16.77 | 7653 2227 4834 |
| 1200.4 | 1.72 | 2.89 | 2.24 | 1574 2039 1795 |
| 1220.4 | 2.56 | 5.58 | 2.67 | 1953 2884 1995 |
| 1240.4 | -3.26 | -0.36 | -5.97 | – – – |
| 1260.4 | 1.66 | 1.59 | 1.69 | 1623 1589 1638 |
| 1280.4 | 1.87 | 1.83 | 1.95 | 1752 1730 1789 |
| 1300.4 | 1.96 | 1.93 | 2.05 | 1822 1809 1864 |
| 1320.4 | 2.02 | 2.00 | 2.11 | 1876 1867 1919 |
| 1340.4 | 2.06 | 2.04 | 2.15 | 1923 1917 1965 |
| 1360.4 | 2.09 | 2.08 | 2.18 | 1965 1961 2008 |
| 1380.4 | 2.11 | 2.10 | 2.20 | 2005 2002 2048 |
| 1400.4 | 2.13 | 2.12 | 2.22 | 2044 2041 2086 |
| 1420.4 | 2.15 | 2.14 | 2.23 | 2081 2079 2123 |
| 1440.4 | 2.16 | 2.16 | 2.25 | 2117 2116 2160 |
| 1460.4 | 2.17 | 2.17 | 2.26 | 2152 2151 2195 |
| 1480.4 | 2.18 | 2.18 | 2.27 | 2187 2187 2231 |
| 1500.4 | 2.19 | 2.19 | 2.28 | 2222 2222 2266 |
| 1520.4 | 2.20 | 2.20 | 2.29 | 2256 2256 2300 |
| 1540.4 | 2.21 | 2.21 | 2.30 | 2290 2290 2335 |

Where some of the whole tensor's principal values are negative and others positive the crystal is hyperbolic, and guides light on cones. These are the ranges over which the number of negative values stays the same, leaving out those narrower than 3 cm⁻¹:

| From (cm⁻¹) | To (cm⁻¹) | Signs |
| --- | --- | --- |
| 66 | 69 | one principal value negative |
| 117 | 120 | one principal value negative |
| 121 | 125 | one principal value negative |
| 141 | 147 | one principal value negative |
| 166 | 172 | one principal value negative |
| 174 | 178 | one principal value negative |
| 218 | 223 | one principal value negative |
| 226 | 230 | one principal value negative |
| 239 | 243 | two negative |
| 271 | 274 | one principal value negative |
| 277 | 281 | one principal value negative |
| 288 | 293 | one principal value negative |
| 297 | 301 | one principal value negative |
| 310 | 316 | one principal value negative |
| 335 | 343 | one principal value negative |
| 373 | 383 | one principal value negative |
| 394 | 397 | one principal value negative |
| 398 | 401 | one principal value negative |
| 429 | 444 | one principal value negative |
| 457 | 461 | one principal value negative |
| 466 | 473 | one principal value negative |
| 544 | 547 | one principal value negative |
| 550 | 553 | one principal value negative |
| 559 | 565 | one principal value negative |
| 576 | 582 | one principal value negative |
| 584 | 594 | one principal value negative |
| 594 | 598 | one principal value negative |
| 610 | 614 | one principal value negative |
| 619 | 625 | one principal value negative |
| 625 | 629 | one principal value negative |
| 638 | 644 | one principal value negative |
| 646 | 656 | one principal value negative |
| 656 | 660 | two negative |
| 660 | 664 | one principal value negative |
| 702 | 721 | one principal value negative |
| 722 | 743 | one principal value negative |
| 804 | 816 | one principal value negative |
| 1181 | 1189 | one principal value negative |
| 1226 | 1235 | one principal value negative |
| 1239 | 1247 | one principal value negative |

A flat face binds a surface polariton near where ε rises through −1, and a small sphere resonates where it rises through −2. Taking each axis as if it were isotropic, and leaving out crossings that lie within 1 cm⁻¹ of a mode with strength along that axis:

| Axis | ε = −1 (cm⁻¹) | ε = −2 (cm⁻¹) |
| --- | --- | --- |
| x | 42, 58, 84, 91, 98, 104, 106, 117, 148, 216, 222, 244, 262, 275, 278, 289, 374, 389, 399, 412, 459, 546, 551, 575, 588, 621, 705, 729, 1185, 1241 | 42, 45, 90, 98, 104, 216, 222, 243, 261, 278, 374, 389, 399, 458, 546, 550, 575, 587, 705, 727, 1184, 1241 |
| y | 44, 67, 106, 127, 177, 180, 187, 194, 206, 216, 242, 301, 339, 381, 425, 431, 469, 546, 549, 573, 599, 615, 705, 725, 808, 1231 | 44, 67, 126, 176, 180, 187, 206, 242, 300, 314, 338, 379, 431, 469, 546, 651, 704, 724, 807, 1230 |
| z | 120, 122, 128, 148, 170, 187, 195, 205, 210, 241, 272, 287, 305, 318, 328, 398, 426, 564, 579, 592, 599, 616, 658, 706, 727, 809, 1182, 1242 | 120, 122, 128, 170, 187, 205, 259, 272, 287, 305, 318, 426, 435, 564, 578, 591, 596, 657, 705, 726, 808, 1182, 1242 |

With a break of under 0.5 cm⁻¹ taken as none, the widest band in which ε is under −1 is 722.3–728.8 cm⁻¹ along x, 638.2–655.8 cm⁻¹ along y and 566.7–579.0 cm⁻¹ along z. Such a band can end within 1 cm⁻¹ of a mode, and so at a crossing that the table leaves out.

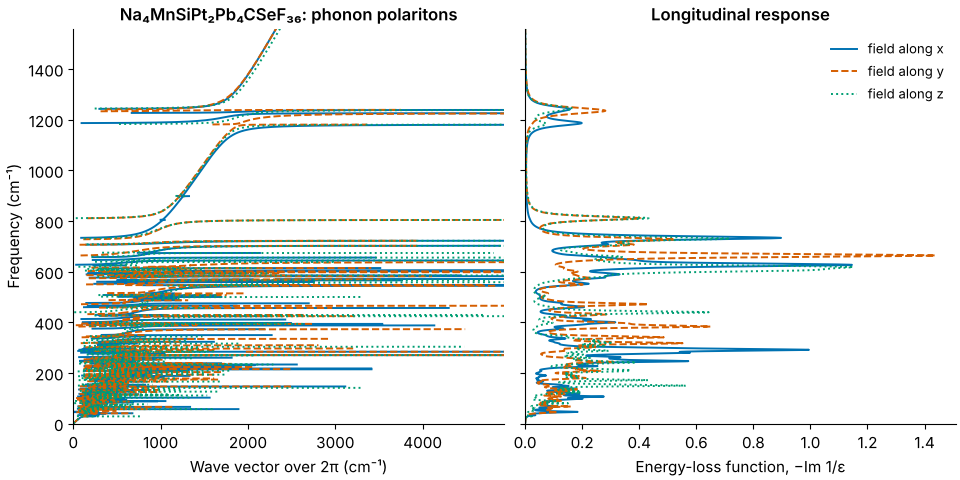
Left: the dispersion of light in ordering F3-5 (P1), without damping, for a field along each Cartesian axis. No wave travels where a curve is missing. Right: the energy-loss function with the assumed widths, which peaks at the longitudinal frequencies.

The widest ranges over which it is hyperbolic without a break, on a grid with steps of 0.26 cm⁻¹, are 573–605, 638–664 and 606–629 cm⁻¹.

## Raman spectrum: polymorph F3 of Na4MnSiPt2Pb4CSeF36

Polymorph F3 of Na4MnSiPt2Pb4CSeF36 has several orderings, and each that is calculated stands for those nearest to it. At 300 K, ordering F3-1 (P1) stands for 84% and ordering F3-5 (P1) stands for 16% of the polymorph.

### Ordering F3-1 (P1)

#### The Raman tensors

A vibration scatters light if it changes the polarisability. The modes are from r²SCAN+rVV10 with a Hubbard U of 5.5 eV on Mn and 3.33 eV on Pt. Each allowed mode was frozen in, by 0.03 Å for the atom that moves most and in both senses, and ε∞ was calculated for both in HSE06, in our DFT code, on a mesh of 2×2×2 k-points. The slope of the polarisability is V/4π times that of ε∞, and was averaged over the symmetry. This took the place of third-order perturbation theory, which was used only without spin.

The log of the vibrations tells of the spins and the U.

Our DFT code returned these values of ε∞, as xx, yy, zz, yz, xz and xy, with the normal coordinate Q in Å √amu:

| cm⁻¹ | Symmetry | Q | At +Q | At −Q |
| --- | --- | --- | --- | --- |
| 28.8 | A | 0.5951 | 2.390255 2.419966 2.493478 -0.007247 -0.018038 0.036214 | 2.390480 2.420032 2.494129 -0.007725 -0.017300 0.035625 |
| 32.7 | A | 0.7399 | 2.390308 2.419386 2.494358 -0.007292 -0.018282 0.036457 | 2.390513 2.420623 2.493251 -0.007679 -0.017043 0.035358 |
| 40.5 | A | 0.5597 | 2.390334 2.419046 2.494138 -0.007587 -0.017927 0.035577 | 2.390419 2.420944 2.493486 -0.007371 -0.017415 0.036273 |
| 41.7 | A | 0.5778 | 2.389978 2.420499 2.493532 -0.007739 -0.017547 0.036594 | 2.390792 2.419525 2.494131 -0.007236 -0.017779 0.035241 |
| 43.7 | A | 0.5894 | 2.390617 2.417168 2.494685 -0.008031 -0.017838 0.035163 | 2.390145 2.422843 2.492941 -0.006915 -0.017504 0.036668 |
| 45.3 | A | 0.3208 | 2.390074 2.420104 2.493719 -0.007641 -0.017581 0.036095 | 2.390668 2.419852 2.493902 -0.007315 -0.017767 0.035737 |
| 46.1 | A | 0.3005 | 2.390282 2.419321 2.494172 -0.007496 -0.017626 0.035617 | 2.390444 2.420620 2.493452 -0.007463 -0.017722 0.036211 |
| 49.7 | A | 0.6355 | 2.391252 2.420430 2.492479 -0.007790 -0.018172 0.035471 | 2.389533 2.419602 2.495214 -0.007181 -0.017173 0.036362 |
| 53.8 | A | 0.5373 | 2.390601 2.421197 2.494400 -0.007974 -0.017486 0.035515 | 2.390273 2.418870 2.493337 -0.007012 -0.017858 0.036318 |
| 56.3 | A | 0.5677 | 2.391663 2.419853 2.494040 -0.006660 -0.016962 0.036194 | 2.389116 2.420181 2.493636 -0.008297 -0.018380 0.035639 |
| 57.9 | A | 0.5795 | 2.389635 2.421067 2.494015 -0.007710 -0.017933 0.035376 | 2.391141 2.418933 2.493706 -0.007266 -0.017417 0.036466 |
| 59.7 | A | 0.6467 | 2.390883 2.421061 2.494351 -0.007467 -0.017468 0.035911 | 2.389955 2.419049 2.493416 -0.007483 -0.017891 0.035927 |
| 62.3 | A | 0.5497 | 2.390530 2.418666 2.493419 -0.007430 -0.017758 0.035543 | 2.390182 2.421315 2.494193 -0.007545 -0.017571 0.036299 |
| 63.6 | A | 0.4593 | 2.390681 2.419112 2.493776 -0.008315 -0.017680 0.035089 | 2.390099 2.420911 2.493956 -0.006666 -0.017655 0.036761 |
| 66.1 | A | 0.4316 | 2.390944 2.420371 2.494079 -0.007481 -0.017574 0.035708 | 2.389823 2.419594 2.493570 -0.007463 -0.017773 0.036121 |
| 68.2 | A | 0.4116 | 2.389929 2.419744 2.494349 -0.007553 -0.016862 0.035737 | 2.390840 2.420238 2.493301 -0.007412 -0.018489 0.036087 |
| 69.6 | A | 0.4233 | 2.390359 2.420277 2.494196 -0.007573 -0.017460 0.036152 | 2.390429 2.419730 2.493493 -0.007385 -0.017893 0.035681 |
| 71.6 | A | 0.4325 | 2.390191 2.420135 2.493630 -0.007508 -0.017183 0.035903 | 2.390599 2.419844 2.494014 -0.007443 -0.018166 0.035930 |
| 73.7 | A | 0.5093 | 2.390505 2.421241 2.493619 -0.007122 -0.018355 0.036128 | 2.390241 2.418744 2.493984 -0.007828 -0.016995 0.035707 |
| 74.2 | A | 0.3558 | 2.390228 2.420215 2.494372 -0.007335 -0.017825 0.035865 | 2.390526 2.419752 2.493268 -0.007613 -0.017525 0.035966 |
| 77.4 | A | 0.4653 | 2.390546 2.418936 2.494710 -0.007898 -0.017391 0.035511 | 2.390236 2.421068 2.492950 -0.007046 -0.017956 0.036316 |
| 79.4 | A | 0.4127 | 2.390640 2.420760 2.493260 -0.007177 -0.018132 0.035828 | 2.390213 2.419287 2.494481 -0.007784 -0.017206 0.036000 |
| 82.9 | A | 0.5842 | 2.391038 2.420690 2.492816 -0.008038 -0.018001 0.036009 | 2.389847 2.419403 2.494934 -0.006924 -0.017335 0.035806 |
| 84.9 | A | 0.5324 | 2.389526 2.420155 2.493912 -0.006835 -0.017388 0.035125 | 2.391261 2.419841 2.493749 -0.008120 -0.017968 0.036747 |
| 87.4 | A | 0.4834 | 2.390924 2.420791 2.493433 -0.007206 -0.017173 0.036026 | 2.389854 2.419246 2.494283 -0.007719 -0.018178 0.035790 |
| 89.1 | A | 0.3588 | 2.390326 2.418878 2.493275 -0.008110 -0.017354 0.036169 | 2.390417 2.421071 2.494362 -0.006857 -0.018016 0.035651 |
| 91.1 | A | 0.5294 | 2.389856 2.420930 2.492343 -0.007546 -0.017105 0.035744 | 2.391001 2.419171 2.495446 -0.007403 -0.018256 0.036087 |
| 92.9 | A | 0.4189 | 2.390309 2.420060 2.495345 -0.007515 -0.017856 0.035863 | 2.390515 2.419951 2.492363 -0.007431 -0.017484 0.035953 |
| 96.0 | A | 0.2543 | 2.390073 2.419952 2.493586 -0.007519 -0.017309 0.035897 | 2.390678 2.419995 2.494053 -0.007434 -0.018046 0.035936 |
| 96.8 | A | 0.6087 | 2.389280 2.422254 2.492371 -0.006658 -0.017209 0.034978 | 2.391524 2.417750 2.495342 -0.008238 -0.018119 0.036822 |
| 98.3 | A | 0.4990 | 2.391178 2.420354 2.494364 -0.007744 -0.017245 0.035524 | 2.389530 2.419601 2.493307 -0.007220 -0.018100 0.036292 |
| 100.7 | A | 0.3371 | 2.390096 2.420357 2.493526 -0.007156 -0.017686 0.036003 | 2.390689 2.419617 2.494158 -0.007802 -0.017659 0.035822 |
| 103.4 | A | 0.5388 | 2.389412 2.420969 2.494057 -0.007441 -0.017766 0.036417 | 2.391493 2.419183 2.493799 -0.007506 -0.017526 0.035385 |
| 108.3 | A | 0.3816 | 2.390588 2.420936 2.493461 -0.006622 -0.016935 0.036483 | 2.390222 2.419060 2.494309 -0.008313 -0.018416 0.035356 |
| 110.4 | A | 0.3404 | 2.390254 2.420153 2.493305 -0.007252 -0.017550 0.036134 | 2.390514 2.419825 2.494366 -0.007678 -0.017816 0.035698 |
| 111.1 | A | 0.4000 | 2.391403 2.419529 2.492622 -0.007943 -0.017157 0.035407 | 2.389384 2.420487 2.495068 -0.007010 -0.018190 0.036441 |
| 112.8 | A | 0.4774 | 2.390763 2.419058 2.493657 -0.008066 -0.018140 0.035453 | 2.390022 2.420947 2.493995 -0.006886 -0.017213 0.036373 |
| 116.6 | A | 0.4668 | 2.391928 2.419223 2.491817 -0.008071 -0.017863 0.035686 | 2.388960 2.420871 2.496052 -0.006884 -0.017498 0.036131 |
| 121.2 | A | 0.4331 | 2.391289 2.420078 2.494037 -0.006963 -0.017310 0.036801 | 2.389622 2.420048 2.493771 -0.007998 -0.018064 0.035028 |
| 123.0 | A | 0.3425 | 2.390044 2.419425 2.494045 -0.007434 -0.018018 0.036532 | 2.390770 2.420568 2.493665 -0.007539 -0.017340 0.035296 |
| 123.3 | A | 0.3458 | 2.389307 2.420114 2.493713 -0.007394 -0.017568 0.035918 | 2.391525 2.419953 2.494021 -0.007579 -0.017784 0.035921 |
| 127.4 | A | 0.3641 | 2.390481 2.420836 2.494227 -0.007551 -0.018365 0.036123 | 2.390368 2.419151 2.493532 -0.007395 -0.017016 0.035710 |
| 133.7 | A | 0.4680 | 2.390574 2.419420 2.492673 -0.006523 -0.017638 0.034415 | 2.390362 2.420717 2.495356 -0.008393 -0.017734 0.037433 |
| 135.0 | A | 0.3717 | 2.390206 2.420681 2.493184 -0.007539 -0.016821 0.035977 | 2.390731 2.419357 2.494570 -0.007415 -0.018545 0.035861 |
| 138.6 | A | 0.2896 | 2.392088 2.419150 2.493389 -0.008137 -0.017717 0.036165 | 2.388739 2.420837 2.494312 -0.006801 -0.017619 0.035664 |
| 141.6 | A | 0.3953 | 2.390015 2.420194 2.492008 -0.007723 -0.016381 0.036371 | 2.390963 2.419878 2.495888 -0.007183 -0.018977 0.035478 |
| 146.5 | A | 0.3614 | 2.391164 2.419242 2.494590 -0.006813 -0.017658 0.036923 | 2.389721 2.420751 2.493252 -0.008114 -0.017712 0.034930 |
| 150.8 | A | 0.1986 | 2.390574 2.419792 2.494357 -0.007608 -0.017802 0.036243 | 2.390150 2.420148 2.493278 -0.007345 -0.017552 0.035591 |
| 152.5 | A | 0.3433 | 2.391237 2.421393 2.493638 -0.007530 -0.018176 0.035520 | 2.389613 2.418587 2.494087 -0.007406 -0.017181 0.036311 |
| 155.9 | A | 0.2617 | 2.389620 2.418836 2.494445 -0.007562 -0.017865 0.035930 | 2.391136 2.421137 2.493213 -0.007381 -0.017489 0.035892 |
| 159.1 | A | 0.2100 | 2.389728 2.419674 2.494925 -0.007810 -0.017803 0.036045 | 2.390994 2.420258 2.492706 -0.007141 -0.017560 0.035787 |
| 162.9 | A | 0.2516 | 2.390381 2.420300 2.493709 -0.007732 -0.017887 0.035838 | 2.390343 2.419659 2.493956 -0.007224 -0.017465 0.035989 |
| 168.5 | A | 0.2433 | 2.389911 2.419758 2.494077 -0.007350 -0.018379 0.035766 | 2.390827 2.420166 2.493539 -0.007590 -0.016985 0.036068 |
| 176.1 | A | 0.2849 | 2.390125 2.420435 2.494543 -0.007547 -0.017959 0.035774 | 2.390634 2.419516 2.493135 -0.007403 -0.017396 0.036052 |
| 180.7 | A | 0.2190 | 2.389980 2.419715 2.493844 -0.006953 -0.017625 0.035870 | 2.390757 2.420307 2.493791 -0.008026 -0.017748 0.035986 |
| 182.8 | A | 0.2983 | 2.391351 2.419666 2.492403 -0.007342 -0.017570 0.034311 | 2.389590 2.420383 2.495392 -0.007664 -0.017739 0.037520 |
| 190.6 | A | 0.2394 | 2.390488 2.420056 2.492767 -0.006825 -0.017701 0.036217 | 2.390281 2.419930 2.494900 -0.008149 -0.017632 0.035607 |
| 194.4 | A | 0.2745 | 2.390360 2.420810 2.494446 -0.007279 -0.017403 0.037036 | 2.390430 2.419184 2.493227 -0.007688 -0.017929 0.034790 |
| 199.2 | A | 0.3027 | 2.391210 2.418560 2.494567 -0.006998 -0.016329 0.036186 | 2.389664 2.421504 2.493156 -0.007967 -0.018983 0.035628 |
| 201.1 | A | 0.3494 | 2.390693 2.419026 2.493724 -0.008732 -0.017825 0.036969 | 2.390098 2.421098 2.494069 -0.006233 -0.017542 0.034883 |
| 201.8 | A | 0.2542 | 2.391127 2.419851 2.494356 -0.006487 -0.017571 0.035596 | 2.389599 2.420118 2.493315 -0.008477 -0.017790 0.036242 |
| 209.1 | A | 0.2676 | 2.390546 2.419502 2.492485 -0.006656 -0.019468 0.037142 | 2.390349 2.420521 2.495330 -0.008337 -0.015888 0.034672 |
| 211.9 | A | 0.2804 | 2.390420 2.419892 2.494317 -0.007198 -0.018473 0.036104 | 2.390280 2.420048 2.493338 -0.007748 -0.016910 0.035736 |
| 214.7 | A | 0.2992 | 2.389962 2.419861 2.494457 -0.006140 -0.017375 0.036650 | 2.390732 2.420119 2.493236 -0.008814 -0.017989 0.035205 |
| 218.8 | A | 0.2576 | 2.389448 2.420514 2.495215 -0.006674 -0.016195 0.034632 | 2.391185 2.419349 2.492412 -0.008294 -0.019167 0.037177 |
| 222.2 | A | 0.3022 | 2.391124 2.418240 2.495349 -0.008008 -0.016455 0.036942 | 2.389699 2.421828 2.492431 -0.006956 -0.018885 0.034873 |
| 223.6 | A | 0.3784 | 2.390063 2.417752 2.495095 -0.008173 -0.017597 0.035719 | 2.390862 2.422433 2.492796 -0.006777 -0.017752 0.036129 |
| 228.1 | A | 0.4225 | 2.391955 2.420166 2.492681 -0.006178 -0.017948 0.036762 | 2.388893 2.419981 2.495383 -0.008800 -0.017415 0.035127 |
| 229.8 | A | 0.3314 | 2.392072 2.421412 2.491506 -0.008606 -0.016860 0.035046 | 2.388665 2.418610 2.496304 -0.006374 -0.018518 0.036807 |
| 233.4 | A | 0.3210 | 2.388369 2.420882 2.494986 -0.005889 -0.017830 0.036671 | 2.392605 2.419200 2.492874 -0.009066 -0.017505 0.035180 |
| 233.8 | A | 0.2848 | 2.391152 2.420012 2.492745 -0.008359 -0.018202 0.036200 | 2.389673 2.420045 2.495006 -0.006599 -0.017161 0.035597 |
| 236.3 | A | 0.3276 | 2.392108 2.419274 2.493431 -0.007885 -0.017700 0.035967 | 2.388732 2.420775 2.494356 -0.007067 -0.017663 0.035887 |
| 236.6 | A | 0.3112 | 2.388555 2.421677 2.495481 -0.005391 -0.016466 0.035558 | 2.392334 2.418383 2.492383 -0.009523 -0.018927 0.036268 |
| 240.9 | A | 0.3449 | 2.390289 2.421120 2.493443 -0.007924 -0.016835 0.035837 | 2.390627 2.419071 2.494431 -0.007026 -0.018519 0.035994 |
| 243.2 | A | 0.4448 | 2.391483 2.419593 2.491744 -0.009407 -0.019623 0.035202 | 2.389546 2.420632 2.496310 -0.005534 -0.015751 0.036653 |
| 247.5 | A | 0.3790 | 2.391298 2.419857 2.492776 -0.006797 -0.018942 0.035126 | 2.389568 2.420317 2.495150 -0.008181 -0.016456 0.036716 |
| 250.0 | A | 0.4358 | 2.387093 2.420764 2.495894 -0.007693 -0.016780 0.036238 | 2.394003 2.419491 2.492292 -0.007268 -0.018594 0.035615 |
| 254.0 | A | 0.2399 | 2.391148 2.420101 2.492261 -0.006590 -0.017664 0.035227 | 2.389640 2.419962 2.495605 -0.008398 -0.017736 0.036631 |
| 256.0 | A | 0.3260 | 2.389848 2.420948 2.491925 -0.007431 -0.016458 0.035869 | 2.391078 2.419112 2.496108 -0.007536 -0.018897 0.035979 |
| 256.4 | A | 0.2608 | 2.392448 2.419614 2.494004 -0.007689 -0.018891 0.035114 | 2.388406 2.420395 2.493767 -0.007219 -0.016470 0.036725 |
| 259.9 | A | 0.3331 | 2.391433 2.420460 2.493130 -0.008352 -0.017994 0.035675 | 2.389437 2.419625 2.494706 -0.006578 -0.017358 0.036167 |
| 266.4 | A | 0.2751 | 2.390021 2.420087 2.493341 -0.007891 -0.018290 0.035614 | 2.390960 2.419982 2.494496 -0.007050 -0.017056 0.036246 |
| 269.5 | A | 0.3295 | 2.391218 2.419838 2.496299 -0.007206 -0.019182 0.036876 | 2.389665 2.420357 2.491757 -0.007803 -0.016218 0.034967 |
| 272.8 | A | 0.2605 | 2.392294 2.419287 2.494069 -0.008115 -0.018057 0.035203 | 2.388731 2.420798 2.493838 -0.006778 -0.017375 0.036611 |
| 274.5 | A | 0.2582 | 2.389374 2.419812 2.493859 -0.006919 -0.017071 0.035784 | 2.391405 2.420195 2.493825 -0.008036 -0.018301 0.036043 |
| 280.5 | A | 0.3754 | 2.390135 2.419279 2.493634 -0.008779 -0.018947 0.035859 | 2.390745 2.420923 2.494198 -0.006145 -0.016361 0.035986 |
| 285.1 | A | 0.2697 | 2.388950 2.418751 2.494440 -0.008377 -0.019130 0.035970 | 2.391904 2.421333 2.493401 -0.006592 -0.016237 0.035844 |
| 287.2 | A | 0.3486 | 2.390908 2.419783 2.493982 -0.006099 -0.019063 0.035329 | 2.389992 2.420381 2.493937 -0.008873 -0.016271 0.036433 |
| 289.6 | A | 0.3808 | 2.389909 2.423782 2.493827 -0.005370 -0.018322 0.035948 | 2.390954 2.416574 2.494139 -0.009602 -0.017031 0.035951 |
| 291.6 | A | 0.3184 | 2.390689 2.419564 2.496717 -0.009384 -0.018033 0.034626 | 2.390234 2.420641 2.491350 -0.005554 -0.017325 0.037227 |
| 299.2 | A | 0.2928 | 2.391067 2.419385 2.491240 -0.008376 -0.015915 0.034846 | 2.389831 2.420783 2.496838 -0.006586 -0.019477 0.037012 |
| 303.1 | A | 0.4044 | 2.388014 2.424084 2.494752 -0.008454 -0.019377 0.037842 | 2.392943 2.416352 2.493365 -0.006574 -0.016056 0.034087 |
| 308.8 | A | 0.4110 | 2.391494 2.417477 2.496306 -0.005922 -0.017376 0.032204 | 2.389637 2.422929 2.491952 -0.009085 -0.017993 0.039686 |
| 310.8 | A | 0.3801 | 2.389460 2.421015 2.496903 -0.009992 -0.017425 0.037137 | 2.391704 2.419289 2.491273 -0.004964 -0.017955 0.034732 |
| 316.8 | A | 0.3059 | 2.390476 2.420348 2.492529 -0.008015 -0.017184 0.036328 | 2.390601 2.419823 2.495414 -0.006901 -0.018214 0.035524 |
| 326.6 | A | 0.3340 | 2.389282 2.420231 2.494279 -0.007036 -0.018590 0.034681 | 2.391680 2.420026 2.493769 -0.008002 -0.016750 0.037131 |
| 327.1 | A | 0.4311 | 2.391479 2.422018 2.491098 -0.006565 -0.017309 0.034762 | 2.389610 2.418326 2.497441 -0.008486 -0.018027 0.037044 |
| 336.4 | A | 0.3684 | 2.392406 2.422724 2.496678 -0.008732 -0.018205 0.034949 | 2.388672 2.417735 2.491467 -0.006276 -0.017175 0.036892 |
| 344.5 | A | 0.2953 | 2.389772 2.420071 2.495720 -0.008634 -0.018907 0.036493 | 2.391188 2.420102 2.492443 -0.006341 -0.016547 0.035379 |
| 352.7 | A | 0.2459 | 2.390743 2.420575 2.492035 -0.006485 -0.016058 0.037183 | 2.390176 2.419517 2.495909 -0.008500 -0.019347 0.034666 |
| 376.0 | A | 0.2055 | 2.390111 2.418467 2.494102 -0.007349 -0.017673 0.035719 | 2.390598 2.421449 2.493518 -0.007651 -0.017799 0.036060 |
| 388.1 | A | 0.2370 | 2.390275 2.420118 2.494778 -0.007183 -0.016789 0.036230 | 2.390550 2.420004 2.493015 -0.007771 -0.018575 0.035624 |
| 388.5 | A | 0.2244 | 2.389888 2.418565 2.495035 -0.007444 -0.017755 0.035405 | 2.390902 2.421527 2.492789 -0.007514 -0.017596 0.036404 |
| 389.5 | A | 0.3004 | 2.389808 2.420510 2.493974 -0.007153 -0.017293 0.036836 | 2.391088 2.419671 2.493861 -0.007789 -0.018093 0.035026 |
| 395.1 | A | 0.2782 | 2.389548 2.419993 2.493893 -0.007447 -0.017404 0.034583 | 2.391280 2.420078 2.493915 -0.007534 -0.018048 0.037188 |
| 399.4 | A | 0.3234 | 2.389779 2.418519 2.494826 -0.008292 -0.017800 0.034995 | 2.391082 2.421531 2.492997 -0.006606 -0.017588 0.036812 |
| 412.8 | A | 0.2440 | 2.390165 2.420513 2.494319 -0.008520 -0.016360 0.033987 | 2.390682 2.419517 2.493443 -0.006421 -0.018998 0.037857 |
| 425.3 | A | 0.2774 | 2.389208 2.419899 2.495039 -0.007250 -0.017199 0.034828 | 2.391671 2.420149 2.492681 -0.007710 -0.018184 0.037018 |
| 433.0 | A | 0.3187 | 2.390133 2.418251 2.494896 -0.007259 -0.017408 0.035094 | 2.390811 2.421895 2.492926 -0.007574 -0.018100 0.036783 |
| 437.3 | A | 0.2734 | 2.390207 2.419502 2.495246 -0.006697 -0.017738 0.035605 | 2.390643 2.420548 2.492479 -0.008260 -0.017621 0.036212 |
| 460.1 | A | 0.2327 | 2.391241 2.423548 2.497426 -0.009453 -0.016333 0.036252 | 2.389521 2.416514 2.490416 -0.005542 -0.018964 0.035477 |
| 466.5 | A | 0.3237 | 2.390589 2.421114 2.495385 -0.008447 -0.017490 0.035692 | 2.390387 2.419193 2.492691 -0.006431 -0.017900 0.036109 |
| 473.8 | A | 0.2815 | 2.390651 2.419703 2.494111 -0.007649 -0.018064 0.035209 | 2.390296 2.420491 2.493778 -0.007221 -0.017377 0.036604 |
| 490.1 | A | 0.2179 | 2.390791 2.419773 2.494661 -0.008189 -0.018060 0.035184 | 2.389962 2.420192 2.492972 -0.006770 -0.017279 0.036629 |
| 501.1 | A | 0.2685 | 2.388247 2.420926 2.495276 -0.007290 -0.016657 0.035649 | 2.392789 2.419094 2.492513 -0.007664 -0.018807 0.036221 |
| 503.5 | A | 0.3552 | 2.387761 2.419552 2.495158 -0.007021 -0.016989 0.034829 | 2.393550 2.420798 2.492809 -0.007858 -0.018489 0.037079 |
| 507.6 | A | 0.2922 | 2.390873 2.421732 2.488013 -0.007565 -0.018441 0.035638 | 2.389891 2.418239 2.500150 -0.007404 -0.016896 0.036171 |
| 513.3 | A | 0.2754 | 2.390726 2.422936 2.488065 -0.007382 -0.017170 0.035712 | 2.390040 2.417153 2.500127 -0.007581 -0.018159 0.036083 |
| 534.6 | A | 0.1674 | 2.392184 2.421739 2.494402 -0.008964 -0.018108 0.037269 | 2.388609 2.418319 2.493247 -0.006025 -0.017254 0.034613 |
| 547.1 | A | 0.1498 | 2.386125 2.419714 2.493672 -0.007345 -0.017878 0.034597 | 2.394633 2.420212 2.493974 -0.007614 -0.017539 0.037199 |
| 554.4 | A | 0.2451 | 2.390352 2.420440 2.494470 -0.007168 -0.016805 0.035675 | 2.390309 2.419365 2.492523 -0.007899 -0.018266 0.036238 |
| 568.5 | A | 0.1655 | 2.391432 2.417696 2.491311 -0.004279 -0.018063 0.036217 | 2.389347 2.422402 2.496431 -0.010729 -0.017312 0.035579 |
| 569.6 | A | 0.2683 | 2.385292 2.413924 2.485485 -0.007589 -0.017408 0.034688 | 2.395888 2.426730 2.504965 -0.007531 -0.018248 0.037250 |
| 573.1 | A | 0.2007 | 2.389032 2.418017 2.487592 -0.008168 -0.016170 0.034828 | 2.391628 2.421930 2.500428 -0.006754 -0.019246 0.037037 |
| 577.9 | A | 0.2833 | 2.387619 2.414732 2.496585 -0.009746 -0.017776 0.037469 | 2.393400 2.425630 2.491940 -0.005142 -0.017853 0.034281 |
| 578.2 | A | 0.1692 | 2.388060 2.422799 2.489653 -0.007828 -0.016127 0.036902 | 2.392769 2.417216 2.498136 -0.007080 -0.019258 0.034939 |
| 583.7 | A | 0.2288 | 2.391790 2.419762 2.505377 -0.009659 -0.019358 0.035321 | 2.388949 2.420256 2.483024 -0.005468 -0.016119 0.036533 |
| 587.9 | A | 0.2109 | 2.390989 2.422805 2.500589 -0.004291 -0.022128 0.035274 | 2.390091 2.417339 2.487543 -0.010505 -0.013501 0.036455 |
| 591.7 | A | 0.1983 | 2.390240 2.415367 2.490529 -0.006767 -0.018031 0.033840 | 2.390539 2.424983 2.497507 -0.008239 -0.017410 0.038068 |
| 596.2 | A | 0.1754 | 2.389692 2.416356 2.489287 -0.007192 -0.015850 0.037447 | 2.391185 2.423705 2.498620 -0.007710 -0.019641 0.034279 |
| 606.1 | A | 0.2951 | 2.394857 2.418792 2.489853 -0.004989 -0.018714 0.036468 | 2.387036 2.421593 2.498489 -0.009968 -0.016618 0.035198 |
| 606.2 | A | 0.1826 | 2.380516 2.415508 2.486782 -0.007709 -0.017714 0.035009 | 2.401102 2.424542 2.501044 -0.007186 -0.017592 0.036910 |
| 611.0 | A | 0.2594 | 2.389581 2.419259 2.494527 -0.007879 -0.017120 0.036152 | 2.391315 2.420861 2.493287 -0.007090 -0.018198 0.035632 |
| 612.3 | A | 0.1723 | 2.395452 2.423655 2.498659 -0.007817 -0.017047 0.034711 | 2.385543 2.416429 2.489262 -0.007197 -0.018215 0.037009 |
| 619.0 | A | 0.2396 | 2.390921 2.421553 2.494165 -0.007171 -0.016880 0.036516 | 2.390012 2.418532 2.493568 -0.007776 -0.018510 0.035348 |
| 625.0 | A | 0.2459 | 2.390090 2.420749 2.494585 -0.008029 -0.018188 0.036461 | 2.390879 2.419336 2.493160 -0.006999 -0.017143 0.035375 |
| 635.3 | A | 0.2532 | 2.391233 2.421700 2.497353 -0.008828 -0.018075 0.037137 | 2.389673 2.418325 2.490110 -0.006193 -0.017432 0.034705 |
| 651.4 | A | 0.2178 | 2.392721 2.427085 2.498845 -0.006753 -0.018042 0.036012 | 2.388084 2.413084 2.489085 -0.008009 -0.017339 0.035817 |
| 668.1 | A | 0.2473 | 2.389660 2.420082 2.493596 -0.007860 -0.017273 0.035221 | 2.391172 2.420159 2.494133 -0.007046 -0.018127 0.036573 |
| 672.8 | A | 0.2763 | 2.387191 2.416003 2.490409 -0.008046 -0.017753 0.035561 | 2.393735 2.424273 2.497493 -0.006832 -0.017630 0.036274 |
| 706.7 | A | 0.2113 | 2.390956 2.420412 2.494830 -0.007661 -0.018172 0.034509 | 2.389954 2.419785 2.492965 -0.007263 -0.017193 0.037314 |
| 724.2 | A | 0.2103 | 2.390060 2.420448 2.494394 -0.008011 -0.016869 0.036833 | 2.390840 2.419765 2.493500 -0.006884 -0.018525 0.034969 |
| 797.8 | A | 0.2128 | 2.390286 2.419965 2.493515 -0.006901 -0.017718 0.035431 | 2.390599 2.420176 2.494321 -0.008067 -0.017669 0.036376 |
| 899.0 | A | 0.2595 | 2.394073 2.423287 2.496655 -0.007866 -0.017605 0.035878 | 2.386914 2.416853 2.491152 -0.007117 -0.017732 0.035951 |
| 1186.4 | A | 0.1169 | 2.390347 2.420695 2.493953 -0.007740 -0.018152 0.035970 | 2.390643 2.419383 2.493838 -0.007231 -0.017112 0.035868 |
| 1224.0 | A | 0.1171 | 2.389803 2.420546 2.493369 -0.007519 -0.017240 0.036002 | 2.391086 2.419681 2.494382 -0.007498 -0.018132 0.035807 |
| 1235.4 | A | 0.1172 | 2.390025 2.420191 2.494514 -0.007763 -0.017839 0.036328 | 2.390922 2.419868 2.493304 -0.007236 -0.017605 0.035502 |

So the Raman tensors, in Å²/√amu, are as follows, with one for each partner of a degenerate mode.

| cm⁻¹ | Symmetry | xx | yy | zz | yz | xz | xy |
| --- | --- | --- | --- | --- | --- | --- | --- |
| 28.8 | A | -0.010 | -0.003 | -0.030 | 0.022 | -0.034 | 0.027 |
| 32.7 | A | -0.008 | -0.046 | 0.041 | 0.014 | -0.046 | 0.041 |
| 40.5 | A | -0.004 | -0.094 | 0.032 | -0.011 | -0.025 | -0.034 |
| 41.7 | A | -0.039 | 0.047 | -0.029 | -0.024 | 0.011 | 0.065 |
| 43.7 | A | 0.022 | -0.267 | 0.082 | -0.052 | -0.016 | -0.071 |
| 45.3 | A | -0.051 | 0.022 | -0.016 | -0.028 | 0.016 | 0.031 |
| 46.1 | A | -0.015 | -0.120 | 0.066 | -0.003 | 0.009 | -0.055 |
| 49.7 | A | 0.075 | 0.036 | -0.119 | -0.027 | -0.044 | -0.039 |
| 53.8 | A | 0.017 | 0.120 | 0.055 | -0.050 | 0.019 | -0.041 |
| 56.3 | A | 0.124 | -0.016 | 0.020 | 0.080 | 0.069 | 0.027 |
| 57.9 | A | -0.072 | 0.102 | 0.015 | -0.021 | -0.025 | -0.052 |
| 59.7 | A | 0.040 | 0.086 | 0.040 | 0.001 | 0.018 | -0.001 |
| 62.3 | A | 0.018 | -0.133 | -0.039 | 0.006 | -0.009 | -0.038 |
| 63.6 | A | 0.035 | -0.109 | -0.011 | -0.099 | -0.002 | -0.101 |
| 66.1 | A | 0.072 | 0.050 | 0.033 | -0.001 | 0.013 | -0.027 |
| 68.2 | A | -0.061 | -0.033 | 0.071 | -0.009 | 0.110 | -0.024 |
| 69.6 | A | -0.005 | 0.036 | 0.046 | -0.012 | 0.028 | 0.031 |
| 71.6 | A | -0.026 | 0.019 | -0.025 | -0.004 | 0.063 | -0.002 |
| 73.7 | A | 0.014 | 0.136 | -0.020 | 0.038 | -0.074 | 0.023 |
| 74.2 | A | -0.023 | 0.036 | 0.086 | 0.022 | -0.023 | -0.008 |
| 77.4 | A | 0.018 | -0.127 | 0.105 | -0.051 | 0.034 | -0.048 |
| 79.4 | A | 0.029 | 0.099 | -0.082 | 0.041 | -0.062 | -0.012 |
| 82.9 | A | 0.056 | 0.061 | -0.100 | -0.053 | -0.032 | 0.010 |
| 84.9 | A | -0.090 | 0.016 | 0.008 | 0.067 | 0.030 | -0.084 |
| 87.4 | A | 0.061 | 0.089 | -0.049 | 0.029 | 0.058 | 0.014 |
| 89.1 | A | -0.007 | -0.169 | -0.084 | -0.097 | 0.051 | 0.040 |
| 91.1 | A | -0.060 | 0.092 | -0.162 | -0.007 | 0.060 | -0.018 |
| 92.9 | A | -0.014 | 0.007 | 0.197 | -0.006 | -0.025 | -0.006 |
| 96.0 | A | -0.066 | -0.005 | -0.051 | -0.009 | 0.080 | -0.004 |
| 96.8 | A | -0.102 | 0.205 | -0.135 | 0.072 | 0.041 | -0.084 |
| 98.3 | A | 0.092 | 0.042 | 0.059 | -0.029 | 0.047 | -0.043 |
| 100.7 | A | -0.049 | 0.061 | -0.052 | 0.053 | -0.002 | 0.015 |
| 103.4 | A | -0.107 | 0.092 | 0.013 | 0.003 | -0.012 | 0.053 |
| 108.3 | A | 0.027 | 0.136 | -0.062 | 0.123 | 0.108 | 0.082 |
| 110.4 | A | -0.021 | 0.027 | -0.086 | 0.035 | 0.022 | 0.035 |
| 111.1 | A | 0.140 | -0.066 | -0.169 | -0.065 | 0.072 | -0.072 |
| 112.8 | A | 0.043 | -0.110 | -0.020 | -0.068 | -0.054 | -0.053 |
| 116.6 | A | 0.176 | -0.098 | -0.251 | -0.070 | -0.022 | -0.026 |
| 121.2 | A | 0.107 | 0.002 | 0.017 | 0.066 | 0.048 | 0.113 |
| 123.0 | A | -0.059 | -0.092 | 0.031 | 0.008 | -0.055 | 0.100 |
| 123.3 | A | -0.178 | 0.013 | -0.025 | 0.015 | 0.017 | 0.000 |
| 127.4 | A | 0.009 | 0.128 | 0.053 | -0.012 | -0.103 | 0.031 |
| 133.7 | A | 0.013 | -0.077 | -0.159 | 0.111 | 0.006 | -0.179 |
| 135.0 | A | -0.039 | 0.099 | -0.103 | -0.009 | 0.129 | 0.009 |
| 138.6 | A | 0.320 | -0.161 | -0.088 | -0.128 | -0.009 | 0.048 |
| 141.6 | A | -0.066 | 0.022 | -0.272 | -0.038 | 0.182 | 0.063 |
| 146.5 | A | 0.111 | -0.116 | 0.103 | 0.100 | 0.004 | 0.153 |
| 150.8 | A | 0.059 | -0.050 | 0.150 | -0.037 | -0.035 | 0.091 |
| 152.5 | A | 0.131 | 0.226 | -0.036 | -0.010 | -0.080 | -0.064 |
| 155.9 | A | -0.161 | -0.244 | 0.130 | -0.019 | -0.040 | 0.004 |
| 159.1 | A | -0.167 | -0.077 | 0.293 | -0.088 | -0.032 | 0.034 |
| 162.9 | A | 0.004 | 0.071 | -0.027 | -0.056 | -0.046 | -0.017 |
| 168.5 | A | -0.104 | -0.046 | 0.061 | 0.027 | -0.159 | -0.034 |
| 176.1 | A | -0.049 | 0.089 | 0.137 | -0.014 | -0.055 | -0.027 |
| 180.7 | A | -0.098 | -0.075 | 0.007 | 0.136 | 0.016 | -0.015 |
| 182.8 | A | 0.164 | -0.067 | -0.278 | 0.030 | 0.016 | -0.298 |
| 190.6 | A | 0.024 | 0.015 | -0.247 | 0.153 | -0.008 | 0.071 |
| 194.4 | A | -0.007 | 0.164 | 0.123 | 0.041 | 0.053 | 0.227 |
| 199.2 | A | 0.141 | -0.269 | 0.129 | 0.089 | 0.243 | 0.051 |
| 201.1 | A | 0.047 | -0.164 | -0.027 | -0.198 | -0.022 | 0.165 |
| 201.8 | A | 0.167 | -0.029 | 0.113 | 0.217 | 0.024 | -0.070 |
| 209.1 | A | 0.020 | -0.106 | -0.295 | 0.174 | -0.371 | 0.256 |
| 211.9 | A | 0.014 | -0.015 | 0.097 | 0.054 | -0.154 | 0.036 |
| 214.7 | A | -0.071 | -0.024 | 0.113 | 0.248 | 0.057 | 0.134 |
| 218.8 | A | -0.187 | 0.125 | 0.301 | 0.174 | 0.320 | -0.274 |
| 222.2 | A | 0.131 | -0.329 | 0.267 | -0.096 | 0.223 | 0.190 |
| 223.6 | A | -0.059 | -0.343 | 0.168 | -0.102 | 0.011 | -0.030 |
| 228.1 | A | 0.201 | 0.012 | -0.177 | 0.172 | -0.035 | 0.107 |
| 229.8 | A | 0.285 | 0.234 | -0.401 | -0.187 | 0.139 | -0.147 |
| 233.4 | A | -0.366 | 0.145 | 0.182 | 0.274 | -0.028 | 0.129 |
| 233.8 | A | 0.144 | -0.003 | -0.220 | -0.171 | -0.101 | 0.059 |
| 236.3 | A | 0.286 | -0.127 | -0.078 | -0.069 | -0.003 | 0.007 |
| 236.6 | A | -0.336 | 0.293 | 0.276 | 0.368 | 0.219 | -0.063 |
| 240.9 | A | -0.027 | 0.165 | -0.079 | -0.072 | 0.135 | -0.013 |
| 243.2 | A | 0.121 | -0.065 | -0.284 | -0.241 | -0.241 | -0.090 |
| 247.5 | A | 0.126 | -0.034 | -0.174 | 0.101 | -0.182 | -0.116 |
| 250.0 | A | -0.439 | 0.081 | 0.229 | -0.027 | 0.115 | 0.040 |
| 254.0 | A | 0.174 | 0.016 | -0.386 | 0.209 | 0.008 | -0.162 |
| 256.0 | A | -0.105 | 0.156 | -0.355 | 0.009 | 0.207 | -0.009 |
| 256.4 | A | 0.429 | -0.083 | 0.025 | -0.050 | -0.257 | -0.171 |
| 259.9 | A | 0.166 | 0.069 | -0.131 | -0.148 | -0.053 | -0.041 |
| 266.4 | A | -0.095 | 0.011 | -0.116 | -0.085 | -0.124 | -0.064 |
| 269.5 | A | 0.131 | -0.044 | 0.382 | 0.050 | -0.249 | 0.160 |
| 272.8 | A | 0.379 | -0.161 | 0.025 | -0.142 | -0.073 | -0.150 |
| 274.5 | A | -0.218 | -0.041 | 0.004 | 0.120 | 0.132 | -0.028 |
| 280.5 | A | -0.045 | -0.121 | -0.042 | -0.194 | -0.191 | -0.009 |
| 285.1 | A | -0.303 | -0.265 | 0.107 | -0.183 | -0.297 | 0.013 |
| 287.2 | A | 0.073 | -0.048 | 0.004 | 0.220 | -0.222 | -0.088 |
| 289.6 | A | -0.076 | 0.524 | -0.023 | 0.308 | -0.094 | 0.000 |
| 291.6 | A | 0.040 | -0.094 | 0.467 | -0.333 | -0.062 | -0.226 |
| 299.2 | A | 0.117 | -0.132 | -0.530 | -0.169 | 0.337 | -0.205 |
| 303.1 | A | -0.338 | 0.530 | 0.095 | -0.129 | -0.228 | 0.257 |
| 308.8 | A | 0.125 | -0.368 | 0.294 | 0.213 | 0.042 | -0.504 |
| 310.8 | A | -0.164 | 0.126 | 0.410 | -0.366 | 0.039 | 0.175 |
| 316.8 | A | -0.011 | 0.048 | -0.261 | -0.101 | 0.093 | 0.073 |
| 326.6 | A | -0.199 | 0.017 | 0.042 | 0.080 | -0.153 | -0.203 |
| 327.1 | A | 0.120 | 0.237 | -0.408 | 0.123 | 0.046 | -0.147 |
| 336.4 | A | 0.281 | 0.375 | 0.392 | -0.185 | -0.077 | -0.146 |
| 344.5 | A | -0.133 | -0.003 | 0.307 | -0.215 | -0.221 | 0.105 |
| 352.7 | A | 0.064 | 0.119 | -0.436 | 0.227 | 0.371 | 0.284 |
| 376.0 | A | -0.066 | -0.402 | 0.079 | 0.041 | 0.017 | -0.046 |
| 388.1 | A | -0.032 | 0.013 | 0.206 | 0.069 | 0.209 | 0.071 |
| 388.5 | A | -0.125 | -0.366 | 0.277 | 0.009 | -0.020 | -0.123 |
| 389.5 | A | -0.118 | 0.077 | 0.010 | 0.059 | 0.074 | 0.167 |
| 395.1 | A | -0.172 | -0.008 | -0.002 | 0.009 | 0.064 | -0.259 |
| 399.4 | A | -0.112 | -0.258 | 0.157 | -0.144 | -0.018 | -0.156 |
| 412.8 | A | -0.059 | 0.113 | 0.099 | -0.238 | 0.299 | -0.439 |
| 425.3 | A | -0.246 | -0.025 | 0.235 | 0.046 | 0.098 | -0.219 |
| 433.0 | A | -0.059 | -0.317 | 0.171 | 0.027 | 0.060 | -0.147 |
| 437.3 | A | -0.044 | -0.106 | 0.280 | 0.158 | -0.012 | -0.061 |
| 460.1 | A | 0.205 | 0.837 | 0.834 | -0.466 | 0.313 | 0.092 |
| 466.5 | A | 0.017 | 0.164 | 0.231 | -0.173 | 0.035 | -0.036 |
| 473.8 | A | 0.035 | -0.078 | 0.033 | -0.042 | -0.068 | -0.137 |
| 490.1 | A | 0.105 | -0.053 | 0.215 | -0.180 | -0.099 | -0.184 |
| 501.1 | A | -0.469 | 0.189 | 0.285 | 0.039 | 0.222 | -0.059 |
| 503.5 | A | -0.452 | -0.097 | 0.183 | 0.065 | 0.117 | -0.175 |
| 507.6 | A | 0.093 | 0.331 | -1.151 | -0.015 | -0.146 | -0.051 |
| 513.3 | A | 0.069 | 0.582 | -1.213 | 0.020 | 0.099 | -0.037 |
| 534.6 | A | 0.592 | 0.566 | 0.191 | -0.486 | -0.141 | 0.440 |
| 547.1 | A | -1.573 | -0.092 | -0.056 | 0.050 | -0.063 | -0.481 |
| 554.4 | A | 0.005 | 0.122 | 0.220 | 0.083 | 0.165 | -0.064 |
| 568.5 | A | 0.349 | -0.788 | -0.857 | 1.080 | -0.126 | 0.107 |
| 569.6 | A | -1.094 | -1.322 | -2.012 | -0.006 | 0.087 | -0.265 |
| 573.1 | A | -0.358 | -0.540 | -1.771 | -0.195 | 0.425 | -0.305 |
| 577.9 | A | -0.565 | -1.066 | 0.454 | -0.450 | 0.007 | 0.312 |
| 578.2 | A | -0.771 | 0.914 | -1.389 | -0.122 | 0.513 | 0.321 |
| 583.7 | A | 0.344 | -0.060 | 2.707 | -0.508 | -0.392 | -0.147 |
| 587.9 | A | 0.118 | 0.718 | 1.713 | 0.816 | -1.133 | -0.155 |
| 591.7 | A | -0.042 | -1.343 | -0.975 | 0.206 | -0.087 | -0.591 |
| 596.2 | A | -0.236 | -1.161 | -1.474 | 0.082 | 0.599 | 0.500 |
| 606.1 | A | 0.734 | -0.263 | -0.811 | 0.468 | -0.197 | 0.119 |
| 606.2 | A | -3.124 | -1.371 | -2.164 | -0.079 | -0.019 | -0.288 |
| 611.0 | A | -0.185 | -0.171 | 0.132 | -0.084 | 0.115 | 0.056 |
| 612.3 | A | 1.593 | 1.162 | 1.511 | -0.100 | 0.188 | -0.369 |
| 619.0 | A | 0.105 | 0.349 | 0.069 | 0.070 | 0.189 | 0.135 |
| 625.0 | A | -0.089 | 0.159 | 0.161 | -0.116 | -0.118 | 0.122 |
| 635.3 | A | 0.171 | 0.369 | 0.792 | -0.288 | -0.070 | 0.266 |
| 651.4 | A | 0.590 | 1.781 | 1.241 | 0.160 | -0.089 | 0.025 |
| 668.1 | A | -0.169 | -0.009 | -0.060 | -0.091 | 0.096 | -0.151 |
| 672.8 | A | -0.656 | -0.829 | -0.710 | -0.122 | -0.012 | -0.071 |
| 706.7 | A | 0.131 | 0.082 | 0.245 | -0.052 | -0.128 | -0.368 |
| 724.2 | A | -0.103 | 0.090 | 0.118 | -0.149 | 0.218 | 0.246 |
| 797.8 | A | -0.041 | -0.027 | -0.105 | 0.152 | -0.006 | -0.123 |
| 899.0 | A | 0.764 | 0.687 | 0.587 | -0.080 | 0.014 | -0.008 |
| 1186.4 | A | -0.070 | 0.311 | 0.027 | -0.121 | -0.246 | 0.024 |
| 1224.0 | A | -0.303 | 0.205 | -0.240 | -0.005 | 0.211 | 0.046 |
| 1235.4 | A | -0.212 | 0.076 | 0.286 | -0.125 | -0.055 | 0.195 |

#### The lines of a powder

A powder sees only a tensor's mean a and its anisotropy γ, summed in squares over any partners. The activity, here for each primitive cell, is 45a² + 7γ², and the depolarisation ratio is 3γ²/(45a² + 4γ²), which is 0.75 unless the mode keeps the whole symmetry. For the strongest line, at 606 cm⁻¹ (A), a² = 4.9276 and γ² = 2.5814 Å⁴/amu, so 45a² + 7γ² = 239.81. A line's area is the activity times (ν₀ − ν)⁴ (n + 1)/ν, where ν₀ is the laser's 18,797 cm⁻¹ and n is the mode's occupation, here 0.058 at 300 K. These modes include polar ones. Light that is sent straight back makes a wave along its own path, whose field mixes those modes and moves some of their scattering to other frequencies. So the waves were found for 300 directions, and each one's scattering was shared among the modes that it is made of, with a weight of 1/(1 + (Δ/15 cm⁻¹)⁴) for its distance Δ from each. That usually lowers a polar line's activity, and mixing can raise it. The depolarisation ratios are those of the plain tensors. For this line the activity that is seen becomes 169.26. As the share of the light that is sent straight back, this line's is 27.1 × 10⁻⁹ per cm and steradian.

| cm⁻¹ | Symmetry | a² | γ² | Activity (Å⁴/amu) | Activity seen | Depolarisation | Area (strongest = 100) | Kinetic energy and motion |
| --- | --- | --- | --- | --- | --- | --- | --- | --- |
| 28.8 | A | 0.0002 | 0.0079 | 0.0648 | 0.0657 | 0.57 | 6.8 | F 39%, Pt 34%, Pb 20% |
| 32.7 | A | 0 | 0.0180 | 0.127 | 0.119 | 0.74 | 9.6 | F 40%, Pb 36% |
| 40.5 | A | 0.0005 | 0.0185 | 0.151 | 0.169 | 0.58 | 9.0 | F 47%, Pb 31% |
| 41.7 | A | 0 | 0.0213 | 0.151 | 0.246 | 0.73 | 12.5 | F 45%, Pb 29% |
| 43.7 | A | 0.0029 | 0.128 | 1.03 | 0.807 | 0.60 | 37.3 | Pb 46%, F 30%, Pt 19% |
| 45.3 | A | 0.0002 | 0.0100 | 0.0804 | 0.115 | 0.60 | 5.0 | F 57%, Pb 25% |
| 46.1 | A | 0.0005 | 0.0354 | 0.271 | 0.424 | 0.64 | 17.7 | F 51%, Pb 35% |
| 49.7 | A | 0 | 0.0440 | 0.308 | 0.298 | 0.75 | 10.8 | Pb 41%, F 41% |
| 53.8 | A | 0.0041 | 0.0218 | 0.336 | 0.307 | 0.24 | 9.6 | F 60%, Pb 21% |
| 56.3 | A | 0.0018 | 0.0517 | 0.444 | 0.434 | 0.54 | 12.4 | F 45%, Pb 34% |
| 57.9 | A | 0.0002 | 0.0340 | 0.248 | 0.252 | 0.70 | 6.8 | Pb 54%, F 33% |
| 59.7 | A | 0.0031 | 0.0031 | 0.160 | 0.143 | 0.06 | 3.7 | F 46%, Pb 33% |
| 62.3 | A | 0.0027 | 0.0222 | 0.275 | 0.199 | 0.32 | 4.7 | Pb 45%, F 42% |
| 63.6 | A | 0.0008 | 0.0763 | 0.570 | 0.473 | 0.67 | 10.8 | F 57%, Pb 26% |
| 66.1 | A | 0.0027 | 0.0038 | 0.146 | 0.213 | 0.08 | 4.5 | F 51%, Pb 28% |
| 68.2 | A | 0.0001 | 0.0524 | 0.370 | 0.309 | 0.74 | 6.2 | F 59%, Pb 25% |
| 69.6 | A | 0.0007 | 0.0079 | 0.0848 | 0.121 | 0.38 | 2.3 | F 61%, Pb 28% |
| 71.6 | A | 0.0001 | 0.0139 | 0.102 | 0.120 | 0.69 | 2.2 | F 54%, Pb 26% |
| 73.7 | A | 0.0019 | 0.0425 | 0.382 | 0.249 | 0.50 | 4.3 | F 55%, Pb 33% |
| 74.2 | A | 0.0011 | 0.0122 | 0.134 | 0.185 | 0.37 | 3.2 | F 59%, Pb 18% |
| 77.4 | A | 0 | 0.0592 | 0.414 | 0.312 | 0.75 | 4.9 | F 54%, Pb 33% |
| 79.4 | A | 0.0002 | 0.0419 | 0.304 | 0.360 | 0.71 | 5.4 | F 70% |
| 82.9 | A | 0 | 0.0370 | 0.260 | 0.238 | 0.74 | 3.3 | F 63%, Pb 16% |
| 84.9 | A | 0.0005 | 0.0481 | 0.358 | 0.367 | 0.67 | 4.9 | F 51%, Pb 27% |
| 87.4 | A | 0.0011 | 0.0289 | 0.254 | 0.297 | 0.52 | 3.8 | F 53%, Pb 31% |
| 89.1 | A | 0.0075 | 0.0605 | 0.762 | 0.710 | 0.31 | 8.7 | F 67%, Pb 16% |
| 91.1 | A | 0.0019 | 0.0612 | 0.513 | 0.693 | 0.56 | 8.1 | F 68% |
| 92.9 | A | 0.0040 | 0.0425 | 0.480 | 0.483 | 0.36 | 5.5 | F 66%, Pb 16% |
| 96.0 | A | 0.0016 | 0.0227 | 0.233 | 0.359 | 0.41 | 3.8 | F 74% |
| 96.8 | A | 0.0001 | 0.147 | 1.04 | 0.646 | 0.74 | 6.8 | F 54%, Pb 21% |
| 98.3 | A | 0.0041 | 0.0167 | 0.301 | 0.337 | 0.20 | 3.4 | F 49%, Pb 32% |
| 100.7 | A | 0.0002 | 0.0215 | 0.158 | 0.193 | 0.69 | 1.9 | F 69%, Pb 20% |
| 103.4 | A | 0 | 0.0390 | 0.273 | 0.383 | 0.75 | 3.6 | F 70% |
| 108.3 | A | 0.0011 | 0.129 | 0.957 | 0.925 | 0.68 | 7.9 | F 59%, Pb 15% |
| 110.4 | A | 0.0007 | 0.0184 | 0.162 | 0.217 | 0.52 | 1.8 | F 70%, Pb 21% |
| 111.1 | A | 0.0010 | 0.118 | 0.869 | 1.00 | 0.68 | 8.3 | F 57% |
| 112.8 | A | 0.0008 | 0.0490 | 0.380 | 0.372 | 0.63 | 3.0 | F 69% |
| 116.6 | A | 0.0033 | 0.159 | 1.26 | 1.10 | 0.61 | 8.3 | F 69% |
| 121.2 | A | 0.0018 | 0.0684 | 0.557 | 0.469 | 0.58 | 3.3 | F 73% |
| 123.0 | A | 0.0016 | 0.0514 | 0.432 | 0.513 | 0.55 | 3.5 | F 70%, Na 17% |
| 123.3 | A | 0.0040 | 0.0321 | 0.404 | 0.423 | 0.31 | 2.9 | F 77% |
| 127.4 | A | 0.0040 | 0.0460 | 0.502 | 0.815 | 0.38 | 5.3 | F 71% |
| 133.7 | A | 0.0055 | 0.155 | 1.33 | 1.13 | 0.53 | 6.7 | F 75% |
| 135.0 | A | 0.0002 | 0.0820 | 0.583 | 0.669 | 0.73 | 3.9 | F 79% |
| 138.6 | A | 0.0006 | 0.258 | 1.83 | 1.42 | 0.73 | 7.9 | F 81% |
| 141.6 | A | 0.0111 | 0.184 | 1.79 | 1.75 | 0.45 | 9.4 | F 77%, Na 17% |
| 146.5 | A | 0.0011 | 0.149 | 1.09 | 0.914 | 0.69 | 4.6 | F 79% |
| 150.8 | A | 0.0028 | 0.0626 | 0.566 | 0.630 | 0.50 | 3.0 | F 71%, Na 23% |
| 152.5 | A | 0.0115 | 0.0849 | 1.11 | 0.848 | 0.30 | 4.0 | F 55%, Na 27% |
| 155.9 | A | 0.0083 | 0.122 | 1.23 | 1.05 | 0.42 | 4.8 | F 50%, Na 43% |
| 159.1 | A | 0.0003 | 0.208 | 1.47 | 1.71 | 0.74 | 7.5 | Na 56%, F 40% |
| 162.9 | A | 0.0003 | 0.0242 | 0.180 | 0.224 | 0.67 | 0.9 | F 55%, Na 40% |
| 168.5 | A | 0.0009 | 0.103 | 0.758 | 0.781 | 0.68 | 3.1 | Na 54%, F 41% |
| 176.1 | A | 0.0035 | 0.0399 | 0.436 | 0.605 | 0.38 | 2.2 | Na 51%, F 43% |
| 180.7 | A | 0.0031 | 0.0657 | 0.599 | 0.618 | 0.49 | 2.2 | F 88% |
| 182.8 | A | 0.0036 | 0.416 | 3.08 | 2.68 | 0.68 | 9.3 | F 88% |
| 190.6 | A | 0.0048 | 0.156 | 1.31 | 1.34 | 0.56 | 4.3 | F 66%, Na 24% |
| 194.4 | A | 0.0087 | 0.192 | 1.73 | 1.67 | 0.50 | 5.2 | F 52%, Na 39% |
| 199.2 | A | 0 | 0.372 | 2.61 | 2.70 | 0.75 | 8.1 | F 76%, Na 22% |
| 201.1 | A | 0.0023 | 0.236 | 1.76 | 2.12 | 0.68 | 6.3 | F 75%, Na 22% |
| 201.8 | A | 0.0070 | 0.188 | 1.63 | 2.03 | 0.53 | 6.0 | Na 52%, F 45% |
| 209.1 | A | 0.0160 | 0.775 | 6.14 | 5.78 | 0.61 | 16.1 | F 89% |
| 211.9 | A | 0.0010 | 0.0945 | 0.707 | 0.833 | 0.67 | 2.3 | Na 48%, F 48% |
| 214.7 | A | 0 | 0.275 | 1.93 | 2.11 | 0.75 | 5.6 | F 65%, Na 32% |
| 218.8 | A | 0.0064 | 0.806 | 5.93 | 3.48 | 0.69 | 9.0 | F 78%, Na 17% |
| 222.2 | A | 0.0005 | 0.578 | 4.07 | 4.05 | 0.74 | 10.2 | F 65%, Na 32% |
| 223.6 | A | 0.0060 | 0.231 | 1.89 | 2.77 | 0.58 | 6.9 | F 75%, Na 24% |
| 228.1 | A | 0.0001 | 0.234 | 1.64 | 2.50 | 0.74 | 6.1 | F 80%, Na 18% |
| 229.8 | A | 0.0015 | 0.666 | 4.73 | 4.17 | 0.73 | 10.0 | F 91% |
| 233.4 | A | 0.0002 | 0.559 | 3.92 | 2.77 | 0.75 | 6.5 | F 93% |
| 233.8 | A | 0.0007 | 0.229 | 1.64 | 1.86 | 0.73 | 4.3 | F 82% |
| 236.3 | A | 0.0007 | 0.167 | 1.20 | 2.85 | 0.72 | 6.5 | F 76%, Na 22% |
| 236.6 | A | 0.0060 | 0.947 | 6.90 | 5.63 | 0.70 | 12.9 | F 90% |
| 240.9 | A | 0.0004 | 0.120 | 0.860 | 1.23 | 0.72 | 2.7 | F 85% |
| 243.2 | A | 0.0058 | 0.497 | 3.74 | 3.31 | 0.66 | 7.2 | F 84% |
| 247.5 | A | 0.0007 | 0.238 | 1.70 | 2.01 | 0.73 | 4.3 | F 87% |
| 250.0 | A | 0.0019 | 0.416 | 3.00 | 2.77 | 0.71 | 5.8 | F 90% |
| 254.0 | A | 0.0043 | 0.460 | 3.41 | 3.71 | 0.68 | 7.6 | F 88% |
| 256.0 | A | 0.0103 | 0.326 | 2.74 | 3.14 | 0.55 | 6.3 | F 80% |
| 256.4 | A | 0.0153 | 0.512 | 4.28 | 3.15 | 0.56 | 6.4 | F 92% |
| 259.9 | A | 0.0012 | 0.148 | 1.09 | 1.14 | 0.69 | 2.3 | F 81%, Na 15% |
| 266.4 | A | 0.0045 | 0.0938 | 0.857 | 0.939 | 0.49 | 1.8 | F 86% |
| 269.5 | A | 0.0244 | 0.408 | 3.96 | 3.79 | 0.45 | 7.1 | F 85% |
| 272.8 | A | 0.0066 | 0.369 | 2.88 | 2.63 | 0.63 | 4.8 | F 87% |
| 274.5 | A | 0.0072 | 0.139 | 1.30 | 1.91 | 0.47 | 3.5 | F 96% |
| 280.5 | A | 0.0048 | 0.229 | 1.82 | 1.79 | 0.61 | 3.1 | F 86% |
| 285.1 | A | 0.0237 | 0.520 | 4.71 | 4.64 | 0.50 | 7.9 | F 93% |
| 287.2 | A | 0.0001 | 0.327 | 2.30 | 3.18 | 0.75 | 5.4 | F 85% |
| 289.6 | A | 0.0201 | 0.642 | 5.40 | 5.24 | 0.55 | 8.7 | F 88% |
| 291.6 | A | 0.0189 | 0.756 | 6.14 | 5.57 | 0.59 | 9.2 | F 92% |
| 299.2 | A | 0.0330 | 0.872 | 7.59 | 7.78 | 0.53 | 12.4 | F 94% |
| 303.1 | A | 0.0092 | 0.968 | 7.19 | 7.10 | 0.68 | 11.1 | F 85% |
| 308.8 | A | 0.0003 | 1.26 | 8.82 | 7.42 | 0.75 | 11.2 | F 81% |
| 310.8 | A | 0.0154 | 0.746 | 5.92 | 5.44 | 0.61 | 8.2 | F 89% |
| 316.8 | A | 0.0056 | 0.153 | 1.33 | 1.44 | 0.53 | 2.1 | F 86% |
| 326.6 | A | 0.0022 | 0.266 | 1.96 | 2.21 | 0.69 | 3.1 | F 75% |
| 327.1 | A | 0.0003 | 0.471 | 3.31 | 3.56 | 0.75 | 4.9 | F 78% |
| 336.4 | A | 0.122 | 0.195 | 6.85 | 5.76 | 0.09 | 7.7 | F 79% |
| 344.5 | A | 0.0033 | 0.472 | 3.45 | 3.33 | 0.70 | 4.3 | F 77%, Mn 17% |
| 352.7 | A | 0.0071 | 1.09 | 7.95 | 8.48 | 0.70 | 10.5 | F 85% |
| 376.0 | A | 0.0168 | 0.195 | 2.12 | 2.09 | 0.38 | 2.4 | F 87% |
| 388.1 | A | 0.0039 | 0.208 | 1.63 | 1.92 | 0.62 | 2.1 | F 95% |
| 388.5 | A | 0.0051 | 0.364 | 2.77 | 2.29 | 0.65 | 2.5 | F 93% |
| 389.5 | A | 0.0001 | 0.140 | 0.983 | 1.26 | 0.74 | 1.4 | F 97% |
| 395.1 | A | 0.0037 | 0.242 | 1.86 | 1.74 | 0.64 | 1.8 | F 99% |
| 399.4 | A | 0.0050 | 0.269 | 2.11 | 2.10 | 0.62 | 2.2 | F 93% |
| 412.8 | A | 0.0026 | 1.05 | 7.44 | 8.19 | 0.73 | 8.1 | F 89%; stretches Se–F |
| 425.3 | A | 0.0001 | 0.353 | 2.48 | 1.87 | 0.75 | 1.8 | F 96%; bends CF₄ groups |
| 433.0 | A | 0.0046 | 0.257 | 2.00 | 2.46 | 0.62 | 2.3 | F 82%; stretches Se–F |
| 437.3 | A | 0.0019 | 0.216 | 1.60 | 2.11 | 0.68 | 1.9 | F 98%; bends CF₄ groups |
| 460.1 | A | 0.391 | 1.37 | 27.2 | 19.9 | 0.18 | 17.0 | F 84%; stretches Se–F |
| 466.5 | A | 0.0189 | 0.133 | 1.78 | 5.75 | 0.29 | 4.8 | F 78%, Si 19% |
| 473.8 | A | 0 | 0.0880 | 0.616 | 2.04 | 0.75 | 1.7 | F 80%, Si 17% |
| 490.1 | A | 0.0079 | 0.283 | 2.34 | 2.42 | 0.57 | 1.9 | F 97% |
| 501.1 | A | 0 | 0.667 | 4.67 | 5.48 | 0.75 | 4.2 | F 92% |
| 503.5 | A | 0.0148 | 0.450 | 3.82 | 3.19 | 0.55 | 2.4 | F 84% |
| 507.6 | A | 0.0586 | 1.97 | 16.4 | 16.3 | 0.56 | 12.2 | F 98% |
| 513.3 | A | 0.0352 | 2.60 | 19.8 | 20.1 | 0.65 | 14.8 | F 96% |
| 534.6 | A | 0.202 | 1.50 | 19.6 | 18.4 | 0.30 | 12.8 | F 86%; stretches Se–F |
| 547.1 | A | 0.329 | 2.96 | 35.6 | 32.9 | 0.33 | 22.2 | F 88% |
| 554.4 | A | 0.0133 | 0.149 | 1.65 | 4.94 | 0.37 | 3.3 | F 81%, Pt 18% |
| 568.5 | A | 0.186 | 4.95 | 43.1 | 56.9 | 0.53 | 36.6 | F 91% |
| 569.6 | A | 2.18 | 0.917 | 104 | 87.2 | 0.03 | 55.9 | F 93% |
| 573.1 | A | 0.792 | 2.71 | 54.6 | 53.2 | 0.17 | 33.8 | F 86% |
| 577.9 | A | 0.154 | 2.70 | 25.8 | 31.9 | 0.46 | 20.1 | F 91% |
| 578.2 | A | 0.172 | 5.41 | 45.6 | 52.9 | 0.55 | 33.2 | F 88% |
| 583.7 | A | 0.994 | 8.00 | 101 | 86.7 | 0.31 | 53.8 | F 91% |
| 587.9 | A | 0.722 | 7.87 | 87.6 | 92.4 | 0.37 | 56.8 | F 93% |
| 591.7 | A | 0.619 | 2.55 | 45.7 | 56.8 | 0.20 | 34.6 | F 90% |
| 596.2 | A | 0.916 | 3.09 | 62.8 | 46.3 | 0.17 | 28.0 | F 91% |
| 606.1 | A | 0.0128 | 2.66 | 19.2 | 63.8 | 0.71 | 37.7 | F 79%, Mn 18% |
| 606.2 | A | 4.93 | 2.58 | 240 | 169 | 0.03 | 100.0 | F 86% |
| 611.0 | A | 0.0056 | 0.167 | 1.42 | 17.6 | 0.55 | 10.3 | F 93%; bends CF₄ groups |
| 612.3 | A | 2.02 | 0.702 | 95.9 | 84.1 | 0.02 | 49.0 | F 88% |
| 619.0 | A | 0.0304 | 0.246 | 3.09 | 4.27 | 0.31 | 2.5 | F 92%; bends CF₄ groups |
| 625.0 | A | 0.0059 | 0.189 | 1.59 | 1.66 | 0.55 | 0.9 | F 93%; bends CF₄ groups |
| 635.3 | A | 0.197 | 0.779 | 14.3 | 13.5 | 0.19 | 7.5 | F 59%, Mn 39% |
| 651.4 | A | 1.45 | 1.17 | 73.4 | 53.8 | 0.05 | 28.9 | F 73%, Mn 15%; stretches Se–F |
| 668.1 | A | 0.0063 | 0.141 | 1.27 | 8.19 | 0.50 | 4.3 | F 73%, Mn 19% |
| 672.8 | A | 0.536 | 0.0837 | 24.7 | 19.8 | 0.01 | 10.2 | F 95%; stretches Si–F |
| 706.7 | A | 0.0233 | 0.484 | 4.44 | 3.82 | 0.49 | 1.9 | Si 57%, F 42%; stretches Si–F |
| 724.2 | A | 0.0012 | 0.433 | 3.09 | 2.64 | 0.73 | 1.2 | Si 57%, F 41%; stretches Si–F |
| 797.8 | A | 0.0033 | 0.120 | 0.989 | 0.932 | 0.57 | 0.4 | Si 56%, F 44%; stretches Si–F |
| 899.0 | A | 0.462 | 0.0435 | 21.1 | 21.1 | 0.01 | 7.6 | F 100%; stretches C–F symmetrically |
| 1186.4 | A | 0.0080 | 0.345 | 2.77 | 2.69 | 0.60 | 0.7 | C 79%, F 21%; stretches C–F out of phase |
| 1224.0 | A | 0.0127 | 0.370 | 3.16 | 3.18 | 0.54 | 0.8 | C 79%, F 21%; stretches C–F out of phase |
| 1235.4 | A | 0.0025 | 0.358 | 2.62 | 2.41 | 0.70 | 0.6 | C 79%, F 21%; stretches C–F out of phase |

The Raman tensors are static ones, which hold for a laser well below the crystal's electronic transitions. On its k-mesh, r²SCAN+rVV10+U gives a gap of 2.24 eV and a smallest direct gap of 2.25 eV. The HSE06 run for the field gives a gap of 3.57 eV on its own mesh. The laser's 2.33 eV lies within the range of these gaps, so the light may be absorbed, and the scattering may be resonant or nearly so.

These gaps are only a guide to where absorption starts, since semilocal functionals tend to make gaps too small, a k-mesh can miss the band edges, and excitons are left out. The modes' frequencies and symmetries don't depend on the laser, but the strengths are those of scattering far from resonance, and a spectrum measured with this laser may have different ones.

A band gap doesn't give the energies of any transitions within the d shell of Mn and the d shell of Pt, which can lie below it. One near the laser's energy could change the lines' strengths.

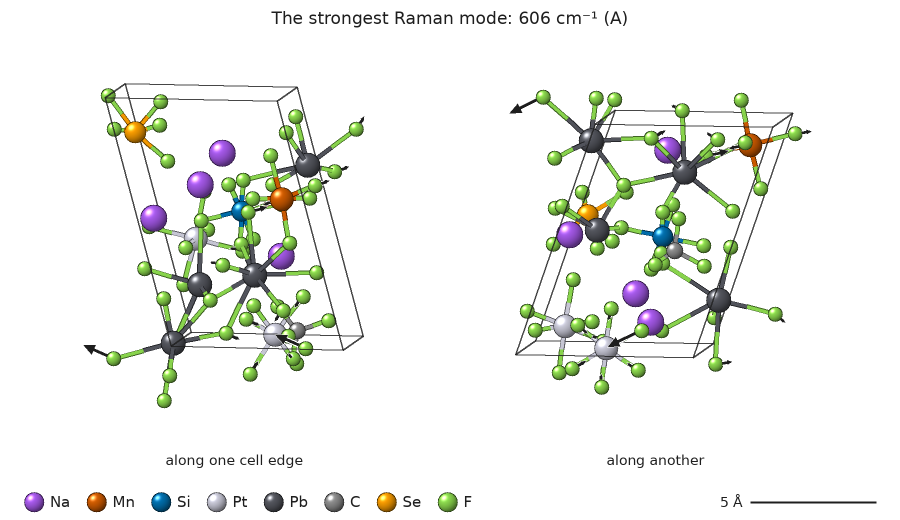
The strongest Raman mode of ordering F3-1 (P1), at 606 cm⁻¹ (A). Its kinetic energy and motion: F 86%. The arrows give the atoms' displacements, much enlarged and seen along two edges of the cell. Those under 15% of the largest are left out.

With each line a Lorentzian of 6 cm⁻¹, an assumed width, the spectrum's peaks are as follows, in % of the tallest.

| cm⁻¹ | Height |
| --- | --- |
| 33 | 12.5 |
| 44 | 44.9 |
| 56 | 23.0 |
| 63 | 18.9 |
| 74 | 12.8 |
| 78 | 12.3 |
| 90 | 17.5 |
| 96 | 14.8 |
| 110 | 14.3 |
| 116 | 11.2 |
| 122 | 10.1 |
| 135 | 11.2 |
| 140 | 12.3 |
| 152 | 8.4 |
| 158 | 8.8 |
| 168 | 4.3 |
| 182 | 9.1 |
| 201 | 14.9 |
| 209 | 15.5 |
| 222 | 17.3 |
| 230 | 17.7 |
| 236 | 20.9 |
| 256 | 15.0 |
| 270 | 9.3 |
| 272 | 9.3 |
| 290 | 15.4 |
| 300 | 14.0 |
| 302 | 13.8 |
| 309 | 14.2 |
| 327 | 6.7 |
| 336 | 6.5 |
| 344 | 4.7 |
| 353 | 7.6 |
| 376 | 2.2 |
| 389 | 4.4 |
| 395 | 2.8 |
| 399 | 2.7 |
| 413 | 5.7 |
| 425 | 2.1 |
| 434 | 2.6 |
| 436 | 2.4 |
| 460 | 11.8 |
| 490 | 2.5 |
| 508 | 11.7 |
| 513 | 12.4 |
| 535 | 10.6 |
| 547 | 17.6 |
| 554 | 9.1 |
| 570 | 72.8 |
| 578 | 59.0 |
| 584 | 63.9 |
| 588 | 66.1 |
| 606 | 100.0 |
| 635 | 7.9 |
| 652 | 19.7 |
| 672 | 8.2 |
| 707 | 1.6 |
| 724 | 1.1 |
| 798 | 0.4 |
| 899 | 4.8 |
| 1186 | 0.4 |
| 1224 | 0.5 |
| 1236 | 0.4 |

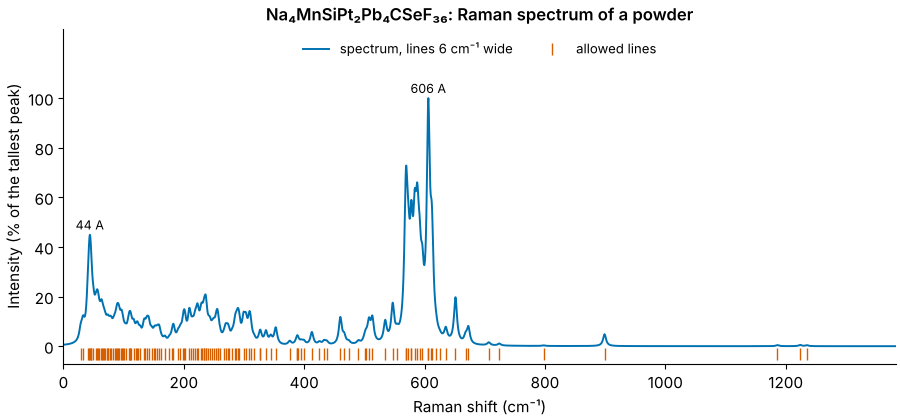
The Stokes Raman spectrum of a powder of ordering F3-1 (P1), for a laser at 532 nm and 300 K, with resonance left out, with an assumed width of 6 cm⁻¹. The ticks mark every real line that symmetry allows.

#### Error bars

Strong modes were repeated from a mesh of 3×3×2, which returned:

| cm⁻¹ | Symmetry | Q | At +Q | At −Q |
| --- | --- | --- | --- | --- |
| 606.2 | A | 0.1826 | 2.387367 2.417261 2.487674 -0.007420 -0.017539 0.035098 | 2.408787 2.426434 2.502013 -0.006846 -0.017386 0.037120 |
| 606.1 | A | 0.2951 | 2.402442 2.420624 2.490809 -0.004653 -0.018527 0.036658 | 2.394016 2.423419 2.499401 -0.009672 -0.016419 0.035302 |

For the mode at 606 cm⁻¹ (A), the tensor above, which is averaged over the symmetry, has a summed square of 16.5 Å⁴/amu. Times (8πQ/V)², with V = 696.27 Å³, that is 0.0007166 for the change in ε∞. The repeat gives 0.0007575, which differs by 6%, rounded up. For the mode at 606 cm⁻¹ (A), the tensor above, which is averaged over the symmetry, has a summed square of 1.809 Å⁴/amu. Times (8πQ/V)², with V = 696.27 Å³, that is 0.0002052 for the change in ε∞. The repeat gives 0.0002156, which differs by 6%, rounded up. The areas are uncertain by about as much.

The error bars are numerical, and rounded up. They leave out the functional's own error, which is usually the larger, and all effects of temperature.

### Ordering F3-5 (P1)

#### The Raman tensors

A vibration scatters light if it changes the polarisability. The modes are from r²SCAN+rVV10 with a Hubbard U of 5.5 eV on Mn and 3.33 eV on Pt. Each allowed mode was frozen in, by 0.03 Å for the atom that moves most and in both senses, and ε∞ was calculated for both in HSE06, in our DFT code, on a mesh of 2×2×2 k-points. The slope of the polarisability is V/4π times that of ε∞, and was averaged over the symmetry. This took the place of third-order perturbation theory, which was used only without spin.

The log of the vibrations tells of the spins and the U.

Our DFT code returned these values of ε∞, as xx, yy, zz, yz, xz and xy, with the normal coordinate Q in Å √amu:

| cm⁻¹ | Symmetry | Q | At +Q | At −Q |
| --- | --- | --- | --- | --- |
| 28.6 | A | 0.5210 | 2.390518 2.408332 2.498474 -0.007830 -0.023369 0.037532 | 2.390529 2.408155 2.499693 -0.008520 -0.022538 0.036720 |
| 32.3 | A | 0.7752 | 2.390181 2.407962 2.499431 -0.007846 -0.023637 0.037565 | 2.390963 2.408560 2.498772 -0.008524 -0.022243 0.036659 |
| 39.6 | A | 0.5973 | 2.390527 2.408937 2.498824 -0.008020 -0.022647 0.037540 | 2.390509 2.407559 2.499374 -0.008332 -0.023260 0.036728 |
| 40.8 | A | 0.5739 | 2.390911 2.407708 2.499178 -0.008182 -0.023219 0.036527 | 2.390135 2.408812 2.499047 -0.008181 -0.022668 0.037727 |
| 43.1 | A | 0.4380 | 2.390780 2.406177 2.499890 -0.008346 -0.023101 0.036541 | 2.390259 2.410311 2.498311 -0.008005 -0.022810 0.037704 |
| 45.9 | A | 0.2937 | 2.390388 2.408137 2.499061 -0.008326 -0.023025 0.037291 | 2.390648 2.408308 2.499128 -0.008016 -0.022884 0.036955 |
| 48.5 | A | 0.3364 | 2.390108 2.407049 2.499642 -0.008414 -0.022804 0.036967 | 2.390940 2.409419 2.498556 -0.007929 -0.023101 0.037283 |
| 49.9 | A | 0.7062 | 2.390057 2.408508 2.499758 -0.007373 -0.022563 0.037371 | 2.391103 2.408085 2.498504 -0.008943 -0.023347 0.036878 |
| 52.1 | A | 0.5578 | 2.391461 2.407483 2.499313 -0.007294 -0.022629 0.037541 | 2.389633 2.409061 2.498953 -0.009065 -0.023302 0.036683 |
| 55.1 | A | 0.5448 | 2.389673 2.408460 2.499347 -0.008077 -0.022911 0.036798 | 2.391376 2.408012 2.498917 -0.008283 -0.023000 0.037465 |
| 57.2 | A | 0.4194 | 2.390551 2.407435 2.498342 -0.008264 -0.023205 0.037004 | 2.390566 2.409071 2.499952 -0.008107 -0.022685 0.037250 |
| 59.3 | A | 0.5553 | 2.390578 2.408635 2.499698 -0.008367 -0.022843 0.036992 | 2.390516 2.407923 2.498593 -0.007979 -0.023077 0.037282 |
| 62.1 | A | 0.5146 | 2.390871 2.407771 2.499537 -0.007935 -0.023147 0.036977 | 2.390179 2.408728 2.498650 -0.008404 -0.022767 0.037266 |
| 64.6 | A | 0.4725 | 2.390362 2.409292 2.499061 -0.007261 -0.022360 0.038095 | 2.390727 2.407225 2.499218 -0.009104 -0.023535 0.036177 |
| 66.0 | A | 0.3001 | 2.390569 2.408566 2.499680 -0.008338 -0.022815 0.037127 | 2.390474 2.407873 2.498520 -0.008003 -0.023102 0.037121 |
| 67.4 | A | 0.5277 | 2.390540 2.408924 2.498878 -0.008286 -0.023816 0.037563 | 2.390623 2.407677 2.499457 -0.008062 -0.022093 0.036683 |
| 71.1 | A | 0.5310 | 2.390146 2.407724 2.497824 -0.008315 -0.022819 0.037271 | 2.391002 2.408832 2.500489 -0.008025 -0.023104 0.036997 |
| 71.5 | A | 0.3712 | 2.390684 2.409153 2.498728 -0.008010 -0.023329 0.037506 | 2.390397 2.407350 2.499503 -0.008336 -0.022579 0.036739 |
| 73.4 | A | 0.4894 | 2.390539 2.407492 2.499677 -0.008615 -0.022162 0.037048 | 2.390522 2.408991 2.498526 -0.007730 -0.023754 0.037196 |
| 76.5 | A | 0.5266 | 2.389928 2.408143 2.499336 -0.007850 -0.022546 0.036889 | 2.391139 2.408363 2.498849 -0.008499 -0.023347 0.037363 |
| 77.0 | A | 0.6143 | 2.389551 2.409409 2.498075 -0.007599 -0.023196 0.037346 | 2.391679 2.407174 2.500273 -0.008723 -0.022677 0.036909 |
| 79.7 | A | 0.4143 | 2.390413 2.407836 2.499892 -0.008513 -0.022826 0.037051 | 2.390715 2.408671 2.498380 -0.007846 -0.023077 0.037209 |
| 83.3 | A | 0.6297 | 2.391007 2.409423 2.498233 -0.007732 -0.022839 0.036900 | 2.390119 2.407136 2.500079 -0.008603 -0.023076 0.037374 |
| 85.5 | A | 0.4510 | 2.390357 2.406758 2.499568 -0.008002 -0.022733 0.037080 | 2.390791 2.409830 2.498742 -0.008334 -0.023194 0.037143 |
| 87.2 | A | 0.5171 | 2.390399 2.407573 2.498715 -0.008446 -0.022247 0.037451 | 2.390652 2.408918 2.499477 -0.007854 -0.023664 0.036781 |
| 87.8 | A | 0.6076 | 2.390117 2.410090 2.500627 -0.006763 -0.023543 0.036575 | 2.390971 2.406390 2.497618 -0.009580 -0.022359 0.037646 |
| 88.9 | A | 0.5599 | 2.390724 2.406890 2.497626 -0.008338 -0.023553 0.037023 | 2.390326 2.409597 2.500639 -0.007993 -0.022377 0.037211 |
| 93.5 | A | 0.3516 | 2.390053 2.408470 2.499685 -0.008259 -0.023111 0.037188 | 2.391025 2.408013 2.498535 -0.008085 -0.022796 0.037052 |
| 95.2 | A | 0.3791 | 2.390042 2.409298 2.497604 -0.007905 -0.022787 0.036951 | 2.391130 2.407264 2.500737 -0.008432 -0.023119 0.037278 |
| 96.5 | A | 0.7276 | 2.390434 2.409646 2.498434 -0.008058 -0.021840 0.037216 | 2.390614 2.406875 2.499925 -0.008286 -0.023999 0.037008 |
| 99.4 | A | 0.3519 | 2.391421 2.407612 2.500494 -0.008497 -0.023182 0.037236 | 2.389647 2.408860 2.497733 -0.007836 -0.022751 0.037008 |
| 100.2 | A | 0.2801 | 2.390147 2.408315 2.499189 -0.007990 -0.022958 0.037228 | 2.390934 2.408138 2.499041 -0.008359 -0.022950 0.037011 |
| 102.4 | A | 0.5441 | 2.391681 2.408164 2.497775 -0.008402 -0.022674 0.035854 | 2.389414 2.408375 2.500546 -0.007957 -0.023182 0.038404 |
| 105.2 | A | 0.4081 | 2.390744 2.409176 2.499561 -0.007465 -0.022212 0.037613 | 2.390341 2.407316 2.498721 -0.008877 -0.023691 0.036634 |
| 111.2 | A | 0.3814 | 2.390536 2.408302 2.499456 -0.008197 -0.023175 0.036967 | 2.390567 2.408200 2.498814 -0.008127 -0.022742 0.037271 |
| 113.1 | A | 0.3478 | 2.390661 2.408533 2.499565 -0.008031 -0.022538 0.037359 | 2.390503 2.408014 2.498745 -0.008351 -0.023369 0.036885 |
| 114.8 | A | 0.3532 | 2.390731 2.408305 2.498181 -0.008224 -0.022809 0.037013 | 2.390354 2.408170 2.500028 -0.008121 -0.023104 0.037224 |
| 116.0 | A | 0.4977 | 2.390865 2.408632 2.498611 -0.008359 -0.023419 0.036514 | 2.390324 2.407980 2.499759 -0.007967 -0.022449 0.037689 |
| 121.0 | A | 0.3016 | 2.390450 2.408800 2.499925 -0.007752 -0.023115 0.037317 | 2.390627 2.407683 2.498311 -0.008577 -0.022808 0.036931 |
| 124.9 | A | 0.3372 | 2.389283 2.409057 2.499407 -0.008045 -0.022824 0.036993 | 2.391844 2.407516 2.498878 -0.008324 -0.023095 0.037270 |
| 126.3 | A | 0.4066 | 2.389619 2.407941 2.499307 -0.008013 -0.023619 0.037270 | 2.391580 2.408637 2.499076 -0.008346 -0.022334 0.036973 |
| 132.9 | A | 0.3480 | 2.390464 2.407660 2.499035 -0.008259 -0.022693 0.038137 | 2.390708 2.408853 2.499265 -0.008080 -0.023236 0.036104 |
| 133.7 | A | 0.4108 | 2.390862 2.409137 2.498788 -0.009280 -0.022683 0.037655 | 2.390341 2.407409 2.499594 -0.007025 -0.023253 0.036597 |
| 136.9 | A | 0.4796 | 2.392124 2.408072 2.496894 -0.008298 -0.021366 0.036612 | 2.389164 2.408474 2.501686 -0.008026 -0.024594 0.037677 |
| 141.1 | A | 0.2520 | 2.391748 2.407935 2.498819 -0.008290 -0.023227 0.036684 | 2.389356 2.408538 2.499436 -0.008041 -0.022691 0.037555 |
| 142.2 | A | 0.3778 | 2.390563 2.408801 2.500990 -0.008146 -0.023262 0.036576 | 2.390652 2.407773 2.497385 -0.008180 -0.022655 0.037702 |
| 146.5 | A | 0.2992 | 2.389654 2.408309 2.499360 -0.008449 -0.022409 0.037039 | 2.391515 2.408153 2.498970 -0.007908 -0.023503 0.037228 |
| 151.7 | A | 0.1993 | 2.390197 2.408439 2.498492 -0.007926 -0.022593 0.036983 | 2.390834 2.408001 2.499710 -0.008410 -0.023322 0.037269 |
| 153.6 | A | 0.3759 | 2.388870 2.408171 2.499252 -0.007733 -0.023562 0.036213 | 2.392328 2.408354 2.499114 -0.008573 -0.022396 0.038024 |
| 157.5 | A | 0.2183 | 2.390374 2.409092 2.499650 -0.008219 -0.023083 0.037260 | 2.390650 2.407359 2.498577 -0.008121 -0.022830 0.036994 |
| 160.4 | A | 0.2717 | 2.390798 2.407947 2.498046 -0.007466 -0.022460 0.037220 | 2.390259 2.408532 2.500185 -0.008867 -0.023459 0.037024 |
| 166.2 | A | 0.2289 | 2.390252 2.406945 2.500644 -0.008406 -0.023050 0.037636 | 2.390788 2.409493 2.497581 -0.007925 -0.022875 0.036601 |
| 174.1 | A | 0.2481 | 2.390823 2.407478 2.499603 -0.008315 -0.023111 0.036904 | 2.390221 2.408968 2.498653 -0.008015 -0.022815 0.037331 |
| 178.3 | A | 0.2527 | 2.390879 2.408558 2.499479 -0.008593 -0.022934 0.036998 | 2.390170 2.407887 2.498724 -0.007741 -0.022992 0.037261 |
| 182.2 | A | 0.2681 | 2.389627 2.408433 2.499904 -0.007440 -0.023015 0.037560 | 2.391423 2.408091 2.498303 -0.008909 -0.022919 0.036714 |
| 185.5 | A | 0.3208 | 2.390217 2.408123 2.497816 -0.008683 -0.023494 0.037712 | 2.390961 2.408398 2.500485 -0.007689 -0.022396 0.036559 |
| 188.5 | A | 0.3020 | 2.390444 2.407473 2.500118 -0.008588 -0.023565 0.037847 | 2.390689 2.409084 2.498181 -0.007781 -0.022340 0.036399 |
| 193.4 | A | 0.3162 | 2.389930 2.409867 2.499417 -0.008008 -0.023949 0.038370 | 2.391237 2.406682 2.498906 -0.008370 -0.021927 0.035903 |
| 201.1 | A | 0.2031 | 2.390989 2.408357 2.499918 -0.008152 -0.022935 0.036582 | 2.390046 2.408081 2.498293 -0.008197 -0.022984 0.037667 |
| 203.6 | A | 0.3392 | 2.389182 2.407581 2.501060 -0.007479 -0.024477 0.036738 | 2.392040 2.409010 2.497337 -0.008873 -0.021434 0.037524 |
| 207.1 | A | 0.3030 | 2.389868 2.410140 2.499945 -0.006476 -0.023380 0.037744 | 2.391142 2.406388 2.498352 -0.009845 -0.022552 0.036511 |
| 208.9 | A | 0.3371 | 2.390879 2.408207 2.497850 -0.007651 -0.023615 0.037985 | 2.390302 2.408326 2.500532 -0.008726 -0.022302 0.036244 |
| 214.5 | A | 0.3327 | 2.389963 2.408893 2.499647 -0.007494 -0.022152 0.036116 | 2.391163 2.407672 2.498695 -0.008857 -0.023766 0.038138 |
| 215.1 | A | 0.3128 | 2.391305 2.408385 2.498095 -0.007909 -0.022764 0.037546 | 2.389673 2.408071 2.500154 -0.008417 -0.023163 0.036720 |
| 217.8 | A | 0.3748 | 2.389945 2.408753 2.501326 -0.008116 -0.023188 0.036812 | 2.391169 2.407764 2.497059 -0.008218 -0.022743 0.037432 |
| 223.5 | A | 0.4130 | 2.392185 2.408824 2.497436 -0.009467 -0.022682 0.034904 | 2.389001 2.407868 2.501084 -0.006898 -0.023304 0.039342 |
| 225.6 | A | 0.4274 | 2.391249 2.410033 2.498832 -0.007952 -0.021386 0.036616 | 2.389946 2.406592 2.499662 -0.008410 -0.024592 0.037656 |
| 228.9 | A | 0.4342 | 2.390561 2.408563 2.500287 -0.010417 -0.023602 0.037236 | 2.390747 2.408185 2.498329 -0.005958 -0.022305 0.037057 |
| 230.5 | A | 0.3697 | 2.389163 2.408789 2.499447 -0.006984 -0.021762 0.037031 | 2.391787 2.407696 2.498936 -0.009349 -0.024199 0.037235 |
| 233.4 | A | 0.3474 | 2.393465 2.405849 2.497429 -0.008853 -0.022077 0.037026 | 2.387707 2.410705 2.501105 -0.007487 -0.023919 0.037209 |
| 234.2 | A | 0.3661 | 2.389399 2.405780 2.501759 -0.009018 -0.022160 0.036216 | 2.391804 2.410887 2.496734 -0.007317 -0.023721 0.038040 |
| 235.9 | A | 0.4473 | 2.388618 2.410546 2.499890 -0.004623 -0.020622 0.037010 | 2.392848 2.406264 2.498864 -0.011716 -0.025297 0.037289 |
| 238.4 | A | 0.3069 | 2.390529 2.407271 2.500796 -0.009162 -0.024687 0.037306 | 2.390639 2.409308 2.497629 -0.007177 -0.021272 0.036913 |
| 239.3 | A | 0.3889 | 2.388392 2.407005 2.502638 -0.008401 -0.024260 0.038554 | 2.392767 2.409608 2.495791 -0.007942 -0.021665 0.035698 |
| 245.0 | A | 0.4214 | 2.389646 2.409617 2.499201 -0.008191 -0.022774 0.038322 | 2.391599 2.407089 2.499393 -0.008147 -0.023181 0.035930 |
| 247.3 | A | 0.3248 | 2.389196 2.409187 2.498925 -0.008712 -0.021998 0.037296 | 2.391952 2.407456 2.499441 -0.007626 -0.023934 0.036967 |
| 252.5 | A | 0.3571 | 2.393488 2.408531 2.496628 -0.009621 -0.024109 0.037691 | 2.387811 2.408076 2.501842 -0.006710 -0.021844 0.036578 |
| 255.9 | A | 0.3282 | 2.390110 2.409304 2.501206 -0.008097 -0.023764 0.037855 | 2.391072 2.407309 2.497340 -0.008245 -0.022134 0.036365 |
| 257.9 | A | 0.2538 | 2.392526 2.408231 2.499966 -0.008035 -0.024240 0.036205 | 2.388625 2.408266 2.498367 -0.008256 -0.021666 0.038055 |
| 260.2 | A | 0.3422 | 2.391736 2.406872 2.501074 -0.008500 -0.023402 0.036841 | 2.389441 2.409675 2.497294 -0.007798 -0.022500 0.037397 |
| 264.7 | A | 0.2875 | 2.391132 2.408602 2.499639 -0.007662 -0.022544 0.037288 | 2.390159 2.407980 2.498769 -0.008651 -0.023345 0.036989 |
| 269.5 | A | 0.3011 | 2.390104 2.407676 2.499635 -0.008770 -0.022612 0.036664 | 2.391103 2.408911 2.498964 -0.007565 -0.023261 0.037572 |
| 270.5 | A | 0.2699 | 2.392708 2.407303 2.499265 -0.009136 -0.022953 0.035982 | 2.388633 2.409296 2.499203 -0.007157 -0.023020 0.038268 |
| 273.9 | A | 0.3051 | 2.389484 2.408705 2.499065 -0.007584 -0.022756 0.037682 | 2.391633 2.407861 2.499281 -0.008750 -0.023194 0.036561 |
| 276.6 | A | 0.3157 | 2.389805 2.408531 2.499261 -0.007086 -0.021587 0.035401 | 2.391362 2.408104 2.499231 -0.009269 -0.024358 0.038845 |
| 283.5 | A | 0.4226 | 2.391415 2.409667 2.497290 -0.009594 -0.024968 0.036474 | 2.389866 2.407106 2.501268 -0.006757 -0.020973 0.037783 |
| 284.0 | A | 0.3732 | 2.390961 2.407023 2.499577 -0.007306 -0.025569 0.038311 | 2.390274 2.409679 2.499084 -0.009102 -0.020350 0.035922 |
| 285.4 | A | 0.2444 | 2.390706 2.408944 2.500946 -0.007838 -0.021992 0.037469 | 2.390422 2.407631 2.497399 -0.008520 -0.023935 0.036746 |
| 288.0 | A | 0.4764 | 2.390402 2.411210 2.498074 -0.006487 -0.025816 0.037277 | 2.390927 2.405702 2.500717 -0.009873 -0.020132 0.036971 |
| 290.4 | A | 0.3653 | 2.391615 2.405788 2.500279 -0.009996 -0.024194 0.037609 | 2.389580 2.410953 2.498509 -0.006385 -0.021811 0.036656 |
| 292.8 | A | 0.4066 | 2.391360 2.407824 2.502170 -0.007984 -0.021434 0.039393 | 2.390080 2.408993 2.496656 -0.008400 -0.024496 0.034826 |
| 296.9 | A | 0.3689 | 2.387862 2.410494 2.500139 -0.012186 -0.022802 0.039121 | 2.393245 2.406234 2.498474 -0.004254 -0.023166 0.035149 |
| 303.5 | A | 0.3940 | 2.391957 2.409003 2.500241 -0.008858 -0.021174 0.035844 | 2.389388 2.407832 2.498556 -0.007519 -0.024776 0.038468 |
| 309.7 | A | 0.4290 | 2.389343 2.409586 2.501570 -0.010528 -0.022321 0.036865 | 2.392209 2.407292 2.497320 -0.005838 -0.023608 0.037374 |
| 316.1 | A | 0.2874 | 2.390156 2.408422 2.500631 -0.007929 -0.023694 0.036968 | 2.391210 2.408242 2.497933 -0.008377 -0.022287 0.037291 |
| 323.0 | A | 0.3896 | 2.390367 2.409154 2.497840 -0.008291 -0.022803 0.037761 | 2.390933 2.407585 2.500958 -0.008090 -0.023125 0.036528 |
| 327.1 | A | 0.4093 | 2.392642 2.411155 2.498332 -0.008381 -0.022413 0.039026 | 2.388791 2.405864 2.500525 -0.008048 -0.023530 0.035292 |
| 334.8 | A | 0.3845 | 2.392481 2.409544 2.501668 -0.009518 -0.023933 0.036480 | 2.388954 2.407526 2.497115 -0.006876 -0.021996 0.037795 |
| 343.9 | A | 0.3093 | 2.390796 2.407344 2.501392 -0.008536 -0.021560 0.038591 | 2.390566 2.409440 2.497213 -0.007913 -0.024296 0.035592 |
| 349.5 | A | 0.2750 | 2.390672 2.407039 2.495806 -0.006647 -0.022813 0.038992 | 2.390658 2.409692 2.502912 -0.009841 -0.023054 0.035170 |
| 373.0 | A | 0.1981 | 2.390952 2.409664 2.498465 -0.008301 -0.023337 0.037475 | 2.390062 2.406744 2.499714 -0.008104 -0.022685 0.036709 |
| 385.8 | A | 0.1861 | 2.391001 2.409028 2.498144 -0.008297 -0.023337 0.037072 | 2.390071 2.407538 2.500209 -0.008054 -0.022566 0.037172 |
| 387.7 | A | 0.2881 | 2.390118 2.406664 2.499548 -0.008397 -0.023769 0.035624 | 2.391044 2.409998 2.498885 -0.007908 -0.022184 0.038597 |
| 391.1 | A | 0.2617 | 2.391087 2.408350 2.499237 -0.008224 -0.022744 0.036720 | 2.390049 2.408233 2.499079 -0.008097 -0.023182 0.037537 |
| 393.7 | A | 0.2459 | 2.391440 2.408111 2.499063 -0.008098 -0.023660 0.038179 | 2.389695 2.408482 2.499303 -0.008251 -0.022296 0.036055 |
| 397.4 | A | 0.3173 | 2.391380 2.409440 2.499014 -0.007261 -0.022749 0.037940 | 2.389778 2.407074 2.499351 -0.009004 -0.023204 0.036287 |
| 410.9 | A | 0.3235 | 2.390116 2.409405 2.499230 -0.009251 -0.021669 0.035126 | 2.391165 2.407238 2.499308 -0.007073 -0.024262 0.039081 |
| 424.4 | A | 0.3718 | 2.392324 2.409002 2.496924 -0.008581 -0.023037 0.038134 | 2.389032 2.407681 2.501542 -0.007672 -0.023011 0.036172 |
| 429.1 | A | 0.3516 | 2.391030 2.406691 2.500140 -0.007897 -0.023537 0.037418 | 2.390284 2.409960 2.498290 -0.008367 -0.022472 0.036865 |
| 436.8 | A | 0.2593 | 2.390629 2.408464 2.498075 -0.008887 -0.022777 0.037089 | 2.390504 2.408067 2.500203 -0.007470 -0.023132 0.037145 |
| 456.6 | A | 0.2206 | 2.391440 2.411756 2.502626 -0.010082 -0.021563 0.037259 | 2.389624 2.404801 2.495785 -0.006329 -0.024300 0.036905 |
| 465.4 | A | 0.2893 | 2.390560 2.408885 2.500353 -0.008883 -0.022918 0.036785 | 2.390670 2.407836 2.498193 -0.007384 -0.023026 0.037440 |
| 475.1 | A | 0.2746 | 2.391011 2.407824 2.499537 -0.008439 -0.023270 0.036400 | 2.390228 2.408843 2.498904 -0.007839 -0.022724 0.037836 |
| 487.0 | A | 0.2107 | 2.390996 2.407579 2.500362 -0.008977 -0.023402 0.036396 | 2.390065 2.408896 2.497845 -0.007361 -0.022504 0.037833 |
| 493.5 | A | 0.2413 | 2.388808 2.408098 2.507096 -0.010293 -0.025173 0.038141 | 2.392331 2.408364 2.492023 -0.006275 -0.020919 0.036133 |
| 500.0 | A | 0.3693 | 2.389944 2.412222 2.493240 -0.006106 -0.022190 0.038230 | 2.391457 2.404899 2.505826 -0.010268 -0.023830 0.036097 |
| 507.1 | A | 0.3348 | 2.388343 2.410955 2.494659 -0.006252 -0.023471 0.038264 | 2.393052 2.406077 2.503999 -0.010078 -0.022390 0.036020 |
| 514.4 | A | 0.2415 | 2.390214 2.409960 2.497660 -0.007228 -0.022855 0.038114 | 2.390911 2.406561 2.500584 -0.009136 -0.023033 0.036113 |
| 544.2 | A | 0.2017 | 2.391392 2.407340 2.498801 -0.006706 -0.022289 0.036532 | 2.389715 2.409204 2.499442 -0.009677 -0.023682 0.037738 |
| 547.5 | A | 0.1834 | 2.385498 2.407753 2.498884 -0.007227 -0.022968 0.035285 | 2.395615 2.408707 2.499332 -0.009156 -0.023010 0.038952 |
| 559.3 | A | 0.2202 | 2.394504 2.411347 2.501239 -0.008212 -0.023052 0.037757 | 2.386469 2.405031 2.496663 -0.008293 -0.022682 0.036588 |
| 565.8 | A | 0.2841 | 2.397177 2.419104 2.514731 -0.011944 -0.022309 0.037704 | 2.384688 2.399072 2.486636 -0.005168 -0.023689 0.036706 |
| 566.7 | A | 0.1604 | 2.390818 2.410657 2.498567 -0.008497 -0.022791 0.037032 | 2.390230 2.405838 2.499586 -0.007841 -0.023129 0.037222 |
| 570.0 | A | 0.1546 | 2.392141 2.406223 2.499828 -0.005784 -0.023836 0.037579 | 2.388922 2.410386 2.498457 -0.010625 -0.022089 0.036640 |
| 571.2 | A | 0.1633 | 2.391451 2.407045 2.496547 -0.007747 -0.023769 0.037788 | 2.389515 2.409408 2.501686 -0.008607 -0.022109 0.036435 |
| 582.1 | A | 0.1823 | 2.392586 2.409995 2.504466 -0.006065 -0.026844 0.035506 | 2.388826 2.406552 2.494104 -0.010088 -0.019417 0.038587 |
| 585.3 | A | 0.2275 | 2.394237 2.410732 2.497373 -0.008338 -0.024554 0.036504 | 2.386889 2.405859 2.501323 -0.007988 -0.021457 0.037687 |
| 593.8 | A | 0.2203 | 2.391615 2.406152 2.494280 -0.009462 -0.023007 0.039481 | 2.389807 2.410513 2.504449 -0.006797 -0.023256 0.034724 |
| 597.9 | A | 0.1701 | 2.390357 2.410516 2.501254 -0.010386 -0.023493 0.037201 | 2.390704 2.405958 2.496954 -0.005987 -0.022435 0.037035 |
| 601.3 | A | 0.2118 | 2.386076 2.405483 2.487944 -0.009113 -0.020699 0.037457 | 2.395321 2.411124 2.511664 -0.007171 -0.025531 0.036829 |
| 606.0 | A | 0.2249 | 2.397487 2.410777 2.496257 -0.006414 -0.022861 0.037941 | 2.384171 2.405738 2.502242 -0.009884 -0.023090 0.036424 |
| 608.2 | A | 0.2160 | 2.381259 2.405446 2.487989 -0.007216 -0.023339 0.035514 | 2.400940 2.411106 2.510958 -0.009172 -0.022576 0.038931 |
| 611.2 | A | 0.2630 | 2.392438 2.409213 2.499387 -0.007957 -0.023449 0.037088 | 2.388820 2.407417 2.499018 -0.008403 -0.022428 0.037123 |
| 614.4 | A | 0.3220 | 2.397249 2.411299 2.499219 -0.006267 -0.024285 0.035147 | 2.384064 2.405304 2.500086 -0.009716 -0.022006 0.039064 |
| 618.8 | A | 0.2395 | 2.389669 2.406722 2.498404 -0.008477 -0.023711 0.036551 | 2.391581 2.409860 2.499902 -0.007858 -0.022238 0.037730 |
| 624.8 | A | 0.2460 | 2.390980 2.407588 2.498514 -0.007804 -0.022449 0.036570 | 2.390305 2.409001 2.499810 -0.008611 -0.023440 0.037681 |
| 638.2 | A | 0.2764 | 2.388308 2.402945 2.495210 -0.008022 -0.022259 0.037502 | 2.392857 2.413512 2.502998 -0.008240 -0.023668 0.036706 |
| 644.1 | A | 0.1837 | 2.391768 2.414423 2.502231 -0.007627 -0.022943 0.036978 | 2.389310 2.402223 2.496058 -0.008667 -0.022979 0.037252 |
| 655.6 | A | 0.1840 | 2.392403 2.411319 2.502116 -0.007254 -0.023316 0.037913 | 2.388713 2.405550 2.496349 -0.008921 -0.022634 0.036325 |
| 673.8 | A | 0.2500 | 2.393040 2.412077 2.502170 -0.007815 -0.022772 0.037378 | 2.388159 2.404606 2.496242 -0.008478 -0.023165 0.036870 |
| 702.3 | A | 0.2118 | 2.389954 2.407683 2.498054 -0.008233 -0.022474 0.038748 | 2.391281 2.409050 2.500333 -0.008076 -0.023463 0.035489 |
| 722.3 | A | 0.2089 | 2.390180 2.408882 2.499507 -0.008714 -0.022340 0.038039 | 2.391015 2.407809 2.498943 -0.007572 -0.023601 0.036182 |
| 804.4 | A | 0.2127 | 2.390807 2.408518 2.499879 -0.008770 -0.023010 0.037553 | 2.390382 2.408126 2.498525 -0.007585 -0.022936 0.036668 |
| 898.5 | A | 0.2583 | 2.387050 2.405129 2.496510 -0.007792 -0.023092 0.037191 | 2.394251 2.411506 2.501866 -0.008580 -0.022796 0.037048 |
| 1180.7 | A | 0.1169 | 2.390517 2.408897 2.499377 -0.008404 -0.023472 0.037196 | 2.390791 2.407676 2.498982 -0.007962 -0.022349 0.037048 |
| 1225.7 | A | 0.1172 | 2.391258 2.407813 2.499518 -0.008056 -0.023365 0.036912 | 2.389955 2.408907 2.498782 -0.008319 -0.022576 0.037303 |
| 1239.1 | A | 0.1172 | 2.390387 2.408299 2.500067 -0.008500 -0.023243 0.037540 | 2.390831 2.408279 2.498332 -0.007912 -0.022752 0.036728 |

So the Raman tensors, in Å²/√amu, are as follows, with one for each partner of a degenerate mode.

| cm⁻¹ | Symmetry | xx | yy | zz | yz | xz | xy |
| --- | --- | --- | --- | --- | --- | --- | --- |
| 28.6 | A | -0.001 | 0.009 | -0.065 | 0.037 | -0.044 | 0.043 |
| 32.3 | A | -0.028 | -0.021 | 0.024 | 0.024 | -0.050 | 0.032 |
| 39.6 | A | 0.001 | 0.064 | -0.026 | 0.015 | 0.028 | 0.038 |
| 40.8 | A | 0.038 | -0.053 | 0.006 | 0.000 | -0.027 | -0.058 |
| 43.1 | A | 0.033 | -0.262 | 0.100 | -0.022 | -0.018 | -0.074 |
| 45.9 | A | -0.025 | -0.016 | -0.006 | -0.029 | -0.013 | 0.032 |
| 48.5 | A | -0.069 | -0.196 | 0.090 | -0.040 | 0.025 | -0.026 |
| 49.9 | A | -0.041 | 0.017 | 0.049 | 0.062 | 0.031 | 0.019 |
| 52.1 | A | 0.091 | -0.079 | 0.018 | 0.088 | 0.033 | 0.043 |
| 55.1 | A | -0.087 | 0.023 | 0.022 | 0.010 | 0.005 | -0.034 |
| 57.2 | A | -0.001 | -0.108 | -0.107 | -0.010 | -0.034 | -0.016 |
| 59.3 | A | 0.003 | 0.036 | 0.055 | -0.019 | 0.012 | -0.015 |
| 62.1 | A | 0.037 | -0.052 | 0.048 | 0.025 | -0.021 | -0.016 |
| 64.6 | A | -0.021 | 0.121 | -0.009 | 0.108 | 0.069 | 0.113 |
| 66.0 | A | 0.009 | 0.064 | 0.107 | -0.031 | 0.027 | 0.001 |
| 67.4 | A | -0.004 | 0.066 | -0.030 | -0.012 | -0.091 | 0.046 |
| 71.1 | A | -0.045 | -0.058 | -0.139 | -0.015 | 0.015 | 0.014 |
| 71.5 | A | 0.021 | 0.135 | -0.058 | 0.024 | -0.056 | 0.057 |
| 73.4 | A | 0.001 | -0.085 | 0.065 | -0.050 | 0.090 | -0.008 |
| 76.5 | A | -0.064 | -0.012 | 0.026 | 0.034 | 0.042 | -0.025 |
| 77.0 | A | -0.096 | 0.101 | -0.099 | 0.051 | -0.023 | 0.020 |
| 79.7 | A | -0.020 | -0.056 | 0.101 | -0.045 | 0.017 | -0.011 |
| 83.3 | A | 0.039 | 0.101 | -0.081 | 0.038 | 0.010 | -0.021 |
| 85.5 | A | -0.027 | -0.189 | 0.051 | 0.020 | 0.028 | -0.004 |
| 87.2 | A | -0.014 | -0.072 | -0.041 | -0.032 | 0.076 | 0.036 |
| 87.8 | A | -0.039 | 0.169 | 0.137 | 0.129 | -0.054 | -0.049 |
| 88.9 | A | 0.020 | -0.134 | -0.149 | -0.017 | -0.058 | -0.009 |
| 93.5 | A | -0.077 | 0.036 | 0.091 | -0.014 | -0.025 | 0.011 |
| 95.2 | A | -0.080 | 0.149 | -0.229 | 0.039 | 0.024 | -0.024 |
| 96.5 | A | -0.007 | 0.106 | -0.057 | 0.009 | 0.082 | 0.008 |
| 99.4 | A | 0.140 | -0.098 | 0.218 | -0.052 | -0.034 | 0.018 |
| 100.2 | A | -0.078 | 0.018 | 0.015 | 0.037 | -0.001 | 0.022 |
| 102.4 | A | 0.116 | -0.011 | -0.141 | -0.023 | 0.026 | -0.130 |
| 105.2 | A | 0.027 | 0.127 | 0.057 | 0.096 | 0.101 | 0.067 |
| 111.2 | A | -0.002 | 0.007 | 0.047 | -0.005 | -0.031 | -0.022 |
| 113.1 | A | 0.013 | 0.041 | 0.065 | 0.026 | 0.066 | 0.038 |
| 114.8 | A | 0.030 | 0.011 | -0.145 | -0.008 | 0.023 | -0.017 |
| 116.0 | A | 0.030 | 0.036 | -0.064 | -0.022 | -0.054 | -0.066 |
| 121.0 | A | -0.016 | 0.103 | 0.149 | 0.076 | -0.028 | 0.036 |
| 124.9 | A | -0.211 | 0.127 | 0.044 | 0.023 | 0.022 | -0.023 |
| 126.3 | A | -0.134 | -0.048 | 0.016 | 0.023 | -0.088 | 0.020 |
| 132.9 | A | -0.019 | -0.095 | -0.018 | -0.014 | 0.043 | 0.162 |
| 133.7 | A | 0.035 | 0.117 | -0.054 | -0.152 | 0.039 | 0.072 |
| 136.9 | A | 0.171 | -0.023 | -0.277 | -0.016 | 0.187 | -0.062 |
| 141.1 | A | 0.264 | -0.066 | -0.068 | -0.027 | -0.059 | -0.096 |
| 142.2 | A | -0.007 | 0.076 | 0.265 | 0.002 | -0.045 | -0.083 |
| 146.5 | A | -0.173 | 0.014 | 0.036 | -0.050 | 0.102 | -0.018 |
| 151.7 | A | -0.089 | 0.061 | -0.170 | 0.067 | 0.102 | -0.040 |
| 153.6 | A | -0.255 | -0.014 | 0.010 | 0.062 | -0.086 | -0.134 |
| 157.5 | A | -0.035 | 0.220 | 0.136 | -0.012 | -0.032 | 0.034 |
| 160.4 | A | 0.055 | -0.060 | -0.219 | 0.143 | 0.102 | 0.020 |
| 166.2 | A | -0.065 | -0.309 | 0.372 | -0.058 | -0.021 | 0.126 |
| 174.1 | A | 0.067 | -0.167 | 0.106 | -0.034 | -0.033 | -0.048 |
| 178.3 | A | 0.078 | 0.074 | 0.083 | -0.094 | 0.006 | -0.029 |
| 182.2 | A | -0.186 | 0.035 | 0.166 | 0.152 | -0.010 | 0.088 |
| 185.5 | A | -0.064 | -0.024 | -0.231 | -0.086 | -0.095 | 0.100 |
| 188.5 | A | -0.023 | -0.148 | 0.178 | -0.074 | -0.113 | 0.133 |
| 193.4 | A | -0.115 | 0.280 | 0.045 | 0.032 | -0.178 | 0.217 |
| 201.1 | A | 0.129 | 0.038 | 0.222 | 0.006 | 0.007 | -0.148 |
| 203.6 | A | -0.234 | -0.117 | 0.305 | 0.114 | -0.249 | -0.064 |
| 207.1 | A | -0.117 | 0.344 | 0.146 | 0.309 | -0.076 | 0.113 |
| 208.9 | A | 0.048 | -0.010 | -0.221 | 0.089 | -0.108 | 0.143 |
| 214.5 | A | -0.100 | 0.102 | 0.079 | 0.114 | 0.135 | -0.169 |
| 215.1 | A | 0.145 | 0.028 | -0.183 | 0.045 | 0.035 | 0.073 |
| 217.8 | A | -0.091 | 0.073 | 0.316 | 0.008 | -0.033 | -0.046 |
| 223.5 | A | 0.214 | 0.064 | -0.245 | -0.173 | 0.042 | -0.298 |
| 225.6 | A | 0.085 | 0.224 | -0.054 | 0.030 | 0.208 | -0.068 |
| 228.9 | A | -0.012 | 0.024 | 0.125 | -0.285 | -0.083 | 0.011 |
| 230.5 | A | -0.197 | 0.082 | 0.038 | 0.178 | 0.183 | -0.015 |
| 233.4 | A | 0.460 | -0.388 | -0.294 | -0.109 | 0.147 | -0.015 |
| 234.2 | A | -0.182 | -0.387 | 0.381 | -0.129 | 0.118 | -0.138 |
| 235.9 | A | -0.263 | 0.266 | 0.064 | 0.440 | 0.290 | -0.017 |
| 238.4 | A | -0.010 | -0.184 | 0.287 | -0.180 | -0.309 | 0.036 |
| 239.3 | A | -0.312 | -0.186 | 0.489 | -0.033 | -0.185 | 0.204 |
| 245.0 | A | -0.129 | 0.167 | -0.013 | -0.003 | 0.027 | 0.158 |
| 247.3 | A | -0.236 | 0.148 | -0.044 | -0.093 | 0.165 | 0.028 |
| 252.5 | A | 0.441 | 0.035 | -0.405 | -0.226 | -0.176 | 0.087 |
| 255.9 | A | -0.081 | 0.169 | 0.327 | 0.012 | -0.138 | 0.126 |
| 257.9 | A | 0.427 | -0.004 | 0.175 | 0.024 | -0.282 | -0.202 |
| 260.2 | A | 0.186 | -0.227 | 0.307 | -0.057 | -0.073 | -0.045 |
| 264.7 | A | 0.094 | 0.060 | 0.084 | 0.095 | 0.077 | 0.029 |
| 269.5 | A | -0.092 | -0.114 | 0.062 | -0.111 | 0.060 | -0.084 |
| 270.5 | A | 0.419 | -0.205 | 0.006 | -0.204 | 0.007 | -0.235 |
| 273.9 | A | -0.196 | 0.077 | -0.020 | 0.106 | 0.040 | 0.102 |
| 276.6 | A | -0.137 | 0.038 | 0.003 | 0.192 | 0.244 | -0.303 |
| 283.5 | A | 0.102 | 0.168 | -0.261 | -0.186 | -0.262 | -0.086 |
| 284.0 | A | 0.051 | -0.198 | 0.037 | 0.134 | -0.388 | 0.178 |
| 285.4 | A | 0.032 | 0.149 | 0.403 | 0.078 | 0.221 | 0.082 |
| 288.0 | A | -0.031 | 0.321 | -0.154 | 0.197 | -0.331 | 0.018 |
| 290.4 | A | 0.155 | -0.393 | 0.135 | -0.274 | -0.181 | 0.072 |
| 292.8 | A | 0.087 | -0.080 | 0.376 | 0.028 | 0.209 | 0.312 |
| 296.9 | A | -0.405 | 0.321 | 0.125 | -0.597 | 0.027 | 0.299 |
| 303.5 | A | 0.181 | 0.083 | 0.119 | -0.094 | 0.254 | -0.185 |
| 309.7 | A | -0.186 | 0.148 | 0.275 | -0.304 | 0.083 | -0.033 |
| 316.1 | A | -0.102 | 0.017 | 0.261 | 0.043 | -0.136 | -0.031 |
| 323.0 | A | -0.040 | 0.112 | -0.222 | -0.014 | 0.023 | 0.088 |
| 327.1 | A | 0.261 | 0.359 | -0.149 | -0.023 | 0.076 | 0.253 |
| 334.8 | A | 0.255 | 0.146 | 0.329 | -0.191 | -0.140 | -0.095 |
| 343.9 | A | 0.021 | -0.188 | 0.375 | -0.056 | 0.246 | 0.269 |
| 349.5 | A | 0.001 | -0.268 | -0.717 | 0.322 | 0.024 | 0.386 |
| 373.0 | A | 0.125 | 0.409 | -0.175 | -0.028 | -0.091 | 0.107 |
| 385.8 | A | 0.139 | 0.222 | -0.308 | -0.036 | -0.115 | -0.015 |
| 387.7 | A | -0.089 | -0.321 | 0.064 | -0.047 | -0.153 | -0.287 |
| 391.1 | A | 0.110 | 0.012 | 0.017 | -0.013 | 0.046 | -0.087 |
| 393.7 | A | 0.197 | -0.042 | -0.027 | 0.017 | -0.154 | 0.240 |
| 397.4 | A | 0.140 | 0.207 | -0.029 | 0.153 | 0.040 | 0.145 |
| 410.9 | A | -0.090 | 0.186 | -0.007 | -0.187 | 0.223 | -0.339 |
| 424.4 | A | 0.246 | 0.099 | -0.345 | -0.068 | -0.002 | 0.146 |
| 429.1 | A | 0.059 | -0.258 | 0.146 | 0.037 | -0.084 | 0.044 |
| 436.8 | A | 0.013 | 0.043 | -0.228 | -0.152 | 0.038 | -0.006 |
| 456.6 | A | 0.229 | 0.875 | 0.861 | -0.472 | 0.344 | 0.045 |
| 465.4 | A | -0.011 | 0.101 | 0.207 | -0.144 | 0.010 | -0.063 |
| 475.1 | A | 0.079 | -0.103 | 0.064 | -0.061 | -0.055 | -0.145 |
| 487.0 | A | 0.123 | -0.174 | 0.332 | -0.213 | -0.118 | -0.189 |
| 493.5 | A | -0.405 | -0.031 | 1.734 | -0.462 | -0.489 | 0.231 |
| 500.0 | A | -0.114 | 0.550 | -0.946 | 0.313 | 0.123 | 0.160 |
| 507.1 | A | -0.391 | 0.405 | -0.775 | 0.317 | -0.090 | 0.186 |
| 514.4 | A | -0.080 | 0.391 | -0.336 | 0.219 | 0.020 | 0.230 |
| 544.2 | A | 0.231 | -0.257 | -0.088 | 0.409 | 0.192 | -0.166 |
| 547.5 | A | -1.532 | -0.144 | -0.068 | 0.292 | 0.006 | -0.555 |
| 559.3 | A | 1.013 | 0.796 | 0.577 | 0.010 | -0.047 | 0.147 |
| 565.8 | A | 1.221 | 1.958 | 2.746 | -0.662 | 0.135 | 0.097 |
| 566.7 | A | 0.102 | 0.834 | -0.176 | -0.114 | 0.058 | -0.033 |
| 570.0 | A | 0.578 | -0.748 | 0.246 | 0.869 | -0.314 | 0.169 |
| 571.2 | A | 0.329 | -0.402 | -0.874 | 0.146 | -0.282 | 0.230 |
| 582.1 | A | 0.573 | 0.524 | 1.578 | 0.613 | -1.131 | -0.469 |
| 585.3 | A | 0.897 | 0.595 | -0.482 | -0.043 | -0.378 | -0.144 |
| 593.8 | A | 0.228 | -0.550 | -1.282 | -0.336 | 0.031 | 0.600 |
| 597.9 | A | -0.057 | 0.744 | 0.702 | -0.718 | -0.173 | 0.027 |
| 601.3 | A | -1.212 | -0.740 | -3.110 | -0.255 | 0.634 | 0.082 |
| 606.0 | A | 1.644 | 0.622 | -0.739 | 0.428 | 0.028 | 0.187 |
| 608.2 | A | -2.529 | -0.727 | -2.952 | 0.251 | -0.098 | -0.439 |
| 611.2 | A | 0.382 | 0.190 | 0.039 | 0.047 | -0.108 | -0.004 |
| 614.4 | A | 1.137 | 0.517 | -0.075 | 0.297 | -0.196 | -0.338 |
| 618.8 | A | -0.222 | -0.364 | -0.174 | -0.072 | -0.171 | -0.137 |
| 624.8 | A | 0.076 | -0.159 | -0.146 | 0.091 | 0.112 | -0.125 |
| 638.2 | A | -0.457 | -1.062 | -0.782 | 0.022 | 0.142 | 0.080 |
| 644.1 | A | 0.372 | 1.844 | 0.933 | 0.157 | 0.005 | -0.041 |
| 655.6 | A | 0.557 | 0.871 | 0.870 | 0.252 | -0.103 | 0.240 |
| 673.8 | A | 0.542 | 0.830 | 0.658 | 0.074 | 0.044 | 0.056 |
| 702.3 | A | -0.174 | -0.179 | -0.299 | -0.021 | 0.130 | 0.427 |
| 722.3 | A | -0.111 | 0.143 | 0.075 | -0.152 | 0.168 | 0.247 |
| 804.4 | A | 0.055 | 0.051 | 0.177 | -0.155 | -0.010 | 0.116 |
| 898.5 | A | -0.774 | -0.685 | -0.576 | 0.085 | -0.032 | 0.015 |
| 1180.7 | A | -0.065 | 0.290 | 0.094 | -0.105 | -0.267 | 0.035 |
| 1225.7 | A | 0.309 | -0.259 | 0.174 | 0.062 | -0.187 | -0.093 |
| 1239.1 | A | -0.105 | 0.005 | 0.411 | -0.139 | -0.116 | 0.192 |

#### The lines of a powder

A powder sees only a tensor's mean a and its anisotropy γ, summed in squares over any partners. The activity, here for each primitive cell, is 45a² + 7γ², and the depolarisation ratio is 3γ²/(45a² + 4γ²), which is 0.75 unless the mode keeps the whole symmetry. For the strongest line, at 608 cm⁻¹ (A), a² = 4.2830 and γ² = 4.9838 Å⁴/amu, so 45a² + 7γ² = 227.62. A line's area is the activity times (ν₀ − ν)⁴ (n + 1)/ν, where ν₀ is the laser's 18,797 cm⁻¹ and n is the mode's occupation, here 0.057 at 300 K. These modes include polar ones. Light that is sent straight back makes a wave along its own path, whose field mixes those modes and moves some of their scattering to other frequencies. So the waves were found for 300 directions, and each one's scattering was shared among the modes that it is made of, with a weight of 1/(1 + (Δ/15 cm⁻¹)⁴) for its distance Δ from each. That usually lowers a polar line's activity, and mixing can raise it. The depolarisation ratios are those of the plain tensors. For this line the activity that is seen becomes 183.04. As the share of the light that is sent straight back, this line's is 29.1 × 10⁻⁹ per cm and steradian.

| cm⁻¹ | Symmetry | a² | γ² | Activity (Å⁴/amu) | Activity seen | Depolarisation | Area (strongest = 100) | Kinetic energy and motion |
| --- | --- | --- | --- | --- | --- | --- | --- | --- |
| 28.6 | A | 0.0003 | 0.0204 | 0.159 | 0.156 | 0.63 | 15.2 | F 42%, Pt 30%, Pb 17% |
| 32.3 | A | 0.0001 | 0.0148 | 0.107 | 0.107 | 0.71 | 8.2 | Pb 40%, F 36%, Pt 16% |
| 39.6 | A | 0.0002 | 0.0137 | 0.104 | 0.122 | 0.66 | 6.3 | F 47%, Pb 39% |
| 40.8 | A | 0 | 0.0187 | 0.131 | 0.267 | 0.75 | 13.1 | F 46%, Pb 27% |
| 43.1 | A | 0.0018 | 0.130 | 0.994 | 0.766 | 0.65 | 33.8 | Pb 51%, F 36% |
| 45.9 | A | 0.0002 | 0.0064 | 0.0557 | 0.131 | 0.52 | 5.1 | F 56%, Pb 24% |
| 48.5 | A | 0.0034 | 0.0699 | 0.642 | 0.654 | 0.49 | 23.0 | F 48%, Pb 38% |
| 49.9 | A | 0.0001 | 0.0217 | 0.155 | 0.163 | 0.72 | 5.5 | F 50%, Pb 31% |
| 52.1 | A | 0.0001 | 0.0538 | 0.381 | 0.375 | 0.73 | 11.5 | F 51%, Pb 26% |
| 55.1 | A | 0.0002 | 0.0158 | 0.119 | 0.131 | 0.66 | 3.6 | Pb 64%, F 25% |
| 57.2 | A | 0.0052 | 0.0160 | 0.345 | 0.249 | 0.16 | 6.4 | F 66%, Pb 17% |
| 59.3 | A | 0.0010 | 0.0043 | 0.0739 | 0.0862 | 0.21 | 2.1 | F 42%, Pb 33%, Pt 18% |
| 62.1 | A | 0.0001 | 0.0129 | 0.0958 | 0.108 | 0.68 | 2.4 | F 50%, Pb 32% |
| 64.6 | A | 0.0009 | 0.106 | 0.786 | 0.687 | 0.68 | 14.1 | F 55%, Pb 30% |
| 66.0 | A | 0.0036 | 0.0123 | 0.249 | 0.336 | 0.17 | 6.6 | F 71%, Pb 17% |
| 67.4 | A | 0.0001 | 0.0389 | 0.277 | 0.292 | 0.73 | 5.5 | F 59%, Pb 28% |
| 71.1 | A | 0.0065 | 0.0098 | 0.362 | 0.379 | 0.09 | 6.5 | F 54%, Pb 19% |
| 71.5 | A | 0.0011 | 0.0493 | 0.393 | 0.380 | 0.60 | 6.5 | F 63%, Pb 21% |
| 73.4 | A | 0 | 0.0493 | 0.347 | 0.253 | 0.74 | 4.1 | F 54%, Pb 32% |
| 76.5 | A | 0.0003 | 0.0168 | 0.130 | 0.188 | 0.63 | 2.8 | F 47%, Pb 31% |
| 77.0 | A | 0.0010 | 0.0501 | 0.395 | 0.326 | 0.61 | 4.8 | F 55%, Pb 36% |
| 79.7 | A | 0.0001 | 0.0276 | 0.196 | 0.197 | 0.73 | 2.7 | F 69% |
| 83.3 | A | 0.0004 | 0.0318 | 0.240 | 0.283 | 0.66 | 3.6 | F 43%, Pb 36% |
| 85.5 | A | 0.0030 | 0.0487 | 0.477 | 0.447 | 0.44 | 5.5 | F 73% |
| 87.2 | A | 0.0018 | 0.0269 | 0.268 | 0.449 | 0.43 | 5.3 | F 52%, Pb 22%, Pt 16% |
| 87.8 | A | 0.0080 | 0.103 | 1.08 | 0.691 | 0.40 | 8.1 | F 52%, Pb 25% |
| 88.9 | A | 0.0077 | 0.0376 | 0.612 | 0.650 | 0.23 | 7.4 | F 48%, Pb 34% |
| 93.5 | A | 0.0003 | 0.0247 | 0.185 | 0.385 | 0.67 | 4.0 | F 64%, Pb 20% |
| 95.2 | A | 0.0029 | 0.117 | 0.947 | 0.829 | 0.59 | 8.3 | F 80% |
| 96.5 | A | 0.0002 | 0.0416 | 0.300 | 0.246 | 0.71 | 2.4 | F 40%, Pb 34%, Pt 15% |
| 99.4 | A | 0.0075 | 0.0941 | 0.995 | 0.915 | 0.40 | 8.5 | F 68% |
| 100.2 | A | 0.0002 | 0.0143 | 0.110 | 0.190 | 0.63 | 1.7 | F 78% |
| 102.4 | A | 0.0001 | 0.104 | 0.734 | 0.819 | 0.74 | 7.2 | F 57%, Pb 17%, Pt 16% |
| 105.2 | A | 0.0050 | 0.0791 | 0.777 | 0.743 | 0.44 | 6.2 | F 48%, Pb 29% |
| 111.2 | A | 0.0003 | 0.0065 | 0.0592 | 0.208 | 0.49 | 1.6 | F 73% |
| 113.1 | A | 0.0016 | 0.0216 | 0.222 | 0.179 | 0.41 | 1.3 | F 77% |
| 114.8 | A | 0.0012 | 0.0302 | 0.267 | 0.256 | 0.52 | 1.8 | F 78% |
| 116.0 | A | 0 | 0.0326 | 0.228 | 0.193 | 0.75 | 1.4 | F 64% |
| 121.0 | A | 0.0061 | 0.0452 | 0.593 | 0.535 | 0.30 | 3.5 | F 75% |
| 124.9 | A | 0.0002 | 0.0975 | 0.690 | 0.606 | 0.73 | 3.8 | F 82% |
| 126.3 | A | 0.0030 | 0.0428 | 0.437 | 0.520 | 0.42 | 3.2 | F 73% |
| 132.9 | A | 0.0020 | 0.0910 | 0.725 | 0.836 | 0.60 | 4.6 | F 71%, Na 18% |
| 133.7 | A | 0.0011 | 0.111 | 0.828 | 0.853 | 0.68 | 4.7 | F 61%, Na 28% |
| 136.9 | A | 0.0019 | 0.269 | 1.97 | 1.77 | 0.70 | 9.4 | F 71% |
| 141.1 | A | 0.0019 | 0.150 | 1.13 | 0.988 | 0.66 | 5.0 | F 77% |
| 142.2 | A | 0.0124 | 0.0847 | 1.15 | 1.13 | 0.28 | 5.6 | F 77%, Na 15% |
| 146.5 | A | 0.0017 | 0.0790 | 0.627 | 0.749 | 0.61 | 3.5 | F 78% |
| 151.7 | A | 0.0043 | 0.0904 | 0.828 | 0.783 | 0.49 | 3.5 | F 67%, Na 27% |
| 153.6 | A | 0.0074 | 0.152 | 1.40 | 1.24 | 0.48 | 5.4 | F 53%, Na 36% |
| 157.5 | A | 0.0115 | 0.0579 | 0.923 | 0.970 | 0.23 | 4.0 | F 63%, Na 32% |
| 160.4 | A | 0.0055 | 0.151 | 1.30 | 1.25 | 0.53 | 5.0 | F 50%, Na 44% |
| 166.2 | A | 0 | 0.416 | 2.91 | 2.47 | 0.75 | 9.4 | Na 49%, F 45% |
| 174.1 | A | 0 | 0.0790 | 0.553 | 0.806 | 0.75 | 2.8 | F 61%, Na 30% |
| 178.3 | A | 0.0061 | 0.0290 | 0.478 | 0.656 | 0.22 | 2.2 | F 54%, Na 38% |
| 182.2 | A | 0 | 0.188 | 1.31 | 1.43 | 0.75 | 4.7 | F 70%, Na 25% |
| 185.5 | A | 0.0113 | 0.115 | 1.32 | 1.36 | 0.36 | 4.3 | F 66%, Na 23% |
| 188.5 | A | 0 | 0.189 | 1.32 | 1.71 | 0.75 | 5.2 | F 66%, Na 30% |
| 193.4 | A | 0.0049 | 0.356 | 2.72 | 1.94 | 0.65 | 5.7 | F 68%, Na 29% |
| 201.1 | A | 0.0168 | 0.0918 | 1.40 | 1.71 | 0.25 | 4.7 | Na 61%, F 36% |
| 203.6 | A | 0.0002 | 0.478 | 3.36 | 2.59 | 0.75 | 7.0 | F 80%, Na 16% |
| 207.1 | A | 0.0155 | 0.502 | 4.21 | 3.39 | 0.56 | 8.9 | F 67%, Na 29% |
| 208.9 | A | 0.0037 | 0.180 | 1.43 | 2.12 | 0.61 | 5.5 | F 73%, Na 25% |
| 214.5 | A | 0.0007 | 0.215 | 1.54 | 1.68 | 0.72 | 4.2 | F 59%, Na 37% |
| 215.1 | A | 0 | 0.109 | 0.761 | 0.871 | 0.75 | 2.2 | F 77%, Na 19% |
| 217.8 | A | 0.0099 | 0.135 | 1.39 | 1.52 | 0.41 | 3.7 | F 76%, Na 21% |
| 223.5 | A | 0.0001 | 0.526 | 3.69 | 3.38 | 0.75 | 7.9 | F 81%, Na 16% |
| 225.6 | A | 0.0072 | 0.204 | 1.75 | 2.07 | 0.54 | 4.7 | F 72%, Na 26% |
| 228.9 | A | 0.0021 | 0.280 | 2.05 | 2.15 | 0.69 | 4.8 | F 82%, Na 15% |
| 230.5 | A | 0.0007 | 0.263 | 1.87 | 2.48 | 0.73 | 5.5 | F 86% |
| 233.4 | A | 0.0055 | 0.750 | 5.49 | 4.89 | 0.69 | 10.6 | F 86% |
| 234.2 | A | 0.0040 | 0.624 | 4.55 | 5.10 | 0.70 | 11.0 | F 73%, Na 25% |
| 235.9 | A | 0.0005 | 1.05 | 7.36 | 6.17 | 0.75 | 13.2 | F 88% |
| 238.4 | A | 0.0009 | 0.557 | 3.94 | 4.43 | 0.74 | 9.3 | F 86% |
| 239.3 | A | 0 | 0.787 | 5.51 | 4.98 | 0.75 | 10.4 | F 74%, Na 23% |
| 245.0 | A | 0.0001 | 0.143 | 1.00 | 1.04 | 0.75 | 2.1 | F 76%, Na 20% |
| 247.3 | A | 0.0019 | 0.221 | 1.63 | 2.24 | 0.68 | 4.4 | F 87% |
| 252.5 | A | 0.0006 | 0.807 | 5.68 | 4.40 | 0.74 | 8.4 | F 87% |
| 255.9 | A | 0.0191 | 0.232 | 2.48 | 2.93 | 0.39 | 5.5 | F 87% |
| 257.9 | A | 0.0397 | 0.503 | 5.31 | 4.06 | 0.40 | 7.5 | F 92% |
| 260.2 | A | 0.0078 | 0.267 | 2.22 | 2.60 | 0.56 | 4.8 | F 76%, Na 21% |
| 264.7 | A | 0.0063 | 0.0487 | 0.624 | 0.665 | 0.31 | 1.2 | F 85% |
| 269.5 | A | 0.0023 | 0.0963 | 0.778 | 0.867 | 0.59 | 1.5 | F 86% |
| 270.5 | A | 0.0054 | 0.593 | 4.39 | 4.19 | 0.68 | 7.2 | F 88% |
| 273.9 | A | 0.0021 | 0.127 | 0.984 | 1.22 | 0.63 | 2.1 | F 93% |
| 276.6 | A | 0.0010 | 0.590 | 4.17 | 4.51 | 0.74 | 7.5 | F 92% |
| 283.5 | A | 0 | 0.493 | 3.45 | 3.72 | 0.75 | 6.0 | F 94% |
| 284.0 | A | 0.0013 | 0.659 | 4.67 | 3.70 | 0.73 | 5.9 | F 88% |
| 285.4 | A | 0.0379 | 0.292 | 3.75 | 4.29 | 0.30 | 6.8 | F 90% |
| 288.0 | A | 0.0021 | 0.629 | 4.50 | 4.26 | 0.72 | 6.7 | F 84% |
| 290.4 | A | 0.0012 | 0.629 | 4.46 | 4.74 | 0.73 | 7.3 | F 90% |
| 292.8 | A | 0.0164 | 0.585 | 4.83 | 4.98 | 0.57 | 7.6 | F 91% |
| 296.9 | A | 0.0002 | 1.76 | 12.3 | 9.91 | 0.75 | 14.8 | F 92% |
| 303.5 | A | 0.0162 | 0.330 | 3.04 | 3.91 | 0.48 | 5.6 | F 83% |
| 309.7 | A | 0.0063 | 0.470 | 3.58 | 2.99 | 0.65 | 4.2 | F 87% |
| 316.1 | A | 0.0035 | 0.166 | 1.32 | 1.26 | 0.61 | 1.7 | F 86% |
| 323.0 | A | 0.0025 | 0.109 | 0.878 | 1.07 | 0.60 | 1.4 | F 79% |
| 327.1 | A | 0.0247 | 0.429 | 4.11 | 3.86 | 0.46 | 5.0 | F 77% |
| 334.8 | A | 0.0591 | 0.220 | 4.20 | 3.94 | 0.19 | 4.9 | F 80% |
| 343.9 | A | 0.0048 | 0.651 | 4.77 | 4.72 | 0.69 | 5.7 | F 82% |
| 349.5 | A | 0.108 | 1.16 | 12.9 | 13.0 | 0.37 | 15.2 | F 83% |
| 373.0 | A | 0.0143 | 0.318 | 2.87 | 2.70 | 0.50 | 2.9 | F 87% |
| 385.8 | A | 0.0003 | 0.288 | 2.03 | 2.10 | 0.74 | 2.1 | F 96% |
| 387.7 | A | 0.0134 | 0.436 | 3.65 | 3.59 | 0.56 | 3.6 | F 90% |
| 391.1 | A | 0.0022 | 0.0387 | 0.368 | 0.436 | 0.46 | 0.4 | F 99% |
| 393.7 | A | 0.0018 | 0.298 | 2.17 | 1.92 | 0.70 | 1.9 | F 98% |
| 397.4 | A | 0.0112 | 0.182 | 1.78 | 2.21 | 0.44 | 2.2 | F 90% |
| 410.9 | A | 0.0009 | 0.659 | 4.66 | 4.98 | 0.74 | 4.6 | F 93% |
| 424.4 | A | 0 | 0.362 | 2.53 | 2.02 | 0.75 | 1.8 | F 86% |
| 429.1 | A | 0.0003 | 0.167 | 1.18 | 2.07 | 0.73 | 1.8 | F 87% |
| 436.8 | A | 0.0033 | 0.140 | 1.12 | 1.30 | 0.59 | 1.1 | F 100%; bends CF₄ groups |
| 456.6 | A | 0.429 | 1.44 | 29.4 | 24.1 | 0.17 | 19.3 | F 89%; stretches Se–F |
| 465.4 | A | 0.0098 | 0.110 | 1.21 | 3.98 | 0.37 | 3.1 | F 78%, Si 20% |
| 475.1 | A | 0.0002 | 0.114 | 0.807 | 1.20 | 0.74 | 0.9 | F 81%, Si 17% |
| 487.0 | A | 0.0088 | 0.479 | 3.75 | 3.89 | 0.62 | 2.9 | F 96% |
| 493.5 | A | 0.187 | 5.44 | 46.5 | 46.1 | 0.54 | 33.2 | F 99% |
| 500.0 | A | 0.0288 | 2.10 | 16.0 | 17.7 | 0.65 | 12.5 | F 84% |
| 507.1 | A | 0.0643 | 1.52 | 13.5 | 11.6 | 0.51 | 8.1 | F 92% |
| 514.4 | A | 0.0001 | 0.712 | 4.99 | 5.39 | 0.75 | 3.7 | F 98% |
| 544.2 | A | 0.0014 | 0.878 | 6.21 | 9.91 | 0.74 | 6.3 | F 86%; stretches Se–F |
| 547.5 | A | 0.338 | 3.22 | 37.7 | 36.1 | 0.34 | 22.7 | F 87% |
| 559.3 | A | 0.633 | 0.215 | 30.0 | 27.5 | 0.02 | 16.8 | F 80% |
| 565.8 | A | 3.90 | 3.14 | 197 | 152 | 0.05 | 91.3 | F 97% |
| 566.7 | A | 0.0641 | 0.869 | 8.97 | 50.8 | 0.41 | 30.5 | F 87% |
| 570.0 | A | 0.0007 | 4.08 | 28.6 | 31.6 | 0.75 | 18.8 | F 91% |
| 571.2 | A | 0.0995 | 1.56 | 15.4 | 24.4 | 0.44 | 14.5 | F 85% |
| 582.1 | A | 0.795 | 6.69 | 82.6 | 64.3 | 0.32 | 37.2 | F 90% |
| 585.3 | A | 0.113 | 2.07 | 19.6 | 25.3 | 0.46 | 14.5 | F 86% |
| 593.8 | A | 0.286 | 3.13 | 34.8 | 34.5 | 0.37 | 19.4 | F 95% |
| 597.9 | A | 0.215 | 2.25 | 25.4 | 48.9 | 0.36 | 27.3 | F 87% |
| 601.3 | A | 2.85 | 6.14 | 171 | 131 | 0.12 | 72.8 | F 94% |
| 606.0 | A | 0.259 | 4.95 | 46.3 | 67.5 | 0.47 | 37.1 | F 76%, Mn 21% |
| 608.2 | A | 4.28 | 4.98 | 228 | 183 | 0.07 | 100.0 | F 83% |
| 611.2 | A | 0.0414 | 0.130 | 2.77 | 13.6 | 0.16 | 7.4 | F 92%; bends CF₄ groups |
| 614.4 | A | 0.277 | 1.82 | 25.2 | 33.8 | 0.28 | 18.2 | F 67%, Mn 29% |
| 618.8 | A | 0.0640 | 0.188 | 4.20 | 5.64 | 0.16 | 3.0 | F 92%; bends CF₄ groups |
| 624.8 | A | 0.0059 | 0.162 | 1.40 | 3.61 | 0.53 | 1.9 | F 93%; bends CF₄ groups |
| 638.2 | A | 0.588 | 0.355 | 29.0 | 23.1 | 0.04 | 11.8 | F 66%, Mn 30% |
| 644.1 | A | 1.10 | 1.74 | 61.7 | 51.0 | 0.09 | 25.9 | F 80% |
| 655.6 | A | 0.587 | 0.492 | 29.8 | 30.2 | 0.05 | 15.0 | F 83%, Se 15%; stretches Se–F |
| 673.8 | A | 0.458 | 0.0943 | 21.3 | 20.0 | 0.01 | 9.6 | F 97%; stretches Si–F |
| 702.3 | A | 0.0472 | 0.614 | 6.42 | 5.23 | 0.40 | 2.4 | Si 56%, F 42%; stretches Si–F |
| 722.3 | A | 0.0013 | 0.388 | 2.77 | 2.58 | 0.72 | 1.1 | Si 58%, F 41%; stretches Si–F |
| 804.4 | A | 0.0089 | 0.127 | 1.29 | 1.22 | 0.42 | 0.5 | Si 56%, F 44%; stretches Si–F |
| 898.5 | A | 0.460 | 0.0549 | 21.1 | 21.1 | 0.01 | 7.0 | F 100%; stretches C–F symmetrically |
| 1180.7 | A | 0.0113 | 0.345 | 2.92 | 2.82 | 0.55 | 0.7 | C 79%, F 21%; stretches C–F out of phase |
| 1225.7 | A | 0.0056 | 0.407 | 3.10 | 2.91 | 0.65 | 0.7 | C 79%, F 21%; stretches C–F out of phase |
| 1239.1 | A | 0.0107 | 0.431 | 3.50 | 3.52 | 0.59 | 0.8 | C 79%, F 21%; stretches C–F out of phase |

The Raman tensors are static ones, which hold for a laser well below the crystal's electronic transitions. On its k-mesh, r²SCAN+rVV10+U gives 2.22 eV for both the gap and the smallest direct gap. The HSE06 run for the field gives a gap of 3.54 eV on its own mesh. The laser's 2.33 eV lies within the range of these gaps, so the light may be absorbed, and the scattering may be resonant or nearly so.

These gaps are only a guide to where absorption starts, since semilocal functionals tend to make gaps too small, a k-mesh can miss the band edges, and excitons are left out. The modes' frequencies and symmetries don't depend on the laser, but the strengths are those of scattering far from resonance, and a spectrum measured with this laser may have different ones.

A band gap doesn't give the energies of any transitions within the d shell of Mn and the d shell of Pt, which can lie below it. One near the laser's energy could change the lines' strengths.

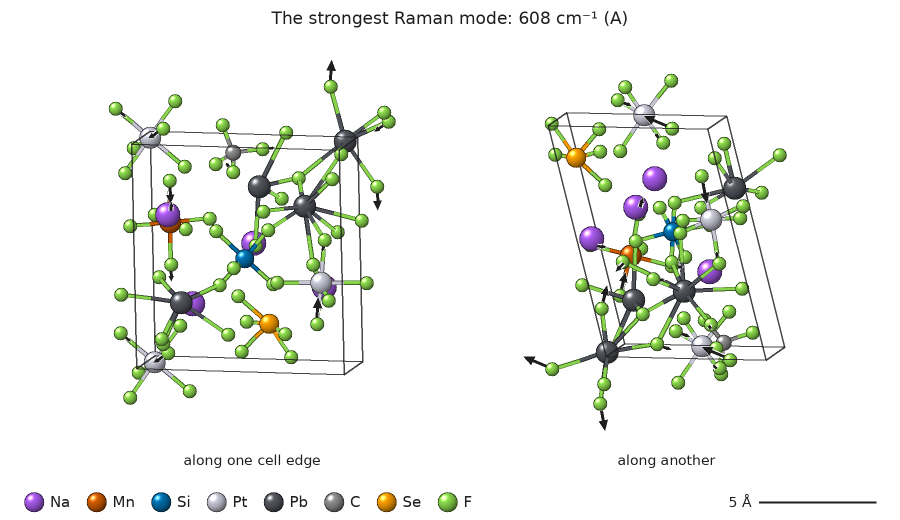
The strongest Raman mode of ordering F3-5 (P1), at 608 cm⁻¹ (A). Its kinetic energy and motion: F 83%. The arrows give the atoms' displacements, much enlarged and seen along two edges of the cell. Those under 15% of the largest are left out.

With each line a Lorentzian of 6 cm⁻¹, an assumed width, the spectrum's peaks are as follows, in % of the tallest.

| cm⁻¹ | Height |
| --- | --- |
| 29 | 15.3 |
| 43 | 38.5 |
| 48 | 32.8 |
| 65 | 22.3 |
| 71 | 18.5 |
| 88 | 20.4 |
| 95 | 16.1 |
| 100 | 15.7 |
| 114 | 6.2 |
| 126 | 7.9 |
| 136 | 12.5 |
| 141 | 11.5 |
| 153 | 8.9 |
| 158 | 8.3 |
| 166 | 8.9 |
| 174 | 5.1 |
| 188 | 8.3 |
| 193 | 7.6 |
| 207 | 13.5 |
| 215 | 9.8 |
| 235 | 29.0 |
| 257 | 13.4 |
| 271 | 10.0 |
| 276 | 10.4 |
| 285 | 17.4 |
| 296 | 15.3 |
| 309 | 5.5 |
| 327 | 5.1 |
| 335 | 5.1 |
| 349 | 11.6 |
| 373 | 2.7 |
| 387 | 4.5 |
| 394 | 3.2 |
| 411 | 3.7 |
| 425 | 2.2 |
| 429 | 2.3 |
| 437 | 1.7 |
| 457 | 13.6 |
| 465 | 4.3 |
| 475 | 2.4 |
| 494 | 24.8 |
| 499 | 14.2 |
| 507 | 8.9 |
| 514 | 5.1 |
| 548 | 21.1 |
| 566 | 91.3 |
| 582 | 38.1 |
| 602 | 79.0 |
| 608 | 100.0 |
| 639 | 14.1 |
| 644 | 21.0 |
| 656 | 12.4 |
| 674 | 7.4 |
| 702 | 2.1 |
| 722 | 1.1 |
| 804 | 0.4 |
| 898 | 4.7 |
| 1181 | 0.5 |
| 1226 | 0.5 |
| 1239 | 0.6 |

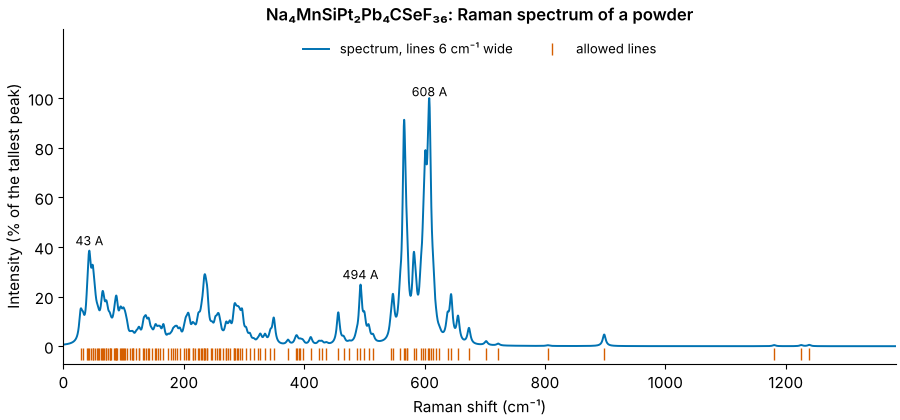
The Stokes Raman spectrum of a powder of ordering F3-5 (P1), for a laser at 532 nm and 300 K, with resonance left out, with an assumed width of 6 cm⁻¹. The ticks mark every real line that symmetry allows.

#### Error bars

Strong modes were repeated from a mesh of 3×3×2, which returned:

| cm⁻¹ | Symmetry | Q | At +Q | At −Q |
| --- | --- | --- | --- | --- |
| 608.2 | A | 0.2160 | 2.388204 2.407060 2.488887 -0.006917 -0.023157 0.035516 | 2.408730 2.412834 2.511929 -0.008834 -0.022332 0.039046 |
| 570.0 | A | 0.1546 | 2.399516 2.407885 2.500771 -0.005454 -0.023636 0.037635 | 2.396196 2.412062 2.499380 -0.010321 -0.021870 0.036684 |

For the mode at 608 cm⁻¹ (A), the tensor above, which is averaged over the symmetry, has a summed square of 16.17 Å⁴/amu. Times (8πQ/V)², with V = 697.78 Å³, that is 0.0009791 for the change in ε∞. The repeat gives 0.001019, which differs by 5%, rounded up. For the mode at 570 cm⁻¹ (A), the tensor above, which is averaged over the symmetry, has a summed square of 2.72 Å⁴/amu. Times (8πQ/V)², with V = 697.78 Å³, that is 8.431e-05 for the change in ε∞. The repeat gives 8.582e-05, which differs by 2%, rounded up. The areas are uncertain by about as much.

The error bars are numerical, and rounded up. They leave out the functional's own error, which is usually the larger, and all effects of temperature.

### The polymorph's average

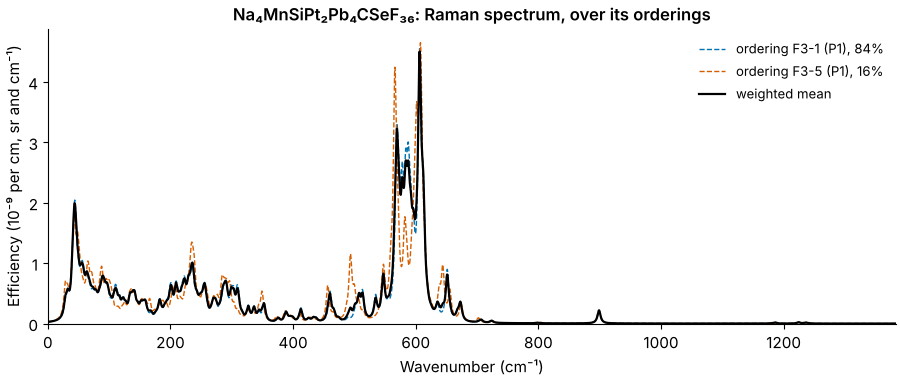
The Raman spectrum of each ordering that was calculated, with the share of the polymorph that it stands for at 300 K, and their mean, weighted by those shares alone. Real disorder would also widen the lines.

```
Our DFT code, HSE06 with spin, ε∞ of a frozen mode: 50 atoms (P1 at rest), 2×2×2 k-points, 500 eV, 128 s (median of 294 runs) on one NVIDIA GB200 GPU
Our DFT code, HSE06 with spin, ε∞ of a frozen mode, from a finer mesh: 50 atoms (P1 at rest), 3×3×2 k-points, 500 eV, 3.6 min (median of 4 runs) on one NVIDIA GB200 GPU
Our DFT code, HSE06 with spin, ε∞ of a frozen mode: 50 atoms (P1 at rest), 2×2×2 k-points, 500 eV, 135 s (median of 294 runs) on one NVIDIA GB200 GPU
Our DFT code, HSE06 with spin, ε∞ of a frozen mode, from a finer mesh: 50 atoms (P1 at rest), 3×3×2 k-points, 500 eV, 3.8 min (median of 4 runs) on one NVIDIA GB200 GPU
```

### Limits

The polarisability is the static one. Widths are assumed, and overtones and longitudinal lines are left out.

## Raman spectra of a single crystal: polymorph F3 of Na4MnSiPt2Pb4CSeF36

### Ordering F3-1 (P1)

It stands for 84% of the polymorph at 300 K. Its modes are its own, so what follows isn't averaged with other orderings.

The modes are from r²SCAN+rVV10 with a Hubbard U of 5.5 eV on Mn and 3.33 eV on Pt, and the response to a field from HSE06, in our DFT code. The log of the vibrations tells of the spins and the U.

A single crystal shows a mode's Raman tensor entry by entry. With the laser polarised along i and the analyser along j, a line's area goes as the square of the entry ij, summed over a degenerate mode's partners, times (ν₀ − ν)⁴ (n + 1)/ν, as in a powder. The tensors are those calculated for the Raman spectrum, in the Cartesian axes of the relaxed cell, and are printed in its log.

The largest area is that of the mode at 606 cm⁻¹ (A) in the geometry xx, where the squared entry is 9.7599 Å⁴/amu. With that as 100, at 532 nm and 300 K, the areas are:

| cm⁻¹ | Symmetry | xx | yy | zz | yz | xz | xy |
| --- | --- | --- | --- | --- | --- | --- | --- |
| 28.8 | A | 0.2 | 0.0 | 1.6 | 0.9 | 2.1 | 1.3 |
| 32.7 | A | 0.1 | 3.0 | 2.4 | 0.3 | 3.0 | 2.4 |
| 40.5 | A | 0.0 | 8.2 | 1.0 | 0.1 | 0.6 | 1.1 |
| 41.7 | A | 1.3 | 1.9 | 0.7 | 0.5 | 0.1 | 3.7 |
| 43.7 | A | 0.4 | 57.0 | 5.4 | 2.2 | 0.2 | 4.0 |
| 45.3 | A | 2.0 | 0.4 | 0.2 | 0.6 | 0.2 | 0.7 |
| 46.1 | A | 0.2 | 10.4 | 3.2 | 0.0 | 0.1 | 2.2 |
| 49.7 | A | 3.5 | 0.8 | 8.9 | 0.4 | 1.2 | 0.9 |
| 53.8 | A | 0.2 | 7.8 | 1.6 | 1.3 | 0.2 | 0.9 |
| 56.3 | A | 7.7 | 0.1 | 0.2 | 3.2 | 2.4 | 0.4 |
| 57.9 | A | 2.4 | 4.9 | 0.1 | 0.2 | 0.3 | 1.3 |
| 59.7 | A | 0.7 | 3.3 | 0.7 | 0.0 | 0.1 | 0.0 |
| 62.3 | A | 0.1 | 7.3 | 0.6 | 0.0 | 0.0 | 0.6 |
| 63.6 | A | 0.5 | 4.6 | 0.0 | 3.9 | 0.0 | 4.0 |
| 66.1 | A | 1.9 | 0.9 | 0.4 | 0.0 | 0.1 | 0.3 |
| 68.2 | A | 1.3 | 0.4 | 1.7 | 0.0 | 4.2 | 0.2 |
| 69.6 | A | 0.0 | 0.4 | 0.7 | 0.1 | 0.3 | 0.3 |
| 71.6 | A | 0.2 | 0.1 | 0.2 | 0.0 | 1.3 | 0.0 |
| 73.7 | A | 0.1 | 5.5 | 0.1 | 0.4 | 1.6 | 0.2 |
| 74.2 | A | 0.2 | 0.4 | 2.2 | 0.1 | 0.2 | 0.0 |
| 77.4 | A | 0.1 | 4.4 | 3.0 | 0.7 | 0.3 | 0.6 |
| 79.4 | A | 0.2 | 2.6 | 1.8 | 0.4 | 1.0 | 0.0 |
| 82.9 | A | 0.8 | 0.9 | 2.4 | 0.7 | 0.2 | 0.0 |
| 84.9 | A | 1.9 | 0.1 | 0.0 | 1.0 | 0.2 | 1.6 |
| 87.4 | A | 0.8 | 1.7 | 0.5 | 0.2 | 0.7 | 0.0 |
| 89.1 | A | 0.0 | 6.1 | 1.5 | 2.0 | 0.6 | 0.3 |
| 91.1 | A | 0.7 | 1.7 | 5.4 | 0.0 | 0.7 | 0.1 |
| 92.9 | A | 0.0 | 0.0 | 7.7 | 0.0 | 0.1 | 0.0 |
| 96.0 | A | 0.8 | 0.0 | 0.5 | 0.0 | 1.2 | 0.0 |
| 96.8 | A | 1.9 | 7.7 | 3.3 | 0.9 | 0.3 | 1.3 |
| 98.3 | A | 1.5 | 0.3 | 0.6 | 0.2 | 0.4 | 0.3 |
| 100.7 | A | 0.4 | 0.6 | 0.5 | 0.5 | 0.0 | 0.0 |
| 103.4 | A | 1.9 | 1.4 | 0.0 | 0.0 | 0.0 | 0.5 |
| 108.3 | A | 0.1 | 2.8 | 0.6 | 2.2 | 1.7 | 1.0 |
| 110.4 | A | 0.1 | 0.1 | 1.1 | 0.2 | 0.1 | 0.2 |
| 111.1 | A | 2.8 | 0.6 | 4.1 | 0.6 | 0.7 | 0.7 |
| 112.8 | A | 0.3 | 1.7 | 0.1 | 0.7 | 0.4 | 0.4 |
| 116.6 | A | 4.1 | 1.3 | 8.3 | 0.6 | 0.1 | 0.1 |
| 121.2 | A | 1.4 | 0.0 | 0.0 | 0.5 | 0.3 | 1.6 |
| 123.0 | A | 0.4 | 1.0 | 0.1 | 0.0 | 0.4 | 1.2 |
| 123.3 | A | 3.7 | 0.0 | 0.1 | 0.0 | 0.0 | 0.0 |
| 127.4 | A | 0.0 | 1.8 | 0.3 | 0.0 | 1.2 | 0.1 |
| 133.7 | A | 0.0 | 0.6 | 2.6 | 1.3 | 0.0 | 3.3 |
| 135.0 | A | 0.2 | 1.0 | 1.1 | 0.0 | 1.7 | 0.0 |
| 138.6 | A | 9.9 | 2.5 | 0.8 | 1.6 | 0.0 | 0.2 |
| 141.6 | A | 0.4 | 0.0 | 6.9 | 0.1 | 3.1 | 0.4 |
| 146.5 | A | 1.1 | 1.2 | 0.9 | 0.9 | 0.0 | 2.0 |
| 150.8 | A | 0.3 | 0.2 | 1.9 | 0.1 | 0.1 | 0.7 |
| 152.5 | A | 1.4 | 4.2 | 0.1 | 0.0 | 0.5 | 0.3 |
| 155.9 | A | 2.0 | 4.7 | 1.3 | 0.0 | 0.1 | 0.0 |
| 159.1 | A | 2.1 | 0.5 | 6.5 | 0.6 | 0.1 | 0.1 |
| 162.9 | A | 0.0 | 0.4 | 0.1 | 0.2 | 0.2 | 0.0 |
| 168.5 | A | 0.8 | 0.1 | 0.3 | 0.1 | 1.7 | 0.1 |
| 176.1 | A | 0.2 | 0.5 | 1.2 | 0.0 | 0.2 | 0.0 |
| 180.7 | A | 0.6 | 0.3 | 0.0 | 1.1 | 0.0 | 0.0 |
| 182.8 | A | 1.6 | 0.3 | 4.7 | 0.1 | 0.0 | 5.4 |
| 190.6 | A | 0.0 | 0.0 | 3.4 | 1.3 | 0.0 | 0.3 |
| 194.4 | A | 0.0 | 1.5 | 0.8 | 0.1 | 0.2 | 2.8 |
| 199.2 | A | 1.0 | 3.8 | 0.9 | 0.4 | 3.1 | 0.1 |
| 201.1 | A | 0.1 | 1.4 | 0.0 | 2.0 | 0.0 | 1.4 |
| 201.8 | A | 1.4 | 0.0 | 0.7 | 2.4 | 0.0 | 0.3 |
| 209.1 | A | 0.0 | 0.5 | 4.2 | 1.5 | 6.6 | 3.2 |
| 211.9 | A | 0.0 | 0.0 | 0.4 | 0.1 | 1.1 | 0.1 |
| 214.7 | A | 0.2 | 0.0 | 0.6 | 2.8 | 0.1 | 0.8 |
| 218.8 | A | 1.6 | 0.7 | 4.1 | 1.4 | 4.6 | 3.4 |
| 222.2 | A | 0.7 | 4.7 | 3.1 | 0.4 | 2.2 | 1.6 |
| 223.6 | A | 0.1 | 5.1 | 1.2 | 0.5 | 0.0 | 0.0 |
| 228.1 | A | 1.7 | 0.0 | 1.3 | 1.2 | 0.1 | 0.5 |
| 229.8 | A | 3.4 | 2.3 | 6.7 | 1.4 | 0.8 | 0.9 |
| 233.4 | A | 5.4 | 0.9 | 1.3 | 3.0 | 0.0 | 0.7 |
| 233.8 | A | 0.8 | 0.0 | 2.0 | 1.2 | 0.4 | 0.1 |
| 236.3 | A | 3.2 | 0.6 | 0.2 | 0.2 | 0.0 | 0.0 |
| 236.6 | A | 4.5 | 3.4 | 3.0 | 5.4 | 1.9 | 0.2 |
| 240.9 | A | 0.0 | 1.0 | 0.2 | 0.2 | 0.7 | 0.0 |
| 243.2 | A | 0.6 | 0.2 | 3.1 | 2.2 | 2.2 | 0.3 |
| 247.5 | A | 0.6 | 0.0 | 1.1 | 0.4 | 1.2 | 0.5 |
| 250.0 | A | 7.0 | 0.2 | 1.9 | 0.0 | 0.5 | 0.1 |
| 254.0 | A | 1.1 | 0.0 | 5.3 | 1.5 | 0.0 | 0.9 |
| 256.0 | A | 0.4 | 0.9 | 4.4 | 0.0 | 1.5 | 0.0 |
| 256.4 | A | 6.4 | 0.2 | 0.0 | 0.1 | 2.3 | 1.0 |
| 259.9 | A | 0.9 | 0.2 | 0.6 | 0.7 | 0.1 | 0.1 |
| 266.4 | A | 0.3 | 0.0 | 0.4 | 0.2 | 0.5 | 0.1 |
| 269.5 | A | 0.6 | 0.1 | 4.7 | 0.1 | 2.0 | 0.8 |
| 272.8 | A | 4.6 | 0.8 | 0.0 | 0.6 | 0.2 | 0.7 |
| 274.5 | A | 1.5 | 0.1 | 0.0 | 0.5 | 0.5 | 0.0 |
| 280.5 | A | 0.1 | 0.4 | 0.1 | 1.1 | 1.1 | 0.0 |
| 285.1 | A | 2.7 | 2.1 | 0.3 | 1.0 | 2.6 | 0.0 |
| 287.2 | A | 0.2 | 0.1 | 0.0 | 1.4 | 1.4 | 0.2 |
| 289.6 | A | 0.2 | 8.0 | 0.0 | 2.7 | 0.3 | 0.0 |
| 291.6 | A | 0.0 | 0.3 | 6.2 | 3.2 | 0.1 | 1.5 |
| 299.2 | A | 0.4 | 0.5 | 7.7 | 0.8 | 3.1 | 1.2 |
| 303.1 | A | 3.1 | 7.6 | 0.2 | 0.4 | 1.4 | 1.8 |
| 308.8 | A | 0.4 | 3.5 | 2.3 | 1.2 | 0.0 | 6.7 |
| 310.8 | A | 0.7 | 0.4 | 4.4 | 3.5 | 0.0 | 0.8 |
| 316.8 | A | 0.0 | 0.1 | 1.7 | 0.3 | 0.2 | 0.1 |
| 326.6 | A | 1.0 | 0.0 | 0.0 | 0.2 | 0.6 | 1.0 |
| 327.1 | A | 0.3 | 1.4 | 4.0 | 0.4 | 0.1 | 0.5 |
| 336.4 | A | 1.8 | 3.3 | 3.5 | 0.8 | 0.1 | 0.5 |
| 344.5 | A | 0.4 | 0.0 | 2.1 | 1.0 | 1.1 | 0.2 |
| 352.7 | A | 0.1 | 0.3 | 4.1 | 1.1 | 3.0 | 1.7 |
| 376.0 | A | 0.1 | 3.2 | 0.1 | 0.0 | 0.0 | 0.0 |
| 388.1 | A | 0.0 | 0.0 | 0.8 | 0.1 | 0.8 | 0.1 |
| 388.5 | A | 0.3 | 2.5 | 1.4 | 0.0 | 0.0 | 0.3 |
| 389.5 | A | 0.3 | 0.1 | 0.0 | 0.1 | 0.1 | 0.5 |
| 395.1 | A | 0.5 | 0.0 | 0.0 | 0.0 | 0.1 | 1.2 |
| 399.4 | A | 0.2 | 1.2 | 0.4 | 0.4 | 0.0 | 0.4 |
| 412.8 | A | 0.1 | 0.2 | 0.2 | 1.0 | 1.5 | 3.3 |
| 425.3 | A | 1.0 | 0.0 | 0.9 | 0.0 | 0.2 | 0.8 |
| 433.0 | A | 0.1 | 1.6 | 0.5 | 0.0 | 0.1 | 0.3 |
| 437.3 | A | 0.0 | 0.2 | 1.2 | 0.4 | 0.0 | 0.1 |
| 460.1 | A | 0.6 | 10.4 | 10.3 | 3.2 | 1.5 | 0.1 |
| 466.5 | A | 0.0 | 0.4 | 0.8 | 0.4 | 0.0 | 0.0 |
| 473.8 | A | 0.0 | 0.1 | 0.0 | 0.0 | 0.1 | 0.3 |
| 490.1 | A | 0.2 | 0.0 | 0.6 | 0.4 | 0.1 | 0.5 |
| 501.1 | A | 2.9 | 0.5 | 1.1 | 0.0 | 0.6 | 0.0 |
| 503.5 | A | 2.7 | 0.1 | 0.4 | 0.1 | 0.2 | 0.4 |
| 507.6 | A | 0.1 | 1.4 | 17.2 | 0.0 | 0.3 | 0.0 |
| 513.3 | A | 0.1 | 4.3 | 18.8 | 0.0 | 0.1 | 0.0 |
| 534.6 | A | 4.2 | 3.9 | 0.4 | 2.9 | 0.2 | 2.3 |
| 547.1 | A | 29.0 | 0.1 | 0.0 | 0.0 | 0.0 | 2.7 |
| 554.4 | A | 0.0 | 0.2 | 0.6 | 0.1 | 0.3 | 0.0 |
| 568.5 | A | 1.4 | 6.9 | 8.2 | 13.0 | 0.2 | 0.1 |
| 569.6 | A | 13.3 | 19.4 | 45.0 | 0.0 | 0.1 | 0.8 |
| 573.1 | A | 1.4 | 3.2 | 34.6 | 0.4 | 2.0 | 1.0 |
| 577.9 | A | 3.5 | 12.4 | 2.3 | 2.2 | 0.0 | 1.1 |
| 578.2 | A | 6.5 | 9.1 | 21.0 | 0.2 | 2.9 | 1.1 |
| 583.7 | A | 1.3 | 0.0 | 78.9 | 2.8 | 1.7 | 0.2 |
| 587.9 | A | 0.1 | 5.5 | 31.3 | 7.1 | 13.7 | 0.3 |
| 591.7 | A | 0.0 | 19.1 | 10.1 | 0.4 | 0.1 | 3.7 |
| 596.2 | A | 0.6 | 14.1 | 22.8 | 0.1 | 3.8 | 2.6 |
| 606.1 | A | 5.5 | 0.7 | 6.7 | 2.2 | 0.4 | 0.1 |
| 606.2 | A | 100.0 | 19.3 | 48.0 | 0.1 | 0.0 | 0.9 |
| 611.0 | A | 0.3 | 0.3 | 0.2 | 0.1 | 0.1 | 0.0 |
| 612.3 | A | 25.7 | 13.6 | 23.1 | 0.1 | 0.4 | 1.4 |
| 619.0 | A | 0.1 | 1.2 | 0.0 | 0.0 | 0.4 | 0.2 |
| 625.0 | A | 0.1 | 0.2 | 0.3 | 0.1 | 0.1 | 0.1 |
| 635.3 | A | 0.3 | 1.3 | 6.1 | 0.8 | 0.0 | 0.7 |
| 651.4 | A | 3.2 | 29.6 | 14.4 | 0.2 | 0.1 | 0.0 |
| 668.1 | A | 0.3 | 0.0 | 0.0 | 0.1 | 0.1 | 0.2 |
| 672.8 | A | 3.9 | 6.2 | 4.5 | 0.1 | 0.0 | 0.0 |
| 706.7 | A | 0.1 | 0.1 | 0.5 | 0.0 | 0.1 | 1.1 |
| 724.2 | A | 0.1 | 0.1 | 0.1 | 0.2 | 0.4 | 0.5 |
| 797.8 | A | 0.0 | 0.0 | 0.1 | 0.2 | 0.0 | 0.1 |
| 899.0 | A | 3.6 | 2.9 | 2.1 | 0.0 | 0.0 | 0.0 |
| 1186.4 | A | 0.0 | 0.4 | 0.0 | 0.1 | 0.3 | 0.0 |
| 1224.0 | A | 0.4 | 0.2 | 0.2 | 0.0 | 0.2 | 0.0 |
| 1235.4 | A | 0.2 | 0.0 | 0.3 | 0.1 | 0.0 | 0.2 |

The polar modes' values are for transverse waves, and a geometry that makes a longitudinal or an oblique wave would shift them.

The Raman tensors are static ones, which hold for a laser well below the crystal's electronic transitions. On its k-mesh, r²SCAN+rVV10+U gives a gap of 2.24 eV and a smallest direct gap of 2.25 eV. The HSE06 run for the field gives a gap of 3.57 eV on its own mesh. The laser's 2.33 eV lies within the range of these gaps, so the light may be absorbed, and the scattering may be resonant or nearly so.

These gaps are only a guide to where absorption starts, since semilocal functionals tend to make gaps too small, a k-mesh can miss the band edges, and excitons are left out. The modes' frequencies and symmetries don't depend on the laser, but the strengths are those of scattering far from resonance, and a spectrum measured with this laser may have different ones.

A band gap doesn't give the energies of any transitions within the d shell of Mn and the d shell of Pt, which can lie below it. One near the laser's energy could change the lines' strengths.

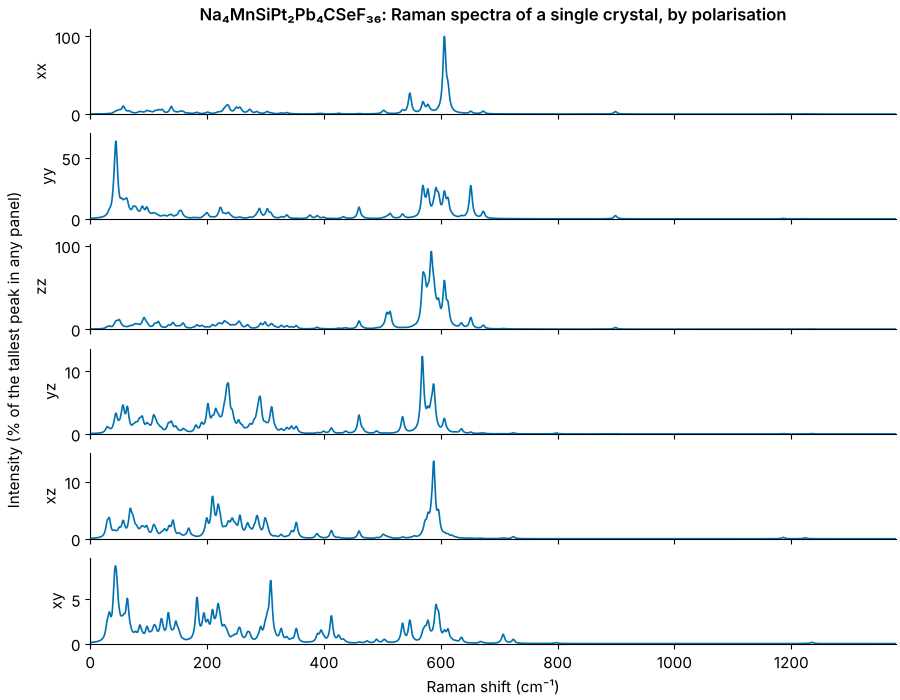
The Raman spectra of a single crystal of ordering F3-1 (P1) at 532 nm and 300 K, with resonance left out. Each panel's two letters are the Cartesian axes along which the incoming and the scattered light are polarised, and each has its own scale. Lines are drawn 6 cm⁻¹ wide.

### Ordering F3-5 (P1)

It stands for 16% of the polymorph at 300 K. Its modes are its own, so what follows isn't averaged with other orderings.

The modes are from r²SCAN+rVV10 with a Hubbard U of 5.5 eV on Mn and 3.33 eV on Pt, and the response to a field from HSE06, in our DFT code. The log of the vibrations tells of the spins and the U.

A single crystal shows a mode's Raman tensor entry by entry. With the laser polarised along i and the analyser along j, a line's area goes as the square of the entry ij, summed over a degenerate mode's partners, times (ν₀ − ν)⁴ (n + 1)/ν, as in a powder. The tensors are those calculated for the Raman spectrum, in the Cartesian axes of the relaxed cell, and are printed in its log.

The largest area is that of the mode at 601 cm⁻¹ (A) in the geometry zz, where the squared entry is 9.6714 Å⁴/amu. With that as 100, at 532 nm and 300 K, the areas are:

| cm⁻¹ | Symmetry | xx | yy | zz | yz | xz | xy |
| --- | --- | --- | --- | --- | --- | --- | --- |
| 28.6 | A | 0.0 | 0.2 | 7.7 | 2.5 | 3.6 | 3.4 |
| 32.3 | A | 1.1 | 0.7 | 0.8 | 0.8 | 3.6 | 1.5 |
| 39.6 | A | 0.0 | 4.0 | 0.6 | 0.2 | 0.8 | 1.4 |
| 40.8 | A | 1.3 | 2.6 | 0.0 | 0.0 | 0.6 | 3.1 |
| 43.1 | A | 0.9 | 56.5 | 8.2 | 0.4 | 0.3 | 4.5 |
| 45.9 | A | 0.4 | 0.2 | 0.0 | 0.6 | 0.1 | 0.7 |
| 48.5 | A | 3.1 | 25.1 | 5.3 | 1.1 | 0.4 | 0.4 |
| 49.9 | A | 1.1 | 0.2 | 1.5 | 2.4 | 0.6 | 0.2 |
| 52.1 | A | 4.7 | 3.5 | 0.2 | 4.5 | 0.6 | 1.0 |
| 55.1 | A | 3.9 | 0.3 | 0.2 | 0.1 | 0.0 | 0.6 |
| 57.2 | A | 0.0 | 5.7 | 5.5 | 0.1 | 0.6 | 0.1 |
| 59.3 | A | 0.0 | 0.6 | 1.4 | 0.2 | 0.1 | 0.1 |
| 62.1 | A | 0.6 | 1.1 | 0.9 | 0.3 | 0.2 | 0.1 |
| 64.6 | A | 0.2 | 5.6 | 0.0 | 4.5 | 1.8 | 4.9 |
| 66.0 | A | 0.0 | 1.5 | 4.2 | 0.4 | 0.3 | 0.0 |
| 67.4 | A | 0.0 | 1.5 | 0.3 | 0.0 | 2.9 | 0.8 |
| 71.1 | A | 0.6 | 1.1 | 6.2 | 0.1 | 0.1 | 0.1 |
| 71.5 | A | 0.1 | 5.8 | 1.1 | 0.2 | 1.0 | 1.0 |
| 73.4 | A | 0.0 | 2.2 | 1.3 | 0.8 | 2.5 | 0.0 |
| 76.5 | A | 1.1 | 0.0 | 0.2 | 0.3 | 0.5 | 0.2 |
| 77.0 | A | 2.6 | 2.8 | 2.7 | 0.7 | 0.2 | 0.1 |
| 79.7 | A | 0.1 | 0.8 | 2.7 | 0.5 | 0.1 | 0.0 |
| 83.3 | A | 0.4 | 2.4 | 1.6 | 0.4 | 0.0 | 0.1 |
| 85.5 | A | 0.2 | 8.2 | 0.6 | 0.1 | 0.2 | 0.0 |
| 87.2 | A | 0.0 | 1.1 | 0.4 | 0.2 | 1.3 | 0.3 |
| 87.8 | A | 0.3 | 6.2 | 4.1 | 3.6 | 0.6 | 0.5 |
| 88.9 | A | 0.1 | 3.8 | 4.7 | 0.1 | 0.7 | 0.0 |
| 93.5 | A | 1.1 | 0.3 | 1.6 | 0.0 | 0.1 | 0.0 |
| 95.2 | A | 1.2 | 4.2 | 9.9 | 0.3 | 0.1 | 0.1 |
| 96.5 | A | 0.0 | 2.0 | 0.6 | 0.0 | 1.2 | 0.0 |
| 99.4 | A | 3.4 | 1.7 | 8.2 | 0.5 | 0.2 | 0.1 |
| 100.2 | A | 1.0 | 0.1 | 0.0 | 0.2 | 0.0 | 0.1 |
| 102.4 | A | 2.2 | 0.0 | 3.3 | 0.1 | 0.1 | 2.8 |
| 105.2 | A | 0.1 | 2.5 | 0.5 | 1.4 | 1.6 | 0.7 |
| 111.2 | A | 0.0 | 0.0 | 0.3 | 0.0 | 0.1 | 0.1 |
| 113.1 | A | 0.0 | 0.2 | 0.6 | 0.1 | 0.6 | 0.2 |
| 114.8 | A | 0.1 | 0.0 | 2.8 | 0.0 | 0.1 | 0.0 |
| 116.0 | A | 0.1 | 0.2 | 0.5 | 0.1 | 0.4 | 0.6 |
| 121.0 | A | 0.0 | 1.3 | 2.7 | 0.7 | 0.1 | 0.2 |
| 124.9 | A | 5.1 | 1.9 | 0.2 | 0.1 | 0.1 | 0.1 |
| 126.3 | A | 2.0 | 0.3 | 0.0 | 0.1 | 0.9 | 0.0 |
| 132.9 | A | 0.0 | 0.9 | 0.0 | 0.0 | 0.2 | 2.7 |
| 133.7 | A | 0.1 | 1.4 | 0.3 | 2.4 | 0.2 | 0.5 |
| 136.9 | A | 2.9 | 0.1 | 7.6 | 0.0 | 3.4 | 0.4 |
| 141.1 | A | 6.5 | 0.4 | 0.4 | 0.1 | 0.3 | 0.9 |
| 142.2 | A | 0.0 | 0.5 | 6.5 | 0.0 | 0.2 | 0.6 |
| 146.5 | A | 2.6 | 0.0 | 0.1 | 0.2 | 0.9 | 0.0 |
| 151.7 | A | 0.6 | 0.3 | 2.4 | 0.4 | 0.9 | 0.1 |
| 153.6 | A | 5.3 | 0.0 | 0.0 | 0.3 | 0.6 | 1.4 |
| 157.5 | A | 0.1 | 3.8 | 1.4 | 0.0 | 0.1 | 0.1 |
| 160.4 | A | 0.2 | 0.3 | 3.6 | 1.5 | 0.8 | 0.0 |
| 166.2 | A | 0.3 | 6.8 | 9.8 | 0.2 | 0.0 | 1.1 |
| 174.1 | A | 0.3 | 1.8 | 0.7 | 0.1 | 0.1 | 0.1 |
| 178.3 | A | 0.4 | 0.3 | 0.4 | 0.6 | 0.0 | 0.1 |
| 182.2 | A | 2.1 | 0.1 | 1.7 | 1.4 | 0.0 | 0.5 |
| 185.5 | A | 0.2 | 0.0 | 3.1 | 0.4 | 0.5 | 0.6 |
| 188.5 | A | 0.0 | 1.3 | 1.8 | 0.3 | 0.7 | 1.0 |
| 193.4 | A | 0.7 | 4.3 | 0.1 | 0.1 | 1.7 | 2.6 |
| 201.1 | A | 0.9 | 0.1 | 2.5 | 0.0 | 0.0 | 1.1 |
| 203.6 | A | 2.8 | 0.7 | 4.7 | 0.7 | 3.1 | 0.2 |
| 207.1 | A | 0.7 | 5.8 | 1.0 | 4.7 | 0.3 | 0.6 |
| 208.9 | A | 0.1 | 0.0 | 2.4 | 0.4 | 0.6 | 1.0 |
| 214.5 | A | 0.5 | 0.5 | 0.3 | 0.6 | 0.8 | 1.3 |
| 215.1 | A | 1.0 | 0.0 | 1.5 | 0.1 | 0.1 | 0.2 |
| 217.8 | A | 0.4 | 0.2 | 4.5 | 0.0 | 0.0 | 0.1 |
| 223.5 | A | 2.0 | 0.2 | 2.6 | 1.3 | 0.1 | 3.9 |
| 225.6 | A | 0.3 | 2.1 | 0.1 | 0.0 | 1.9 | 0.2 |
| 228.9 | A | 0.0 | 0.0 | 0.7 | 3.4 | 0.3 | 0.0 |
| 230.5 | A | 1.6 | 0.3 | 0.1 | 1.3 | 1.4 | 0.0 |
| 233.4 | A | 8.6 | 6.1 | 3.5 | 0.5 | 0.9 | 0.0 |
| 234.2 | A | 1.3 | 6.0 | 5.8 | 0.7 | 0.6 | 0.8 |
| 235.9 | A | 2.7 | 2.8 | 0.2 | 7.7 | 3.3 | 0.0 |
| 238.4 | A | 0.0 | 1.3 | 3.2 | 1.3 | 3.7 | 0.0 |
| 239.3 | A | 3.8 | 1.3 | 9.3 | 0.0 | 1.3 | 1.6 |
| 245.0 | A | 0.6 | 1.0 | 0.0 | 0.0 | 0.0 | 0.9 |
| 247.3 | A | 2.0 | 0.8 | 0.1 | 0.3 | 1.0 | 0.0 |
| 252.5 | A | 7.0 | 0.0 | 5.9 | 1.8 | 1.1 | 0.3 |
| 255.9 | A | 0.2 | 1.0 | 3.7 | 0.0 | 0.7 | 0.6 |
| 257.9 | A | 6.3 | 0.0 | 1.1 | 0.0 | 2.7 | 1.4 |
| 260.2 | A | 1.2 | 1.8 | 3.2 | 0.1 | 0.2 | 0.1 |
| 264.7 | A | 0.3 | 0.1 | 0.2 | 0.3 | 0.2 | 0.0 |
| 269.5 | A | 0.3 | 0.4 | 0.1 | 0.4 | 0.1 | 0.2 |
| 270.5 | A | 5.6 | 1.3 | 0.0 | 1.3 | 0.0 | 1.8 |
| 273.9 | A | 1.2 | 0.2 | 0.0 | 0.4 | 0.0 | 0.3 |
| 276.6 | A | 0.6 | 0.0 | 0.0 | 1.1 | 1.8 | 2.8 |
| 283.5 | A | 0.3 | 0.8 | 2.0 | 1.0 | 2.1 | 0.2 |
| 284.0 | A | 0.1 | 1.2 | 0.0 | 0.5 | 4.5 | 0.9 |
| 285.4 | A | 0.0 | 0.7 | 4.8 | 0.2 | 1.4 | 0.2 |
| 288.0 | A | 0.0 | 3.0 | 0.7 | 1.1 | 3.2 | 0.0 |
| 290.4 | A | 0.7 | 4.4 | 0.5 | 2.2 | 0.9 | 0.2 |
| 292.8 | A | 0.2 | 0.2 | 4.0 | 0.0 | 1.2 | 2.8 |
| 296.9 | A | 4.6 | 2.9 | 0.4 | 9.9 | 0.0 | 2.5 |
| 303.5 | A | 0.9 | 0.2 | 0.4 | 0.2 | 1.7 | 0.9 |
| 309.7 | A | 0.9 | 0.6 | 2.0 | 2.4 | 0.2 | 0.0 |
| 316.1 | A | 0.3 | 0.0 | 1.7 | 0.0 | 0.5 | 0.0 |
| 323.0 | A | 0.0 | 0.3 | 1.2 | 0.0 | 0.0 | 0.2 |
| 327.1 | A | 1.6 | 3.1 | 0.5 | 0.0 | 0.1 | 1.5 |
| 334.8 | A | 1.5 | 0.5 | 2.5 | 0.8 | 0.5 | 0.2 |
| 343.9 | A | 0.0 | 0.8 | 3.1 | 0.1 | 1.3 | 1.6 |
| 349.5 | A | 0.0 | 1.6 | 11.2 | 2.3 | 0.0 | 3.3 |
| 373.0 | A | 0.3 | 3.3 | 0.6 | 0.0 | 0.2 | 0.2 |
| 385.8 | A | 0.4 | 0.9 | 1.8 | 0.0 | 0.3 | 0.0 |
| 387.7 | A | 0.1 | 1.9 | 0.1 | 0.0 | 0.4 | 1.5 |
| 391.1 | A | 0.2 | 0.0 | 0.0 | 0.0 | 0.0 | 0.1 |
| 393.7 | A | 0.7 | 0.0 | 0.0 | 0.0 | 0.4 | 1.1 |
| 397.4 | A | 0.4 | 0.8 | 0.0 | 0.4 | 0.0 | 0.4 |
| 410.9 | A | 0.1 | 0.6 | 0.0 | 0.6 | 0.9 | 2.0 |
| 424.4 | A | 1.0 | 0.2 | 2.0 | 0.1 | 0.0 | 0.4 |
| 429.1 | A | 0.1 | 1.1 | 0.3 | 0.0 | 0.1 | 0.0 |
| 436.8 | A | 0.0 | 0.0 | 0.8 | 0.4 | 0.0 | 0.0 |
| 456.6 | A | 0.8 | 11.4 | 11.1 | 3.3 | 1.8 | 0.0 |
| 465.4 | A | 0.0 | 0.1 | 0.6 | 0.3 | 0.0 | 0.1 |
| 475.1 | A | 0.1 | 0.2 | 0.1 | 0.1 | 0.0 | 0.3 |
| 487.0 | A | 0.2 | 0.4 | 1.5 | 0.6 | 0.2 | 0.5 |
| 493.5 | A | 2.2 | 0.0 | 40.4 | 2.9 | 3.2 | 0.7 |
| 500.0 | A | 0.2 | 4.0 | 11.8 | 1.3 | 0.2 | 0.3 |
| 507.1 | A | 2.0 | 2.1 | 7.8 | 1.3 | 0.1 | 0.4 |
| 514.4 | A | 0.1 | 1.9 | 1.4 | 0.6 | 0.0 | 0.7 |
| 544.2 | A | 0.6 | 0.8 | 0.1 | 2.0 | 0.4 | 0.3 |
| 547.5 | A | 27.4 | 0.2 | 0.1 | 1.0 | 0.0 | 3.6 |
| 559.3 | A | 11.7 | 7.2 | 3.8 | 0.0 | 0.0 | 0.2 |
| 565.8 | A | 16.7 | 42.9 | 84.4 | 4.9 | 0.2 | 0.1 |
| 566.7 | A | 0.1 | 7.8 | 0.3 | 0.1 | 0.0 | 0.0 |
| 570.0 | A | 3.7 | 6.2 | 0.7 | 8.4 | 1.1 | 0.3 |
| 571.2 | A | 1.2 | 1.8 | 8.4 | 0.2 | 0.9 | 0.6 |
| 582.1 | A | 3.5 | 3.0 | 26.9 | 4.0 | 13.8 | 2.4 |
| 585.3 | A | 8.6 | 3.8 | 2.5 | 0.0 | 1.5 | 0.2 |
| 593.8 | A | 0.5 | 3.2 | 17.3 | 1.2 | 0.0 | 3.8 |
| 597.9 | A | 0.0 | 5.8 | 5.1 | 5.4 | 0.3 | 0.0 |
| 601.3 | A | 15.2 | 5.7 | 100.0 | 0.7 | 4.2 | 0.1 |
| 606.0 | A | 27.7 | 4.0 | 5.6 | 1.9 | 0.0 | 0.4 |
| 608.2 | A | 65.2 | 5.4 | 88.8 | 0.6 | 0.1 | 2.0 |
| 611.2 | A | 1.5 | 0.4 | 0.0 | 0.0 | 0.1 | 0.0 |
| 614.4 | A | 13.0 | 2.7 | 0.1 | 0.9 | 0.4 | 1.1 |
| 618.8 | A | 0.5 | 1.3 | 0.3 | 0.1 | 0.3 | 0.2 |
| 624.8 | A | 0.1 | 0.3 | 0.2 | 0.1 | 0.1 | 0.2 |
| 638.2 | A | 2.0 | 10.8 | 5.9 | 0.0 | 0.2 | 0.1 |
| 644.1 | A | 1.3 | 32.2 | 8.2 | 0.2 | 0.0 | 0.0 |
| 655.6 | A | 2.9 | 7.0 | 7.0 | 0.6 | 0.1 | 0.5 |
| 673.8 | A | 2.6 | 6.1 | 3.9 | 0.0 | 0.0 | 0.0 |
| 702.3 | A | 0.3 | 0.3 | 0.8 | 0.0 | 0.1 | 1.5 |
| 722.3 | A | 0.1 | 0.2 | 0.0 | 0.2 | 0.2 | 0.5 |
| 804.4 | A | 0.0 | 0.0 | 0.2 | 0.2 | 0.0 | 0.1 |
| 898.5 | A | 3.7 | 2.9 | 2.1 | 0.0 | 0.0 | 0.0 |
| 1180.7 | A | 0.0 | 0.4 | 0.0 | 0.0 | 0.3 | 0.0 |
| 1225.7 | A | 0.4 | 0.3 | 0.1 | 0.0 | 0.1 | 0.0 |
| 1239.1 | A | 0.0 | 0.0 | 0.7 | 0.1 | 0.1 | 0.2 |

The polar modes' values are for transverse waves, and a geometry that makes a longitudinal or an oblique wave would shift them.

The Raman tensors are static ones, which hold for a laser well below the crystal's electronic transitions. On its k-mesh, r²SCAN+rVV10+U gives 2.22 eV for both the gap and the smallest direct gap. The HSE06 run for the field gives a gap of 3.54 eV on its own mesh. The laser's 2.33 eV lies within the range of these gaps, so the light may be absorbed, and the scattering may be resonant or nearly so.

These gaps are only a guide to where absorption starts, since semilocal functionals tend to make gaps too small, a k-mesh can miss the band edges, and excitons are left out. The modes' frequencies and symmetries don't depend on the laser, but the strengths are those of scattering far from resonance, and a spectrum measured with this laser may have different ones.

A band gap doesn't give the energies of any transitions within the d shell of Mn and the d shell of Pt, which can lie below it. One near the laser's energy could change the lines' strengths.

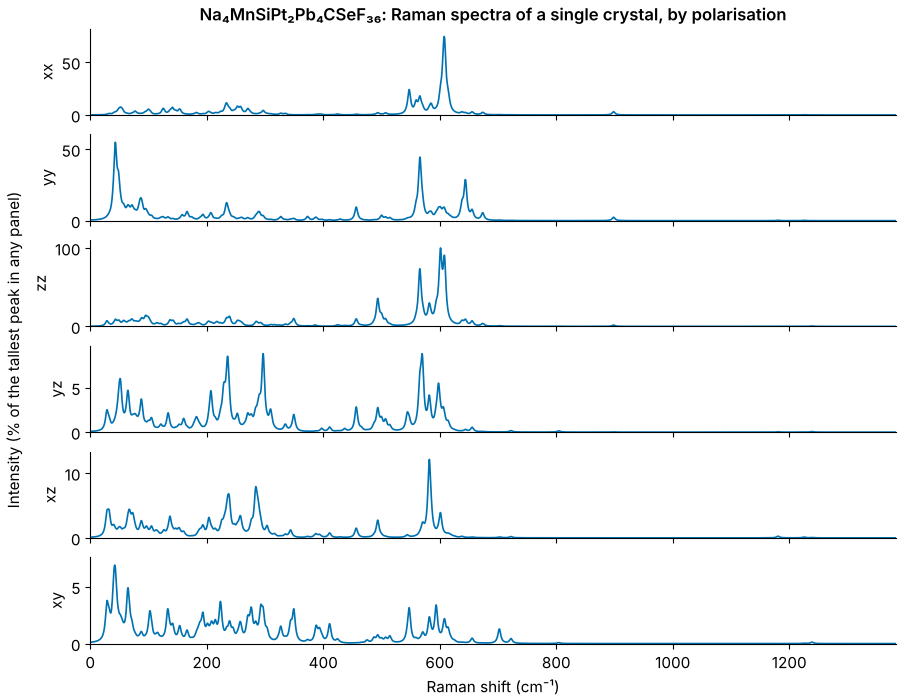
The Raman spectra of a single crystal of ordering F3-5 (P1) at 532 nm and 300 K, with resonance left out. Each panel's two letters are the Cartesian axes along which the incoming and the scattered light are polarised, and each has its own scale. Lines are drawn 6 cm⁻¹ wide.

## Isotope shifts of the vibrations: polymorph F3 of Na4MnSiPt2Pb4CSeF36

### Ordering F3-1 (P1)

It stands for 84% of the polymorph at 300 K. Its modes are its own, so what follows isn't averaged with other orderings.

The modes are from r²SCAN+rVV10 with a Hubbard U of 5.5 eV on Mn and 3.33 eV on Pt, in our DFT code. The log of the vibrations tells of the spins and the U.

Changing an isotope changes the masses and leaves the force constants alone, so the shifts show which atoms each line belongs to. The dynamical matrix was built again from the force constants that were calculated for the vibrations at Γ, with each of the elements below in turn given another mass, and modes were paired by the overlap of their eigenvectors. A star marks a pair whose squared overlap is under 0.7, where the new mass mixes neighbouring modes and the shift means little. The masses are physical constants.

| Element | Usual mass (amu) | Substituted mass (amu) |
| --- | --- | --- |
| C | 12.011 | 13.003 |
| Si | 28.085 | 29.974 |
| Se | 78.971 | 81.917 |

| cm⁻¹ | Symmetry | C's share (%), and shift with ¹³C (cm⁻¹) | Si's share (%), and shift with ³⁰Si (cm⁻¹) | Se's share (%), and shift with ⁸²Se (cm⁻¹) |
| --- | --- | --- | --- | --- |
| 28.8 | A | 1, -0.01 | 0, 0.00 | 5, -0.03 |
| 32.7 | A | 1, -0.02 | 0, -0.01 | 0, 0.00 |
| 40.5 | A | 2, -0.03 | 1, -0.02 | 5, -0.04 |
| 41.7 | A | 1, -0.02 | 0, -0.01 | 12, -0.09 |
| 43.7 | A | 1, -0.01 | 1, -0.01 | 1, -0.01 |
| 45.3 | A | 3, -0.05 | 1, -0.01 | 4, -0.04 |
| 46.1 | A | 3, -0.05 | 1, -0.01 | 1, -0.01 |
| 49.7 | A | 1, -0.02 | 0, -0.01 | 2, -0.02 |
| 53.8 | A | 1, -0.02 | 2, -0.04 | 1, -0.01 |
| 56.3 | A | 1, -0.03 | 0, -0.01 | 4, -0.05 |
| 57.9 | A | 0, 0.00 | 0, 0.00 | 1, -0.01 |
| 59.7 | A | 0, -0.01 | 1, -0.03 | 1, -0.01 |
| 62.3 | A | 1, -0.04 | 0, 0.00 | 5, -0.06 |
| 63.6 | A | 2, -0.05 | 0, -0.01 | 1, -0.01 |
| 66.1 | A | 2, -0.05 | 1, -0.01 | 0, 0.00 |
| 68.2 | A | 1, -0.02 | 2, -0.05 | 0, -0.01 |
| 69.6 | A | 2, -0.05 | 0, -0.01 | 0, -0.01 |
| 71.6 | A | 1, -0.03 | 2, -0.04 | 6, -0.08 |
| 73.7 | A | 1, -0.05 | 1, -0.02 | 2, -0.03 |
| 74.2 | A | 1, -0.04 | 1, -0.01 | 5, -0.07 |
| 77.4 | A | 2, -0.05 | 0, -0.01 | 5, -0.07 |
| 79.4 | A | 1, -0.02 | 0, -0.01 | 1, -0.01 |
| 82.9 | A | 0, -0.01 | 0, -0.01 | 3, -0.05 |
| 84.9 | A | 0, -0.01 | 0, -0.01 | 5, -0.08 |
| 87.4 | A | 0, 0.00 | 0, 0.00 | 1, -0.01 |
| 89.1 | A | 3, -0.11 | 2, -0.07 | 6, -0.10 |
| 91.1 | A | 1, -0.03 | 1, -0.03 | 2, -0.04 |
| 92.9 | A | 1, -0.04 | 3, -0.08 | 6, -0.10 |
| 96.0 | A | 2, -0.07 | 1, -0.03 | 1, -0.02 |
| 96.8 | A | 0, -0.01 | 2, -0.08 | 3, -0.06 |
| 98.3 | A | 0, -0.02 | 2, -0.06 | 4, -0.08 |
| 100.7 | A | 1, -0.03 | 2, -0.07 | 2, -0.03 |
| 103.4 | A | 0, 0.00 | 0, -0.02 | 0, -0.01 |
| 108.3 | A | 0, 0.00 | 1, -0.04 | 3, -0.06 |
| 110.4 | A | 0, 0.00 | 0, -0.01 | 2, -0.04 |
| 111.1 | A | 0, -0.01 | 1, -0.03 | 3, -0.06 |
| 112.8 | A | 1, -0.03 | 3, -0.12 | 2, -0.05 |
| 116.6 | A | 0, 0.00 | 2, -0.06 | 3, -0.06 |
| 121.2 | A | 0, -0.01 | 2, -0.08 | 2, -0.05 |
| 123.0 | A | 0, 0.00 | 3, -0.11 | 3, -0.08 |
| 123.3 | A | 0, 0.00 | 1, -0.02 | 7, -0.14 |
| 127.4 | A | 0, 0.00 | 1, -0.03 | 0, -0.01 |
| 133.7 | A | 0, 0.00 | 0, -0.02 | 0, 0.00 |
| 135.0 | A | 0, -0.01 | 0, 0.00 | 4, -0.10 |
| 138.6 | A | 0, 0.00 | 0, -0.01 | 0, -0.01 |
| 141.6 | A | 0, 0.00 | 0, -0.01 | 1, -0.04 |
| 146.5 | A | 0, 0.00 | 1, -0.03 | 2, -0.04 |
| 150.8 | A | 0, -0.01 | 1, -0.03 | 0, -0.01 |
| 152.5 | A | 0, 0.00 | 1, -0.06 | 4, -0.11 |
| 155.9 | A | 0, 0.00 | 1, -0.03 | 0, -0.01 |
| 159.1 | A | 0, 0.00 | 0, -0.01 | 1, -0.02 |
| 162.9 | A | 0, -0.01 | 0, -0.01 | 1, -0.02 |
| 168.5 | A | 0, 0.00 | 1, -0.06 | 0, 0.00 |
| 176.1 | A | 0, 0.00 | 0, -0.01 | 0, 0.00 |
| 180.7 | A | 0, 0.00 | 0, -0.02 | 2, -0.06 |
| 182.8 | A | 0, 0.00 | 0, 0.00 | 0, 0.00 |
| 190.6 | A | 0, 0.00 | 0, 0.00 | 0, 0.00 |
| 194.4 | A | 0, 0.00 | 0, -0.01 | 0, 0.00 |
| 199.2 | A | 0, 0.00 | 0, -0.02 | 1, -0.02 |
| 201.1 | A | 0, 0.00 | 0, -0.02 | 0, -0.01 |
| 201.8 | A | 0, 0.00 | 0, 0.00 | 0, -0.01 |
| 209.1 | A | 0, 0.00 | 0, -0.01 | 0, -0.01 |
| 211.9 | A | 0, 0.00 | 0, -0.02 | 1, -0.02 |
| 214.7 | A | 0, 0.00 | 0, -0.03 | 0, 0.00 |
| 218.8 | A | 0, 0.00 | 0, -0.02 | 1, -0.06 |
| 222.2 | A | 0, 0.00 | 0, -0.01 | 1, -0.03 |
| 223.6 | A | 0, 0.00 | 0, 0.00 | 0, 0.00 |
| 228.1 | A | 0, 0.00 | 0, -0.01 | 0, -0.01 |
| 229.8 | A | 0, 0.00 | 0, 0.00 | 2, -0.07 |
| 233.4 | A | 0, 0.00 | 0, 0.00 | 0, 0.00 |
| 233.8 | A | 0, 0.00 | 0, -0.01 | 0, -0.01 |
| 236.3 | A | 0, 0.00 | 0, -0.01 | 0, -0.02 |
| 236.6 | A | 0, 0.00 | 0, -0.02 | 0, 0.00 |
| 240.9 | A | 0, 0.00 | 0, 0.00 | 0, 0.00 |
| 243.2 | A | 0, 0.00 | 0, -0.03 | 1, -0.05 |
| 247.5 | A | 0, 0.00 | 0, -0.01 | 0, -0.01 |
| 250.0 | A | 0, 0.00 | 0, -0.01 | 1, -0.03 |
| 254.0 | A | 0, 0.00 | 0, -0.01 | 0, 0.00 |
| 256.0 | A | 0, 0.00 | 0, 0.00 | 0, 0.00 |
| 256.4 | A | 0, 0.00 | 0, -0.01 | 0, -0.01 |
| 259.9 | A | 0, 0.00 | 0, -0.02 | 0, 0.00 |
| 266.4 | A | 0, 0.00 | 0, 0.00 | 0, -0.01 |
| 269.5 | A | 0, 0.00 | 0, -0.02 | 0, -0.01 |
| 272.8 | A | 0, 0.00 | 0, -0.02 | 0, -0.01 |
| 274.5 | A | 0, 0.00 | 0, -0.01 | 1, -0.03 |
| 280.5 | A | 0, 0.00 | 0, -0.03 | 0, 0.00 |
| 285.1 | A | 0, 0.00 | 0, 0.00 | 0, 0.00 |
| 287.2 | A | 0, 0.00 | 0, -0.01 | 0, -0.02 |
| 289.6 | A | 0, 0.00 | 0, -0.01 | 0, -0.01 |
| 291.6 | A | 0, 0.00 | 0, -0.01 | 1, -0.05 |
| 299.2 | A | 0, 0.00 | 0, 0.00 | 0, 0.00 |
| 303.1 | A | 0, 0.00 | 0, 0.00 | 0, -0.01 |
| 308.8 | A | 0, 0.00 | 0, 0.00 | 2, -0.11 |
| 310.8 | A | 0, 0.00 | 0, -0.01 | 2, -0.10 |
| 316.8 | A | 0, 0.00 | 0, -0.01 | 4, -0.22 |
| 326.6 | A | 0, 0.00 | 0, -0.01 | 7, -0.47 |
| 327.1 | A | 0, 0.00 | 0, -0.01 | 1, -0.02 |
| 336.4 | A | 0, 0.00 | 1, -0.06 | 12, -0.71 |
| 344.5 | A | 0, 0.00 | 0, 0.00 | 1, -0.04 |
| 352.7 | A | 0, 0.00 | 0, -0.01 | 0, 0.00 |
| 376.0 | A | 0, 0.00 | 0, 0.00 | 12, -0.84 |
| 388.1 | A | 0, 0.00 | 0, -0.02 | 5, -0.42 |
| 388.5 | A | 0, 0.00 | 0, -0.05 | 6, -0.40 |
| 389.5 | A | 0, 0.00 | 0, -0.03 | 3, -0.17 |
| 395.1 | A | 0, 0.00 | 0, -0.03 | 0, -0.01 |
| 399.4 | A | 0, 0.00 | 0, -0.01 | 6, -0.44 |
| 412.8 | A | 0, 0.00 | 0, -0.04 | 10, -0.73 |
| 425.3 | A | 0, 0.00 | 0, -0.04 | 3, -0.24 |
| 433.0 | A | 0, 0.00 | 1, -0.21 | 15, -1.09 |
| 437.3 | A | 0, 0.00 | 0, -0.03 | 2, -0.10 |
| 460.1 | A | 0, -0.02 | 3, -0.70 | 12, -1.02 |
| 466.5 | A | 0, 0.00 | 19, -2.72 | 1, -0.09 |
| 473.8 | A | 0, 0.00 | 17, -2.69 | 1, -0.05 |
| 490.1 | A | 0, 0.00 | 2, -0.35 | 0, -0.01 |
| 501.1 | A | 0, 0.00 | 7, -2.29* | 0, 0.00 |
| 503.5 | A | 0, 0.00 | 14, -1.18* | 0, -0.04 |
| 507.6 | A | 0, 0.00 | 1, -0.12 | 0, -0.01 |
| 513.3 | A | 0, 0.00 | 0, -0.04 | 0, -0.03 |
| 534.6 | A | 0, -0.01 | 0, -0.01 | 13, -1.24 |
| 547.1 | A | 0, 0.00 | 0, 0.00 | 0, -0.03 |
| 554.4 | A | 0, 0.00 | 0, 0.00 | 0, 0.00 |
| 568.5 | A | 0, 0.00 | 0, -0.01 | 0, -0.02 |
| 569.6 | A | 0, 0.00 | 0, -0.02 | 0, -0.01 |
| 573.1 | A | 0, 0.00 | 0, 0.00 | 0, -0.01 |
| 577.9 | A | 0, 0.00 | 0, -0.03 | 0, -0.01 |
| 578.2 | A | 0, 0.00 | 0, -0.01 | 0, -0.02 |
| 583.7 | A | 0, 0.00 | 0, 0.00 | 0, -0.01 |
| 587.9 | A | 0, 0.00 | 0, -0.03 | 0, -0.03 |
| 591.7 | A | 0, 0.00 | 0, -0.03 | 0, -0.02 |
| 596.2 | A | 0, -0.02 | 0, -0.01 | 0, -0.01 |
| 606.1 | A | 0, -0.02 | 0, -0.08 | 0, -0.01 |
| 606.2 | A | 0, -0.04 | 0, 0.00 | 0, 0.00 |
| 611.0 | A | 7, -1.81 | 0, 0.00 | 0, -0.01 |
| 612.3 | A | 0, -0.01 | 0, -0.04 | 0, 0.00 |
| 619.0 | A | 7, -1.88 | 0, 0.00 | 0, -0.01 |
| 625.0 | A | 7, -1.88 | 0, 0.00 | 0, 0.00 |
| 635.3 | A | 0, -0.01 | 0, -0.10 | 1, -0.10 |
| 651.4 | A | 0, 0.00 | 2, -0.38 | 10, -1.19 |
| 668.1 | A | 0, 0.00 | 1, -0.34 | 7, -0.82 |
| 672.8 | A | 0, 0.00 | 2, -0.47 | 1, -0.12 |
| 706.7 | A | 0, -0.02 | 57, -12.43 | 0, -0.01 |
| 724.2 | A | 0, -0.01 | 57, -12.88 | 0, -0.04 |
| 797.8 | A | 0, -0.02 | 56, -14.00 | 0, -0.01 |
| 899.0 | A | 0, -0.07 | 0, 0.00 | 0, 0.00 |
| 1186.4 | A | 79, -36.25 | 0, -0.02 | 0, 0.00 |
| 1224.0 | A | 79, -37.28 | 0, -0.01 | 0, 0.00 |
| 1235.4 | A | 79, -37.58 | 0, -0.02 | 0, 0.00 |

For a small change of mass, or a mode that the element dominates, and unless the mode mixes with a near one of its own symmetry, a shift is close to ω[√(1 − s(1 − m/m′)) − 1], where m and m′ are the two masses and s is the element's share of the kinetic energy. That is exact for a diatomic molecule, and for any mode to first order in the change of mass. For the mode at 1235 cm⁻¹ (A) with ¹³C that is 1235.4 × [√(1 − 0.787 × 0.0763) − 1] = -37.66 cm⁻¹, against -37.58 from the whole matrix. The shifts are harmonic, and leave out the change of volume and the disorder of a mixture of isotopes.

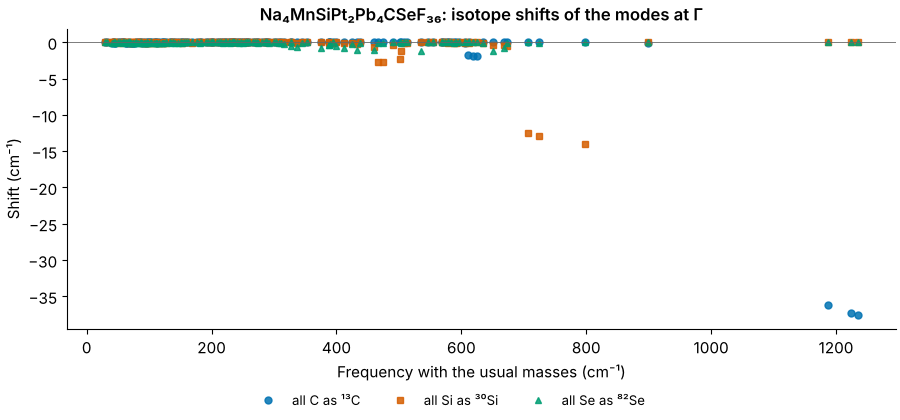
How far each real mode at Γ of ordering F3-1 (P1) moves when all atoms of one element are given another isotope's mass.

### Ordering F3-5 (P1)

It stands for 16% of the polymorph at 300 K. Its modes are its own, so what follows isn't averaged with other orderings.

The modes are from r²SCAN+rVV10 with a Hubbard U of 5.5 eV on Mn and 3.33 eV on Pt, in our DFT code. The log of the vibrations tells of the spins and the U.

Changing an isotope changes the masses and leaves the force constants alone, so the shifts show which atoms each line belongs to. The dynamical matrix was built again from the force constants that were calculated for the vibrations at Γ, with each of the elements below in turn given another mass, and modes were paired by the overlap of their eigenvectors. A star marks a pair whose squared overlap is under 0.7, where the new mass mixes neighbouring modes and the shift means little. The masses are physical constants.

| Element | Usual mass (amu) | Substituted mass (amu) |
| --- | --- | --- |
| C | 12.011 | 13.003 |
| Si | 28.085 | 29.974 |
| Se | 78.971 | 81.917 |

| cm⁻¹ | Symmetry | C's share (%), and shift with ¹³C (cm⁻¹) | Si's share (%), and shift with ³⁰Si (cm⁻¹) | Se's share (%), and shift with ⁸²Se (cm⁻¹) |
| --- | --- | --- | --- | --- |
| 28.6 | A | 1, -0.01 | 0, 0.00 | 5, -0.03 |
| 32.3 | A | 1, -0.01 | 0, 0.00 | 1, 0.00 |
| 39.6 | A | 2, -0.03 | 2, -0.02 | 4, -0.03 |
| 40.8 | A | 1, -0.02 | 0, 0.00 | 9, -0.07 |
| 43.1 | A | 1, -0.02 | 0, -0.01 | 2, -0.01 |
| 45.9 | A | 3, -0.06 | 0, 0.00 | 1, -0.01 |
| 48.5 | A | 2, -0.04 | 1, -0.02 | 1, -0.01 |
| 49.9 | A | 1, -0.02 | 1, -0.01 | 3, -0.03 |
| 52.1 | A | 1, -0.01 | 1, -0.02 | 7, -0.06 |
| 55.1 | A | 0, 0.00 | 0, 0.00 | 0, 0.00 |
| 57.2 | A | 1, -0.04 | 1, -0.03 | 3, -0.03 |
| 59.3 | A | 0, 0.00 | 0, -0.01 | 2, -0.02 |
| 62.1 | A | 1, -0.03 | 1, -0.01 | 2, -0.03 |
| 64.6 | A | 1, -0.04 | 1, -0.01 | 1, -0.01 |
| 66.0 | A | 4, -0.10 | 0, -0.01 | 1, -0.01 |
| 67.4 | A | 1, -0.02 | 0, 0.00 | 1, -0.01 |
| 71.1 | A | 0, -0.01 | 1, -0.02 | 4, -0.06 |
| 71.5 | A | 1, -0.02 | 1, -0.03 | 2, -0.03 |
| 73.4 | A | 3, -0.08 | 1, -0.04 | 2, -0.03 |
| 76.5 | A | 1, -0.03 | 1, -0.02 | 1, -0.02 |
| 77.0 | A | 1, -0.04 | 0, -0.01 | 1, -0.01 |
| 79.7 | A | 1, -0.04 | 0, -0.01 | 7, -0.10 |
| 83.3 | A | 0, -0.01 | 0, -0.01 | 0, 0.00 |
| 85.5 | A | 0, -0.01 | 0, -0.01 | 3, -0.04 |
| 87.2 | A | 0, -0.01 | 2, -0.06 | 1, -0.01 |
| 87.8 | A | 1, -0.04 | 1, -0.03 | 7, -0.12 |
| 88.9 | A | 0, -0.01 | 3, -0.10 | 2, -0.04 |
| 93.5 | A | 1, -0.05 | 1, -0.02 | 4, -0.07 |
| 95.2 | A | 1, -0.06 | 1, -0.03 | 3, -0.06 |
| 96.5 | A | 1, -0.03 | 1, -0.03 | 2, -0.03 |
| 99.4 | A | 1, -0.05 | 1, -0.05 | 5, -0.09 |
| 100.2 | A | 1, -0.05 | 1, -0.04 | 3, -0.05 |
| 102.4 | A | 0, -0.01 | 2, -0.06 | 1, -0.01 |
| 105.2 | A | 0, 0.00 | 2, -0.06 | 8, -0.15 |
| 111.2 | A | 0, -0.01 | 3, -0.10 | 2, -0.05 |
| 113.1 | A | 0, 0.00 | 1, -0.03 | 0, 0.00 |
| 114.8 | A | 0, -0.01 | 3, -0.10 | 0, 0.00 |
| 116.0 | A | 0, -0.01 | 3, -0.12 | 3, -0.06 |
| 121.0 | A | 0, -0.02 | 2, -0.07 | 11, -0.24 |
| 124.9 | A | 0, 0.00 | 0, -0.01 | 3, -0.06 |
| 126.3 | A | 0, 0.00 | 1, -0.03 | 2, -0.04 |
| 132.9 | A | 0, -0.01 | 1, -0.07 | 1, -0.02 |
| 133.7 | A | 0, 0.00 | 1, -0.03 | 0, -0.01 |
| 136.9 | A | 0, 0.00 | 0, -0.01 | 2, -0.06 |
| 141.1 | A | 0, 0.00 | 1, -0.03 | 0, 0.00 |
| 142.2 | A | 0, 0.00 | 1, -0.03 | 3, -0.09 |
| 146.5 | A | 0, 0.00 | 0, 0.00 | 2, -0.05 |
| 151.7 | A | 0, -0.01 | 0, -0.01 | 1, -0.01 |
| 153.6 | A | 0, 0.00 | 1, -0.05 | 1, -0.04 |
| 157.5 | A | 0, -0.01 | 0, -0.01 | 0, 0.00 |
| 160.4 | A | 0, 0.00 | 0, -0.02 | 0, -0.01 |
| 166.2 | A | 0, 0.00 | 0, -0.02 | 2, -0.05 |
| 174.1 | A | 0, 0.00 | 0, -0.01 | 1, -0.03 |
| 178.3 | A | 0, 0.00 | 0, -0.02 | 1, -0.02 |
| 182.2 | A | 0, 0.00 | 1, -0.04 | 1, -0.05 |
| 185.5 | A | 0, 0.00 | 1, -0.03 | 0, -0.01 |
| 188.5 | A | 0, 0.00 | 0, 0.00 | 0, 0.00 |
| 193.4 | A | 0, 0.00 | 0, -0.01 | 0, -0.01 |
| 201.1 | A | 0, 0.00 | 0, 0.00 | 1, -0.02 |
| 203.6 | A | 0, 0.00 | 0, -0.01 | 1, -0.05 |
| 207.1 | A | 0, 0.00 | 0, -0.03 | 0, -0.01 |
| 208.9 | A | 0, 0.00 | 0, 0.00 | 0, -0.01 |
| 214.5 | A | 0, 0.00 | 0, 0.00 | 1, -0.05 |
| 215.1 | A | 0, 0.00 | 0, -0.02 | 1, -0.04 |
| 217.8 | A | 0, 0.00 | 0, -0.02 | 1, -0.03 |
| 223.5 | A | 0, 0.00 | 0, -0.01 | 0, -0.01 |
| 225.6 | A | 0, 0.00 | 0, -0.01 | 0, 0.00 |
| 228.9 | A | 0, 0.00 | 0, -0.03 | 1, -0.03 |
| 230.5 | A | 0, 0.00 | 0, 0.00 | 0, -0.02 |
| 233.4 | A | 0, 0.00 | 0, -0.01 | 0, 0.00 |
| 234.2 | A | 0, 0.00 | 0, 0.00 | 0, -0.02 |
| 235.9 | A | 0, 0.00 | 0, -0.01 | 0, -0.01 |
| 238.4 | A | 0, 0.00 | 0, -0.01 | 0, -0.01 |
| 239.3 | A | 0, 0.00 | 0, -0.01 | 0, -0.01 |
| 245.0 | A | 0, 0.00 | 0, -0.02 | 1, -0.05 |
| 247.3 | A | 0, 0.00 | 0, -0.01 | 1, -0.05 |
| 252.5 | A | 0, 0.00 | 0, -0.01 | 0, -0.02 |
| 255.9 | A | 0, 0.00 | 0, 0.00 | 0, -0.01 |
| 257.9 | A | 0, 0.00 | 0, -0.01 | 0, -0.02 |
| 260.2 | A | 0, 0.00 | 0, -0.04 | 0, 0.00 |
| 264.7 | A | 0, 0.00 | 0, 0.00 | 0, -0.01 |
| 269.5 | A | 0, 0.00 | 0, -0.01 | 0, 0.00 |
| 270.5 | A | 0, 0.00 | 0, -0.01 | 0, -0.01 |
| 273.9 | A | 0, 0.00 | 0, 0.00 | 0, -0.01 |
| 276.6 | A | 0, 0.00 | 0, -0.01 | 0, -0.01 |
| 283.5 | A | 0, 0.00 | 0, -0.02 | 0, -0.02 |
| 284.0 | A | 0, 0.00 | 0, -0.01 | 0, -0.01 |
| 285.4 | A | 0, 0.00 | 0, 0.00 | 0, -0.01 |
| 288.0 | A | 0, 0.00 | 0, -0.01 | 0, -0.02 |
| 290.4 | A | 0, 0.00 | 0, -0.01 | 0, -0.02 |
| 292.8 | A | 0, 0.00 | 0, -0.01 | 0, -0.01 |
| 296.9 | A | 0, 0.00 | 0, -0.01 | 1, -0.08 |
| 303.5 | A | 0, 0.00 | 0, 0.00 | 0, -0.02 |
| 309.7 | A | 0, 0.00 | 0, -0.01 | 3, -0.16 |
| 316.1 | A | 0, 0.00 | 0, 0.00 | 3, -0.17 |
| 323.0 | A | 0, 0.00 | 0, 0.00 | 0, -0.01 |
| 327.1 | A | 0, 0.00 | 0, -0.02 | 9, -0.59 |
| 334.8 | A | 0, 0.00 | 0, -0.05 | 11, -0.62 |
| 343.9 | A | 0, 0.00 | 0, -0.01 | 0, -0.01 |
| 349.5 | A | 0, 0.00 | 0, -0.02 | 1, -0.04 |
| 373.0 | A | 0, 0.00 | 0, 0.00 | 12, -0.82 |
| 385.8 | A | 0, 0.00 | 0, -0.03 | 4, -0.27 |
| 387.7 | A | 0, -0.01 | 0, -0.03 | 10, -0.69 |
| 391.1 | A | 0, 0.00 | 0, -0.05 | 0, -0.01 |
| 393.7 | A | 0, 0.00 | 0, -0.02 | 1, -0.04 |
| 397.4 | A | 0, 0.00 | 0, -0.02 | 9, -0.66 |
| 410.9 | A | 0, 0.00 | 0, -0.05 | 6, -0.44 |
| 424.4 | A | 0, 0.00 | 1, -0.13 | 12, -0.99 |
| 429.1 | A | 0, 0.00 | 1, -0.13 | 10, -0.65 |
| 436.8 | A | 0, 0.00 | 0, 0.00 | 0, -0.01 |
| 456.6 | A | 0, -0.01 | 1, -0.34 | 9, -0.77 |
| 465.4 | A | 0, 0.00 | 20, -3.01 | 0, -0.03 |
| 475.1 | A | 0, 0.00 | 17, -2.72 | 0, -0.03 |
| 487.0 | A | 0, 0.00 | 3, -0.40 | 0, 0.00 |
| 493.5 | A | 0, 0.00 | 0, -0.08 | 0, 0.00 |
| 500.0 | A | 0, 0.00 | 14, -2.59 | 0, -0.02 |
| 507.1 | A | 0, 0.00 | 7, -0.85 | 0, -0.02 |
| 514.4 | A | 0, 0.00 | 1, -0.09 | 0, -0.01 |
| 544.2 | A | 0, -0.01 | 0, 0.00 | 10, -1.06 |
| 547.5 | A | 0, -0.01 | 0, 0.00 | 4, -0.30 |
| 559.3 | A | 0, 0.00 | 0, 0.00 | 1, -0.09 |
| 565.8 | A | 0, 0.00 | 0, -0.01 | 0, 0.00 |
| 566.7 | A | 0, 0.00 | 0, -0.09 | 0, -0.02 |
| 570.0 | A | 0, 0.00 | 0, -0.01 | 0, -0.04 |
| 571.2 | A | 0, 0.00 | 0, 0.00 | 0, 0.00 |
| 582.1 | A | 0, 0.00 | 0, -0.02 | 0, 0.00 |
| 585.3 | A | 0, 0.00 | 0, -0.07 | 0, 0.00 |
| 593.8 | A | 0, 0.00 | 0, -0.01 | 0, 0.00 |
| 597.9 | A | 0, -0.01 | 0, -0.02 | 0, -0.02 |
| 601.3 | A | 0, -0.01 | 0, 0.00 | 0, -0.02 |
| 606.0 | A | 0, -0.01 | 0, -0.01 | 0, 0.00 |
| 608.2 | A | 0, -0.16 | 0, 0.00 | 0, -0.02 |
| 611.2 | A | 7, -1.69 | 0, 0.00 | 0, -0.01 |
| 614.4 | A | 0, -0.06 | 1, -0.24 | 0, -0.03 |
| 618.8 | A | 7, -1.84 | 0, 0.00 | 0, -0.01 |
| 624.8 | A | 7, -1.87 | 0, 0.00 | 0, 0.00 |
| 638.2 | A | 0, 0.00 | 1, -0.22 | 1, -0.10 |
| 644.1 | A | 0, 0.00 | 1, -0.12 | 2, -0.29 |
| 655.6 | A | 0, 0.00 | 0, -0.06 | 15, -1.75 |
| 673.8 | A | 0, 0.00 | 2, -0.57 | 0, -0.01 |
| 702.3 | A | 0, -0.02 | 56, -12.25 | 0, -0.01 |
| 722.3 | A | 0, -0.01 | 58, -13.08 | 0, -0.04 |
| 804.4 | A | 0, -0.02 | 56, -14.14 | 0, 0.00 |
| 898.5 | A | 0, -0.09 | 0, 0.00 | 0, 0.00 |
| 1180.7 | A | 79, -36.10 | 0, -0.03 | 0, 0.00 |
| 1225.7 | A | 79, -37.30 | 0, 0.00 | 0, 0.00 |
| 1239.1 | A | 79, -37.68 | 0, -0.02 | 0, 0.00 |

For a small change of mass, or a mode that the element dominates, and unless the mode mixes with a near one of its own symmetry, a shift is close to ω[√(1 − s(1 − m/m′)) − 1], where m and m′ are the two masses and s is the element's share of the kinetic energy. That is exact for a diatomic molecule, and for any mode to first order in the change of mass. For the mode at 1239 cm⁻¹ (A) with ¹³C that is 1239.1 × [√(1 − 0.787 × 0.0763) − 1] = -37.76 cm⁻¹, against -37.68 from the whole matrix. The shifts are harmonic, and leave out the change of volume and the disorder of a mixture of isotopes.

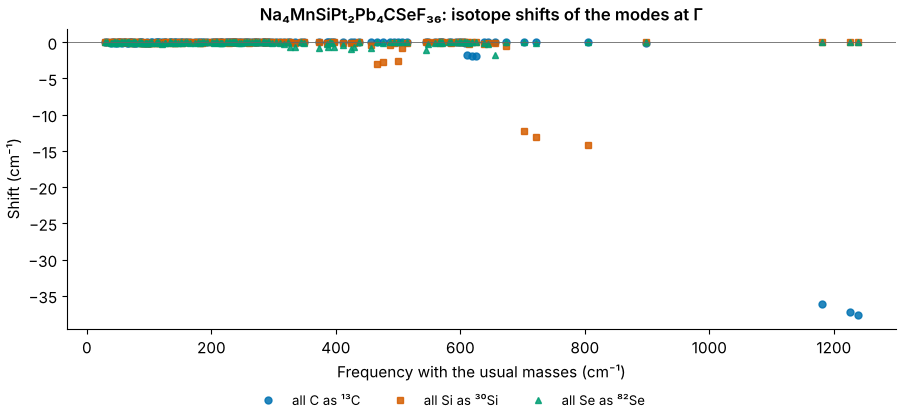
How far each real mode at Γ of ordering F3-5 (P1) moves when all atoms of one element are given another isotope's mass.
